# Simulated properties of Al5N3P2O12, polymorph S1 (part 1 of 2)

The nominal charges in Al5N3P2O12 are Al +3, N +5, P -3 and O -2. A structure search gave the polymorphs and their orderings their names. “The learned potential” is the interatomic potential of that search. PET-MAD and PET-OMat are open learned potentials, and are named wherever they're used. Our DFT code, like VASP, is a plane-wave DFT code. These logs supplement a report on the compound, whose other calculations supply the inputs that aren't derived here.

S1, an ordered state, as relaxed in r²SCAN+rVV10 with no U, in fractional coordinates:
P1; a 7.417, b 8.930, c 9.240, α 80.5, β 72.0, γ 71.9
Al 0.177 0.106 0.308
Al 0.709 0.274 0.034
Al 0.914 0.484 0.361
Al 0.426 0.174 0.968
Al 0.991 0.664 0.623
Al 0.617 0.914 0.135
Al 0.795 0.953 0.830
Al 0.906 0.597 0.002
Al 0.260 0.444 0.171
Al 0.576 0.959 0.649
P 0.101 0.332 0.798
P 0.762 0.067 0.326
P 0.217 0.896 0.610
P 0.558 0.575 0.241
N 0.838 0.303 0.549
N 0.470 0.509 0.723
N 0.262 0.776 0.012
N 0.167 0.898 0.019
N 0.567 0.560 0.755
N 0.799 0.222 0.648
O 0.406 0.859 0.659
O 0.129 0.314 0.300
O 0.668 0.505 0.363
O 0.703 0.507 0.085
O 0.624 0.089 0.487
O 0.738 0.926 0.268
O 0.893 0.303 0.871
O 0.020 0.541 0.807
O 0.373 0.052 0.145
O 0.372 0.523 0.271
O 0.534 0.055 0.810
O 0.709 0.220 0.226
O 0.798 0.834 0.681
O 0.238 0.020 0.475
O 0.023 0.562 0.151
O 0.790 0.798 0.982
O 0.700 0.084 0.988
O 0.191 0.289 0.939
O 0.976 0.037 0.326
O 0.457 0.348 0.028
O 0.197 0.745 0.568
O 0.042 0.965 0.744
O 0.954 0.575 0.491
O 0.512 0.753 0.228
Al has 4 or 5 O at 1.69–2.00 Å; P has 3 or 4 O at 1.51–1.78 Å; N–N contacts of 1.09–1.10 Å.
By those neighbours, the Al polyhedra share corners and edges with one another and form sheets; no two P share an anion. All the bonds between cations and anions together form isolated groups and a three-dimensional network.

A calculation below may use another cell or other axes, or relax the structure again.

## Charges and bonding of Al5N3P2O12 in polymorph S1

It is one ordered structure, in space group P1.

Bader's analysis divides space at the surfaces across which the electron density has no gradient, so that each nucleus has a basin. The basins were found in the density of all electrons, rebuilt from the projector-augmented waves, with the weights of Yu and Trinkle in critic2. The smooth valence density was then added up in them, since a grid can't resolve the cusps at the nuclei.

The cell has 44 atoms, and these vectors in Å, which fix the axes x, y and z and all fractional coordinates: a₁ = (7.4170, -0.0040, 0.0069); a₂ = (2.7817, 8.4855, 0.0045); a₃ = (2.8499, 0.6658, 8.7644). The density is that of r²SCAN+rVV10 in VASP at 600 eV, on a 3×2×2 mesh of k-points, and is tabulated on a grid of 128×150×160 points.

```
       N       E                     dE             d eps       ncg     rms          rms(c)
DAV:   1    -0.405587344290E+03   -0.40559E+03   -0.86980E+00  3448   0.179E+01    0.534E+00
DAV:   2    -0.405574772087E+03    0.12572E-01   -0.33757E-01  3648   0.306E+00    0.428E+00
DAV:   3    -0.405581399507E+03   -0.66274E-02   -0.20841E-01  3752   0.188E+00    0.878E-01
DAV:   4    -0.405568426156E+03    0.12973E-01   -0.60337E-02  3696   0.136E+00    0.524E-01
DAV:   5    -0.405568899385E+03   -0.47323E-03   -0.72331E-03  3632   0.384E-01    0.158E-01
DAV:   6    -0.405568759440E+03    0.13994E-03   -0.77329E-04  3728   0.234E-01    0.146E-01
DAV:   7    -0.405568750340E+03    0.91004E-05   -0.35451E-04  3840   0.101E-01    0.458E-02
DAV:   8    -0.405568735790E+03    0.14550E-04   -0.68849E-05  3000   0.817E-02    0.201E-02
DAV:   9    -0.405568729878E+03    0.59119E-05   -0.32983E-05  2200   0.425E-02
   1 F= -.40556873E+03 E0= -.40556873E+03  d E =-.209590E-26
```

This is critic2's table, with the atoms in order of atomic number. Volumes are in bohr³, each of 0.14818 Å³. The last column has the valence electrons in each basin, and the columns cp, ncp and mult, which label the sites, aren't used. Nor are Pop and Lap, the sums of the whole density and its Laplacian, which the cusps spoil.

```
* Integrated atomic properties
# Integrable properties 1 to 4
# Id   cp   ncp   Name  Z   mult     Volume            Pop             Lap          electrons
  1    1    1      N    7   --   8.40653457E+01  7.11527017E+00 -1.89115402E-02  5.12126147E+00
  2    2    2      N    7   --   1.08751260E+02  7.02830634E+00  1.62226719E-01  5.03132084E+00
  3    3    3      N    7   --   1.10885059E+02  7.03223390E+00 -5.68174502E-02  5.04120847E+00
  4    4    4      N    7   --   1.04267315E+02  6.98901097E+00  3.74973999E-01  4.98321354E+00
  5    5    5      N    7   --   1.00735330E+02  6.99157390E+00 -2.37557937E-01  4.99060684E+00
  6    6    6      N    7   --   8.27418895E+01  6.94180841E+00  8.97691817E-02  4.94961951E+00
  7    7    7      O    8   --   1.16595999E+02  9.61873972E+00 -5.57289731E-01  7.58572109E+00
  8    8    8      O    8   --   1.17376044E+02  9.69180004E+00 -8.96614840E-02  7.64932305E+00
  9    9    9      O    8   --   1.17804320E+02  9.59160436E+00 -1.40720786E+00  7.56954281E+00
  10   10   10     O    8   --   9.80989720E+01  9.64956347E+00 -2.20290144E-01  7.60959031E+00
  11   11   11     O    8   --   1.23239082E+02  9.62800340E+00 -2.40357552E-01  7.58127216E+00
  12   12   12     O    8   --   1.18246512E+02  9.60993296E+00 -1.11274765E+00  7.58641085E+00
  13   13   13     O    8   --   1.02241706E+02  9.57334469E+00  4.35409591E-01  7.57412144E+00
  14   14   14     O    8   --   1.08132729E+02  9.61501602E+00  4.10599459E-01  7.59475553E+00
  15   15   15     O    8   --   1.06168871E+02  9.69912363E+00  4.73868955E-02  7.65302398E+00
  16   16   16     O    8   --   1.22498068E+02  9.57640418E+00 -4.51786017E-01  7.57407804E+00
  17   17   17     O    8   --   1.12439442E+02  9.67232833E+00 -8.54233724E-02  7.64987143E+00
  18   18   18     O    8   --   1.09303577E+02  9.66543680E+00 -1.84981379E-01  7.58907398E+00
  19   19   19     O    8   --   1.10205250E+02  9.73128355E+00 -2.69584406E-01  7.65548799E+00
  20   20   20     O    8   --   1.14424299E+02  9.62211678E+00  4.94710998E-01  7.58806263E+00
  21   21   21     O    8   --   1.18152155E+02  9.69591689E+00  5.33733578E-01  7.65521731E+00
  22   22   22     O    8   --   1.07826053E+02  9.70723403E+00 -1.91536929E-01  7.65321961E+00
  23   23   23     O    8   --   8.95018245E+01  9.69332728E+00 -1.60871272E+00  7.66864768E+00
  24   24   24     O    8   --   1.10022902E+02  9.58619596E+00 -4.78646384E-01  7.58326793E+00
  25   25   25     O    8   --   1.18653410E+02  9.60765813E+00  3.63903517E-01  7.59240135E+00
  26   26   26     O    8   --   1.03952938E+02  9.67582319E+00  4.14885078E-01  7.65368330E+00
  27   27   27     O    8   --   1.19596017E+02  9.60269720E+00  1.91416637E-01  7.57517735E+00
  28   28   28     O    8   --   1.03943767E+02  9.60109607E+00 -5.27431485E-03  7.57231929E+00
  29   29   29     O    8   --   1.45887593E+02  9.64166265E+00  4.12506469E-01  7.60652739E+00
  30   30   30     O    8   --   1.09424986E+02  9.58060859E+00  3.09719352E-01  7.57069556E+00
  31   31   31     Al   13  --   2.46421199E+01  1.05341709E+01 -3.26571445E-01  4.91385928E-01
  32   32   32     Al   13  --   2.40518811E+01  1.04194343E+01  1.09807874E+00  4.85284296E-01
  33   33   33     Al   13  --   2.51299652E+01  1.03839438E+01  1.25369612E+00  4.95376039E-01
  34   34   34     Al   13  --   2.38265887E+01  1.04181918E+01  9.34357106E-02  4.91889965E-01
  35   35   35     Al   13  --   2.64797818E+01  1.03520908E+01 -4.75292303E-01  4.98811617E-01
  36   36   36     Al   13  --   2.31393334E+01  1.04971463E+01 -1.33624869E-01  4.83452289E-01
  37   37   37     Al   13  --   2.30485061E+01  1.05371265E+01  3.95487411E-01  4.86793193E-01
  38   38   38     Al   13  --   2.62847347E+01  1.03682223E+01 -4.45836908E-01  5.04834461E-01
  39   39   39     Al   13  --   2.55083013E+01  1.03100299E+01  3.40712536E-02  5.05469046E-01
  40   40   40     Al   13  --   2.53531542E+01  1.03946463E+01 -3.65872912E-01  5.02605054E-01
  41   41   41     P    15  --   1.20867613E+02  1.26775164E+01 -2.32760102E-01  2.73648769E+00
  42   42   42     P    15  --   1.92735808E+01  1.11719235E+01  6.04963709E-01  1.19232907E+00
  43   43   43     P    15  --   1.96056586E+01  1.09326186E+01  8.90324816E-01  1.19882203E+00
  44   44   44     P    15  --   1.94449919E+01  1.10020266E+01  5.85446177E-01  1.21773809E+00
------------------------------------------------------------------------------------------------
  Sum                            3.72183893E+03  4.23434210E+02 -8.23008328E-13  2.24000001E+02
```

critic2 took 13.4 s, reading the grids included, with 16 threads (Intel(R) Xeon(R) Processor).

The basins hold 224.000 of the cell's 224 valence electrons, and fill 551.52 of its 551.52 Å³. An atom's charge is the valence count that the calculation gives it, less the electrons N in its basin. Its radius is that of a sphere of the basin's volume.

| Site | Atoms | Fractional position | Valence | N | Charge (e) | Volume (Å³) | Radius (Å) |
| --- | --- | --- | --- | --- | --- | --- | --- |
| Al1 | 1 | 0.177 0.106 0.308 | 3 | 0.491 | +2.509 | 3.65 | 0.96 |
| Al2 | 1 | 0.709 0.274 0.034 | 3 | 0.485 | +2.515 | 3.56 | 0.95 |
| Al3 | 1 | 0.914 0.484 0.361 | 3 | 0.495 | +2.505 | 3.72 | 0.96 |
| Al4 | 1 | 0.426 0.174 0.968 | 3 | 0.492 | +2.508 | 3.53 | 0.94 |
| Al5 | 1 | 0.991 0.664 0.623 | 3 | 0.499 | +2.501 | 3.92 | 0.98 |
| Al6 | 1 | 0.617 0.914 0.135 | 3 | 0.483 | +2.517 | 3.43 | 0.94 |
| Al7 | 1 | 0.795 0.953 0.830 | 3 | 0.487 | +2.513 | 3.42 | 0.93 |
| Al8 | 1 | 0.906 0.597 0.002 | 3 | 0.505 | +2.495 | 3.90 | 0.98 |
| Al9 | 1 | 0.260 0.444 0.171 | 3 | 0.505 | +2.494 | 3.78 | 0.97 |
| Al10 | 1 | 0.576 0.959 0.649 | 3 | 0.503 | +2.497 | 3.76 | 0.96 |
| P1 | 1 | 0.101 0.332 0.798 | 5 | 2.736 | +2.264 | 17.91 | 1.62 |
| P2 | 1 | 0.762 0.067 0.326 | 5 | 1.192 | +3.808 | 2.86 | 0.88 |
| P3 | 1 | 0.217 0.896 0.610 | 5 | 1.199 | +3.801 | 2.91 | 0.89 |
| P4 | 1 | 0.558 0.575 0.241 | 5 | 1.218 | +3.782 | 2.88 | 0.88 |
| N1 | 1 | 0.838 0.303 0.549 | 5 | 5.121 | -0.121 | 12.46 | 1.44 |
| N2 | 1 | 0.470 0.509 0.723 | 5 | 5.031 | -0.031 | 16.12 | 1.57 |
| N3 | 1 | 0.262 0.776 0.012 | 5 | 5.041 | -0.041 | 16.43 | 1.58 |
| N4 | 1 | 0.167 0.898 0.019 | 5 | 4.983 | +0.017 | 15.45 | 1.55 |
| N5 | 1 | 0.567 0.560 0.755 | 5 | 4.991 | +0.009 | 14.93 | 1.53 |
| N6 | 1 | 0.799 0.222 0.648 | 5 | 4.950 | +0.050 | 12.26 | 1.43 |
| O1 | 1 | 0.406 0.859 0.659 | 6 | 7.586 | -1.586 | 17.28 | 1.60 |
| O2 | 1 | 0.129 0.314 0.300 | 6 | 7.649 | -1.649 | 17.39 | 1.61 |
| O3 | 1 | 0.668 0.505 0.363 | 6 | 7.569 | -1.569 | 17.46 | 1.61 |
| O4 | 1 | 0.703 0.507 0.085 | 6 | 7.610 | -1.610 | 14.54 | 1.51 |
| O5 | 1 | 0.624 0.089 0.487 | 6 | 7.581 | -1.581 | 18.26 | 1.63 |
| O6 | 1 | 0.738 0.926 0.268 | 6 | 7.586 | -1.586 | 17.52 | 1.61 |
| O7 | 1 | 0.893 0.303 0.871 | 6 | 7.574 | -1.574 | 15.15 | 1.54 |
| O8 | 1 | 0.020 0.541 0.807 | 6 | 7.595 | -1.595 | 16.02 | 1.56 |
| O9 | 1 | 0.373 0.052 0.145 | 6 | 7.653 | -1.653 | 15.73 | 1.55 |
| O10 | 1 | 0.372 0.523 0.271 | 6 | 7.574 | -1.574 | 18.15 | 1.63 |
| O11 | 1 | 0.534 0.055 0.810 | 6 | 7.650 | -1.650 | 16.66 | 1.58 |
| O12 | 1 | 0.709 0.220 0.226 | 6 | 7.589 | -1.589 | 16.20 | 1.57 |
| O13 | 1 | 0.798 0.834 0.681 | 6 | 7.655 | -1.655 | 16.33 | 1.57 |
| O14 | 1 | 0.238 0.020 0.475 | 6 | 7.588 | -1.588 | 16.96 | 1.59 |
| O15 | 1 | 0.023 0.562 0.151 | 6 | 7.655 | -1.655 | 17.51 | 1.61 |
| O16 | 1 | 0.790 0.798 0.982 | 6 | 7.653 | -1.653 | 15.98 | 1.56 |
| O17 | 1 | 0.700 0.084 0.988 | 6 | 7.669 | -1.669 | 13.26 | 1.47 |
| O18 | 1 | 0.191 0.289 0.939 | 6 | 7.583 | -1.583 | 16.30 | 1.57 |
| O19 | 1 | 0.976 0.037 0.326 | 6 | 7.592 | -1.592 | 17.58 | 1.61 |
| O20 | 1 | 0.457 0.348 0.028 | 6 | 7.654 | -1.654 | 15.40 | 1.54 |
| O21 | 1 | 0.197 0.745 0.568 | 6 | 7.575 | -1.575 | 17.72 | 1.62 |
| O22 | 1 | 0.042 0.965 0.744 | 6 | 7.572 | -1.572 | 15.40 | 1.54 |
| O23 | 1 | 0.954 0.575 0.491 | 6 | 7.606 | -1.606 | 21.62 | 1.73 |
| O24 | 1 | 0.512 0.753 0.228 | 6 | 7.571 | -1.571 | 16.22 | 1.57 |

For an error bar the charges were found again in r²SCAN with lighter settings: 500 eV, a 2×1×1 mesh, a grid of 108×128×128 points and no rVV10.

```
* Integrated atomic properties
# Integrable properties 1 to 4
# Id   cp   ncp   Name  Z   mult     Volume            Pop             Lap          electrons
  1    1    1      N    7   --   8.39731511E+01  7.11252917E+00 -1.53109771E-01  5.12168738E+00
  2    2    2      N    7   --   1.08453956E+02  6.99402487E+00  5.02739919E-02  5.00908373E+00
  3    3    3      N    7   --   1.11191207E+02  7.01577186E+00 -1.93760834E-01  5.04385755E+00
  4    4    4      N    7   --   1.04172578E+02  6.98620410E+00 -6.11041573E-01  4.97958329E+00
  5    5    5      N    7   --   1.00976965E+02  7.00240321E+00 -7.54659400E-02  5.01125197E+00
  6    6    6      N    7   --   8.27933460E+01  6.94023717E+00 -4.55471018E-02  4.94913869E+00
  7    7    7      O    8   --   1.16646217E+02  9.63984940E+00  2.17149267E-01  7.58138424E+00
  8    8    8      O    8   --   1.17613172E+02  9.67572283E+00 -3.49557897E-03  7.64754242E+00
  9    9    9      O    8   --   1.17285990E+02  9.55592427E+00 -2.66875062E+00  7.56431349E+00
  10   10   10     O    8   --   9.79871381E+01  9.79668556E+00 -3.62275976E-01  7.60548320E+00
  11   11   11     O    8   --   1.22790464E+02  9.55358889E+00 -2.21678595E-01  7.57429377E+00
  12   12   12     O    8   --   1.18190008E+02  9.57656185E+00  4.72136821E-02  7.58255027E+00
  13   13   13     O    8   --   1.02392509E+02  9.56295074E+00  5.49213432E-01  7.57311090E+00
  14   14   14     O    8   --   1.08247854E+02  9.59661531E+00 -2.28753738E-01  7.59702454E+00
  15   15   15     O    8   --   1.05997024E+02  9.64416321E+00 -5.30428390E-02  7.65064981E+00
  16   16   16     O    8   --   1.22440425E+02  9.63029224E+00 -2.20007567E+00  7.56992100E+00
  17   17   17     O    8   --   1.12079172E+02  9.68856832E+00 -2.89146088E-01  7.64752998E+00
  18   18   18     O    8   --   1.09241149E+02  9.62248360E+00 -5.99644589E-01  7.58472297E+00
  19   19   19     O    8   --   1.10354299E+02  9.75159499E+00 -8.76582321E-02  7.65418408E+00
  20   20   20     O    8   --   1.13957612E+02  9.57479993E+00 -3.42754295E-01  7.58214258E+00
  21   21   21     O    8   --   1.18054413E+02  9.66405406E+00  2.24359381E-01  7.65386002E+00
  22   22   22     O    8   --   1.07580913E+02  9.69278975E+00  3.33464278E-01  7.65145265E+00
  23   23   23     O    8   --   8.94782705E+01  9.66844271E+00 -7.15992238E-01  7.66872333E+00
  24   24   24     O    8   --   1.09995239E+02  9.61149890E+00 -4.08895186E-01  7.57990913E+00
  25   25   25     O    8   --   1.18552939E+02  9.60075622E+00 -2.87127568E+00  7.58858461E+00
  26   26   26     O    8   --   1.03891501E+02  9.64495947E+00  9.18730003E-01  7.65170580E+00
  27   27   27     O    8   --   1.19734042E+02  9.56501245E+00 -1.10470020E-01  7.57144160E+00
  28   28   28     O    8   --   1.03766014E+02  9.55513995E+00  7.21315528E-01  7.56708153E+00
  29   29   29     O    8   --   1.45645560E+02  9.64320162E+00 -1.41440669E+00  7.60654686E+00
  30   30   30     O    8   --   1.09688776E+02  9.55774956E+00  5.53850082E-01  7.56758185E+00
  31   31   31     Al   13  --   2.48543762E+01  1.02324938E+01  1.67333099E+00  4.94961275E-01
  32   32   32     Al   13  --   2.41725186E+01  1.03588253E+01  2.15535746E+00  4.87906260E-01
  33   33   33     Al   13  --   2.52255015E+01  1.07313605E+01  2.76867217E+00  4.97653239E-01
  34   34   34     Al   13  --   2.39796331E+01  1.07911203E+01 -2.03628033E+00  4.94858255E-01
  35   35   35     Al   13  --   2.66409307E+01  1.09942710E+01 -5.42056123E-01  5.01697532E-01
  36   36   36     Al   13  --   2.33268297E+01  1.04640184E+01 -1.51074023E-01  4.86486359E-01
  37   37   37     Al   13  --   2.31865723E+01  1.06648597E+01 -7.95279721E-01  4.89329207E-01
  38   38   38     Al   13  --   2.63146239E+01  1.03953397E+01  5.71536066E-01  5.06366917E-01
  39   39   39     Al   13  --   2.57382946E+01  1.08898741E+01  2.84212662E-01  5.09307186E-01
  40   40   40     Al   13  --   2.55302351E+01  1.06431000E+01  6.95319760E-01  5.05798871E-01
  41   41   41     P    15  --   1.20604798E+02  1.26497255E+01  3.46279024E-01  2.73457779E+00
  42   42   42     P    15  --   1.95101714E+01  1.09159837E+01  1.54119031E+00  1.20793051E+00
  43   43   43     P    15  --   1.98551621E+01  1.11656786E+01  1.18341160E+00  1.21411528E+00
  44   44   44     P    15  --   1.97273739E+01  1.12314164E+01  2.34705178E+00  1.23267125E+00
------------------------------------------------------------------------------------------------
  Sum                            3.72183893E+03  4.25252643E+02 -4.32320846E-12  2.24000003E+02
```

critic2 took 6.4 s, reading the grids included, with 16 threads (AMD EPYC).

Then they were found with those settings in the hybrid HSE06.

```
       N       E                     dE             d eps       ncg     rms          rms(c)
DAV:   1    -0.403529428865E+03   -0.40353E+03   -0.36406E+00   544   0.791E+00    0.123E+01
DAV:   2    -0.403570022134E+03   -0.40593E-01   -0.37045E-01   800   0.264E+00    0.173E+01
DAV:   3    -0.403565115949E+03    0.49062E-02   -0.25573E-02   768   0.784E-01    0.136E+01
DAV:   4    -0.403563428736E+03    0.16872E-02   -0.58281E-03   736   0.351E-01    0.103E+01
DAV:   5    -0.403562438804E+03    0.98993E-03   -0.63484E-04   336   0.141E-01    0.770E+00
DAV:   6    -0.403561844027E+03    0.59478E-03   -0.53380E-04   336   0.130E-01    0.576E+00
DAV:   7    -0.403561528196E+03    0.31583E-03   -0.40083E-04   304   0.135E-01    0.430E+00
DAV:   8    -0.403561370293E+03    0.15790E-03   -0.35900E-04   304   0.107E-01    0.320E+00
DAV:   9    -0.403561296627E+03    0.73667E-04   -0.24211E-04   304   0.103E-01    0.238E+00
DAV:  10    -0.403561263604E+03    0.33022E-04   -0.18425E-04   320   0.795E-02    0.176E+00
DAV:  11    -0.403561251203E+03    0.12401E-04   -0.12111E-04   304   0.728E-02    0.130E+00
DAV:  12    -0.403561247423E+03    0.37804E-05   -0.85344E-05   304   0.535E-02    0.958E-01
DAV:  13    -0.403561247556E+03   -0.13296E-06   -0.53562E-05   304   0.493E-02    0.706E-01
DAV:  14    -0.403561248813E+03   -0.12568E-05   -0.36954E-05   304   0.337E-02
   1 F= -.40356125E+03 E0= -.40356125E+03  d E =-.404177E-15
```

```
* Integrated atomic properties
# Integrable properties 1 to 4
# Id   cp   ncp   Name  Z   mult     Volume            Pop             Lap          electrons
  1    1    1      N    7   --   8.38812407E+01  7.10315242E+00 -1.29237037E-01  5.11281912E+00
  2    2    2      N    7   --   1.08851433E+02  6.99351526E+00  4.04099540E-02  5.00944190E+00
  3    3    3      N    7   --   1.11689058E+02  7.01320005E+00 -1.89531804E-01  5.04181876E+00
  4    4    4      N    7   --   1.04551239E+02  6.98506990E+00 -6.44316290E-01  4.97879917E+00
  5    5    5      N    7   --   1.01234351E+02  6.99927895E+00 -9.06123435E-02  5.00888439E+00
  6    6    6      N    7   --   8.27555781E+01  6.93172755E+00 -5.20881008E-02  4.94110625E+00
  7    7    7      O    8   --   1.16418245E+02  9.63347328E+00  2.50793283E-01  7.57536299E+00
  8    8    8      O    8   --   1.17479889E+02  9.67038417E+00  1.29617054E-02  7.64240165E+00
  9    9    9      O    8   --   1.17207172E+02  9.55171291E+00 -2.64550226E+00  7.56023086E+00
  10   10   10     O    8   --   9.78795545E+01  9.79081876E+00 -3.09331815E-01  7.59945486E+00
  11   11   11     O    8   --   1.22834192E+02  9.54801143E+00 -2.23011618E-01  7.56885899E+00
  12   12   12     O    8   --   1.18242642E+02  9.57070449E+00  8.40826790E-02  7.57670958E+00
  13   13   13     O    8   --   1.02406177E+02  9.56485387E+00  5.42547447E-01  7.57494547E+00
  14   14   14     O    8   --   1.08164462E+02  9.59544845E+00 -2.54603528E-01  7.59576708E+00
  15   15   15     O    8   --   1.05703702E+02  9.63679956E+00 -5.41724394E-02  7.64323153E+00
  16   16   16     O    8   --   1.22433181E+02  9.62443691E+00 -2.13263851E+00  7.56407496E+00
  17   17   17     O    8   --   1.11906824E+02  9.68384107E+00 -2.84599207E-01  7.64294927E+00
  18   18   18     O    8   --   1.09186096E+02  9.61665533E+00 -6.21641196E-01  7.57884756E+00
  19   19   19     O    8   --   1.10113351E+02  9.74471826E+00 -7.99608282E-02  7.64769221E+00
  20   20   20     O    8   --   1.13892096E+02  9.56946857E+00 -3.60595600E-01  7.57708638E+00
  21   21   21     O    8   --   1.17772038E+02  9.65760903E+00  2.20784972E-01  7.64730525E+00
  22   22   22     O    8   --   1.07306183E+02  9.68506026E+00  3.73194104E-01  7.64384861E+00
  23   23   23     O    8   --   8.93517240E+01  9.66281622E+00 -7.12693614E-01  7.66288555E+00
  24   24   24     O    8   --   1.10227761E+02  9.61406164E+00 -3.71822936E-01  7.58220272E+00
  25   25   25     O    8   --   1.18567111E+02  9.59575092E+00 -2.85313532E+00  7.58361626E+00
  26   26   26     O    8   --   1.03599152E+02  9.63737130E+00  9.07362228E-01  7.64411588E+00
  27   27   27     O    8   --   1.19590243E+02  9.55994625E+00 -9.51463220E-02  7.56659240E+00
  28   28   28     O    8   --   1.03787512E+02  9.55313974E+00  6.69615679E-01  7.56511161E+00
  29   29   29     O    8   --   1.45546497E+02  9.64371313E+00 -1.39804959E+00  7.60726509E+00
  30   30   30     O    8   --   1.09625798E+02  9.55347231E+00  5.32295381E-01  7.56318295E+00
  31   31   31     Al   13  --   2.49825591E+01  1.02422008E+01  1.65710582E+00  5.04170843E-01
  32   32   32     Al   13  --   2.42903348E+01  1.03688974E+01  2.11163545E+00  4.97516392E-01
  33   33   33     Al   13  --   2.53666461E+01  1.07418520E+01  2.75346776E+00  5.07696592E-01
  34   34   34     Al   13  --   2.40750711E+01  1.08013483E+01 -1.98687777E+00  5.04557763E-01
  35   35   35     Al   13  --   2.67761148E+01  1.10041139E+01 -5.16605760E-01  5.11099509E-01
  36   36   36     Al   13  --   2.34427123E+01  1.04744258E+01 -1.60070683E-01  4.96337648E-01
  37   37   37     Al   13  --   2.32847630E+01  1.06754174E+01 -7.68751997E-01  4.99344060E-01
  38   38   38     Al   13  --   2.64456028E+01  1.04049237E+01  5.49385722E-01  5.15506446E-01
  39   39   39     Al   13  --   2.58630620E+01  1.08992474E+01  2.77960380E-01  5.18190571E-01
  40   40   40     Al   13  --   2.56566004E+01  1.06527327E+01  6.74680071E-01  5.14974632E-01
  41   41   41     P    15  --   1.20049991E+02  1.26421902E+01  3.29832842E-01  2.72767645E+00
  42   42   42     P    15  --   1.96241285E+01  1.09306914E+01  1.52585821E+00  1.22240490E+00
  43   43   43     P    15  --   1.99519474E+01  1.11799202E+01  1.12557207E+00  1.22818871E+00
  44   44   44     P    15  --   1.98248903E+01  1.12446312E+01  2.29545081E+00  1.24572937E+00
------------------------------------------------------------------------------------------------
  Sum                            3.72183893E+03  4.25252804E+02 -1.72484249E-12  2.24000003E+02
```

The error bar is the root of the sum of the squares of the two changes in each element's mean. It covers the settings and the choice between these two functionals, and not the choice of how to divide space.

| Element | First run (e) | Lighter settings (e) | HSE06 (e) | ± |
| --- | --- | --- | --- | --- |
| Al | +2.505 | +2.503 | +2.493 | 0.010 |
| P | +3.414 | +3.403 | +3.394 | 0.014 |
| N | -0.020 | -0.019 | -0.015 | 0.004 |
| O | -1.608 | -1.605 | -1.601 | 0.005 |

Hirshfeld's rule divides space otherwise. It shares the density at each point among the atoms in proportion to their free, neutral densities, and usually gives smaller charges. Here it was applied to the smooth valence density of the first run.

```
* Integrated atomic properties
# Integrable properties 1 to 4
# Id   cp   ncp   Name  Z   mult     Volume            Pop             Lap          electrons
  1    1    1      N    7   --   7.53775530E+01  6.89095199E+00 -5.42825081E-01  4.89395318E+00
  2    2    2      N    7   --   9.82399163E+01  6.96183166E+00 -1.97400122E-01  4.96478510E+00
  3    3    3      N    7   --   9.54823650E+01  6.93917191E+00 -3.22922724E-01  4.94798263E+00
  4    4    4      N    7   --   9.40848876E+01  6.93237498E+00 -2.44615160E-01  4.92650388E+00
  5    5    5      N    7   --   9.21762106E+01  6.95088112E+00 -2.12004152E-01  4.94988184E+00
  6    6    6      N    7   --   7.72087530E+01  6.87937480E+00 -3.21461087E-01  4.88633810E+00
  7    7    7      O    8   --   6.21830968E+01  8.29705309E+00 -2.78214048E+00  6.24418733E+00
  8    8    8      O    8   --   5.68840429E+01  8.35579456E+00 -3.07896566E+00  6.29289979E+00
  9    9    9      O    8   --   6.59934150E+01  8.28234203E+00 -2.74895378E+00  6.24264817E+00
  10   10   10     O    8   --   5.36843046E+01  8.26539025E+00 -3.11074353E+00  6.21091038E+00
  11   11   11     O    8   --   6.75251895E+01  8.30990216E+00 -2.77841171E+00  6.24497626E+00
  12   12   12     O    8   --   6.41837826E+01  8.27576824E+00 -2.81289247E+00  6.23363649E+00
  13   13   13     O    8   --   5.76379373E+01  8.28161834E+00 -2.81799117E+00  6.26350534E+00
  14   14   14     O    8   --   5.56632120E+01  8.27229856E+00 -3.14419308E+00  6.23731630E+00
  15   15   15     O    8   --   5.36465877E+01  8.35795586E+00 -3.09850168E+00  6.29058144E+00
  16   16   16     O    8   --   6.59579829E+01  8.24115413E+00 -2.82005237E+00  6.22023610E+00
  17   17   17     O    8   --   5.60706779E+01  8.35338648E+00 -3.02468712E+00  6.30963491E+00
  18   18   18     O    8   --   5.89279734E+01  8.33101403E+00 -2.87016615E+00  6.23653664E+00
  19   19   19     O    8   --   5.46808686E+01  8.40105672E+00 -3.06800579E+00  6.30262126E+00
  20   20   20     O    8   --   6.21772993E+01  8.29577599E+00 -2.84393315E+00  6.24186067E+00
  21   21   21     O    8   --   5.81459366E+01  8.36391242E+00 -3.04356550E+00  6.30609773E+00
  22   22   22     O    8   --   5.37815183E+01  8.37237069E+00 -3.07870474E+00  6.29485653E+00
  23   23   23     O    8   --   4.87976357E+01  8.32863416E+00 -3.25666089E+00  6.28701296E+00
  24   24   24     O    8   --   5.90064144E+01  8.27313102E+00 -2.93177813E+00  6.25473156E+00
  25   25   25     O    8   --   6.28478984E+01  8.27654722E+00 -2.83050021E+00  6.24168540E+00
  26   26   26     O    8   --   5.36756910E+01  8.34111073E+00 -3.03136500E+00  6.29641443E+00
  27   27   27     O    8   --   6.58688012E+01  8.28887454E+00 -2.76143833E+00  6.24426419E+00
  28   28   28     O    8   --   5.96995471E+01  8.29474708E+00 -2.79746835E+00  6.24919701E+00
  29   29   29     O    8   --   6.81202584E+01  8.43893715E+00 -2.63999549E+00  6.37915445E+00
  30   30   30     O    8   --   6.18306382E+01  8.26439473E+00 -2.80268118E+00  6.23729177E+00
  31   31   31     Al   13  --   1.37768028E+02  1.25664296E+01  5.00459453E+00  2.56325541E+00
  32   32   32     Al   13  --   1.16103337E+02  1.24947764E+01  5.20776605E+00  2.59629741E+00
  33   33   33     Al   13  --   1.34800478E+02  1.24478612E+01  4.97337967E+00  2.59221268E+00
  34   34   34     Al   13  --   1.12240561E+02  1.25133362E+01  5.03081154E+00  2.61784137E+00
  35   35   35     Al   13  --   1.50358724E+02  1.23836799E+01  4.92443623E+00  2.56542445E+00
  36   36   36     Al   13  --   1.13536348E+02  1.25843799E+01  5.18486094E+00  2.60398152E+00
  37   37   37     Al   13  --   1.05479719E+02  1.26467184E+01  5.16584469E+00  2.62678428E+00
  38   38   38     Al   13  --   1.24750919E+02  1.23802399E+01  4.87895653E+00  2.54898703E+00
  39   39   39     Al   13  --   1.29447156E+02  1.23314886E+01  4.81930352E+00  2.55930063E+00
  40   40   40     Al   13  --   1.43486755E+02  1.24272828E+01  4.92518783E+00  2.57468748E+00
  41   41   41     P    15  --   1.56118710E+02  1.46102987E+01  3.87147367E+00  4.68768622E+00
  42   42   42     P    15  --   1.13435277E+02  1.44567589E+01  6.00938298E+00  4.51123168E+00
  43   43   43     P    15  --   1.13343873E+02  1.42170992E+01  6.05086842E+00  4.51681770E+00
  44   44   44     P    15  --   1.11408646E+02  1.42561033E+01  5.96815768E+00  4.50379178E+00
------------------------------------------------------------------------------------------------
  Sum                            3.72183893E+03  4.23434210E+02  2.56754618E-11  2.24000001E+02
```

critic2 took 34.2 s, reading the grids included, with 16 threads (Intel(R) Xeon(R) Processor).

| Element | Valence | Mean N | Hirshfeld charge (e) | Bader charge (e) |
| --- | --- | --- | --- | --- |
| Al | 3 | 2.585 | +0.415 | +2.505 |
| P | 5 | 4.555 | +0.445 | +3.414 |
| N | 5 | 4.928 | +0.072 | -0.020 |
| O | 6 | 6.265 | -0.265 | -1.608 |

The nominal charges are oxidation states that were assumed with the composition, and not calculated, so they need not be this structure's. Against them the mean Bader charges are Al +2.51 for +3 (84%), P +3.41 for -3 (the opposite sign), N -0.02 for +5 (the opposite sign) and O -1.61 for -2 (80%).

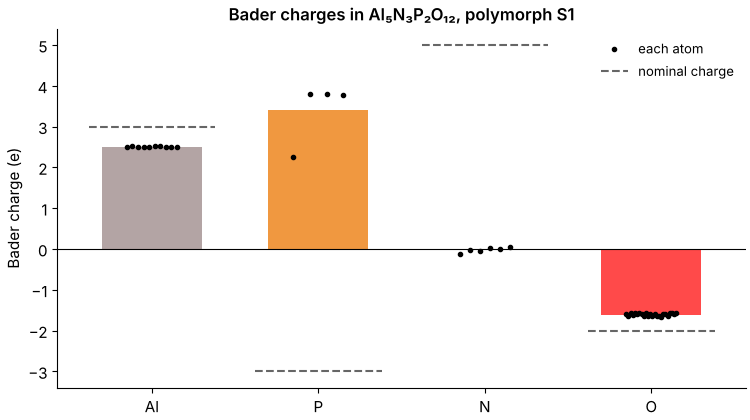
The Bader charge of each atom (dots) and each element's mean (bars), with the assumed nominal charges (dashed).

Neighbours are pairs with no third atom in the sphere that they span, and within 1.2 times either atom's nearest distance, with each distance scaled by the two covalent radii. A contact with under a fifth of the density of the densest one between the same elements is left out, as is one whose line dips twice. Along each pair's straight line the density of all electrons was interpolated, and its least value found. That lies close to the bond critical point of an unbent bond. It is low where closed shells touch, and higher where electrons are shared. Its place divides the distance into two radii.

| Pair | Distance (Å) | In the cell | Least density (e/Å³) | First radius (Å) | Second radius (Å) |
| --- | --- | --- | --- | --- | --- |
| N1–N6 | 1.094 | 1 | 4.792 | 0.55 | 0.55 |
| N2–N5 | 1.097 | 1 | 4.805 | 0.55 | 0.55 |
| N3–N4 | 1.098 | 1 | 4.800 | 0.55 | 0.55 |
| P4–O24 | 1.510 | 1 | 1.589 | 0.62 | 0.89 |
| P4–O10 | 1.518 | 1 | 1.554 | 0.62 | 0.90 |
| P2–O19 | 1.524 | 1 | 1.524 | 0.61 | 0.91 |
| P2–O6 | 1.525 | 1 | 1.541 | 0.61 | 0.91 |
| P3–O14 | 1.527 | 1 | 1.510 | 0.61 | 0.92 |
| P2–O12 | 1.529 | 1 | 1.519 | 0.61 | 0.92 |
| P2–O5 | 1.529 | 1 | 1.523 | 0.61 | 0.92 |
| P3–O21 | 1.530 | 1 | 1.521 | 0.61 | 0.92 |
| P3–O1 | 1.530 | 1 | 1.517 | 0.61 | 0.92 |
| P4–O3 | 1.530 | 1 | 1.527 | 0.61 | 0.92 |
| P3–O22 | 1.533 | 1 | 1.509 | 0.61 | 0.92 |
| P1–O7 | 1.565 | 1 | 1.362 | 0.63 | 0.94 |
| P1–O18 | 1.586 | 1 | 1.317 | 0.63 | 0.95 |
| P4–O4 | 1.592 | 1 | 1.341 | 0.64 | 0.96 |
| P1–O8 | 1.784 | 1 | 0.887 | 0.71 | 1.07 |
| Al5–O23 | 1.695 | 1 | 0.780 | 0.73 | 0.97 |
| Al3–O23 | 1.697 | 1 | 0.780 | 0.73 | 0.97 |
| Al10–O1 | 1.725 | 1 | 0.700 | 0.74 | 0.98 |
| Al1–O14 | 1.732 | 1 | 0.678 | 0.74 | 0.99 |
| Al2–O7 | 1.734 | 1 | 0.683 | 0.75 | 0.99 |
| Al9–O20 | 1.735 | 1 | 0.714 | 0.75 | 0.99 |
| Al8–O16 | 1.738 | 1 | 0.707 | 0.75 | 0.99 |
| Al1–O19 | 1.743 | 1 | 0.651 | 0.75 | 0.99 |
| Al10–O11 | 1.743 | 1 | 0.686 | 0.75 | 0.99 |
| Al1–O9 | 1.750 | 1 | 0.682 | 0.75 | 1.00 |
| Al10–O5 | 1.753 | 1 | 0.652 | 0.75 | 1.00 |
| Al5–O13 | 1.758 | 1 | 0.665 | 0.76 | 1.00 |
| Al6–O6 | 1.758 | 1 | 0.644 | 0.76 | 1.00 |
| Al10–O13 | 1.758 | 1 | 0.664 | 0.76 | 1.00 |
| Al2–O12 | 1.762 | 1 | 0.633 | 0.76 | 1.00 |
| Al9–O10 | 1.764 | 1 | 0.629 | 0.76 | 1.01 |
| Al1–O2 | 1.767 | 1 | 0.647 | 0.76 | 1.01 |
| Al3–O3 | 1.768 | 1 | 0.632 | 0.76 | 1.01 |
| Al4–O11 | 1.772 | 1 | 0.640 | 0.74 | 1.03 |
| Al5–O21 | 1.785 | 1 | 0.604 | 0.75 | 1.04 |
| Al7–O22 | 1.787 | 1 | 0.594 | 0.75 | 1.04 |
| Al8–O15 | 1.790 | 1 | 0.619 | 0.75 | 1.04 |
| Al2–O20 | 1.793 | 1 | 0.613 | 0.75 | 1.04 |
| Al9–O15 | 1.793 | 1 | 0.620 | 0.75 | 1.04 |
| Al4–O18 | 1.799 | 1 | 0.583 | 0.76 | 1.04 |
| Al7–O16 | 1.800 | 1 | 0.594 | 0.76 | 1.04 |
| Al9–O2 | 1.804 | 1 | 0.600 | 0.76 | 1.05 |
| Al6–O16 | 1.810 | 1 | 0.587 | 0.76 | 1.05 |
| Al8–O8 | 1.812 | 1 | 0.589 | 0.76 | 1.05 |
| Al4–O9 | 1.816 | 1 | 0.579 | 0.76 | 1.05 |
| Al6–O24 | 1.819 | 1 | 0.534 | 0.76 | 1.06 |
| Al8–O4 | 1.821 | 1 | 0.566 | 0.76 | 1.06 |
| Al6–O9 | 1.830 | 1 | 0.557 | 0.77 | 1.06 |
| Al2–O17 | 1.836 | 1 | 0.544 | 0.77 | 1.06 |
| Al4–O20 | 1.839 | 1 | 0.547 | 0.77 | 1.07 |
| Al3–O2 | 1.841 | 1 | 0.545 | 0.77 | 1.07 |
| Al7–O17 | 1.847 | 1 | 0.535 | 0.78 | 1.07 |
| Al7–O13 | 1.867 | 1 | 0.510 | 0.78 | 1.08 |
| Al5–O8 | 1.895 | 1 | 0.464 | 0.80 | 1.10 |
| Al7–O11 | 1.914 | 1 | 0.464 | 0.78 | 1.13 |
| Al3–O15 | 1.955 | 1 | 0.411 | 0.80 | 1.15 |
| Al6–O17 | 1.979 | 1 | 0.387 | 0.81 | 1.17 |
| Al4–O17 | 2.002 | 1 | 0.368 | 0.82 | 1.18 |

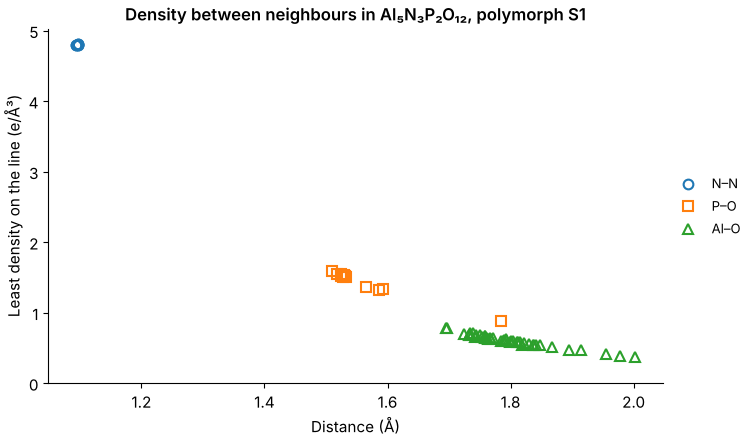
The least electron density on the straight line between each pair of neighbours, against their distance.

This is the density in e/Å³ along the densest contact of each pair of elements, against the share of the way from the first atom to the second.

| Share | N–N, 1.10 Å | P–O, 1.51 Å | Al–O, 1.70 Å |
| --- | --- | --- | --- |
| 0.15 | 23.8 | 44.9 | 29.3 |
| 0.20 | 9.45 | 18.1 | 13 |
| 0.25 | 6.02 | 6.96 | 5.46 |
| 0.30 | 5.23 | 3.04 | 2.36 |
| 0.35 | 5.02 | 1.84 | 1.19 |
| 0.40 | 4.91 | 1.59 | 0.824 |
| 0.45 | 4.83 | 1.67 | 0.795 |
| 0.50 | 4.8 | 1.89 | 0.941 |
| 0.55 | 4.83 | 2.23 | 1.22 |
| 0.60 | 4.91 | 2.68 | 1.66 |
| 0.65 | 5.02 | 3.28 | 2.27 |
| 0.70 | 5.24 | 4.08 | 3.14 |
| 0.75 | 6.04 | 5.05 | 4.3 |
| 0.80 | 9.45 | 6.2 | 5.72 |
| 0.85 | 23.8 | 8.95 | 7.78 |

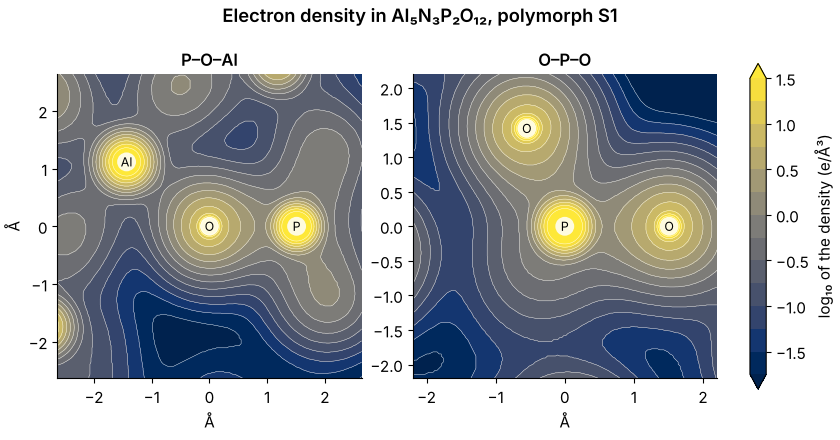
The density of all electrons in planes through P–O–Al and O–P–O, with contours a quarter of a decade apart. Atoms within 0.35 Å of a plane are labelled.

The electron localisation function, ELF, is near 1 where electrons pair, 0.5 in a uniform gas, and near 0 between closed shells. It was found from the smooth valence orbitals on a grid of 48×54×56 points, so it is only qualitative near a nucleus, and means nothing inside the cores. These are its values along the same lines.

| Share | N–N | P–O | Al–O |
| --- | --- | --- | --- |
| 0.25 | 0.50 | 0.30 | 0.18 |
| 0.30 | 0.65 | 0.52 | 0.35 |
| 0.35 | 0.76 | 0.68 | 0.53 |
| 0.40 | 0.83 | 0.77 | 0.67 |
| 0.45 | 0.86 | 0.82 | 0.75 |
| 0.50 | 0.87 | 0.85 | 0.81 |
| 0.55 | 0.86 | 0.85 | 0.84 |
| 0.60 | 0.82 | 0.84 | 0.85 |
| 0.65 | 0.76 | 0.82 | 0.85 |
| 0.70 | 0.65 | 0.76 | 0.83 |
| 0.75 | 0.50 | 0.67 | 0.78 |

| Pair | Mean ELF where the density is least |
| --- | --- |
| N–N | 0.86 |
| P–O | 0.79 |
| Al–O | 0.73 |

Only the outer shell of Al counts in this ELF, which raises it beside that element even where a bond is ionic. A high value there doesn't show covalent bonding.

Its maxima above 0.6 that lie over 0.45 Å from every nucleus mark bonding pairs, lone pairs, or the closed outer shell of an anion or a cation. One this close to a heavy atom can lie inside its core. In a void with almost no density the function is unreliable. Those over 0.5 Å beyond the nearest atom's covalent radius aren't listed. This is the highest beside each site.

| Nearest site | ELF | Fractional position | Distance (Å) | Next nearest | Its distance (Å) |
| --- | --- | --- | --- | --- | --- |
| P1 | 1.00 | 0.188 0.296 0.679 | 1.13 | O7 | 2.34 |
| N4 | 0.97 | 0.104 0.981 0.018 | 0.74 | N3 | 1.84 |
| N5 | 0.97 | 0.625 0.593 0.786 | 0.72 | N2 | 1.82 |
| N2 | 0.96 | 0.417 0.481 0.696 | 0.65 | N5 | 1.74 |
| N3 | 0.96 | 0.333 0.704 0.000 | 0.70 | N4 | 1.79 |
| N6 | 0.96 | 0.771 0.185 0.714 | 0.65 | N1 | 1.74 |
| N1 | 0.96 | 0.854 0.352 0.482 | 0.69 | Al3 | 1.56 |
| O21 | 0.88 | 0.271 0.704 0.536 | 0.57 | P3 | 1.84 |
| O22 | 0.88 | 0.062 0.000 0.786 | 0.61 | P3 | 1.87 |
| O3 | 0.88 | 0.625 0.500 0.429 | 0.59 | P4 | 1.90 |
| O1 | 0.88 | 0.417 0.796 0.696 | 0.61 | P3 | 1.82 |
| O12 | 0.88 | 0.708 0.278 0.250 | 0.59 | P2 | 1.86 |
| O10 | 0.88 | 0.312 0.556 0.321 | 0.58 | P4 | 1.79 |
| O6 | 0.88 | 0.729 0.870 0.321 | 0.65 | P2 | 1.86 |
| O4 | 0.88 | 0.667 0.537 0.036 | 0.59 | P4 | 1.86 |
| O5 | 0.88 | 0.604 0.148 0.518 | 0.60 | P2 | 1.91 |
| O17 | 0.87 | 0.750 0.037 0.929 | 0.69 | Al7 | 1.17 |
| O8 | 0.87 | 0.000 0.593 0.750 | 0.66 | Al5 | 1.25 |
| O14 | 0.87 | 0.292 0.056 0.482 | 0.61 | P3 | 1.80 |
| O24 | 0.87 | 0.458 0.778 0.286 | 0.58 | P4 | 1.79 |
| O11 | 0.87 | 0.521 0.037 0.750 | 0.65 | Al10 | 1.15 |
| O18 | 0.87 | 0.125 0.315 0.000 | 0.64 | P1 | 1.91 |
| O19 | 0.87 | 0.000 0.981 0.375 | 0.63 | P2 | 1.86 |
| O13 | 0.87 | 0.875 0.778 0.643 | 0.68 | Al5 | 1.11 |
| O7 | 0.87 | 0.875 0.278 0.821 | 0.61 | P1 | 1.83 |
| O16 | 0.87 | 0.812 0.722 0.982 | 0.64 | Al8 | 1.14 |
| O20 | 0.87 | 0.542 0.333 0.036 | 0.62 | Al2 | 1.18 |
| O9 | 0.87 | 0.292 0.056 0.196 | 0.64 | Al1 | 1.16 |
| O15 | 0.87 | 0.021 0.630 0.143 | 0.59 | Al8 | 1.87 |
| O2 | 0.87 | 0.146 0.241 0.321 | 0.63 | Al1 | 1.17 |
| O23 | 0.85 | 0.938 0.537 0.446 | 0.63 | Al3 | 1.07 |

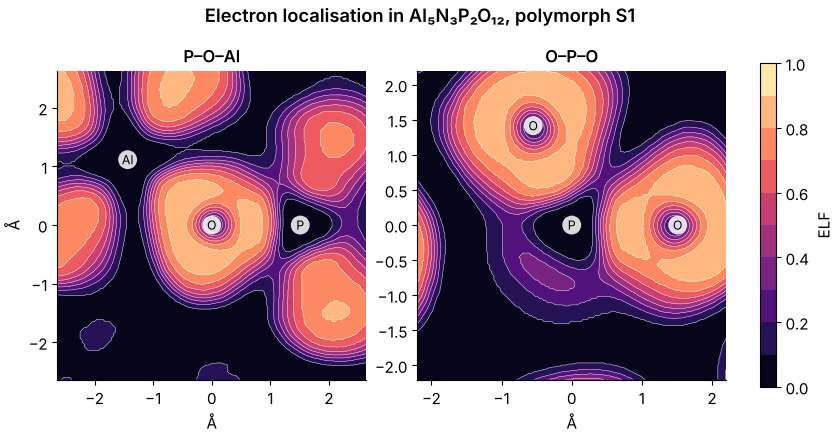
The electron localisation function of the valence electrons in planes through P–O–Al and O–P–O. Atoms within 0.35 Å of a plane are labelled, and values inside their cores mean nothing. Any specks or ragged edges where the density is low are numerical noise.

VASP averages an electron's electrostatic energy in the smooth density over a small sphere round each nucleus. Between atoms of one element, a lower energy tends to bind the core electrons more tightly. It isn't a core level, which also feels exchange and correlation, and the true shape of the atom's own shells inside its sphere. So calculated core levels can split by more or less. These are VASP's values in eV, with the atoms in order of atomic number.

```
 average (electrostatic) potential at core
       1-125.6864       2-124.5374       3-124.7970       4-124.7942       5-124.5760
       6-125.6002       7-120.7140       8-120.4088       9-120.8335      10-121.3225
      11-120.7160      12-120.6478      13-120.3006      14-121.1062      15-120.2754
      16-120.9890      17-119.9283      18-120.7789      19-119.9279      20-120.6825
      21-120.3929      22-120.1647      23-119.8398      24-120.3705      25-120.8170
      26-120.3919      27-120.5138      28-120.5199      29-118.9118      30-120.5584
      31 -78.5271      32 -78.6216      33 -78.7282      34 -78.4361      35 -78.2390
      36 -78.5329      37 -78.4475      38 -79.0198      39 -78.8710      40 -78.3263
      41-134.7718      42-136.1945      43-136.1115      44-136.4111
```

| Site | Energy at the core (eV) | Below the element's mean (eV) | Madelung potential of the Bader charges (V) | Of the nominal charges (V) |
| --- | --- | --- | --- | --- |
| Al1 | -78.527 | -0.05 | -29.73 | -49.06 |
| Al2 | -78.622 | +0.05 | -30.32 | -43.04 |
| Al3 | -78.728 | +0.15 | -28.40 | -29.51 |
| Al4 | -78.436 | -0.14 | -29.43 | -27.65 |
| Al5 | -78.239 | -0.34 | -29.65 | -38.91 |
| Al6 | -78.533 | -0.04 | -29.16 | -48.55 |
| Al7 | -78.448 | -0.13 | -28.69 | -26.03 |
| Al8 | -79.020 | +0.44 | -28.98 | -39.41 |
| Al9 | -78.871 | +0.30 | -28.73 | -36.21 |
| Al10 | -78.326 | -0.25 | -28.82 | -39.74 |
| P1 | -134.772 | -1.10 | -27.85 | +8.95 |
| P2 | -136.195 | +0.32 | -44.81 | -22.89 |
| P3 | -136.112 | +0.24 | -44.97 | -12.64 |
| P4 | -136.411 | +0.54 | -44.77 | -19.14 |
| N1 | -125.686 | +0.69 | +0.83 | +17.65 |
| N2 | -124.537 | -0.46 | -2.77 | +26.75 |
| N3 | -124.797 | -0.20 | -1.88 | +16.14 |
| N4 | -124.794 | -0.20 | -3.03 | +8.50 |
| N5 | -124.576 | -0.42 | -3.63 | +29.63 |
| N6 | -125.600 | +0.60 | -2.43 | +18.14 |
| O1 | -120.714 | +0.25 | +24.83 | +10.11 |
| O2 | -120.409 | -0.05 | +23.71 | +26.28 |
| O3 | -120.834 | +0.37 | +24.46 | +1.22 |
| O4 | -121.323 | +0.86 | +24.95 | -1.34 |
| O5 | -120.716 | +0.25 | +25.43 | -6.01 |
| O6 | -120.648 | +0.18 | +25.15 | -13.71 |
| O7 | -120.301 | -0.16 | +19.39 | +17.61 |
| O8 | -121.106 | +0.64 | +21.27 | +19.87 |
| O9 | -120.275 | -0.19 | +23.37 | +23.84 |
| O10 | -120.989 | +0.53 | +24.40 | -6.62 |
| O11 | -119.928 | -0.53 | +23.61 | +41.39 |
| O12 | -120.779 | +0.32 | +25.49 | -15.72 |
| O13 | -119.928 | -0.54 | +23.97 | +29.52 |
| O14 | -120.683 | +0.22 | +25.53 | -11.13 |
| O15 | -120.393 | -0.07 | +22.79 | +27.83 |
| O16 | -120.165 | -0.30 | +23.77 | +30.83 |
| O17 | -119.840 | -0.62 | +23.50 | +30.67 |
| O18 | -120.371 | -0.09 | +19.87 | +10.13 |
| O19 | -120.817 | +0.35 | +25.41 | -6.53 |
| O20 | -120.392 | -0.07 | +23.28 | +37.68 |
| O21 | -120.514 | +0.05 | +24.14 | -4.69 |
| O22 | -120.520 | +0.06 | +24.87 | +11.78 |
| O23 | -118.912 | -1.55 | +20.66 | +31.69 |
| O24 | -120.558 | +0.10 | +24.23 | -10.62 |

The Madelung potentials are Ewald sums over point charges at the other nuclei. A higher one binds electrons more tightly, but it leaves out the atom's own charge and the shapes of its neighbours, so it need not follow small shifts. Their energy, E = ½ Σ qV, is -25.21 eV per atom with the Bader charges and -10.92 with the nominal ones.

## Elastic constants of Al5N3P2O12, polymorph S1

The elastic tensor says how hard the crystal is to deform in each way, and so whether it is mechanically stable, how stiff a polycrystal or a film of it would be, and how fast sound travels in it. It is found here by straining the cell a little, relaxing the atoms and reading the stress.

### The set-up

The calculations are in VASP, with the projector augmented-wave method, plane waves up to 600 eV and r²SCAN+rVV10. The cell has 44 atoms, and its k-mesh is 3×2×2, centred on Γ. There is no spin polarisation or spin–orbit coupling. Every distorted cell keeps that mesh and the same Fourier grids, of which the finer is 150×180×192, so that the errors of the grids cancel between cells. VASP calculates one fixed geometry at a time, which is called a point, and a quasi-Newton optimiser outside it moves the atoms between points, with a first guess at the curvatures that it corrects as it goes. The first point of a run starts from rough orbitals in PBE.

These settings move the minimum a little, so the cell was relaxed again, from where an earlier relaxation had ended, and then the atoms alone. The points' volumes were 551.52, 540.56, 551.21, 551.31, 551.18, 551.20, 550.96, 550.96, 550.96, 550.96, 550.96, 550.96, 550.96, 550.96 and 550.96 Å³. The second is a deliberate change, which tests the stress against the energy. A soft crystal's stress depends strongly on where its atoms sit, so the limit on forces is 3 meV/Å, or 6 after eight points. VASP's input for the last of these points was:

```
ENCUT = 600
PREC = Normal
LASPH = True
GGA_COMPAT = False
LMAXMIX = 6
LREAL = False
ISIF = 2
ALGO = Normal
EDIFF = 2.2e-06
NELM = 100
NELMIN = 14
NBANDS = 152
ISMEAR = 0
SIGMA = 0.03
NGXF = 150
NGYF = 180
NGZF = 192
NGX = 48
NGY = 60
NGZ = 60
AMIX = 0.4
AMIX_MAG = 0.6
BMIX_MAG = 0.3
AMIN = 0.1
METAGGA = R2SCAN
LUSE_VDW = True
IVDW_NL = 2
BPARAM = 11.95
CPARAM = 0.0093
```

At the first point the electrons settled in these cycles, whose columns are the step, the energy in eV, its change, the change of the band energy, the number of evaluations, and the residuals of the orbitals and of the density:

```
DAV:   1    -0.405587934578E+03   -0.40559E+03   -0.86986E+00  3448   0.179E+01    0.534E+00
DAV:   2    -0.405575123318E+03    0.12811E-01   -0.33759E-01  3648   0.306E+00    0.428E+00
DAV:   3    -0.405581731587E+03   -0.66083E-02   -0.20845E-01  3752   0.188E+00    0.878E-01
DAV:   4    -0.405568807092E+03    0.12924E-01   -0.60346E-02  3696   0.136E+00    0.523E-01
DAV:   5    -0.405569261953E+03   -0.45486E-03   -0.72354E-03  3632   0.384E-01    0.158E-01
DAV:   6    -0.405569121774E+03    0.14018E-03   -0.77341E-04  3728   0.234E-01    0.146E-01
DAV:   7    -0.405569119552E+03    0.22220E-05   -0.35445E-04  3840   0.100E-01    0.458E-02
DAV:   8    -0.405569104820E+03    0.14732E-04   -0.72861E-05  3744   0.817E-02    0.198E-02
DAV:   9    -0.405569102837E+03    0.19827E-05   -0.55039E-05  3776   0.396E-02    0.727E-03
DAV:  10    -0.405569099839E+03    0.29976E-05   -0.26490E-06  1896   0.193E-02    0.602E-03
DAV:  11    -0.405569101103E+03   -0.12636E-05   -0.54114E-06  2232   0.860E-03
```

For each point the next listing has VASP's last cycle, its energy in eV and its stress, and then the largest force. The stress is in kbar, in the order xx, yy, zz, xy, yz, zx, and is positive in compression. Below, stresses are multiplied by −0.1, to be in GPa and positive in tension, and are put in the order xx, yy, zz, yz, xz, xy.

```
point 1
DAV:  11    -0.405569101103E+03   -0.12636E-05   -0.54114E-06  2232   0.860E-03
   1 F= -.40556910E+03 E0= -.40556910E+03  d E =-.358967E-24
  in kB      -2.07455    -2.06802    -2.23366    -0.04370     0.08945     0.13275
  largest force 31.7 meV/Å
point 2
DAV:  11    -0.405509134148E+03    0.14175E-05   -0.45332E-06  2240   0.232E-02
   1 F= -.40550913E+03 E0= -.40550913E+03  d E =-.304014E-12
  in kB       9.43338    10.11395     8.92038    -0.11922     0.62231     0.23783
  largest force 334.9 meV/Å
point 3
DAV:  11    -0.405569237739E+03    0.16668E-05   -0.15030E-05  3344   0.327E-02
   1 F= -.40556924E+03 E0= -.40556924E+03  d E =-.219207E-15
  in kB      -1.66630    -1.67290    -1.86103    -0.05102     0.07160     0.21460
  largest force 28.4 meV/Å
point 4
DAV:   7    -0.405569490906E+03    0.14377E-05   -0.29595E-06  1936   0.156E-02
   1 F= -.40556949E+03 E0= -.40556949E+03  d E =-.112958E-14
  in kB      -2.11810    -2.08975    -2.16854    -0.01111    -0.05843    -0.00452
  largest force 18.9 meV/Å
point 5
DAV:   8    -0.405569197003E+03    0.16205E-05   -0.17883E-05  3592   0.219E-02
   1 F= -.40556920E+03 E0= -.40556920E+03  d E =-.101203E-13
  in kB      -2.50720    -2.54758    -2.56184    -0.02293    -0.05756    -0.07580
  largest force 21.3 meV/Å
point 6
DAV:   8    -0.405569706408E+03    0.11001E-05   -0.17059E-05  3208   0.183E-02
   1 F= -.40556971E+03 E0= -.40556971E+03  d E =-.392665E-13
  in kB      -2.57816    -2.58719    -2.63339    -0.03222    -0.00857     0.00190
  largest force 29.4 meV/Å
point 7
DAV:   7    -0.405569716455E+03    0.17326E-05   -0.52865E-06  2112   0.178E-02
   1 F= -.40556972E+03 E0= -.40556972E+03  d E =-.280627E-14
  in kB      -1.72249    -1.71415    -1.75523    -0.00908     0.02121     0.03623
  largest force 8.9 meV/Å
point 8
DAV:   5    -0.405569715854E+03    0.27539E-08   -0.97990E-08  1520   0.249E-03
   1 F= -.40556972E+03 E0= -.40556972E+03  d E =-.297891E-14
  in kB      -1.82529    -1.79851    -1.83219    -0.01102     0.02019     0.03682
  largest force 10.1 meV/Å
point 9
DAV:   8    -0.405569521339E+03    0.19117E-05   -0.16351E-05  3152   0.189E-02
   1 F= -.40556952E+03 E0= -.40556952E+03  d E =-.201270E-13
  in kB      -1.85019    -2.02695    -2.03961     0.27479    -0.05355    -0.14267
  largest force 47.6 meV/Å
point 10
DAV:   7    -0.405569811460E+03    0.21260E-05   -0.41754E-06  1992   0.146E-02
   1 F= -.40556981E+03 E0= -.40556981E+03  d E =-.522410E-14
  in kB      -1.93167    -1.95762    -2.03120     0.02802    -0.03122     0.03729
  largest force 6.5 meV/Å
point 11
DAV:   6    -0.405569762347E+03    0.12074E-05   -0.21547E-06  1800   0.143E-02
   1 F= -.40556976E+03 E0= -.40556976E+03  d E =-.649904E-14
  in kB      -1.98997    -2.02449    -2.02749    -0.01012    -0.04067     0.03402
  largest force 8.8 meV/Å
point 12
DAV:  14    -0.405569799557E+03    0.73123E-09   -0.60162E-09  1408   0.483E-04
   1 F= -.40556980E+03 E0= -.40556980E+03  d E =-.410025E-14
  in kB      -1.88545    -1.97026    -1.97131     0.00659    -0.01166     0.03823
  largest force 9.5 meV/Å
point 13
DAV:  14    -0.405569817459E+03    0.23538E-08   -0.63824E-09  1408   0.627E-04
   1 F= -.40556982E+03 E0= -.40556982E+03  d E =-.481843E-14
  in kB      -1.90301    -1.97120    -2.02329     0.02547    -0.01595     0.02947
  largest force 5.1 meV/Å
point 14
DAV:  14    -0.405569828021E+03   -0.46566E-09   -0.63051E-09  1408   0.587E-04
   1 F= -.40556983E+03 E0= -.40556983E+03  d E =-.726316E-14
  in kB      -1.93497    -2.03372    -2.09804     0.06868    -0.00724     0.00378
  largest force 2.9 meV/Å
point 15
DAV:  14    -0.405569828019E+03   -0.22737E-09   -0.36588E-11  1408   0.357E-05
   1 F= -.40556983E+03 E0= -.40556983E+03  d E =-.727187E-14
  in kB      -1.93478    -2.03364    -2.09792     0.06870    -0.00723     0.00382
  largest force 2.9 meV/Å
```

The last point's cell, and its atoms' positions in Å and forces in eV/Å, follow. The atoms are in the order 6 N, 24 O, 10 Al and 4 P.

```
  volume of cell :      550.96
      direct lattice vectors                 reciprocal lattice vectors
     7.416773136 -0.000944113  0.003211662     0.134841526 -0.044128840 -0.040686792
     2.775960030  8.482088502  0.000244772     0.000018900  0.117889566 -0.008991158
     2.861316177  0.667551411  8.758763171    -0.000049444  0.000012887  0.114186541

 POSITION                                       TOTAL-FORCE (eV/Angst)
 -----------------------------------------------------------------------------------
      8.62565      2.94041      4.81576        -0.001600     -0.001249      0.000688
      6.97014      4.78836      6.33867         0.000414     -0.000290      0.000259
      4.12955      6.58377      0.10432        -0.000235      0.000881     -0.000023
      3.79555      7.62753      0.16302         0.000657     -0.000864      0.000156
      7.92493      5.25395      6.61411        -0.000349     -0.000267     -0.000004
      8.41147      2.28529      5.66515         0.002293      0.000635     -0.001703
      7.29140      7.71982      5.76016         0.000065     -0.000089     -0.000244
      2.67822      2.86272      2.63752         0.000024      0.000099     -0.000047
      7.39260      4.53493      3.18472         0.000192      0.000455      0.000151
      6.86537      4.35847      0.75091         0.000005     -0.000104     -0.000108
      6.27035      1.08099      4.26801         0.000591     -0.000074      0.000365
      8.81106      8.03344      2.34744         0.000192     -0.000652      0.000007
      9.95464      3.15510      7.63045        -0.000607      0.000746     -0.000521
      3.95729      5.13333      7.07000        -0.000216     -0.000105     -0.000087
      3.32521      0.53826      1.26995         0.000398      0.000072      0.000359
      4.98417      4.61838      2.37993        -0.000209     -0.000197      0.000061
      6.43695      1.01188      7.09984        -0.000525     -0.000915      0.001051
      6.51674      2.01635      1.97946        -0.000795     -0.000313      0.000191
     10.19312      7.53832      5.96082        -0.000016     -0.000280      0.000101
      3.17229      0.48798      4.16588        -0.000576      0.000624     -0.000077
      2.16033      4.87010      1.32946         0.000323      0.000168      0.000051
     10.87484      7.42196      8.59853         0.000106     -0.000200      0.000120
      8.25836      1.37993      8.65744         0.000154     -0.000027      0.000022
      4.90048      3.07754      8.22799        -0.000179      0.000035     -0.000242
      8.27092      0.52561      2.85632        -0.000003     -0.000244     -0.000334
      4.43281      2.97713      0.24649        -0.000074     -0.000000      0.000153
      5.16028      6.68691      4.96901        -0.000112      0.000205     -0.000198
      5.13255      8.66432      6.52775         0.000035      0.000338      0.000640
     10.07308      5.20709      4.30667         0.000498      0.000500     -0.000341
      6.53306      6.54221      1.99957        -0.000839      0.000327     -0.000519
      2.48985      1.10664      2.69881         0.000162      0.000096      0.000041
      6.11431      2.35552      0.29776         0.000083      0.000062      0.000087
      9.15026      4.35192      3.16794         0.000052      0.000413      0.000120
      6.40619      2.12422      8.47826        -0.000050     -0.000086     -0.000082
     10.98346      6.04900      5.46157         0.000041      0.000227      0.000008
      7.50333      7.84885      1.18694         0.000173      0.000117     -0.000065
     10.92327      8.64315      7.27543        -0.000200      0.000266     -0.000026
      8.37765      5.06431      0.01900        -0.000127     -0.000141     -0.000096
      3.64502      3.87925      1.50178        -0.000242      0.000075     -0.000145
      8.79293      8.56483      5.68621         0.000161      0.000216     -0.000064
      3.95268      3.35149      6.98612        -0.000062     -0.000128      0.000080
      6.77001      0.78813      2.85298        -0.000074      0.000235      0.000090
      5.84657      8.00272      5.34399         0.000140     -0.000200      0.000184
      6.41898      5.04157      2.11900         0.000329     -0.000364     -0.000060
 -----------------------------------------------------------------------------------
    total drift:                               -0.000241      0.000266     -0.000516
```

This is the unstrained structure of polymorph S1. Reduced by its symmetry, with the conventional cell in Å and degrees and one atom of each site, it is:

```
P1; a 7.417, b 8.925, c 9.238, α 80.5, β 71.9, γ 71.9
Al 0.177 0.106 0.308
Al 0.708 0.275 0.034
Al 0.913 0.485 0.361
Al 0.425 0.174 0.968
Al 0.992 0.664 0.623
Al 0.617 0.915 0.135
Al 0.795 0.954 0.830
Al 0.905 0.597 0.002
Al 0.259 0.444 0.171
Al 0.576 0.959 0.649
P 0.101 0.332 0.798
P 0.762 0.067 0.325
P 0.218 0.895 0.610
P 0.557 0.575 0.242
N 0.837 0.304 0.550
N 0.471 0.508 0.724
N 0.262 0.775 0.012
N 0.169 0.898 0.019
N 0.568 0.560 0.755
N 0.803 0.219 0.646
O 0.408 0.858 0.657
O 0.127 0.314 0.301
O 0.667 0.506 0.363
O 0.703 0.507 0.085
O 0.624 0.089 0.487
O 0.738 0.926 0.268
O 0.893 0.304 0.871
O 0.019 0.542 0.807
O 0.373 0.052 0.145
O 0.371 0.523 0.272
O 0.534 0.056 0.810
O 0.709 0.220 0.226
O 0.799 0.835 0.680
O 0.237 0.020 0.476
O 0.022 0.562 0.152
O 0.789 0.798 0.981
O 0.700 0.085 0.988
O 0.190 0.289 0.939
O 0.976 0.036 0.326
O 0.456 0.349 0.028
O 0.199 0.744 0.567
O 0.044 0.963 0.745
O 0.953 0.575 0.491
O 0.511 0.753 0.228
Al has 4 or 5 O at 1.69–2.00 Å; N–N contacts of 1.09–1.10 Å; P–O contacts of 1.51–1.78 Å.
```

Tensors and directions refer to the frame that has x along a and y in the plane of a and b. In it the conventional cell's vectors, in Å, are:

```
a = 7.4168 -0.0009 0.0032
b = 2.7760 8.4821 0.0002
c = 2.8613 0.6676 8.7588
```

### The strained cells

Hooke's law in Voigt's notation is σ = C ε, where the indices 1 to 6 stand for xx, yy, zz, yz, xz and xy, and a shear is the engineering strain, twice the tensor's entry. The symmetry of this cell leaves 21 independent constants. Each strain gives six stresses, and 6 strains fix them all. Each is taken with both signs, and half the difference of the two stresses is used, which cancels the stress at rest and the term of second order. In each run the first point has the atoms carried along by the strain, and the later ones relax them at a fixed cell. The last geometry is calculated again, from its own orbitals, since the stress settles later than the energy. The forces' change between such repeats is their noise, and can take them a little over the limit.

Strain 1 is ε₁ = 1%.

```
point 1
DAV:  10    -0.405507866794E+03    0.18456E-05   -0.28771E-06  1912   0.196E-02
   1 F= -.40550787E+03 E0= -.40550787E+03  d E =-.552956E-19
  in kB     -37.97417   -10.21071   -11.02563    -2.76528    -0.50273    -1.59262
  largest force 1265.9 meV/Å
point 2
DAV:  11    -0.405539420826E+03    0.66379E-06   -0.10386E-06  1856   0.104E-02
   1 F= -.40553942E+03 E0= -.40553942E+03  d E =-.998989E-11
  in kB     -17.57713    -6.36001    -6.75870    -1.17756    -0.23711    -1.13285
  largest force 87.1 meV/Å
point 3
DAV:  11    -0.405529021287E+03    0.36575E-06   -0.20359E-06  1904   0.143E-02
   1 F= -.40552902E+03 E0= -.40552902E+03  d E =-.240517E-12
  in kB     -16.44730    -6.63213    -7.55513    -0.96586     1.09553    -0.86946
  largest force 645.0 meV/Å
point 4
DAV:  10    -0.405541732650E+03   -0.10224E-05   -0.16208E-05  3296   0.199E-02
   1 F= -.40554173E+03 E0= -.40554173E+03  d E =-.157676E-27
  in kB     -18.35489    -6.11884    -6.59415    -1.12472    -0.29840    -0.94813
  largest force 141.4 meV/Å
point 5
DAV:  14    -0.405541880703E+03    0.18463E-08   -0.56167E-09  1408   0.752E-04
   1 F= -.40554188E+03 E0= -.40554188E+03  d E =-.227248E-24
  in kB     -19.02101    -6.41723    -6.78061    -1.13262    -0.13255    -1.11519
  largest force 47.7 meV/Å
point 6
DAV:  14    -0.405542046514E+03   -0.33106E-08   -0.87030E-09  1408   0.569E-04
   1 F= -.40554205E+03 E0= -.40554205E+03  d E =-.873918E-23
  in kB     -18.75870    -6.41485    -6.86397    -1.17458    -0.03215    -1.00845
  largest force 43.7 meV/Å
point 7
DAV:  14    -0.405542197395E+03   -0.25047E-08   -0.56366E-09  1408   0.482E-04
   1 F= -.40554220E+03 E0= -.40554220E+03  d E =-.850215E-23
  in kB     -18.30872    -6.29289    -6.76096    -1.23384    -0.04613    -0.88357
  largest force 29.5 meV/Å
point 8
DAV:  14    -0.405542245852E+03    0.32742E-08   -0.54415E-09  1408   0.532E-04
   1 F= -.40554225E+03 E0= -.40554225E+03  d E =-.100303E-22
  in kB     -18.45331    -6.27620    -6.72934    -1.14181    -0.07645    -1.02043
  largest force 17.4 meV/Å
point 9
DAV:  14    -0.405542277730E+03   -0.26212E-08   -0.91848E-09  1408   0.580E-04
   1 F= -.40554228E+03 E0= -.40554228E+03  d E =-.105539E-22
  in kB     -18.52831    -6.19533    -6.64301    -1.20029    -0.11460    -0.98996
  largest force 6.2 meV/Å
point 10
DAV:  14    -0.405542291082E+03   -0.25830E-09   -0.30331E-09  1408   0.337E-04
   1 F= -.40554229E+03 E0= -.40554229E+03  d E =-.919070E-23
  in kB     -18.47592    -6.22778    -6.66569    -1.20511    -0.09727    -0.98137
  largest force 9.5 meV/Å
point 11
DAV:  14    -0.405542294375E+03   -0.11823E-09   -0.26418E-09  1408   0.274E-04
   1 F= -.40554229E+03 E0= -.40554229E+03  d E =-.941498E-23
  in kB     -18.44461    -6.19205    -6.63338    -1.20859    -0.11177    -0.98252
  largest force 4.6 meV/Å
point 12
DAV:  14    -0.405542294377E+03   -0.30377E-09   -0.45066E-11  1408   0.256E-05
   1 F= -.40554229E+03 E0= -.40554229E+03  d E =-.947635E-23
  in kB     -18.44461    -6.19202    -6.63332    -1.20859    -0.11176    -0.98251
  largest force 4.6 meV/Å
```

The last point's cell, positions and forces are:

```
  volume of cell :      556.47
      direct lattice vectors                 reciprocal lattice vectors
     7.490940800 -0.000944100  0.003211700     0.133506463 -0.044128840 -0.040686793
     2.803719600  8.482088500  0.000244800     0.000018713  0.117889566 -0.008991158
     2.889929400  0.667551400  8.758763200    -0.000048955  0.000012886  0.114186541

 POSITION                                       TOTAL-FORCE (eV/Angst)
 -----------------------------------------------------------------------------------
      8.71850      2.94430      4.81599        -0.000855     -0.002583      0.003732
      7.03270      4.79954      6.33706         0.000144      0.000057      0.000063
      4.17267      6.58478      0.11317        -0.000074     -0.000010      0.000165
      3.84157      7.63038      0.15220        -0.000163      0.000122     -0.000318
      7.99060      5.26268      6.60586        -0.000186      0.000071     -0.000100
      8.48928      2.30787      5.67583         0.000734      0.002891     -0.003099
      7.33933      7.75187      5.76401         0.000179     -0.000092      0.000155
      2.71585      2.86623      2.63655         0.000214     -0.000002     -0.000158
      7.48652      4.53380      3.17499        -0.000015      0.000009      0.000053
      6.94758      4.36285      0.74863        -0.000110      0.000052      0.000015
      6.35020      1.05912      4.26952        -0.000095     -0.000121      0.000205
      8.90982      8.03228      2.33438        -0.000098     -0.000051      0.000238
     10.07538      3.13675      7.66081         0.000103     -0.000159      0.000271
      3.98980      5.12331      7.07342         0.000068      0.000003     -0.000036
      3.36569      0.53751      1.27243         0.000028     -0.000021      0.000044
      5.06183      4.61436      2.37433        -0.000369     -0.000022      0.000093
      6.50423      1.00206      7.10049        -0.000069     -0.000089     -0.000119
      6.55431      2.01888      1.98432        -0.000538      0.000220     -0.000052
     10.28097      7.52358      5.96535        -0.000047     -0.000116      0.000014
      3.16856      0.48343      4.16120         0.000107     -0.000081     -0.000027
      2.19504      4.86608      1.32370        -0.000002      0.000049      0.000024
     10.98765      7.41985      8.60387         0.000087      0.000002     -0.000055
      8.32566      1.38094      8.65350         0.000121     -0.000032      0.000010
      4.96358      3.07143      8.22248         0.000100     -0.000020      0.000005
      8.34494      0.55108      2.82536         0.000554     -0.000249     -0.000042
      4.47829      2.97929      0.24807         0.000019      0.000185     -0.000170
      5.20467      6.68592      4.98994        -0.000085      0.000069     -0.000108
      5.15769      8.67023      6.52660        -0.000105      0.000210     -0.000162
     10.18429      5.20789      4.29543        -0.000181     -0.000331      0.000138
      6.61095      6.54280      2.00635         0.000083     -0.000021      0.000051
      2.50432      1.10943      2.68806         0.000242      0.000129     -0.000083
      6.16202      2.35013      0.29796         0.000242     -0.000109     -0.000084
      9.25059      4.35442      3.15885         0.000120     -0.000147     -0.000161
      6.47420      2.12362      8.47719         0.000063     -0.000036     -0.000004
     11.09235      6.04319      5.46259        -0.000067     -0.000073      0.000070
      7.58085      7.85090      1.19128         0.000255      0.000021      0.000013
     11.01922      8.63601      7.27449        -0.000134     -0.000133      0.000153
      8.46946      5.06144      0.02293         0.000027      0.000020     -0.000071
      3.69721      3.88645      1.51040         0.000028     -0.000006     -0.000130
      8.87333      8.55050      5.69086         0.000029      0.000079     -0.000102
      3.99101      3.33807      6.99838         0.000126      0.000076     -0.000108
      6.83797      0.78821      2.84556        -0.000428     -0.000086      0.000001
      5.88634      8.01043      5.34991        -0.000310      0.000128     -0.000225
      6.49966      5.03976      2.11684         0.000261      0.000195     -0.000097
 -----------------------------------------------------------------------------------
    total drift:                                0.000268      0.000206     -0.002030
```

Strain 1 reversed is ε₁ = −1%.

```
point 1
DAV:  12    -0.405503542882E+03    0.10658E-05   -0.96413E-07  1744   0.124E-02
   1 F= -.40550354E+03 E0= -.40550354E+03  d E =-.187513E-27
  in kB      36.53484     6.72998     7.38248     3.04704     0.49493     1.71527
  largest force 1342.5 meV/Å
point 2
DAV:  10    -0.405535963602E+03    0.14862E-06   -0.75422E-06  2648   0.186E-02
   1 F= -.40553596E+03 E0= -.40553596E+03  d E =-.247876E-27
  in kB      12.38064     0.91088     0.75880     1.46116     1.06528     0.94643
  largest force 127.1 meV/Å
point 3
DAV:  11    -0.405536161092E+03    0.49499E-06   -0.15641E-06  1880   0.120E-02
   1 F= -.40553616E+03 E0= -.40553616E+03  d E =-.621041E-11
  in kB      13.64609     3.47914     3.91421     0.91629    -0.50472     1.29081
  largest force 155.5 meV/Å
point 4
DAV:   9    -0.405538938764E+03    0.17570E-05   -0.33650E-06  1960   0.207E-02
   1 F= -.40553894E+03 E0= -.40553894E+03  d E =-.374853E-27
  in kB      15.54028     2.99229     3.77823     1.61014    -0.26337     0.80570
  largest force 82.1 meV/Å
point 5
DAV:  14    -0.405536728742E+03    0.70399E-07   -0.55166E-07  1600   0.904E-03
   1 F= -.40553673E+03 E0= -.40553673E+03  d E =-.738966E-23
  in kB      15.27567     1.61018     1.31924     1.38244     0.76686     1.18422
  largest force 107.8 meV/Å
point 6
DAV:  14    -0.405540401685E+03    0.54370E-08   -0.16539E-07  1576   0.160E-03
   1 F= -.40554040E+03 E0= -.40554040E+03  d E =-.125561E-25
  in kB      14.73984     2.48932     2.85726     1.26416     0.11806     1.12729
  largest force 29.5 meV/Å
point 7
DAV:  14    -0.405540318208E+03    0.13308E-07   -0.62587E-08  1480   0.113E-03
   1 F= -.40554032E+03 E0= -.40554032E+03  d E =-.742291E-25
  in kB      14.56082     2.32861     2.49164     1.41944     0.08710     1.04918
  largest force 20.5 meV/Å
point 8
DAV:  14    -0.405540572446E+03   -0.55552E-08   -0.11473E-08  1432   0.943E-04
   1 F= -.40554057E+03 E0= -.40554057E+03  d E =-.766891E-25
  in kB      14.64186     2.30284     2.60306     1.32323     0.14501     1.05426
  largest force 14.1 meV/Å
point 9
DAV:  14    -0.405540574132E+03   -0.23028E-08   -0.12773E-08  1408   0.764E-04
   1 F= -.40554057E+03 E0= -.40554057E+03  d E =-.103471E-24
  in kB      14.61801     2.28263     2.60364     1.35460     0.14746     1.10015
  largest force 5.9 meV/Å
point 10
DAV:  14    -0.405540574131E+03    0.48021E-09   -0.63347E-11  1408   0.298E-05
   1 F= -.40554057E+03 E0= -.40554057E+03  d E =-.137046E-24
  in kB      14.61795     2.28263     2.60343     1.35470     0.14761     1.10019
  largest force 5.9 meV/Å
```

The last point's cell, positions and forces are:

```
  volume of cell :      545.45
      direct lattice vectors                 reciprocal lattice vectors
     7.342605400 -0.000944100  0.003211700     0.136203562 -0.044128840 -0.040686791
     2.748200400  8.482088500  0.000244800     0.000019091  0.117889566 -0.008991158
     2.832703000  0.667551400  8.758763200    -0.000049944  0.000012886  0.114186541

 POSITION                                       TOTAL-FORCE (eV/Angst)
 -----------------------------------------------------------------------------------
      8.53322      2.93514      4.81589         0.001339      0.000625      0.005246
      6.90447      4.77656      6.33862        -0.000744     -0.003002     -0.000382
      4.08989      6.57692      0.09588        -0.001273      0.002697     -0.000735
      3.75619      7.61973      0.17083         0.000341     -0.003292      0.001536
      7.85542      5.24597      6.62060         0.000483      0.002589      0.000358
      8.33729      2.26324      5.65636        -0.000277     -0.002387     -0.005357
      7.24489      7.68896      5.75023         0.000442     -0.000321      0.002737
      2.64066      2.85956      2.63788        -0.000656      0.000074      0.000687
      7.29871      4.53400      3.19470         0.000265      0.004673      0.000017
      6.78309      4.35488      0.75329         0.000302     -0.000491     -0.000041
      6.19536      1.10473      4.26688        -0.002346     -0.000548      0.000043
      8.70998      8.03630      2.36240         0.002203     -0.001445     -0.002358
      9.83279      3.17449      7.60124         0.001090     -0.000567      0.002017
      3.92471      5.14333      7.06710        -0.000105      0.000163      0.000836
      3.28456      0.53886      1.26789        -0.000027      0.000523     -0.000373
      4.90636      4.62296      2.38514        -0.000436     -0.001258      0.001419
      6.36905      1.02161      7.09954         0.000603      0.001060     -0.001516
      6.47808      2.01427      1.97476        -0.000858      0.000149      0.000071
     10.10606      7.55408      5.95648         0.000619      0.000209      0.000087
      3.17035      0.49525      4.17256         0.001466     -0.001236      0.000912
      2.12533      4.87510      1.33534        -0.000358      0.000189      0.000016
     10.76119      7.42443      8.59340        -0.000068      0.000295     -0.000277
      8.19106      1.37879      8.66160         0.001070      0.000489     -0.000114
      4.83533      3.08267      8.23514        -0.000037      0.001274     -0.001345
      8.19632      0.49980      2.88220         0.000122      0.001528      0.003289
      4.38673      2.97472      0.24439        -0.000102      0.000080      0.000365
      5.11556      6.68841      4.94796         0.000446     -0.000051      0.000609
      5.10982      8.65618      6.53216         0.000621     -0.000794     -0.001539
      9.96157      5.20677      4.31851         0.001121     -0.001412      0.000248
      6.45666      6.54129      1.99482        -0.002411      0.000902     -0.001710
      2.47459      1.10452      2.70890        -0.000097      0.000600     -0.000560
      6.06616      2.36051      0.29744         0.000222      0.000453     -0.000404
      9.05055      4.34979      3.17685        -0.000292      0.000212      0.000543
      6.33720      2.12453      8.47973        -0.000466      0.000209      0.000385
     10.87436      6.05540      5.46104        -0.000326     -0.000394      0.000256
      7.42564      7.84670      1.18312         0.000528      0.000756      0.000894
     10.82780      8.65041      7.27671         0.001136     -0.000485      0.000498
      8.28541      5.06777      0.01525         0.000358     -0.000117     -0.000592
      3.59279      3.87244      1.49248        -0.000802     -0.000479      0.000217
      8.71301      8.58053      5.68066        -0.000173      0.000709     -0.000054
      3.91336      3.36451      6.97529        -0.001448      0.000003     -0.001006
      6.70244      0.78911      2.85983        -0.000665     -0.001822     -0.002783
      5.80642      7.99537      5.33816        -0.000232     -0.000328     -0.001261
      6.33871      5.04304      2.12183        -0.000582     -0.000032     -0.000877
 -----------------------------------------------------------------------------------
    total drift:                               -0.001068     -0.000697      0.000409
```

Strain 2 is ε₂ = 1%.

```
point 1
DAV:  10    -0.405513759803E+03    0.16635E-05   -0.22003E-06  1880   0.176E-02
   1 F= -.40551376E+03 E0= -.40551376E+03  d E =-.782540E-21
  in kB     -10.13974   -34.52683   -11.95408     0.59930     0.21727    -0.55475
  largest force 1502.1 meV/Å
point 2
DAV:  10    -0.405550318739E+03   -0.42928E-06   -0.19404E-05  3448   0.231E-02
   1 F= -.40555032E+03 E0= -.40555032E+03  d E =-.793275E-30
  in kB      -6.05573   -11.25673    -6.20687     0.12588     0.35040    -0.80704
  largest force 187.6 meV/Å
point 3
DAV:   9    -0.405474193893E+03    0.73671E-06   -0.56714E-06  2464   0.254E-02
   1 F= -.40547419E+03 E0= -.40547419E+03  d E =-.609223E-21
  in kB      -6.50191   -14.22072   -10.92450    -0.17684     3.46714     1.38796
  largest force 2723.3 meV/Å
point 4
DAV:   9    -0.405551624762E+03   -0.25236E-06   -0.61213E-06  2536   0.186E-02
   1 F= -.40555162E+03 E0= -.40555162E+03  d E =-.659892E-26
  in kB      -5.88622    -9.88329    -5.21403     0.06914     0.22003    -1.15344
  largest force 387.6 meV/Å
point 5
DAV:  14    -0.405553127078E+03   -0.26157E-08   -0.27687E-08  1472   0.105E-03
   1 F= -.40555313E+03 E0= -.40555313E+03  d E =-.138941E-23
  in kB      -6.16954   -11.40450    -5.42538     0.02718    -0.06743    -0.88128
  largest force 317.2 meV/Å
point 6
DAV:  14    -0.405551845222E+03   -0.35125E-08   -0.19626E-08  1576   0.860E-04
   1 F= -.40555185E+03 E0= -.40555185E+03  d E =-.583146E-26
  in kB      -6.01540   -12.60811    -6.10474     0.26721     0.27077    -0.58842
  largest force 237.1 meV/Å
point 7
DAV:  14    -0.405553725483E+03    0.25830E-08   -0.17191E-08  1504   0.669E-04
   1 F= -.40555373E+03 E0= -.40555373E+03  d E =-.164189E-26
  in kB      -6.21532   -11.74446    -6.05094    -0.06992     0.38085    -0.72738
  largest force 102.2 meV/Å
point 8
DAV:  14    -0.405553913639E+03   -0.32542E-08   -0.81383E-09  1408   0.568E-04
   1 F= -.40555391E+03 E0= -.40555391E+03  d E =-.683404E-26
  in kB      -5.94226   -11.00586    -5.73076    -0.11787     0.18162    -0.62517
  largest force 78.1 meV/Å
point 9
DAV:  14    -0.405553980278E+03   -0.17535E-08   -0.34090E-09  1408   0.323E-04
   1 F= -.40555398E+03 E0= -.40555398E+03  d E =-.928260E-26
  in kB      -5.99605   -11.28938    -5.69545    -0.06572     0.16540    -0.63881
  largest force 15.2 meV/Å
point 10
DAV:  14    -0.405553989453E+03    0.25466E-09   -0.21912E-09  1408   0.258E-04
   1 F= -.40555399E+03 E0= -.40555399E+03  d E =-.620310E-26
  in kB      -5.98747   -11.34623    -5.68737    -0.05593     0.15879    -0.64208
  largest force 2.9 meV/Å
point 11
DAV:  14    -0.405553989454E+03   -0.60754E-09   -0.19791E-11  1408   0.233E-05
   1 F= -.40555399E+03 E0= -.40555399E+03  d E =-.622980E-26
  in kB      -5.98748   -11.34627    -5.68737    -0.05594     0.15876    -0.64209
  largest force 2.9 meV/Å
```

The last point's cell, positions and forces are:

```
  volume of cell :      556.47
      direct lattice vectors                 reciprocal lattice vectors
     7.416773100 -0.000953500  0.003211700     0.134841527 -0.043691921 -0.040686792
     2.775960000  8.566909400  0.000244800     0.000018899  0.116722343 -0.008991158
     2.861316200  0.674226900  8.758763200    -0.000049445  0.000012759  0.114186541

 POSITION                                       TOTAL-FORCE (eV/Angst)
 -----------------------------------------------------------------------------------
      8.62076      2.98672      4.81156        -0.000879     -0.000949      0.002574
      6.97808      4.87172      6.35299         0.000389      0.000349     -0.000186
      4.12332      6.66807      0.10074         0.000442      0.001408      0.000564
      3.78238      7.70940      0.16282        -0.000203     -0.001302     -0.000979
      7.93727      5.32779      6.62889        -0.000347     -0.000252      0.000042
      8.38994      2.35907      5.67745         0.000453      0.001325     -0.001814
      7.27153      7.81221      5.76683        -0.000038      0.000199     -0.000158
      2.68729      2.88799      2.63451        -0.000042     -0.000077     -0.000216
      7.40374      4.59080      3.17634        -0.000108      0.000278     -0.000091
      6.87813      4.42050      0.74728        -0.000113     -0.000077     -0.000001
      6.27798      1.07478      4.27898        -0.000158     -0.000200      0.000045
      8.80992      8.12753      2.34963         0.000251      0.000863      0.000497
      9.96645      3.18906      7.64984         0.000372      0.000041      0.000219
      3.95897      5.18331      7.07630        -0.000030     -0.000022      0.000021
      3.32574      0.53755      1.26916         0.000177      0.000052      0.000033
      4.99254      4.66429      2.36365        -0.000008      0.000110     -0.000073
      6.43797      0.99700      7.10394         0.000285      0.000051     -0.000303
      6.49610      2.03258      1.98983         0.000470     -0.000562      0.000331
     10.17485      7.58989      5.97542        -0.000093      0.000001     -0.000031
      3.16761      0.48246      4.15078         0.000079     -0.000430      0.000431
      2.17806      4.89921      1.32106        -0.000064     -0.000495      0.000132
     10.89272      7.49502      8.61054         0.000333      0.000053     -0.000129
      8.25898      1.37588      8.65513         0.000034      0.000020      0.000137
      4.91955      3.09700      8.20686         0.000416     -0.000064      0.000024
      8.26887      0.55310      2.84269        -0.000030      0.000001      0.000244
      4.44034      2.97717      0.24645         0.000161     -0.000309      0.000008
      5.14436      6.77223      4.97490         0.000114      0.000687      0.000239
      5.10459      8.77234      6.50408        -0.000317      0.000048     -0.000226
     10.08022      5.25048      4.30651        -0.000180     -0.000372      0.000120
      6.53425      6.60253      2.00141        -0.000019     -0.000863     -0.000066
      2.49127      1.12857      2.69231         0.000309      0.000248     -0.000159
      6.11129      2.33855      0.29761        -0.000028     -0.000095     -0.000052
      9.16261      4.38922      3.16343        -0.000020     -0.000195     -0.000036
      6.41089      2.12727      8.47326         0.000013     -0.000057     -0.000003
     10.97604      6.10553      5.46718        -0.000121      0.000038      0.000033
      7.49899      7.91860      1.19540        -0.001026     -0.000500     -0.000335
     10.91395      8.70924      7.28146         0.000075     -0.000301      0.000002
      8.38614      5.12296      0.02080        -0.000027      0.000513     -0.000122
      3.65926      3.89973      1.49464        -0.000034      0.000015     -0.000105
      8.78713      8.63385      5.69074        -0.000039     -0.000121     -0.000196
      3.95489      3.39387      6.98570        -0.000140      0.000263      0.000080
      6.76568      0.79973      2.85602        -0.000194     -0.000063     -0.000421
      5.82955      8.09261      5.33637        -0.000149     -0.000096     -0.000225
      6.42770      5.09721      2.10965         0.000033      0.000840      0.000152
 -----------------------------------------------------------------------------------
    total drift:                               -0.000011      0.002282     -0.000922
```

Strain 2 reversed is ε₂ = −1%.

```
point 1
DAV:  12    -0.405510377573E+03    0.11457E-05   -0.84203E-07  1760   0.119E-02
   1 F= -.40551038E+03 E0= -.40551038E+03  d E =-.288119E-20
  in kB       6.80479    32.51036     8.40311    -0.48564    -0.24425     0.58694
  largest force 1616.1 meV/Å
point 2
DAV:  11    -0.405547054507E+03   -0.89161E-07   -0.27219E-06  1920   0.130E-02
   1 F= -.40554705E+03 E0= -.40554705E+03  d E =-.447174E-22
  in kB       1.05040     7.27403     0.44009     0.45159     0.65257     0.54849
  largest force 164.1 meV/Å
point 3
DAV:  10    -0.405541663098E+03   -0.11284E-05   -0.13296E-05  3120   0.214E-02
   1 F= -.40554166E+03 E0= -.40554166E+03  d E =-.540721E-28
  in kB       3.91408     5.83644     2.63293     0.71246    -0.46364     1.28124
  largest force 309.3 meV/Å
point 4
DAV:   9    -0.405551210034E+03    0.84401E-08   -0.89693E-06  3048   0.241E-02
   1 F= -.40555121E+03 E0= -.40555121E+03  d E =-.519469E-22
  in kB       2.76563     8.70736     2.28911     0.41178    -0.17983     0.72659
  largest force 122.4 meV/Å
point 5
DAV:  14    -0.405551536209E+03    0.15849E-07   -0.66479E-08  1432   0.981E-04
   1 F= -.40555154E+03 E0= -.40555154E+03  d E =-.554308E-20
  in kB       2.81447     8.56850     2.11170     0.58905    -0.11520     0.85838
  largest force 22.9 meV/Å
point 6
DAV:  14    -0.405551712629E+03   -0.38654E-08   -0.11650E-08  1432   0.836E-04
   1 F= -.40555171E+03 E0= -.40555171E+03  d E =-.483575E-20
  in kB       2.45531     8.31325     1.69998     0.42057     0.05257     1.00115
  largest force 89.2 meV/Å
point 7
DAV:  14    -0.405551859569E+03    0.24083E-08   -0.78567E-09  1408   0.597E-04
   1 F= -.40555186E+03 E0= -.40555186E+03  d E =-.146704E-19
  in kB       2.48374     8.25660     1.69920     0.51451    -0.03801     0.87288
  largest force 35.6 meV/Å
point 8
DAV:  14    -0.405551916478E+03   -0.49658E-09   -0.41567E-09  1408   0.694E-04
   1 F= -.40555192E+03 E0= -.40555192E+03  d E =-.363407E-22
  in kB       2.45036     8.24991     1.59526     0.48466    -0.02500     0.87338
  largest force 5.8 meV/Å
point 9
DAV:  14    -0.405551941885E+03   -0.79672E-09   -0.53273E-09  1408   0.657E-04
   1 F= -.40555194E+03 E0= -.40555194E+03  d E =-.376927E-22
  in kB       2.38628     8.19484     1.58481     0.53650    -0.02675     0.90208
  largest force 3.7 meV/Å
point 10
DAV:  14    -0.405551941887E+03   -0.15643E-09   -0.14354E-11  1408   0.277E-05
   1 F= -.40555194E+03 E0= -.40555194E+03  d E =-.381438E-22
  in kB       2.38620     8.19470     1.58475     0.53655    -0.02675     0.90203
  largest force 3.6 meV/Å
```

The last point's cell, positions and forces are:

```
  volume of cell :      545.45
      direct lattice vectors                 reciprocal lattice vectors
     7.416773100 -0.000934700  0.003211700     0.134841527 -0.044574586 -0.040686792
     2.775960000  8.397267600  0.000244800     0.000018901  0.119080370 -0.008991158
     2.861316200  0.660875900  8.758763200    -0.000049445  0.000013017  0.114186541

 POSITION                                       TOTAL-FORCE (eV/Angst)
 -----------------------------------------------------------------------------------
      8.62831      2.89110      4.82115         0.001233      0.003423     -0.000126
      6.96022      4.70612      6.32663         0.000494      0.000173      0.000179
      4.13767      6.50455      0.10948        -0.002107     -0.000602     -0.000064
      3.80653      7.54938      0.16449         0.002704      0.000030      0.000362
      7.91136      5.17968      6.60127        -0.000539     -0.000223     -0.000216
      8.42964      2.21673      5.65890        -0.001266     -0.003019      0.000998
      7.31049      7.62766      5.75279        -0.000794      0.000813      0.000703
      2.67001      2.83760      2.64014        -0.000626     -0.000249     -0.000357
      7.38370      4.48107      3.19332        -0.000088     -0.000160      0.000069
      6.85548      4.30450      0.75470         0.000005      0.000138     -0.000015
      6.26356      1.08591      4.25592        -0.000026     -0.000244      0.000820
      8.81298      7.93759      2.34436         0.000301      0.000200     -0.000542
      9.94244      3.12323      7.61381         0.000355      0.000996      0.000568
      3.95638      5.08345      7.06223         0.000243      0.000233     -0.000035
      3.32495      0.53968      1.27057        -0.000281     -0.000081     -0.000264
      4.97836      4.57123      2.39650        -0.000238      0.000071     -0.000040
      6.43409      1.02508      7.09585         0.000319      0.000405     -0.000556
      6.53791      1.99718      1.96718         0.000798      0.002066      0.000336
     10.21077      7.48626      5.94519        -0.000013     -0.000590      0.000281
      3.17630      0.49440      4.18149         0.001031     -0.000002      0.000662
      2.14630      4.84140      1.33669        -0.000312     -0.000103      0.000153
     10.85677      7.34805      8.58641        -0.000095     -0.000259     -0.000107
      8.25676      1.38069      8.65851         0.000134     -0.000180     -0.000095
      4.88096      3.05871      8.24739         0.000065      0.000114     -0.000281
      8.27359      0.49723      2.86934         0.001565     -0.001159     -0.000032
      4.42572      2.97483      0.24638         0.000021     -0.000198      0.000464
      5.17565      6.60194      4.96185        -0.000161     -0.000284     -0.000187
      5.15872      8.55514      6.55072        -0.000656      0.000367     -0.000976
     10.06633      5.16317      4.30655         0.000440     -0.000767      0.000319
      6.52991      6.48523      2.00206        -0.000046      0.000543     -0.000254
      2.48896      1.08480      2.70543         0.000363      0.000204     -0.000496
      6.11517      2.36385      0.29649        -0.000718      0.000133     -0.000748
      9.13948      4.31584      3.17019        -0.000491     -0.000365      0.000072
      6.39921      2.12031      8.48240         0.000485      0.000325     -0.000369
     10.99110      5.99232      5.45496         0.000032     -0.000224      0.000027
      7.50705      7.77781      1.17887        -0.000014      0.000006     -0.000086
     10.93175      8.57480      7.26851         0.000749      0.000226      0.000295
      8.37268      5.00542      0.01655        -0.000237     -0.000310     -0.000084
      3.63388      3.85813      1.50929         0.000318      0.000255     -0.000048
      8.79801      8.49517      5.68085        -0.000139     -0.000291     -0.000101
      3.94878      3.30946      6.98640        -0.000644     -0.000571     -0.000338
      6.77518      0.77467      2.84928        -0.001785     -0.000743     -0.000190
      5.86283      7.91290      5.35114        -0.000135      0.000059      0.000150
      6.41198      4.98845      2.12888        -0.000245     -0.000157      0.000149
 -----------------------------------------------------------------------------------
    total drift:                                0.000193     -0.000002     -0.001575
```

Strain 3 is ε₃ = 1%.

```
point 1
DAV:  10    -0.405518402535E+03    0.19658E-05   -0.23634E-06  1904   0.187E-02
   1 F= -.40551840E+03 E0= -.40551840E+03  d E =-.755693E-11
  in kB     -10.85860   -11.86299   -31.93222     0.51750     0.88164     0.86991
  largest force 1021.5 meV/Å
point 2
DAV:  11    -0.405548259360E+03    0.72681E-06   -0.31824E-06  1992   0.161E-02
   1 F= -.40554826E+03 E0= -.40554826E+03  d E =-.418446E-22
  in kB      -6.70733    -6.16478   -13.38302     0.13358     0.69431    -1.05236
  largest force 535.9 meV/Å
point 3
DAV:  10    -0.405492683872E+03   -0.67914E-06   -0.10985E-05  2824   0.197E-02
   1 F= -.40549268E+03 E0= -.40549268E+03  d E =-.425783E-12
  in kB      -6.20264    -6.95117   -12.50169    -1.86363     2.16452     0.71525
  largest force 2284.9 meV/Å
point 4
DAV:  10    -0.405546071990E+03   -0.68518E-06   -0.31652E-06  2168   0.144E-02
   1 F= -.40554607E+03 E0= -.40554607E+03  d E =-.606424E-13
  in kB      -5.73106    -3.94801   -10.21293     0.47461    -1.27654    -1.28380
  largest force 912.1 meV/Å
point 5
DAV:  14    -0.405550429084E+03   -0.18372E-09   -0.12963E-08  1496   0.489E-04
   1 F= -.40555043E+03 E0= -.40555043E+03  d E =-.259670E-16
  in kB      -6.46023    -5.56324   -12.77773     0.28099    -0.22115    -1.16483
  largest force 124.6 meV/Å
point 6
DAV:  14    -0.405550936196E+03    0.69322E-08   -0.30675E-08  1488   0.834E-04
   1 F= -.40555094E+03 E0= -.40555094E+03  d E =-.340972E-16
  in kB      -6.42604    -5.78139   -13.18990     0.23990    -0.18138    -1.09031
  largest force 63.2 meV/Å
point 7
DAV:  14    -0.405551154178E+03   -0.34815E-08   -0.12782E-08  1416   0.894E-04
   1 F= -.40555115E+03 E0= -.40555115E+03  d E =-.335383E-13
  in kB      -6.60384    -5.67570   -13.23068     0.09609    -0.21024    -0.81508
  largest force 53.0 meV/Å
point 8
DAV:  14    -0.405551227256E+03    0.25557E-08   -0.66041E-09  1408   0.615E-04
   1 F= -.40555123E+03 E0= -.40555123E+03  d E =-.245260E-12
  in kB      -6.47121    -5.63168   -13.12847     0.14271    -0.21295    -0.84474
  largest force 25.3 meV/Å
point 9
DAV:  14    -0.405551234358E+03   -0.17208E-08   -0.35901E-09  1408   0.370E-04
   1 F= -.40555123E+03 E0= -.40555123E+03  d E =-.310111E-12
  in kB      -6.47618    -5.66280   -13.17499     0.10749    -0.17780    -0.81691
  largest force 4.9 meV/Å
point 10
DAV:  14    -0.405551234361E+03    0.49477E-09   -0.27845E-11  1408   0.239E-05
   1 F= -.40555123E+03 E0= -.40555123E+03  d E =-.450057E-12
  in kB      -6.47601    -5.66258   -13.17486     0.10748    -0.17783    -0.81692
  largest force 4.9 meV/Å
```

The last point's cell, positions and forces are:

```
  volume of cell :      556.47
      direct lattice vectors                 reciprocal lattice vectors
     7.416773100 -0.000944100  0.003243800     0.134841527 -0.044128840 -0.040283953
     2.775960000  8.482088500  0.000247200     0.000018900  0.117889566 -0.008902137
     2.861316200  0.667551400  8.846350800    -0.000049445  0.000012887  0.113055982

 POSITION                                       TOTAL-FORCE (eV/Angst)
 -----------------------------------------------------------------------------------
      8.63139      2.95147      4.84705        -0.000109      0.004771     -0.000883
      6.97178      4.81464      6.42514         0.000463      0.000349      0.000397
      4.12833      6.59772      0.09301        -0.000159     -0.000019      0.000453
      3.78741      7.63988      0.13977        -0.000435     -0.000484     -0.000006
      7.93127      5.27354      6.69520        -0.000430     -0.000373     -0.000429
      8.39549      2.35203      5.73135         0.000108     -0.004669      0.001168
      7.27323      7.75819      5.82240        -0.000384      0.000129      0.000441
      2.69156      2.86150      2.65742        -0.000204      0.000057      0.000309
      7.40875      4.53691      3.19648        -0.000611      0.000588     -0.000780
      6.88091      4.34430      0.76343         0.000122      0.000023      0.000391
      6.28991      1.05345      4.30704         0.000770     -0.000110     -0.001960
      8.80505      8.02534      2.36925         0.000905      0.000087     -0.000717
      9.95812      3.14150      7.73634        -0.000222      0.000387      0.000347
      3.95016      5.12382      7.15193         0.000021      0.000184     -0.000073
      3.32736      0.53517      1.27925        -0.000169      0.000114      0.000083
      4.99690      4.60948      2.38781         0.000211      0.000013     -0.000163
      6.44600      1.01537      7.16891         0.000135      0.000476     -0.000223
      6.48123      2.00763      2.01109         0.000288     -0.000744      0.000269
     10.17552      7.51984      6.04718        -0.000208     -0.000131      0.000116
      3.14764      0.48257      4.19661        -0.000415      0.000104      0.000182
      2.17341      4.86571      1.33970        -0.000208     -0.000042     -0.000071
     10.88668      7.41236      8.68669        -0.000180      0.000175     -0.000044
      8.25624      1.36601      8.75015        -0.000248      0.000123      0.000008
      4.90836      3.07534      8.31187         0.000342      0.000167     -0.000113
      8.26755      0.53282      2.85059        -0.000728      0.000308      0.000490
      4.43712      2.96961      0.25033         0.000200     -0.000291      0.000684
      5.14931      6.69373      5.04568        -0.000008      0.000049     -0.000070
      5.10242      8.69867      6.56608         0.000580      0.000214     -0.000395
     10.08055      5.20568      4.35203        -0.000022     -0.000682     -0.000205
      6.53868      6.53405      1.99904        -0.000469      0.000438     -0.000432
      2.49316      1.10327      2.71448         0.000236     -0.000069      0.000078
      6.11513      2.34076      0.31484         0.000505      0.000022     -0.000390
      9.16937      4.35448      3.19425         0.000066     -0.000271      0.000811
      6.41040      2.11609      8.56529        -0.000034      0.000060      0.000034
     10.97461      6.03906      5.53246        -0.000245     -0.000307      0.000122
      7.50994      7.84253      1.19167         0.000437      0.000148     -0.000135
     10.91563      8.63021      7.35831        -0.000449     -0.000043      0.000490
      8.38913      5.05239      0.02280         0.000302     -0.000408     -0.000203
      3.65502      3.86970      1.51158        -0.000066     -0.000586     -0.000065
      8.79538      8.57011      5.74836         0.000223      0.000214     -0.000204
      3.94829      3.34249      7.07714        -0.000250     -0.000059      0.000881
      6.76421      0.77919      2.87825         0.000139      0.000677      0.000798
      5.82707      8.02172      5.39541        -0.000248      0.000227     -0.001092
      6.43225      5.03334      2.12748         0.000448     -0.000816      0.000105
 -----------------------------------------------------------------------------------
    total drift:                               -0.000408     -0.001694     -0.002193
```

Strain 3 reversed is ε₃ = −1%.

```
point 1
DAV:  12    -0.405515954394E+03    0.94861E-06   -0.98894E-07  1744   0.124E-02
   1 F= -.40551595E+03 E0= -.40551595E+03  d E =-.387233E-21
  in kB       7.55247     8.49267    29.52038    -0.41131    -0.97588    -0.95631
  largest force 1065.1 meV/Å
point 2
DAV:  10    -0.405540222067E+03    0.19854E-05   -0.21341E-05  3608   0.435E-02
   1 F= -.40554022E+03 E0= -.40554022E+03  d E =-.963439E-19
  in kB      -0.17798    -0.35567     6.13304    -0.23278     0.97027     0.28807
  largest force 145.1 meV/Å
point 3
DAV:  11    -0.405540918236E+03    0.29911E-06   -0.93104E-07  1792   0.128E-02
   1 F= -.40554092E+03 E0= -.40554092E+03  d E =-.464379E-25
  in kB       4.08391     2.37505     6.22406     0.32373    -0.11083     1.55026
  largest force 405.7 meV/Å
point 4
DAV:   9    -0.405549040904E+03   -0.20551E-06   -0.68589E-06  2600   0.209E-02
   1 F= -.40554904E+03 E0= -.40554904E+03  d E =-.985217E-22
  in kB       3.78255     2.59126    10.89944     0.06574    -0.17118     0.60907
  largest force 74.5 meV/Å
point 5
DAV:  14    -0.405547782030E+03    0.14106E-07   -0.45362E-07  1576   0.725E-03
   1 F= -.40554778E+03 E0= -.40554778E+03  d E =-.193214E-18
  in kB       2.58256     2.09838     9.99205    -0.43425     0.57207     0.70775
  largest force 77.5 meV/Å
point 6
DAV:  14    -0.405550294765E+03   -0.45511E-08   -0.84051E-08  1576   0.166E-03
   1 F= -.40555029E+03 E0= -.40555029E+03  d E =-.296148E-18
  in kB       2.89653     1.97657     9.45688    -0.07874     0.19310     0.82454
  largest force 26.6 meV/Å
point 7
DAV:  14    -0.405550450674E+03   -0.39654E-09   -0.12024E-08  1408   0.791E-04
   1 F= -.40555045E+03 E0= -.40555045E+03  d E =-.175889E-15
  in kB       2.70561     1.72165     9.06361    -0.03809     0.26982     0.77100
  largest force 50.9 meV/Å
point 8
DAV:  14    -0.405550591554E+03   -0.47894E-08   -0.11520E-08  1408   0.681E-04
   1 F= -.40555059E+03 E0= -.40555059E+03  d E =-.260903E-15
  in kB       2.59609     1.59931     8.97323    -0.12848     0.35317     0.83653
  largest force 61.7 meV/Å
point 9
DAV:  14    -0.405550627460E+03   -0.10477E-08   -0.12201E-08  1408   0.682E-04
   1 F= -.40555063E+03 E0= -.40555063E+03  d E =-.328634E-15
  in kB       2.60138     1.48516     8.94780    -0.03707     0.33119     0.86171
  largest force 37.8 meV/Å
point 10
DAV:  14    -0.405550724275E+03   -0.19863E-08   -0.63219E-09  1408   0.644E-04
   1 F= -.40555072E+03 E0= -.40555072E+03  d E =-.361749E-15
  in kB       2.60837     1.57502     9.03629    -0.02476     0.24850     0.83291
  largest force 3.7 meV/Å
point 11
DAV:  14    -0.405550724284E+03   -0.75488E-09   -0.23889E-11  1384   0.264E-05
   1 F= -.40555072E+03 E0= -.40555072E+03  d E =-.362496E-15
  in kB       2.60834     1.57486     9.03623    -0.02480     0.24850     0.83288
  largest force 3.7 meV/Å
```

The last point's cell, positions and forces are:

```
  volume of cell :      545.45
      direct lattice vectors                 reciprocal lattice vectors
     7.416773100 -0.000944100  0.003179600     0.134841527 -0.044128840 -0.041097770
     2.775960000  8.482088500  0.000242400     0.000018900  0.117889566 -0.009081978
     2.861316200  0.667551400  8.671175600    -0.000049445  0.000012886  0.115339940

 POSITION                                       TOTAL-FORCE (eV/Angst)
 -----------------------------------------------------------------------------------
      8.61726      2.92454      4.78724        -0.001565     -0.000356      0.002742
      6.96627      4.76491      6.25533         0.000677     -0.000222      0.000312
      4.13306      6.56869      0.11573        -0.000614      0.000276      0.000398
      3.80742      7.61435      0.18546         0.000401     -0.000297     -0.000203
      7.91710      5.23514      6.53674        -0.000714      0.000070     -0.000112
      8.42519      2.22191      5.60304         0.001983      0.000128     -0.003148
      7.30938      7.68299      5.69520        -0.000324      0.000707      0.000204
      2.66434      2.86450      2.61786        -0.000069     -0.000068      0.000437
      7.37632      4.53190      3.17317         0.000620     -0.000012      0.001142
      6.84985      4.37229      0.73867         0.000179     -0.000338     -0.000564
      6.25283      1.10717      4.22743        -0.000566     -0.000299      0.001223
      8.81752      8.04057      2.32478         0.000831     -0.000724     -0.000953
      9.95272      3.16858      7.52575         0.000215     -0.000034     -0.000087
      3.96440      5.14300      6.98761        -0.000094     -0.000115      0.000213
      3.32398      0.54178      1.26128         0.000088     -0.000132     -0.000234
      4.97143      4.62751      2.37240         0.000026     -0.000408      0.000488
      6.42754      1.00741      7.03079        -0.000301      0.000116      0.000312
      6.55394      2.02378      1.94693         0.000115      0.001117      0.000152
     10.21043      7.55733      5.87304        -0.000177     -0.000039     -0.000070
      3.19398      0.49555      4.13702        -0.000123     -0.000719     -0.000109
      2.14719      4.87492      1.31853        -0.000002     -0.000246      0.000011
     10.86191      7.43161      8.50921         0.000063     -0.000293     -0.000142
      8.26052      1.39426      8.56385        -0.000094      0.000291     -0.000054
      4.89432      3.08053      8.14305         0.000220      0.000191     -0.000111
      8.27466      0.51730      2.85894         0.001185     -0.000309      0.000032
      4.42911      2.98452      0.24383         0.000015     -0.000577     -0.000178
      5.17075      6.68122      4.89175         0.000485     -0.000044      0.000707
      5.16147      8.62804      6.49034        -0.000290      0.000707      0.000004
     10.06388      5.20798      4.26247         0.001036      0.000345     -0.000194
      6.52848      6.54981      2.00009        -0.000222      0.000059     -0.000006
      2.48641      1.11044      2.68324        -0.000205      0.000540     -0.000228
      6.11398      2.37056      0.28108        -0.000751      0.000230     -0.000411
      9.13083      4.34955      3.14128        -0.000277      0.000232     -0.000106
      6.40285      2.13236      8.39099        -0.000096      0.000297     -0.000049
     10.99192      6.05950      5.38967        -0.000086      0.000218     -0.000115
      7.49680      7.85493      1.18181        -0.000423      0.000106      0.000357
     10.93108      8.65627      7.19133        -0.000074      0.000113     -0.000217
      8.36573      5.07648      0.01462        -0.000062      0.000342      0.000120
      3.63481      3.88915      1.49208        -0.000031      0.000601      0.000078
      8.79057      8.55962      5.62278        -0.000476     -0.000333      0.000359
      3.95773      3.36084      6.89491        -0.000555     -0.000214     -0.000843
      6.77693      0.79602      2.82638         0.000166     -0.000692     -0.000849
      5.86513      7.98440      5.29261         0.000313     -0.000377     -0.000157
      6.40589      5.04946      2.11077        -0.000427      0.000164     -0.000152
 -----------------------------------------------------------------------------------
    total drift:                                0.000430      0.001150      0.000355
```

Strain 4 is ε₄ = 1.5%.

```
point 1
DAV:  11    -0.405520355233E+03   -0.13598E-05   -0.57425E-06  2320   0.905E-03
   1 F= -.40552036E+03 E0= -.40552036E+03  d E =-.930525E-21
  in kB      -2.53810    -1.34578    -0.27968    -0.62088   -19.21752     0.45477
  largest force 1243.2 meV/Å
point 2
DAV:  10    -0.405552890669E+03   -0.23141E-07   -0.19782E-05  3328   0.286E-02
   1 F= -.40555289E+03 E0= -.40555289E+03  d E =-.120036E-14
  in kB      -3.13331    -2.39133    -2.75921    -0.80045    -5.63508    -0.64920
  largest force 112.9 meV/Å
point 3
DAV:   9    -0.405550981257E+03    0.12863E-05   -0.21474E-05  3608   0.326E-02
   1 F= -.40555098E+03 E0= -.40555098E+03  d E =-.122162E-15
  in kB      -0.98462    -1.51954    -1.62306     0.16971    -5.44647    -1.03203
  largest force 79.8 meV/Å
point 4
DAV:   9    -0.405554309057E+03    0.11983E-06   -0.10919E-05  2984   0.224E-02
   1 F= -.40555431E+03 E0= -.40555431E+03  d E =-.162008E-14
  in kB      -2.04280    -1.84357    -2.44293    -0.50177    -6.00028    -0.65421
  largest force 37.6 meV/Å
point 5
DAV:  14    -0.405554483235E+03    0.25393E-08   -0.12927E-08  1408   0.511E-04
   1 F= -.40555448E+03 E0= -.40555448E+03  d E =-.263312E-13
  in kB      -2.09320    -1.91688    -2.47270    -0.38710    -6.01348    -0.67754
  largest force 15.8 meV/Å
point 6
DAV:  14    -0.405554528766E+03   -0.49477E-09   -0.10283E-08  1408   0.532E-04
   1 F= -.40555453E+03 E0= -.40555453E+03  d E =-.182820E-12
  in kB      -2.11266    -1.94352    -2.43692    -0.30380    -5.94749    -0.74327
  largest force 13.7 meV/Å
point 7
DAV:  14    -0.405554558839E+03    0.43656E-09   -0.93987E-09  1408   0.477E-04
   1 F= -.40555456E+03 E0= -.40555456E+03  d E =-.635482E-12
  in kB      -2.08605    -1.88624    -2.45660    -0.33532    -5.91734    -0.76208
  largest force 12.8 meV/Å
point 8
DAV:  14    -0.405554570026E+03   -0.15280E-09   -0.33590E-09  1408   0.345E-04
   1 F= -.40555457E+03 E0= -.40555457E+03  d E =-.113129E-11
  in kB      -2.08722    -1.88331    -2.46554    -0.34915    -5.92786    -0.73887
  largest force 2.7 meV/Å
point 9
DAV:  14    -0.405554570027E+03    0.63665E-10   -0.21711E-11  1408   0.286E-05
   1 F= -.40555457E+03 E0= -.40555457E+03  d E =-.152203E-11
  in kB      -2.08730    -1.88351    -2.46557    -0.34916    -5.92790    -0.73890
  largest force 2.7 meV/Å
```

The last point's cell, positions and forces are:

```
  volume of cell :      550.93
      direct lattice vectors                 reciprocal lattice vectors
     7.416773100 -0.000920000  0.003204600     0.134841527 -0.043826154 -0.040358096
     2.775960000  8.482090300  0.063860500     0.000018900  0.117963636 -0.009875885
     2.861316200  0.733242100  8.763769800    -0.000049444 -0.000843561  0.114192868

 POSITION                                       TOTAL-FORCE (eV/Angst)
 -----------------------------------------------------------------------------------
      8.64918      2.96618      4.84725         0.000029     -0.000236      0.000086
      6.95277      4.80596      6.33116        -0.000347     -0.000211      0.000149
      4.14667      6.59203      0.15148         0.000056      0.002645     -0.000404
      3.79984      7.62982      0.23591         0.000305     -0.002475      0.000023
      7.90199      5.27798      6.61502         0.000325     -0.000126      0.000064
      8.41713      2.30048      5.68332         0.000084     -0.000772     -0.000686
      7.28789      7.75730      5.84012         0.000471     -0.000836      0.000247
      2.68374      2.88245      2.66381        -0.000545      0.000055      0.001046
      7.40643      4.52875      3.21019        -0.000335      0.000279     -0.000354
      6.86842      4.36998      0.77730        -0.000192      0.000019     -0.000394
      6.26182      1.11202      4.26819        -0.000524      0.000012      0.000603
      8.81032      8.04666      2.41868        -0.000492     -0.000700     -0.000069
      9.94831      3.22559      7.64280        -0.000682     -0.000533     -0.000523
      3.95578      5.20394      7.11424        -0.000111      0.000010     -0.000222
      3.32707      0.54866      1.28470         0.000143      0.000054      0.000127
      4.99231      4.61014      2.41102        -0.000232     -0.000048      0.000431
      6.42339      1.07134      7.11089         0.000711      0.000390     -0.000790
      6.52397      2.02330      1.97636        -0.000541      0.000274     -0.000175
     10.18704      7.59644      6.02643         0.000068      0.000242     -0.000175
      3.18027      0.53576      4.18244         0.000643     -0.000064     -0.000029
      2.17337      4.88703      1.35817        -0.000009     -0.000072      0.000228
     10.87519      7.49779      8.66496         0.000248      0.000145     -0.000075
      8.24942      1.45285      8.65935         0.000124      0.000104      0.000022
      4.89267      3.13948      8.25660        -0.000396     -0.000324      0.000455
      8.27142      0.53858      2.87537         0.000640     -0.000419      0.000398
      4.42783      2.98339      0.25877         0.000125     -0.000012      0.000091
      5.15413      6.73888      5.02731        -0.000123     -0.000322     -0.000131
      5.13307      8.70475      6.60458         0.000689     -0.000918      0.000489
     10.07242      5.25681      4.34394         0.000314      0.000434     -0.000189
      6.53371      6.54286      2.05280        -0.000382      0.000447     -0.000097
      2.48898      1.12660      2.70911        -0.000236     -0.000052      0.000333
      6.10765      2.36012      0.30218         0.000119      0.000288     -0.000167
      9.16912      4.37954      3.20168        -0.000223      0.000731      0.000265
      6.40247      2.19033      8.49104        -0.000037      0.000048      0.000007
     10.97063      6.10955      5.50473         0.000339      0.000074      0.000310
      7.50484      7.85529      1.25372        -0.000203     -0.000189     -0.000075
     10.91760      8.71059      7.33969         0.000242      0.000015      0.000202
      8.38230      5.07453      0.05601        -0.000018      0.000098      0.000198
      3.65201      3.88588      1.52121        -0.000473     -0.000236     -0.000048
      8.78121      8.61706      5.76322         0.000351      0.000417     -0.000149
      3.95185      3.42662      7.01257         0.000648      0.000401      0.000007
      6.76992      0.80207      2.85985        -0.000229      0.000634     -0.000330
      5.84574      8.04611      5.41888        -0.000384      0.000289     -0.000541
      6.42602      5.03968      2.15224         0.000040      0.000442     -0.000156
 -----------------------------------------------------------------------------------
    total drift:                                0.000381     -0.000228     -0.000953
```

Strain 4 reversed is ε₄ = −1.5%.

```
point 1
DAV:  11    -0.405520398204E+03   -0.11663E-05   -0.57738E-06  2224   0.890E-03
   1 F= -.40552040E+03 E0= -.40552040E+03  d E =-.122056E-19
  in kB      -1.03327    -2.03162    -3.05571     0.79065    19.16056    -0.45632
  largest force 1177.5 meV/Å
point 2
DAV:  11    -0.405547287424E+03    0.32580E-06   -0.22563E-06  1896   0.134E-02
   1 F= -.40554729E+03 E0= -.40554729E+03  d E =-.549363E-22
  in kB      -1.49413    -2.48301    -2.54576    -0.11804     6.49311     1.08278
  largest force 846.5 meV/Å
point 3
DAV:   9    -0.405526102652E+03    0.58511E-06   -0.46775E-06  2392   0.153E-02
   1 F= -.40552610E+03 E0= -.40552610E+03  d E =-.357007E-16
  in kB      -2.14175    -2.13473    -3.01237     0.67062    -1.14623     1.59399
  largest force 392.3 meV/Å
point 4
DAV:   9    -0.405550194680E+03    0.48599E-06   -0.31871E-06  2192   0.169E-02
   1 F= -.40555019E+03 E0= -.40555019E+03  d E =-.830641E-12
  in kB      -1.30446    -0.85385     0.55851     0.70584     3.95572     0.20639
  largest force 1078.1 meV/Å
point 5
DAV:  14    -0.405553554595E+03   -0.15154E-07   -0.48240E-08  1504   0.138E-03
   1 F= -.40555355E+03 E0= -.40555355E+03  d E =-.847885E-15
  in kB      -1.88032    -1.94210    -1.80105     0.40750     5.89098     0.65935
  largest force 188.0 meV/Å
point 6
DAV:  14    -0.405552671133E+03   -0.13959E-07   -0.12384E-07  1480   0.236E-03
   1 F= -.40555267E+03 E0= -.40555267E+03  d E =-.100784E-17
  in kB      -1.61922    -2.73295    -2.52937     0.41815     6.84671     0.91229
  largest force 423.3 meV/Å
point 7
DAV:  14    -0.405554290731E+03   -0.15658E-07   -0.61227E-08  1440   0.124E-03
   1 F= -.40555429E+03 E0= -.40555429E+03  d E =-.127918E-15
  in kB      -1.85057    -2.14642    -2.02492     0.38789     6.08733     0.72415
  largest force 18.2 meV/Å
point 8
DAV:  14    -0.405554432296E+03   -0.93860E-09   -0.12358E-08  1408   0.877E-04
   1 F= -.40555443E+03 E0= -.40555443E+03  d E =-.885448E-16
  in kB      -1.72261    -2.17393    -1.88665     0.44869     6.01265     0.73587
  largest force 14.6 meV/Å
point 9
DAV:  14    -0.405554457381E+03   -0.24465E-08   -0.69162E-09  1408   0.475E-04
   1 F= -.40555446E+03 E0= -.40555446E+03  d E =-.105660E-15
  in kB      -1.76948    -2.21219    -1.89367     0.41286     6.03219     0.72496
  largest force 9.0 meV/Å
point 10
DAV:  14    -0.405554465801E+03    0.13970E-08   -0.35125E-09  1408   0.355E-04
   1 F= -.40555447E+03 E0= -.40555447E+03  d E =-.115504E-15
  in kB      -1.75683    -2.21683    -1.91051     0.44016     6.03370     0.70925
  largest force 6.9 meV/Å
point 11
DAV:  14    -0.405554473049E+03   -0.45475E-09   -0.31999E-09  1408   0.354E-04
   1 F= -.40555447E+03 E0= -.40555447E+03  d E =-.114432E-15
  in kB      -1.74981    -2.19826    -1.91412     0.43610     6.02083     0.73603
  largest force 4.1 meV/Å
point 12
DAV:  14    -0.405554473051E+03   -0.48385E-09   -0.52116E-11  1408   0.243E-05
   1 F= -.40555447E+03 E0= -.40555447E+03  d E =-.115395E-15
  in kB      -1.74967    -2.19826    -1.91413     0.43612     6.02082     0.73600
  largest force 4.1 meV/Å
```

The last point's cell, positions and forces are:

```
  volume of cell :      550.93
      direct lattice vectors                 reciprocal lattice vectors
     7.416773100 -0.000968200  0.003218800     0.134841527 -0.044436490 -0.041020065
     2.775960000  8.482086700 -0.063370900     0.000018900  0.117828760 -0.008107443
     2.861316200  0.601860700  8.753756600    -0.000049445  0.000869335  0.114193061

 POSITION                                       TOTAL-FORCE (eV/Angst)
 -----------------------------------------------------------------------------------
      8.60191      2.91539      4.78464        -0.000931     -0.002303      0.003229
      6.98886      4.77161      6.34529        -0.000621     -0.000574      0.000025
      4.11182      6.57824      0.06178        -0.002226      0.002771      0.000273
      3.79165      7.62757      0.09109         0.001995     -0.002746     -0.000253
      7.94955      5.22970      6.61236         0.000665      0.000322     -0.000095
      8.40626      2.26856      5.64510         0.000079      0.002478     -0.002274
      7.29546      7.68193      5.67854         0.000135      0.000354      0.000371
      2.67159      2.84314      2.61044         0.000131     -0.000085     -0.000258
      7.37960      4.54249      3.15907         0.000152     -0.000270     -0.000325
      6.86263      4.34708      0.72483         0.000043     -0.000133     -0.000356
      6.27970      1.04946      4.26805        -0.000169      0.000129     -0.000181
      8.81128      8.01994      2.27666        -0.000140     -0.000253     -0.000317
      9.96026      3.08492      7.61823         0.000019      0.000067     -0.000318
      3.95872      5.06193      7.02520         0.000033     -0.000383     -0.000149
      3.32372      0.52790      1.25607        -0.000058     -0.000156     -0.000604
      4.97646      4.62589      2.34884         0.000166     -0.000355      0.000008
      6.45025      0.95128      7.08955         0.000521      0.001315     -0.001043
      6.50877      2.00917      1.98290         0.000201     -0.001027      0.000311
     10.19989      7.48002      5.89500        -0.000375     -0.000422      0.000342
      3.16231      0.44168      4.15084        -0.000021     -0.000175      0.000024
      2.14769      4.85363      1.30005         0.000084     -0.000146      0.000139
     10.87438      7.34586      8.53226        -0.000280     -0.000204     -0.000437
      8.26722      1.30671      8.65572         0.000080      0.000009      0.000711
      4.90783      3.01464      8.19855        -0.000393      0.000025      0.000265
      8.27009      0.51250      2.83607        -0.000114      0.000307     -0.000105
      4.43719      2.97063      0.23430         0.000119      0.000170     -0.000373
      5.16674      6.63517      4.91031        -0.000266     -0.000074     -0.000319
      5.13300      8.62218      6.45270        -0.000461      0.000092      0.000678
     10.07452      5.15772      4.26807         0.000193     -0.000294      0.000126
      6.53133      6.54155      1.94585         0.000223     -0.000473      0.000464
      2.49044      1.08686      2.68897         0.000154     -0.000100      0.000555
      6.12023      2.35043      0.29348         0.000131      0.000105      0.000281
      9.13155      4.32540      3.13331        -0.000363     -0.000089      0.000054
      6.40906      2.05757      8.46589        -0.000009      0.000483      0.000140
     10.99674      5.98835      5.41772        -0.000055      0.000053      0.000203
      7.50166      7.84206      1.12023        -0.000254     -0.000150      0.000387
     10.92929      8.57565      7.21116         0.000157     -0.000108     -0.000327
      8.37308      5.05395     -0.01865         0.000090      0.000237      0.000286
      3.63809      3.87283      1.48252        -0.000031      0.000331      0.000105
      8.80512      8.51218      5.60921         0.000205      0.000012     -0.001156
      3.95260      3.27556      6.95948         0.000401      0.000116      0.000060
      6.76985      0.77394      2.84618         0.000281      0.000632     -0.000253
      5.84747      7.95922      5.26947         0.000269      0.000236     -0.000323
      6.41207      5.04365      2.08560         0.000240      0.000277      0.000432
 -----------------------------------------------------------------------------------
    total drift:                                0.000485      0.001280     -0.001140
```

Strain 5 is ε₅ = 1.5%.

```
point 1
DAV:  11    -0.405524326819E+03   -0.11818E-05   -0.57002E-06  2400   0.993E-03
   1 F= -.40552433E+03 E0= -.40552433E+03  d E =-.120831E-12
  in kB      -4.12130    -2.75476    -0.44325    -0.86481     0.45640   -17.67194
  largest force 560.1 meV/Å
point 2
DAV:   9    -0.405552070797E+03    0.15134E-05   -0.15835E-05  3216   0.338E-02
   1 F= -.40555207E+03 E0= -.40555207E+03  d E =-.280081E-17
  in kB      -3.09245    -2.91521    -3.39497    -0.29118    -0.24747    -4.89199
  largest force 354.8 meV/Å
point 3
DAV:   9    -0.405544190804E+03    0.15637E-05   -0.59654E-06  2464   0.239E-02
   1 F= -.40554419E+03 E0= -.40554419E+03  d E =-.268553E-13
  in kB      -4.22598    -4.03024    -4.29766     1.08449    -0.84685    -3.88931
  largest force 184.8 meV/Å
point 4
DAV:   9    -0.405554845763E+03    0.21725E-05   -0.73549E-06  2616   0.262E-02
   1 F= -.40555485E+03 E0= -.40555485E+03  d E =-.317019E-13
  in kB      -3.20512    -2.64460    -2.58880     0.23130    -0.96699    -5.74137
  largest force 199.7 meV/Å
point 5
DAV:  14    -0.405555120644E+03   -0.20118E-08   -0.17119E-08  1408   0.972E-04
   1 F= -.40555512E+03 E0= -.40555512E+03  d E =-.498435E-13
  in kB      -3.60994    -3.15914    -3.40188     0.17399    -0.71428    -5.81900
  largest force 26.2 meV/Å
point 6
DAV:  14    -0.405555164293E+03   -0.11987E-08   -0.12091E-08  1408   0.717E-04
   1 F= -.40555516E+03 E0= -.40555516E+03  d E =-.216338E-13
  in kB      -3.62674    -3.21028    -3.45177     0.05624    -0.66973    -5.75963
  largest force 47.7 meV/Å
point 7
DAV:  14    -0.405555207109E+03    0.32269E-08   -0.45957E-09  1408   0.781E-04
   1 F= -.40555521E+03 E0= -.40555521E+03  d E =-.268928E-13
  in kB      -3.53943    -3.15111    -3.35464     0.16324    -0.71701    -5.70447
  largest force 11.4 meV/Å
point 8
DAV:  14    -0.405555211528E+03   -0.12697E-08   -0.31232E-09  1408   0.353E-04
   1 F= -.40555521E+03 E0= -.40555521E+03  d E =-.487450E-13
  in kB      -3.59551    -3.17394    -3.39438     0.13925    -0.71103    -5.70462
  largest force 2.6 meV/Å
point 9
DAV:  14    -0.405555211527E+03    0.98225E-10    0.13669E-11  1408   0.244E-05
   1 F= -.40555521E+03 E0= -.40555521E+03  d E =-.510142E-13
  in kB      -3.59543    -3.17402    -3.39440     0.13924    -0.71105    -5.70465
  largest force 2.6 meV/Å
```

The last point's cell, positions and forces are:

```
  volume of cell :      550.93
      direct lattice vectors                 reciprocal lattice vectors
     7.416797200 -0.000944100  0.058837500     0.135154280 -0.044128839 -0.041700449
     2.775961800  8.482088500  0.021064500     0.000086338  0.117889566 -0.008991806
     2.927006900  0.667551400  8.780223100    -0.000905895  0.000012886  0.114193335

 POSITION                                       TOTAL-FORCE (eV/Angst)
 -----------------------------------------------------------------------------------
      8.63887      2.95297      4.89524         0.000588      0.001942     -0.001004
      7.04052      4.81335      6.41734        -0.000856     -0.000426      0.000417
      4.14041      6.60095      0.13924        -0.000059      0.001571      0.000759
      3.79692      7.64254      0.17832         0.000228     -0.001854     -0.000500
      7.99637      5.27192      6.70051         0.001122      0.000425     -0.000012
      8.46215      2.28073      5.73990        -0.000555     -0.002467      0.000641
      7.33740      7.71548      5.78251         0.000001     -0.000414     -0.000079
      2.67846      2.86722      2.66224         0.000438      0.000111      0.000289
      7.39912      4.53725      3.24590         0.000559      0.000722      0.000092
      6.88193      4.35511      0.80868        -0.000317      0.000195      0.000124
      6.29517      1.08454      4.31865         0.000978     -0.000374      0.000384
      8.81113      8.03650      2.41451        -0.000037     -0.000582     -0.000036
     10.03197      3.14378      7.69905         0.000081      0.000053      0.000205
      4.01805      5.13334      7.09204         0.000071      0.000030      0.000147
      3.32677      0.53768      1.29429         0.000360      0.000217      0.000050
      4.99336      4.61088      2.42492         0.000027      0.000095      0.000115
      6.48857      1.00427      7.15614        -0.000011     -0.000013     -0.000131
      6.52967      2.00949      2.02106        -0.001185     -0.000624      0.000674
     10.23882      7.53511      6.03601         0.000183      0.000155      0.000033
      3.19613      0.48470      4.17595        -0.000320     -0.000052     -0.000226
      2.17425      4.87625      1.34548        -0.000156     -0.000100      0.000011
     10.94384      7.41684      8.68063         0.000136     -0.000041     -0.000039
      8.32093      1.37500      8.71071         0.000135      0.000010     -0.000078
      4.97689      3.09621      8.26174        -0.000039     -0.000110     -0.000272
      8.28061      0.51445      2.90702         0.000038      0.000130     -0.000764
      4.44308      2.97394      0.28371        -0.000343      0.000231     -0.000129
      5.20538      6.67659      4.99325         0.000007     -0.000140     -0.000007
      5.18331      8.64862      6.56087         0.000326     -0.000176      0.000239
     10.09395      5.21060      4.38334        -0.000136     -0.000009     -0.000068
      6.53768      6.54022      2.05544        -0.000226      0.000287     -0.000275
      2.49573      1.10950      2.72082        -0.000124     -0.000025      0.000043
      6.12055      2.34263      0.34006         0.000037      0.000234     -0.000201
      9.15784      4.36416      3.24402         0.000032     -0.000105     -0.000031
      6.47270      2.12676      8.52869        -0.000039      0.000148      0.000205
     11.02372      6.04255      5.53518         0.000238      0.000089      0.000158
      7.50741      7.84858      1.24583         0.000111      0.000129     -0.000096
     10.97362      8.63288      7.35396         0.000311      0.000092      0.000006
      8.39374      5.06112      0.08200        -0.000360     -0.000006      0.000171
      3.65619      3.88296      1.53381        -0.000292      0.000009      0.000004
      8.83915      8.56358      5.75813         0.000314      0.000032     -0.000135
      4.03319      3.35566      7.01117        -0.000623      0.000047     -0.000136
      6.78067      0.78492      2.90043        -0.000335      0.000520     -0.000301
      5.89020      7.99309      5.37100        -0.000206      0.000057     -0.000109
      6.42899      5.03875      2.17289        -0.000100     -0.000015     -0.000140
 -----------------------------------------------------------------------------------
    total drift:                               -0.000981      0.000896     -0.002162
```

Strain 5 reversed is ε₅ = −1.5%.

```
point 1
DAV:  11    -0.405524645739E+03   -0.13033E-05   -0.60765E-06  2288   0.856E-03
   1 F= -.40552465E+03 E0= -.40552465E+03  d E =-.366048E-23
  in kB       0.84151    -1.04242    -3.17285     0.99929    -0.45517    17.65098
  largest force 568.6 meV/Å
point 2
DAV:  11    -0.405550830514E+03    0.18521E-06   -0.24849E-06  1896   0.124E-02
   1 F= -.40555083E+03 E0= -.40555083E+03  d E =-.150135E-18
  in kB      -0.43021    -1.85517    -1.74786     0.38009     1.44312     4.85918
  largest force 487.7 meV/Å
point 3
DAV:  11    -0.405541067600E+03    0.41258E-06   -0.23468E-06  1872   0.131E-02
   1 F= -.40554107E+03 E0= -.40554107E+03  d E =-.252636E-14
  in kB      -0.73490     0.10885     0.86246    -1.62686     0.63704     2.80759
  largest force 307.9 meV/Å
point 4
DAV:  11    -0.405554415154E+03    0.63101E-06   -0.32969E-06  1872   0.147E-02
   1 F= -.40555442E+03 E0= -.40555442E+03  d E =-.939824E-14
  in kB      -0.37303    -0.72917    -0.60437     0.32708     0.34084     5.19477
  largest force 283.5 meV/Å
point 5
DAV:  14    -0.405555321311E+03   -0.16787E-07   -0.96722E-08  1536   0.124E-03
   1 F= -.40555532E+03 E0= -.40555532E+03  d E =-.739672E-15
  in kB      -0.66389    -0.84323    -0.97142     0.05395     0.74756     5.76875
  largest force 50.5 meV/Å
point 6
DAV:  14    -0.405555617386E+03    0.12151E-08   -0.13734E-08  1432   0.814E-04
   1 F= -.40555562E+03 E0= -.40555562E+03  d E =-.380180E-15
  in kB      -0.49134    -1.00754    -0.89341     0.02742     0.78672     5.73697
  largest force 38.1 meV/Å
point 7
DAV:  14    -0.405555660116E+03    0.37689E-08   -0.75740E-09  1408   0.554E-04
   1 F= -.40555566E+03 E0= -.40555566E+03  d E =-.108061E-14
  in kB      -0.47201    -0.83370    -0.87421     0.00046     0.71394     5.60555
  largest force 4.8 meV/Å
point 8
DAV:  14    -0.405555674558E+03   -0.23756E-08   -0.33103E-09  1408   0.382E-04
   1 F= -.40555567E+03 E0= -.40555567E+03  d E =-.122576E-14
  in kB      -0.52047    -0.88509    -0.88616    -0.00289     0.73259     5.62881
  largest force 4.1 meV/Å
point 9
DAV:  14    -0.405555675512E+03    0.74779E-08   -0.20782E-09  1408   0.241E-04
   1 F= -.40555568E+03 E0= -.40555568E+03  d E =-.122094E-14
  in kB      -0.52045    -0.88567    -0.89890     0.00184     0.73370     5.63761
  largest force 2.1 meV/Å
point 10
DAV:  14    -0.405555675499E+03    0.29104E-09   -0.54689E-11  1408   0.270E-05
   1 F= -.40555568E+03 E0= -.40555568E+03  d E =-.125217E-14
  in kB      -0.52046    -0.88566    -0.89889     0.00181     0.73367     5.63761
  largest force 2.1 meV/Å
```

The last point's cell, positions and forces are:

```
  volume of cell :      550.93
      direct lattice vectors                 reciprocal lattice vectors
     7.416749000 -0.000944100 -0.052414100     0.134543945 -0.044128841 -0.039677713
     2.775958200  8.482088500 -0.020574900    -0.000048536  0.117889566 -0.008991522
     2.795625500  0.667551400  8.737303300     0.000807000  0.000012886  0.114192594

 POSITION                                       TOTAL-FORCE (eV/Angst)
 -----------------------------------------------------------------------------------
      8.61152      2.92840      4.73612         0.000012     -0.000036     -0.000301
      6.89862      4.76478      6.26020        -0.000007     -0.000010      0.000305
      4.11769      6.56756      0.07042        -0.001158      0.001681     -0.000279
      3.79258      7.61275      0.14978         0.000985     -0.001808      0.000157
      7.85287      5.23567      6.52854         0.000065     -0.000080     -0.000313
      8.36181      2.29175      5.58982         0.000334     -0.000114     -0.000066
      7.24556      7.72441      5.73826         0.000095     -0.000051     -0.000065
      2.67784      2.85799      2.61284        -0.000127      0.000022      0.000045
      7.38643      4.53320      3.12337        -0.000035      0.000046     -0.000046
      6.84918      4.36183      0.69321        -0.000016     -0.000015     -0.000055
      6.24568      1.07729      4.21702         0.000043      0.000043     -0.000106
      8.81136      8.02975      2.28036         0.000218      0.000042     -0.000278
      9.87783      3.16630      7.56203        -0.000121      0.000057      0.000001
      3.89648      5.13311      7.04762        -0.000027      0.000027      0.000057
      3.32401      0.53881      1.24584         0.000068      0.000126      0.000028
      4.97533      4.62528      2.33485        -0.000026     -0.000013     -0.000043
      6.38555      1.01996      7.04291        -0.000241     -0.000120      0.000323
      6.50429      2.02262      1.93756         0.000242      0.000048      0.000041
     10.14670      7.54118      5.88565         0.000098      0.000086     -0.000024
      3.14903      0.49203      4.15643        -0.000097      0.000076      0.000186
      2.14686      4.86361      1.31316        -0.000039      0.000009      0.000017
     10.80579      7.42668      8.51645        -0.000068     -0.000002      0.000019
      8.19584      1.38431      8.60404         0.000032     -0.000006      0.000049
      4.82437      3.05882      8.19397        -0.000003     -0.000018      0.000002
      8.26154      0.53608      2.80552        -0.000080     -0.000060      0.000025
      4.42271      2.97982      0.20931        -0.000040     -0.000103      0.000075
      5.11485      6.69822      4.94460         0.000078     -0.000041      0.000055
      5.08160      8.68036      6.49481         0.000142     -0.000105      0.000184
     10.05306      5.20364      4.22917         0.000068      0.000123     -0.000035
      6.52775      6.54423      1.94334        -0.000171     -0.000003     -0.000083
      2.48400      1.10349      2.67720        -0.000005     -0.000054     -0.000003
      6.10805      2.36747      0.25520        -0.000041      0.000055      0.000033
      9.14286      4.33987      3.09148        -0.000023      0.000023      0.000085
      6.33968      2.12145      8.42773        -0.000018      0.000011     -0.000023
     10.94315      6.05556      5.38755         0.000030     -0.000001     -0.000011
      7.49932      7.84875      1.12813        -0.000131     -0.000040      0.000012
     10.87251      8.65293      7.19690         0.000101      0.000059     -0.000060
      8.36178      5.06709     -0.04430        -0.000018      0.000025      0.000025
      3.63411      3.87509      1.46988        -0.000057     -0.000028      0.000035
      8.74602      8.56608      5.61391         0.000115      0.000083     -0.000091
      3.87236      3.34738      6.96101        -0.000074     -0.000017     -0.000075
      6.75964      0.79079      2.80540        -0.000065      0.000014      0.000112
      5.80310      8.01291      5.31733         0.000045     -0.000042      0.000064
      6.40912      5.04435      2.06491        -0.000085      0.000114      0.000024
 -----------------------------------------------------------------------------------
    total drift:                                0.001928     -0.000700     -0.000035
```

Strain 6 is ε₆ = 1.5%.

```
point 1
DAV:  11    -0.405527242094E+03   -0.13819E-05   -0.64094E-06  2360   0.910E-03
   1 F= -.40552724E+03 E0= -.40552724E+03  d E =-.371316E-13
  in kB      -5.94594    -0.95486    -1.26397   -16.53974    -0.70337    -0.88908
  largest force 928.5 meV/Å
point 2
DAV:  11    -0.405550945411E+03    0.70473E-06   -0.29917E-06  1976   0.150E-02
   1 F= -.40555095E+03 E0= -.40555095E+03  d E =-.255865E-22
  in kB      -3.95235    -3.49347    -2.54733    -3.80600     0.14546    -0.39529
  largest force 345.3 meV/Å
point 3
DAV:  11    -0.405547308899E+03   -0.17704E-06   -0.32242E-06  1920   0.136E-02
   1 F= -.40554731E+03 E0= -.40554731E+03  d E =-.847777E-16
  in kB      -3.11435    -1.50031    -1.79608    -2.37774    -1.07028     1.31098
  largest force 320.5 meV/Å
point 4
DAV:  11    -0.405555167820E+03    0.49636E-06   -0.25801E-06  1912   0.137E-02
   1 F= -.40555517E+03 E0= -.40555517E+03  d E =-.176461E-14
  in kB      -3.51983    -2.41124    -1.60912    -4.31178    -0.60875    -0.20040
  largest force 152.2 meV/Å
point 5
DAV:  14    -0.405556935273E+03   -0.10255E-07   -0.10455E-07  1552   0.138E-03
   1 F= -.40555694E+03 E0= -.40555694E+03  d E =-.126078E-14
  in kB      -3.65942    -2.32119    -2.05767    -4.88307    -0.33474     0.01424
  largest force 68.7 meV/Å
point 6
DAV:  14    -0.405557124602E+03   -0.36998E-08   -0.20963E-08  1432   0.130E-03
   1 F= -.40555712E+03 E0= -.40555712E+03  d E =-.253044E-14
  in kB      -3.79993    -2.40734    -1.86459    -4.88866    -0.37548     0.14148
  largest force 29.0 meV/Å
point 7
DAV:  14    -0.405557291577E+03    0.26594E-08   -0.15236E-08  1408   0.771E-04
   1 F= -.40555729E+03 E0= -.40555729E+03  d E =-.210293E-14
  in kB      -3.93304    -2.47476    -1.96720    -4.88269    -0.41170     0.11376
  largest force 13.6 meV/Å
point 8
DAV:  14    -0.405557326751E+03   -0.23865E-08   -0.63177E-09  1408   0.523E-04
   1 F= -.40555733E+03 E0= -.40555733E+03  d E =-.313143E-14
  in kB      -3.88106    -2.43946    -2.01665    -4.86357    -0.41040     0.11404
  largest force 3.6 meV/Å
point 9
DAV:  14    -0.405557333662E+03   -0.25393E-08   -0.37385E-09  1408   0.354E-04
   1 F= -.40555733E+03 E0= -.40555733E+03  d E =-.235893E-14
  in kB      -3.86171    -2.44683    -1.96285    -4.86871    -0.41557     0.11359
  largest force 3.2 meV/Å
point 10
DAV:  14    -0.405557333668E+03   -0.15643E-09   -0.17169E-11  1408   0.239E-05
   1 F= -.40555733E+03 E0= -.40555733E+03  d E =-.235886E-14
  in kB      -3.86179    -2.44683    -1.96289    -4.86869    -0.41556     0.11355
  largest force 3.2 meV/Å
```

The last point's cell, positions and forces are:

```
  volume of cell :      550.93
      direct lattice vectors                 reciprocal lattice vectors
     7.416766000  0.054681700  0.003211700     0.135180098 -0.045142691 -0.040686791
     2.839575700  8.502908200  0.000244800    -0.000865321  0.117896056 -0.008991158
     2.866322800  0.689011300  8.758763200    -0.000049544  0.000013258  0.114186541

 POSITION                                       TOTAL-FORCE (eV/Angst)
 -----------------------------------------------------------------------------------
      8.65810      3.00628      4.82397         0.000541      0.002133     -0.002290
      7.01794      4.84635      6.36308         0.000806      0.000442      0.000741
      4.17389      6.62915      0.10911        -0.001591      0.000989      0.000766
      3.85312      7.67708      0.16635         0.001235     -0.001379     -0.001106
      7.97335      5.32024      6.62178        -0.000412     -0.000425     -0.000570
      8.41006      2.34325      5.65773         0.000184     -0.001906      0.001792
      7.35827      7.76925      5.75703        -0.000193     -0.000237      0.000224
      2.71978      2.88430      2.64832        -0.000004      0.000051      0.000248
      7.42911      4.57527      3.18593        -0.000172     -0.000984      0.000359
      6.90655      4.41218      0.74768        -0.000290      0.000067     -0.000084
      6.26346      1.13081      4.26375        -0.000343      0.000223      0.000094
      8.88801      8.10050      2.34193        -0.000388     -0.000855     -0.000606
      9.96745      3.22768      7.61830        -0.000022      0.000318     -0.000043
      3.98509      5.15165      7.06394        -0.000320      0.000045      0.000044
      3.33498      0.56577      1.27040        -0.000049     -0.000286     -0.000008
      5.02492      4.67645      2.37163        -0.000777      0.000065      0.000036
      6.43292      1.06413      7.10053        -0.000631     -0.000523      0.000870
      6.49656      2.06746      1.97359         0.000095      0.000383     -0.000247
     10.25487      7.61839      5.95356         0.000290      0.000050     -0.000173
      3.16316      0.49423      4.16343         0.000243     -0.000392      0.000151
      2.19661      4.88978      1.33770        -0.000282     -0.000236      0.000037
     10.93310      7.49693      8.59458         0.000216     -0.000022      0.000078
      8.26742      1.43501      8.64736         0.000020      0.000141     -0.000104
      4.90583      3.12002      8.24554         0.000171      0.000228     -0.000111
      8.27358      0.60948      2.84898         0.000445     -0.000146      0.000225
      4.44515      3.01269      0.24142        -0.000166     -0.000300      0.000447
      5.22608      6.71125      4.97773         0.000185      0.000190      0.000052
      5.19203      8.69288      6.52695        -0.000190      0.000304     -0.000165
     10.12114      5.28781      4.30329        -0.000069      0.000029      0.000053
      6.59700      6.59236      2.00548         0.000258      0.000901     -0.000066
      2.49655      1.13065      2.69810        -0.000231      0.000176     -0.000150
      6.12224      2.38387      0.28228        -0.000019     -0.000073     -0.000044
      9.18939      4.42638      3.17597        -0.000041      0.000063      0.000024
      6.41881      2.17652      8.48173        -0.000093      0.000163     -0.000131
     11.03989      6.12828      5.45411         0.000067      0.000014     -0.000105
      7.57245      7.89685      1.19036         0.000676      0.000546      0.000209
     10.98200      8.71680      7.27078        -0.000096      0.000168     -0.000044
      8.41879      5.11417      0.01838        -0.000003     -0.000064     -0.000083
      3.68624      3.91040      1.51629        -0.000174      0.000075     -0.000131
      8.84868      8.63846      5.68558         0.000023      0.000162      0.000005
      3.97164      3.37556      6.98821        -0.000012     -0.000216     -0.000020
      6.76785      0.84437      2.84890         0.000848      0.000080      0.000422
      5.90816      8.03312      5.34413         0.000216     -0.000317     -0.000139
      6.46389      5.09119      2.11524         0.000051      0.000355     -0.000456
 -----------------------------------------------------------------------------------
    total drift:                                0.000101     -0.001853     -0.000366
```

Strain 6 reversed is ε₆ = −1.5%.

```
point 1
DAV:  11    -0.405526493701E+03   -0.10317E-05   -0.50380E-06  2208   0.936E-03
   1 F= -.40552649E+03 E0= -.40552649E+03  d E =-.833854E-18
  in kB       2.77160    -2.57481    -2.64786    16.74173     0.70963     0.97261
  largest force 967.7 meV/Å
point 2
DAV:  10    -0.405551838192E+03   -0.67381E-06   -0.19403E-05  3424   0.237E-02
   1 F= -.40555184E+03 E0= -.40555184E+03  d E =-.434812E-17
  in kB      -0.20914    -1.76833    -2.78356     4.07229     1.18481     0.57261
  largest force 396.4 meV/Å
point 3
DAV:   9    -0.405545512441E+03    0.15440E-05   -0.16302E-05  3536   0.303E-02
   1 F= -.40554551E+03 E0= -.40554551E+03  d E =-.117270E-12
  in kB      -0.76379    -1.60980    -2.24268     2.94626     0.32870    -1.35087
  largest force 223.4 meV/Å
point 4
DAV:   9    -0.405555797829E+03    0.20664E-05   -0.98367E-06  2816   0.281E-02
   1 F= -.40555580E+03 E0= -.40555580E+03  d E =-.205058E-12
  in kB      -0.07460    -1.21716    -1.43232     5.01913     0.05510    -0.06057
  largest force 238.9 meV/Å
point 5
DAV:  14    -0.405555329432E+03    0.15198E-07   -0.15927E-07  1576   0.156E-03
   1 F= -.40555533E+03 E0= -.40555533E+03  d E =-.179962E-13
  in kB       0.24425    -1.57248    -2.27359     5.25028     0.24002    -0.05706
  largest force 48.8 meV/Å
point 6
DAV:  14    -0.405556492786E+03   -0.37762E-08   -0.12143E-07  1496   0.128E-03
   1 F= -.40555649E+03 E0= -.40555649E+03  d E =-.220423E-13
  in kB      -0.09968    -1.52796    -2.04562     5.09051     0.31300     0.01028
  largest force 10.3 meV/Å
point 7
DAV:  14    -0.405556585955E+03    0.20154E-08   -0.11770E-08  1408   0.484E-04
   1 F= -.40555659E+03 E0= -.40555659E+03  d E =-.168750E-13
  in kB      -0.04599    -1.56804    -2.20917     5.08542     0.37712    -0.04560
  largest force 12.6 meV/Å
point 8
DAV:  14    -0.405556597534E+03   -0.16098E-08   -0.52672E-09  1408   0.441E-04
   1 F= -.40555660E+03 E0= -.40555660E+03  d E =-.193363E-13
  in kB      -0.07278    -1.57582    -2.19730     5.10182     0.37702    -0.03090
  largest force 4.9 meV/Å
point 9
DAV:  14    -0.405556605787E+03   -0.49477E-09   -0.25943E-09  1408   0.342E-04
   1 F= -.40555661E+03 E0= -.40555661E+03  d E =-.185126E-13
  in kB      -0.04979    -1.56875    -2.16596     5.10450     0.36084    -0.03476
  largest force 3.5 meV/Å
point 10
DAV:  14    -0.405556605791E+03    0.88221E-09   -0.34470E-11  1408   0.244E-05
   1 F= -.40555661E+03 E0= -.40555661E+03  d E =-.185237E-13
  in kB      -0.04973    -1.56870    -2.16595     5.10452     0.36085    -0.03477
  largest force 3.5 meV/Å
```

The last point's cell, positions and forces are:

```
  volume of cell :      550.93
      direct lattice vectors                 reciprocal lattice vectors
     7.416780200 -0.056569900  0.003211700     0.134518127 -0.043119953 -0.040686793
     2.712344300  8.461268800  0.000244800     0.000903122  0.117896340 -0.008991158
     2.856309600  0.646091500  8.758763200    -0.000049351  0.000012516  0.114186541

 POSITION                                       TOTAL-FORCE (eV/Angst)
 -----------------------------------------------------------------------------------
      8.59243      2.87419      4.80797        -0.000404     -0.000286      0.001559
      6.92317      4.73117      6.31616         0.002453      0.001256     -0.001874
      4.08743      6.53806      0.09714         0.000008      0.000371      0.000107
      3.73968      7.57716      0.15909        -0.000148     -0.000242     -0.000178
      7.87856      5.18741      6.60478        -0.002833     -0.001042      0.001753
      8.41332      2.22650      5.67119         0.000366      0.000507     -0.001182
      7.22428      7.67121      5.76192         0.000112     -0.000114      0.000157
      2.63640      2.84102      2.62686         0.000089     -0.000014     -0.000222
      7.35735      4.49692      3.18382         0.000167      0.000028      0.000072
      6.82591      4.30599      0.75504         0.000008     -0.000024     -0.000049
      6.27791      1.03088      4.27237         0.000078     -0.000124     -0.000018
      8.73307      7.96656      2.35331         0.000347      0.000348      0.000265
      9.94149      3.08344      7.64408         0.000212      0.000106     -0.000016
      3.92953      5.11543      7.07546         0.000297     -0.000057     -0.000036
      3.31516      0.51099      1.26983        -0.000075     -0.000079      0.000018
      4.94450      4.55893      2.38859        -0.000110     -0.000174      0.000179
      6.44057      0.95905      7.09965         0.000098     -0.000066     -0.000049
      6.53525      1.96508      1.98536         0.000025     -0.000092      0.000030
     10.13120      7.45798      5.96830        -0.000184     -0.000093      0.000164
      3.17927      0.48340      4.16911         0.000275      0.000370     -0.000018
      2.12551      4.85056      1.32137         0.000136      0.000097     -0.000062
     10.81687      7.34631      8.60318         0.000105      0.000068      0.000056
      8.24876      1.32397      8.66752         0.000097     -0.000121      0.000063
      4.89448      3.03573      8.21053         0.000213     -0.000129     -0.000146
      8.26727      0.44195      2.86163        -0.000420      0.000278      0.000125
      4.41977      2.94112      0.25134        -0.000045      0.000016     -0.000167
      5.09410      6.66352      4.95953        -0.000265      0.000155     -0.000460
      5.07324      8.63505      6.52977        -0.000069      0.000047     -0.000111
     10.02624      5.12627      4.30931        -0.000024     -0.000427      0.000133
      6.46677      6.49262      1.99385        -0.000176      0.000094     -0.000105
      2.48245      1.08316      2.69956        -0.000199     -0.000208     -0.000147
      6.10501      2.32497      0.31324         0.000181     -0.000092      0.000006
      9.11168      4.27826      3.15926         0.000034     -0.000045     -0.000189
      6.39248      2.07173      8.47489         0.000029     -0.000063      0.000055
     10.92731      5.96974      5.46883        -0.000041      0.000032      0.000118
      7.43331      7.80002      1.18403         0.000044     -0.000064      0.000067
     10.86434      8.56853      7.28060        -0.000074     -0.000073      0.000096
      8.33811      5.01379      0.01975        -0.000081      0.000029     -0.000006
      3.60492      3.84751      1.48785        -0.000006     -0.000079     -0.000142
      8.73714      8.49094      5.68682        -0.000143     -0.000035      0.000168
      3.93277      3.32765      6.98455        -0.000062      0.000070      0.000122
      6.77161      0.73180      2.85676        -0.000032     -0.000304     -0.000114
      5.78453      7.97300      5.34388        -0.000072      0.000022      0.000234
      6.37455      4.99250      2.12302         0.000089      0.000152     -0.000259
 -----------------------------------------------------------------------------------
    total drift:                               -0.000318      0.000084     -0.000824
```

### From the stresses to their changes

With a finite basis, VASP's normal stresses carry an offset, which its energies don't, and which falls as one over the volume. It can be read from any strain that changes the volume, provided that both its cells settled and stayed in the same state. Between the two signs, Simpson's rule gives the work per volume as (σ₊ + 4σ₀ + σ₋)·ε/3, and the excess of that over the rise in energy per volume, divided by the change in relative volume, is the offset.

| strain | work (MPa) | rise in energy (MPa) | change in relative volume | offset (GPa) |
| --- | --- | --- | --- | --- |
| 1 | 3.86 | -0.50 | 0.020 | 0.218 |
| 2 | 3.76 | -0.60 | 0.020 | 0.218 |
| 3 | 4.18 | -0.15 | 0.020 | 0.216 |

Their median, 0.218 GPa, times the unstrained volume over the cell's own, is taken off every normal stress from here on. The values span 0.002 GPa. That leaves the unstrained cell with a stress of -0.024 -0.014 -0.008 0.001 0.000 -0.007 GPa.

Strain 1. Less the offset, the relaxed stress is 1.629 0.404 0.448 0.011 0.098 0.121 GPa, and the opposite strain's -1.682 -0.448 -0.480 -0.015 -0.110 -0.135. Half their difference is 1.655 0.426 0.464 0.013 0.104 0.128 GPa. From the first points, with the atoms clamped, it is 3.728 0.849 0.923 0.050 0.165 0.291 GPa. The atoms relaxed away from where the strain put them. Taking half the difference between the two signs, the root mean square and the largest shift of each element are, in mÅ: N 15.1 and 25.7; O 23.2 and 41.4; Al 13.0 and 19.4; P 16.3 and 20.8.

Strain 2. Less the offset, the relaxed stress is 0.383 0.919 0.353 -0.016 0.064 0.006 GPa, and the opposite strain's -0.459 -1.039 -0.378 0.003 -0.090 -0.054. Half their difference is 0.421 0.979 0.366 -0.009 0.077 0.030 GPa. From the first points, with the atoms clamped, it is 0.849 3.354 1.020 -0.023 0.057 -0.054 GPa. The atoms relaxed away from where the strain put them. Taking half the difference between the two signs, the root mean square and the largest shift of each element are, in mÅ: N 31.5 and 53.0; O 22.4 and 41.9; Al 19.4 and 36.3; P 13.6 and 20.7.

Strain 3. Less the offset, the relaxed stress is 0.432 0.351 1.102 0.018 0.082 -0.011 GPa, and the opposite strain's -0.481 -0.377 -1.124 -0.025 -0.083 0.002. Half their difference is 0.456 0.364 1.113 0.021 0.082 -0.007 GPa. From the first points, with the atoms clamped, it is 0.923 1.020 3.075 -0.093 -0.091 -0.046 GPa. The atoms relaxed away from where the strain put them. Taking half the difference between the two signs, the root mean square and the largest shift of each element are, in mÅ: N 36.5 and 67.2; O 26.0 and 53.6; Al 16.1 and 21.5; P 21.2 and 26.7.

Strain 4. Less the offset, the relaxed stress is -0.009 -0.029 0.029 0.593 0.074 0.035 GPa, and the opposite strain's -0.043 0.002 -0.026 -0.602 -0.074 -0.044. Half their difference is 0.017 -0.016 0.028 0.597 0.074 0.039 GPa. From the first points, with the atoms clamped, it is 0.075 -0.034 -0.139 1.919 -0.046 0.071 GPa. The atoms relaxed away from where the strain put them. Taking half the difference between the two signs, the root mean square and the largest shift of each element are, in mÅ: N 36.2 and 55.6; O 17.7 and 34.6; Al 14.7 and 23.7; P 17.4 and 23.2.

Strain 5. Less the offset, the relaxed stress is 0.142 0.100 0.122 0.071 0.570 -0.014 GPa, and the opposite strain's -0.166 -0.129 -0.128 -0.073 -0.564 0.000. Half their difference is 0.154 0.114 0.125 0.072 0.567 -0.007 GPa. From the first points, with the atoms clamped, it is 0.248 0.086 -0.136 -0.046 1.766 0.093 GPa. The atoms relaxed away from where the strain put them. Taking half the difference between the two signs, the root mean square and the largest shift of each element are, in mÅ: N 29.7 and 42.8; O 15.9 and 33.0; Al 12.4 and 21.7; P 19.0 and 28.7.

Strain 6. Less the offset, the relaxed stress is 0.168 0.027 -0.021 0.042 -0.011 0.487 GPa, and the opposite strain's -0.213 -0.061 -0.001 -0.036 0.003 -0.510. Half their difference is 0.191 0.044 -0.010 0.039 -0.007 0.499 GPa. From the first points, with the atoms clamped, it is 0.436 -0.081 -0.069 0.071 0.093 1.664 GPa. The atoms relaxed away from where the strain put them. Taking half the difference between the two signs, the root mean square and the largest shift of each element are, in mÅ: N 19.4 and 26.6; O 17.5 and 35.0; Al 13.9 and 24.3; P 10.4 and 13.9.

### Checks

The energies give a second estimate of each strain's stiffness, ε·Cε/|ε|², which owes nothing to the stresses. It can be much noisier, since the number of plane waves changes in steps with the cell, and so is only a check against gross errors. The sag is the work done on a cell, by the trapezoid rule, less its rise in energy, as a mean over the two signs. It is near zero if the response is linear, and large if the atoms or electrons fell into another state.

| strain | stiffness from the stresses (GPa) | from the energies (GPa) | mean sag (meV/atom) | largest shift of an atom (mÅ) | largest stress that the fit misses (GPa) |
| --- | --- | --- | --- | --- | --- |
| 1 | 165.5 | 165.1 | 0.002 | 41.8 | 0.004 |
| 2 | 97.9 | 98.1 | -0.001 | 56.6 | 0.003 |
| 3 | 111.3 | 109.6 | 0.006 | 69.3 | 0.004 |
| 4 | 39.8 | 39.6 | 0.002 | 55.7 | 0.001 |
| 5 | 37.8 | 37.2 | 0.006 | 42.9 | 0.001 |
| 6 | 33.2 | 33.2 | 0.000 | 35.9 | 0.001 |

To test the k-mesh, strain 1's relaxed cells were calculated again on a 4×3×3 mesh, without relaxing further. Less the offset, the stress came out, in GPa, as:

```
strain 1          1.6288 0.4034 0.4479 0.0111 0.0982 0.1209
strain 1 reversed -1.6821 -0.4486 -0.4800 -0.0148 -0.1099 -0.1355
```

Divided by the strain's smallest component, 1%, the change in half their difference moves a constant by at most 0.01 GPa.

To test the strain's size, strain 6 was repeated at half of it.

For ε₆ = 0.75%, the points were:

```
point 1
DAV:  11    -0.405559337572E+03   -0.14653E-05   -0.63329E-06  2320   0.875E-03
   1 F= -.40555934E+03 E0= -.40555934E+03  d E =-.194777E-21
  in kB      -4.02193    -1.55937    -1.71269    -8.24095    -0.35804    -0.45152
  largest force 469.6 meV/Å
point 2
DAV:  10    -0.405565312888E+03   -0.19140E-06   -0.76633E-06  2552   0.152E-02
   1 F= -.40556531E+03 E0= -.40556531E+03  d E =-.737152E-17
  in kB      -2.84844    -2.51526    -2.18886    -1.82995    -0.12043    -0.20049
  largest force 109.3 meV/Å
point 3
DAV:  10    -0.405564689881E+03    0.95570E-08   -0.94318E-06  2824   0.187E-02
   1 F= -.40556469E+03 E0= -.40556469E+03  d E =-.136318E-14
  in kB      -2.61277    -2.03696    -1.98461    -1.32015    -0.29686     0.60967
  largest force 128.5 meV/Å
point 4
DAV:   9    -0.405566535805E+03    0.18819E-05   -0.81233E-06  2544   0.252E-02
   1 F= -.40556654E+03 E0= -.40556654E+03  d E =-.190689E-14
  in kB      -2.70241    -2.10668    -1.91422    -2.28274    -0.29943     0.00749
  largest force 52.5 meV/Å
point 5
DAV:  14    -0.405566632317E+03   -0.15742E-07   -0.44633E-08  1464   0.157E-03
   1 F= -.40556663E+03 E0= -.40556663E+03  d E =-.208872E-14
  in kB      -2.93992    -2.26792    -2.15234    -2.44817    -0.09524     0.00060
  largest force 45.2 meV/Å
point 6
DAV:  14    -0.405566843875E+03    0.16225E-08   -0.78340E-09  1408   0.594E-04
   1 F= -.40556684E+03 E0= -.40556684E+03  d E =-.278450E-14
  in kB      -2.88821    -2.27350    -2.02468    -2.40685    -0.18989     0.03837
  largest force 4.2 meV/Å
point 7
DAV:  14    -0.405566844924E+03   -0.92768E-09   -0.45236E-09  1408   0.470E-04
   1 F= -.40556684E+03 E0= -.40556684E+03  d E =-.340880E-14
  in kB      -2.88702    -2.23025    -2.01883    -2.41970    -0.20872     0.06413
  largest force 3.0 meV/Å
point 8
DAV:  14    -0.405566849168E+03   -0.28740E-09   -0.28266E-09  1408   0.304E-04
   1 F= -.40556685E+03 E0= -.40556685E+03  d E =-.422517E-14
  in kB      -2.90476    -2.24962    -2.05129    -2.42307    -0.20303     0.05524
  largest force 0.8 meV/Å
point 9
DAV:  14    -0.405566849168E+03    0.26921E-09   -0.28167E-11  1408   0.227E-05
   1 F= -.40556685E+03 E0= -.40556685E+03  d E =-.433403E-14
  in kB      -2.90465    -2.24960    -2.05134    -2.42304    -0.20298     0.05524
  largest force 0.8 meV/Å
```

For ε₆ = −0.75%, the points were:

```
point 1
DAV:  11    -0.405558921365E+03   -0.11695E-05   -0.57371E-06  2296   0.907E-03
   1 F= -.40555892E+03 E0= -.40555892E+03  d E =-.531094E-22
  in kB       0.34051    -2.36641    -2.40046     8.39997     0.34817     0.47842
  largest force 478.3 meV/Å
point 2
DAV:   9    -0.405565139495E+03    0.17656E-05   -0.53258E-06  2048   0.250E-02
   1 F= -.40556514E+03 E0= -.40556514E+03  d E =-.516337E-21
  in kB      -1.09249    -1.82193    -2.42980     2.01521     0.49936     0.34732
  largest force 149.6 meV/Å
point 3
DAV:   7    -0.405562656673E+03    0.10920E-05   -0.13284E-05  3080   0.220E-02
   1 F= -.40556266E+03 E0= -.40556266E+03  d E =-.331278E-19
  in kB      -1.56803    -1.95520    -2.13984     1.19893     0.26587    -0.75532
  largest force 128.8 meV/Å
point 4
DAV:   7    -0.405566341592E+03    0.49254E-06   -0.79322E-06  2688   0.190E-02
   1 F= -.40556634E+03 E0= -.40556634E+03  d E =-.699226E-18
  in kB      -1.04279    -1.72283    -1.94695     2.45365     0.07060    -0.00070
  largest force 87.5 meV/Å
point 5
DAV:  14    -0.405566320833E+03    0.40272E-08   -0.15565E-08  1432   0.894E-04
   1 F= -.40556632E+03 E0= -.40556632E+03  d E =-.561784E-17
  in kB      -0.86000    -1.79346    -2.06855     2.63213     0.10895    -0.09123
  largest force 15.2 meV/Å
point 6
DAV:  14    -0.405566436530E+03   -0.53624E-08   -0.93261E-09  1408   0.572E-04
   1 F= -.40556644E+03 E0= -.40556644E+03  d E =-.605225E-16
  in kB      -1.00031    -1.82598    -2.13655     2.65436     0.18524    -0.01877
  largest force 11.8 meV/Å
point 7
DAV:  14    -0.405566452866E+03   -0.24011E-09   -0.95797E-09  1408   0.571E-04
   1 F= -.40556645E+03 E0= -.40556645E+03  d E =-.870449E-15
  in kB      -1.02333    -1.85453    -2.19253     2.53067     0.20406    -0.01775
  largest force 2.9 meV/Å
point 8
DAV:  14    -0.405566452864E+03   -0.26739E-09   -0.22263E-11  1408   0.261E-05
   1 F= -.40556645E+03 E0= -.40556645E+03  d E =-.266842E-14
  in kB      -1.02349    -1.85453    -2.19250     2.53071     0.20400    -0.01777
  largest force 2.8 meV/Å
```

Less the offset, the relaxed stress is 0.073 0.007 -0.013 0.020 -0.006 0.242 GPa, and the opposite strain's -0.115 -0.032 0.001 -0.020 0.002 -0.253. Half their difference is 0.094 0.020 -0.007 0.020 -0.004 0.248 GPa. Doubled, that is 0.188 0.040 -0.014 0.041 -0.007 0.495 GPa, against the whole strain's 0.191 0.044 -0.010 0.039 -0.007 0.499. The difference has a part of 0.0036 GPa that is common to the three normal stresses, and at most 0.0033 GPa besides. The first is read as noise in the pressure, which any strain would have, and over a normal strain of 1% it is 0.36 GPa in a constant. The second holds noise as well as any curvature, and over the whole strain's smallest component, 1.5%, it is 0.22 GPa.

### The tensor

A least-squares fit of a tensor with the crystal's symmetry to all these stresses has 15 to spare. It leaves at most 0.38 GPa unexplained in a constant, and a standard deviation of 0.19 GPa. With the atoms relaxed it is, in GPa:

```
   165.5     42.3     46.0      1.2     10.3     12.7
    42.3     97.9     36.5     -1.0      7.7      2.9
    46.0     36.5    111.3      1.9      8.3     -0.7
     1.2     -1.0      1.9     39.8      4.9      2.6
    10.3      7.7      8.3      4.9     37.8     -0.5
    12.7      2.9     -0.7      2.6     -0.5     33.2
```

With the atoms clamped it is:

```
   372.8     84.9     92.3      5.0     16.5     29.1
    84.9    335.4    102.0     -2.3      5.7     -5.4
    92.3    102.0    307.5     -9.3     -9.1     -4.6
     5.0     -2.3     -9.3    127.9     -3.0      4.7
    16.5      5.7     -9.1     -3.0    117.7      6.2
    29.1     -5.4     -4.6      4.7      6.2    110.9
```

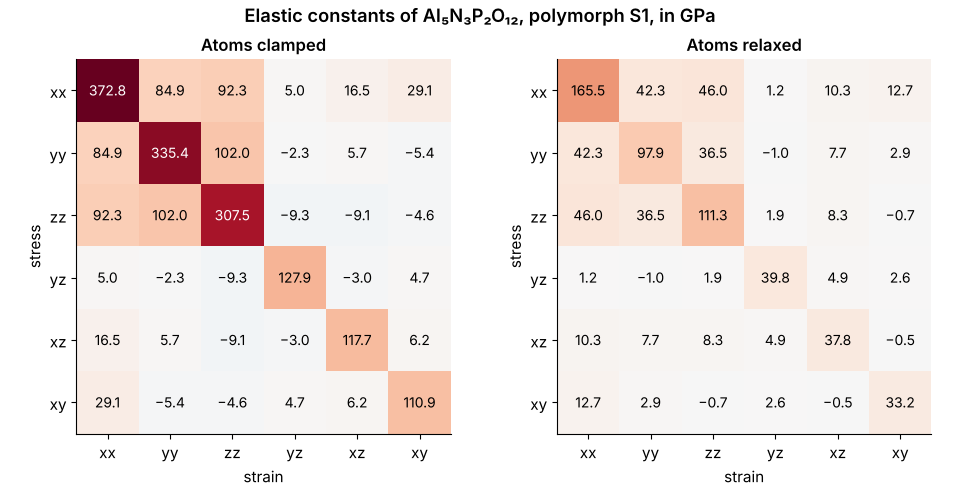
The elastic constants of polymorph S1 in GPa, with the atoms carried along by the strain (left) and after they relax (right). The atoms' own relaxation lowers the six diagonal constants by 56 to 71%.

The error bar of a constant is taken as the root of the summed squares of the fit's scatter, the change with the mesh and the change with the size of the strain, which is √(0.19² + 0.01² + 0.22²) = 0.29 GPa. A constant with an index of 1, 2 or 3 also has the noise in the pressure, which makes √(0.29² + 0.36²) = 0.46 GPa. It covers those alone, as far as the runs here test them. It leaves out the cutoff, the Fourier grids, the limit on forces, the stress left in the unstrained cell, the functional's error and the effect of temperature.

A crystal is mechanically stable if every strain costs energy, which needs all six eigenvalues to be positive in Kelvin's form, where each shear's row and column is multiplied by √2. They are 57.3, 67.6, 68.7, 86.4, 94.5 and 221.9 GPa. It is mechanically stable, since the tensor's least eigenvalue is 57.3 GPa, for a strain in the proportions ε₁ = −0.18, ε₂ = −0.21, ε₃ = 0.26, ε₄ = −0.48, ε₅ = 0.45, ε₆ = 1. This tests uniform strains only. The atoms relax within each strained cell's own size and symmetry, so an unstable vibration need not show.

### A polycrystal's moduli

The compliance is the tensor's inverse. In 1/TPa it is:

```
    7.54    -2.22    -2.32     0.15    -1.15    -2.77
   -2.22    12.44    -3.08     0.72    -1.34    -0.39
   -2.32    -3.08    11.06    -0.50    -1.09     1.41
    0.15     0.72    -0.50    25.71    -3.41    -2.19
   -1.15    -1.34    -1.09    -3.41    27.73     1.20
   -2.77    -0.39     1.41    -2.19     1.20    31.39
```

Voigt's bound gives every grain the same strain. With A = C₁₁ + C₂₂ + C₃₃ = 374.7, B = C₁₂ + C₁₃ + C₂₃ = 124.9 and D = C₄₄ + C₅₅ + C₆₆ = 110.9 GPa, the bulk modulus is (A + 2B)/9 = 69.4 GPa and the shear modulus (A − B + 3D)/15 = 38.8 GPa. Reuss's bound gives every grain the same stress. The same sums of the compliance are A′ = 31.04, B′ = -7.62 and D′ = 84.83 per TPa, so the bulk modulus is 1/(A′ + 2B′) = 63.3 GPa and the shear modulus 15/(4A′ − 4B′ + 3D′) = 36.7 GPa.

Hill's means of the two bounds are K = 66.3 GPa and G = 37.8 GPa. Young's modulus is then 9KG/(3K + G) = 95.2 GPa, and Poisson's ratio (3K − 2G)/(6K + 2G) = 0.261. The universal index of anisotropy comes from the ratios of the bounds, as 5 × 38.835/36.666 + 69.381/63.310 − 6 = 0.39, where an isotropic solid has 0.

Pugh's ratio K/G is 1.76. The larger it is, the more easily the crystal shears for its resistance to compression.

### How it depends on direction

Written with four indices, C_ijkl is the entry of Voigt's matrix, and S_ijkl is that of the compliance above, halved for each of its two pairs of indices that is a shear. Along a unit vector n, Young's modulus is 1/(S_ijkl n_i n_j n_k n_l), and the linear compressibility, by which a pressure shortens that direction, is S_ijkk n_i n_j. The shear modulus and Poisson's ratio also depend on a second direction at right angles, so the table has their ranges. The squares of the three sound speeds are the eigenvalues of C_ijkl n_j n_l over the density. The directions are those of the conventional cell.

| direction | Young's modulus (GPa) | linear compressibility (1/TPa) | shear modulus (GPa) | Poisson's ratio | sound speeds (km/s) |
| --- | --- | --- | --- | --- | --- |
| [1 0 0] | 132.7 | 2.99 | 31.5 to 36.5 | 0.29 to 0.31 | 3.49, 3.79, 8.03 |
| [0 1 0] | 81.9 | 6.23 | 36.4 to 43.3 | 0.19 to 0.30 | 3.88, 4.11, 6.41 |
| [0 0 1] | 97.0 | 4.34 | 35.2 to 43.3 | 0.20 to 0.38 | 3.74, 4.10, 6.99 |
| [1 1 0] | 105.6 | 3.83 | 39.2 to 42.5 | 0.20 to 0.39 | 3.83, 4.06, 7.58 |
| [1 −1 0] | 75.0 | 6.92 | 33.7 to 35.8 | 0.20 to 0.28 | 3.64, 3.78, 6.13 |
| [1 0 1] | 112.8 | 2.31 | 35.7 to 45.1 | 0.29 to 0.45 | 3.75, 4.17, 7.78 |
| [1 0 −1] | 82.8 | 6.63 | 31.5 to 45.3 | 0.19 to 0.26 | 3.54, 4.19, 6.27 |
| [0 1 1] | 104.2 | 4.63 | 33.7 to 40.1 | 0.14 to 0.38 | 3.62, 4.06, 7.20 |
| [0 1 −1] | 93.9 | 6.12 | 33.3 to 36.4 | 0.14 to 0.29 | 3.59, 3.78, 6.51 |
| [1 1 1] | 117.1 | 2.89 | 34.3 to 46.4 | 0.17 to 0.50 | 3.63, 4.22, 7.80 |
| [1 1 −1] | 90.2 | 5.93 | 34.0 to 45.5 | 0.11 to 0.35 | 3.62, 4.23, 6.62 |
| [1 −1 1] | 94.3 | 4.54 | 31.1 to 42.1 | 0.28 to 0.30 | 3.50, 4.15, 6.86 |
| [1 −1 −1] | 85.5 | 7.06 | 31.9 to 34.7 | 0.13 to 0.27 | 3.50, 3.66, 6.40 |

Over all directions, given as Cartesian unit vectors, Young's modulus runs from 69.5 GPa along (-0.60, 0.72, 0.35) to 146.1 GPa along (0.97, 0.20, 0.12), and the linear compressibility runs from 2.00 per TPa along (0.89, 0.14, 0.43) to 7.55 per TPa along (-0.32, 0.87, 0.38). The shear modulus runs from 30.3 to 47.3 GPa, and Poisson's ratio from 0.11 to 0.51.

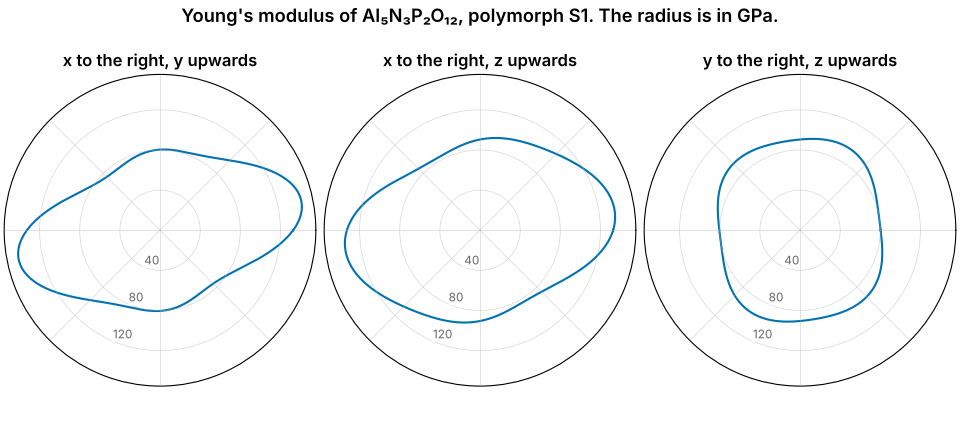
Young's modulus of polymorph S1 along each direction in the three Cartesian planes. An isotropic solid would give three equal circles. Over all directions, in these planes or not, it runs from 69.5 to 146.1 GPa.

### Sound and the Debye temperature

With the standard atomic masses, the cell's 861.73 u in 550.96 Å³ make a density ρ of 2.597 g/cm³. In a polycrystal the longitudinal speed is √((K + 4G/3)/ρ) = 6.703 km/s and the transverse √(G/ρ) = 3.812 km/s. With these as v_l and v_t, Debye's mean speed is v = [(2/v_t³ + 1/v_l³)/3]^(−1/3) = 4.238 km/s. Averaging the single crystal's own 1/v³ over directions gives 4.204 km/s instead. With 44 atoms in the cell, Debye's wave number is k_D = (6π² N/V)^(1/3) = 1.6785 per Å, and the Debye temperature is ħ k_D v/k_B = 543 K. It governs the lattice's heat capacity at low temperatures, and ignores the optical branches.

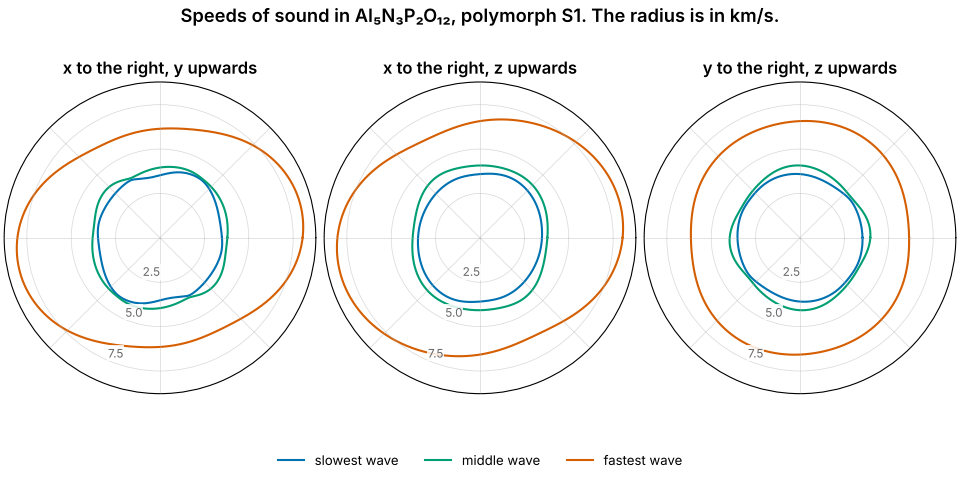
The phase speeds of the three sound waves of polymorph S1 along each direction in the three Cartesian planes. In these planes the slowest falls to 3.44 km/s, and the fastest reaches 8.13 km/s.

For error bars, the working above was repeated on 1,000 tensors. In each, every independent constant was shifted by a Gaussian draw with a standard deviation of 0.29 GPa. The noise in the pressure, 0.36 GPa, was drawn once for all the constants whose indices are both at most 3, and separately for each that has one such index. Half the range that holds the middle 68% of the results gives K = 66.3 ± 0.4 GPa, G = 37.8 ± 0.1 GPa, a Young's modulus of 95.2 ± 0.3 GPa, a Poisson's ratio of 0.261 ± 0.001, a longitudinal speed of 6.70 ± 0.01 km/s, a transverse speed of 3.81 ± 0.01 km/s and a Debye temperature of 543 ± 1 K. These leave out the uncertainty of Hill's mean itself, which the bounds put within ±3.0 GPa for K and ±1.1 GPa for G.

### Films

A film that is held to a substrate has an equal strain e in its plane and no stress on its faces. Its energy per volume is M e², where M is the plane's biaxial modulus, and its strain along the normal is proportional to e. The tensor gives these for the low-index planes:

| plane | biaxial modulus (GPa) | normal strain over e | energy at a misfit of 2% (meV/atom) |
| --- | --- | --- | --- |
| (1 0 0) | 118.0 | -0.75 | 3.7 |
| (0 1 0) | 152.4 | -0.79 | 4.8 |
| (0 0 1) | 141.5 | -0.72 | 4.4 |
| (1 1 0) | 126.5 | -0.59 | 4.0 |
| (1 0 1) | 102.0 | -0.68 | 3.2 |
| (1 0 −1) | 135.9 | -0.83 | 4.2 |
| (1 −1 0) | 123.5 | -0.92 | 3.9 |
| (0 1 1) | 153.2 | -0.66 | 4.8 |
| (0 1 −1) | 157.9 | -0.67 | 4.9 |
| (1 1 1) | 109.0 | -0.57 | 3.4 |
| (1 1 −1) | 141.5 | -0.72 | 4.4 |
| (1 −1 1) | 121.8 | -0.76 | 3.8 |
| (1 −1 −1) | 136.1 | -0.92 | 4.3 |

### How far to trust it

These are the constants of a perfect crystal at 0 K without vibrations. Warming usually softens a crystal, and pores soften a polycrystal much more. No error bar here covers the functional's own error. The cell has no centre of inversion, so a strain may polarise it. These constants are at zero electric field, and the sound speeds leave out the stiffening that such a polarisation would bring.

## Ideal strength of Al5N3P2O12, polymorph S1

The ideal strength is the highest stress that a perfect crystal bears before it gives way. A real one fails at its flaws far sooner, but the ideal strength sets the limit, and shows which bonds go first and whether shear or tension is the easier way to fail.

The settings and the unstrained structure are those of the elastic constants: VASP with plane waves up to 600 eV and r²SCAN+rVV10, in a cell of 44 atoms with a 3×2×2 k-mesh. There is no spin polarisation or spin–orbit coupling. A load is applied in steps, each to the last one's relaxed cell. One strain is imposed, and the other five and the atoms relax until those stresses match the unstrained cell's, to forces under 10 meV/Å, or 20 after eight points. A relaxation starts from a guess in the open learned potential PET-OMat, where that stays near the start. That guess could break a bond too soon, so where the stress falls by over 3% straight after its highest, the step is done again without it. A load ends once its stress has fallen by about 2% from its highest, or after twelve steps, or at a step that doesn't settle. So only the first peak is found, which may be a slip or a change of structure rather than a fracture. The first pull is across the most widely spaced planes. The shear slides the most widely spaced planes along their shortest repeat, in one sense only. The cell keeps whatever symmetry the load leaves it, so a weaker way of failing that breaks that symmetry, or needs a larger cell, would be missed. The numbers of k-points and of points in the Fourier grids stay as they were, so along a stretch the k-mesh gets finer and the grids coarser.

For each point the listings have VASP's last cycle, its energy in eV and its stress, and then the largest force. The stress is in kbar, in the order xx, yy, zz, xy, yz, zx, and is positive in compression. In the tables it is multiplied by −0.1 and resolved on the load. It is the true stress, and the strain is the engineering one. Normal stresses first have the finite basis's offset taken off, which is 0.218 GPa, with tension positive, times the unstrained volume over the cell's own. The unstrained cell keeps a stress of -0.024 -0.014 -0.008 0.001 0.000 -0.007 GPa, with tension positive and in the order xx, yy, zz, yz, xz, xy. Indices are the conventional cell's, and Cartesian directions refer to the frame that has x along a and y in the plane of a and b. The unstrained cell's last point was:

```
DAV:  14    -0.405569828019E+03   -0.22737E-09   -0.36588E-11  1408   0.357E-05
   1 F= -.40556983E+03 E0= -.40556983E+03  d E =-.727187E-14
  in kB      -1.93478    -2.03364    -2.09792     0.06870    -0.00723     0.00382
```

Gaps are followed on the k-mesh alone, whose points are in the calculated cell's reciprocal vectors, so the true one may be smaller.

The levels, in eV, are:

```
on the mesh  k = 0.3333 0.5000 0.5000  highest filled 2.8415  lowest empty 6.4140
on the mesh  k = 0.0000 0.5000 0.0000  highest filled 2.8066  lowest empty 6.3956
```

The gap is 6.3956 − 2.8415 = 3.5541 eV.

### The pull across (0 0 1)

In Cartesian axes the pull is along (0.00, 0.00, 1.00). Each step adds a strain of 4% to the last cell.

Step 1:

```
point 1
DAV:  10    -0.404786899004E+03   -0.25068E-06   -0.18880E-06  1856   0.169E-02
   1 F= -.40478690E+03 E0= -.40478690E+03  d E =-.827383E-17
  in kB     -34.48007   -37.57336  -111.45629     1.71495     3.11698     3.00546
  largest force 3806.5 meV/Å
point 2
DAV:  11    -0.405304220865E+03    0.14288E-05   -0.18419E-05  3336   0.333E-02
   1 F= -.40530422E+03 E0= -.40530422E+03  d E =-.791350E-26
  in kB      -1.88281    -1.39908   -35.23026    -0.40210     1.22699     0.31241
  largest force 351.9 meV/Å
point 3
DAV:  11    -0.405263511352E+03    0.63274E-06   -0.31394E-06  2160   0.177E-02
   1 F= -.40526351E+03 E0= -.40526351E+03  d E =-.642374E-21
  in kB      -0.01850    -0.85046   -36.97913     1.48052    -1.62974    -2.61811
  largest force 660.7 meV/Å
point 4
DAV:  11    -0.405317673347E+03    0.60172E-06   -0.70177E-06  2224   0.211E-02
   1 F= -.40531767E+03 E0= -.40531767E+03  d E =-.170792E-21
  in kB      -1.96340    -3.36502   -42.36793     0.29834     0.50728     0.55699
  largest force 247.4 meV/Å
point 5
DAV:   8    -0.405321347271E+03    0.35289E-06   -0.96757E-06  2800   0.195E-02
   1 F= -.40532135E+03 E0= -.40532135E+03  d E =-.265235E-21
  in kB      -1.94879    -2.50369   -39.67036     0.14904     0.12077    -0.07014
  largest force 152.4 meV/Å
point 6
DAV:   7    -0.405322186379E+03    0.11508E-05   -0.81193E-06  2336   0.200E-02
   1 F= -.40532219E+03 E0= -.40532219E+03  d E =-.474162E-22
  in kB      -2.03043    -2.07895   -38.96794     0.01779     0.17287     0.06505
  largest force 159.4 meV/Å
point 7
DAV:   8    -0.405322670686E+03    0.87251E-06   -0.16103E-05  3528   0.226E-02
   1 F= -.40532267E+03 E0= -.40532267E+03  d E =-.455237E-20
  in kB      -2.22383    -2.25115   -38.28532    -0.27622     0.44488     0.16729
  largest force 248.7 meV/Å
point 8
DAV:   7    -0.405323110409E+03    0.14987E-07   -0.62278E-06  2120   0.120E-02
   1 F= -.40532311E+03 E0= -.40532311E+03  d E =-.116648E-19
  in kB      -1.91388    -1.88730   -37.97665     0.02521    -0.09890    -0.02013
  largest force 110.1 meV/Å
point 9
DAV:   7    -0.405323313495E+03    0.77689E-06   -0.35806E-06  1976   0.143E-02
   1 F= -.40532331E+03 E0= -.40532331E+03  d E =-.212176E-20
  in kB      -1.70315    -1.91154   -38.73890     0.09897     0.00569     0.14489
  largest force 74.5 meV/Å
point 10
DAV:   6    -0.405323333952E+03    0.17752E-05   -0.93032E-06  2664   0.242E-02
   1 F= -.40532333E+03 E0= -.40532333E+03  d E =-.472253E-20
  in kB      -1.82941    -2.01556   -38.66892     0.05571     0.05089     0.07382
  largest force 38.9 meV/Å
point 11
DAV:   7    -0.405323306299E+03    0.72142E-06   -0.29345E-06  2024   0.134E-02
   1 F= -.40532331E+03 E0= -.40532331E+03  d E =-.650307E-20
  in kB      -2.11535    -2.12062   -38.45895     0.00868     0.06957     0.02306
  largest force 37.2 meV/Å
point 12
DAV:   6    -0.405323299127E+03    0.12569E-05   -0.28277E-06  1904   0.169E-02
   1 F= -.40532330E+03 E0= -.40532330E+03  d E =-.481060E-20
  in kB      -2.03916    -2.09040   -38.33060     0.03424     0.04308     0.03590
  largest force 12.6 meV/Å
```

The last point's cell, positions and forces are:

```
  volume of cell :      561.24
      direct lattice vectors                 reciprocal lattice vectors
     7.350846495  0.022167682 -0.009714997     0.136123364 -0.045112555 -0.038917852
     2.777709367  8.391240564 -0.011284282    -0.000371021  0.119283206 -0.008552424
     2.821937762  0.661487450  9.103541392     0.000144806  0.000099715  0.109795228

 POSITION                                       TOTAL-FORCE (eV/Angst)
 -----------------------------------------------------------------------------------
      8.56991      2.95489      4.93312         0.000624     -0.001225     -0.002403
      6.92034      4.80830      6.69176         0.009029      0.004511     -0.000784
      4.10815      6.54676      0.05038        -0.002793      0.010886      0.001074
      3.77273      7.59166      0.07165         0.001193     -0.011162      0.000106
      7.89183      5.26538      6.91826        -0.010457     -0.006945     -0.001314
      8.28527      2.44934      5.86099        -0.000680     -0.002310      0.004360
      7.21919      7.75583      5.97679         0.001078     -0.001478     -0.002163
      2.69905      2.83071      2.72450        -0.000087     -0.000151      0.001723
      7.37388      4.50079      3.23187         0.000756     -0.000389      0.003090
      6.85319      4.25355      0.78904         0.000206     -0.001272     -0.001757
      6.25795      1.01144      4.39013         0.005459      0.002144     -0.003576
      8.73193      7.91531      2.41309         0.004260      0.001126     -0.003348
      9.83002      3.10647      7.97999         0.000342     -0.002050     -0.001046
      3.89219      5.04790      7.36972        -0.001042     -0.001512     -0.000988
      3.30028      0.54187      1.30136         0.000472     -0.000576      0.000286
      4.97190      4.55620      2.42111        -0.001062      0.002609      0.000329
      6.39813      1.06839      7.35867         0.001049      0.001512     -0.002414
      6.36875      1.97737      2.07088        -0.001200     -0.001856     -0.000214
     10.08280      7.45061      6.25058         0.000289      0.003892     -0.000035
      3.06614      0.48086      4.31386        -0.001113     -0.003202      0.001426
      2.17208      4.82454      1.37831        -0.000229     -0.000784      0.000052
     10.80446      7.32310      8.90309         0.001512      0.001060     -0.001082
      8.17689      1.34400      9.01385         0.000915     -0.000626      0.000636
      4.83613      3.06369      8.58399        -0.002054     -0.000531      0.000970
      8.19437      0.52518      2.86319        -0.008183      0.006217      0.000427
      4.40351      2.95666      0.25590         0.000412     -0.002154     -0.001847
      5.11543      6.62316      5.24061         0.003506      0.004274      0.001416
      5.03706      8.67055      6.70199        -0.005713     -0.002578      0.006313
     10.01211      5.18072      4.47299         0.001729      0.002553      0.001784
      6.50331      6.46191      1.97206         0.001388     -0.002880      0.001326
      2.48915      1.07040      2.77701        -0.002840      0.000805      0.000653
      6.08033      2.32900      0.34702        -0.000682     -0.000209      0.003748
      9.13425      4.34451      3.27119        -0.000932      0.000846     -0.002145
      6.34257      2.10401      8.82022         0.000210      0.001614     -0.000345
     10.87577      5.98051      5.70803         0.000466      0.000667     -0.000816
      7.48964      7.75773      1.17250         0.000444     -0.000510      0.000972
     10.83172      8.54605      7.57077         0.004720     -0.000645     -0.004643
      8.34760      4.97022      0.00735         0.000639      0.000332      0.000888
      3.63476      3.81952      1.54427        -0.001154      0.001634      0.001399
      8.75316      8.54638      5.89559        -0.001058     -0.002653      0.001615
      3.88187      3.28284      7.32791        -0.001144      0.000065     -0.002513
      6.69132      0.75665      2.94032         0.003166      0.001679     -0.002111
      5.76904      7.97642      5.54150         0.001755     -0.005858      0.001022
      6.40526      4.96882      2.14688        -0.003195      0.005129     -0.000073
 -----------------------------------------------------------------------------------
    total drift:                                0.000309      0.002125     -0.000728
```

The levels, in eV, are:

```
on the mesh  k = 0.3333 0.5000 0.5000  highest filled 2.6472  lowest empty 6.4546
on the mesh  k = 0.0000 0.0000 0.0000  highest filled 2.5838  lowest empty 6.4337
```

The gap is 6.4337 − 2.6472 = 3.7865 eV.

Step 2:

```
point 1
DAV:  10    -0.404018060481E+03    0.67581E-06   -0.21921E-06  1992   0.167E-02
   1 F= -.40401806E+03 E0= -.40401806E+03  d E =-.849642E-20
  in kB     -33.61601   -34.63557  -147.24046     1.54057     3.05130     3.82478
  largest force 4433.3 meV/Å
point 2
DAV:  12    -0.404537449867E+03    0.43706E-06   -0.13081E-05  3064   0.189E-02
   1 F= -.40453745E+03 E0= -.40453745E+03  d E =-.156552E-18
  in kB      -2.79647    -2.52602   -76.80621     0.53618     0.34219    -0.66346
  largest force 311.2 meV/Å
point 3
DAV:  10    -0.404549623420E+03   -0.11174E-05   -0.12558E-05  3160   0.189E-02
   1 F= -.40454962E+03 E0= -.40454962E+03  d E =-.157158E-21
  in kB      -2.04511    -2.29814   -78.62595     0.24792     0.47315     0.04516
  largest force 126.3 meV/Å
point 4
DAV:   7    -0.404551879309E+03    0.20530E-05   -0.14406E-05  2784   0.248E-02
   1 F= -.40455188E+03 E0= -.40455188E+03  d E =-.281809E-26
  in kB      -1.70574    -2.00176   -77.84496     0.00786     0.14478     0.14895
  largest force 151.9 meV/Å
point 5
DAV:   8    -0.404552997415E+03   -0.21995E-05   -0.20136E-05  3712   0.235E-02
   1 F= -.40455300E+03 E0= -.40455300E+03  d E =-.625071E-11
  in kB      -2.03707    -2.24214   -76.79186    -0.07924     0.01019     0.11201
  largest force 141.8 meV/Å
point 6
DAV:   9    -0.404553566745E+03    0.85424E-06   -0.28032E-06  1912   0.192E-02
   1 F= -.40455357E+03 E0= -.40455357E+03  d E =-.158216E-12
  in kB      -1.94860    -2.00931   -76.17741    -0.07145    -0.10387    -0.06618
  largest force 57.7 meV/Å
point 7
DAV:   7    -0.404553978650E+03    0.81088E-06   -0.41892E-06  2200   0.124E-02
   1 F= -.40455398E+03 E0= -.40455398E+03  d E =-.317747E-12
  in kB      -1.95656    -2.06228   -76.27350     0.14527    -0.08647    -0.02162
  largest force 65.8 meV/Å
point 8
DAV:   6    -0.404554170190E+03    0.73241E-06   -0.30292E-06  2208   0.157E-02
   1 F= -.40455417E+03 E0= -.40455417E+03  d E =-.213185E-12
  in kB      -1.94736    -2.02964   -76.43781     0.07967     0.01723     0.02892
  largest force 28.5 meV/Å
point 9
DAV:   6    -0.404554253796E+03    0.46506E-06   -0.21743E-06  1960   0.107E-02
   1 F= -.40455425E+03 E0= -.40455425E+03  d E =-.363726E-12
  in kB      -2.00732    -2.10377   -76.48691     0.04270     0.08458     0.03311
  largest force 27.8 meV/Å
point 10
DAV:   6    -0.404554340796E+03   -0.92841E-08   -0.14536E-06  1864   0.719E-03
   1 F= -.40455434E+03 E0= -.40455434E+03  d E =-.431905E-12
  in kB      -1.96916    -2.02902   -76.37077     0.03572     0.03077    -0.00474
  largest force 37.2 meV/Å
point 11
DAV:   6    -0.404554366271E+03    0.33612E-06   -0.11707E-06  1616   0.931E-03
   1 F= -.40455437E+03 E0= -.40455437E+03  d E =-.401907E-12
  in kB      -1.89359    -1.93789   -76.36416     0.04772     0.00622     0.00097
  largest force 9.9 meV/Å
```

The last point's cell, positions and forces are:

```
  volume of cell :      567.92
      direct lattice vectors                 reciprocal lattice vectors
     7.273161375  0.078688320 -0.008313748     0.137957501 -0.047009580 -0.037520693
     2.813209793  8.273970652 -0.022720505    -0.001321423  0.121288131 -0.008054387
     2.799521282  0.659207052  9.467466842     0.000117975  0.000249792  0.105572597

 POSITION                                       TOTAL-FORCE (eV/Angst)
 -----------------------------------------------------------------------------------
      8.50340      2.98713      5.09543        -0.002164      0.001960      0.000887
      6.89343      4.84215      7.11946         0.007810      0.002853      0.005353
      4.10970      6.50480      0.02794         0.002512     -0.004000     -0.000766
      3.80261      7.55803     -0.00348        -0.003104      0.004723     -0.000182
      7.88542      5.28511      7.27231        -0.008456     -0.002648     -0.003167
      8.15321      2.58203      6.05029         0.001478     -0.000151     -0.001696
      7.20283      7.76737      6.17991        -0.000839     -0.000129     -0.000462
      2.73863      2.79796      2.84605        -0.002632     -0.001573      0.000809
      7.36303      4.46777      3.29713         0.000496     -0.000961      0.001218
      6.85701      4.15180      0.83880         0.000295     -0.000290     -0.000806
      6.22394      0.97488      4.51757         0.000307      0.000364     -0.001567
      8.68983      7.79457      2.48353        -0.000640     -0.001061      0.000612
      9.71076      3.07728      8.33929         0.001668     -0.000067     -0.000438
      3.83611      4.94837      7.64539        -0.000383     -0.000261     -0.000831
      3.27484      0.56752      1.34515         0.000369      0.000924     -0.000368
      4.97755      4.51054      2.47930         0.000262     -0.000847      0.000062
      6.35116      1.14816      7.65621        -0.000007      0.000517      0.000329
      6.23443      1.95506      2.15877         0.002590     -0.002217      0.000595
     10.01680      7.39701      6.53516         0.001236      0.000355      0.000467
      2.95269      0.47987      4.48832         0.000986     -0.000219      0.000812
      2.19940      4.76689      1.43408         0.000949      0.000549     -0.000270
     10.77257      7.21535      9.22448        -0.000446      0.000173      0.000298
      8.10602      1.33198      9.38704        -0.000249      0.000596     -0.000553
      4.78331      3.11790      8.96574        -0.000703      0.001203      0.000214
      8.11366      0.55638      2.90498        -0.003042     -0.002398      0.000295
      4.37709      2.95085      0.28621         0.000684     -0.000311     -0.000906
      5.12529      6.52950      5.51284         0.000809      0.000067     -0.000282
      5.00076      8.61326      6.91083         0.000047      0.000289      0.000813
      9.96063      5.18431      4.65949        -0.000390     -0.000191     -0.000016
      6.50419      6.38243      1.95461        -0.002373     -0.000381     -0.000410
      2.49406      1.03469      2.87953        -0.000184      0.002034     -0.001118
      6.04752      2.31326      0.39608        -0.000360     -0.000511      0.000344
      9.11982      4.36524      3.40921        -0.000250     -0.000249     -0.000474
      6.28452      2.11600      9.19352         0.000215     -0.000279      0.000519
     10.79704      5.93834      5.95551         0.000150      0.000390      0.000130
      7.51027      7.65613      1.16375         0.000539      0.000404      0.000167
     10.77908      8.44982      7.88321        -0.000807      0.000180     -0.000449
      8.34612      4.85658     -0.00165         0.001178     -0.001721     -0.000421
      3.64218      3.76329      1.62082        -0.000147      0.000515      0.000344
      8.74936      8.54274      6.11617        -0.000122     -0.000642      0.001899
      3.82875      3.21758      7.67052        -0.000692      0.000993     -0.000183
      6.60913      0.75144      3.04046         0.002101      0.002499     -0.001869
      5.74099      7.91594      5.75186         0.001770     -0.001092      0.001217
      6.41130      4.90021      2.18505        -0.000463      0.000609     -0.000152
 -----------------------------------------------------------------------------------
    total drift:                                0.001035     -0.003346      0.003177
```

The levels, in eV, are:

```
on the mesh  k = 0.3333 0.5000 0.5000  highest filled 2.4944  lowest empty 6.4655
on the mesh  k = 0.0000 0.0000 0.0000  highest filled 2.4306  lowest empty 6.4241
```

The gap is 6.4241 − 2.4944 = 3.9297 eV.

Step 3:

```
point 1
DAV:  12    -0.402708927300E+03    0.10728E-05   -0.26817E-06  1976   0.164E-02
   1 F= -.40270893E+03 E0= -.40270893E+03  d E =-.147486E-16
  in kB     -32.48148   -32.64882  -182.64609     1.66535     2.20678     4.24034
  largest force 4646.1 meV/Å
point 2
DAV:  12    -0.403223082443E+03    0.90426E-06   -0.77324E-06  2680   0.154E-02
   1 F= -.40322308E+03 E0= -.40322308E+03  d E =-.124156E-27
  in kB      -4.88385    -4.94634  -117.37816     1.25041     0.17883    -0.13603
  largest force 283.6 meV/Å
point 3
DAV:  11    -0.403273245292E+03   -0.48214E-06   -0.69087E-06  2288   0.147E-02
   1 F= -.40327325E+03 E0= -.40327325E+03  d E =-.406327E-25
  in kB      -1.59264    -2.08780  -111.50209     1.13692    -0.74277    -0.02266
  largest force 226.0 meV/Å
point 4
DAV:  11    -0.403283564057E+03    0.32680E-07   -0.50981E-06  2264   0.143E-02
   1 F= -.40328356E+03 E0= -.40328356E+03  d E =-.426862E-11
  in kB       0.66866     0.68748  -108.72818    -0.56626     0.22613    -0.17313
  largest force 508.1 meV/Å
point 5
DAV:  11    -0.403287546503E+03    0.15144E-05   -0.14446E-06  2112   0.129E-02
   1 F= -.40328755E+03 E0= -.40328755E+03  d E =-.446574E-26
  in kB      -0.61886    -2.97941  -111.76185     1.19774     0.00152     0.62284
  largest force 203.8 meV/Å
point 6
DAV:  11    -0.403310536591E+03    0.67127E-06   -0.99698E-07  1904   0.742E-03
   1 F= -.40331054E+03 E0= -.40331054E+03  d E =-.748189E-17
  in kB      -1.43780    -3.50888  -111.19743     0.83076     0.05195     0.30781
  largest force 171.5 meV/Å
point 7
DAV:  11    -0.403330722644E+03    0.14092E-05   -0.33402E-06  2304   0.158E-02
   1 F= -.40333072E+03 E0= -.40333072E+03  d E =-.293314E-12
  in kB      -2.48532    -3.00197  -109.04381    -0.34881    -0.01921    -0.55092
  largest force 636.4 meV/Å
point 8
DAV:  10    -0.403344373952E+03    0.40463E-06   -0.55121E-06  2080   0.140E-02
   1 F= -.40334437E+03 E0= -.40334437E+03  d E =-.131188E-23
  in kB      -3.77318    -4.02458  -108.59293    -0.08231    -0.57219    -0.85698
  largest force 362.6 meV/Å
point 9
DAV:  10    -0.403358035249E+03   -0.47085E-06   -0.19309E-05  3784   0.209E-02
   1 F= -.40335804E+03 E0= -.40335804E+03  d E =-.152012E-16
  in kB      -5.96982    -2.92356  -108.58380    -1.41315     1.42217    -0.12065
  largest force 695.3 meV/Å
point 10
DAV:  12    -0.403380240020E+03    0.13059E-05   -0.13547E-05  3152   0.211E-02
   1 F= -.40338024E+03 E0= -.40338024E+03  d E =-.201122E-20
  in kB      -5.09631    -4.57363  -103.50617    -0.99994     1.28732    -1.05290
  largest force 990.9 meV/Å
point 11
DAV:  11    -0.403403902508E+03    0.12082E-05   -0.14551E-06  1936   0.145E-02
   1 F= -.40340390E+03 E0= -.40340390E+03  d E =-.729641E-19
  in kB       2.15075     0.27315   -95.32107     1.11419     0.43000    -1.13846
  largest force 1244.9 meV/Å
point 12
DAV:  11    -0.403443106055E+03    0.13892E-05   -0.23442E-06  2184   0.200E-02
   1 F= -.40344311E+03 E0= -.40344311E+03  d E =-.818516E-19
  in kB      -0.90158    -0.35122   -90.53633    -0.08374     0.88679     0.57905
  largest force 384.4 meV/Å
point 13
DAV:  11    -0.403457924548E+03    0.15268E-06   -0.55312E-06  2312   0.210E-02
   1 F= -.40345792E+03 E0= -.40345792E+03  d E =-.331909E-23
  in kB      -5.82626    -9.23301   -91.74408    -0.19775     1.76047     1.66361
  largest force 1461.4 meV/Å
point 14
DAV:  10    -0.403454391772E+03   -0.11231E-05   -0.10194E-05  3112   0.155E-02
   1 F= -.40345439E+03 E0= -.40345439E+03  d E =-.381898E-19
  in kB      -0.51035     1.27393   -87.32274    -0.94632    -0.66156    -2.24894
  largest force 1861.7 meV/Å
point 15
DAV:  10    -0.403477401125E+03    0.16219E-06   -0.61840E-06  2160   0.123E-02
   1 F= -.40347740E+03 E0= -.40347740E+03  d E =-.228617E-20
  in kB      -0.10003    -1.01699   -84.29266     0.35565    -0.26320    -2.37561
  largest force 1248.0 meV/Å
point 16
DAV:  10    -0.403481983942E+03   -0.18089E-05   -0.12217E-05  2672   0.158E-02
   1 F= -.40348198E+03 E0= -.40348198E+03  d E =-.580105E-17
  in kB      -4.23443    -1.87736   -90.89207    -0.22663     0.70356     0.68508
  largest force 755.7 meV/Å
point 17
DAV:  11    -0.403490655430E+03    0.43594E-06   -0.31178E-06  2144   0.210E-02
   1 F= -.40349066E+03 E0= -.40349066E+03  d E =-.104591E-20
  in kB      -3.46948    -5.27295   -87.01177    -0.29388     2.09618    -0.28270
  largest force 636.9 meV/Å
point 18
DAV:  10    -0.403493934047E+03   -0.12313E-05   -0.72379E-06  2680   0.131E-02
   1 F= -.40349393E+03 E0= -.40349393E+03  d E =-.103015E-16
  in kB      -0.34719    -2.33496   -87.17059     0.69089    -0.37900    -1.13602
  largest force 638.3 meV/Å
```

The last point's cell, positions and forces are:

```
  volume of cell :      558.19
      direct lattice vectors                 reciprocal lattice vectors
     7.203963354  0.302812146  0.103037525     0.141653002 -0.054324129 -0.038947273
     3.043972349  7.996818894 -0.082994212    -0.005250705  0.126985261 -0.006083149
     2.945138002  0.595144668  9.881485901    -0.001521163  0.001633000  0.101554379

 POSITION                                       TOTAL-FORCE (eV/Angst)
 -----------------------------------------------------------------------------------
      8.53166      3.20552      5.53401         0.099363      0.049871     -0.221239
      7.07240      5.19682      7.98336        -0.619947     -0.100354     -0.049009
      4.16067      6.54907      0.28255        -0.075304      0.294694     -0.035940
      3.97952      7.60992      0.05952         0.066156     -0.307707      0.019718
      8.12858      5.46897      8.05361         0.621496      0.142830      0.028192
      8.05420      2.94525      6.48335        -0.090543     -0.040485      0.215237
      7.52488      7.56125      6.27251        -0.021770     -0.011487     -0.001067
      2.89640      2.67023      3.07680        -0.010873     -0.022168      0.005960
      7.42595      4.41813      3.51141         0.004314     -0.012320      0.040273
      7.00510      4.02941      1.03946        -0.001255     -0.001241      0.006460
      6.24166      1.03463      4.72586        -0.000002     -0.000489      0.003013
      8.88713      7.60081      2.56594        -0.002567     -0.000969      0.001746
      9.85982      3.15252      8.81248         0.005294      0.007226      0.018265
      3.94847      4.42595      7.28630         0.003713      0.045660     -0.029781
      3.27579      0.65486      1.36256         0.000944      0.001053      0.011011
      5.09606      4.53426      2.64124        -0.009008     -0.000736     -0.002356
      6.45913      1.19645      8.09405        -0.000765      0.003756      0.008451
      6.12947      1.98861      2.30080         0.015214      0.001120      0.001082
     10.29729      7.25810      6.79949         0.004128      0.003276      0.004185
      2.92597      0.44058      4.66333         0.008811     -0.017276      0.023357
      2.34880      4.57927      1.64552        -0.052773     -0.043050     -0.078611
     11.14091      6.87056      9.59598        -0.007644     -0.002205     -0.005536
      8.27602      1.29007      9.82503        -0.007591     -0.009352      0.010841
      4.98619      3.36376      9.27945        -0.028295      0.037152      0.038972
      8.08527      0.69914      3.05027        -0.049941     -0.000903      0.002056
      4.43719      2.98240      0.39923        -0.000430      0.006243      0.034509
      5.48168      6.20422      5.62142        -0.000900     -0.001494     -0.000792
      5.30474      8.24997      7.07497         0.001557      0.008606     -0.010845
     10.07550      5.39172      4.69517         0.042565      0.023478      0.053539
      6.70995      6.29113      2.01546         0.003052     -0.004547      0.001868
      2.54456      0.93512      3.00562         0.007306      0.024101     -0.018921
      6.09940      2.31224      0.47303         0.003637     -0.000772     -0.002029
      9.17497      4.48761      3.59747        -0.004081      0.000552     -0.028877
      6.43668      2.16532      9.63348        -0.002795     -0.012783      0.000102
      3.82370      5.55805      5.92477        -0.034555      0.022120     -0.111300
      7.77482      7.46420      1.14830        -0.006406      0.014552     -0.012700
     11.08148      8.14932      8.21742        -0.007030     -0.000355      0.021933
      8.57543      4.62993      0.26857         0.078540     -0.010171      0.083915
      3.82938      3.62658      1.88459         0.008156     -0.017418     -0.045231
      9.03998      8.40933      6.37027        -0.008173      0.000601     -0.004546
      3.98395      2.97009      7.87900         0.017541     -0.111120      0.076506
      6.57031      0.82613      3.22770         0.043013      0.028119     -0.015321
      6.04525      7.61166      5.87685         0.020851      0.010867     -0.013356
      6.54294      4.83289      2.34386        -0.013005      0.003527     -0.023738
 -----------------------------------------------------------------------------------
    total drift:                                0.000473      0.002419      0.008123
```

The levels, in eV, are:

```
on the mesh  k = 0.0000 0.5000 0.0000  highest filled 2.9287  lowest empty 6.7862
on the mesh  k = 0.3333 0.0000 0.5000  highest filled 2.9243  lowest empty 6.6670
```

The gap is 6.6670 − 2.9287 = 3.7383 eV.

The table follows the longest of each kind of bond that the unstrained crystal has, which are the contacts within 1.2 times an atom's nearest distance and under 1 Å longer than the sum of the covalent radii, or else under 1.1 times that sum, counting only a cation's distances to anions. Together, the steps are:

| strain (%) | stress (GPa) | energy (meV/atom) | volume (Å³/atom) | space group | gap on the mesh (eV) | longest Al–O (Å) |
| --- | --- | --- | --- | --- | --- | --- |
| 0.00 | -0.008 | 0.00 | 12.522 | P1 | 3.554 | 2.004 |
| 4.00 | 3.619 | 5.60 | 12.755 | P1 | 3.787 | 2.006 |
| 8.16 | 7.425 | 23.08 | 12.907 | P1 | 3.930 | 2.071 |
| 12.49 | 8.502 | 47.18 | 12.686 | P1 | 3.738 | 2.829 |

At step 3 the atoms were still moving when the relaxation stopped, with a force of 638 meV/Å, so that row is no relaxed state. In the relaxed steps the other five stresses stay within 0.014 GPa of the unstrained cell's. The first step's rise in stress over its strain is 90.7 GPa, where the elastic tensor, calculated separately, gives 90.4 for a very small one. The work of a step is the mean of stress times volume at its two ends, times its logarithmic strain, summed over the components. Up to step 2 that comes to 23.1 meV per atom, against a rise in energy of 23.1.

The stress was at its highest in the last relaxed step, and the next step did not settle, so that stress, 7.43 GPa at a strain of 8.2%, is only a lower bound on this path's strength.

### The shear on (0 0 −1) along [1 0 0]

In Cartesian axes the plane's normal is (0.00, 0.00, -1.00), and the side that it faces slides along (1.00, 0.00, 0.00). Each step adds a strain of 5.3% to the last cell.

Step 1:

```
point 1
DAV:  11    -0.404992180759E+03   -0.88375E-06   -0.66039E-06  2416   0.960E-03
   1 F= -.40499218E+03 E0= -.40499218E+03  d E =-.247286E-20
  in kB       7.43217     1.92614    -2.83618     3.51065    -1.34334    63.05407
  largest force 2102.5 meV/Å
point 2
DAV:  12    -0.405313738361E+03    0.63612E-06   -0.19752E-05  3592   0.256E-02
   1 F= -.40531374E+03 E0= -.40531374E+03  d E =-.435960E-16
  in kB      -3.90077    -4.18225    -7.87031    -1.86537     5.21412    21.55575
  largest force 4232.7 meV/Å
point 3
DAV:   9    -0.405258886915E+03   -0.16042E-05   -0.99240E-06  2792   0.163E-02
   1 F= -.40525889E+03 E0= -.40525889E+03  d E =-.566417E-13
  in kB      -2.27076     2.70369     8.26203     0.29247    -4.45418     4.03873
  largest force 4476.7 meV/Å
point 4
DAV:  11    -0.405292864696E+03    0.16680E-06   -0.18864E-06  1872   0.157E-02
   1 F= -.40529286E+03 E0= -.40529286E+03  d E =-.371324E-16
  in kB      -4.16633    -9.84498    -6.20129    -2.99993     6.02842    19.95889
  largest force 3960.5 meV/Å
point 5
DAV:  10    -0.405360907264E+03    0.11712E-05   -0.59345E-06  2600   0.168E-02
   1 F= -.40536091E+03 E0= -.40536091E+03  d E =-.191746E-11
  in kB      -1.41375    -2.21561    -3.47443     0.55224    -0.89493    26.17819
  largest force 527.6 meV/Å
point 6
DAV:  11    -0.405384054054E+03    0.17131E-06   -0.24686E-06  1976   0.144E-02
   1 F= -.40538405E+03 E0= -.40538405E+03  d E =-.110015E-12
  in kB      -0.70137    -1.74607    -1.18179     0.26793     0.20414    20.21946
  largest force 117.0 meV/Å
point 7
DAV:  11    -0.405382587536E+03   -0.42312E-06   -0.49235E-06  2096   0.156E-02
   1 F= -.40538259E+03 E0= -.40538259E+03  d E =-.937094E-16
  in kB      -2.50403    -3.92049    -2.45705    -0.05115     1.00331    18.56089
  largest force 373.5 meV/Å
point 8
DAV:  10    -0.405391702829E+03    0.56531E-07   -0.16772E-05  3328   0.361E-02
   1 F= -.40539170E+03 E0= -.40539170E+03  d E =-.403733E-12
  in kB      -1.76999    -1.88904    -1.85019     0.39741    -0.05082    19.75941
  largest force 119.1 meV/Å
point 9
DAV:  10    -0.405393301688E+03   -0.19128E-07   -0.10049E-05  2944   0.190E-02
   1 F= -.40539330E+03 E0= -.40539330E+03  d E =-.416472E-16
  in kB      -2.28601    -2.37195    -2.97775    -0.09627     0.40827    19.87298
  largest force 305.5 meV/Å
point 10
DAV:   9    -0.405394278857E+03    0.64992E-06   -0.22048E-06  1720   0.155E-02
   1 F= -.40539428E+03 E0= -.40539428E+03  d E =-.312813E-13
  in kB      -2.06614    -2.37212    -2.31258     0.05276     0.10511    19.15976
  largest force 111.4 meV/Å
point 11
DAV:   7    -0.405394481579E+03    0.10402E-05   -0.47643E-06  2064   0.122E-02
   1 F= -.40539448E+03 E0= -.40539448E+03  d E =-.317807E-13
  in kB      -1.96197    -2.20097    -2.11955     0.14601     0.00715    19.24094
  largest force 35.9 meV/Å
point 12
DAV:   6    -0.405394556971E+03    0.18175E-05   -0.98670E-06  2736   0.223E-02
   1 F= -.40539456E+03 E0= -.40539456E+03  d E =-.111625E-13
  in kB      -1.94784    -2.13815    -2.15597     0.12770     0.05990    19.18719
  largest force 50.4 meV/Å
point 13
DAV:   8    -0.405394266055E+03    0.27183E-06   -0.13785E-05  3080   0.162E-02
   1 F= -.40539427E+03 E0= -.40539427E+03  d E =-.291664E-15
  in kB      -1.81491    -1.88681    -2.13996     0.04918     0.09037    19.13356
  largest force 71.3 meV/Å
point 14
DAV:   8    -0.405394709969E+03   -0.15950E-06   -0.10206E-05  2816   0.141E-02
   1 F= -.40539471E+03 E0= -.40539471E+03  d E =-.744381E-14
  in kB      -1.88558    -1.90426    -2.07218     0.09896     0.03671    19.04033
  largest force 29.5 meV/Å
point 15
DAV:   6    -0.405394705378E+03    0.13582E-05   -0.62686E-06  2576   0.179E-02
   1 F= -.40539471E+03 E0= -.40539471E+03  d E =-.373784E-14
  in kB      -1.98952    -1.91670    -2.18714     0.01189     0.03371    18.97514
  largest force 32.1 meV/Å
point 16
DAV:   7    -0.405394679653E+03    0.73495E-06   -0.29564E-06  1984   0.126E-02
   1 F= -.40539468E+03 E0= -.40539468E+03  d E =-.602108E-14
  in kB      -2.07833    -2.11150    -2.25880     0.03751     0.00257    18.85256
  largest force 21.6 meV/Å
point 17
DAV:   6    -0.405394798082E+03    0.69903E-06   -0.12789E-06  1800   0.102E-02
   1 F= -.40539480E+03 E0= -.40539480E+03  d E =-.135155E-13
  in kB      -1.95767    -2.07241    -2.05360     0.10275    -0.03732    18.84004
  largest force 10.5 meV/Å
```

The last point's cell, positions and forces are:

```
  volume of cell :      553.74
      direct lattice vectors                 reciprocal lattice vectors
     7.420202994 -0.005124522  0.003213657     0.134751360 -0.043811649 -0.033282942
     2.772452789  8.504383543  0.030066886     0.000085277  0.117591809 -0.009387981
     2.394973795  0.698930596  8.776407747    -0.000049634 -0.000386812  0.113986184

 POSITION                                       TOTAL-FORCE (eV/Angst)
 -----------------------------------------------------------------------------------
      8.45923      2.92523      4.78527         0.003678      0.005164     -0.008171
      6.54561      4.75006      6.26835        -0.002638     -0.000007     -0.000296
      4.08027      6.56268      0.11604        -0.000188      0.001030      0.002778
      3.76307      7.60430      0.25320         0.000283     -0.000270     -0.002249
      7.49646      5.22693      6.53843         0.002525     -0.000493      0.000399
      8.08048      2.35386      5.63779        -0.003712     -0.006777      0.007120
      6.95869      7.78714      5.93049         0.001761     -0.003020     -0.000490
      2.61455      2.85819      2.63978        -0.000696      0.000488     -0.000268
      7.30213      4.53599      3.17245        -0.000879     -0.000049     -0.000156
      6.79777      4.38327      0.74011        -0.000152      0.000377      0.000801
      6.07185      1.06929      4.26204         0.002187     -0.000314      0.000843
      8.74878      8.04472      2.38097        -0.000304      0.001080     -0.000518
      9.48509      3.22352      7.68430         0.001972     -0.000489     -0.000595
      3.54609      5.17504      7.13218         0.000677     -0.000084     -0.000105
      3.28932      0.54087      1.28204         0.000648      0.000723     -0.000149
      4.90054      4.64362      2.36240        -0.000410     -0.000510      0.000211
      6.06632      1.06642      7.08233         0.000919     -0.000129      0.000589
      6.41527      2.03871      2.01062        -0.001127     -0.001658      0.001581
      9.85304      7.57977      6.01616         0.000746     -0.000145     -0.000164
      2.97955      0.51801      4.22657        -0.001667      0.004121     -0.000840
      2.09026      4.85692      1.34113        -0.000077      0.000892      0.000239
     10.40874      7.48545      8.64592        -0.000265     -0.000253      0.000241
      7.80171      1.41975      8.70454         0.000343      0.000410      0.000315
      4.41716      3.04347      8.25607        -0.001416      0.001032     -0.000470
      8.16355      0.57153      2.90379        -0.001761      0.001248     -0.004834
      4.39315      2.98348      0.23920         0.000009      0.000226      0.000449
      4.85097      6.77600      5.06545        -0.000872     -0.002333     -0.000456
      4.75854      8.77822      6.57973         0.000743     -0.002304      0.005411
      9.89414      5.22534      4.32407         0.000174     -0.000413      0.001896
      6.46443      6.55843      1.99627        -0.000922      0.000189      0.000299
      2.39905      1.10572      2.69743        -0.001112     -0.000223      0.001840
      6.08301      2.38772      0.31520        -0.000946     -0.000326      0.001480
      9.06008      4.32751      3.16054        -0.000302      0.000454     -0.000422
      5.94655      2.14028      8.48804        -0.000218     -0.000048     -0.000259
     10.68192      6.10829      5.52589         0.000676     -0.000070     -0.001049
      7.45809      7.86476      1.21150        -0.001631     -0.000064     -0.000279
     10.53997      8.71847      7.33385         0.000378      0.000225     -0.000074
      8.32991      5.08676      0.03431         0.000636     -0.000129     -0.000195
      3.57575      3.86571      1.49474        -0.000086      0.000065      0.000109
      8.46405      8.61042      5.71001         0.001505      0.000504     -0.000500
      3.48062      3.38039      7.02926         0.002529     -0.000673     -0.000098
      6.65783      0.79974      2.87344        -0.001096      0.000940     -0.001623
      5.53662      8.08702      5.44829         0.000760      0.000283     -0.002465
      6.33850      5.05790      2.11001        -0.000671      0.001336      0.000125
 -----------------------------------------------------------------------------------
    total drift:                               -0.001252     -0.000939      0.000874
```

The levels, in eV, are:

```
on the mesh  k = 0.3333 0.5000 0.5000  highest filled 2.8073  lowest empty 6.4780
on the mesh  k = 0.0000 0.0000 0.0000  highest filled 2.7436  lowest empty 6.4632
```

The gap is 6.4632 − 2.8073 = 3.6559 eV.

Step 2:

```
point 1
DAV:  10    -0.404456581227E+03    0.19111E-05   -0.31453E-06  1920   0.193E-02
   1 F= -.40445658E+03 E0= -.40445658E+03  d E =-.410304E-28
  in kB       3.58270     0.89710    -5.02972     1.99253    -0.40549    82.84916
  largest force 2404.2 meV/Å
point 2
DAV:  12    -0.404860334655E+03    0.36938E-06   -0.35531E-06  2152   0.149E-02
   1 F= -.40486033E+03 E0= -.40486033E+03  d E =-.270893E-18
  in kB      -2.05428    -2.82473    -2.03159     0.07847     1.72761    37.48701
  largest force 975.0 meV/Å
point 3
DAV:  11    -0.404841986334E+03   -0.13201E-05   -0.47010E-06  2224   0.189E-02
   1 F= -.40484199E+03 E0= -.40484199E+03  d E =-.147953E-13
  in kB      -0.63586    -1.70836     1.03765     0.51384    -0.44347    35.58941
  largest force 1079.0 meV/Å
point 4
DAV:  12    -0.404873188761E+03    0.36360E-06   -0.17972E-06  1880   0.171E-02
   1 F= -.40487319E+03 E0= -.40487319E+03  d E =-.513865E-17
  in kB      -1.86220    -2.37141    -2.04761     0.61674    -0.34640    37.81453
  largest force 274.6 meV/Å
point 5
DAV:  10    -0.404874292424E+03   -0.87363E-06   -0.15434E-05  3328   0.204E-02
   1 F= -.40487429E+03 E0= -.40487429E+03  d E =-.234780E-24
  in kB      -2.52304    -2.85203    -3.65436    -0.30990     0.59676    38.30182
  largest force 704.5 meV/Å
point 6
DAV:   9    -0.404877580041E+03    0.57288E-06   -0.34877E-06  1920   0.171E-02
   1 F= -.40487758E+03 E0= -.40487758E+03  d E =-.356410E-17
  in kB      -1.84564    -2.24037    -1.87446     0.21868     0.02951    36.66885
  largest force 87.3 meV/Å
point 7
DAV:   9    -0.404877834269E+03    0.46241E-06   -0.23867E-06  1864   0.121E-02
   1 F= -.40487783E+03 E0= -.40487783E+03  d E =-.161509E-18
  in kB      -1.89444    -2.30822    -2.00519     0.17934    -0.06428    36.82464
  largest force 74.4 meV/Å
point 8
DAV:   7    -0.404878126580E+03    0.87335E-06   -0.27340E-06  1936   0.116E-02
   1 F= -.40487813E+03 E0= -.40487813E+03  d E =-.532489E-19
  in kB      -2.00789    -2.10422    -2.13273     0.14290     0.00045    36.87807
  largest force 33.4 meV/Å
point 9
DAV:   9    -0.404876914854E+03    0.17268E-05   -0.51453E-06  2192   0.235E-02
   1 F= -.40487691E+03 E0= -.40487691E+03  d E =-.390149E-18
  in kB      -2.33077    -2.05594    -2.41104     0.10551     0.05634    36.75300
  largest force 37.6 meV/Å
point 10
DAV:   9    -0.404878061956E+03    0.11892E-05   -0.24578E-06  1856   0.183E-02
   1 F= -.40487806E+03 E0= -.40487806E+03  d E =-.103905E-18
  in kB      -1.97977    -2.02154    -2.06718     0.14889     0.01733    36.77725
  largest force 8.0 meV/Å
```

The last point's cell, positions and forces are:

```
  volume of cell :      553.76
      direct lattice vectors                 reciprocal lattice vectors
     7.396754853 -0.000203051  0.003185745     0.135204386 -0.043654712 -0.025915248
     2.767751332  8.533412098  0.065153656     0.000007469  0.117259338 -0.009867804
     1.921317205  0.738703800  8.779488107    -0.000049116 -0.000854355  0.113984491

 POSITION                                       TOTAL-FORCE (eV/Angst)
 -----------------------------------------------------------------------------------
      8.25889      2.92575      4.76437        -0.003020     -0.003105      0.005892
      6.09580      4.73354      6.19082         0.002706      0.003352      0.005775
      4.00100      6.57277      0.15976         0.000584      0.001583     -0.002081
      3.70745      7.60986      0.36621         0.000592     -0.001942      0.002188
      7.05210      5.20890      6.44423        -0.003043     -0.002388     -0.004521
      7.73259      2.42532      5.58328         0.002517      0.003628     -0.004977
      6.62096      7.84526      6.09641        -0.000357      0.001584      0.004392
      2.54471      2.85615      2.65359         0.000176      0.000021      0.001020
      7.18604      4.54185      3.16075        -0.000012      0.004521     -0.001394
      6.70741      4.41979      0.72727        -0.000676     -0.000210     -0.000130
      5.84311      1.07253      4.23949         0.001420      0.000931     -0.001980
      8.67048      8.06816      2.41645        -0.000283     -0.004168     -0.003878
      8.98096      3.31226      7.71018         0.001695     -0.001070     -0.000173
      3.12390      5.23253      7.17953        -0.000856     -0.000746      0.000720
      3.24361      0.55008      1.29796         0.000143     -0.000020     -0.000432
      4.79793      4.67767      2.34488        -0.000047      0.000793     -0.000848
      5.67112      1.14814      7.04042         0.002238      0.001289     -0.000346
      6.30628      2.06420      2.02987        -0.004416      0.002390      0.001033
      9.48488      7.64952      6.05659         0.000834     -0.000778      0.000694
      2.80181      0.55614      4.29765        -0.001273     -0.004030     -0.006735
      2.01371      4.84573      1.35721        -0.001019      0.000304     -0.000483
      9.90695      7.56916      8.67841         0.000475     -0.000613     -0.000034
      7.31952      1.47161      8.73055         0.000060      0.000249      0.000957
      3.91706      3.02982      8.27263        -0.002123      0.001725     -0.000719
      8.03388      0.61789      2.96104         0.001396      0.001281     -0.003874
      4.34003      2.99327      0.23184        -0.000077      0.000053      0.000829
      4.53086      6.88120      5.14182         0.001475     -0.003475      0.003468
      4.39109      8.88985      6.63299        -0.000588      0.001757      0.000350
      9.68725      5.26194      4.34167         0.000812      0.000463     -0.002639
      6.37968      6.58366      1.99641        -0.001175      0.000370     -0.002859
      2.30896      1.10654      2.71084         0.000064     -0.000132      0.001169
      6.03575      2.42221      0.32563        -0.000642     -0.000483      0.001230
      8.94340      4.32049      3.16045         0.000206      0.000916      0.000755
      5.46660      2.16998      8.48165         0.000447      0.000409     -0.000276
     10.34478      6.19146      5.57692         0.000336      0.000330      0.000495
      7.39540      7.88874      1.23971        -0.000843      0.000914      0.000810
     10.12654      8.81401      7.38002         0.000268      0.000344     -0.000307
      8.25563      5.12133      0.04712         0.000736     -0.000851      0.000531
      3.49562      3.85144      1.48998        -0.000032     -0.000005      0.000536
      8.10306      8.68290      5.71946         0.000546     -0.000531      0.000016
      3.00361      3.43034      7.05362         0.000931     -0.002263      0.001604
      6.52503      0.81739      2.88956        -0.000498      0.000724      0.003813
      5.22650      8.17527      5.55223        -0.000269     -0.001658     -0.000437
      6.23826      5.08317      2.10005         0.000593     -0.001462      0.000844
 -----------------------------------------------------------------------------------
    total drift:                               -0.001591     -0.000103     -0.000619
```

The levels, in eV, are:

```
on the mesh  k = 0.3333 0.5000 0.5000  highest filled 2.8302  lowest empty 6.6137
on the mesh  k = 0.0000 0.0000 0.0000  highest filled 2.7667  lowest empty 6.6009
```

The gap is 6.6009 − 2.8302 = 3.7707 eV.

Step 3:

```
point 1
DAV:  10    -0.403596600597E+03    0.16570E-05   -0.30621E-06  1888   0.193E-02
   1 F= -.40359660E+03 E0= -.40359660E+03  d E =-.231896E-11
  in kB      -0.86177     0.57831    -6.41368     0.53691    -0.56125   102.02129
  largest force 3082.2 meV/Å
point 2
DAV:  12    -0.404047825741E+03    0.17006E-07   -0.13559E-06  1864   0.134E-02
   1 F= -.40404783E+03 E0= -.40404783E+03  d E =-.484705E-17
  in kB      -3.61232    -2.66582    -1.54078     0.75638     1.35914    53.09765
  largest force 434.7 meV/Å
point 3
DAV:  11    -0.404071897109E+03   -0.80699E-06   -0.64560E-06  2120   0.180E-02
   1 F= -.40407190E+03 E0= -.40407190E+03  d E =-.710682E-26
  in kB      -4.73520    -3.32583    -4.57286    -0.13822     0.74656    50.07565
  largest force 261.4 meV/Å
point 4
DAV:  11    -0.404081749233E+03    0.19095E-06   -0.88164E-06  2368   0.237E-02
   1 F= -.40408175E+03 E0= -.40408175E+03  d E =-.646573E-12
  in kB      -5.76699    -5.37531    -5.24696    -0.25984     0.07550    46.65143
  largest force 283.0 meV/Å
point 5
DAV:  11    -0.404114203318E+03   -0.11395E-05   -0.64114E-06  2208   0.149E-02
   1 F= -.40411420E+03 E0= -.40411420E+03  d E =-.708666E-16
  in kB      -4.44794    -4.66096    -4.01355     0.68799    -1.57781    41.09564
  largest force 465.1 meV/Å
point 6
DAV:  11    -0.404112238212E+03   -0.35728E-06   -0.46058E-06  2136   0.154E-02
   1 F= -.40411224E+03 E0= -.40411224E+03  d E =-.102782E-18
  in kB      -5.10548    -1.39401    -4.24430    -0.42091    -0.23958    35.82202
  largest force 553.2 meV/Å
point 7
DAV:  13    -0.404126695789E+03    0.33019E-06   -0.23919E-06  1792   0.126E-02
   1 F= -.40412670E+03 E0= -.40412670E+03  d E =-.780281E-21
  in kB       0.52076     0.65302     1.19646     0.28945    -0.15606    39.27178
  largest force 465.0 meV/Å
point 8
DAV:  11    -0.404137774581E+03    0.10315E-06   -0.15786E-06  1768   0.100E-02
   1 F= -.40413777E+03 E0= -.40413777E+03  d E =-.395540E-20
  in kB      -2.77374    -5.24214    -2.40189     1.18267    -0.12516    37.90690
  largest force 980.2 meV/Å
point 9
DAV:  10    -0.404136714545E+03   -0.17884E-06   -0.12411E-05  3144   0.177E-02
   1 F= -.40413671E+03 E0= -.40413671E+03  d E =-.553103E-16
  in kB      -4.04054    -0.94270    -3.56347     0.15190     0.62388    37.19125
  largest force 693.7 meV/Å
point 10
DAV:  10    -0.404141314107E+03   -0.42634E-06   -0.10682E-05  2528   0.150E-02
   1 F= -.40414131E+03 E0= -.40414131E+03  d E =-.119307E-19
  in kB      -2.10560    -0.69135    -1.95825     0.14504    -0.26857    38.71088
  largest force 167.8 meV/Å
point 11
DAV:   9    -0.404139725694E+03    0.18942E-05   -0.11041E-05  3192   0.277E-02
   1 F= -.40413973E+03 E0= -.40413973E+03  d E =-.348140E-17
  in kB      -1.04576    -3.04747    -0.94349    -0.03052    -0.15641    37.45989
  largest force 301.2 meV/Å
point 12
DAV:   9    -0.404144699134E+03    0.17824E-05   -0.73845E-06  2528   0.247E-02
   1 F= -.40414470E+03 E0= -.40414470E+03  d E =-.779599E-17
  in kB      -2.22991    -1.95413    -2.18883     0.27427     0.11184    37.84360
  largest force 72.5 meV/Å
point 13
DAV:   8    -0.404145197704E+03    0.84219E-08   -0.16888E-05  3256   0.186E-02
   1 F= -.40414520E+03 E0= -.40414520E+03  d E =-.560534E-17
  in kB      -2.19014    -2.79977    -2.07281     0.10468    -0.13040    37.39893
  largest force 177.4 meV/Å
point 14
DAV:   7    -0.404145703904E+03    0.18045E-05   -0.92886E-06  2728   0.177E-02
   1 F= -.40414570E+03 E0= -.40414570E+03  d E =-.300217E-17
  in kB      -2.57018    -2.32892    -2.30504     0.23264     0.11604    37.50793
  largest force 113.7 meV/Å
point 15
DAV:   7    -0.404146020521E+03    0.53003E-06   -0.36638E-06  1896   0.132E-02
   1 F= -.40414602E+03 E0= -.40414602E+03  d E =-.342505E-16
  in kB      -2.05815    -2.25578    -2.07874     0.34629     0.09615    37.45136
  largest force 110.2 meV/Å
point 16
DAV:   6    -0.404146537761E+03    0.18130E-05   -0.90594E-06  2744   0.218E-02
   1 F= -.40414654E+03 E0= -.40414654E+03  d E =-.104874E-16
  in kB      -1.97451    -2.10095    -1.94452     0.27539     0.04097    37.73756
  largest force 96.4 meV/Å
point 17
DAV:   6    -0.404147099700E+03    0.41626E-06   -0.50725E-06  2416   0.153E-02
   1 F= -.40414710E+03 E0= -.40414710E+03  d E =-.130591E-17
  in kB      -2.13982    -2.13937    -1.81401    -0.06273    -0.02471    37.85245
  largest force 206.4 meV/Å
point 18
DAV:   6    -0.404147700871E+03    0.20307E-05   -0.13100E-05  3464   0.249E-02
   1 F= -.40414770E+03 E0= -.40414770E+03  d E =-.251370E-17
  in kB      -2.46081    -2.25528    -2.18053    -0.11313     0.01941    37.77668
  largest force 178.0 meV/Å
```

The last point's cell, positions and forces are:

```
  volume of cell :      539.89
      direct lattice vectors                 reciprocal lattice vectors
     7.263343518  0.039503110  0.003132452     0.137923680 -0.043773042 -0.018483380
     2.760197622  8.627408385  0.164943243    -0.000627750  0.116328949 -0.011425978
     1.430871160  0.857083730  8.647436494    -0.000037988 -0.002203029  0.115865845

 POSITION                                       TOTAL-FORCE (eV/Angst)
 -----------------------------------------------------------------------------------
      7.93797      3.00434      4.74154        -0.079024     -0.065199      0.093709
      5.50428      4.74401      6.03291         0.154064      0.082026      0.028860
      3.77088      6.80333      0.39642         0.002409      0.009267      0.008808
      3.62258      7.86176      0.64424        -0.004745     -0.011228     -0.003658
      6.48132      5.24099      6.10514        -0.158122     -0.076034     -0.029891
      7.27335      2.53160      5.47342         0.083074      0.063935     -0.100004
      6.20758      7.89844      6.44499        -0.005843     -0.003800     -0.002975
      2.49520      2.87951      2.72843        -0.000805     -0.000339      0.001657
      6.94547      4.55663      3.14239         0.008413     -0.006756      0.007460
      6.50073      4.58055      0.69925        -0.000865      0.001744     -0.001376
      5.50758      1.20600      4.05694        -0.003628     -0.007995      0.017356
      8.64356      8.19768      2.44736        -0.000057      0.001314     -0.004620
      8.33623      3.58821      7.53993         0.001377      0.001477     -0.001522
      9.92797      5.47572      7.10888         0.000195     -0.000074     -0.003317
      3.20246      0.58950      1.35209        -0.001808     -0.000399     -0.000693
      4.60753      4.82607      2.32462        -0.000855      0.002882      0.000495
      5.07804      1.33661      6.83177         0.002191      0.006080     -0.000827
      6.39968      2.08144      1.92547        -0.001094      0.016421     -0.008427
      8.91447      7.91522      5.93718         0.001433     -0.004144     -0.000873
      2.88112      0.53321      4.43263         0.008356     -0.005248      0.015654
      1.89883      4.83758      1.38562         0.001463     -0.003511      0.001720
      9.28316      7.82584      8.58739        -0.001302      0.002623     -0.003245
      6.71896      1.62732      8.54789        -0.002069     -0.004311     -0.002093
      3.35518      3.17231      8.19156         0.000336     -0.003177     -0.003950
      0.64270      0.63629      3.19086         0.031606     -0.011705      0.016445
      4.24548      3.01397      0.26461        -0.007699     -0.002821     -0.001131
      4.17854      7.08341      5.16965        -0.001125      0.003502      0.000252
      3.96971      9.09276      6.63955         0.009336     -0.005110     -0.009691
      9.34446      5.42690      4.29523         0.004044      0.016131      0.014199
      6.28449      6.69258      2.07267         0.000364      0.007157     -0.000115
      2.30385      1.12765      2.80525        -0.001689      0.002288     -0.011034
      5.93110      2.45228      0.28772        -0.000675      0.006920     -0.005216
      8.69881      4.36692      3.16883        -0.009570     -0.007619     -0.003034
      4.89766      2.30079      8.34190         0.000419      0.000079      0.000501
      9.81626      6.46013      5.52086        -0.002397     -0.004171     -0.010971
      7.31604      7.99494      1.32273         0.000132     -0.000498     -0.002943
      9.49793      9.07093      7.27959        -0.000078     -0.001415      0.004772
      9.49213      6.10622      8.71665        -0.001741      0.000856     -0.000065
      3.38345      3.87112      1.50480        -0.001663     -0.002317     -0.001306
      7.46328      8.94399      5.59603         0.001712      0.008259     -0.004664
      2.52039      3.64310      6.94285         0.004994      0.001110      0.001712
      6.41780      0.87463      2.87059        -0.028506     -0.007692      0.002635
      4.91082      8.27747      5.74718         0.002422      0.005510      0.008054
      6.05820      5.19341      2.09123        -0.002981     -0.004018     -0.006651
 -----------------------------------------------------------------------------------
    total drift:                               -0.001914      0.001038     -0.001177
```

The levels, in eV, are:

```
on the mesh  k = 0.3333 0.5000 0.5000  highest filled 3.1272  lowest empty 6.8442
on the mesh  k = 0.0000 0.5000 0.0000  highest filled 3.0845  lowest empty 6.8334
```

The gap is 6.8334 − 3.1272 = 3.7062 eV.

The table follows the longest of each kind of bond that the unstrained crystal has, which are the contacts within 1.2 times an atom's nearest distance and under 1 Å longer than the sum of the covalent radii, or else under 1.1 times that sum, counting only a cation's distances to anions. Together, the steps are:

| strain (%) | stress (GPa) | energy (meV/atom) | volume (Å³/atom) | space group | gap on the mesh (eV) | longest Al–O (Å) |
| --- | --- | --- | --- | --- | --- | --- |
| 0.00 | 0.000 | 0.00 | 12.522 | P1 | 3.554 | 2.004 |
| 5.34 | 1.884 | 3.98 | 12.585 | P1 | 3.656 | 2.002 |
| 10.64 | 3.678 | 15.72 | 12.585 | P1 | 3.771 | 1.997 |
| 15.70 | 3.778 | 32.32 | 12.270 | P1 | 3.706 | 2.021 |

At step 3 the atoms were still moving when the relaxation stopped, with a force of 178 meV/Å, so that row is no relaxed state. In the relaxed steps the other five stresses stay within 0.008 GPa of the unstrained cell's. The first step's rise in stress over its strain is 35.3 GPa, where the elastic tensor, calculated separately, gives 36.1 for a very small one. The work of a step is the mean of stress times volume at its two ends, times its logarithmic strain, summed over the components. Up to step 2 that comes to 15.6 meV per atom, against a rise in energy of 15.7.

The stress was at its highest in the last relaxed step, and the next step did not settle, so that stress, 3.68 GPa at a strain of 10.6%, is only a lower bound on this path's strength.

### All the loads

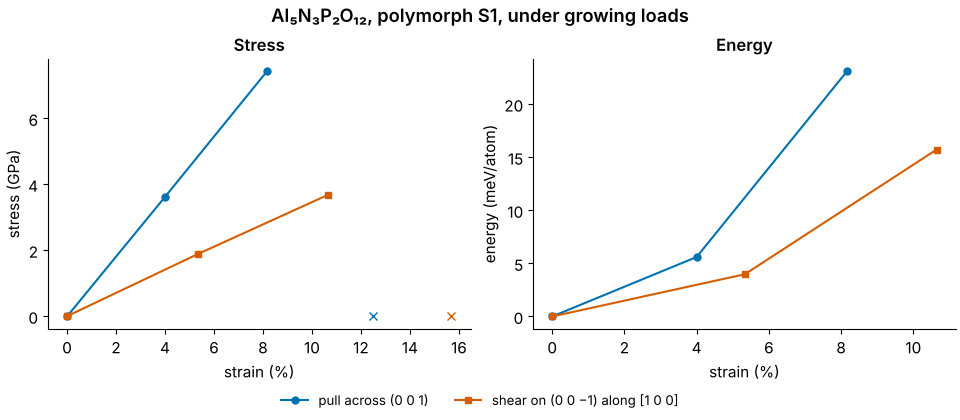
The stress (left) and the energy (right) of polymorph S1 along each load, with the other strains and the atoms relaxed at every step. A curve that ends without a peak gives only a lower bound on its strength. A cross at zero stress marks the strain of a further step, which isn't drawn since its atoms didn't settle.

In the pull across (0 0 1), the atoms were still moving when the last step stopped, with a force of 638 meV/Å. By then one Al–O contact had come from 2.92 Å at rest to a bond's 1.86, so the structure may have been changing into another. In the shear on (0 0 −1) along [1 0 0], the atoms were still moving when the last step stopped, with a force of 178 meV/Å. These strengths are for a perfect crystal at 0 K, with its symmetry kept, and along these loads alone. The weakest direction may be another, and vibrations and flaws would lower them all. Their ranges come from the steps' size alone, and leave out the k-mesh and the functional's error.

## Vibrations at the zone centre, in DFT: polymorph S1 of Al5N3P2O12

### The relaxed cell

Frequencies are curvatures of the energy at its minimum, and a low one moves a lot with a small error in the structure. So the cell and the atoms were relaxed again with the settings that give the forces: r²SCAN+rVV10 in our DFT code, with projector-augmented waves up to 500 eV and a mesh of 4×3×3 k-points through Γ. All the runs here are without spin polarisation or spin–orbit coupling. Our DFT code's steps follow, between which the energy can also shift slightly as the basis follows the cell. The aim was forces under 0.004 eV/Å and stresses under 0.01 GPa.

| Step | Energy above the lowest (meV/atom) | Largest force component (eV/Å) | Pressure (GPa) |
| --- | --- | --- | --- |
| 1 | 0.117 | 0.5195 | 0.046 |
| 2 | 0.039 | 0.2700 | -0.143 |
| 3 | 0.032 | 0.0798 | -0.038 |
| 4 | 0.016 | 0.0433 | 0.032 |
| 5 | 0.002 | 0.0108 | 0.001 |
| 6 | 0.000 | 0.0056 | 0.002 |
| 7 | 0.000 | 0.0028 | 0.000 |

The volume went from 12.535 to 12.541 Å³ per atom. The total energy at rest is -555.1763 eV per atom, which compares only with runs of the same build and settings. The space group is P1 and the point group 1. The gap on this mesh is 3.56 eV. The primitive cell that it returned, averaged over that symmetry, has these vectors, as rows in Å. They fix the Cartesian axes x, y and z of every tensor below:

```
 7.4217   0.0003   0.0031
 2.7792   8.4861  -0.0008
 2.8632   0.6673   8.7626
```

| Atom | Fractional coordinates in the primitive cell |
| --- | --- |
| N1 | 0.83726 0.30308 0.55005 |
| N2 | 0.47131 0.50784 0.72421 |
| N3 | 0.26186 0.77552 0.01170 |
| N4 | 0.16889 0.89763 0.01854 |
| N5 | 0.56819 0.56018 0.75498 |
| N6 | 0.80293 0.21821 0.64632 |
| O1 | 0.40853 0.85835 0.65699 |
| O2 | 0.12750 0.31401 0.30114 |
| O3 | 0.66721 0.50615 0.36341 |
| O4 | 0.70296 0.50731 0.08546 |
| O5 | 0.62435 0.08899 0.48719 |
| O6 | 0.73816 0.92614 0.26761 |
| O7 | 0.89252 0.30344 0.87086 |
| O8 | 0.01929 0.54154 0.80716 |
| O9 | 0.37301 0.05226 0.14492 |
| O10 | 0.37145 0.52326 0.27143 |
| O11 | 0.53422 0.05522 0.81061 |
| O12 | 0.70840 0.22014 0.22575 |
| O13 | 0.79944 0.83533 0.68018 |
| O14 | 0.23619 0.02014 0.47552 |
| O15 | 0.02231 0.56232 0.15173 |
| O16 | 0.78906 0.79781 0.98143 |
| O17 | 0.70052 0.08499 0.98805 |
| O18 | 0.19011 0.28888 0.93923 |
| O19 | 0.97581 0.03702 0.32532 |
| O20 | 0.45617 0.34877 0.02801 |
| O21 | 0.19856 0.74356 0.56716 |
| O22 | 0.04439 0.96243 0.74544 |
| O23 | 0.95300 0.57560 0.49124 |
| O24 | 0.51089 0.75350 0.22819 |
| Al1 | 0.17709 0.10645 0.30799 |
| Al2 | 0.70829 0.27508 0.03363 |
| Al3 | 0.91283 0.48494 0.36146 |
| Al4 | 0.42494 0.17427 0.96773 |
| Al5 | 0.99184 0.66420 0.62295 |
| Al6 | 0.61709 0.91474 0.13532 |
| Al7 | 0.79567 0.95366 0.83035 |
| Al8 | 0.90548 0.59706 0.00183 |
| Al9 | 0.25920 0.44397 0.17130 |
| Al10 | 0.57637 0.95862 0.64905 |
| P1 | 0.10065 0.33242 0.79751 |
| P2 | 0.76190 0.06752 0.32539 |
| P3 | 0.21786 0.89534 0.60993 |
| P4 | 0.55685 0.57547 0.24176 |

### Displaced cells and force constants

Each atom that symmetry doesn't relate to an earlier one was moved by 0.015 Å, in as many directions as its site's symmetry needs, and in both senses unless symmetry turns one into the other. That takes 264 cells, where there would be 264 without symmetry. Our DFT code returned these energies in eV (at zero smearing) and forces along x, y and z in eV/Å, with the shifts in Å:

```
at rest; energy -24427.755272
N1 0.00010 -0.00005 -0.00049
N2 -0.00090 -0.00023 0.00004
N3 0.00014 -0.00051 0.00077
N4 0.00042 0.00053 -0.00022
N5 0.00024 0.00044 -0.00052
N6 -0.00019 0.00030 -0.00116
O1 0.00081 0.00053 0.00090
O2 -0.00035 -0.00083 0.00084
O3 0.00014 -0.00031 -0.00031
O4 -0.00036 -0.00011 0.00090
O5 0.00037 0.00026 0.00026
O6 -0.00018 0.00011 -0.00089
O7 0.00071 0.00079 -0.00015
O8 -0.00006 -0.00276 0.00039
O9 -0.00046 0.00041 0.00016
O10 -0.00025 -0.00043 -0.00019
O11 -0.00001 0.00057 0.00017
O12 -0.00027 0.00060 -0.00068
O13 0.00037 0.00101 -0.00001
O14 0.00012 -0.00023 -0.00130
O15 0.00032 -0.00042 -0.00029
O16 -0.00010 0.00046 -0.00001
O17 0.00053 -0.00036 0.00024
O18 0.00063 -0.00061 -0.00056
O19 0.00094 0.00052 0.00024
O20 -0.00090 -0.00046 0.00038
O21 -0.00054 -0.00029 -0.00053
O22 -0.00014 0.00003 -0.00007
O23 0.00016 0.00015 0.00066
O24 0.00008 0.00018 -0.00039
Al1 -0.00079 -0.00006 0.00077
Al2 0.00088 -0.00054 -0.00019
Al3 -0.00029 0.00008 -0.00024
Al4 -0.00045 0.00125 -0.00033
Al5 0.00076 0.00071 -0.00101
Al6 0.00029 -0.00098 -0.00036
Al7 0.00006 -0.00136 0.00022
Al8 -0.00042 0.00039 0.00009
Al9 0.00062 0.00159 -0.00051
Al10 -0.00072 -0.00017 -0.00053
P1 -0.00089 0.00207 0.00192
P2 -0.00036 -0.00046 0.00103
P3 -0.00008 -0.00110 0.00073
P4 0.00002 -0.00071 0.00021

N1 moved by 0.01500 0.00000 0.00001; energy -24427.754191
N1 -0.14689 -0.26832 0.35251
N2 0.00017 -0.00258 -0.00147
N3 0.00016 -0.00050 0.00082
N4 0.00041 0.00052 -0.00023
N5 0.00034 -0.00054 -0.00112
N6 0.11227 0.27229 -0.35047
O1 -0.00084 0.00064 0.00117
O2 0.00884 -0.00178 -0.01642
O3 0.01089 -0.01116 0.01297
O4 -0.00006 0.00036 0.00182
O5 0.00223 0.00189 0.00129
O6 -0.00062 -0.00009 -0.00098
O7 0.00079 0.00000 0.00138
O8 -0.00010 -0.00316 0.00036
O9 0.00002 -0.00052 0.00019
O10 0.00115 0.00020 0.00008
O11 -0.00127 -0.00120 0.00221
O12 -0.00044 0.00065 -0.00132
O13 0.00116 0.00082 0.00039
O14 0.00097 -0.00162 -0.00029
O15 -0.00031 0.00011 -0.00050
O16 0.00014 0.00032 0.00000
O17 0.00141 -0.00049 -0.00041
O18 -0.00001 -0.00040 -0.00154
O19 0.00082 0.00021 -0.00014
O20 -0.00021 -0.00042 0.00004
O21 0.00001 0.00079 0.00033
O22 -0.00291 0.00483 0.00072
O23 0.00606 0.01179 0.00036
O24 0.00076 -0.00172 0.00083
Al1 -0.00115 0.00122 -0.00077
Al2 0.00022 -0.00044 0.00026
Al3 0.00878 -0.00104 0.00004
Al4 -0.00043 0.00108 -0.00158
Al5 -0.00038 0.00088 -0.00235
Al6 0.00033 -0.00015 -0.00062
Al7 -0.00407 -0.00286 0.00154
Al8 0.00010 0.00029 0.00010
Al9 -0.00025 -0.00044 -0.00016
Al10 0.00098 0.00181 0.00038
P1 0.00020 0.00281 0.00389
P2 0.00155 0.00110 0.00218
P3 0.00249 -0.00306 -0.00381
P4 -0.00329 -0.00213 -0.00171

N1 moved by -0.01500 0.00000 -0.00001; energy -24427.754263
N1 0.13212 0.25731 -0.33953
N2 -0.00198 0.00218 0.00161
N3 0.00013 -0.00053 0.00071
N4 0.00043 0.00054 -0.00020
N5 0.00013 0.00144 0.00009
N6 -0.09754 -0.26165 0.33535
O1 0.00245 0.00041 0.00065
O2 -0.00957 0.00013 0.01784
O3 -0.01070 0.01088 -0.01397
O4 -0.00067 -0.00059 -0.00005
O5 -0.00162 -0.00147 -0.00080
O6 0.00023 0.00030 -0.00082
O7 0.00077 0.00161 -0.00157
O8 -0.00001 -0.00238 0.00039
O9 -0.00094 0.00136 0.00012
O10 -0.00171 -0.00108 -0.00044
O11 0.00134 0.00238 -0.00192
O12 -0.00011 0.00054 -0.00006
O13 -0.00043 0.00117 -0.00041
O14 -0.00066 0.00109 -0.00232
O15 0.00098 -0.00097 -0.00004
O16 -0.00034 0.00061 -0.00004
O17 -0.00037 -0.00024 0.00088
O18 0.00129 -0.00084 0.00039
O19 0.00104 0.00079 0.00058
O20 -0.00162 -0.00049 0.00073
O21 -0.00112 -0.00141 -0.00138
O22 0.00263 -0.00481 -0.00082
O23 -0.00583 -0.01141 0.00089
O24 -0.00062 0.00213 -0.00165
Al1 -0.00054 -0.00139 0.00242
Al2 0.00157 -0.00061 -0.00068
Al3 -0.00937 0.00168 -0.00111
Al4 -0.00044 0.00145 0.00093
Al5 0.00196 0.00061 0.00044
Al6 0.00025 -0.00184 -0.00009
Al7 0.00425 0.00010 -0.00108
Al8 -0.00097 0.00048 0.00009
Al9 0.00153 0.00366 -0.00094
Al10 -0.00244 -0.00216 -0.00151
P1 -0.00213 0.00135 0.00003
P2 -0.00216 -0.00198 -0.00009
P3 -0.00266 0.00093 0.00522
P4 0.00348 0.00072 0.00216

N1 moved by 0.00467 0.01426 0.00000; energy -24427.748199
N1 -0.28956 -0.89274 1.06449
N2 -0.00248 0.00327 0.00218
N3 0.00016 -0.00055 0.00084
N4 0.00040 0.00057 -0.00028
N5 -0.00170 0.00266 0.00133
N6 0.28545 0.85703 -1.06838
O1 0.00080 0.00059 0.00180
O2 -0.00218 -0.00453 0.00181
O3 -0.00617 0.00415 -0.00741
O4 -0.00020 -0.00039 0.00023
O5 0.00082 0.00066 0.00124
O6 -0.00106 -0.00023 -0.00172
O7 -0.00147 -0.00097 0.00153
O8 -0.00030 -0.00328 0.00104
O9 0.00000 0.00072 -0.00064
O10 -0.00099 -0.00075 -0.00056
O11 0.00201 0.00247 0.00074
O12 -0.00093 0.00109 -0.00214
O13 0.00026 0.00111 0.00128
O14 0.00106 -0.00145 -0.00093
O15 0.00069 -0.00106 -0.00045
O16 -0.00008 0.00095 -0.00005
O17 0.00083 0.00034 -0.00162
O18 0.00048 -0.00066 -0.00007
O19 0.00065 0.00090 -0.00091
O20 -0.00122 -0.00081 0.00055
O21 -0.00015 0.00009 0.00043
O22 -0.00174 0.00262 0.00210
O23 0.01420 0.01833 0.00010
O24 0.00017 0.00021 -0.00056
Al1 -0.00346 -0.00175 0.00507
Al2 0.00123 0.00014 0.00157
Al3 0.00031 0.00791 0.00307
Al4 -0.00135 0.00178 0.00016
Al5 0.00071 0.00149 -0.00278
Al6 0.00031 -0.00161 0.00088
Al7 -0.00040 -0.00564 -0.00031
Al8 -0.00047 0.00047 0.00005
Al9 0.00156 0.00352 -0.00107
Al10 0.00050 0.00052 -0.00307
P1 0.00076 0.00232 0.00017
P2 0.00362 0.00107 0.00448
P3 0.00028 0.00013 -0.00408
P4 -0.00132 -0.00069 -0.00013

N1 moved by -0.00467 -0.01426 0.00000; energy -24427.748069
N1 0.29798 0.91743 -1.14647
N2 0.00063 -0.00369 -0.00206
N3 0.00013 -0.00048 0.00070
N4 0.00043 0.00049 -0.00016
N5 0.00212 -0.00172 -0.00230
N6 -0.29450 -0.88258 1.14767
O1 0.00082 0.00046 0.00003
O2 0.00148 0.00304 -0.00001
O3 0.00653 -0.00471 0.00682
O4 -0.00051 0.00020 0.00161
O5 -0.00015 -0.00020 -0.00066
O6 0.00066 0.00042 -0.00005
O7 0.00311 0.00261 -0.00172
O8 0.00017 -0.00218 -0.00030
O9 -0.00092 0.00009 0.00096
O10 0.00047 -0.00009 0.00021
O11 -0.00198 -0.00137 -0.00048
O12 0.00036 0.00008 0.00075
O13 0.00049 0.00087 -0.00133
O14 -0.00078 0.00090 -0.00162
O15 -0.00003 0.00023 -0.00008
O16 -0.00013 -0.00004 0.00002
O17 0.00019 -0.00112 0.00215
O18 0.00082 -0.00057 -0.00104
O19 0.00115 -0.00004 0.00131
O20 -0.00062 -0.00007 0.00025
O21 -0.00098 -0.00072 -0.00148
O22 0.00140 -0.00253 -0.00223
O23 -0.01348 -0.01754 0.00120
O24 0.00000 0.00012 -0.00020
Al1 0.00167 0.00176 -0.00331
Al2 0.00053 -0.00125 -0.00206
Al3 -0.00086 -0.00730 -0.00469
Al4 0.00053 0.00079 -0.00087
Al5 0.00100 0.00005 0.00098
Al6 0.00031 -0.00030 -0.00163
Al7 0.00055 0.00301 0.00088
Al8 -0.00038 0.00028 0.00012
Al9 -0.00028 -0.00035 -0.00002
Al10 -0.00201 -0.00083 0.00198
P1 -0.00270 0.00175 0.00369
P2 -0.00413 -0.00186 -0.00248
P3 -0.00037 -0.00226 0.00541
P4 0.00129 -0.00078 0.00046

N1 moved by 0.00465 0.00108 0.01422; energy -24427.748126
N1 0.28305 0.88262 -1.16861
N2 -0.00180 0.00087 0.00027
N3 0.00009 -0.00041 0.00071
N4 0.00045 0.00039 -0.00017
N5 -0.00055 0.00197 0.00034
N6 -0.29390 -0.88708 1.12135
O1 0.00137 0.00043 -0.00023
O2 -0.01487 -0.00087 0.01542
O3 0.01242 -0.01453 0.01219
O4 -0.00050 0.00025 0.00178
O5 0.00367 0.00412 0.00052
O6 -0.00009 0.00070 -0.00046
O7 0.00330 0.00196 0.00302
O8 0.00043 -0.00369 0.00067
O9 -0.00075 0.00107 0.00142
O10 0.00061 -0.00072 -0.00014
O11 -0.00370 -0.00056 0.00356
O12 -0.00033 0.00060 -0.00056
O13 0.00030 0.00099 0.00030
O14 -0.00081 0.00272 -0.00257
O15 0.00021 -0.00126 -0.00022
O16 -0.00012 -0.00010 0.00094
O17 0.00080 0.00041 0.00139
O18 0.00125 -0.00042 -0.00121
O19 0.00215 0.00274 0.00245
O20 -0.00127 -0.00001 0.00086
O21 0.00074 0.00005 -0.00103
O22 0.00319 -0.00334 -0.00108
O23 0.00510 0.00740 -0.00070
O24 0.00040 -0.00159 0.00088
Al1 -0.00072 -0.00185 -0.00038
Al2 0.00234 -0.00138 -0.00041
Al3 0.00517 0.00553 0.01114
Al4 -0.00089 -0.00180 -0.00260
Al5 -0.00194 0.00037 -0.00599
Al6 0.00077 -0.00073 -0.00152
Al7 -0.00070 0.00250 -0.00443
Al8 -0.00029 0.00086 -0.00060
Al9 0.00043 0.00376 -0.00084
Al10 0.00082 -0.00044 0.00286
P1 -0.00150 0.00321 0.00633
P2 -0.00088 -0.00054 0.00008
P3 -0.00238 -0.00274 0.00718
P4 -0.00107 -0.00149 -0.00190

N1 moved by -0.00465 -0.00108 -0.01422; energy -24427.748267
N1 -0.25082 -0.81891 1.12532
N2 0.00001 -0.00133 -0.00017
N3 0.00019 -0.00062 0.00083
N4 0.00038 0.00067 -0.00027
N5 0.00098 -0.00107 -0.00137
N6 0.26131 0.82271 -1.08018
O1 0.00022 0.00062 0.00207
O2 0.01442 -0.00084 -0.01386
O3 -0.01233 0.01427 -0.01292
O4 -0.00021 -0.00048 0.00004
O5 -0.00308 -0.00374 -0.00017
O6 -0.00029 -0.00050 -0.00139
O7 -0.00198 -0.00040 -0.00326
O8 -0.00056 -0.00186 0.00015
O9 -0.00017 -0.00024 -0.00111
O10 -0.00110 -0.00015 -0.00024
O11 0.00366 0.00171 -0.00310
O12 -0.00021 0.00063 -0.00087
O13 0.00045 0.00097 -0.00029
O14 0.00108 -0.00325 -0.00002
O15 0.00044 0.00039 -0.00034
O16 -0.00008 0.00102 -0.00094
O17 0.00029 -0.00108 -0.00095
O18 -0.00005 -0.00078 0.00013
O19 -0.00026 -0.00178 -0.00210
O20 -0.00054 -0.00091 -0.00009
O21 -0.00183 -0.00065 -0.00001
O22 -0.00347 0.00345 0.00103
O23 -0.00474 -0.00696 0.00175
O24 -0.00023 0.00192 -0.00166
Al1 -0.00090 0.00167 0.00211
Al2 -0.00064 0.00031 0.00012
Al3 -0.00538 -0.00463 -0.01210
Al4 -0.00002 0.00429 0.00189
Al5 0.00344 0.00108 0.00400
Al6 -0.00016 -0.00124 0.00081
Al7 0.00076 -0.00519 0.00467
Al8 -0.00053 -0.00007 0.00075
Al9 0.00086 -0.00050 -0.00022
Al10 -0.00217 0.00019 -0.00403
P1 -0.00005 0.00095 -0.00264
P2 0.00011 -0.00038 0.00224
P3 0.00227 0.00061 -0.00588
P4 0.00095 0.00012 0.00227

N2 moved by 0.01500 0.00000 0.00001; energy -24427.742153
N1 0.00118 -0.00207 -0.00163
N2 -1.77202 -0.86533 -0.50109
N3 -0.00038 -0.00066 0.00014
N4 0.00067 0.00031 -0.00001
N5 1.76436 0.87101 0.50666
N6 0.00050 -0.00101 -0.00186
O1 -0.00081 -0.00140 0.00103
O2 -0.00029 -0.00093 0.00067
O3 0.00097 -0.00020 0.00012
O4 -0.00041 -0.00042 0.00148
O5 0.00045 0.00022 -0.00014
O6 -0.00023 0.00013 -0.00104
O7 -0.00002 0.00060 -0.00012
O8 0.00375 -0.00410 -0.00027
O9 -0.00032 0.00076 0.00005
O10 -0.00050 -0.00070 -0.00066
O11 0.00020 0.00090 0.00061
O12 -0.00050 0.00078 -0.00106
O13 0.00099 0.00217 -0.00039
O14 0.00011 0.00051 -0.00189
O15 0.00064 -0.00057 -0.00046
O16 0.00023 0.00074 0.00040
O17 0.00050 0.00049 0.00034
O18 0.00090 -0.00044 -0.00078
O19 0.00096 0.00067 0.00009
O20 -0.00065 0.00153 -0.00331
O21 0.00054 -0.00087 0.00054
O22 -0.00013 0.00071 0.00039
O23 -0.00072 -0.00066 -0.00010
O24 0.00008 0.00013 -0.00031
Al1 -0.00074 -0.00049 0.00119
Al2 0.00285 -0.00137 0.00117
Al3 0.00083 0.00055 -0.00128
Al4 -0.00172 0.00011 -0.00127
Al5 0.00098 0.00144 -0.00085
Al6 0.00030 -0.00145 -0.00047
Al7 -0.00053 -0.00256 -0.00050
Al8 -0.00137 0.00066 -0.00034
Al9 -0.00006 0.00228 0.00118
Al10 0.00012 -0.00092 0.00009
P1 0.00106 0.00319 0.00191
P2 -0.00048 -0.00064 0.00173
P3 -0.00139 -0.00249 0.00003
P4 0.00002 -0.00064 -0.00004

N2 moved by -0.01500 0.00000 -0.00001; energy -24427.742876
N1 -0.00097 0.00190 0.00067
N2 1.63109 0.77117 0.44664
N3 0.00067 -0.00038 0.00142
N4 0.00016 0.00077 -0.00044
N5 -1.62465 -0.77634 -0.45317
N6 -0.00086 0.00160 -0.00052
O1 0.00239 0.00240 0.00075
O2 -0.00041 -0.00072 0.00102
O3 -0.00068 -0.00041 -0.00080
O4 -0.00029 0.00018 0.00031
O5 0.00028 0.00029 0.00065
O6 -0.00014 0.00009 -0.00074
O7 0.00144 0.00103 -0.00022
O8 -0.00400 -0.00139 0.00107
O9 -0.00060 0.00006 0.00027
O10 -0.00002 -0.00016 0.00030
O11 -0.00022 0.00022 -0.00026
O12 -0.00003 0.00040 -0.00031
O13 -0.00020 -0.00019 0.00034
O14 0.00012 -0.00102 -0.00068
O15 0.00000 -0.00029 -0.00011
O16 -0.00042 0.00017 -0.00044
O17 0.00058 -0.00122 0.00014
O18 0.00031 -0.00076 -0.00036
O19 0.00093 0.00035 0.00039
O20 -0.00114 -0.00244 0.00408
O21 -0.00164 0.00020 -0.00162
O22 -0.00014 -0.00069 -0.00057
O23 0.00104 0.00098 0.00150
O24 0.00008 0.00024 -0.00048
Al1 -0.00085 0.00039 0.00034
Al2 -0.00116 0.00031 -0.00152
Al3 -0.00152 -0.00046 0.00077
Al4 0.00090 0.00243 0.00054
Al5 0.00047 0.00005 -0.00114
Al6 0.00028 -0.00052 -0.00027
Al7 0.00061 -0.00013 0.00096
Al8 0.00051 0.00015 0.00058
Al9 0.00132 0.00091 -0.00225
Al10 -0.00157 0.00058 -0.00113
P1 -0.00286 0.00088 0.00194
P2 -0.00025 -0.00026 0.00034
P3 0.00135 0.00041 0.00150
P4 0.00006 -0.00079 0.00049

N2 moved by 0.00467 0.01426 0.00000; energy -24427.747453
N1 -0.00180 0.00354 0.00065
N2 -1.35256 -0.66053 -0.38027
N3 -0.00008 -0.00021 0.00068
N4 0.00051 0.00042 0.00001
N5 1.35661 0.64381 0.38568
N6 -0.00285 0.00289 0.00173
O1 0.00063 0.00434 0.00008
O2 -0.00029 -0.00111 0.00068
O3 0.00069 -0.00029 0.00040
O4 -0.00054 -0.00009 0.00203
O5 0.00046 0.00034 0.00021
O6 -0.00017 0.00020 -0.00088
O7 0.00139 -0.00074 -0.00012
O8 -0.00045 -0.00420 0.00089
O9 -0.00039 0.00066 -0.00002
O10 -0.00051 -0.00068 -0.00053
O11 0.00003 0.00112 0.00027
O12 -0.00050 0.00061 -0.00073
O13 -0.00018 0.00209 -0.00006
O14 0.00018 0.00066 -0.00192
O15 0.00070 -0.00053 -0.00037
O16 -0.00003 0.00110 0.00030
O17 0.00025 0.00008 0.00031
O18 0.00232 -0.00071 -0.00078
O19 0.00086 0.00067 0.00018
O20 -0.00088 0.00139 -0.00566
O21 -0.00149 0.00415 -0.00169
O22 -0.00017 0.00056 0.00052
O23 -0.00049 -0.00035 -0.00092
O24 0.00007 0.00032 -0.00028
Al1 -0.00065 -0.00045 0.00115
Al2 0.00270 -0.00015 -0.00065
Al3 0.00095 0.00105 -0.00077
Al4 -0.00127 0.00020 0.00029
Al5 0.00145 -0.00074 0.00022
Al6 0.00037 -0.00144 -0.00044
Al7 0.00021 -0.00245 0.00011
Al8 -0.00135 -0.00030 -0.00177
Al9 -0.00008 0.00248 0.00077
Al10 -0.00055 -0.00013 -0.00079
P1 -0.00077 0.00572 0.00200
P2 -0.00037 -0.00066 0.00106
P3 -0.00210 -0.00169 -0.00098
P4 0.00013 -0.00101 -0.00058

N2 moved by -0.00467 -0.01426 0.00000; energy -24427.747668
N1 0.00205 -0.00367 -0.00168
N2 1.25889 0.64804 0.35086
N3 0.00038 -0.00082 0.00085
N4 0.00031 0.00064 -0.00044
N5 -1.26422 -0.63089 -0.35712
N6 0.00253 -0.00236 -0.00407
O1 0.00110 -0.00327 0.00176
O2 -0.00042 -0.00054 0.00102
O3 -0.00040 -0.00033 -0.00104
O4 -0.00018 -0.00013 -0.00023
O5 0.00027 0.00017 0.00033
O6 -0.00019 0.00002 -0.00090
O7 0.00013 0.00228 -0.00020
O8 0.00035 -0.00137 -0.00012
O9 -0.00053 0.00015 0.00034
O10 -0.00001 -0.00018 0.00016
O11 -0.00006 0.00000 0.00006
O12 -0.00003 0.00057 -0.00063
O13 0.00086 -0.00009 0.00005
O14 0.00011 -0.00111 -0.00065
O15 -0.00005 -0.00032 -0.00019
O16 -0.00018 -0.00017 -0.00033
O17 0.00080 -0.00082 0.00017
O18 -0.00106 -0.00053 -0.00032
O19 0.00102 0.00036 0.00030
O20 -0.00095 -0.00232 0.00649
O21 0.00028 -0.00451 0.00055
O22 -0.00009 -0.00048 -0.00066
O23 0.00080 0.00066 0.00227
O24 0.00009 0.00004 -0.00052
Al1 -0.00093 0.00033 0.00040
Al2 -0.00096 -0.00087 0.00019
Al3 -0.00158 -0.00091 0.00028
Al4 0.00041 0.00231 -0.00094
Al5 0.00022 0.00217 -0.00223
Al6 0.00021 -0.00053 -0.00029
Al7 -0.00007 -0.00025 0.00035
Al8 0.00053 0.00106 0.00195
Al9 0.00132 0.00070 -0.00182
Al10 -0.00084 -0.00014 -0.00029
P1 -0.00115 -0.00156 0.00188
P2 -0.00033 -0.00026 0.00097
P3 0.00166 -0.00071 0.00236
P4 -0.00008 -0.00041 0.00102

N2 moved by 0.00465 0.00108 0.01422; energy -24427.750433
N1 -0.00119 0.00225 -0.00023
N2 -1.05768 -0.51363 -0.29570
N3 0.00007 -0.00014 0.00069
N4 0.00045 0.00033 -0.00002
N5 1.06051 0.51751 0.28605
N6 -0.00126 0.00131 -0.00002
O1 -0.00018 -0.00149 0.00111
O2 -0.00037 -0.00095 0.00076
O3 -0.00036 -0.00035 0.00153
O4 -0.00090 -0.00015 0.00090
O5 0.00038 0.00048 -0.00002
O6 -0.00019 0.00020 -0.00100
O7 -0.00101 0.00069 0.00052
O8 -0.00122 -0.00323 0.00074
O9 -0.00031 0.00032 0.00020
O10 -0.00019 -0.00050 -0.00055
O11 0.00017 0.00074 0.00043
O12 -0.00036 0.00080 -0.00082
O13 0.00106 0.00263 0.00000
O14 0.00006 0.00022 -0.00164
O15 0.00055 -0.00038 -0.00054
O16 -0.00010 0.00066 0.00050
O17 0.00053 0.00014 0.00027
O18 -0.00051 -0.00200 0.00050
O19 0.00090 0.00061 0.00017
O20 0.00017 -0.00136 0.00359
O21 0.00093 -0.00186 0.00027
O22 0.00001 0.00041 0.00020
O23 0.00015 -0.00076 -0.00130
O24 -0.00001 -0.00014 -0.00045
Al1 -0.00070 -0.00019 0.00083
Al2 0.00251 -0.00214 0.00100
Al3 0.00097 0.00104 0.00023
Al4 -0.00231 0.00115 -0.00109
Al5 -0.00099 0.00038 0.00024
Al6 0.00037 -0.00099 -0.00043
Al7 -0.00046 -0.00236 -0.00059
Al8 -0.00010 -0.00008 -0.00161
Al9 -0.00035 0.00116 0.00102
Al10 0.00017 -0.00134 -0.00020
P1 0.00201 0.00409 0.00237
P2 -0.00039 -0.00078 0.00131
P3 -0.00069 -0.00214 0.00027
P4 -0.00014 -0.00018 0.00045

N2 moved by -0.00465 -0.00108 -0.01422; energy -24427.750451
N1 0.00140 -0.00235 -0.00074
N2 1.00996 0.48840 0.31050
N3 0.00022 -0.00087 0.00085
N4 0.00038 0.00073 -0.00042
N5 -1.01429 -0.49183 -0.30201
N6 0.00087 -0.00071 -0.00227
O1 0.00176 0.00259 0.00070
O2 -0.00033 -0.00072 0.00093
O3 0.00064 -0.00028 -0.00225
O4 0.00018 -0.00007 0.00087
O5 0.00036 0.00005 0.00053
O6 -0.00018 0.00003 -0.00078
O7 0.00242 0.00092 -0.00084
O8 0.00110 -0.00231 -0.00001
O9 -0.00060 0.00048 0.00012
O10 -0.00029 -0.00036 0.00018
O11 -0.00018 0.00039 -0.00009
O12 -0.00016 0.00040 -0.00055
O13 -0.00028 -0.00061 -0.00001
O14 0.00018 -0.00070 -0.00095
O15 0.00008 -0.00046 -0.00003
O16 -0.00011 0.00025 -0.00052
O17 0.00054 -0.00086 0.00021
O18 0.00168 0.00073 -0.00164
O19 0.00099 0.00042 0.00031
O20 -0.00188 0.00037 -0.00257
O21 -0.00203 0.00125 -0.00134
O22 -0.00030 -0.00037 -0.00036
O23 0.00026 0.00105 0.00257
O24 0.00018 0.00048 -0.00034
Al1 -0.00089 0.00009 0.00070
Al2 -0.00079 0.00103 -0.00136
Al3 -0.00153 -0.00086 -0.00067
Al4 0.00141 0.00143 0.00036
Al5 0.00238 0.00103 -0.00227
Al6 0.00022 -0.00097 -0.00030
Al7 0.00057 -0.00035 0.00103
Al8 -0.00065 0.00084 0.00180
Al9 0.00156 0.00200 -0.00206
Al10 -0.00163 0.00096 -0.00087
P1 -0.00368 0.00008 0.00157
P2 -0.00033 -0.00014 0.00075
P3 0.00064 0.00000 0.00126
P4 0.00015 -0.00122 -0.00002

N3 moved by 0.01500 0.00000 0.00001; energy -24427.753600
N1 0.00011 -0.00004 -0.00055
N2 -0.00144 -0.00031 0.00014
N3 -0.22605 0.63674 0.03711
N4 0.21508 -0.63938 -0.03652
N5 0.00088 0.00001 -0.00133
N6 -0.00017 0.00029 -0.00114
O1 0.00060 0.00054 -0.00006
O2 -0.00059 -0.00051 0.00053
O3 0.00076 -0.00052 -0.00029
O4 0.00050 -0.00065 0.00136
O5 0.00057 0.00045 0.00027
O6 -0.00036 0.00071 -0.00034
O7 0.00117 0.00071 -0.00029
O8 0.00028 -0.00334 0.00054
O9 -0.00142 0.00168 0.00010
O10 -0.00039 -0.00124 0.00066
O11 0.00001 0.00134 0.00011
O12 -0.00014 0.00081 -0.00076
O13 0.00036 0.00101 -0.00010
O14 -0.00002 0.00003 -0.00159
O15 0.00661 0.00288 -0.00526
O16 -0.00024 0.00028 -0.00002
O17 -0.00031 0.00053 0.00033
O18 0.00072 -0.00128 0.00032
O19 0.00164 0.00071 -0.00024
O20 -0.00159 0.00020 0.00029
O21 -0.00067 -0.00042 -0.00059
O22 0.00036 0.00012 0.00005
O23 0.00007 -0.00012 0.00053
O24 0.00243 0.00011 0.00195
Al1 -0.00050 -0.00019 0.00171
Al2 0.00093 -0.00068 -0.00006
Al3 -0.00027 0.00018 0.00111
Al4 0.00141 0.00116 -0.00088
Al5 0.00075 0.00115 -0.00113
Al6 0.00178 -0.00177 -0.00063
Al7 0.00096 -0.00183 0.00121
Al8 -0.00162 0.00216 -0.00036
Al9 0.00160 -0.00044 0.00191
Al10 -0.00090 -0.00053 -0.00037
P1 -0.00179 0.00253 0.00112
P2 -0.00139 -0.00152 0.00057
P3 0.00058 -0.00148 0.00149
P4 -0.00029 -0.00006 -0.00096

N3 moved by -0.01500 0.00000 -0.00001; energy -24427.753687
N1 0.00008 -0.00007 -0.00043
N2 -0.00039 -0.00017 -0.00006
N3 0.20822 -0.63736 -0.03604
N4 -0.19596 0.64020 0.03617
N5 -0.00041 0.00089 0.00031
N6 -0.00021 0.00032 -0.00117
O1 0.00100 0.00051 0.00184
O2 -0.00010 -0.00117 0.00117
O3 -0.00054 -0.00009 -0.00034
O4 -0.00125 0.00042 0.00047
O5 0.00018 0.00007 0.00022
O6 0.00000 -0.00048 -0.00146
O7 0.00024 0.00087 0.00001
O8 -0.00041 -0.00221 0.00023
O9 0.00061 -0.00078 0.00029
O10 -0.00019 0.00042 -0.00111
O11 0.00005 -0.00016 0.00020
O12 -0.00040 0.00039 -0.00062
O13 0.00039 0.00101 0.00007
O14 0.00026 -0.00049 -0.00099
O15 -0.00620 -0.00397 0.00495
O16 0.00001 0.00066 0.00001
O17 0.00142 -0.00124 0.00015
O18 0.00053 0.00005 -0.00145
O19 0.00022 0.00032 0.00070
O20 -0.00018 -0.00105 0.00046
O21 -0.00042 -0.00016 -0.00047
O22 -0.00066 -0.00003 -0.00018
O23 0.00027 0.00042 0.00081
O24 -0.00221 0.00024 -0.00264
Al1 -0.00104 0.00006 -0.00021
Al2 0.00083 -0.00037 -0.00034
Al3 -0.00030 -0.00001 -0.00167
Al4 -0.00237 0.00125 0.00021
Al5 0.00077 0.00027 -0.00088
Al6 -0.00124 -0.00017 -0.00011
Al7 -0.00090 -0.00090 -0.00078
Al8 0.00091 -0.00138 0.00056
Al9 -0.00056 0.00356 -0.00287
Al10 -0.00057 0.00019 -0.00065
P1 0.00005 0.00165 0.00271
P2 0.00066 0.00060 0.00154
P3 -0.00068 -0.00074 -0.00003
P4 0.00050 -0.00137 0.00139

N3 moved by 0.00467 0.01426 0.00000; energy -24427.743967
N1 0.00012 -0.00009 -0.00040
N2 -0.00120 0.00008 0.00045
N3 0.57560 -1.79241 -0.10226
N4 -0.58202 1.78561 0.10494
N5 0.00021 0.00100 0.00024
N6 -0.00021 0.00032 -0.00124
O1 0.00106 0.00064 0.00220
O2 -0.00039 -0.00034 0.00071
O3 0.00044 -0.00030 -0.00031
O4 0.00018 -0.00009 0.00135
O5 0.00011 0.00020 0.00093
O6 -0.00055 -0.00003 -0.00040
O7 0.00101 0.00127 -0.00072
O8 0.00017 -0.00229 0.00046
O9 -0.00002 0.00036 0.00025
O10 -0.00148 0.00049 -0.00175
O11 -0.00108 -0.00024 0.00048
O12 -0.00056 0.00080 -0.00033
O13 0.00021 0.00110 0.00012
O14 0.00040 -0.00050 -0.00112
O15 0.00649 0.00413 -0.00493
O16 0.00112 0.00006 -0.00016
O17 -0.00124 0.00000 -0.00023
O18 0.00114 -0.00039 -0.00072
O19 0.00123 0.00070 0.00127
O20 -0.00134 0.00100 0.00041
O21 -0.00037 -0.00048 -0.00062
O22 0.00041 -0.00146 -0.00104
O23 0.00018 0.00023 0.00045
O24 0.00070 0.00061 0.00042
Al1 -0.00124 0.00035 0.00076
Al2 0.00220 -0.00183 -0.00014
Al3 -0.00035 -0.00031 0.00046
Al4 0.00051 0.00209 0.00018
Al5 0.00063 0.00062 -0.00090
Al6 0.00186 0.00016 0.00054
Al7 0.00099 -0.00043 0.00049
Al8 -0.00225 -0.00051 0.00003
Al9 0.00055 -0.00061 0.00166
Al10 0.00019 0.00010 -0.00199
P1 -0.00162 0.00147 0.00244
P2 0.00041 -0.00070 -0.00049
P3 -0.00199 -0.00012 0.00001
P4 -0.00016 -0.00025 -0.00153

N3 moved by -0.00467 -0.01426 0.00000; energy -24427.744489
N1 0.00008 -0.00002 -0.00057
N2 -0.00062 -0.00057 -0.00038
N3 -0.50334 1.66078 0.09344
N4 0.51094 -1.65376 -0.09516
N5 0.00029 -0.00011 -0.00128
N6 -0.00017 0.00029 -0.00107
O1 0.00053 0.00044 -0.00043
O2 -0.00032 -0.00130 0.00095
O3 -0.00013 -0.00035 -0.00030
O4 -0.00087 -0.00018 0.00046
O5 0.00065 0.00033 -0.00042
O6 0.00018 0.00029 -0.00135
O7 0.00042 0.00031 0.00041
O8 -0.00027 -0.00327 0.00032
O9 -0.00100 0.00045 0.00003
O10 0.00093 -0.00139 0.00141
O11 0.00104 0.00142 -0.00012
O12 0.00003 0.00040 -0.00103
O13 0.00055 0.00093 -0.00016
O14 -0.00017 0.00007 -0.00151
O15 -0.00593 -0.00505 0.00444
O16 -0.00132 0.00084 0.00013
O17 0.00225 -0.00068 0.00072
O18 0.00013 -0.00085 -0.00037
O19 0.00070 0.00034 -0.00081
O20 -0.00048 -0.00195 0.00036
O21 -0.00072 -0.00010 -0.00043
O22 -0.00067 0.00154 0.00090
O23 0.00014 0.00005 0.00086
O24 -0.00044 -0.00031 -0.00111
Al1 -0.00036 -0.00047 0.00087
Al2 -0.00043 0.00074 -0.00025
Al3 -0.00027 0.00048 -0.00084
Al4 -0.00132 0.00044 -0.00090
Al5 0.00090 0.00083 -0.00112
Al6 -0.00123 -0.00227 -0.00131
Al7 -0.00085 -0.00235 0.00003
Al8 0.00132 0.00140 0.00007
Al9 0.00077 0.00377 -0.00269
Al10 -0.00165 -0.00050 0.00095
P1 -0.00019 0.00270 0.00138
P2 -0.00119 -0.00027 0.00251
P3 0.00191 -0.00214 0.00148
P4 0.00021 -0.00095 0.00187

N3 moved by 0.00465 0.00108 0.01422; energy -24427.755158
N1 0.00016 0.00000 -0.00058
N2 -0.00167 -0.00013 0.00020
N3 0.00903 -0.04352 -0.01619
N4 -0.01197 0.04339 0.00615
N5 0.00016 0.00225 0.00135
N6 -0.00020 0.00021 -0.00103
O1 0.00099 0.00004 0.00245
O2 -0.00067 -0.00116 0.00087
O3 0.00103 -0.00027 0.00000
O4 0.00016 -0.00015 0.00066
O5 0.00074 0.00018 -0.00010
O6 0.00039 0.00014 -0.00080
O7 0.00074 0.00107 -0.00035
O8 0.00011 -0.00248 0.00043
O9 -0.00093 0.00077 0.00061
O10 0.00265 -0.00309 0.00334
O11 0.00019 0.00060 0.00015
O12 0.00011 0.00003 -0.00035
O13 0.00027 0.00085 -0.00016
O14 0.00000 -0.00010 -0.00181
O15 -0.00128 -0.00116 -0.00095
O16 0.00014 0.00028 0.00010
O17 -0.00007 -0.00015 0.00053
O18 0.00079 -0.00040 -0.00047
O19 0.00156 -0.00022 -0.00097
O20 -0.00118 -0.00049 -0.00009
O21 -0.00060 -0.00059 -0.00078
O22 0.00012 -0.00084 -0.00028
O23 0.00002 0.00027 0.00080
O24 0.00263 0.00120 0.00128
Al1 0.00047 0.00101 0.00157
Al2 0.00100 -0.00048 -0.00031
Al3 -0.00048 0.00010 -0.00050
Al4 -0.00020 0.00121 -0.00067
Al5 0.00097 0.00076 -0.00114
Al6 0.00069 -0.00117 -0.00053
Al7 0.00111 -0.00116 0.00061
Al8 -0.00137 0.00012 0.00073
Al9 0.00297 0.00445 -0.00025
Al10 -0.00118 -0.00017 0.00017
P1 -0.00121 0.00143 0.00203
P2 -0.00235 0.00054 0.00137
P3 -0.00023 -0.00090 0.00247
P4 -0.00357 -0.00230 0.00043

N3 moved by -0.00465 -0.00108 -0.01422; energy -24427.755125
N1 0.00004 -0.00011 -0.00040
N2 -0.00011 -0.00036 -0.00014
N3 -0.01766 0.07136 0.02078
N4 0.02150 -0.07112 -0.00966
N5 0.00032 -0.00142 -0.00243
N6 -0.00018 0.00040 -0.00128
O1 0.00064 0.00103 -0.00076
O2 -0.00004 -0.00049 0.00081
O3 -0.00072 -0.00035 -0.00064
O4 -0.00088 -0.00007 0.00112
O5 0.00000 0.00035 0.00060
O6 -0.00076 0.00010 -0.00099
O7 0.00068 0.00051 0.00007
O8 -0.00023 -0.00308 0.00036
O9 0.00005 0.00010 -0.00029
O10 -0.00307 0.00209 -0.00363
O11 -0.00019 0.00057 0.00019
O12 -0.00064 0.00117 -0.00104
O13 0.00046 0.00116 0.00014
O14 0.00025 -0.00036 -0.00080
O15 0.00199 0.00031 0.00030
O16 -0.00038 0.00065 -0.00012
O17 0.00116 -0.00054 -0.00004
O18 0.00046 -0.00084 -0.00063
O19 0.00031 0.00128 0.00145
O20 -0.00062 -0.00036 0.00083
O21 -0.00049 0.00000 -0.00028
O22 -0.00048 0.00094 0.00002
O23 0.00030 0.00001 0.00052
O24 -0.00233 -0.00085 -0.00199
Al1 -0.00205 -0.00115 0.00000
Al2 0.00076 -0.00059 -0.00007
Al3 -0.00010 0.00007 0.00005
Al4 -0.00070 0.00124 -0.00001
Al5 0.00057 0.00068 -0.00089
Al6 -0.00011 -0.00083 -0.00020
Al7 -0.00097 -0.00158 -0.00019
Al8 0.00058 0.00071 -0.00059
Al9 -0.00176 -0.00132 -0.00061
Al10 -0.00028 -0.00018 -0.00122
P1 -0.00055 0.00274 0.00178
P2 0.00164 -0.00148 0.00074
P3 0.00005 -0.00128 -0.00097
P4 0.00355 0.00088 0.00008

N4 moved by 0.01500 0.00000 0.00001; energy -24427.753698
N1 0.00009 -0.00007 -0.00045
N2 -0.00064 -0.00022 -0.00001
N3 0.19653 -0.64106 -0.03532
N4 -0.20722 0.63731 0.03036
N5 -0.00002 0.00036 -0.00048
N6 -0.00018 0.00034 -0.00118
O1 0.00137 0.00052 0.00108
O2 -0.00028 -0.00106 0.00105
O3 -0.00028 -0.00006 -0.00044
O4 -0.00079 0.00045 0.00086
O5 0.00020 0.00014 0.00032
O6 0.00062 -0.00023 -0.00198
O7 0.00013 0.00075 0.00018
O8 -0.00048 -0.00234 0.00017
O9 0.00512 0.00128 0.00269
O10 0.00035 0.00006 -0.00012
O11 0.00083 0.00006 0.00016
O12 -0.00033 0.00052 -0.00074
O13 0.00009 0.00107 0.00019
O14 0.00012 -0.00040 -0.00124
O15 -0.00104 -0.00022 0.00100
O16 0.00014 0.00103 0.00014
O17 0.00213 -0.00128 0.00036
O18 0.00072 0.00048 -0.00155
O19 0.00042 0.00033 0.00040
O20 -0.00036 -0.00121 0.00042
O21 -0.00048 -0.00018 -0.00069
O22 0.00132 -0.00063 0.00352
O23 0.00020 0.00034 0.00077
O24 -0.00025 0.00060 -0.00093
Al1 -0.00096 0.00065 0.00036
Al2 0.00069 0.00026 -0.00035
Al3 -0.00009 0.00015 -0.00105
Al4 -0.00242 0.00237 -0.00014
Al5 0.00087 0.00021 -0.00082
Al6 0.00131 -0.00006 0.00063
Al7 0.00076 -0.00136 -0.00053
Al8 0.00152 -0.00037 0.00032
Al9 -0.00004 0.00312 -0.00228
Al10 -0.00049 0.00029 -0.00138
P1 0.00029 0.00160 0.00277
P2 0.00050 -0.00008 0.00141
P3 -0.00047 -0.00096 0.00108
P4 0.00051 -0.00253 0.00138

N4 moved by -0.01500 0.00000 -0.00001; energy -24427.753595
N1 0.00011 -0.00004 -0.00053
N2 -0.00116 -0.00026 0.00009
N3 -0.21452 0.64020 0.03685
N4 0.22625 -0.63657 -0.03096
N5 0.00049 0.00054 -0.00055
N6 -0.00020 0.00027 -0.00113
O1 0.00023 0.00054 0.00071
O2 -0.00043 -0.00061 0.00065
O3 0.00055 -0.00056 -0.00019
O4 0.00005 -0.00067 0.00093
O5 0.00055 0.00038 0.00017
O6 -0.00099 0.00047 0.00024
O7 0.00128 0.00081 -0.00046
O8 0.00035 -0.00320 0.00060
O9 -0.00571 -0.00031 -0.00216
O10 -0.00086 -0.00091 -0.00027
O11 -0.00076 0.00110 0.00012
O12 -0.00019 0.00067 -0.00064
O13 0.00067 0.00095 -0.00022
O14 0.00011 -0.00007 -0.00133
O15 0.00161 -0.00072 -0.00151
O16 -0.00043 -0.00011 -0.00017
O17 -0.00109 0.00060 0.00010
O18 0.00050 -0.00169 0.00041
O19 0.00145 0.00068 0.00000
O20 -0.00142 0.00033 0.00033
O21 -0.00061 -0.00039 -0.00036
O22 -0.00161 0.00075 -0.00369
O23 0.00013 -0.00004 0.00057
O24 0.00043 -0.00027 0.00016
Al1 -0.00053 -0.00078 0.00112
Al2 0.00101 -0.00131 -0.00004
Al3 -0.00048 0.00002 0.00052
Al4 0.00147 0.00003 -0.00050
Al5 0.00066 0.00121 -0.00120
Al6 -0.00078 -0.00185 -0.00135
Al7 -0.00072 -0.00135 0.00098
Al8 -0.00225 0.00116 -0.00013
Al9 0.00120 0.00008 0.00126
Al10 -0.00097 -0.00062 0.00036
P1 -0.00201 0.00257 0.00105
P2 -0.00130 -0.00084 0.00071
P3 0.00039 -0.00129 0.00035
P4 -0.00043 0.00113 -0.00093

N4 moved by 0.00467 0.01426 0.00000; energy -24427.744490
N1 0.00009 -0.00002 -0.00062
N2 -0.00105 -0.00027 -0.00009
N3 -0.50961 1.65352 0.09479
N4 0.50394 -1.66109 -0.09762
N5 0.00016 0.00085 -0.00005
N6 -0.00013 0.00032 -0.00106
O1 0.00051 0.00068 -0.00086
O2 -0.00040 -0.00113 0.00076
O3 -0.00006 -0.00046 -0.00041
O4 -0.00090 -0.00031 0.00074
O5 0.00067 0.00038 -0.00049
O6 0.00057 0.00052 -0.00155
O7 0.00016 0.00045 0.00041
O8 -0.00045 -0.00353 0.00014
O9 0.00315 0.00305 0.00235
O10 -0.00033 -0.00062 -0.00070
O11 0.00159 0.00190 -0.00017
O12 -0.00003 0.00043 -0.00100
O13 0.00048 0.00106 -0.00021
O14 -0.00025 0.00022 -0.00177
O15 0.00044 -0.00121 0.00010
O16 -0.00119 0.00142 0.00022
O17 0.00189 -0.00030 0.00082
O18 0.00097 0.00021 -0.00072
O19 0.00089 0.00085 0.00082
O20 -0.00053 -0.00031 0.00036
O21 -0.00075 -0.00004 -0.00058
O22 -0.00083 0.00140 0.00092
O23 0.00002 -0.00012 0.00076
O24 0.00029 -0.00014 -0.00035
Al1 0.00009 0.00020 0.00175
Al2 0.00091 0.00027 -0.00040
Al3 0.00009 0.00070 -0.00013
Al4 -0.00130 0.00114 -0.00151
Al5 0.00097 0.00089 -0.00091
Al6 -0.00039 -0.00269 -0.00107
Al7 -0.00073 -0.00289 -0.00015
Al8 0.00244 0.00267 -0.00062
Al9 -0.00065 0.00248 -0.00007
Al10 -0.00152 -0.00079 0.00074
P1 -0.00009 0.00274 0.00179
P2 -0.00153 -0.00009 0.00286
P3 0.00195 -0.00262 0.00199
P4 0.00046 0.00023 0.00082

N4 moved by -0.00467 -0.01426 0.00000; energy -24427.743962
N1 0.00011 -0.00009 -0.00036
N2 -0.00077 -0.00020 0.00018
N3 0.58174 -1.78531 -0.10345
N4 -0.57503 1.79276 0.10743
N5 0.00032 0.00004 -0.00098
N6 -0.00026 0.00029 -0.00125
O1 0.00110 0.00036 0.00265
O2 -0.00031 -0.00053 0.00089
O3 0.00037 -0.00017 -0.00021
O4 0.00021 0.00006 0.00108
O5 0.00009 0.00016 0.00100
O6 -0.00098 -0.00022 -0.00017
O7 0.00127 0.00113 -0.00071
O8 0.00035 -0.00202 0.00065
O9 -0.00408 -0.00219 -0.00202
O10 -0.00021 -0.00027 0.00033
O11 -0.00159 -0.00070 0.00051
O12 -0.00049 0.00078 -0.00038
O13 0.00027 0.00096 0.00018
O14 0.00049 -0.00065 -0.00088
O15 0.00030 0.00040 -0.00072
O16 0.00093 -0.00055 -0.00025
O17 -0.00088 -0.00037 -0.00031
O18 0.00032 -0.00140 -0.00038
O19 0.00105 0.00020 -0.00035
O20 -0.00131 -0.00060 0.00040
O21 -0.00034 -0.00056 -0.00048
O22 0.00055 -0.00132 -0.00114
O23 0.00030 0.00039 0.00055
O24 -0.00011 0.00051 -0.00040
Al1 -0.00169 -0.00032 -0.00008
Al2 0.00085 -0.00133 0.00001
Al3 -0.00069 -0.00052 -0.00028
Al4 0.00048 0.00138 0.00075
Al5 0.00056 0.00056 -0.00111
Al6 0.00111 0.00058 0.00029
Al7 0.00094 0.00011 0.00066
Al8 -0.00339 -0.00181 0.00076
Al9 0.00195 0.00068 -0.00092
Al10 0.00005 0.00041 -0.00178
P1 -0.00170 0.00144 0.00202
P2 0.00069 -0.00094 -0.00083
P3 -0.00211 0.00043 -0.00043
P4 -0.00045 -0.00158 -0.00048

N4 moved by 0.00465 0.00108 0.01422; energy -24427.755087
N1 0.00008 -0.00011 -0.00043
N2 -0.00064 -0.00008 0.00014
N3 -0.02106 0.07176 0.01024
N4 0.01262 -0.07420 -0.02506
N5 0.00007 0.00011 -0.00080
N6 -0.00022 0.00040 -0.00125
O1 0.00094 0.00071 0.00137
O2 -0.00009 -0.00061 0.00071
O3 -0.00046 -0.00014 -0.00065
O4 -0.00078 0.00015 0.00124
O5 0.00004 0.00033 0.00026
O6 -0.00074 -0.00012 -0.00077
O7 0.00065 0.00048 0.00016
O8 -0.00029 -0.00332 0.00040
O9 0.00331 0.00160 0.00160
O10 -0.00118 0.00054 -0.00101
O11 -0.00020 0.00078 0.00081
O12 -0.00051 0.00086 -0.00097
O13 0.00048 0.00105 -0.00005
O14 0.00002 -0.00014 -0.00163
O15 0.00065 -0.00054 0.00020
O16 -0.00034 0.00063 0.00055
O17 0.00113 -0.00044 0.00034
O18 0.00053 -0.00103 -0.00045
O19 0.00035 0.00272 0.00511
O20 -0.00082 -0.00042 0.00069
O21 -0.00086 -0.00027 -0.00089
O22 0.00282 0.00029 0.00606
O23 0.00027 0.00010 0.00029
O24 -0.00035 -0.00017 -0.00046
Al1 -0.00168 0.00032 0.00131
Al2 0.00082 -0.00056 0.00004
Al3 -0.00025 -0.00014 0.00005
Al4 -0.00037 0.00158 -0.00065
Al5 0.00084 0.00102 -0.00062
Al6 0.00130 -0.00061 -0.00032
Al7 0.00058 -0.00206 -0.00017
Al8 0.00056 0.00097 -0.00075
Al9 -0.00061 -0.00025 -0.00073
Al10 -0.00126 -0.00070 -0.00028
P1 -0.00062 0.00287 0.00150
P2 0.00154 -0.00048 0.00147
P3 0.00112 -0.00166 0.00263
P4 0.00263 -0.00125 0.00075

N4 moved by -0.00465 -0.00108 -0.01422; energy -24427.755099
N1 0.00012 0.00000 -0.00055
N2 -0.00117 -0.00039 -0.00005
N3 0.01277 -0.04423 -0.00558
N4 -0.00309 0.04648 0.02164
N5 0.00040 0.00078 -0.00023
N6 -0.00017 0.00020 -0.00107
O1 0.00067 0.00035 0.00036
O2 -0.00061 -0.00106 0.00096
O3 0.00074 -0.00049 0.00003
O4 0.00005 -0.00038 0.00055
O5 0.00068 0.00019 0.00025
O6 0.00037 0.00035 -0.00103
O7 0.00078 0.00109 -0.00044
O8 0.00018 -0.00224 0.00039
O9 -0.00410 -0.00070 -0.00127
O10 0.00067 -0.00142 0.00062
O11 0.00022 0.00039 -0.00045
O12 -0.00002 0.00034 -0.00044
O13 0.00027 0.00096 0.00003
O14 0.00023 -0.00031 -0.00098
O15 0.00000 -0.00034 -0.00079
O16 0.00012 0.00031 -0.00058
O17 -0.00003 -0.00026 0.00015
O18 0.00072 -0.00024 -0.00063
O19 0.00147 -0.00153 -0.00440
O20 -0.00098 -0.00048 0.00005
O21 -0.00023 -0.00033 -0.00016
O22 -0.00333 -0.00020 -0.00658
O23 0.00006 0.00019 0.00105
O24 0.00058 0.00050 -0.00030
Al1 0.00007 -0.00045 0.00028
Al2 0.00091 -0.00047 -0.00042
Al3 -0.00034 0.00031 -0.00053
Al4 -0.00050 0.00090 -0.00004
Al5 0.00069 0.00042 -0.00142
Al6 -0.00074 -0.00142 -0.00040
Al7 -0.00049 -0.00069 0.00059
Al8 -0.00136 -0.00014 0.00093
Al9 0.00182 0.00344 -0.00024
Al10 -0.00020 0.00034 -0.00078
P1 -0.00116 0.00132 0.00229
P2 -0.00218 -0.00046 0.00069
P3 -0.00128 -0.00054 -0.00119
P4 -0.00259 -0.00010 -0.00031

N5 moved by 0.01500 0.00000 0.00001; energy -24427.742863
N1 0.00019 -0.00209 -0.00116
N2 1.62395 0.77836 0.45219
N3 0.00078 -0.00076 0.00052
N4 0.00016 0.00054 -0.00032
N5 -1.63216 -0.77215 -0.45285
N6 0.00033 -0.00075 -0.00249
O1 0.00286 0.00082 0.00176
O2 -0.00040 -0.00071 0.00104
O3 -0.00035 -0.00046 -0.00090
O4 -0.00034 -0.00016 0.00025
O5 0.00031 0.00035 0.00040
O6 -0.00016 0.00010 -0.00082
O7 0.00282 -0.00039 -0.00025
O8 0.00073 -0.00352 -0.00001
O9 -0.00060 0.00015 0.00017
O10 -0.00002 -0.00026 0.00005
O11 -0.00026 0.00030 0.00000
O12 -0.00009 0.00059 -0.00061
O13 0.00055 0.00156 -0.00025
O14 0.00013 -0.00055 -0.00109
O15 -0.00012 -0.00036 0.00012
O16 -0.00056 0.00016 -0.00029
O17 0.00070 -0.00087 0.00017
O18 0.00014 -0.00060 -0.00137
O19 0.00087 0.00042 0.00026
O20 -0.00144 -0.00179 0.00325
O21 -0.00082 -0.00156 -0.00075
O22 -0.00026 -0.00011 -0.00032
O23 0.00161 0.00043 -0.00012
O24 0.00008 0.00010 -0.00062
Al1 -0.00082 0.00016 0.00070
Al2 -0.00099 -0.00073 -0.00022
Al3 -0.00128 -0.00062 -0.00017
Al4 0.00100 0.00248 0.00000
Al5 0.00128 0.00097 -0.00047
Al6 0.00030 -0.00065 -0.00024
Al7 0.00065 -0.00059 0.00030
Al8 0.00111 0.00052 0.00028
Al9 0.00102 0.00120 -0.00226
Al10 -0.00134 0.00080 -0.00124
P1 -0.00090 0.00270 0.00307
P2 -0.00020 -0.00042 0.00077
P3 0.00158 -0.00210 0.00225
P4 -0.00001 -0.00049 0.00125

N5 moved by -0.01500 0.00000 -0.00001; energy -24427.742159
N1 -0.00002 0.00199 0.00020
N2 -1.76505 -0.87263 -0.50658
N3 -0.00051 -0.00026 0.00107
N4 0.00067 0.00054 -0.00014
N5 1.77198 0.86669 0.50637
N6 -0.00072 0.00136 0.00016
O1 -0.00136 0.00036 -0.00005
O2 -0.00030 -0.00091 0.00065
O3 0.00065 -0.00015 0.00026
O4 -0.00035 -0.00007 0.00154
O5 0.00044 0.00016 0.00009
O6 -0.00021 0.00012 -0.00097
O7 -0.00140 0.00199 -0.00006
O8 -0.00076 -0.00199 0.00078
O9 -0.00032 0.00066 0.00015
O10 -0.00050 -0.00061 -0.00041
O11 0.00027 0.00083 0.00035
O12 -0.00044 0.00061 -0.00078
O13 0.00025 0.00043 0.00021
O14 0.00007 0.00010 -0.00154
O15 0.00076 -0.00049 -0.00068
O16 0.00036 0.00074 0.00025
O17 0.00037 0.00015 0.00031
O18 0.00106 -0.00060 0.00022
O19 0.00101 0.00061 0.00022
O20 -0.00041 0.00088 -0.00253
O21 -0.00030 0.00087 -0.00030
O22 -0.00006 0.00016 0.00017
O23 -0.00126 -0.00012 0.00148
O24 0.00009 0.00024 -0.00016
Al1 -0.00076 -0.00029 0.00086
Al2 0.00268 -0.00033 -0.00015
Al3 0.00059 0.00070 -0.00035
Al4 -0.00186 0.00002 -0.00071
Al5 0.00028 0.00052 -0.00151
Al6 0.00028 -0.00131 -0.00048
Al7 -0.00054 -0.00209 0.00016
Al8 -0.00194 0.00029 -0.00005
Al9 0.00024 0.00199 0.00119
Al10 -0.00022 -0.00117 0.00020
P1 -0.00077 0.00141 0.00075
P2 -0.00053 -0.00050 0.00132
P3 -0.00148 0.00001 -0.00072
P4 0.00004 -0.00090 -0.00082

N5 moved by 0.00467 0.01426 0.00000; energy -24427.747632
N1 -0.00080 0.00180 0.00094
N2 1.26173 0.63157 0.35593
N3 -0.00007 0.00010 0.00262
N4 0.00024 0.00098 -0.00059
N5 -1.26076 -0.65255 -0.35248
N6 -0.00079 0.00169 -0.00066
O1 -0.00171 0.01146 -0.00302
O2 -0.00028 -0.00064 0.00094
O3 -0.00031 -0.00018 -0.00111
O4 -0.00022 -0.00023 -0.00007
O5 0.00018 0.00009 0.00015
O6 -0.00020 -0.00003 -0.00083
O7 -0.00003 0.00331 -0.00148
O8 0.00040 -0.00251 -0.00049
O9 -0.00059 0.00021 0.00040
O10 -0.00008 -0.00022 0.00009
O11 -0.00045 -0.00018 0.00015
O12 -0.00008 0.00059 -0.00069
O13 0.00223 0.00228 -0.00099
O14 -0.00001 -0.00115 -0.00079
O15 -0.00004 -0.00033 -0.00003
O16 -0.00013 -0.00010 -0.00019
O17 0.00086 -0.00091 0.00037
O18 -0.00080 -0.00044 -0.00138
O19 0.00105 0.00038 0.00024
O20 -0.00064 -0.00043 0.00075
O21 0.00045 -0.00256 -0.00009
O22 0.00055 -0.00076 -0.00063
O23 0.00107 0.00064 0.00178
O24 0.00005 0.00015 -0.00046
Al1 -0.00099 0.00030 0.00033
Al2 -0.00158 -0.00055 -0.00063
Al3 -0.00166 -0.00097 0.00012
Al4 0.00113 0.00308 -0.00164
Al5 0.00005 0.00242 -0.00130
Al6 0.00030 -0.00061 -0.00055
Al7 -0.00049 -0.00064 -0.00004
Al8 0.00058 0.00112 0.00144
Al9 0.00111 0.00119 -0.00225
Al10 0.00047 0.00112 -0.00040
P1 0.00029 0.00070 0.00288
P2 -0.00034 -0.00023 0.00116
P3 0.00031 0.00165 0.00137
P4 0.00006 -0.00061 0.00109

N5 moved by -0.00467 -0.01426 0.00000; energy -24427.747417
N1 0.00102 -0.00192 -0.00193
N2 -1.35564 -0.64425 -0.38544
N3 0.00036 -0.00113 -0.00105
N4 0.00058 0.00010 0.00015
N5 1.35323 0.66545 0.38115
N6 0.00042 -0.00112 -0.00168
O1 0.00338 -0.01019 0.00476
O2 -0.00043 -0.00103 0.00076
O3 0.00061 -0.00045 0.00048
O4 -0.00049 0.00003 0.00189
O5 0.00054 0.00041 0.00040
O6 -0.00016 0.00025 -0.00094
O7 0.00169 -0.00186 0.00119
O8 -0.00056 -0.00298 0.00126
O9 -0.00033 0.00058 -0.00007
O10 -0.00043 -0.00064 -0.00046
O11 0.00043 0.00130 0.00016
O12 -0.00045 0.00058 -0.00066
O13 -0.00146 -0.00020 0.00094
O14 0.00031 0.00065 -0.00174
O15 0.00069 -0.00052 -0.00053
O16 -0.00009 0.00103 0.00015
O17 0.00018 0.00017 0.00011
O18 0.00213 -0.00079 0.00027
O19 0.00084 0.00065 0.00025
O20 -0.00124 -0.00054 0.00006
O21 -0.00150 0.00208 -0.00098
O22 -0.00078 0.00080 0.00046
O23 -0.00074 -0.00030 -0.00043
O24 0.00012 0.00023 -0.00033
Al1 -0.00060 -0.00039 0.00118
Al2 0.00336 -0.00043 0.00011
Al3 0.00103 0.00112 -0.00060
Al4 -0.00203 -0.00056 0.00102
Al5 0.00159 -0.00105 -0.00070
Al6 0.00028 -0.00136 -0.00018
Al7 0.00062 -0.00205 0.00051
Al8 -0.00140 -0.00039 -0.00127
Al9 0.00014 0.00199 0.00118
Al10 -0.00180 -0.00133 -0.00070
P1 -0.00223 0.00344 0.00102
P2 -0.00037 -0.00068 0.00086
P3 -0.00078 -0.00393 0.00003
P4 -0.00002 -0.00083 -0.00067

N5 moved by 0.00465 0.00108 0.01422; energy -24427.750398
N1 -0.00051 0.00149 0.00031
N2 1.01400 0.49319 0.30133
N3 -0.00048 0.00049 0.00292
N4 0.00036 0.00102 -0.00060
N5 -1.01644 -0.48834 -0.31523
N6 -0.00056 0.00076 -0.00126
O1 0.00295 -0.00116 0.00125
O2 -0.00041 -0.00052 0.00099
O3 0.00035 -0.00034 -0.00078
O4 0.00032 -0.00046 0.00154
O5 0.00041 0.00011 0.00051
O6 -0.00011 0.00011 -0.00085
O7 0.00297 -0.00009 -0.00081
O8 0.00117 -0.00312 -0.00022
O9 -0.00066 0.00037 0.00001
O10 -0.00068 -0.00039 -0.00013
O11 -0.00008 0.00052 0.00000
O12 -0.00010 0.00040 -0.00067
O13 -0.00035 -0.00044 -0.00022
O14 0.00007 -0.00028 -0.00113
O15 0.00042 -0.00044 -0.00035
O16 -0.00003 0.00032 -0.00051
O17 0.00065 -0.00057 -0.00003
O18 0.00100 0.00024 -0.00149
O19 0.00098 0.00044 0.00031
O20 -0.00240 -0.00429 0.00633
O21 -0.00143 -0.00077 -0.00044
O22 -0.00055 0.00004 -0.00006
O23 -0.00056 0.00122 0.00445
O24 0.00009 0.00047 -0.00063
Al1 -0.00076 -0.00004 0.00076
Al2 -0.00025 -0.00028 0.00070
Al3 -0.00266 -0.00062 0.00007
Al4 0.00099 0.00090 0.00095
Al5 0.00368 0.00168 -0.00226
Al6 0.00009 -0.00114 -0.00011
Al7 0.00061 -0.00073 0.00100
Al8 -0.00119 0.00100 0.00139
Al9 0.00157 0.00102 -0.00095
Al10 -0.00200 0.00062 -0.00116
P1 -0.00228 0.00128 0.00234
P2 -0.00038 -0.00024 0.00074
P3 0.00148 -0.00244 0.00121
P4 0.00074 -0.00098 0.00079

N5 moved by -0.00465 -0.00108 -0.01422; energy -24427.750402
N1 0.00072 -0.00162 -0.00130
N2 -1.06154 -0.51839 -0.28631
N3 0.00075 -0.00148 -0.00133
N4 0.00046 0.00005 0.00016
N5 1.06258 0.51403 0.29912
N6 0.00017 -0.00015 -0.00105
O1 -0.00142 0.00233 0.00057
O2 -0.00030 -0.00115 0.00069
O3 -0.00009 -0.00029 0.00015
O4 -0.00100 0.00023 0.00030
O5 0.00034 0.00041 0.00000
O6 -0.00026 0.00012 -0.00093
O7 -0.00158 0.00170 0.00049
O8 -0.00133 -0.00240 0.00099
O9 -0.00026 0.00043 0.00030
O10 0.00021 -0.00046 -0.00025
O11 0.00008 0.00061 0.00034
O12 -0.00043 0.00079 -0.00071
O13 0.00109 0.00242 0.00025
O14 0.00016 -0.00018 -0.00147
O15 0.00021 -0.00040 -0.00024
O16 -0.00018 0.00059 0.00048
O17 0.00041 -0.00015 0.00051
O18 0.00020 -0.00147 0.00035
O19 0.00090 0.00059 0.00018
O20 0.00062 0.00327 -0.00537
O21 0.00034 0.00013 -0.00062
O22 0.00023 0.00002 -0.00008
O23 0.00106 -0.00095 -0.00325
O24 0.00008 -0.00012 -0.00016
Al1 -0.00082 -0.00006 0.00079
Al2 0.00195 -0.00082 -0.00104
Al3 0.00215 0.00083 -0.00049
Al4 -0.00187 0.00164 -0.00164
Al5 -0.00225 -0.00030 0.00012
Al6 0.00051 -0.00081 -0.00061
Al7 -0.00049 -0.00196 -0.00055
Al8 0.00043 -0.00022 -0.00116
Al9 -0.00036 0.00216 -0.00008
Al10 0.00049 -0.00101 0.00007
P1 0.00062 0.00286 0.00151
P2 -0.00033 -0.00070 0.00132
P3 -0.00150 0.00029 0.00031
P4 -0.00072 -0.00043 -0.00037

N6 moved by 0.01500 0.00000 0.00001; energy -24427.754279
N1 0.09739 0.26498 -0.34049
N2 -0.00023 -0.00325 -0.00105
N3 0.00016 -0.00054 0.00076
N4 0.00043 0.00059 -0.00025
N5 0.00076 -0.00036 -0.00101
N6 -0.12977 -0.26615 0.34039
O1 0.00271 0.00090 0.00081
O2 -0.00051 -0.00137 0.00273
O3 -0.00329 0.00234 -0.00459
O4 -0.00038 -0.00057 -0.00050
O5 0.00429 0.00274 0.00232
O6 -0.00035 -0.00009 -0.00126
O7 0.00455 0.00419 0.00447
O8 -0.00012 -0.00362 0.00030
O9 -0.00078 0.00068 -0.00059
O10 -0.00123 -0.00067 -0.00063
O11 0.01231 0.00917 -0.00854
O12 -0.00036 0.00054 -0.00160
O13 -0.00018 0.00106 0.00051
O14 0.00046 0.00029 -0.00220
O15 0.00071 -0.00071 -0.00064
O16 -0.00043 0.00067 -0.00028
O17 0.00001 -0.00028 0.00048
O18 0.00040 -0.00110 -0.00106
O19 0.00209 0.00042 0.00005
O20 -0.00119 -0.00064 0.00019
O21 -0.00077 -0.00075 -0.00127
O22 0.00913 -0.01372 0.00071
O23 0.00051 -0.00142 0.00120
O24 -0.00030 0.00139 -0.00132
Al1 -0.00096 -0.00150 -0.00063
Al2 0.00031 -0.00061 0.00173
Al3 -0.00648 0.00001 0.00042
Al4 0.00086 0.00335 0.00125
Al5 0.00152 0.00154 -0.00146
Al6 0.00075 -0.00158 0.00052
Al7 0.00443 -0.00017 -0.00138
Al8 -0.00065 0.00071 0.00086
Al9 0.00122 0.00240 -0.00037
Al10 0.00014 -0.00006 -0.00455
P1 0.00277 0.00381 0.00353
P2 -0.00058 0.00079 0.00293
P3 -0.00211 -0.00232 0.00625
P4 0.00279 -0.00110 0.00328

N6 moved by -0.01500 0.00000 -0.00001; energy -24427.754208
N1 -0.11244 -0.27534 0.35262
N2 -0.00158 0.00285 0.00117
N3 0.00013 -0.00049 0.00078
N4 0.00040 0.00047 -0.00018
N5 -0.00029 0.00126 -0.00002
N6 0.14489 0.27781 -0.35661
O1 -0.00106 0.00017 0.00100
O2 -0.00021 -0.00026 -0.00099
O3 0.00356 -0.00289 0.00390
O4 -0.00034 0.00036 0.00230
O5 -0.00372 -0.00233 -0.00182
O6 -0.00002 0.00033 -0.00051
O7 -0.00291 -0.00243 -0.00446
O8 0.00001 -0.00190 0.00046
O9 -0.00011 0.00014 0.00090
O10 0.00070 -0.00019 0.00026
O11 -0.01252 -0.00832 0.00918
O12 -0.00019 0.00062 0.00025
O13 0.00091 0.00098 -0.00054
O14 -0.00016 -0.00078 -0.00042
O15 -0.00005 -0.00015 0.00007
O16 0.00023 0.00028 0.00026
O17 0.00106 -0.00039 -0.00012
O18 0.00089 -0.00014 -0.00007
O19 -0.00027 0.00059 0.00041
O20 -0.00061 -0.00030 0.00057
O21 -0.00033 0.00014 0.00019
O22 -0.00934 0.01333 -0.00073
O23 -0.00022 0.00166 0.00010
O24 0.00046 -0.00101 0.00053
Al1 -0.00069 0.00140 0.00227
Al2 0.00151 -0.00039 -0.00214
Al3 0.00579 0.00026 -0.00105
Al4 -0.00181 -0.00084 -0.00189
Al5 0.00006 -0.00011 -0.00051
Al6 -0.00021 -0.00045 -0.00123
Al7 -0.00423 -0.00292 0.00201
Al8 -0.00019 0.00004 -0.00068
Al9 0.00003 0.00081 -0.00067
Al10 -0.00167 -0.00037 0.00352
P1 -0.00461 0.00035 0.00039
P2 0.00001 -0.00167 -0.00095
P3 0.00188 0.00013 -0.00471
P4 -0.00271 -0.00034 -0.00284

N6 moved by 0.00467 0.01426 0.00000; energy -24427.748141
N1 0.29153 0.88389 -1.14920
N2 -0.00195 0.00187 0.00089
N3 0.00014 -0.00051 0.00067
N4 0.00045 0.00056 -0.00014
N5 -0.00061 0.00194 -0.00001
N6 -0.30656 -0.90494 1.15015
O1 0.00076 0.00045 0.00102
O2 0.00328 -0.00066 -0.00302
O3 -0.00217 0.00112 -0.00188
O4 -0.00042 -0.00017 0.00049
O5 0.00546 0.00375 0.00272
O6 0.00013 0.00033 -0.00036
O7 0.00748 0.00493 0.00338
O8 0.00017 -0.00281 -0.00020
O9 -0.00078 -0.00002 0.00001
O10 -0.00011 -0.00029 -0.00023
O11 0.00950 0.00269 -0.00727
O12 -0.00002 0.00034 -0.00035
O13 0.00027 0.00099 -0.00023
O14 -0.00080 0.00166 -0.00115
O15 0.00013 0.00014 -0.00106
O16 -0.00017 0.00004 -0.00024
O17 0.00039 -0.00092 0.00130
O18 0.00055 -0.00097 -0.00187
O19 0.00189 0.00121 0.00206
O20 -0.00059 -0.00013 -0.00038
O21 0.00000 -0.00034 -0.00067
O22 -0.00876 0.00811 -0.00340
O23 -0.00026 -0.00031 0.00208
O24 -0.00007 0.00083 -0.00079
Al1 0.00038 0.00163 -0.00208
Al2 0.00012 -0.00149 -0.00025
Al3 -0.00137 -0.00584 -0.00082
Al4 0.00186 0.00194 -0.00032
Al5 0.00073 0.00107 -0.00213
Al6 0.00046 -0.00065 -0.00084
Al7 0.00113 -0.00182 0.00385
Al8 -0.00034 0.00054 0.00108
Al9 -0.00043 -0.00004 0.00082
Al10 0.00096 0.00092 -0.00066
P1 0.00019 0.00281 0.00550
P2 -0.00141 -0.00025 0.00008
P3 -0.00233 -0.00106 0.00194
P4 0.00118 -0.00059 0.00148

N6 moved by -0.00467 -0.01426 0.00000; energy -24427.748274
N1 -0.28236 -0.85770 1.06734
N2 0.00011 -0.00229 -0.00079
N3 0.00015 -0.00052 0.00087
N4 0.00038 0.00051 -0.00030
N5 0.00107 -0.00102 -0.00101
N6 0.29702 0.87925 -1.07186
O1 0.00083 0.00061 0.00083
O2 -0.00389 -0.00096 0.00463
O3 0.00246 -0.00166 0.00126
O4 -0.00030 0.00000 0.00135
O5 -0.00487 -0.00330 -0.00214
O6 -0.00052 -0.00011 -0.00141
O7 -0.00550 -0.00316 -0.00334
O8 -0.00028 -0.00262 0.00093
O9 -0.00012 0.00080 0.00029
O10 -0.00040 -0.00056 -0.00013
O11 -0.00967 -0.00153 0.00771
O12 -0.00054 0.00081 -0.00099
O13 0.00046 0.00101 0.00023
O14 0.00109 -0.00223 -0.00136
O15 0.00052 -0.00096 0.00049
O16 -0.00002 0.00091 0.00018
O17 0.00064 0.00014 -0.00088
O18 0.00082 -0.00030 0.00075
O19 -0.00009 -0.00026 -0.00164
O20 -0.00123 -0.00079 0.00118
O21 -0.00109 -0.00021 -0.00034
O22 0.00860 -0.00800 0.00340
O23 0.00052 0.00055 -0.00074
O24 0.00024 -0.00044 0.00000
Al1 -0.00209 -0.00163 0.00375
Al2 0.00170 0.00048 -0.00033
Al3 0.00069 0.00580 0.00014
Al4 -0.00273 0.00074 -0.00033
Al5 0.00083 0.00031 0.00020
Al6 0.00011 -0.00133 0.00014
Al7 -0.00104 -0.00100 -0.00329
Al8 -0.00051 0.00014 -0.00091
Al9 0.00168 0.00319 -0.00187
Al10 -0.00247 -0.00132 -0.00047
P1 -0.00227 0.00126 -0.00150
P2 0.00090 -0.00059 0.00185
P3 0.00233 -0.00116 -0.00082
P4 -0.00114 -0.00089 -0.00109

N6 moved by 0.00465 0.00108 0.01422; energy -24427.748485
N1 -0.25824 -0.82246 1.07738
N2 -0.00142 0.00215 0.00088
N3 0.00016 -0.00060 0.00088
N4 0.00040 0.00065 -0.00031
N5 -0.00094 0.00125 -0.00039
N6 0.25297 0.82163 -1.09378
O1 -0.00004 0.00043 0.00206
O2 0.00085 0.00135 0.00004
O3 0.00068 0.00105 -0.00084
O4 -0.00009 -0.00049 -0.00019
O5 0.00144 -0.00091 0.00217
O6 -0.00098 -0.00126 -0.00194
O7 0.00612 0.00417 0.00823
O8 -0.00065 -0.00320 0.00024
O9 -0.00053 0.00039 -0.00097
O10 -0.00073 -0.00015 -0.00034
O11 -0.00156 -0.00058 -0.00181
O12 -0.00093 0.00117 -0.00292
O13 0.00097 0.00067 0.00037
O14 0.00108 -0.00310 0.00084
O15 0.00044 -0.00009 -0.00023
O16 0.00001 0.00032 -0.00090
O17 -0.00005 -0.00179 0.00235
O18 -0.00033 -0.00059 -0.00067
O19 0.00086 -0.00115 -0.00159
O20 -0.00100 -0.00057 -0.00023
O21 -0.00177 -0.00069 0.00024
O22 0.00169 -0.00305 0.00125
O23 -0.00293 -0.00396 0.00069
O24 -0.00008 0.00020 -0.00082
Al1 -0.00485 0.00210 0.00611
Al2 -0.00064 -0.00140 0.00414
Al3 -0.00374 -0.00303 -0.00559
Al4 0.00051 0.00222 0.00166
Al5 0.00279 0.00187 0.00193
Al6 0.00107 0.00009 0.00071
Al7 0.00002 -0.00102 0.00378
Al8 -0.00053 0.00069 0.00090
Al9 0.00112 0.00103 -0.00028
Al10 -0.00131 0.00175 -0.00515
P1 0.00377 0.00302 -0.00014
P2 0.00282 0.00328 0.00683
P3 0.00297 -0.00016 -0.00640
P4 0.00062 -0.00125 0.00178

N6 moved by -0.00465 -0.00108 -0.01422; energy -24427.748386
N1 0.29051 0.88714 -1.12203
N2 -0.00038 -0.00261 -0.00080
N3 0.00012 -0.00042 0.00066
N4 0.00044 0.00041 -0.00013
N5 0.00140 -0.00036 -0.00065
N6 -0.28558 -0.88614 1.13505
O1 0.00159 0.00064 -0.00019
O2 -0.00156 -0.00302 0.00157
O3 -0.00042 -0.00167 0.00018
O4 -0.00060 0.00021 0.00190
O5 -0.00097 0.00129 -0.00197
O6 0.00059 0.00145 0.00008
O7 -0.00470 -0.00252 -0.00831
O8 0.00051 -0.00244 0.00059
O9 -0.00038 0.00042 0.00124
O10 0.00023 -0.00071 -0.00007
O11 0.00168 0.00184 0.00216
O12 0.00040 0.00007 0.00144
O13 -0.00022 0.00128 -0.00031
O14 -0.00081 0.00256 -0.00336
O15 0.00020 -0.00075 -0.00040
O16 -0.00021 0.00061 0.00086
O17 0.00113 0.00104 -0.00174
O18 0.00144 -0.00061 -0.00045
O19 0.00104 0.00215 0.00198
O20 -0.00079 -0.00037 0.00095
O21 0.00070 0.00014 -0.00123
O22 -0.00206 0.00329 -0.00125
O23 0.00342 0.00448 0.00057
O24 0.00024 0.00015 0.00001
Al1 0.00321 -0.00218 -0.00444
Al2 0.00221 0.00031 -0.00422
Al3 0.00320 0.00312 0.00552
Al4 -0.00135 0.00031 -0.00228
Al5 -0.00136 -0.00041 -0.00400
Al6 -0.00045 -0.00205 -0.00138
Al7 -0.00001 -0.00180 -0.00344
Al8 -0.00028 0.00013 -0.00068
Al9 0.00011 0.00216 -0.00068
Al10 0.00007 -0.00198 0.00386
P1 -0.00508 0.00124 0.00367
P2 -0.00359 -0.00421 -0.00449
P3 -0.00304 -0.00202 0.00748
P4 -0.00060 -0.00019 -0.00127

O1 moved by 0.01500 0.00000 0.00001; energy -24427.749023
N1 -0.00153 0.00048 0.00059
N2 -0.00255 0.00007 -0.00050
N3 -0.00005 -0.00018 0.00097
N4 0.00098 0.00005 -0.00023
N5 0.00238 -0.00288 0.00136
N6 0.00168 -0.00036 -0.00255
O1 -0.82883 -0.03246 -0.13427
O2 -0.00016 -0.00414 0.00329
O3 -0.00049 0.00001 -0.00048
O4 -0.00034 0.00065 0.00148
O5 0.01410 0.01199 -0.02053
O6 -0.00038 -0.00094 -0.00546
O7 0.00060 0.00013 -0.00068
O8 0.00205 -0.00093 -0.00182
O9 -0.00116 0.00049 0.00594
O10 -0.00056 0.00047 0.00099
O11 0.01693 0.01602 0.01459
O12 0.00080 0.00232 -0.00525
O13 0.04243 -0.00235 0.00431
O14 0.02112 -0.03111 0.04153
O15 0.00075 -0.00124 0.00035
O16 0.00353 0.00003 0.00009
O17 0.00607 -0.00113 0.00049
O18 -0.00162 0.00117 -0.00090
O19 0.01263 -0.00046 -0.00027
O20 -0.00119 0.00001 0.00183
O21 0.06426 0.02541 0.01348
O22 0.07480 -0.02610 -0.02431
O23 0.00615 -0.00059 0.00003
O24 -0.00139 0.00060 0.00083
Al1 -0.00783 0.00539 -0.01569
Al2 0.00039 -0.00095 0.00165
Al3 -0.00156 0.00263 0.00014
Al4 -0.00026 -0.00403 -0.00997
Al5 -0.02773 0.00056 0.01049
Al6 0.00327 -0.00043 -0.00102
Al7 -0.03262 -0.00434 0.00401
Al8 -0.00191 0.00061 0.00063
Al9 0.00142 0.00167 -0.00263
Al10 0.20280 0.11123 -0.01073
P1 0.00130 0.00091 0.00287
P2 -0.01262 0.00258 0.02073
P3 0.44189 -0.06763 0.10653
P4 0.00246 -0.00324 -0.00197

O1 moved by -0.01500 0.00000 -0.00001; energy -24427.748832
N1 0.00176 -0.00058 -0.00162
N2 0.00065 -0.00049 0.00054
N3 0.00035 -0.00087 0.00053
N4 -0.00016 0.00104 -0.00022
N5 -0.00184 0.00386 -0.00238
N6 -0.00209 0.00095 0.00030
O1 0.86381 0.01140 0.15273
O2 -0.00055 0.00246 -0.00162
O3 0.00078 -0.00062 -0.00015
O4 -0.00038 -0.00087 0.00033
O5 -0.01346 -0.01139 0.02110
O6 0.00001 0.00116 0.00369
O7 0.00082 0.00146 0.00037
O8 -0.00215 -0.00468 0.00263
O9 0.00023 0.00032 -0.00561
O10 0.00006 -0.00134 -0.00138
O11 -0.01703 -0.01471 -0.01420
O12 -0.00133 -0.00114 0.00389
O13 -0.04121 0.00442 -0.00427
O14 -0.02051 0.03084 -0.04428
O15 -0.00010 0.00039 -0.00094
O16 -0.00374 0.00088 -0.00005
O17 -0.00504 0.00043 0.00002
O18 0.00289 -0.00241 -0.00021
O19 -0.01072 0.00150 0.00077
O20 -0.00061 -0.00091 -0.00109
O21 -0.06689 -0.02669 -0.01537
O22 -0.07667 0.02722 0.02470
O23 -0.00589 0.00081 0.00126
O24 0.00156 -0.00023 -0.00161
Al1 0.00623 -0.00545 0.01714
Al2 0.00137 -0.00012 -0.00206
Al3 0.00100 -0.00246 -0.00059
Al4 -0.00061 0.00654 0.00930
Al5 0.02934 0.00101 -0.01257
Al6 -0.00267 -0.00156 0.00023
Al7 0.03280 0.00155 -0.00369
Al8 0.00107 0.00019 -0.00049
Al9 -0.00019 0.00152 0.00163
Al10 -0.18723 -0.10037 0.00898
P1 -0.00309 0.00329 0.00099
P2 0.01192 -0.00352 -0.01871
P3 -0.48998 0.07537 -0.12048
P4 -0.00245 0.00180 0.00239

O1 moved by 0.00467 0.01426 0.00000; energy -24427.753236
N1 -0.00031 0.00015 -0.00027
N2 -0.00317 0.00411 -0.00186
N3 0.00010 -0.00031 0.00033
N4 0.00058 0.00054 -0.00004
N5 0.00113 0.00996 -0.00251
N6 0.00075 -0.00010 -0.00181
O1 -0.29078 -0.19261 0.00144
O2 -0.00034 0.00148 0.00096
O3 0.00001 0.00091 0.00124
O4 -0.00055 0.00066 0.00153
O5 0.01290 0.00583 -0.01599
O6 -0.00134 -0.00284 -0.00362
O7 0.00032 0.00202 -0.00027
O8 0.00106 0.00173 -0.00112
O9 -0.00051 0.00047 0.00077
O10 0.00011 0.00061 0.00088
O11 0.01557 0.00780 0.01023
O12 -0.00026 0.00289 -0.00461
O13 0.01151 -0.00800 -0.00211
O14 -0.02351 -0.00579 -0.01943
O15 0.00040 -0.00010 0.00004
O16 0.00082 -0.00185 0.00059
O17 0.00399 0.00046 0.00244
O18 -0.00086 0.00167 -0.00079
O19 0.00342 -0.00062 -0.00236
O20 -0.00091 0.00188 -0.00006
O21 0.06289 0.01132 0.01366
O22 -0.00131 -0.01620 -0.00129
O23 0.00288 0.00272 0.00199
O24 -0.00076 -0.00116 0.00135
Al1 -0.00125 -0.00243 0.00244
Al2 0.00101 -0.00415 0.00181
Al3 0.00030 -0.00311 -0.00236
Al4 -0.00012 -0.00576 -0.00597
Al5 -0.01504 -0.00219 0.00784
Al6 0.00160 0.00257 -0.00133
Al7 -0.00996 0.00234 0.00088
Al8 -0.00100 0.00140 0.00107
Al9 -0.00001 -0.00055 -0.00051
Al10 0.16702 0.11132 -0.00847
P1 0.00040 -0.00216 0.00068
P2 -0.00478 0.00361 0.01629
P3 0.06777 0.07332 0.01185
P4 0.00024 -0.00188 -0.00354

O1 moved by -0.00467 -0.01426 0.00000; energy -24427.753251
N1 0.00050 -0.00024 -0.00070
N2 0.00144 -0.00485 0.00205
N3 0.00019 -0.00072 0.00120
N4 0.00025 0.00052 -0.00039
N5 -0.00062 -0.00945 0.00160
N6 -0.00112 0.00070 -0.00051
O1 0.27740 0.19075 0.00012
O2 -0.00036 -0.00318 0.00076
O3 0.00028 -0.00152 -0.00187
O4 -0.00017 -0.00087 0.00028
O5 -0.01189 -0.00519 0.01619
O6 0.00096 0.00303 0.00180
O7 0.00109 -0.00044 -0.00002
O8 -0.00117 -0.00722 0.00190
O9 -0.00042 0.00033 -0.00038
O10 -0.00061 -0.00147 -0.00126
O11 -0.01522 -0.00651 -0.00966
O12 -0.00027 -0.00169 0.00320
O13 -0.01059 0.00997 0.00209
O14 0.02394 0.00490 0.01708
O15 0.00025 -0.00076 -0.00061
O16 -0.00099 0.00277 -0.00062
O17 -0.00288 -0.00119 -0.00194
O18 0.00210 -0.00288 -0.00032
O19 -0.00140 0.00164 0.00283
O20 -0.00090 -0.00279 0.00083
O21 -0.06504 -0.01210 -0.01524
O22 0.00163 0.01614 0.00098
O23 -0.00256 -0.00244 -0.00067
O24 0.00092 0.00154 -0.00213
Al1 -0.00043 0.00238 -0.00112
Al2 0.00075 0.00308 -0.00219
Al3 -0.00090 0.00329 0.00188
Al4 -0.00078 0.00821 0.00519
Al5 0.01648 0.00359 -0.00983
Al6 -0.00100 -0.00454 0.00057
Al7 0.00978 -0.00504 -0.00036
Al8 0.00016 -0.00065 -0.00090
Al9 0.00126 0.00374 -0.00054
Al10 -0.15661 -0.10777 0.00704
P1 -0.00213 0.00629 0.00314
P2 0.00397 -0.00445 -0.01402
P3 -0.06509 -0.07535 -0.00942
P4 -0.00020 0.00043 0.00396

O1 moved by 0.00465 0.00108 0.01422; energy -24427.753120
N1 -0.00016 0.00092 -0.00144
N2 -0.00144 -0.00070 -0.00004
N3 -0.00083 0.00122 0.00262
N4 0.00076 -0.00143 0.00042
N5 0.00179 -0.00392 0.00023
N6 0.00033 0.00021 -0.00047
O1 -0.39110 0.02283 -0.17676
O2 -0.00022 -0.00521 0.00385
O3 -0.00004 0.00036 0.00043
O4 -0.00065 0.00051 0.00285
O5 -0.00239 -0.00091 -0.00394
O6 -0.00034 -0.00026 0.00104
O7 0.00081 0.00106 -0.00005
O8 0.00077 -0.00119 -0.00150
O9 -0.00115 0.00049 0.00785
O10 0.00026 0.00001 0.00132
O11 0.01741 0.01363 0.00815
O12 0.00090 -0.00058 0.00121
O13 0.01736 -0.00400 -0.00428
O14 0.04824 -0.04267 0.03910
O15 0.00014 -0.00178 0.00214
O16 0.00076 -0.00079 0.00231
O17 0.00336 0.00034 0.00488
O18 -0.00081 0.00099 -0.00038
O19 0.00759 0.00045 0.00307
O20 -0.00106 0.00009 0.00266
O21 0.04448 0.01594 -0.00498
O22 -0.01154 0.00185 -0.01191
O23 0.00260 0.00064 -0.00040
O24 -0.00007 0.00155 0.00236
Al1 -0.00637 0.00591 -0.01861
Al2 -0.00004 -0.00174 -0.00290
Al3 -0.00065 0.00107 -0.00069
Al4 -0.00020 -0.00367 -0.00997
Al5 -0.01388 -0.00010 0.00802
Al6 0.00131 -0.00089 -0.00769
Al7 -0.00958 0.00040 -0.00129
Al8 -0.00026 0.00180 -0.00140
Al9 0.00146 0.00313 -0.00446
Al10 0.05770 0.03283 0.01631
P1 0.00012 0.00036 0.00266
P2 -0.00342 0.00180 0.00041
P3 0.23808 -0.03689 0.14314
P4 -0.00002 -0.00363 -0.00386

O1 moved by -0.00465 -0.00108 -0.01422; energy -24427.753056
N1 0.00035 -0.00103 0.00048
N2 -0.00044 0.00022 0.00010
N3 0.00109 -0.00223 -0.00099
N4 0.00006 0.00247 -0.00078
N5 -0.00126 0.00484 -0.00129
N6 -0.00071 0.00039 -0.00185
O1 0.40747 -0.02573 0.18031
O2 -0.00049 0.00359 -0.00218
O3 0.00033 -0.00098 -0.00105
O4 -0.00007 -0.00074 -0.00105
O5 0.00304 0.00139 0.00459
O6 -0.00002 0.00050 -0.00279
O7 0.00061 0.00052 -0.00026
O8 -0.00089 -0.00434 0.00228
O9 0.00025 0.00032 -0.00756
O10 -0.00076 -0.00088 -0.00169
O11 -0.01720 -0.01231 -0.00778
O12 -0.00144 0.00175 -0.00255
O13 -0.01649 0.00606 0.00423
O14 -0.04923 0.04365 -0.04254
O15 0.00050 0.00094 -0.00272
O16 -0.00095 0.00173 -0.00236
O17 -0.00228 -0.00107 -0.00442
O18 0.00206 -0.00221 -0.00075
O19 -0.00579 0.00058 -0.00257
O20 -0.00074 -0.00102 -0.00191
O21 -0.04640 -0.01689 0.00400
O22 0.01181 -0.00189 0.01165
O23 -0.00229 -0.00034 0.00173
O24 0.00024 -0.00119 -0.00316
Al1 0.00482 -0.00602 0.02023
Al2 0.00180 0.00070 0.00251
Al3 0.00008 -0.00092 0.00019
Al4 -0.00072 0.00617 0.00931
Al5 0.01542 0.00148 -0.01004
Al6 -0.00076 -0.00108 0.00697
Al7 0.00956 -0.00312 0.00182
Al8 -0.00057 -0.00104 0.00159
Al9 -0.00023 0.00006 0.00344
Al10 -0.05895 -0.03313 -0.01851
P1 -0.00188 0.00379 0.00120
P2 0.00278 -0.00275 0.00150
P3 -0.25174 0.03752 -0.14164
P4 0.00004 0.00223 0.00428

O2 moved by 0.01500 0.00000 0.00001; energy -24427.754013
N1 0.00928 -0.00491 -0.01843
N2 -0.00084 -0.00018 0.00000
N3 -0.00010 -0.00047 0.00051
N4 0.00050 0.00046 0.00003
N5 0.00019 0.00054 -0.00057
N6 -0.00036 0.00406 -0.00010
O1 0.00099 0.00048 0.00098
O2 -0.16771 -0.01200 0.08258
O3 0.01535 -0.00931 0.00398
O4 0.00472 -0.00042 0.00087
O5 0.00398 -0.00012 -0.00099
O6 0.00441 0.00099 0.00084
O7 0.00111 0.00050 -0.00117
O8 -0.00001 -0.00234 0.00068
O9 -0.00294 -0.01139 -0.00727
O10 0.02262 0.01387 -0.00227
O11 0.00056 0.00026 -0.00219
O12 0.00665 -0.00133 0.00165
O13 0.00053 0.00139 -0.00058
O14 -0.00369 -0.00398 0.00293
O15 -0.01144 -0.01686 0.01253
O16 0.00108 -0.00085 -0.00020
O17 0.00261 -0.00295 -0.00082
O18 -0.00216 -0.00008 0.00065
O19 0.01351 0.01243 -0.00092
O20 0.00804 -0.00236 -0.01549
O21 -0.00104 -0.00072 0.00009
O22 -0.00126 0.00128 0.00033
O23 -0.00609 0.00087 0.00188
O24 0.00453 0.00051 0.00075
Al1 0.03735 0.02085 -0.00526
Al2 -0.00977 0.00259 -0.00086
Al3 0.05420 -0.03086 -0.01339
Al4 0.00358 0.00598 0.00751
Al5 0.00149 -0.00035 -0.00121
Al6 -0.00461 0.00227 -0.00087
Al7 -0.00045 -0.00183 0.00310
Al8 -0.00395 0.00130 -0.00285
Al9 0.06404 0.02961 -0.04003
Al10 -0.00191 -0.00037 0.00068
P1 -0.00031 0.00161 0.00148
P2 -0.01851 0.00182 0.00001
P3 0.00030 -0.00084 -0.00205
P4 -0.02447 0.00080 -0.00656

O2 moved by -0.01500 0.00000 -0.00001; energy -24427.754030
N1 -0.00913 0.00498 0.01771
N2 -0.00096 -0.00028 0.00009
N3 0.00039 -0.00055 0.00103
N4 0.00034 0.00060 -0.00047
N5 0.00028 0.00035 -0.00046
N6 -0.00005 -0.00359 -0.00216
O1 0.00060 0.00058 0.00081
O2 0.16590 0.00309 -0.07902
O3 -0.01518 0.00885 -0.00461
O4 -0.00537 0.00021 0.00087
O5 -0.00324 0.00061 0.00153
O6 -0.00479 -0.00080 -0.00264
O7 0.00034 0.00108 0.00085
O8 -0.00009 -0.00318 0.00010
O9 0.00186 0.01228 0.00763
O10 -0.02289 -0.01444 0.00181
O11 -0.00058 0.00087 0.00255
O12 -0.00719 0.00247 -0.00303
O13 0.00022 0.00061 0.00056
O14 0.00392 0.00367 -0.00564
O15 0.01239 0.01571 -0.01291
O16 -0.00125 0.00175 0.00018
O17 -0.00158 0.00220 0.00130
O18 0.00344 -0.00115 -0.00173
O19 -0.01165 -0.01161 0.00141
O20 -0.00983 0.00146 0.01602
O21 -0.00003 0.00016 -0.00114
O22 0.00099 -0.00123 -0.00049
O23 0.00643 -0.00069 -0.00063
O24 -0.00432 -0.00004 -0.00159
Al1 -0.03852 -0.01965 0.00680
Al2 0.01152 -0.00363 0.00055
Al3 -0.05583 0.03401 0.01398
Al4 -0.00441 -0.00343 -0.00823
Al5 0.00007 0.00179 -0.00079
Al6 0.00525 -0.00428 0.00017
Al7 0.00056 -0.00085 -0.00268
Al8 0.00298 -0.00057 0.00297
Al9 -0.06127 -0.02360 0.03595
Al10 0.00048 0.00006 -0.00177
P1 -0.00151 0.00252 0.00236
P2 0.01780 -0.00262 0.00202
P3 -0.00047 -0.00143 0.00360
P4 0.02445 -0.00232 0.00711

O2 moved by 0.00467 0.01426 0.00000; energy -24427.751667
N1 0.00216 -0.00506 -0.00571
N2 -0.00099 -0.00048 -0.00003
N3 0.00038 -0.00013 0.00022
N4 0.00023 0.00029 0.00017
N5 0.00032 0.00064 -0.00026
N6 -0.00078 0.00182 0.00151
O1 -0.00225 0.00385 -0.00269
O2 -0.05925 -0.48346 0.08639
O3 -0.00209 -0.00112 0.00058
O4 -0.00099 -0.00153 -0.00149
O5 0.00352 0.00002 -0.00295
O6 0.00430 0.00488 0.00171
O7 0.00007 -0.00111 0.00025
O8 -0.00010 -0.00539 -0.00188
O9 -0.01556 0.02446 0.02028
O10 0.02207 0.00980 -0.00327
O11 -0.00058 0.00129 0.00166
O12 0.00450 -0.00456 0.00330
O13 0.00052 0.00656 0.00080
O14 -0.00330 0.02073 -0.02218
O15 -0.02751 0.04860 -0.05312
O16 -0.00407 0.00844 -0.00288
O17 -0.00221 -0.00176 0.00330
O18 0.00246 -0.00552 0.00393
O19 0.02731 0.01543 -0.00271
O20 0.00149 -0.01019 -0.00372
O21 0.00416 0.00782 -0.00169
O22 0.00188 0.00192 -0.00434
O23 -0.00017 0.02019 0.02326
O24 0.00279 0.01132 -0.00210
Al1 0.02634 0.18475 0.00053
Al2 -0.00160 0.00750 -0.00293
Al3 -0.00791 0.08316 0.00662
Al4 0.00332 0.01138 -0.01165
Al5 -0.00765 -0.00841 -0.00737
Al6 0.00862 -0.01503 -0.00331
Al7 -0.00119 -0.00600 0.00197
Al8 0.01268 -0.00037 0.01364
Al9 0.04731 0.09476 -0.05544
Al10 0.00180 -0.00366 0.00232
P1 -0.00153 0.00622 0.00050
P2 -0.02491 0.00354 -0.00077
P3 -0.00260 -0.01601 0.01634
P4 -0.01098 -0.00959 0.00320

O2 moved by -0.00467 -0.01426 0.00000; energy -24427.751633
N1 -0.00177 0.00500 0.00446
N2 -0.00083 0.00000 0.00012
N3 -0.00010 -0.00091 0.00132
N4 0.00060 0.00079 -0.00061
N5 0.00016 0.00025 -0.00077
N6 0.00037 -0.00120 -0.00381
O1 0.00390 -0.00282 0.00454
O2 0.05900 0.49449 -0.08038
O3 0.00253 0.00039 -0.00117
O4 0.00029 0.00128 0.00329
O5 -0.00282 0.00053 0.00349
O6 -0.00472 -0.00467 -0.00352
O7 0.00135 0.00270 -0.00056
O8 -0.00002 -0.00018 0.00264
O9 0.01483 -0.02394 -0.02024
O10 -0.02232 -0.01058 0.00283
O11 0.00058 -0.00012 -0.00132
O12 -0.00507 0.00583 -0.00472
O13 0.00023 -0.00455 -0.00081
O14 0.00362 -0.02140 0.01978
O15 0.02755 -0.04879 0.05153
O16 0.00386 -0.00751 0.00285
O17 0.00328 0.00110 -0.00285
O18 -0.00116 0.00432 -0.00498
O19 -0.02579 -0.01470 0.00324
O20 -0.00351 0.00929 0.00468
O21 -0.00526 -0.00845 0.00066
O22 -0.00219 -0.00184 0.00423
O23 0.00037 -0.01974 -0.02169
O24 -0.00261 -0.01102 0.00134
Al1 -0.02939 -0.20529 0.00182
Al2 0.00345 -0.00864 0.00258
Al3 0.00431 -0.07930 -0.00549
Al4 -0.00424 -0.00907 0.01099
Al5 0.00920 0.00988 0.00536
Al6 -0.00805 0.01309 0.00261
Al7 0.00131 0.00326 -0.00152
Al8 -0.01354 0.00121 -0.01353
Al9 -0.04169 -0.08755 0.04869
Al10 -0.00326 0.00331 -0.00341
P1 -0.00028 -0.00203 0.00333
P2 0.02444 -0.00459 0.00286
P3 0.00247 0.01388 -0.01499
P4 0.01091 0.00826 -0.00287

O2 moved by 0.00465 0.00108 0.01422; energy -24427.754236
N1 -0.01350 0.00445 0.01346
N2 -0.00106 -0.00036 0.00000
N3 -0.00022 -0.00049 0.00078
N4 0.00061 0.00036 -0.00029
N5 0.00041 0.00052 -0.00043
N6 0.00149 -0.00294 -0.00162
O1 0.00295 0.00010 0.00296
O2 0.02329 0.01642 -0.15535
O3 -0.00097 0.00036 -0.00499
O4 0.00196 -0.00099 -0.00127
O5 0.00144 -0.00062 -0.00258
O6 -0.00087 -0.00037 -0.00300
O7 0.00134 0.00114 0.00267
O8 0.00107 -0.00364 0.00491
O9 -0.00888 0.01547 0.00247
O10 0.00407 0.00285 -0.00538
O11 -0.00085 0.00188 0.00410
O12 0.00039 0.00183 -0.00351
O13 0.00043 0.00304 0.00287
O14 0.00065 -0.01436 0.00510
O15 0.00784 -0.04122 0.01305
O16 0.00126 -0.00111 0.00283
O17 -0.00140 0.00103 0.00265
O18 0.00598 -0.00067 0.01291
O19 0.00289 0.00239 -0.00511
O20 -0.01245 0.00031 0.00773
O21 -0.00099 -0.00199 0.00090
O22 -0.00056 -0.00106 0.00337
O23 -0.00033 0.01812 0.00926
O24 0.00112 0.00283 -0.00242
Al1 0.00662 0.01941 0.02945
Al2 0.00518 -0.00240 -0.00037
Al3 0.00472 0.00943 0.03577
Al4 0.00211 -0.00443 -0.01052
Al5 -0.00302 -0.00125 -0.00848
Al6 0.00358 -0.00326 0.00158
Al7 0.00166 -0.00044 -0.00633
Al8 -0.00813 0.00163 -0.00869
Al9 -0.01560 -0.02553 0.06306
Al10 -0.00146 -0.00146 -0.00240
P1 -0.00558 0.00300 -0.00531
P2 -0.00307 -0.00001 0.00754
P3 -0.00025 0.00311 -0.00687
P4 -0.00388 -0.00110 0.00550

O2 moved by -0.00465 -0.00108 -0.01422; energy -24427.754218
N1 0.01342 -0.00442 -0.01436
N2 -0.00075 -0.00011 0.00009
N3 0.00050 -0.00054 0.00075
N4 0.00022 0.00070 -0.00014
N5 0.00006 0.00037 -0.00060
N6 -0.00186 0.00344 -0.00061
O1 -0.00134 0.00095 -0.00116
O2 -0.02557 -0.02104 0.15759
O3 0.00128 -0.00100 0.00436
O4 -0.00267 0.00078 0.00310
O5 -0.00069 0.00114 0.00307
O6 0.00052 0.00060 0.00122
O7 0.00007 0.00045 -0.00296
O8 -0.00118 -0.00185 -0.00412
O9 0.00805 -0.01482 -0.00214
O10 -0.00463 -0.00373 0.00501
O11 0.00084 -0.00076 -0.00375
O12 -0.00092 -0.00064 0.00216
O13 0.00031 -0.00102 -0.00289
O14 -0.00039 0.01381 -0.00772
O15 -0.00718 0.04095 -0.01353
O16 -0.00146 0.00202 -0.00284
O17 0.00245 -0.00175 -0.00216
O18 -0.00477 -0.00055 -0.01420
O19 -0.00095 -0.00135 0.00561
O20 0.01081 -0.00119 -0.00704
O21 -0.00009 0.00140 -0.00196
O22 0.00029 0.00110 -0.00352
O23 0.00060 -0.01763 -0.00791
O24 -0.00096 -0.00249 0.00165
Al1 -0.00800 -0.01825 -0.02776
Al2 -0.00342 0.00133 -0.00005
Al3 -0.00534 -0.00939 -0.03654
Al4 -0.00306 0.00700 0.00987
Al5 0.00455 0.00267 0.00647
Al6 -0.00298 0.00130 -0.00232
Al7 -0.00155 -0.00225 0.00675
Al8 0.00726 -0.00088 0.00881
Al9 0.01834 0.02994 -0.06451
Al10 0.00001 0.00113 0.00135
P1 0.00385 0.00111 0.00914
P2 0.00229 -0.00088 -0.00546
P3 0.00010 -0.00533 0.00838
P4 0.00395 -0.00031 -0.00513

O3 moved by 0.01500 0.00000 0.00001; energy -24427.751124
N1 0.01101 -0.01038 0.00989
N2 -0.00007 0.00007 -0.00079
N3 0.00080 -0.00043 0.00147
N4 0.00000 0.00044 -0.00070
N5 -0.00027 0.00012 -0.00009
N6 -0.00367 -0.00103 0.00069
O1 0.00018 0.00059 0.00091
O2 0.01498 -0.00835 -0.00480
O3 -0.55485 0.14617 -0.24866
O4 -0.01583 0.00060 0.02424
O5 -0.00044 0.00076 -0.00178
O6 -0.00252 0.00055 -0.00263
O7 -0.00026 0.00222 0.00353
O8 -0.00090 -0.00244 0.00309
O9 0.00132 -0.00542 -0.00005
O10 0.07302 0.00222 0.03941
O11 -0.00068 0.00021 0.00202
O12 -0.00274 0.00709 -0.00132
O13 0.00105 0.00284 0.00202
O14 0.00061 -0.00246 -0.00168
O15 0.02202 0.00009 -0.02232
O16 -0.00462 0.00029 0.00398
O17 0.00031 -0.00030 0.00182
O18 0.00131 -0.00164 -0.00025
O19 -0.00105 -0.00060 -0.00114
O20 0.00354 0.00338 0.00438
O21 0.00172 -0.00141 -0.00237
O22 0.00051 -0.00176 0.00020
O23 0.02459 0.00668 0.01296
O24 -0.00943 -0.03261 0.02547
Al1 -0.00241 0.00946 0.00330
Al2 0.00104 -0.00753 -0.00528
Al3 0.20393 -0.01525 -0.00317
Al4 -0.00229 0.00112 -0.00271
Al5 -0.00720 -0.00461 -0.00669
Al6 0.01016 0.00899 -0.00469
Al7 -0.00028 0.00078 -0.00410
Al8 0.01628 -0.00038 0.00331
Al9 -0.03120 -0.00901 -0.00741
Al10 0.00047 -0.00110 -0.00070
P1 0.00042 0.00214 0.00037
P2 0.00293 -0.00345 0.00595
P3 0.00093 0.00208 0.00282
P4 0.24761 -0.08877 0.17150

O3 moved by -0.01500 0.00000 -0.00001; energy -24427.751168
N1 -0.01060 0.01006 -0.01073
N2 -0.00173 -0.00053 0.00085
N3 -0.00050 -0.00060 0.00006
N4 0.00082 0.00063 0.00028
N5 0.00074 0.00076 -0.00093
N6 0.00318 0.00160 -0.00291
O1 0.00145 0.00046 0.00089
O2 -0.01556 0.00651 0.00643
O3 0.54545 -0.15218 0.26497
O4 0.01552 -0.00073 -0.02172
O5 0.00117 -0.00023 0.00226
O6 0.00212 -0.00031 0.00082
O7 0.00164 -0.00060 -0.00375
O8 0.00076 -0.00308 -0.00226
O9 -0.00221 0.00612 0.00037
O10 -0.07558 -0.00291 -0.04093
O11 0.00066 0.00092 -0.00166
O12 0.00227 -0.00577 -0.00004
O13 -0.00030 -0.00080 -0.00201
O14 -0.00035 0.00197 -0.00091
O15 -0.02126 -0.00088 0.02133
O16 0.00436 0.00061 -0.00395
O17 0.00076 -0.00044 -0.00132
O18 -0.00006 0.00041 -0.00087
O19 0.00289 0.00163 0.00161
O20 -0.00527 -0.00434 -0.00370
O21 -0.00276 0.00085 0.00133
O22 -0.00079 0.00182 -0.00034
O23 -0.02391 -0.00630 -0.01141
O24 0.01016 0.03271 -0.02612
Al1 0.00082 -0.00942 -0.00172
Al2 0.00061 0.00632 0.00483
Al3 -0.18370 0.01291 0.00280
Al4 0.00139 0.00141 0.00202
Al5 0.00866 0.00597 0.00455
Al6 -0.00942 -0.01079 0.00387
Al7 0.00040 -0.00347 0.00449
Al8 -0.01680 0.00118 -0.00317
Al9 0.03240 0.01226 0.00652
Al10 -0.00190 0.00075 -0.00035
P1 -0.00214 0.00200 0.00344
P2 -0.00358 0.00244 -0.00380
P3 -0.00111 -0.00427 -0.00135
P4 -0.25870 0.09534 -0.18779

O3 moved by 0.00467 0.01426 0.00000; energy -24427.754366
N1 -0.00696 0.00462 -0.00887
N2 -0.00055 -0.00016 -0.00029
N3 0.00015 -0.00040 0.00108
N4 0.00052 0.00028 -0.00025
N5 -0.00006 0.00053 -0.00037
N6 0.00121 0.00046 -0.00007
O1 0.00090 0.00166 0.00140
O2 -0.00419 -0.00107 0.00243
O3 -0.02945 -0.11687 0.04906
O4 -0.00326 -0.01616 0.01902
O5 0.00102 0.00354 -0.00101
O6 0.00365 0.00707 -0.00007
O7 -0.00022 0.00060 0.00041
O8 -0.00053 -0.00426 0.00121
O9 -0.00117 0.00632 -0.00072
O10 0.02152 -0.01255 0.01249
O11 0.00054 0.00182 -0.00065
O12 0.00339 0.01502 0.00420
O13 0.00005 0.00240 0.00003
O14 -0.00050 0.00162 -0.00130
O15 0.00831 -0.00606 -0.00604
O16 0.00156 0.00033 -0.00356
O17 0.00176 0.00201 0.00065
O18 0.00024 -0.00071 -0.00074
O19 -0.00063 0.00320 0.00018
O20 0.00059 0.00029 0.00181
O21 -0.00091 0.00050 0.00054
O22 -0.00075 0.00139 0.00007
O23 0.00924 -0.00226 0.00577
O24 -0.02808 0.03328 -0.03768
Al1 0.00225 -0.00545 -0.00069
Al2 -0.00103 -0.00143 -0.00598
Al3 0.04348 0.01612 0.00016
Al4 -0.00138 -0.00070 0.00111
Al5 -0.00050 -0.00025 -0.00370
Al6 -0.00951 -0.01406 0.00617
Al7 0.00016 -0.00435 0.00156
Al8 0.00407 0.00521 0.00260
Al9 -0.00613 0.00232 -0.00518
Al10 -0.00172 -0.00334 0.00043
P1 0.00035 0.00327 0.00164
P2 -0.00076 -0.01582 0.00425
P3 0.00107 -0.00405 -0.00071
P4 -0.00772 0.09608 -0.04043

O3 moved by -0.00467 -0.01426 0.00000; energy -24427.754363
N1 0.00726 -0.00472 0.00793
N2 -0.00126 -0.00032 0.00036
N3 0.00014 -0.00063 0.00046
N4 0.00030 0.00079 -0.00019
N5 0.00054 0.00036 -0.00065
N6 -0.00163 0.00013 -0.00220
O1 0.00070 -0.00061 0.00041
O2 0.00356 -0.00058 -0.00077
O3 0.02950 0.11849 -0.05157
O4 0.00271 0.01599 -0.01698
O5 -0.00028 -0.00303 0.00153
O6 -0.00404 -0.00687 -0.00173
O7 0.00163 0.00102 -0.00068
O8 0.00040 -0.00126 -0.00040
O9 0.00025 -0.00551 0.00103
O10 -0.02209 0.01183 -0.01281
O11 -0.00055 -0.00068 0.00100
O12 -0.00404 -0.01412 -0.00578
O13 0.00070 -0.00039 -0.00004
O14 0.00075 -0.00208 -0.00129
O15 -0.00764 0.00516 0.00539
O16 -0.00177 0.00055 0.00354
O17 -0.00071 -0.00273 -0.00019
O18 0.00102 -0.00051 -0.00038
O19 0.00254 -0.00217 0.00030
O20 -0.00237 -0.00115 -0.00104
O21 -0.00017 -0.00109 -0.00160
O22 0.00047 -0.00134 -0.00021
O23 -0.00880 0.00253 -0.00439
O24 0.02747 -0.03214 0.03617
Al1 -0.00386 0.00534 0.00225
Al2 0.00277 0.00021 0.00563
Al3 -0.04487 -0.01668 -0.00050
Al4 0.00049 0.00317 -0.00179
Al5 0.00201 0.00169 0.00166
Al6 0.01014 0.01212 -0.00688
Al7 -0.00005 0.00165 -0.00113
Al8 -0.00479 -0.00437 -0.00246
Al9 0.00727 0.00078 0.00413
Al10 0.00027 0.00301 -0.00152
P1 -0.00210 0.00086 0.00218
P2 0.00002 0.01496 -0.00223
P3 -0.00120 0.00186 0.00217
P4 0.00932 -0.09953 0.04321

O3 moved by 0.00465 0.00108 0.01422; energy -24427.751376
N1 0.01560 -0.01403 0.01109
N2 -0.00021 0.00043 0.00152
N3 0.00035 -0.00049 0.00131
N4 0.00019 0.00042 -0.00066
N5 -0.00047 -0.00025 -0.00061
N6 -0.00515 -0.00036 0.00035
O1 0.00048 0.00223 0.00161
O2 0.00773 -0.00340 -0.00662
O3 -0.38975 0.15599 -0.42659
O4 0.01277 0.00001 0.06767
O5 0.00002 -0.00056 -0.00345
O6 -0.00260 -0.00001 -0.00401
O7 -0.00147 0.00448 0.00730
O8 -0.00170 -0.00249 0.00731
O9 0.00079 -0.00445 0.00022
O10 0.03349 0.00018 0.00730
O11 -0.00071 0.00029 0.00367
O12 -0.00074 0.00925 -0.00490
O13 0.00102 0.00261 0.00317
O14 0.00039 -0.00049 -0.00353
O15 -0.00461 0.00037 -0.00638
O16 -0.00344 -0.00384 0.00525
O17 0.00044 -0.00049 0.00245
O18 0.00092 -0.00016 0.00206
O19 -0.00036 -0.00015 -0.00223
O20 0.00331 0.00352 0.00348
O21 -0.00023 0.00182 -0.00040
O22 -0.00015 -0.00070 0.00211
O23 0.02319 0.00522 0.00820
O24 0.00691 -0.02923 0.00809
Al1 -0.00255 0.00524 0.00590
Al2 -0.00296 -0.01654 -0.00565
Al3 0.04924 0.00090 0.02103
Al4 -0.00137 0.00001 -0.00466
Al5 -0.00382 -0.00304 -0.00971
Al6 0.00885 0.00981 -0.00362
Al7 0.00018 0.00213 -0.00747
Al8 0.01958 0.00587 -0.00960
Al9 -0.01281 -0.00777 -0.00087
Al10 -0.00072 -0.00163 -0.00194
P1 0.00149 0.00100 -0.00292
P2 0.00234 -0.00221 0.01078
P3 0.00092 -0.00402 0.00154
P4 0.24564 -0.11550 0.32240

O3 moved by -0.00465 -0.00108 -0.01422; energy -24427.751223
N1 -0.01503 0.01366 -0.01201
N2 -0.00161 -0.00090 -0.00137
N3 -0.00007 -0.00054 0.00023
N4 0.00065 0.00064 0.00022
N5 0.00096 0.00115 -0.00039
N6 0.00464 0.00087 -0.00250
O1 0.00114 -0.00118 0.00019
O2 -0.00857 0.00181 0.00830
O3 0.41635 -0.17147 0.45269
O4 -0.01400 -0.00035 -0.06880
O5 0.00072 0.00109 0.00394
O6 0.00225 0.00023 0.00223
O7 0.00295 -0.00295 -0.00766
O8 0.00164 -0.00303 -0.00657
O9 -0.00172 0.00527 0.00012
O10 -0.03483 -0.00094 -0.00774
O11 0.00069 0.00084 -0.00332
O12 0.00025 -0.00807 0.00362
O13 -0.00027 -0.00059 -0.00321
O14 -0.00014 0.00004 0.00092
O15 0.00500 -0.00120 0.00611
O16 0.00327 0.00480 -0.00525
O17 0.00062 -0.00023 -0.00195
O18 0.00035 -0.00106 -0.00316
O19 0.00224 0.00120 0.00271
O20 -0.00520 -0.00446 -0.00271
O21 -0.00085 -0.00241 -0.00066
O22 -0.00012 0.00075 -0.00226
O23 -0.02275 -0.00493 -0.00694
O24 -0.00676 0.03002 -0.00868
Al1 0.00099 -0.00543 -0.00433
Al2 0.00476 0.01572 0.00521
Al3 -0.04845 -0.00109 -0.02219
Al4 0.00049 0.00251 0.00397
Al5 0.00536 0.00448 0.00775
Al6 -0.00826 -0.01177 0.00285
Al7 -0.00007 -0.00484 0.00791
Al8 -0.02080 -0.00519 0.00966
Al9 0.01427 0.01095 -0.00013
Al10 -0.00073 0.00128 0.00091
P1 -0.00333 0.00317 0.00678
P2 -0.00306 0.00123 -0.00868
P3 -0.00107 0.00182 -0.00005
P4 -0.27190 0.12907 -0.34576

O4 moved by 0.01500 0.00000 0.00001; energy -24427.753181
N1 0.00040 0.00002 -0.00075
N2 -0.00096 -0.00041 -0.00049
N3 0.00102 -0.00025 0.00101
N4 -0.00001 0.00009 -0.00048
N5 0.00024 0.00059 0.00017
N6 -0.00021 0.00024 -0.00088
O1 0.00083 0.00032 0.00060
O2 0.00468 -0.00320 0.00184
O3 -0.01571 0.00163 0.01860
O4 -0.27993 -0.02577 0.14923
O5 0.00046 0.00100 -0.00120
O6 -0.00041 0.00154 -0.00039
O7 -0.00549 -0.00396 -0.00250
O8 0.00333 -0.00455 -0.01181
O9 0.00012 0.00089 0.00064
O10 0.04425 -0.00870 -0.04467
O11 0.00011 0.00115 0.00027
O12 -0.00489 0.00786 -0.00437
O13 -0.00053 0.00181 -0.00173
O14 0.00026 -0.00027 -0.00240
O15 0.03818 0.00107 0.01148
O16 0.00020 0.01580 -0.00396
O17 -0.00038 0.00511 0.00187
O18 0.00657 -0.00390 0.00028
O19 -0.00015 0.00091 -0.00040
O20 0.01847 0.01398 0.00590
O21 0.00003 -0.00039 -0.00234
O22 0.00079 -0.00018 -0.00145
O23 0.00248 -0.00010 -0.00029
O24 -0.01737 -0.00959 -0.00309
Al1 -0.00127 0.00096 0.00128
Al2 0.01813 -0.01885 -0.01117
Al3 -0.00339 0.00242 -0.01108
Al4 -0.00529 -0.00342 -0.00417
Al5 0.00093 -0.00115 0.00584
Al6 0.00486 -0.00312 -0.00749
Al7 0.00020 -0.00559 0.00350
Al8 0.10495 0.04343 -0.03718
Al9 -0.03012 0.00241 -0.00713
Al10 0.00004 -0.00051 0.00058
P1 -0.00157 0.00863 0.00389
P2 -0.00036 -0.00315 0.00365
P3 -0.00085 -0.00042 0.00290
P4 0.11737 -0.01434 -0.05211

O4 moved by -0.01500 0.00000 -0.00001; energy -24427.753233
N1 -0.00021 -0.00011 -0.00023
N2 -0.00084 -0.00007 0.00058
N3 -0.00074 -0.00078 0.00052
N4 0.00083 0.00098 0.00005
N5 0.00023 0.00030 -0.00120
N6 -0.00016 0.00036 -0.00143
O1 0.00079 0.00073 0.00119
O2 -0.00541 0.00146 -0.00009
O3 0.01563 -0.00238 -0.01961
O4 0.27101 0.02087 -0.14388
O5 0.00028 -0.00047 0.00167
O6 0.00001 -0.00129 -0.00139
O7 0.00676 0.00556 0.00229
O8 -0.00337 -0.00101 0.01233
O9 -0.00102 -0.00016 -0.00027
O10 -0.04574 0.00804 0.04574
O11 -0.00011 -0.00002 0.00006
O12 0.00440 -0.00647 0.00289
O13 0.00126 0.00023 0.00169
O14 0.00000 -0.00020 -0.00021
O15 -0.03663 -0.00173 -0.01176
O16 -0.00050 -0.01474 0.00394
O17 0.00145 -0.00583 -0.00137
O18 -0.00530 0.00261 -0.00147
O19 0.00200 0.00012 0.00089
O20 -0.02060 -0.01521 -0.00524
O21 -0.00108 -0.00018 0.00126
O22 -0.00107 0.00025 0.00129
O23 -0.00221 0.00040 0.00163
O24 0.01760 0.00961 0.00209
Al1 -0.00031 -0.00100 0.00025
Al2 -0.01658 0.01737 0.01064
Al3 0.00312 -0.00226 0.01037
Al4 0.00437 0.00599 0.00349
Al5 0.00060 0.00253 -0.00779
Al6 -0.00415 0.00126 0.00660
Al7 -0.00010 0.00285 -0.00304
Al8 -0.09767 -0.03803 0.03250
Al9 0.03122 0.00089 0.00607
Al10 -0.00148 0.00017 -0.00161
P1 -0.00013 -0.00436 0.00003
P2 -0.00031 0.00218 -0.00153
P3 0.00068 -0.00178 -0.00139
P4 -0.11652 0.01330 0.05343

O4 moved by 0.00467 0.01426 0.00000; energy -24427.753388
N1 0.00064 -0.00047 -0.00032
N2 -0.00121 -0.00018 -0.00008
N3 -0.00009 -0.00022 0.00096
N4 0.00082 0.00003 -0.00018
N5 0.00020 0.00037 -0.00062
N6 -0.00064 0.00035 -0.00128
O1 0.00153 0.00098 0.00116
O2 0.00092 -0.00283 0.00047
O3 -0.00419 -0.01605 0.00657
O4 -0.10923 -0.22831 -0.05126
O5 0.00080 0.00356 -0.00400
O6 0.00544 0.01056 0.00093
O7 -0.01148 0.01487 0.02546
O8 -0.00051 -0.01243 -0.00201
O9 -0.00122 0.00853 -0.00264
O10 0.01259 -0.01861 -0.01549
O11 -0.00053 0.00377 -0.00018
O12 0.00060 0.03518 -0.02448
O13 -0.00074 0.00160 -0.00234
O14 -0.00041 0.00146 -0.00059
O15 0.01599 -0.00720 0.00249
O16 0.01234 0.02474 -0.01448
O17 0.00285 0.01127 0.00137
O18 -0.00065 0.00045 -0.00027
O19 -0.00305 0.00395 -0.00100
O20 0.02013 0.01022 0.00204
O21 -0.00131 -0.00063 0.00079
O22 0.00065 0.00174 -0.00107
O23 0.00129 -0.00087 0.00183
O24 -0.01313 0.04177 0.03702
Al1 0.00260 -0.00445 0.00089
Al2 -0.01263 -0.03982 -0.01484
Al3 -0.00398 0.00470 -0.00418
Al4 -0.00162 -0.00888 -0.00049
Al5 0.00109 0.00348 -0.00107
Al6 -0.00984 -0.02434 0.00268
Al7 0.00068 -0.01097 0.00737
Al8 0.07118 0.06542 -0.02276
Al9 -0.00996 0.00929 0.00368
Al10 -0.00081 -0.00304 0.00094
P1 0.01066 0.00951 -0.00270
P2 0.00303 -0.01827 0.01010
P3 -0.00044 -0.00212 -0.00101
P4 0.02166 0.13187 0.06258

O4 moved by -0.00467 -0.01426 0.00000; energy -24427.753390
N1 -0.00045 0.00038 -0.00066
N2 -0.00060 -0.00030 0.00016
N3 0.00038 -0.00081 0.00058
N4 0.00001 0.00103 -0.00026
N5 0.00028 0.00052 -0.00040
N6 0.00027 0.00026 -0.00103
O1 0.00008 0.00005 0.00064
O2 -0.00162 0.00124 0.00124
O3 0.00431 0.01527 -0.00773
O4 0.10645 0.22970 0.05419
O5 -0.00007 -0.00306 0.00460
O6 -0.00583 -0.01044 -0.00270
O7 0.01304 -0.01348 -0.02621
O8 0.00039 0.00694 0.00278
O9 0.00028 -0.00773 0.00297
O10 -0.01294 0.01792 0.01500
O11 0.00051 -0.00263 0.00050
O12 -0.00121 -0.03482 0.02372
O13 0.00149 0.00039 0.00230
O14 0.00066 -0.00192 -0.00199
O15 -0.01536 0.00630 -0.00302
O16 -0.01226 -0.02332 0.01418
O17 -0.00182 -0.01200 -0.00091
O18 0.00191 -0.00167 -0.00089
O19 0.00500 -0.00294 0.00151
O20 -0.02240 -0.01122 -0.00131
O21 0.00022 0.00001 -0.00186
O22 -0.00091 -0.00169 0.00089
O23 -0.00099 0.00114 -0.00056
O24 0.01274 -0.04038 -0.03686
Al1 -0.00419 0.00429 0.00064
Al2 0.01371 0.03701 0.01421
Al3 0.00361 -0.00460 0.00370
Al4 0.00076 0.01140 -0.00016
Al5 0.00044 -0.00201 -0.00089
Al6 0.01051 0.02243 -0.00347
Al7 -0.00056 0.00825 -0.00684
Al8 -0.06747 -0.06385 0.02035
Al9 0.01111 -0.00631 -0.00489
Al10 -0.00063 0.00273 -0.00201
P1 -0.01250 -0.00540 0.00662
P2 -0.00381 0.01745 -0.00812
P3 0.00029 -0.00002 0.00250
P4 -0.02281 -0.13409 -0.06053

O4 moved by 0.00465 0.00108 0.01422; energy -24427.752575
N1 0.00112 -0.00104 0.00010
N2 -0.00040 0.00066 -0.00036
N3 0.00079 -0.00011 0.00046
N4 0.00029 0.00021 0.00008
N5 -0.00037 -0.00029 0.00052
N6 -0.00157 0.00029 -0.00168
O1 0.00141 0.00096 0.00258
O2 0.00120 -0.00403 -0.00094
O3 0.01742 0.01004 0.06752
O4 0.05621 -0.12728 -0.39184
O5 0.00017 -0.00001 0.00172
O6 0.00126 0.00176 -0.00149
O7 -0.01025 0.02299 0.02385
O8 -0.00975 -0.00499 0.01486
O9 -0.00027 0.00503 -0.00431
O10 -0.02324 -0.00043 -0.00083
O11 -0.00030 0.00159 0.00140
O12 -0.00208 -0.00397 -0.00477
O13 0.00073 0.00023 0.00270
O14 0.00005 -0.00030 0.00123
O15 0.01138 -0.00123 -0.00901
O16 -0.00387 -0.00929 -0.00574
O17 0.00219 0.00148 -0.00170
O18 -0.00354 0.00194 -0.00325
O19 0.00079 0.00079 0.00026
O20 0.01391 0.00576 -0.00494
O21 -0.00177 -0.00008 0.00301
O22 -0.00108 0.00113 0.00240
O23 0.00489 0.00157 0.00765
O24 -0.00643 0.02704 0.00205
Al1 -0.00080 -0.00001 0.00153
Al2 -0.00907 -0.03121 0.01479
Al3 -0.02387 0.00481 -0.00107
Al4 -0.00007 -0.00484 0.00156
Al5 -0.00027 0.00346 -0.01316
Al6 -0.00762 -0.00987 0.01282
Al7 0.00033 -0.00033 -0.00293
Al8 0.00607 0.00608 0.03230
Al9 0.00237 0.01161 0.01339
Al10 -0.00160 -0.00037 -0.00411
P1 0.01233 -0.00129 -0.00262
P2 -0.00054 -0.00185 -0.00016
P3 0.00073 -0.00268 -0.00472
P4 -0.02689 0.09606 0.25080

O4 moved by -0.00465 -0.00108 -0.01422; energy -24427.752637
N1 -0.00090 0.00095 -0.00110
N2 -0.00143 -0.00115 0.00045
N3 -0.00052 -0.00091 0.00108
N4 0.00054 0.00086 -0.00051
N5 0.00085 0.00119 -0.00161
N6 0.00117 0.00031 -0.00060
O1 0.00020 0.00011 -0.00077
O2 -0.00189 0.00238 0.00258
O3 -0.01649 -0.01039 -0.06509
O4 -0.04815 0.11746 0.37370
O5 0.00057 0.00054 -0.00126
O6 -0.00161 -0.00150 -0.00032
O7 0.01181 -0.02176 -0.02442
O8 0.00979 -0.00057 -0.01421
O9 -0.00064 -0.00420 0.00461
O10 0.02228 -0.00042 0.00038
O11 0.00029 -0.00045 -0.00104
O12 0.00154 0.00533 0.00320
O13 0.00003 0.00180 -0.00269
O14 0.00019 -0.00015 -0.00382
O15 -0.01081 0.00037 0.00825
O16 0.00361 0.00999 0.00585
O17 -0.00112 -0.00223 0.00219
O18 0.00478 -0.00315 0.00216
O19 0.00106 0.00026 0.00020
O20 -0.01576 -0.00672 0.00575
O21 0.00069 -0.00048 -0.00406
O22 0.00078 -0.00107 -0.00252
O23 -0.00449 -0.00125 -0.00631
O24 0.00634 -0.02608 -0.00290
Al1 -0.00076 -0.00011 0.00003
Al2 0.01054 0.02957 -0.01550
Al3 0.02296 -0.00459 0.00081
Al4 -0.00083 0.00732 -0.00224
Al5 0.00178 -0.00205 0.01110
Al6 0.00813 0.00790 -0.01345
Al7 -0.00022 -0.00233 0.00326
Al8 -0.00748 -0.00566 -0.03173
Al9 -0.00108 -0.00844 -0.01437
Al10 0.00014 0.00000 0.00304
P1 -0.01408 0.00546 0.00641
P2 -0.00013 0.00085 0.00233
P3 -0.00087 0.00043 0.00616
P4 0.01921 -0.08742 -0.23307

O5 moved by 0.01500 0.00000 0.00001; energy -24427.754023
N1 0.00207 -0.00014 0.00249
N2 -0.00082 -0.00017 0.00002
N3 0.00034 -0.00086 0.00112
N4 0.00024 0.00090 -0.00053
N5 0.00017 0.00028 -0.00044
N6 0.00389 0.00450 -0.00147
O1 0.01454 0.00896 -0.00703
O2 0.00326 0.00134 0.00061
O3 -0.00067 0.00064 -0.00050
O4 -0.00027 0.00031 0.00063
O5 -0.16708 0.00704 0.20112
O6 -0.01651 0.00999 0.01462
O7 0.00241 0.00096 -0.00165
O8 0.00050 -0.00427 -0.00052
O9 0.00421 0.00000 -0.00130
O10 -0.00016 -0.00043 0.00014
O11 -0.00501 0.00091 -0.00424
O12 -0.01367 0.00226 -0.00645
O13 -0.00018 -0.00592 0.00686
O14 0.01275 0.00053 0.00206
O15 0.00003 -0.00001 -0.00079
O16 0.00035 0.00079 0.00064
O17 -0.00013 -0.00160 -0.00140
O18 0.00051 -0.00060 -0.00237
O19 0.04874 -0.00801 -0.04520
O20 -0.00124 -0.00025 -0.00040
O21 0.00374 0.00187 0.00032
O22 0.00438 -0.00163 -0.00217
O23 0.00073 0.00062 0.00102
O24 0.00050 0.00057 -0.00017
Al1 -0.02470 -0.00549 -0.00471
Al2 0.00112 -0.00126 0.00224
Al3 -0.00071 -0.00282 0.00077
Al4 -0.00041 0.00187 0.00266
Al5 -0.00211 0.00292 -0.00106
Al6 -0.00272 -0.00055 -0.00299
Al7 -0.00023 -0.00182 -0.00189
Al8 -0.00060 0.00007 0.00079
Al9 -0.00011 0.00125 -0.00027
Al10 0.02422 0.01509 -0.02005
P1 -0.00174 0.00271 0.00501
P2 0.12782 -0.02735 -0.13596
P3 -0.01811 -0.00154 0.00033
P4 0.00067 -0.00165 0.00009

O5 moved by -0.01500 0.00000 -0.00001; energy -24427.754013
N1 -0.00177 0.00010 -0.00340
N2 -0.00099 -0.00031 0.00007
N3 -0.00005 -0.00017 0.00042
N4 0.00059 0.00017 0.00009
N5 0.00030 0.00061 -0.00059
N6 -0.00413 -0.00375 -0.00077
O1 -0.01301 -0.00808 0.00900
O2 -0.00396 -0.00295 0.00105
O3 0.00094 -0.00126 -0.00014
O4 -0.00045 -0.00055 0.00117
O5 0.16760 -0.00657 -0.19633
O6 0.01630 -0.00960 -0.01593
O7 -0.00101 0.00062 0.00139
O8 -0.00062 -0.00123 0.00132
O9 -0.00505 0.00079 0.00157
O10 -0.00033 -0.00043 -0.00053
O11 0.00507 0.00021 0.00458
O12 0.01298 -0.00110 0.00531
O13 0.00086 0.00792 -0.00687
O14 -0.01268 -0.00107 -0.00460
O15 0.00061 -0.00082 0.00020
O16 -0.00054 0.00016 -0.00064
O17 0.00122 0.00087 0.00193
O18 0.00076 -0.00062 0.00125
O19 -0.04558 0.00856 0.04427
O20 -0.00054 -0.00067 0.00115
O21 -0.00486 -0.00249 -0.00135
O22 -0.00471 0.00169 0.00207
O23 -0.00040 -0.00030 0.00031
O24 -0.00030 -0.00019 -0.00062
Al1 0.02305 0.00532 0.00631
Al2 0.00060 0.00024 -0.00274
Al3 0.00014 0.00293 -0.00123
Al4 -0.00051 0.00064 -0.00331
Al5 0.00368 -0.00153 -0.00099
Al6 0.00311 -0.00141 0.00218
Al7 0.00039 -0.00087 0.00231
Al8 -0.00021 0.00067 -0.00062
Al9 0.00133 0.00192 -0.00073
Al10 -0.02512 -0.01467 0.01819
P1 -0.00002 0.00142 -0.00120
P2 -0.12999 0.02613 0.13507
P3 0.01801 -0.00058 0.00102
P4 -0.00065 0.00023 0.00035

O5 moved by 0.00467 0.01426 0.00000; energy -24427.753833
N1 0.00236 -0.00015 0.00389
N2 -0.00092 -0.00012 0.00025
N3 0.00038 -0.00074 0.00074
N4 0.00025 0.00079 -0.00021
N5 0.00031 0.00020 -0.00066
N6 0.00353 0.00435 -0.00334
O1 0.01607 0.00499 -0.00642
O2 0.00042 -0.00033 0.00001
O3 0.00036 0.00312 -0.00161
O4 0.00037 0.00309 0.00008
O5 -0.04454 -0.18755 0.07103
O6 0.00288 0.01185 0.05166
O7 0.00171 0.00147 -0.00124
O8 -0.00036 0.00120 -0.00009
O9 0.00157 -0.00132 0.00039
O10 -0.00037 0.00177 -0.00088
O11 -0.00095 -0.00515 0.00024
O12 -0.00011 0.00269 -0.04913
O13 -0.00828 0.00666 -0.01058
O14 0.00516 -0.00333 0.00208
O15 0.00015 0.00139 -0.00088
O16 0.00066 0.00172 -0.00005
O17 -0.00068 -0.00566 0.00009
O18 0.00121 -0.00067 -0.00053
O19 0.00962 -0.01794 -0.00836
O20 -0.00233 -0.00056 -0.00110
O21 0.00120 0.00151 0.00063
O22 0.00244 -0.00310 -0.00122
O23 0.00094 0.00436 0.00175
O24 0.00186 0.00468 -0.00081
Al1 -0.00721 0.00201 -0.00030
Al2 0.00469 -0.00150 0.00871
Al3 -0.00323 -0.00548 0.00100
Al4 -0.00042 0.00385 0.00021
Al5 0.00292 -0.00717 -0.00243
Al6 -0.01063 0.00037 -0.00713
Al7 0.00092 0.00574 0.00297
Al8 -0.00108 -0.00359 0.00153
Al9 0.00234 -0.00066 0.00063
Al10 0.02146 0.09039 -0.09335
P1 -0.00243 -0.00068 0.00151
P2 0.01163 0.09361 0.04216
P3 -0.01420 0.00293 -0.00349
P4 0.00035 -0.00906 0.00222

O5 moved by -0.00467 -0.01426 0.00000; energy -24427.753817
N1 -0.00203 0.00012 -0.00479
N2 -0.00090 -0.00035 -0.00017
N3 -0.00010 -0.00028 0.00079
N4 0.00059 0.00027 -0.00022
N5 0.00017 0.00069 -0.00037
N6 -0.00379 -0.00369 0.00107
O1 -0.01475 -0.00405 0.00843
O2 -0.00113 -0.00138 0.00166
O3 -0.00009 -0.00373 0.00095
O4 -0.00109 -0.00333 0.00173
O5 0.04679 0.18859 -0.07943
O6 -0.00321 -0.01182 -0.05432
O7 -0.00030 0.00011 0.00098
O8 0.00025 -0.00674 0.00088
O9 -0.00252 0.00213 -0.00003
O10 -0.00014 -0.00264 0.00049
O11 0.00098 0.00632 0.00021
O12 -0.00051 -0.00155 0.04748
O13 0.00917 -0.00469 0.01073
O14 -0.00497 0.00292 -0.00477
O15 0.00050 -0.00223 0.00030
O16 -0.00086 -0.00079 0.00007
O17 0.00174 0.00495 0.00044
O18 0.00006 -0.00056 -0.00056
O19 -0.00810 0.01887 0.00910
O20 0.00054 -0.00036 0.00188
O21 -0.00231 -0.00210 -0.00171
O22 -0.00275 0.00319 0.00109
O23 -0.00060 -0.00408 -0.00044
O24 -0.00169 -0.00430 0.00001
Al1 0.00582 -0.00204 0.00191
Al2 -0.00298 0.00047 -0.00927
Al3 0.00263 0.00565 -0.00142
Al4 -0.00049 -0.00135 -0.00094
Al5 -0.00141 0.00864 0.00041
Al6 0.01114 -0.00238 0.00631
Al7 -0.00083 -0.00848 -0.00260
Al8 0.00025 0.00437 -0.00138
Al9 -0.00111 0.00386 -0.00166
Al10 -0.02330 -0.09255 0.09821
P1 0.00067 0.00483 0.00230
P2 -0.01327 -0.09294 -0.03667
P3 0.01424 -0.00522 0.00508
P4 -0.00030 0.00763 -0.00175

O5 moved by 0.00465 0.00108 0.01422; energy -24427.750864
N1 0.00184 0.00058 0.00062
N2 -0.00126 -0.00014 -0.00011
N3 0.00024 0.00004 0.00046
N4 0.00043 -0.00011 -0.00026
N5 0.00037 0.00020 -0.00029
N6 0.00322 0.00357 -0.00008
O1 -0.01376 -0.00627 0.00089
O2 -0.00045 -0.00302 -0.00149
O3 -0.00199 -0.00041 -0.00347
O4 -0.00164 -0.00356 0.00300
O5 0.13152 0.00814 -0.66028
O6 0.00655 0.04159 0.05630
O7 -0.00271 0.00002 0.00754
O8 0.00034 -0.00418 0.00394
O9 0.00088 -0.00031 0.00650
O10 0.00089 -0.00112 -0.00083
O11 0.00506 0.00298 0.03664
O12 -0.01035 -0.02070 0.06339
O13 0.01291 -0.02074 0.01204
O14 -0.00191 0.00344 -0.01083
O15 -0.00015 0.00059 0.00084
O16 0.00241 0.00125 0.01034
O17 0.00816 0.00204 0.01421
O18 -0.00020 0.00069 0.00368
O19 -0.02670 0.00275 -0.00047
O20 0.00247 -0.00082 0.00473
O21 -0.00101 -0.00122 -0.00350
O22 0.00029 0.00087 0.00080
O23 -0.00066 -0.00110 -0.00439
O24 0.00249 0.00322 -0.00031
Al1 0.00868 0.00363 0.00590
Al2 -0.00595 0.00433 -0.02358
Al3 0.00131 -0.00101 0.00700
Al4 -0.00358 -0.00637 -0.01624
Al5 -0.00339 0.01015 0.00386
Al6 -0.01911 -0.00418 -0.01961
Al7 -0.01206 -0.00119 -0.01652
Al8 0.00089 0.00004 -0.00664
Al9 -0.00157 0.00253 -0.00162
Al10 -0.01439 -0.07976 0.12776
P1 0.00216 0.00259 -0.00318
P2 -0.08071 0.06667 0.38808
P3 0.01023 -0.00577 0.01190
P4 0.00020 0.00004 0.00328

O5 moved by -0.00465 -0.00108 -0.01422; energy -24427.750746
N1 -0.00157 -0.00058 -0.00167
N2 -0.00055 -0.00033 0.00019
N3 0.00004 -0.00106 0.00107
N4 0.00041 0.00117 -0.00017
N5 0.00010 0.00069 -0.00074
N6 -0.00354 -0.00296 -0.00213
O1 0.01548 0.00733 0.00078
O2 -0.00026 0.00132 0.00321
O3 0.00227 -0.00020 0.00287
O4 0.00092 0.00339 -0.00119
O5 -0.14373 0.00662 0.68646
O6 -0.00676 -0.04286 -0.05936
O7 0.00415 0.00158 -0.00790
O8 -0.00044 -0.00132 -0.00318
O9 -0.00187 0.00114 -0.00610
O10 -0.00141 0.00026 0.00047
O11 -0.00506 -0.00192 -0.03573
O12 0.01035 0.02261 -0.06640
O13 -0.01217 0.02255 -0.01212
O14 0.00222 -0.00387 0.00821
O15 0.00082 -0.00146 -0.00141
O16 -0.00262 -0.00035 -0.01042
O17 -0.00711 -0.00278 -0.01375
O18 0.00145 -0.00190 -0.00482
O19 0.02824 -0.00173 0.00155
O20 -0.00431 -0.00007 -0.00398
O21 -0.00004 0.00067 0.00243
O22 -0.00052 -0.00084 -0.00100
O23 0.00100 0.00141 0.00572
O24 -0.00235 -0.00286 -0.00046
Al1 -0.01012 -0.00365 -0.00441
Al2 0.00775 -0.00543 0.02329
Al3 -0.00191 0.00119 -0.00750
Al4 0.00271 0.00884 0.01552
Al5 0.00491 -0.00878 -0.00585
Al6 0.01981 0.00221 0.01891
Al7 0.01210 -0.00144 0.01701
Al8 -0.00174 0.00073 0.00684
Al9 0.00282 0.00065 0.00055
Al10 0.01027 0.07265 -0.12130
P1 -0.00395 0.00154 0.00705
P2 0.09489 -0.07419 -0.41732
P3 -0.01051 0.00353 -0.01035
P4 -0.00014 -0.00148 -0.00293

O6 moved by 0.01500 0.00000 0.00001; energy -24427.752510
N1 -0.00033 -0.00082 -0.00019
N2 -0.00095 -0.00021 0.00005
N3 -0.00003 -0.00084 0.00146
N4 0.00123 0.00108 -0.00112
N5 0.00026 0.00041 -0.00044
N6 -0.00035 0.00070 -0.00196
O1 0.00064 -0.00062 0.00089
O2 0.00426 0.00245 -0.00164
O3 -0.00217 0.00447 -0.00247
O4 -0.00056 0.00583 0.00202
O5 -0.01622 0.00871 0.01174
O6 -0.36724 -0.26095 -0.22780
O7 -0.00007 0.00090 0.00033
O8 -0.00016 -0.00162 0.00189
O9 0.01865 -0.00914 0.00620
O10 0.00406 0.00471 -0.00111
O11 0.00142 0.00101 0.00464
O12 -0.01492 0.01642 -0.00630
O13 0.00125 0.00019 0.00393
O14 0.00746 -0.00273 -0.00075
O15 -0.00172 0.00049 -0.00160
O16 -0.00118 0.00514 0.00980
O17 -0.00177 -0.00796 0.01102
O18 0.00190 -0.00135 0.00047
O19 0.07247 0.04568 0.01643
O20 -0.00124 -0.00219 -0.00060
O21 0.00063 -0.00053 -0.00015
O22 -0.00068 0.00001 0.00110
O23 -0.00033 -0.00087 0.00114
O24 0.01796 0.02569 0.00253
Al1 -0.03169 -0.00041 0.01045
Al2 0.00591 0.00007 0.00781
Al3 0.00238 -0.00323 0.00124
Al4 -0.00253 0.00566 -0.00625
Al5 -0.00036 0.00222 -0.00381
Al6 0.11994 0.01092 0.09040
Al7 -0.00006 -0.00119 -0.00759
Al8 0.00224 -0.00484 -0.00089
Al9 -0.00116 0.00112 0.00097
Al10 0.00202 0.00407 -0.00752
P1 -0.00117 0.00122 0.00112
P2 0.18488 0.17327 0.08069
P3 -0.00199 -0.00033 0.00021
P4 -0.00069 -0.02265 0.00365

O6 moved by -0.01500 0.00000 -0.00001; energy -24427.752494
N1 0.00052 0.00071 -0.00079
N2 -0.00086 -0.00026 0.00004
N3 0.00033 -0.00019 0.00008
N4 -0.00038 -0.00001 0.00067
N5 0.00021 0.00048 -0.00059
N6 -0.00003 -0.00010 -0.00034
O1 0.00104 0.00168 0.00093
O2 -0.00494 -0.00402 0.00333
O3 0.00247 -0.00515 0.00186
O4 -0.00014 -0.00617 -0.00023
O5 0.01658 -0.00849 -0.01177
O6 0.37121 0.25253 0.23062
O7 0.00148 0.00068 -0.00061
O8 0.00004 -0.00391 -0.00111
O9 -0.01983 0.01010 -0.00614
O10 -0.00460 -0.00565 0.00075
O11 -0.00140 0.00014 -0.00437
O12 0.01405 -0.01561 0.00506
O13 -0.00054 0.00186 -0.00398
O14 -0.00721 0.00224 -0.00171
O15 0.00236 -0.00132 0.00102
O16 0.00104 -0.00421 -0.00987
O17 0.00299 0.00720 -0.01043
O18 -0.00067 0.00015 -0.00163
O19 -0.06864 -0.04332 -0.01528
O20 -0.00052 0.00126 0.00133
O21 -0.00172 -0.00008 -0.00088
O22 0.00037 0.00005 -0.00121
O23 0.00064 0.00119 0.00019
O24 -0.01820 -0.02580 -0.00343
Al1 0.03013 0.00020 -0.00896
Al2 -0.00421 -0.00106 -0.00838
Al3 -0.00295 0.00336 -0.00174
Al4 0.00155 -0.00321 0.00572
Al5 0.00192 -0.00080 0.00177
Al6 -0.12678 -0.01449 -0.10001
Al7 0.00020 -0.00157 0.00803
Al8 -0.00307 0.00563 0.00109
Al9 0.00237 0.00206 -0.00197
Al10 -0.00353 -0.00456 0.00665
P1 -0.00057 0.00293 0.00274
P2 -0.18323 -0.16416 -0.07434
P3 0.00181 -0.00181 0.00112
P4 0.00070 0.02150 -0.00325

O6 moved by 0.00467 0.01426 0.00000; energy -24427.750440
N1 -0.00022 -0.00056 0.00029
N2 -0.00090 -0.00014 0.00011
N3 0.00066 -0.00096 0.00084
N4 0.00032 0.00118 -0.00065
N5 0.00023 0.00030 -0.00049
N6 -0.00045 0.00072 -0.00273
O1 -0.00026 -0.00244 0.00105
O2 0.00195 0.00467 -0.00104
O3 -0.00017 0.00804 -0.00175
O4 0.00093 0.01186 0.00165
O5 0.00451 0.01177 0.04297
O6 -0.37172 -0.56476 -0.25847
O7 0.00188 0.00207 -0.00246
O8 -0.00011 0.00105 0.00200
O9 0.00677 -0.00735 0.00132
O10 0.00321 0.00780 -0.00092
O11 0.00030 -0.00121 0.00499
O12 0.01295 0.05889 -0.01547
O13 0.00235 -0.00329 0.00373
O14 0.00425 -0.00368 0.00073
O15 -0.00226 0.00704 0.00071
O16 0.00446 0.00479 0.01889
O17 -0.00324 -0.00887 -0.00297
O18 0.00101 0.00011 -0.00052
O19 0.04347 0.01302 0.00861
O20 -0.00390 0.00117 -0.00136
O21 -0.00057 -0.00177 -0.00086
O22 -0.00044 -0.00133 0.00154
O23 -0.00188 0.00354 -0.00270
O24 0.02400 0.02816 0.00345
Al1 -0.01962 -0.00049 0.00535
Al2 0.00821 -0.00618 0.02334
Al3 -0.00043 -0.01269 0.00266
Al4 0.00047 0.00278 -0.00272
Al5 0.00203 0.00225 0.00035
Al6 0.04401 0.02432 0.03371
Al7 -0.00140 0.00707 -0.00732
Al8 -0.00156 -0.01066 -0.00370
Al9 0.00370 -0.00542 0.00014
Al10 0.00314 0.01539 -0.01160
P1 -0.00247 -0.00093 0.00240
P2 0.23864 0.44438 0.15624
P3 -0.00067 0.00296 -0.00084
P4 -0.00117 -0.03262 0.00149

O6 moved by -0.00467 -0.01426 0.00000; energy -24427.750672
N1 0.00042 0.00045 -0.00127
N2 -0.00091 -0.00033 -0.00003
N3 -0.00036 -0.00007 0.00068
N4 0.00049 -0.00012 0.00023
N5 0.00024 0.00059 -0.00055
N6 0.00005 -0.00011 0.00041
O1 0.00186 0.00349 0.00077
O2 -0.00262 -0.00634 0.00271
O3 0.00046 -0.00862 0.00114
O4 -0.00163 -0.01199 0.00010
O5 -0.00386 -0.01116 -0.04154
O6 0.34640 0.52411 0.23820
O7 -0.00047 -0.00050 0.00214
O8 0.00000 -0.00657 -0.00121
O9 -0.00742 0.00806 -0.00092
O10 -0.00375 -0.00864 0.00054
O11 -0.00027 0.00237 -0.00455
O12 -0.01305 -0.05528 0.01364
O13 -0.00160 0.00530 -0.00372
O14 -0.00393 0.00321 -0.00333
O15 0.00295 -0.00792 -0.00133
O16 -0.00469 -0.00378 -0.01905
O17 0.00437 0.00788 0.00380
O18 0.00027 -0.00136 -0.00060
O19 -0.04056 -0.01181 -0.00784
O20 0.00207 -0.00215 0.00205
O21 -0.00050 0.00120 -0.00018
O22 0.00014 0.00141 -0.00165
O23 0.00222 -0.00324 0.00405
O24 -0.02428 -0.02792 -0.00434
Al1 0.01780 0.00041 -0.00370
Al2 -0.00626 0.00528 -0.02336
Al3 -0.00021 0.01286 -0.00317
Al4 -0.00145 -0.00016 0.00198
Al5 -0.00050 -0.00084 -0.00238
Al6 -0.04473 -0.02572 -0.03598
Al7 0.00149 -0.00987 0.00763
Al8 0.00071 0.01137 0.00394
Al9 -0.00245 0.00861 -0.00113
Al10 -0.00456 -0.01566 0.01049
P1 0.00069 0.00508 0.00144
P2 -0.21432 -0.40737 -0.13535
P3 0.00052 -0.00520 0.00229
P4 0.00122 0.03104 -0.00107

O6 moved by 0.00465 0.00108 0.01422; energy -24427.751732
N1 -0.00011 -0.00111 0.00020
N2 -0.00106 -0.00017 -0.00002
N3 0.00066 -0.00034 0.00087
N4 -0.00041 0.00039 -0.00001
N5 0.00032 0.00045 -0.00048
N6 -0.00062 0.00108 -0.00245
O1 -0.00368 -0.00131 0.00433
O2 0.00279 0.00258 -0.00281
O3 -0.00218 0.00304 -0.00374
O4 0.00014 0.00412 0.00043
O5 0.01045 0.05262 0.05694
O6 -0.34689 -0.29686 -0.35953
O7 -0.00206 -0.00012 0.00282
O8 -0.00029 -0.00081 0.00393
O9 0.01447 -0.00687 -0.00069
O10 0.00241 0.00304 -0.00195
O11 0.00507 0.00221 0.01241
O12 -0.00797 -0.00236 -0.02112
O13 0.00415 -0.00194 0.00846
O14 0.00084 -0.00188 0.00017
O15 -0.00163 0.00317 -0.00270
O16 0.00494 0.01118 0.01881
O17 0.00909 -0.01876 0.02838
O18 0.00163 -0.00095 0.00141
O19 0.04794 0.02561 -0.00581
O20 0.00036 -0.00408 -0.00137
O21 -0.00084 -0.00145 0.00030
O22 -0.00302 0.00086 0.00528
O23 0.00043 -0.00193 0.00035
O24 0.01189 0.01587 -0.00294
Al1 -0.01865 -0.00099 0.01101
Al2 0.00692 0.00756 0.00530
Al3 0.00130 -0.00273 0.00495
Al4 -0.00877 0.00510 -0.00607
Al5 -0.00108 0.00387 -0.00511
Al6 0.12468 0.01507 0.12440
Al7 -0.00241 -0.00240 -0.01874
Al8 0.00136 -0.00987 -0.00163
Al9 -0.00035 -0.00020 0.00293
Al10 0.00229 0.01212 -0.02841
P1 0.00008 0.00101 -0.00117
P2 0.14240 0.20110 0.17182
P3 0.00546 0.00020 -0.00447
P4 -0.00003 -0.01511 0.00570

O6 moved by -0.00465 -0.00108 -0.01422; energy -24427.751715
N1 0.00033 0.00102 -0.00119
N2 -0.00075 -0.00030 0.00010
N3 -0.00038 -0.00069 0.00066
N4 0.00124 0.00067 -0.00043
N5 0.00016 0.00044 -0.00055
N6 0.00022 -0.00049 0.00014
O1 0.00527 0.00236 -0.00254
O2 -0.00349 -0.00425 0.00451
O3 0.00247 -0.00370 0.00311
O4 -0.00088 -0.00444 0.00141
O5 -0.00971 -0.05032 -0.05509
O6 0.35334 0.28556 0.36560
O7 0.00348 0.00171 -0.00309
O8 0.00018 -0.00475 -0.00316
O9 -0.01545 0.00773 0.00109
O10 -0.00292 -0.00395 0.00158
O11 -0.00511 -0.00107 -0.01206
O12 0.00724 0.00273 0.01989
O13 -0.00340 0.00394 -0.00851
O14 -0.00060 0.00144 -0.00282
O15 0.00230 -0.00406 0.00215
O16 -0.00529 -0.01047 -0.01919
O17 -0.00818 0.01853 -0.02850
O18 -0.00038 -0.00027 -0.00251
O19 -0.04574 -0.02431 0.00592
O20 -0.00214 0.00320 0.00218
O21 -0.00023 0.00087 -0.00136
O22 0.00277 -0.00080 -0.00546
O23 -0.00011 0.00223 0.00096
O24 -0.01189 -0.01561 0.00221
Al1 0.01719 0.00091 -0.00951
Al2 -0.00530 -0.00865 -0.00607
Al3 -0.00187 0.00290 -0.00543
Al4 0.00795 -0.00265 0.00535
Al5 0.00260 -0.00242 0.00312
Al6 -0.13704 -0.01920 -0.13441
Al7 0.00251 -0.00033 0.01930
Al8 -0.00219 0.01079 0.00179
Al9 0.00154 0.00341 -0.00398
Al10 -0.00370 -0.01239 0.02733
P1 -0.00184 0.00315 0.00499
P2 -0.13663 -0.18990 -0.16827
P3 -0.00563 -0.00243 0.00602
P4 0.00007 0.01387 -0.00528

O7 moved by 0.01500 0.00000 0.00001; energy -24427.750966
N1 0.00014 -0.00240 0.00240
N2 -0.00165 0.00066 -0.00160
N3 0.00061 -0.00035 0.00064
N4 -0.00016 0.00014 -0.00007
N5 0.00236 -0.00114 0.00132
N6 0.00351 0.00582 0.00294
O1 0.00069 0.00016 0.00108
O2 0.00002 -0.00163 0.00147
O3 -0.00082 -0.00098 -0.00231
O4 -0.00640 -0.01114 -0.00805
O5 0.00208 0.00076 -0.00399
O6 -0.00095 0.00161 -0.00367
O7 -0.58080 -0.09169 0.28408
O8 0.00770 0.04276 -0.00345
O9 0.00738 -0.00235 -0.00044
O10 0.00114 -0.00099 -0.00214
O11 0.01025 -0.00313 0.00244
O12 -0.00233 0.00396 -0.00943
O13 -0.00115 0.00442 -0.00091
O14 -0.00068 0.00015 -0.00214
O15 0.00061 0.00119 0.00377
O16 -0.00256 0.01015 0.00425
O17 0.02695 0.03063 -0.01461
O18 0.08627 -0.01246 0.02507
O19 -0.00082 0.00148 -0.00026
O20 0.02835 -0.00298 -0.00779
O21 0.00225 0.00412 -0.00213
O22 -0.00314 0.00366 0.00285
O23 -0.00519 -0.00025 -0.00341
O24 0.00080 -0.00219 -0.00147
Al1 0.00020 0.00091 0.00000
Al2 0.08261 0.01152 -0.09072
Al3 0.00437 0.00365 -0.00276
Al4 -0.03538 0.01329 -0.00888
Al5 0.00724 -0.00966 0.01170
Al6 -0.00351 -0.00804 0.00540
Al7 -0.00440 -0.01481 -0.00797
Al8 0.01085 -0.00749 -0.01636
Al9 -0.00772 0.00391 0.00076
Al10 -0.00208 0.00153 0.00136
P1 0.37603 0.03578 -0.17111
P2 0.00154 -0.00527 0.00831
P3 0.00016 -0.00492 -0.00179
P4 -0.00435 0.00159 0.00760

O7 moved by -0.01500 0.00000 -0.00001; energy -24427.751113
N1 0.00012 0.00243 -0.00353
N2 -0.00019 -0.00113 0.00168
N3 -0.00032 -0.00066 0.00091
N4 0.00099 0.00092 -0.00037
N5 -0.00187 0.00204 -0.00234
N6 -0.00395 -0.00540 -0.00519
O1 0.00091 0.00090 0.00073
O2 -0.00075 -0.00003 0.00025
O3 0.00107 0.00036 0.00163
O4 0.00583 0.01063 0.00954
O5 -0.00135 -0.00023 0.00444
O6 0.00060 -0.00136 0.00189
O7 0.54863 0.08826 -0.27385
O8 -0.00773 -0.04768 0.00404
O9 -0.00828 0.00310 0.00081
O10 -0.00158 0.00016 0.00176
O11 -0.01024 0.00421 -0.00211
O12 0.00187 -0.00270 0.00791
O13 0.00190 -0.00239 0.00088
O14 0.00093 -0.00061 -0.00044
O15 0.00000 -0.00201 -0.00432
O16 0.00235 -0.00924 -0.00425
O17 -0.02595 -0.03178 0.01537
O18 -0.08213 0.01118 -0.02585
O19 0.00267 -0.00044 0.00073
O20 -0.03028 0.00213 0.00882
O21 -0.00333 -0.00467 0.00108
O22 0.00288 -0.00351 -0.00293
O23 0.00552 0.00056 0.00474
O24 -0.00063 0.00249 0.00065
Al1 -0.00176 -0.00100 0.00152
Al2 -0.08376 -0.01317 0.09722
Al3 -0.00493 -0.00351 0.00230
Al4 0.03449 -0.01061 0.00821
Al5 -0.00572 0.01110 -0.01369
Al6 0.00407 0.00609 -0.00615
Al7 0.00442 0.01209 0.00840
Al8 -0.01149 0.00839 0.01651
Al9 0.00892 -0.00082 -0.00191
Al10 0.00066 -0.00186 -0.00239
P1 -0.34441 -0.02615 0.15722
P2 -0.00223 0.00423 -0.00613
P3 -0.00027 0.00265 0.00319
P4 0.00430 -0.00298 -0.00699

O7 moved by 0.00467 0.01426 0.00000; energy -24427.753766
N1 -0.00065 -0.00229 0.00194
N2 -0.00134 -0.00141 -0.00041
N3 0.00021 0.00004 0.00099
N4 0.00021 0.00008 -0.00043
N5 -0.00025 0.00291 -0.00070
N6 0.00407 0.00502 0.00221
O1 0.00016 0.00185 0.00132
O2 -0.00050 -0.00290 0.00160
O3 0.00119 -0.00117 0.00240
O4 -0.00686 0.01219 0.02101
O5 0.00106 0.00106 -0.00195
O6 -0.00031 0.00183 -0.00280
O7 -0.26306 -0.12649 0.12817
O8 0.03848 0.03802 -0.02730
O9 0.00459 -0.00065 -0.00247
O10 -0.00221 -0.00111 0.00046
O11 0.00565 0.00043 0.00300
O12 -0.00012 0.00077 -0.00710
O13 -0.00068 0.00567 -0.00052
O14 -0.00045 0.00088 -0.00135
O15 0.00211 -0.00002 0.00240
O16 -0.00095 0.01030 0.00155
O17 0.02953 0.02398 -0.01421
O18 0.02376 -0.01596 0.00790
O19 0.00003 0.00112 -0.00039
O20 0.00676 -0.00565 -0.00200
O21 0.00209 0.00577 -0.00167
O22 -0.00201 0.00735 0.00528
O23 -0.00187 -0.00114 -0.00186
O24 0.00030 0.00411 0.00056
Al1 0.00007 0.00096 0.00136
Al2 0.03678 0.02085 -0.04832
Al3 0.00028 0.00358 -0.00263
Al4 -0.01555 0.00896 -0.00333
Al5 0.00483 -0.00689 0.01211
Al6 -0.00334 -0.01082 0.00567
Al7 -0.00479 -0.01447 -0.00601
Al8 -0.00244 -0.01235 -0.01306
Al9 -0.00155 0.00437 -0.00029
Al10 -0.00092 -0.00195 -0.00011
P1 0.14258 0.05843 -0.05576
P2 0.00068 -0.00399 0.00588
P3 0.00176 -0.00833 -0.00452
P4 0.00270 -0.00297 -0.00664

O7 moved by -0.00467 -0.01426 0.00000; energy -24427.753746
N1 0.00089 0.00228 -0.00301
N2 -0.00047 0.00092 0.00049
N3 0.00007 -0.00107 0.00054
N4 0.00062 0.00098 0.00001
N5 0.00070 -0.00200 -0.00034
N6 -0.00454 -0.00450 -0.00451
O1 0.00148 -0.00080 0.00048
O2 -0.00019 0.00124 0.00007
O3 -0.00090 0.00055 -0.00304
O4 0.00602 -0.01235 -0.01895
O5 -0.00033 -0.00051 0.00245
O6 -0.00004 -0.00159 0.00103
O7 0.25915 0.12792 -0.12571
O8 -0.03701 -0.04193 0.02716
O9 -0.00556 0.00149 0.00281
O10 0.00169 0.00023 -0.00084
O11 -0.00570 0.00076 -0.00266
O12 -0.00041 0.00048 0.00569
O13 0.00139 -0.00363 0.00049
O14 0.00070 -0.00131 -0.00127
O15 -0.00147 -0.00085 -0.00298
O16 0.00073 -0.00941 -0.00155
O17 -0.02911 -0.02515 0.01507
O18 -0.02273 0.01455 -0.00915
O19 0.00184 -0.00008 0.00086
O20 -0.00858 0.00477 0.00271
O21 -0.00314 -0.00634 0.00055
O22 0.00174 -0.00742 -0.00552
O23 0.00221 0.00141 0.00318
O24 -0.00014 -0.00378 -0.00135
Al1 -0.00164 -0.00110 0.00021
Al2 -0.03481 -0.02091 0.04800
Al3 -0.00087 -0.00342 0.00217
Al4 0.01482 -0.00665 0.00270
Al5 -0.00323 0.00836 -0.01402
Al6 0.00395 0.00887 -0.00644
Al7 0.00497 0.01177 0.00646
Al8 0.00165 0.01311 0.01309
Al9 0.00278 -0.00114 -0.00069
Al10 -0.00052 0.00158 -0.00095
P1 -0.13992 -0.05604 0.05730
P2 -0.00138 0.00300 -0.00380
P3 -0.00199 0.00610 0.00607
P4 -0.00268 0.00160 0.00714

O7 moved by 0.00465 0.00108 0.01422; energy -24427.753940
N1 0.00137 0.00024 0.00301
N2 -0.00111 -0.00004 0.00020
N3 0.00014 -0.00095 0.00062
N4 0.00054 0.00084 -0.00002
N5 0.00072 -0.00112 -0.00052
N6 0.00530 0.00414 0.00683
O1 0.00022 0.00056 0.00125
O2 -0.00120 -0.00050 0.00414
O3 0.00340 -0.00114 0.00574
O4 -0.00494 0.02450 0.02292
O5 -0.00054 -0.00019 0.00717
O6 0.00002 -0.00179 0.00116
O7 0.08783 0.00614 -0.21710
O8 0.00084 -0.01337 -0.02037
O9 -0.00203 0.00068 0.00154
O10 -0.00315 -0.00031 0.00294
O11 -0.00199 0.00025 -0.00517
O12 -0.00260 -0.00707 0.01369
O13 0.00093 -0.00022 -0.00041
O14 0.00038 0.00006 0.00128
O15 0.00191 -0.00034 0.00047
O16 0.00134 -0.00135 -0.00346
O17 -0.00879 -0.00769 -0.00354
O18 0.04946 -0.00670 -0.03087
O19 0.00333 -0.00040 0.00315
O20 -0.00502 0.00101 0.00115
O21 -0.00084 -0.00077 0.00049
O22 0.00023 0.00283 -0.00060
O23 0.00099 -0.00176 0.00435
O24 -0.00015 0.00445 0.00253
Al1 -0.00194 -0.00122 -0.00399
Al2 -0.06699 -0.01426 0.11912
Al3 -0.00289 0.00145 -0.00839
Al4 0.00261 0.00421 0.00352
Al5 0.00048 0.00627 -0.00282
Al6 0.00071 0.00048 -0.00084
Al7 -0.00088 -0.00083 0.00815
Al8 -0.00917 -0.00712 0.00965
Al9 0.00396 0.00097 -0.00346
Al10 0.00080 -0.00150 -0.00151
P1 -0.05478 0.00807 0.10894
P2 -0.00342 0.00940 -0.01263
P3 0.00095 -0.00189 -0.00185
P4 0.00396 -0.00402 -0.01647

O7 moved by -0.00465 -0.00108 -0.01422; energy -24427.753950
N1 -0.00132 -0.00036 -0.00425
N2 -0.00071 -0.00042 -0.00012
N3 0.00014 -0.00008 0.00092
N4 0.00029 0.00022 -0.00041
N5 -0.00024 0.00202 -0.00050
N6 -0.00596 -0.00372 -0.00949
O1 0.00138 0.00049 0.00056
O2 0.00052 -0.00116 -0.00247
O3 -0.00311 0.00054 -0.00634
O4 0.00410 -0.02417 -0.02079
O5 0.00126 0.00068 -0.00657
O6 -0.00040 0.00197 -0.00295
O7 -0.07815 -0.00319 0.21112
O8 -0.00120 0.00729 0.02126
O9 0.00110 0.00015 -0.00126
O10 0.00260 -0.00056 -0.00330
O11 0.00194 0.00090 0.00553
O12 0.00196 0.00815 -0.01481
O13 -0.00015 0.00220 0.00041
O14 -0.00013 -0.00053 -0.00385
O15 -0.00125 -0.00051 -0.00110
O16 -0.00151 0.00225 0.00338
O17 0.00987 0.00697 0.00391
O18 -0.04790 0.00547 0.02947
O19 -0.00141 0.00140 -0.00265
O20 0.00303 -0.00193 -0.00040
O21 -0.00027 0.00014 -0.00151
O22 -0.00051 -0.00281 0.00046
O23 -0.00060 0.00207 -0.00297
O24 0.00031 -0.00401 -0.00330
Al1 0.00031 0.00112 0.00554
Al2 0.06328 0.01235 -0.11520
Al3 0.00224 -0.00136 0.00795
Al4 -0.00332 -0.00181 -0.00414
Al5 0.00096 -0.00474 0.00061
Al6 -0.00012 -0.00247 0.00017
Al7 0.00100 -0.00185 -0.00772
Al8 0.00821 0.00787 -0.00920
Al9 -0.00268 0.00222 0.00247
Al10 -0.00224 0.00118 0.00040
P1 0.05098 -0.00415 -0.10353
P2 0.00268 -0.01014 0.01457
P3 -0.00108 -0.00027 0.00330
P4 -0.00387 0.00257 0.01678

O8 moved by 0.01500 0.00000 0.00001; energy -24427.754453
N1 0.00005 -0.00028 0.00007
N2 0.00304 -0.00198 -0.00237
N3 0.00049 -0.00039 0.00083
N4 0.00000 0.00024 -0.00031
N5 0.00097 0.00074 0.00056
N6 -0.00026 0.00057 -0.00177
O1 0.00290 0.00103 0.00106
O2 -0.00031 -0.00090 0.00202
O3 -0.00069 -0.00053 -0.00179
O4 0.00297 -0.00170 -0.01031
O5 0.00092 -0.00024 0.00053
O6 -0.00028 0.00009 -0.00110
O7 0.00840 0.03759 -0.00435
O8 -0.10933 0.00146 0.00286
O9 0.00125 -0.00076 0.00069
O10 0.00187 -0.00046 -0.00081
O11 0.00262 -0.00203 -0.00134
O12 -0.00025 0.00129 -0.00156
O13 0.00128 -0.00925 0.00310
O14 0.00049 0.00117 -0.00193
O15 -0.00082 0.00003 0.00899
O16 -0.00456 -0.00270 -0.00315
O17 0.00321 0.00034 -0.00075
O18 0.00544 -0.02511 0.00494
O19 -0.00006 0.00057 0.00041
O20 0.00261 -0.00099 0.00079
O21 0.00121 0.00799 -0.00654
O22 -0.00201 0.00136 0.00097
O23 0.00166 0.00193 0.01012
O24 0.00045 -0.00132 -0.00115
Al1 0.00003 -0.00010 0.00074
Al2 -0.00531 -0.00157 0.00675
Al3 -0.00043 -0.00137 -0.00512
Al4 -0.00792 0.00455 -0.00085
Al5 0.02902 -0.00400 0.00614
Al6 -0.00113 -0.00004 0.00094
Al7 0.00217 0.00023 0.00096
Al8 0.02907 -0.00512 -0.00906
Al9 -0.00329 0.00225 -0.00408
Al10 -0.00532 0.00234 -0.00027
P1 0.04378 -0.00050 -0.00062
P2 0.00064 -0.00099 0.00104
P3 -0.00259 -0.00658 -0.00130
P4 -0.00196 0.00311 0.00603

O8 moved by -0.01500 0.00000 -0.00001; energy -24427.754457
N1 0.00015 0.00017 -0.00104
N2 -0.00471 0.00140 0.00235
N3 -0.00020 -0.00063 0.00071
N4 0.00083 0.00082 -0.00013
N5 -0.00052 0.00022 -0.00155
N6 -0.00013 0.00005 -0.00055
O1 -0.00130 0.00006 0.00075
O2 -0.00039 -0.00078 -0.00033
O3 0.00097 -0.00009 0.00116
O4 -0.00373 0.00144 0.01223
O5 -0.00020 0.00077 -0.00001
O6 -0.00009 0.00014 -0.00068
O7 -0.00704 -0.03674 0.00422
O8 0.10866 -0.00624 -0.00150
O9 -0.00217 0.00157 -0.00038
O10 -0.00238 -0.00041 0.00044
O11 -0.00267 0.00321 0.00169
O12 -0.00028 -0.00010 0.00018
O13 -0.00054 0.01141 -0.00316
O14 -0.00024 -0.00160 -0.00067
O15 0.00145 -0.00089 -0.00951
O16 0.00438 0.00363 0.00313
O17 -0.00215 -0.00106 0.00121
O18 -0.00433 0.02349 -0.00600
O19 0.00194 0.00047 0.00008
O20 -0.00442 0.00005 -0.00004
O21 -0.00226 -0.00850 0.00540
O22 0.00174 -0.00127 -0.00111
O23 -0.00134 -0.00164 -0.00891
O24 -0.00028 0.00169 0.00036
Al1 -0.00162 -0.00002 0.00081
Al2 0.00701 0.00052 -0.00707
Al3 -0.00016 0.00156 0.00465
Al4 0.00711 -0.00206 0.00021
Al5 -0.02719 0.00534 -0.00798
Al6 0.00172 -0.00195 -0.00165
Al7 -0.00205 -0.00300 -0.00055
Al8 -0.02955 0.00552 0.00803
Al9 0.00453 0.00098 0.00304
Al10 0.00389 -0.00276 -0.00080
P1 -0.04553 0.00541 0.00471
P2 -0.00135 0.00006 0.00102
P3 0.00243 0.00431 0.00278
P4 0.00201 -0.00455 -0.00560

O8 moved by 0.00467 0.01426 0.00000; energy -24427.753528
N1 -0.00028 -0.00054 -0.00109
N2 -0.00100 -0.00174 -0.00065
N3 -0.00028 0.00019 0.00121
N4 0.00070 -0.00045 -0.00086
N5 -0.00025 0.00099 -0.00035
N6 -0.00103 0.00055 -0.00146
O1 0.00324 0.00456 0.00165
O2 0.00006 -0.00356 0.00040
O3 0.00020 -0.00197 -0.00049
O4 -0.00098 -0.00973 -0.00364
O5 -0.00090 0.00455 -0.00096
O6 0.00088 0.00356 0.00040
O7 0.04551 0.03738 -0.02758
O8 -0.02954 -0.22993 0.00550
O9 -0.00261 0.00477 -0.00293
O10 -0.00060 -0.00254 -0.00108
O11 -0.00666 0.01223 0.00359
O12 0.00008 0.00314 -0.00485
O13 -0.01426 0.02451 -0.00951
O14 0.00183 0.00767 -0.00454
O15 0.00209 -0.00709 0.00560
O16 -0.01166 0.03008 0.02389
O17 0.00570 0.01274 -0.00267
O18 -0.02499 0.01161 -0.02647
O19 0.00074 0.00240 -0.00084
O20 -0.00266 -0.00264 -0.00279
O21 0.01251 0.01721 -0.01506
O22 0.00300 0.00918 0.00037
O23 -0.00202 -0.00721 -0.00047
O24 -0.00157 -0.00314 0.00132
Al1 -0.00054 -0.00328 0.00444
Al2 -0.01342 -0.00015 0.02062
Al3 0.00024 0.00483 -0.00269
Al4 0.01457 -0.00791 0.00344
Al5 0.00940 0.03481 0.00755
Al6 0.00391 -0.01273 -0.00758
Al7 0.00063 -0.02580 -0.00021
Al8 0.00646 0.04595 0.00375
Al9 -0.00032 0.00905 0.00229
Al10 0.00833 -0.01393 -0.00158
P1 0.00757 0.07811 0.02936
P2 -0.00061 -0.00675 0.00367
P3 -0.01180 -0.02434 -0.00067
P4 0.00034 0.00538 0.00193

O8 moved by -0.00467 -0.01426 0.00000; energy -24427.753539
N1 0.00048 0.00046 0.00009
N2 -0.00083 0.00129 0.00075
N3 0.00057 -0.00122 0.00032
N4 0.00013 0.00151 0.00042
N5 0.00074 -0.00012 -0.00068
N6 0.00064 0.00004 -0.00083
O1 -0.00162 -0.00353 0.00015
O2 -0.00077 0.00195 0.00130
O3 0.00010 0.00135 -0.00015
O4 0.00030 0.00951 0.00532
O5 0.00165 -0.00403 0.00147
O6 -0.00124 -0.00334 -0.00218
O7 -0.04529 -0.03756 0.02784
O8 0.03096 0.23828 -0.00460
O9 0.00169 -0.00397 0.00329
O10 0.00010 0.00168 0.00071
O11 0.00668 -0.01111 -0.00326
O12 -0.00061 -0.00194 0.00350
O13 0.01483 -0.02243 0.00935
O14 -0.00159 -0.00813 0.00193
O15 -0.00147 0.00626 -0.00621
O16 0.01126 -0.02890 -0.02360
O17 -0.00470 -0.01352 0.00318
O18 0.02658 -0.01343 0.02550
O19 0.00114 -0.00137 0.00132
O20 0.00085 0.00177 0.00356
O21 -0.01355 -0.01783 0.01377
O22 -0.00329 -0.00912 -0.00056
O23 0.00241 0.00754 0.00193
O24 0.00173 0.00345 -0.00209
Al1 -0.00104 0.00314 -0.00291
Al2 0.01523 -0.00107 -0.02114
Al3 -0.00087 -0.00474 0.00220
Al4 -0.01546 0.01038 -0.00409
Al5 -0.00813 -0.03302 -0.01083
Al6 -0.00333 0.01081 0.00683
Al7 -0.00045 0.02305 0.00068
Al8 -0.00741 -0.04565 -0.00307
Al9 0.00159 -0.00592 -0.00334
Al10 -0.00983 0.01365 0.00053
P1 -0.00937 -0.08551 -0.02559
P2 -0.00011 0.00583 -0.00162
P3 0.01163 0.02219 0.00223
P4 -0.00033 -0.00669 -0.00144

O8 moved by 0.00465 0.00108 0.01422; energy -24427.752991
N1 0.00004 0.00052 -0.00017
N2 -0.00046 -0.00012 -0.00015
N3 0.00036 -0.00040 0.00080
N4 0.00011 0.00018 -0.00021
N5 0.00003 -0.00019 -0.00063
N6 -0.00036 -0.00014 -0.00146
O1 -0.00051 0.00017 -0.00013
O2 -0.00003 -0.00346 0.00576
O3 0.00242 -0.00053 0.00537
O4 -0.01097 0.00003 0.01553
O5 -0.00045 0.00026 0.00411
O6 0.00129 0.00153 0.00214
O7 0.00311 -0.01147 -0.02137
O8 -0.02986 -0.01990 -0.31074
O9 -0.00018 0.00032 0.00247
O10 -0.00262 -0.00039 0.00378
O11 -0.00065 -0.00124 -0.00576
O12 0.00018 -0.00138 0.00171
O13 0.00330 -0.00995 -0.00296
O14 0.00008 -0.00279 0.00191
O15 0.00648 -0.00263 0.02203
O16 -0.00719 0.01998 0.00492
O17 0.00147 0.00296 -0.00138
O18 0.01333 -0.05142 -0.01189
O19 0.00127 0.00015 0.00219
O20 0.00018 -0.00195 -0.00001
O21 -0.01022 -0.01411 0.00370
O22 0.00171 -0.00022 -0.00450
O23 0.01221 0.00409 0.02454
O24 -0.00098 0.00119 0.00300
Al1 -0.00100 0.00117 -0.00479
Al2 -0.00023 0.00404 0.00303
Al3 -0.00442 -0.00254 -0.01725
Al4 -0.00488 0.00424 0.00236
Al5 0.01852 -0.01365 0.06463
Al6 0.00118 -0.00664 -0.00637
Al7 0.00061 -0.00557 0.01302
Al8 -0.00053 0.04192 0.13305
Al9 -0.00478 0.00681 -0.00634
Al10 -0.00070 0.00064 0.00003
P1 0.00825 0.05988 0.08933
P2 -0.00114 -0.00044 -0.00535
P3 0.00340 0.00617 0.00578
P4 0.00261 -0.00514 -0.01377

O8 moved by -0.00465 -0.00108 -0.01422; energy -24427.753014
N1 0.00015 -0.00062 -0.00082
N2 -0.00139 -0.00034 0.00025
N3 -0.00007 -0.00062 0.00073
N4 0.00072 0.00087 -0.00023
N5 0.00043 0.00108 -0.00041
N6 -0.00004 0.00075 -0.00085
O1 0.00214 0.00091 0.00195
O2 -0.00067 0.00168 -0.00406
O3 -0.00218 -0.00011 -0.00599
O4 0.01010 -0.00033 -0.01368
O5 0.00117 0.00029 -0.00358
O6 -0.00165 -0.00126 -0.00392
O7 -0.00112 0.01356 0.02064
O8 0.03268 0.00488 0.30552
O9 -0.00075 0.00052 -0.00219
O10 0.00212 -0.00049 -0.00416
O11 0.00062 0.00245 0.00612
O12 -0.00071 0.00258 -0.00311
O13 -0.00256 0.01206 0.00298
O14 0.00018 0.00236 -0.00450
O15 -0.00574 0.00177 -0.02227
O16 0.00689 -0.01884 -0.00492
O17 -0.00034 -0.00357 0.00180
O18 -0.01211 0.04976 0.01055
O19 0.00061 0.00089 -0.00170
O20 -0.00199 0.00097 0.00069
O21 0.00924 0.01366 -0.00474
O22 -0.00199 0.00035 0.00436
O23 -0.01215 -0.00378 -0.02366
O24 0.00114 -0.00081 -0.00378
Al1 -0.00059 -0.00126 0.00635
Al2 0.00183 -0.00504 -0.00311
Al3 0.00391 0.00286 0.01669
Al4 0.00415 -0.00183 -0.00298
Al5 -0.01837 0.01900 -0.07289
Al6 -0.00058 0.00455 0.00565
Al7 -0.00049 0.00270 -0.01256
Al8 -0.00200 -0.03615 -0.12062
Al9 0.00590 -0.00345 0.00535
Al10 -0.00073 -0.00106 -0.00111
P1 -0.01004 -0.05564 -0.08508
P2 0.00043 -0.00054 0.00740
P3 -0.00357 -0.00846 -0.00433
P4 -0.00256 0.00370 0.01418

O9 moved by 0.01500 0.00000 0.00001; energy -24427.753237
N1 0.00058 0.00027 -0.00098
N2 -0.00076 -0.00021 0.00015
N3 -0.00086 0.00030 0.00052
N4 0.00576 0.00256 0.00173
N5 0.00010 0.00036 -0.00067
N6 -0.00053 0.00006 -0.00111
O1 0.00012 0.00071 0.00038
O2 -0.00265 -0.01606 -0.00616
O3 0.00190 -0.00162 0.00053
O4 0.00021 -0.00108 0.00098
O5 0.00497 0.00091 0.00020
O6 0.01915 0.00123 0.00855
O7 0.00856 0.00358 -0.00458
O8 0.00165 -0.00559 0.00035
O9 -0.27210 0.10372 0.15136
O10 -0.00253 -0.00119 0.00047
O11 -0.00763 0.00039 -0.00276
O12 0.00684 0.00090 0.00401
O13 0.00025 0.00012 -0.00173
O14 -0.00319 0.00168 -0.00624
O15 0.00204 -0.00287 0.00129
O16 0.00229 -0.00847 -0.00306
O17 0.04912 0.00608 -0.04539
O18 0.00767 -0.01095 0.01488
O19 0.03089 0.00038 -0.01024
O20 -0.00476 0.01082 -0.00070
O21 -0.00060 -0.00038 -0.00148
O22 0.00337 -0.00157 -0.00409
O23 0.00057 -0.00164 -0.00032
O24 -0.00496 -0.00918 0.00240
Al1 0.06842 -0.03594 -0.06898
Al2 -0.00883 -0.01491 -0.00226
Al3 -0.00473 0.00486 0.00088
Al4 0.04009 0.00745 -0.02228
Al5 0.00056 0.00197 -0.00010
Al6 0.09390 -0.05148 -0.00708
Al7 0.00218 0.00807 0.01414
Al8 -0.00356 0.00602 0.00003
Al9 0.00795 0.00282 -0.00563
Al10 0.00025 0.00015 0.00020
P1 -0.01044 0.00348 -0.00156
P2 -0.03088 -0.00648 -0.00992
P3 -0.00112 -0.00244 0.00535
P4 0.00078 0.00318 -0.00111

O9 moved by -0.01500 0.00000 -0.00001; energy -24427.753282
N1 -0.00037 -0.00038 0.00000
N2 -0.00105 -0.00027 -0.00006
N3 0.00117 -0.00140 0.00101
N4 -0.00507 -0.00151 -0.00223
N5 0.00038 0.00053 -0.00036
N6 0.00014 0.00055 -0.00121
O1 0.00150 0.00035 0.00143
O2 0.00214 0.01433 0.00781
O3 -0.00163 0.00103 -0.00117
O4 -0.00093 0.00087 0.00082
O5 -0.00429 -0.00036 0.00041
O6 -0.01933 -0.00110 -0.01025
O7 -0.00710 -0.00196 0.00426
O8 -0.00176 0.00006 0.00043
O9 0.26492 -0.09746 -0.15416
O10 0.00202 0.00032 -0.00086
O11 0.00755 0.00080 0.00326
O12 -0.00739 0.00036 -0.00542
O13 0.00048 0.00191 0.00172
O14 0.00347 -0.00209 0.00357
O15 -0.00138 0.00199 -0.00186
O16 -0.00250 0.00936 0.00301
O17 -0.04692 -0.00664 0.04461
O18 -0.00631 0.00977 -0.01602
O19 -0.02932 0.00068 0.01103
O20 0.00281 -0.01180 0.00148
O21 -0.00047 -0.00021 0.00043
O22 -0.00363 0.00162 0.00390
O23 -0.00025 0.00192 0.00165
O24 0.00507 0.00977 -0.00326
Al1 -0.07061 0.03728 0.07451
Al2 0.01068 0.01372 0.00192
Al3 0.00413 -0.00466 -0.00135
Al4 -0.04140 -0.00541 0.02214
Al5 0.00096 -0.00053 -0.00193
Al6 -0.08705 0.04295 0.00597
Al7 -0.00198 -0.01076 -0.01365
Al8 0.00273 -0.00521 0.00015
Al9 -0.00673 0.00048 0.00463
Al10 -0.00170 -0.00051 -0.00136
P1 0.00861 0.00067 0.00537
P2 0.03026 0.00541 0.01191
P3 0.00096 0.00020 -0.00383
P4 -0.00076 -0.00466 0.00152

O9 moved by 0.00467 0.01426 0.00000; energy -24427.753860
N1 -0.00065 0.00066 0.00027
N2 -0.00053 -0.00008 -0.00012
N3 0.00097 -0.00070 0.00066
N4 0.00282 0.00351 0.00111
N5 -0.00005 0.00031 -0.00051
N6 -0.00004 -0.00027 -0.00120
O1 0.00066 0.00064 0.00078
O2 -0.01247 0.02249 0.01557
O3 -0.00477 0.00696 -0.00369
O4 0.00033 0.00753 0.00477
O5 0.00144 -0.00116 -0.00027
O6 -0.00337 -0.00423 -0.00195
O7 0.00055 0.00142 -0.00040
O8 -0.00063 0.00109 0.00027
O9 0.01039 -0.20182 0.05926
O10 0.00652 0.00680 0.00098
O11 -0.00250 -0.00403 0.00303
O12 0.00331 -0.00237 0.00264
O13 0.00053 0.00154 0.00058
O14 -0.00005 -0.00438 -0.00596
O15 -0.00224 0.00484 -0.00232
O16 -0.00489 0.00192 0.00424
O17 0.01536 -0.01440 -0.01419
O18 -0.00773 0.00327 -0.01102
O19 0.00736 -0.00539 -0.00220
O20 0.01233 0.01957 -0.00908
O21 0.00023 0.00031 -0.00170
O22 0.00129 -0.00135 -0.00108
O23 0.00027 0.00328 0.00181
O24 -0.00537 0.04511 -0.01111
Al1 -0.01255 0.04372 0.02739
Al2 -0.01042 -0.00111 -0.00133
Al3 0.00737 -0.00811 -0.00179
Al4 0.01523 0.06537 -0.05413
Al5 -0.00046 -0.00217 -0.00050
Al6 -0.01369 0.04717 -0.00227
Al7 0.00217 0.00505 0.00055
Al8 0.00294 -0.00624 -0.00100
Al9 -0.00125 -0.01576 -0.00355
Al10 -0.00023 0.00031 -0.00097
P1 0.00276 -0.00021 0.00553
P2 -0.00498 0.00763 -0.00136
P3 -0.00106 -0.00196 0.00369
P4 -0.00493 -0.02476 0.00054

O9 moved by -0.00467 -0.01426 0.00000; energy -24427.753853
N1 0.00084 -0.00076 -0.00123
N2 -0.00127 -0.00039 0.00021
N3 -0.00074 -0.00037 0.00084
N4 -0.00206 -0.00250 -0.00158
N5 0.00052 0.00058 -0.00053
N6 -0.00035 0.00087 -0.00110
O1 0.00094 0.00044 0.00101
O2 0.01154 -0.02382 -0.01355
O3 0.00509 -0.00764 0.00311
O4 -0.00102 -0.00779 -0.00299
O5 -0.00069 0.00166 0.00077
O6 0.00294 0.00447 0.00014
O7 0.00085 0.00014 0.00010
O8 0.00052 -0.00661 0.00050
O9 -0.01348 0.20319 -0.05432
O10 -0.00703 -0.00767 -0.00134
O11 0.00250 0.00519 -0.00262
O12 -0.00381 0.00350 -0.00399
O13 0.00021 0.00051 -0.00060
O14 0.00031 0.00399 0.00323
O15 0.00288 -0.00567 0.00174
O16 0.00472 -0.00097 -0.00429
O17 -0.01443 0.01348 0.01475
O18 0.00893 -0.00450 0.00982
O19 -0.00538 0.00641 0.00265
O20 -0.01380 -0.01997 0.00949
O21 -0.00130 -0.00086 0.00065
O22 -0.00157 0.00143 0.00091
O23 0.00006 -0.00296 -0.00045
O24 0.00580 -0.04556 0.01064
Al1 0.01131 -0.04470 -0.02679
Al2 0.01209 0.00024 0.00096
Al3 -0.00797 0.00827 0.00129
Al4 -0.01603 -0.06182 0.04984
Al5 0.00197 0.00356 -0.00153
Al6 0.01590 -0.04964 0.00136
Al7 -0.00206 -0.00786 -0.00013
Al8 -0.00378 0.00700 0.00123
Al9 0.00252 0.01885 0.00246
Al10 -0.00123 -0.00068 -0.00010
P1 -0.00453 0.00437 -0.00170
P2 0.00422 -0.00842 0.00342
P3 0.00090 -0.00035 -0.00216
P4 0.00497 0.02336 -0.00012

O9 moved by 0.00465 0.00108 0.01422; energy -24427.753104
N1 0.00021 -0.00071 0.00074
N2 -0.00094 -0.00036 0.00015
N3 -0.00017 -0.00016 0.00115
N4 0.00440 0.00275 0.00102
N5 0.00019 0.00064 -0.00073
N6 -0.00098 0.00028 -0.00202
O1 0.00608 -0.00065 0.00676
O2 -0.00905 0.01913 0.00282
O3 0.00006 -0.00092 -0.00017
O4 0.00028 -0.00274 -0.00315
O5 0.00044 0.00099 0.00684
O6 0.01097 -0.00071 -0.00105
O7 0.00231 -0.00081 0.00036
O8 0.00088 -0.00653 0.00279
O9 0.07106 0.01842 -0.32922
O10 -0.00104 -0.00123 -0.00193
O11 -0.00596 0.00509 0.02586
O12 -0.00002 0.00362 -0.00597
O13 -0.00151 0.00474 0.00419
O14 -0.00357 -0.01030 0.03302
O15 -0.00002 0.00190 -0.00597
O16 -0.00282 0.00514 -0.00243
O17 -0.02786 -0.00494 0.00206
O18 0.01247 -0.01427 0.01392
O19 -0.00630 0.00200 -0.00060
O20 -0.00442 -0.00756 -0.00570
O21 -0.00298 -0.00445 0.00294
O22 -0.00475 0.00034 0.00969
O23 0.00069 0.00122 0.00353
O24 0.00016 -0.01412 -0.00466
Al1 -0.05303 0.04483 0.14055
Al2 0.00337 0.00497 0.00901
Al3 0.00195 -0.00479 -0.00162
Al4 -0.00182 -0.03227 0.09637
Al5 0.00266 0.00178 -0.00604
Al6 0.01835 -0.00742 0.04080
Al7 0.00990 -0.00822 -0.00660
Al8 -0.00136 0.00021 0.00445
Al9 -0.00208 -0.00218 0.01039
Al10 -0.00617 -0.00591 -0.01456
P1 -0.00806 0.00449 -0.00641
P2 -0.00230 -0.00993 -0.00179
P3 -0.00010 0.01441 -0.02191
P4 0.00090 0.00418 0.00310

O9 moved by -0.00465 -0.00108 -0.01422; energy -24427.753092
N1 -0.00001 0.00060 -0.00173
N2 -0.00087 -0.00011 -0.00006
N3 0.00046 -0.00091 0.00037
N4 -0.00367 -0.00172 -0.00147
N5 0.00029 0.00025 -0.00030
N6 0.00060 0.00032 -0.00028
O1 -0.00445 0.00167 -0.00493
O2 0.00827 -0.02073 -0.00119
O3 0.00019 0.00035 -0.00049
O4 -0.00101 0.00253 0.00497
O5 0.00035 -0.00047 -0.00640
O6 -0.01126 0.00087 -0.00079
O7 -0.00096 0.00238 -0.00063
O8 -0.00102 0.00103 -0.00200
O9 -0.06718 -0.02661 0.33091
O10 0.00055 0.00038 0.00154
O11 0.00613 -0.00394 -0.02599
O12 -0.00051 -0.00242 0.00457
O13 0.00228 -0.00276 -0.00421
O14 0.00368 0.00978 -0.03506
O15 0.00066 -0.00275 0.00539
O16 0.00262 -0.00419 0.00246
O17 0.02888 0.00429 -0.00117
O18 -0.01129 0.01325 -0.01515
O19 0.00831 -0.00099 0.00098
O20 0.00256 0.00647 0.00655
O21 0.00188 0.00382 -0.00399
O22 0.00441 -0.00027 -0.00973
O23 -0.00037 -0.00094 -0.00222
O24 -0.00003 0.01470 0.00373
Al1 0.04581 -0.04171 -0.13291
Al2 -0.00150 -0.00598 -0.00939
Al3 -0.00253 0.00496 0.00116
Al4 0.00260 0.03990 -0.10425
Al5 -0.00112 -0.00033 0.00403
Al6 -0.01833 0.00580 -0.04185
Al7 -0.00988 0.00545 0.00691
Al8 0.00055 0.00054 -0.00430
Al9 0.00327 0.00540 -0.01137
Al10 0.00471 0.00560 0.01356
P1 0.00636 -0.00036 0.01027
P2 0.00147 0.00903 0.00392
P3 -0.00002 -0.01648 0.02324
P4 -0.00088 -0.00574 -0.00268

O10 moved by 0.01500 0.00000 0.00001; energy -24427.749352
N1 0.00154 -0.00129 0.00004
N2 -0.00114 -0.00042 0.00019
N3 0.00006 -0.00176 0.00393
N4 0.00101 0.00027 -0.00138
N5 0.00048 0.00055 -0.00107
N6 -0.00116 0.00076 -0.00138
O1 0.00049 0.00101 0.00151
O2 0.02230 0.01490 -0.00322
O3 0.07547 -0.00166 0.01182
O4 0.04489 -0.00145 -0.03817
O5 0.00045 0.00012 0.00145
O6 0.00415 0.00237 0.00033
O7 0.00207 -0.00171 -0.00344
O8 0.00208 -0.00384 -0.00274
O9 -0.00273 0.00829 -0.00055
O10 -0.79684 -0.24995 0.02234
O11 -0.00022 0.00153 0.00074
O12 -0.00118 -0.00441 -0.00019
O13 -0.00008 0.00027 -0.00128
O14 -0.00042 0.00241 -0.00216
O15 0.03406 -0.00278 0.00788
O16 0.00529 0.00315 -0.00508
O17 -0.00115 0.00433 -0.00026
O18 0.00402 -0.00046 0.00166
O19 0.00482 0.00162 0.00014
O20 -0.00473 0.01545 0.01710
O21 -0.00225 -0.00002 -0.00013
O22 0.00016 0.00039 -0.00005
O23 0.01289 -0.00248 -0.00803
O24 0.02780 0.04126 -0.01646
Al1 -0.00081 -0.01214 0.00129
Al2 0.01508 0.00736 0.00353
Al3 -0.03855 0.00651 0.00665
Al4 -0.00367 -0.00620 -0.00225
Al5 0.00370 0.00398 0.00497
Al6 -0.00765 -0.01755 0.00874
Al7 0.00015 -0.00383 0.00171
Al8 -0.02328 -0.00291 0.00126
Al9 0.10419 0.05544 0.06674
Al10 -0.00099 -0.00036 -0.00153
P1 -0.00493 0.00409 0.00238
P2 -0.00476 0.00103 -0.00205
P3 0.00051 -0.00288 -0.00017
P4 0.52891 0.14099 -0.07482

O10 moved by -0.01500 0.00000 -0.00001; energy -24427.749583
N1 -0.00132 0.00118 -0.00102
N2 -0.00067 -0.00005 -0.00010
N3 0.00026 0.00071 -0.00235
N4 -0.00019 0.00079 0.00093
N5 0.00000 0.00034 0.00004
N6 0.00077 -0.00017 -0.00092
O1 0.00111 0.00005 0.00031
O2 -0.02321 -0.01691 0.00490
O3 -0.07315 0.00110 -0.01192
O4 -0.04509 0.00117 0.03905
O5 0.00028 0.00042 -0.00095
O6 -0.00451 -0.00212 -0.00212
O7 -0.00065 0.00328 0.00313
O8 -0.00217 -0.00170 0.00348
O9 0.00182 -0.00746 0.00084
O10 0.75181 0.23696 -0.00534
O11 0.00022 -0.00038 -0.00039
O12 0.00054 0.00569 -0.00119
O13 0.00083 0.00177 0.00126
O14 0.00067 -0.00289 -0.00042
O15 -0.03371 0.00194 -0.00870
O16 -0.00549 -0.00217 0.00504
O17 0.00219 -0.00498 0.00075
O18 -0.00270 -0.00078 -0.00278
O19 -0.00298 -0.00060 0.00033
O20 0.00318 -0.01602 -0.01600
O21 0.00115 -0.00061 -0.00096
O22 -0.00044 -0.00035 -0.00010
O23 -0.01254 0.00286 0.00957
O24 -0.02759 -0.04038 0.01544
Al1 -0.00078 0.01211 0.00026
Al2 -0.01311 -0.00846 -0.00403
Al3 0.03793 -0.00632 -0.00721
Al4 0.00268 0.00858 0.00157
Al5 -0.00227 -0.00256 -0.00695
Al6 0.00821 0.01555 -0.00947
Al7 -0.00005 0.00108 -0.00128
Al8 0.02244 0.00365 -0.00101
Al9 -0.11185 -0.05840 -0.07470
Al10 -0.00045 0.00000 0.00047
P1 0.00315 0.00009 0.00147
P2 0.00407 -0.00204 0.00418
P3 -0.00063 0.00072 0.00163
P4 -0.47775 -0.12471 0.06527

O10 moved by 0.00467 0.01426 0.00000; energy -24427.752298
N1 0.00115 -0.00096 -0.00076
N2 -0.00123 -0.00046 0.00011
N3 -0.00068 0.00030 -0.00067
N4 0.00107 0.00012 0.00028
N5 0.00048 0.00063 -0.00072
N6 -0.00072 0.00065 -0.00089
O1 0.00157 0.00143 0.00121
O2 0.01999 0.00983 -0.00194
O3 0.02558 -0.01386 0.00410
O4 0.00538 -0.01628 -0.00715
O5 0.00040 0.00242 -0.00022
O6 0.00611 0.00744 0.00089
O7 0.00059 -0.00046 -0.00082
O8 0.00057 -0.00519 -0.00034
O9 -0.00190 0.01034 -0.00121
O10 -0.47778 -0.26088 -0.02116
O11 0.00031 0.00276 0.00059
O12 -0.00623 0.00950 -0.00154
O13 -0.00056 0.00123 -0.00083
O14 -0.00026 0.00341 -0.00225
O15 0.01343 -0.00580 0.00294
O16 0.00452 0.00166 -0.00683
O17 -0.00032 0.00631 0.00026
O18 0.00399 -0.00023 0.00136
O19 0.00126 0.00447 -0.00043
O20 0.00360 0.01875 0.02575
O21 -0.00100 0.00174 0.00237
O22 -0.00045 0.00168 0.00012
O23 0.00316 -0.00371 -0.00222
O24 0.06265 0.05445 -0.02213
Al1 -0.00021 -0.01372 0.00098
Al2 0.01353 -0.00163 -0.00462
Al3 -0.01809 0.00798 0.00330
Al4 -0.00539 -0.00983 -0.00147
Al5 0.00379 0.00381 -0.00082
Al6 -0.01076 -0.02338 0.01194
Al7 0.00086 -0.00546 0.00127
Al8 -0.00962 0.00369 0.00215
Al9 0.08295 0.06835 0.05881
Al10 -0.00147 -0.00220 -0.00033
P1 -0.00278 0.00431 0.00126
P2 -0.00151 -0.01175 0.00361
P3 -0.00117 -0.00562 -0.00061
P4 0.28520 0.15416 -0.04334

O10 moved by -0.00467 -0.01426 0.00000; energy -24427.752330
N1 -0.00096 0.00087 -0.00021
N2 -0.00058 -0.00001 -0.00003
N3 0.00096 -0.00133 0.00223
N4 -0.00023 0.00093 -0.00072
N5 -0.00001 0.00026 -0.00031
N6 0.00034 -0.00005 -0.00143
O1 0.00005 -0.00039 0.00061
O2 -0.02108 -0.01164 0.00366
O3 -0.02553 0.01297 -0.00479
O4 -0.00673 0.01585 0.00931
O5 0.00034 -0.00189 0.00075
O6 -0.00642 -0.00718 -0.00266
O7 0.00083 0.00208 0.00054
O8 -0.00070 -0.00032 0.00116
O9 0.00096 -0.00950 0.00150
O10 0.46601 0.26008 0.02872
O11 -0.00032 -0.00162 -0.00025
O12 0.00579 -0.00836 0.00013
O13 0.00132 0.00077 0.00081
O14 0.00051 -0.00389 -0.00030
O15 -0.01283 0.00501 -0.00357
O16 -0.00469 -0.00079 0.00674
O17 0.00139 -0.00703 0.00021
O18 -0.00277 -0.00097 -0.00251
O19 0.00062 -0.00345 0.00092
O20 -0.00544 -0.01973 -0.02544
O21 -0.00010 -0.00235 -0.00340
O22 0.00017 -0.00163 -0.00025
O23 -0.00283 0.00404 0.00356
O24 -0.06057 -0.05240 0.02079
Al1 -0.00134 0.01364 0.00055
Al2 -0.01188 0.00044 0.00426
Al3 0.01772 -0.00794 -0.00380
Al4 0.00451 0.01233 0.00084
Al5 -0.00228 -0.00235 -0.00119
Al6 0.01128 0.02135 -0.01258
Al7 -0.00076 0.00275 -0.00081
Al8 0.00891 -0.00278 -0.00202
Al9 -0.08816 -0.06700 -0.06420
Al10 0.00002 0.00188 -0.00075
P1 0.00104 -0.00020 0.00258
P2 0.00078 0.01081 -0.00155
P3 0.00104 0.00346 0.00203
P4 -0.26838 -0.15472 0.04091

O10 moved by 0.00465 0.00108 0.01422; energy -24427.753484
N1 0.00083 -0.00094 -0.00035
N2 -0.00145 -0.00050 -0.00011
N3 0.00088 -0.00262 0.00485
N4 0.00070 -0.00010 -0.00130
N5 0.00054 0.00069 -0.00071
N6 -0.00093 0.00055 -0.00120
O1 0.00190 0.00143 0.00218
O2 0.00577 0.00209 -0.00489
O3 0.06181 -0.00162 -0.00153
O4 -0.02994 -0.00291 0.00285
O5 0.00071 -0.00041 -0.00015
O6 0.00062 0.00085 -0.00186
O7 -0.00077 0.00125 0.00251
O8 -0.00001 -0.00394 0.00368
O9 -0.00058 0.00433 -0.00214
O10 -0.23889 -0.11582 -0.16300
O11 0.00007 0.00210 0.00239
O12 -0.00141 0.00073 -0.00505
O13 -0.00021 0.00198 0.00151
O14 0.00015 0.00142 -0.00200
O15 0.01414 -0.00149 -0.00345
O16 0.00184 -0.00030 -0.00153
O17 -0.00116 0.00463 0.00032
O18 0.00398 0.00001 0.00284
O19 0.00166 0.00103 -0.00077
O20 0.00602 0.02501 0.02099
O21 0.00025 0.00449 0.00323
O22 -0.00057 0.00175 0.00238
O23 -0.00059 0.00025 0.00175
O24 0.01030 0.01732 -0.02048
Al1 -0.00107 -0.00312 0.00357
Al2 0.01119 -0.00741 0.00085
Al3 -0.01730 0.00451 0.00840
Al4 -0.00564 -0.00806 -0.00254
Al5 0.00371 -0.00045 -0.00722
Al6 -0.00297 -0.00779 0.00458
Al7 0.00068 -0.00291 -0.00286
Al8 -0.00138 0.00483 -0.00381
Al9 0.09978 0.06016 0.09055
Al10 -0.00106 -0.00100 -0.00284
P1 -0.00129 0.00243 -0.00238
P2 -0.00143 0.00006 0.00351
P3 -0.00239 -0.00672 -0.00224
P4 0.08351 0.02417 0.07142

O10 moved by -0.00465 -0.00108 -0.01422; energy -24427.753452
N1 -0.00064 0.00084 -0.00062
N2 -0.00035 0.00003 0.00020
N3 -0.00061 0.00166 -0.00343
N4 0.00011 0.00119 0.00089
N5 -0.00007 0.00019 -0.00032
N6 0.00055 0.00005 -0.00111
O1 -0.00028 -0.00038 -0.00038
O2 -0.00650 -0.00383 0.00662
O3 -0.06074 0.00092 0.00087
O4 0.02909 0.00262 -0.00078
O5 0.00003 0.00092 0.00063
O6 -0.00104 -0.00066 0.00006
O7 0.00218 0.00036 -0.00277
O8 -0.00013 -0.00157 -0.00286
O9 -0.00032 -0.00359 0.00249
O10 0.24939 0.12128 0.16705
O11 -0.00008 -0.00098 -0.00206
O12 0.00086 0.00053 0.00368
O13 0.00096 0.00004 -0.00153
O14 0.00010 -0.00189 -0.00061
O15 -0.01379 0.00066 0.00281
O16 -0.00209 0.00118 0.00157
O17 0.00224 -0.00543 0.00017
O18 -0.00277 -0.00124 -0.00399
O19 0.00019 0.00000 0.00125
O20 -0.00794 -0.02657 -0.02074
O21 -0.00132 -0.00503 -0.00425
O22 0.00028 -0.00169 -0.00252
O23 0.00090 0.00006 -0.00040
O24 -0.01054 -0.01726 0.01962
Al1 -0.00051 0.00306 -0.00203
Al2 -0.00962 0.00626 -0.00133
Al3 0.01693 -0.00438 -0.00894
Al4 0.00479 0.01065 0.00187
Al5 -0.00218 0.00186 0.00518
Al6 0.00365 0.00603 -0.00545
Al7 -0.00057 0.00023 0.00329
Al8 0.00079 -0.00402 0.00396
Al9 -0.10694 -0.06177 -0.09497
Al10 -0.00039 0.00066 0.00179
P1 -0.00044 0.00169 0.00622
P2 0.00075 -0.00100 -0.00138
P3 0.00223 0.00450 0.00373
P4 -0.08615 -0.02625 -0.07147

O11 moved by 0.01500 0.00000 0.00001; energy -24427.753842
N1 -0.00121 0.00251 -0.00419
N2 -0.00069 -0.00025 0.00016
N3 0.00012 -0.00163 0.00106
N4 0.00120 0.00194 -0.00080
N5 -0.00003 0.00007 -0.00049
N6 0.01237 0.00643 -0.00748
O1 0.01776 0.01107 0.01272
O2 0.00023 -0.00163 -0.00018
O3 -0.00053 0.00049 -0.00090
O4 -0.00025 -0.00070 0.00060
O5 -0.00468 0.00091 0.00727
O6 0.00123 -0.00005 0.00405
O7 0.01097 0.00341 -0.00577
O8 0.00259 -0.01063 -0.00054
O9 -0.00805 0.00025 -0.00380
O10 -0.00048 -0.00003 -0.00007
O11 -0.19222 0.00613 -0.07365
O12 0.00208 0.00181 0.00491
O13 0.00237 -0.03007 -0.01621
O14 0.00339 -0.00211 0.00012
O15 0.00108 -0.00169 -0.00135
O16 0.00245 -0.01037 0.00426
O17 0.04474 0.01526 0.05637
O18 0.01225 -0.01987 -0.00472
O19 0.00179 0.00023 0.00051
O20 -0.00553 0.00416 0.00165
O21 0.00536 0.00059 -0.00068
O22 0.01093 -0.00355 -0.00609
O23 0.00112 -0.00144 -0.00011
O24 -0.00121 0.00021 0.00023
Al1 -0.00263 0.00123 0.00165
Al2 -0.00602 -0.01598 -0.00093
Al3 -0.00107 -0.00117 0.00220
Al4 0.03456 0.00611 0.00922
Al5 -0.00540 0.00757 -0.00101
Al6 0.00967 0.00541 -0.01088
Al7 0.04855 -0.01034 0.00775
Al8 -0.00298 0.00781 0.00148
Al9 0.00245 0.00080 0.00005
Al10 0.04105 0.01707 0.02774
P1 -0.01393 0.00761 0.00045
P2 -0.00206 -0.00027 -0.00612
P3 -0.02229 0.00377 0.00119
P4 0.00094 -0.00109 0.00030

O11 moved by -0.01500 0.00000 -0.00001; energy -24427.753887
N1 0.00139 -0.00255 0.00311
N2 -0.00111 -0.00022 -0.00007
N3 0.00016 0.00058 0.00047
N4 -0.00039 -0.00088 0.00038
N5 0.00050 0.00082 -0.00055
N6 -0.01246 -0.00560 0.00496
O1 -0.01621 -0.01022 -0.01107
O2 -0.00092 -0.00004 0.00185
O3 0.00081 -0.00110 0.00026
O4 -0.00047 0.00047 0.00120
O5 0.00541 -0.00037 -0.00664
O6 -0.00159 0.00027 -0.00580
O7 -0.00952 -0.00182 0.00547
O8 -0.00270 0.00513 0.00133
O9 0.00713 0.00054 0.00395
O10 -0.00003 -0.00083 -0.00031
O11 0.18331 -0.00067 0.07311
O12 -0.00261 -0.00061 -0.00623
O13 -0.00186 0.03203 0.01620
O14 -0.00315 0.00166 -0.00277
O15 -0.00043 0.00084 0.00077
O16 -0.00268 0.01126 -0.00426
O17 -0.04286 -0.01573 -0.05453
O18 -0.01091 0.01880 0.00372
O19 0.00009 0.00081 -0.00003
O20 0.00370 -0.00511 -0.00093
O21 -0.00648 -0.00121 -0.00039
O22 -0.01118 0.00358 0.00589
O23 -0.00078 0.00176 0.00145
O24 0.00137 0.00016 -0.00103
Al1 0.00101 -0.00133 -0.00004
Al2 0.00780 0.01486 0.00055
Al3 0.00048 0.00132 -0.00266
Al4 -0.03540 -0.00449 -0.01094
Al5 0.00697 -0.00622 -0.00102
Al6 -0.00898 -0.00739 0.01018
Al7 -0.04143 0.00384 -0.00648
Al8 0.00215 -0.00704 -0.00130
Al9 -0.00123 0.00241 -0.00106
Al10 -0.04164 -0.01733 -0.02870
P1 0.01210 -0.00348 0.00330
P2 0.00137 -0.00065 0.00810
P3 0.02219 -0.00592 0.00038
P4 -0.00089 -0.00034 0.00013

O11 moved by 0.00467 0.01426 0.00000; energy -24427.753206
N1 -0.00202 0.00325 -0.00241
N2 -0.00052 0.00022 0.00011
N3 0.00085 -0.00192 0.00072
N4 0.00017 0.00242 -0.00015
N5 -0.00009 -0.00033 -0.00042
N6 0.01209 0.00153 -0.00703
O1 0.02059 0.00619 0.01257
O2 -0.00046 -0.00028 0.00188
O3 -0.00041 0.00130 -0.00077
O4 0.00024 0.00273 0.00142
O5 -0.00087 -0.00538 0.00530
O6 0.00066 -0.00185 0.00230
O7 0.00039 0.00257 -0.00115
O8 -0.00173 0.00728 -0.00188
O9 -0.00300 -0.00422 0.00383
O10 0.00059 0.00159 0.00096
O11 -0.05440 -0.27257 -0.26433
O12 0.00131 -0.00061 0.00480
O13 -0.03245 0.04434 0.03170
O14 0.00265 -0.00502 0.00386
O15 -0.00044 0.00233 0.00013
O16 -0.00746 0.00281 -0.00784
O17 0.03016 -0.01177 0.03303
O18 -0.01542 0.01055 0.00193
O19 0.00114 -0.00109 0.00185
O20 0.00020 0.00588 0.00715
O21 -0.00068 0.00186 0.00072
O22 0.00206 -0.00555 -0.00268
O23 0.00193 0.00662 0.00363
O24 0.00030 0.00171 -0.00104
Al1 -0.00091 0.00290 -0.00330
Al2 -0.00511 -0.00782 -0.00499
Al3 -0.00179 -0.00393 0.00003
Al4 0.00722 0.09289 0.08061
Al5 0.00600 -0.01628 -0.00184
Al6 0.00450 0.01048 -0.00012
Al7 0.01402 0.04024 0.01379
Al8 0.00098 -0.00842 0.00134
Al9 0.00238 -0.00363 -0.00506
Al10 0.02818 0.09875 0.09246
P1 0.00475 -0.00505 0.00983
P2 -0.00105 0.00266 -0.00734
P3 -0.01434 0.00761 -0.00362
P4 -0.00022 -0.00499 -0.00001

O11 moved by -0.00467 -0.01426 0.00000; energy -24427.753188
N1 0.00219 -0.00328 0.00140
N2 -0.00130 -0.00068 -0.00003
N3 -0.00057 0.00090 0.00082
N4 0.00066 -0.00137 -0.00028
N5 0.00057 0.00122 -0.00061
N6 -0.01227 -0.00099 0.00460
O1 -0.01917 -0.00519 -0.01094
O2 -0.00024 -0.00140 -0.00020
O3 0.00069 -0.00191 0.00013
O4 -0.00094 -0.00294 0.00038
O5 0.00160 0.00592 -0.00460
O6 -0.00103 0.00210 -0.00407
O7 0.00099 -0.00101 0.00087
O8 0.00160 -0.01278 0.00266
O9 0.00211 0.00497 -0.00362
O10 -0.00109 -0.00244 -0.00133
O11 0.05580 0.27376 0.26607
O12 -0.00186 0.00177 -0.00616
O13 0.03379 -0.04263 -0.03229
O14 -0.00242 0.00458 -0.00649
O15 0.00108 -0.00317 -0.00070
O16 0.00729 -0.00183 0.00782
O17 -0.02908 0.01057 -0.03245
O18 0.01651 -0.01171 -0.00295
O19 0.00072 0.00212 -0.00136
O20 -0.00196 -0.00677 -0.00627
O21 -0.00041 -0.00244 -0.00177
O22 -0.00241 0.00563 0.00259
O23 -0.00160 -0.00631 -0.00230
O24 -0.00013 -0.00132 0.00024
Al1 -0.00068 -0.00298 0.00488
Al2 0.00684 0.00689 0.00456
Al3 0.00120 0.00409 -0.00049
Al4 -0.00896 -0.08740 -0.07544
Al5 -0.00444 0.01764 -0.00021
Al6 -0.00392 -0.01253 -0.00052
Al7 -0.01374 -0.04292 -0.01337
Al8 -0.00181 0.00914 -0.00117
Al9 -0.00113 0.00680 0.00400
Al10 -0.03091 -0.10136 -0.10030
P1 -0.00647 0.00918 -0.00599
P2 0.00040 -0.00360 0.00934
P3 0.01427 -0.00988 0.00505
P4 0.00025 0.00355 0.00043

O11 moved by 0.00465 0.00108 0.01422; energy -24427.751603
N1 0.00153 0.00086 0.00104
N2 -0.00040 -0.00024 0.00021
N3 0.00015 -0.00063 0.00082
N4 0.00064 0.00075 0.00027
N5 -0.00003 0.00033 -0.00062
N6 -0.00419 -0.00262 -0.00221
O1 0.02074 0.00936 0.00827
O2 -0.00246 0.00123 0.00513
O3 0.00166 -0.00136 0.00252
O4 -0.00018 -0.00043 0.00206
O5 -0.00534 0.00138 0.03973
O6 0.00454 0.00324 0.01131
O7 0.00580 0.00380 -0.00807
O8 -0.00086 -0.00036 -0.00580
O9 -0.00571 0.00382 0.02609
O10 0.00028 0.00008 0.00196
O11 -0.12615 -0.25985 -0.45451
O12 0.00246 -0.00117 0.01345
O13 -0.02297 0.03889 0.00692
O14 0.00278 -0.00377 0.00584
O15 0.00042 -0.00073 0.00202
O16 0.00577 -0.01349 -0.00104
O17 0.07043 0.01771 0.05196
O18 -0.00872 0.00681 -0.00790
O19 -0.00410 0.00043 0.00635
O20 -0.00140 0.00897 0.00425
O21 0.00086 0.00114 0.00072
O22 0.00403 -0.00339 -0.00651
O23 0.00095 0.00358 0.00431
O24 -0.00017 -0.00299 0.00228
Al1 0.00585 -0.00146 -0.01261
Al2 -0.00874 -0.01844 -0.00403
Al3 -0.00023 -0.00066 -0.00585
Al4 0.01053 0.09190 0.14195
Al5 0.00474 -0.00938 -0.00127
Al6 -0.00408 0.01409 -0.01926
Al7 0.02277 0.00721 0.05302
Al8 -0.00058 0.00433 0.00279
Al9 0.00246 -0.00184 -0.00553
Al10 0.04056 0.09830 0.16232
P1 -0.00014 -0.00009 0.01457
P2 0.00461 -0.00285 -0.02941
P3 -0.01695 0.00613 -0.00318
P4 -0.00115 0.00141 -0.00441

O11 moved by -0.00465 -0.00108 -0.01422; energy -24427.751571
N1 -0.00132 -0.00102 -0.00197
N2 -0.00140 -0.00024 -0.00012
N3 0.00014 -0.00041 0.00071
N4 0.00019 0.00033 -0.00071
N5 0.00050 0.00057 -0.00041
N6 0.00365 0.00318 0.00000
O1 -0.01930 -0.00850 -0.00650
O2 0.00173 -0.00285 -0.00343
O3 -0.00136 0.00074 -0.00314
O4 -0.00052 0.00022 -0.00028
O5 0.00613 -0.00092 -0.03990
O6 -0.00493 -0.00309 -0.01316
O7 -0.00434 -0.00219 0.00774
O8 0.00075 -0.00515 0.00661
O9 0.00475 -0.00292 -0.02540
O10 -0.00079 -0.00094 -0.00234
O11 0.12842 0.26375 0.45929
O12 -0.00298 0.00242 -0.01487
O13 0.02377 -0.03675 -0.00652
O14 -0.00257 0.00330 -0.00839
O15 0.00022 -0.00012 -0.00263
O16 -0.00598 0.01440 0.00093
O17 -0.06741 -0.01802 -0.05050
O18 0.01016 -0.00820 0.00669
O19 0.00606 0.00059 -0.00590
O20 -0.00041 -0.00987 -0.00354
O21 -0.00202 -0.00175 -0.00177
O22 -0.00443 0.00349 0.00643
O23 -0.00062 -0.00326 -0.00295
O24 0.00033 0.00333 -0.00308
Al1 -0.00741 0.00130 0.01413
Al2 0.01052 0.01730 0.00373
Al3 -0.00036 0.00082 0.00533
Al4 -0.01252 -0.08061 -0.13377
Al5 -0.00313 0.01070 -0.00079
Al6 0.00463 -0.01595 0.01857
Al7 -0.02167 -0.01045 -0.05273
Al8 -0.00026 -0.00356 -0.00258
Al9 -0.00121 0.00501 0.00453
Al10 -0.04605 -0.10977 -0.17751
P1 -0.00172 0.00422 -0.01087
P2 -0.00543 0.00197 0.03164
P3 0.01700 -0.00832 0.00457
P4 0.00117 -0.00282 0.00484

O12 moved by 0.01500 0.00000 0.00001; energy -24427.754297
N1 -0.00006 -0.00068 -0.00045
N2 -0.00113 -0.00040 0.00002
N3 0.00027 -0.00087 0.00114
N4 0.00035 0.00080 -0.00047
N5 0.00041 0.00058 -0.00041
N6 -0.00028 0.00061 -0.00185
O1 0.00189 0.00019 0.00182
O2 0.00656 0.00195 -0.00093
O3 -0.00237 0.00444 -0.00038
O4 -0.00499 0.00235 0.00032
O5 -0.01295 0.00490 -0.00674
O6 -0.01458 0.01861 -0.00563
O7 -0.00139 0.00163 -0.00192
O8 -0.00004 -0.00240 0.00082
O9 0.00665 0.00179 -0.00204
O10 -0.00110 -0.00641 -0.00065
O11 0.00234 0.00147 0.00219
O12 -0.12968 0.09385 -0.12994
O13 -0.00040 0.00179 0.00108
O14 0.00471 -0.00078 0.00187
O15 0.00130 0.00013 -0.00126
O16 -0.00019 0.00294 0.00056
O17 0.00317 0.01107 0.01575
O18 0.00435 -0.00007 -0.00093
O19 0.03972 -0.04573 0.03159
O20 0.01088 -0.00632 0.01146
O21 -0.00028 -0.00104 0.00056
O22 -0.00124 0.00036 0.00176
O23 0.00021 0.00026 0.00063
O24 -0.00012 0.00035 -0.00096
Al1 -0.02555 -0.00674 0.00430
Al2 0.03300 -0.00776 0.04189
Al3 -0.00248 -0.00381 -0.00059
Al4 -0.00866 -0.00228 -0.00281
Al5 0.00138 0.00175 -0.00226
Al6 -0.00438 -0.00744 -0.00049
Al7 0.00105 -0.00464 -0.00459
Al8 -0.00050 -0.00150 0.00020
Al9 -0.00814 0.00655 0.00353
Al10 -0.00201 -0.00157 -0.00127
P1 -0.00214 0.00147 0.00265
P2 0.09940 -0.06153 0.04484
P3 -0.00138 0.00063 -0.00361
P4 0.00840 0.00150 0.00117

O12 moved by -0.01500 0.00000 -0.00001; energy -24427.754305
N1 0.00026 0.00058 -0.00052
N2 -0.00067 -0.00007 0.00006
N3 0.00001 -0.00016 0.00039
N4 0.00048 0.00027 0.00004
N5 0.00006 0.00030 -0.00062
N6 -0.00011 0.00000 -0.00046
O1 -0.00023 0.00087 -0.00002
O2 -0.00727 -0.00359 0.00264
O3 0.00264 -0.00503 -0.00024
O4 0.00430 -0.00258 0.00148
O5 0.01370 -0.00420 0.00703
O6 0.01440 -0.01823 0.00376
O7 0.00280 -0.00005 0.00163
O8 -0.00008 -0.00311 -0.00005
O9 -0.00759 -0.00104 0.00232
O10 0.00061 0.00567 0.00027
O11 -0.00234 -0.00034 -0.00188
O12 0.12913 -0.09360 0.12920
O13 0.00113 0.00025 -0.00111
O14 -0.00443 0.00030 -0.00443
O15 -0.00067 -0.00095 0.00067
O16 -0.00001 -0.00200 -0.00057
O17 -0.00202 -0.01192 -0.01542
O18 -0.00311 -0.00115 -0.00024
O19 -0.03696 0.04547 -0.03031
O20 -0.01287 0.00553 -0.01100
O21 -0.00079 0.00046 -0.00160
O22 0.00096 -0.00031 -0.00190
O23 0.00011 0.00006 0.00071
O24 0.00033 0.00005 0.00017
Al1 0.02397 0.00667 -0.00279
Al2 -0.03043 0.00682 -0.04203
Al3 0.00190 0.00389 0.00008
Al4 0.00777 0.00484 0.00222
Al5 0.00016 -0.00035 0.00022
Al6 0.00479 0.00553 -0.00033
Al7 -0.00092 0.00192 0.00502
Al8 -0.00032 0.00224 -0.00001
Al9 0.00943 -0.00346 -0.00454
Al10 0.00054 0.00116 0.00033
P1 0.00041 0.00267 0.00121
P2 -0.10181 0.06237 -0.04372
P3 0.00118 -0.00282 0.00504
P4 -0.00845 -0.00302 -0.00072

O12 moved by 0.00467 0.01426 0.00000; energy -24427.752281
N1 0.00010 0.00024 -0.00055
N2 -0.00080 -0.00033 0.00018
N3 0.00038 -0.00048 0.00024
N4 0.00032 0.00046 0.00000
N5 0.00028 0.00049 -0.00067
N6 -0.00026 0.00018 -0.00079
O1 0.00278 0.00218 -0.00064
O2 0.00002 -0.00459 0.00246
O3 0.00552 0.01389 0.00547
O4 0.00504 0.03375 -0.00886
O5 -0.00213 0.00336 -0.02406
O6 0.01034 0.05662 -0.01356
O7 0.00320 0.00014 -0.00927
O8 0.00061 -0.00035 -0.00186
O9 0.00201 -0.00214 0.00263
O10 -0.00539 0.00823 0.00054
O11 0.00189 -0.00071 -0.00122
O12 0.04510 -0.43188 0.24594
O13 -0.00115 0.00397 -0.00218
O14 -0.00062 0.00016 -0.00376
O15 0.00215 0.00241 0.00018
O16 0.00178 0.00702 0.00086
O17 0.00624 -0.00022 0.01626
O18 0.00223 -0.00234 -0.00184
O19 -0.02383 -0.00257 -0.00824
O20 -0.00969 -0.00424 -0.00635
O21 0.00016 0.00241 -0.00075
O22 0.00005 -0.00005 -0.00066
O23 0.00048 0.00310 0.00125
O24 0.00425 0.01400 0.00039
Al1 0.00491 0.01026 -0.00244
Al2 0.00426 0.01854 -0.01280
Al3 -0.00832 -0.00390 -0.00410
Al4 -0.00317 0.01141 -0.00007
Al5 0.00167 -0.00446 0.00052
Al6 -0.01953 -0.00929 -0.01570
Al7 0.00100 -0.00337 -0.00058
Al8 -0.00884 -0.00835 0.00502
Al9 0.00776 0.00047 -0.00056
Al10 -0.00259 -0.00478 0.00955
P1 -0.00509 0.00086 0.00536
P2 -0.02434 0.32176 -0.17104
P3 -0.00275 -0.00463 0.00362
P4 0.00396 -0.02725 -0.00797

O12 moved by -0.00467 -0.01426 0.00000; energy -24427.752180
N1 0.00010 -0.00035 -0.00043
N2 -0.00101 -0.00015 -0.00010
N3 -0.00010 -0.00054 0.00130
N4 0.00051 0.00060 -0.00043
N5 0.00020 0.00040 -0.00036
N6 -0.00013 0.00043 -0.00152
O1 -0.00118 -0.00112 0.00247
O2 -0.00067 0.00290 -0.00078
O3 -0.00514 -0.01419 -0.00595
O4 -0.00569 -0.03334 0.01028
O5 0.00296 -0.00267 0.02495
O6 -0.01111 -0.05905 0.01234
O7 -0.00183 0.00140 0.00903
O8 -0.00072 -0.00522 0.00263
O9 -0.00292 0.00300 -0.00236
O10 0.00475 -0.00902 -0.00091
O11 -0.00187 0.00187 0.00163
O12 -0.05256 0.45356 -0.26683
O13 0.00191 -0.00194 0.00217
O14 0.00085 -0.00061 0.00117
O15 -0.00147 -0.00330 -0.00079
O16 -0.00199 -0.00605 -0.00095
O17 -0.00512 -0.00034 -0.01584
O18 -0.00097 0.00111 0.00072
O19 0.02588 0.00396 0.00868
O20 0.00796 0.00321 0.00715
O21 -0.00124 -0.00298 -0.00029
O22 -0.00035 0.00013 0.00053
O23 -0.00013 -0.00283 0.00011
O24 -0.00415 -0.01367 -0.00120
Al1 -0.00644 -0.01035 0.00400
Al2 -0.00247 -0.01987 0.01312
Al3 0.00766 0.00414 0.00359
Al4 0.00218 -0.00895 -0.00063
Al5 -0.00016 0.00588 -0.00258
Al6 0.02032 0.00715 0.01528
Al7 -0.00089 0.00056 0.00097
Al8 0.00799 0.00915 -0.00478
Al9 -0.00658 0.00283 -0.00040
Al10 0.00114 0.00442 -0.01067
P1 0.00338 0.00333 -0.00155
P2 0.03036 -0.34184 0.19095
P3 0.00263 0.00240 -0.00218
P4 -0.00386 0.02592 0.00844

O12 moved by 0.00465 0.00108 0.01422; energy -24427.751464
N1 -0.00055 -0.00145 -0.00005
N2 -0.00131 -0.00023 0.00002
N3 0.00013 -0.00024 0.00117
N4 0.00035 0.00030 -0.00050
N5 0.00037 0.00045 -0.00050
N6 -0.00110 0.00098 -0.00326
O1 -0.00309 -0.00193 0.00452
O2 0.00386 0.00294 -0.00335
O3 -0.00077 0.00730 -0.00435
O4 -0.00467 -0.01961 -0.00108
O5 -0.00945 -0.04511 0.06741
O6 -0.00880 -0.00254 -0.02109
O7 -0.00787 -0.00268 0.01575
O8 -0.00082 -0.00634 0.00331
O9 0.00624 0.00244 -0.00710
O10 -0.00040 -0.00250 -0.00468
O11 0.00606 0.00447 0.01279
O12 -0.15473 0.29429 -0.50436
O13 0.00352 -0.00267 0.00640
O14 0.00174 -0.00156 0.00247
O15 0.00003 -0.00101 -0.00394
O16 -0.00079 0.00348 0.00045
O17 0.02127 0.02578 0.02878
O18 0.00055 0.00023 0.00092
O19 0.04299 -0.03604 0.00402
O20 0.01687 -0.00839 0.00854
O21 -0.00119 -0.00221 0.00118
O22 -0.00277 0.00186 0.00503
O23 0.00068 -0.00099 0.00113
O24 -0.00065 -0.00311 -0.00403
Al1 -0.02005 -0.00814 0.00862
Al2 0.04849 -0.02395 0.17933
Al3 -0.00247 -0.00254 0.00288
Al4 -0.01199 -0.00545 -0.00337
Al5 -0.00009 0.00609 -0.00498
Al6 0.00015 -0.00837 0.01272
Al7 -0.00101 -0.00999 -0.01415
Al8 0.00439 0.00366 -0.00101
Al9 -0.00615 0.00633 0.00988
Al10 0.00187 0.00875 -0.02262
P1 0.00752 0.00511 -0.00431
P2 0.06739 -0.18493 0.21934
P3 0.00418 0.00118 -0.00649
P4 0.00209 0.00632 0.01855

O12 moved by -0.00465 -0.00108 -0.01422; energy -24427.751415
N1 0.00074 0.00136 -0.00095
N2 -0.00049 -0.00024 0.00006
N3 0.00016 -0.00079 0.00036
N4 0.00048 0.00076 0.00007
N5 0.00011 0.00044 -0.00053
N6 0.00071 -0.00039 0.00096
O1 0.00466 0.00296 -0.00273
O2 -0.00459 -0.00463 0.00505
O3 0.00106 -0.00789 0.00372
O4 0.00404 0.01970 0.00294
O5 0.00977 0.04452 -0.06542
O6 0.00862 0.00365 0.01910
O7 0.00940 0.00431 -0.01628
O8 0.00072 0.00086 -0.00255
O9 -0.00716 -0.00166 0.00752
O10 -0.00009 0.00162 0.00436
O11 -0.00612 -0.00334 -0.01246
O12 0.15730 -0.28381 0.51602
O13 -0.00275 0.00466 -0.00644
O14 -0.00152 0.00112 -0.00513
O15 0.00061 0.00018 0.00341
O16 0.00061 -0.00259 -0.00041
O17 -0.02068 -0.02711 -0.02895
O18 0.00072 -0.00147 -0.00203
O19 -0.04088 0.03650 -0.00394
O20 -0.01899 0.00762 -0.00793
O21 0.00011 0.00163 -0.00226
O22 0.00251 -0.00182 -0.00522
O23 -0.00036 0.00130 0.00016
O24 0.00086 0.00356 0.00328
Al1 0.01859 0.00806 -0.00710
Al2 -0.05081 0.02773 -0.19809
Al3 0.00191 0.00268 -0.00334
Al4 0.01120 0.00800 0.00266
Al5 0.00162 -0.00468 0.00302
Al6 0.00021 0.00642 -0.01383
Al7 0.00111 0.00735 0.01464
Al8 -0.00527 -0.00294 0.00116
Al9 0.00743 -0.00319 -0.01103
Al10 -0.00334 -0.00907 0.02165
P1 -0.00941 -0.00100 0.00820
P2 -0.06643 0.17081 -0.21150
P3 -0.00433 -0.00341 0.00806
P4 -0.00205 -0.00782 -0.01833

O13 moved by 0.01500 0.00000 0.00001; energy -24427.752789
N1 0.00090 -0.00043 -0.00080
N2 -0.00032 -0.00097 0.00061
N3 0.00013 -0.00069 0.00068
N4 0.00013 0.00074 -0.00003
N5 0.00038 0.00232 -0.00146
N6 -0.00074 0.00038 -0.00036
O1 0.04236 -0.00149 0.00522
O2 -0.00020 -0.00071 0.00085
O3 0.00082 -0.00087 0.00018
O4 -0.00125 -0.00099 0.00162
O5 -0.00010 -0.00874 0.01435
O6 0.00071 0.00190 0.00265
O7 -0.00081 0.00021 0.00096
O8 0.00082 -0.01837 0.00437
O9 -0.00057 0.00061 -0.00183
O10 -0.00071 -0.00127 -0.00059
O11 0.00225 -0.03490 -0.02246
O12 -0.00104 -0.00076 0.00298
O13 -0.33005 0.19500 -0.01904
O14 0.00534 0.00218 -0.00458
O15 0.00106 -0.00096 0.00094
O16 -0.00467 0.00276 0.01343
O17 -0.00352 0.00175 0.00007
O18 0.00483 -0.00446 0.00091
O19 -0.00314 0.00160 0.00041
O20 -0.00100 -0.00103 -0.00046
O21 0.03668 -0.00344 -0.01169
O22 0.04236 0.01480 0.00013
O23 -0.00616 0.00403 0.00269
O24 -0.00013 -0.00018 0.00006
Al1 0.00008 -0.00129 0.00373
Al2 0.00199 0.00001 -0.00214
Al3 -0.00083 -0.00055 -0.00168
Al4 -0.00033 0.00604 0.00769
Al5 0.07265 -0.07222 -0.02288
Al6 0.00076 -0.00514 -0.00256
Al7 0.05020 0.00343 0.01689
Al8 0.00018 0.00359 -0.00498
Al9 0.00010 0.00253 -0.00027
Al10 0.12974 -0.08393 0.01891
P1 -0.00213 0.00941 0.00069
P2 0.00722 -0.00265 -0.01207
P3 -0.04338 -0.00874 0.00837
P4 -0.00062 0.00147 0.00041

O13 moved by -0.01500 0.00000 -0.00001; energy -24427.752735
N1 -0.00069 0.00033 -0.00018
N2 -0.00151 0.00051 -0.00053
N3 0.00016 -0.00034 0.00085
N4 0.00071 0.00033 -0.00041
N5 0.00009 -0.00146 0.00044
N6 0.00036 0.00022 -0.00196
O1 -0.04129 0.00265 -0.00346
O2 -0.00051 -0.00092 0.00084
O3 -0.00052 0.00025 -0.00082
O4 0.00054 0.00077 0.00016
O5 0.00094 0.00929 -0.01382
O6 -0.00108 -0.00167 -0.00446
O7 0.00224 0.00138 -0.00126
O8 -0.00100 0.01284 -0.00359
O9 -0.00034 0.00020 0.00212
O10 0.00020 0.00040 0.00021
O11 -0.00199 0.03616 0.02280
O12 0.00050 0.00195 -0.00435
O13 0.33944 -0.20064 0.02144
O14 -0.00515 -0.00255 0.00187
O15 -0.00042 0.00012 -0.00152
O16 0.00433 -0.00181 -0.01365
O17 0.00456 -0.00249 0.00040
O18 -0.00357 0.00323 -0.00204
O19 0.00500 -0.00058 0.00008
O20 -0.00080 0.00011 0.00122
O21 -0.03716 0.00254 0.01024
O22 -0.04198 -0.01420 -0.00004
O23 0.00655 -0.00360 -0.00126
O24 0.00031 0.00053 -0.00088
Al1 -0.00163 0.00114 -0.00213
Al2 -0.00023 -0.00107 0.00175
Al3 0.00019 0.00069 0.00117
Al4 -0.00055 -0.00349 -0.00829
Al5 -0.07108 0.07051 0.01986
Al6 -0.00021 0.00322 0.00190
Al7 -0.04995 -0.00512 -0.01527
Al8 -0.00099 -0.00288 0.00518
Al9 0.00115 0.00065 -0.00076
Al10 -0.14110 0.09280 -0.02234
P1 0.00034 -0.00531 0.00314
P2 -0.00795 0.00172 0.01411
P3 0.04345 0.00643 -0.00683
P4 0.00065 -0.00287 0.00004

O13 moved by 0.00467 0.01426 0.00000; energy -24427.753118
N1 0.00018 0.00001 -0.00055
N2 0.00039 0.00025 0.00141
N3 0.00014 -0.00049 0.00058
N4 0.00038 0.00063 -0.00014
N5 0.00080 0.00207 -0.00247
N6 -0.00033 0.00032 -0.00120
O1 0.01072 -0.00806 -0.00112
O2 0.00007 0.00462 0.00233
O3 0.00207 0.00035 0.00081
O4 0.00011 -0.00002 0.00007
O5 -0.00642 0.00525 -0.01552
O6 -0.00070 -0.00337 -0.00216
O7 0.00347 0.00419 -0.00234
O8 -0.00950 0.01898 -0.00817
O9 -0.00134 0.00125 0.00353
O10 -0.00110 -0.00023 0.00085
O11 -0.02925 0.04286 0.03693
O12 0.00023 0.00288 -0.00365
O13 0.08102 -0.32965 -0.10955
O14 0.00133 -0.00227 -0.00258
O15 0.00065 -0.00025 0.00186
O16 -0.00047 -0.00935 0.00068
O17 0.00364 0.00209 0.00573
O18 -0.00579 0.00723 -0.00332
O19 0.00271 0.00041 -0.00211
O20 -0.00136 0.00312 0.00119
O21 -0.00787 -0.01175 -0.00153
O22 0.03357 -0.00033 -0.00140
O23 0.00248 0.02454 0.02189
O24 -0.00040 -0.00217 0.00050
Al1 -0.00153 -0.00336 0.00122
Al2 -0.00105 -0.00660 0.00145
Al3 -0.00751 -0.00846 -0.00715
Al4 0.00024 -0.01062 -0.01183
Al5 -0.03698 0.12604 0.03589
Al6 0.00046 0.00349 -0.00346
Al7 0.01796 0.05859 0.02663
Al8 0.00022 0.00425 0.00770
Al9 0.00228 -0.00133 -0.00315
Al10 -0.03974 0.07347 -0.00132
P1 -0.00069 -0.01240 0.00462
P2 -0.00315 0.00360 0.01335
P3 -0.00975 0.01844 0.01644
P4 -0.00022 0.00176 -0.00096

O13 moved by -0.00467 -0.01426 0.00000; energy -24427.753076
N1 0.00002 -0.00010 -0.00046
N2 -0.00222 -0.00073 -0.00135
N3 0.00015 -0.00054 0.00095
N4 0.00045 0.00044 -0.00030
N5 -0.00037 -0.00123 0.00149
N6 -0.00006 0.00031 -0.00107
O1 -0.00888 0.00909 0.00295
O2 -0.00077 -0.00631 -0.00066
O3 -0.00181 -0.00095 -0.00145
O4 -0.00083 -0.00018 0.00174
O5 0.00705 -0.00480 0.01600
O6 0.00033 0.00359 0.00039
O7 -0.00206 -0.00262 0.00206
O8 0.00956 -0.02468 0.00906
O9 0.00043 -0.00046 -0.00319
O10 0.00061 -0.00063 -0.00123
O11 0.02849 -0.04132 -0.03601
O12 -0.00076 -0.00171 0.00232
O13 -0.08662 0.33570 0.10778
O14 -0.00106 0.00176 0.00001
O15 -0.00002 -0.00057 -0.00246
O16 0.00018 0.01029 -0.00097
O17 -0.00260 -0.00284 -0.00523
O18 0.00706 -0.00846 0.00222
O19 -0.00086 0.00060 0.00260
O20 -0.00044 -0.00404 -0.00042
O21 0.00664 0.01121 0.00049
O22 -0.03333 0.00033 0.00136
O23 -0.00208 -0.02454 -0.02091
O24 0.00059 0.00256 -0.00131
Al1 -0.00005 0.00329 0.00031
Al2 0.00281 0.00554 -0.00188
Al3 0.00695 0.00863 0.00672
Al4 -0.00116 0.01316 0.01118
Al5 0.04399 -0.13131 -0.04086
Al6 0.00009 -0.00540 0.00275
Al7 -0.01560 -0.05831 -0.02169
Al8 -0.00103 -0.00360 -0.00757
Al9 -0.00106 0.00451 0.00213
Al10 0.03718 -0.07409 0.00018
P1 -0.00107 0.01659 -0.00078
P2 0.00246 -0.00448 -0.01139
P3 0.00951 -0.02046 -0.01491
P4 0.00025 -0.00323 0.00139

O13 moved by 0.00465 0.00108 0.01422; energy -24427.753605
N1 0.00072 0.00102 -0.00051
N2 -0.00097 -0.00035 0.00042
N3 0.00006 -0.00039 0.00059
N4 0.00052 0.00034 -0.00024
N5 0.00011 0.00023 -0.00104
N6 0.00013 -0.00006 -0.00071
O1 0.01758 -0.00415 -0.00329
O2 -0.00082 0.00059 0.00395
O3 0.00239 -0.00101 0.00253
O4 -0.00221 -0.00215 0.00441
O5 0.00617 -0.01456 0.01400
O6 0.00378 0.00287 0.00710
O7 -0.00036 0.00066 -0.00013
O8 0.00244 -0.01598 -0.00231
O9 -0.00221 0.00166 0.00449
O10 -0.00166 -0.00108 0.00172
O11 -0.01703 0.03056 0.00526
O12 0.00059 -0.00211 0.00640
O13 -0.10946 -0.07372 -0.19502
O14 0.00151 -0.00079 -0.00373
O15 0.00287 -0.00254 0.00542
O16 0.00876 -0.00102 0.04117
O17 0.00180 0.00582 0.00503
O18 -0.00039 0.00035 0.00037
O19 -0.00220 -0.00130 0.00455
O20 -0.00107 0.00143 0.00225
O21 -0.00646 -0.00208 -0.00791
O22 0.02772 0.00517 -0.01094
O23 0.00057 0.02408 0.01177
O24 -0.00208 -0.00194 0.00410
Al1 0.00341 -0.00019 -0.00220
Al2 -0.00052 -0.00220 -0.00460
Al3 -0.00557 -0.00430 -0.00903
Al4 -0.00025 -0.00357 -0.00745
Al5 0.00092 0.03092 0.04176
Al6 0.00178 -0.00865 -0.01466
Al7 0.02934 0.02819 0.06868
Al8 -0.00369 0.01373 -0.00582
Al9 0.00081 0.00153 -0.00503
Al10 0.05374 -0.02711 0.04515
P1 0.00070 0.00628 0.00379
P2 0.00083 0.00080 -0.02028
P3 -0.01332 0.01194 0.01630
P4 0.00103 0.00310 -0.00635

O13 moved by -0.00465 -0.00108 -0.01422; energy -24427.753646
N1 -0.00051 -0.00112 -0.00048
N2 -0.00082 -0.00012 -0.00033
N3 0.00023 -0.00063 0.00094
N4 0.00031 0.00072 -0.00019
N5 0.00037 0.00068 0.00000
N6 -0.00052 0.00067 -0.00159
O1 -0.01597 0.00519 0.00518
O2 0.00011 -0.00226 -0.00225
O3 -0.00210 0.00039 -0.00315
O4 0.00148 0.00191 -0.00261
O5 -0.00552 0.01535 -0.01351
O6 -0.00415 -0.00261 -0.00888
O7 0.00179 0.00093 -0.00019
O8 -0.00257 0.01040 0.00302
O9 0.00127 -0.00083 -0.00419
O10 0.00114 0.00021 -0.00210
O11 0.01687 -0.02940 -0.00518
O12 -0.00112 0.00333 -0.00779
O13 0.10758 0.06798 0.18653
O14 -0.00126 0.00029 0.00118
O15 -0.00219 0.00166 -0.00599
O16 -0.00869 0.00188 -0.04010
O17 -0.00077 -0.00648 -0.00458
O18 0.00166 -0.00158 -0.00151
O19 0.00412 0.00236 -0.00409
O20 -0.00075 -0.00234 -0.00151
O21 0.00518 0.00149 0.00691
O22 -0.02787 -0.00502 0.01066
O23 -0.00018 -0.02401 -0.01041
O24 0.00220 0.00227 -0.00485
Al1 -0.00502 0.00007 0.00372
Al2 0.00227 0.00111 0.00424
Al3 0.00496 0.00446 0.00851
Al4 -0.00060 0.00610 0.00688
Al5 0.00052 -0.02874 -0.04283
Al6 -0.00111 0.00659 0.01388
Al7 -0.02572 -0.02522 -0.06235
Al8 0.00284 -0.01280 0.00607
Al9 0.00042 0.00167 0.00401
Al10 -0.05608 0.02789 -0.04545
P1 -0.00248 -0.00217 0.00005
P2 -0.00158 -0.00182 0.02240
P3 0.01322 -0.01398 -0.01482
P4 -0.00098 -0.00447 0.00674

O14 moved by 0.01500 0.00000 0.00001; energy -24427.754141
N1 0.00090 0.00065 -0.00178
N2 -0.00091 -0.00020 -0.00002
N3 0.00001 -0.00017 0.00065
N4 0.00042 0.00014 -0.00030
N5 0.00027 0.00027 -0.00056
N6 0.00011 -0.00077 -0.00019
O1 0.02173 -0.03160 0.04834
O2 -0.00415 -0.00320 0.00281
O3 0.00062 -0.00112 -0.00013
O4 -0.00023 -0.00071 0.00083
O5 0.01318 0.00143 -0.00616
O6 0.00714 0.00199 -0.00270
O7 -0.00009 0.00045 0.00040
O8 0.00032 -0.00106 0.00007
O9 -0.00378 0.00129 -0.00264
O10 -0.00080 -0.00065 0.00003
O11 0.00326 0.00216 0.00181
O12 0.00427 -0.00164 -0.00031
O13 0.00564 0.00054 -0.00022
O14 -0.15118 0.02802 -0.08967
O15 0.00068 -0.00088 0.00024
O16 0.00100 0.00065 -0.00070
O17 0.00183 -0.00042 0.00015
O18 0.00024 -0.00024 0.00015
O19 0.03812 -0.00248 0.01599
O20 -0.00079 -0.00050 0.00095
O21 -0.00780 0.01741 -0.01198
O22 -0.00731 0.00701 -0.02093
O23 0.00110 -0.00014 0.00036
O24 -0.00054 -0.00174 -0.00120
Al1 0.05142 -0.03192 0.07720
Al2 0.00039 0.00005 -0.00094
Al3 -0.00104 0.00233 -0.00072
Al4 -0.00121 0.00001 -0.00142
Al5 -0.00565 -0.00103 0.00149
Al6 -0.00088 -0.00004 0.00371
Al7 -0.00756 -0.00164 0.00241
Al8 -0.00083 0.00033 0.00007
Al9 0.00163 0.00187 -0.00142
Al10 -0.02053 -0.00551 -0.00342
P1 0.00032 0.00140 0.00035
P2 -0.02640 0.00103 0.01172
P3 0.08644 0.01737 -0.02203
P4 0.00067 0.00124 -0.00032

O14 moved by -0.01500 0.00000 -0.00001; energy -24427.754145
N1 -0.00073 -0.00074 0.00085
N2 -0.00090 -0.00028 0.00011
N3 0.00028 -0.00086 0.00088
N4 0.00041 0.00093 -0.00014
N5 0.00021 0.00062 -0.00048
N6 -0.00051 0.00142 -0.00214
O1 -0.01991 0.03198 -0.04573
O2 0.00346 0.00161 -0.00115
O3 -0.00034 0.00051 -0.00049
O4 -0.00048 0.00050 0.00096
O5 -0.01226 -0.00090 0.00670
O6 -0.00754 -0.00181 0.00086
O7 0.00152 0.00114 -0.00072
O8 -0.00042 -0.00442 0.00068
O9 0.00288 -0.00050 0.00294
O10 0.00029 -0.00020 -0.00040
O11 -0.00327 -0.00104 -0.00146
O12 -0.00487 0.00290 -0.00111
O13 -0.00485 0.00146 0.00022
O14 0.14984 -0.03158 0.09194
O15 -0.00004 0.00004 -0.00084
O16 -0.00119 0.00028 0.00065
O17 -0.00077 -0.00031 0.00029
O18 0.00102 -0.00098 -0.00129
O19 -0.03701 0.00355 -0.01610
O20 -0.00102 -0.00041 -0.00021
O21 0.00701 -0.01807 0.01085
O22 0.00729 -0.00689 0.02087
O23 -0.00074 0.00046 0.00099
O24 0.00070 0.00209 0.00041
Al1 -0.05219 0.03281 -0.07776
Al2 0.00138 -0.00113 0.00060
Al3 0.00045 -0.00220 0.00024
Al4 0.00032 0.00250 0.00075
Al5 0.00703 0.00241 -0.00351
Al6 0.00150 -0.00190 -0.00437
Al7 0.00755 -0.00103 -0.00193
Al8 0.00000 0.00043 0.00014
Al9 -0.00040 0.00130 0.00041
Al10 0.01911 0.00529 0.00224
P1 -0.00209 0.00272 0.00350
P2 0.02582 -0.00198 -0.00963
P3 -0.08590 -0.01702 0.02061
P4 -0.00063 -0.00268 0.00074

O14 moved by 0.00467 0.01426 0.00000; energy -24427.752919
N1 -0.00094 -0.00058 0.00257
N2 -0.00019 0.00042 0.00019
N3 0.00035 -0.00077 0.00081
N4 0.00026 0.00089 -0.00015
N5 -0.00006 -0.00040 -0.00041
N6 0.00040 0.00175 -0.00398
O1 -0.02203 -0.00491 -0.01839
O2 -0.00522 0.02078 -0.01329
O3 -0.00181 0.00198 -0.00004
O4 -0.00035 0.00140 0.00069
O5 0.00513 -0.00277 0.00191
O6 -0.00025 -0.00196 -0.00213
O7 0.00081 0.00165 0.00014
O8 0.00136 0.00521 -0.00324
O9 0.00028 -0.00413 -0.01095
O10 0.00210 0.00233 0.00049
O11 -0.00078 -0.00314 -0.00194
O12 0.00067 0.00041 -0.00177
O13 0.00423 -0.00185 -0.00113
O14 -0.01847 -0.32200 0.32264
O15 -0.00142 0.00461 -0.00411
O16 0.00023 0.00035 -0.00237
O17 0.00222 -0.00189 -0.00258
O18 -0.00022 0.00034 -0.00134
O19 0.00271 -0.00659 0.00185
O20 0.00084 0.00012 -0.00198
O21 0.02549 0.04880 -0.03423
O22 0.00262 -0.01060 -0.01231
O23 0.00433 0.00638 0.00477
O24 -0.00095 0.00190 0.00177
Al1 -0.01249 0.03248 -0.03634
Al2 0.00012 -0.00097 0.00196
Al3 0.00427 -0.01091 -0.00397
Al4 -0.00163 0.00101 0.00504
Al5 -0.02072 -0.00873 0.00305
Al6 -0.00153 0.00518 0.00237
Al7 -0.00628 0.00285 0.00526
Al8 0.00082 -0.00097 0.00404
Al9 -0.00524 -0.00585 0.00528
Al10 0.00398 0.01294 -0.00741
P1 0.00071 -0.00324 -0.00024
P2 -0.00258 0.00111 0.00459
P3 0.03895 0.24343 -0.20412
P4 0.00027 -0.00606 -0.00100

O14 moved by -0.00467 -0.01426 0.00000; energy -24427.752869
N1 0.00113 0.00050 -0.00355
N2 -0.00164 -0.00090 -0.00011
N3 -0.00006 -0.00026 0.00072
N4 0.00057 0.00017 -0.00029
N5 0.00054 0.00131 -0.00062
N6 -0.00081 -0.00112 0.00169
O1 0.02387 0.00629 0.02028
O2 0.00441 -0.02223 0.01474
O3 0.00209 -0.00259 -0.00060
O4 -0.00037 -0.00161 0.00112
O5 -0.00430 0.00326 -0.00145
O6 -0.00009 0.00219 0.00036
O7 0.00058 -0.00008 -0.00041
O8 -0.00151 -0.01077 0.00411
O9 -0.00124 0.00485 0.01137
O10 -0.00260 -0.00318 -0.00089
O11 0.00078 0.00429 0.00231
O12 -0.00116 0.00072 0.00042
O13 -0.00353 0.00394 0.00114
O14 0.01881 0.33319 -0.34374
O15 0.00206 -0.00544 0.00352
O16 -0.00042 0.00061 0.00234
O17 -0.00117 0.00116 0.00308
O18 0.00150 -0.00158 0.00027
O19 -0.00050 0.00762 -0.00126
O20 -0.00264 -0.00106 0.00273
O21 -0.02738 -0.05151 0.03436
O22 -0.00272 0.01097 0.01199
O23 -0.00406 -0.00610 -0.00347
O24 0.00113 -0.00149 -0.00259
Al1 0.01079 -0.03335 0.03784
Al2 0.00164 -0.00006 -0.00238
Al3 -0.00483 0.01107 0.00352
Al4 0.00072 0.00154 -0.00576
Al5 0.02249 0.01016 -0.00513
Al6 0.00215 -0.00719 -0.00316
Al7 0.00629 -0.00558 -0.00483
Al8 -0.00164 0.00170 -0.00390
Al9 0.00647 0.00903 -0.00628
Al10 -0.00537 -0.01324 0.00637
P1 -0.00246 0.00743 0.00403
P2 0.00165 -0.00194 -0.00246
P3 -0.03889 -0.25531 0.22306
P4 -0.00026 0.00459 0.00147

O14 moved by 0.00465 0.00108 0.01422; energy -24427.750712
N1 0.00122 0.00014 -0.00224
N2 -0.00143 -0.00062 -0.00009
N3 -0.00016 -0.00015 0.00030
N4 0.00044 0.00000 -0.00054
N5 0.00044 0.00074 -0.00045
N6 -0.00091 0.00047 0.00127
O1 0.04621 -0.04125 0.04321
O2 0.00222 -0.02202 0.00711
O3 -0.00023 -0.00026 -0.00235
O4 -0.00135 0.00087 0.00365
O5 0.00748 0.00275 -0.01215
O6 0.00235 0.00236 -0.00028
O7 -0.00030 0.00099 0.00282
O8 -0.00042 -0.00468 0.00361
O9 -0.00599 -0.00270 0.03402
O10 -0.00105 -0.00098 -0.00043
O11 0.00224 0.00546 0.00675
O12 0.00408 -0.00349 0.00243
O13 -0.00085 0.00034 -0.00162
O14 -0.12478 0.34893 -0.62553
O15 0.00183 -0.00450 0.00408
O16 -0.00370 -0.00031 0.00796
O17 -0.00476 0.00222 0.00912
O18 0.00352 -0.00233 0.00565
O19 0.04401 -0.00236 0.00935
O20 -0.00264 -0.00175 0.00465
O21 -0.01203 -0.01103 -0.01083
O22 -0.03766 -0.01505 0.05549
O23 -0.00145 -0.00372 -0.00442
O24 -0.00121 0.00751 0.00144
Al1 0.07829 -0.06397 0.18036
Al2 0.00224 -0.00057 -0.00751
Al3 -0.00352 0.00816 0.00586
Al4 0.00129 0.00516 -0.01583
Al5 0.00686 0.00731 0.00143
Al6 0.01107 -0.01023 -0.01241
Al7 0.01981 -0.00614 -0.01175
Al8 -0.00034 0.00276 -0.00656
Al9 0.00415 0.00817 -0.00661
Al10 -0.02396 -0.01683 0.00601
P1 -0.00220 0.00337 -0.00300
P2 -0.02166 0.00460 0.01188
P3 0.01217 -0.19160 0.31497
P4 0.00072 -0.00576 0.00118

O14 moved by -0.00465 -0.00108 -0.01422; energy -24427.750735
N1 -0.00101 -0.00023 0.00122
N2 -0.00039 0.00014 0.00017
N3 0.00045 -0.00088 0.00123
N4 0.00038 0.00109 0.00010
N5 0.00005 0.00016 -0.00058
N6 0.00052 0.00010 -0.00355
O1 -0.04356 0.04086 -0.04062
O2 -0.00299 0.02060 -0.00545
O3 0.00051 -0.00036 0.00174
O4 0.00064 -0.00110 -0.00185
O5 -0.00684 -0.00223 0.01275
O6 -0.00275 -0.00216 -0.00148
O7 0.00175 0.00061 -0.00316
O8 0.00034 -0.00079 -0.00292
O9 0.00513 0.00357 -0.03427
O10 0.00056 0.00013 0.00008
O11 -0.00225 -0.00432 -0.00647
O12 -0.00464 0.00471 -0.00380
O13 0.00167 0.00163 0.00155
O14 0.13587 -0.33949 0.62139
O15 -0.00120 0.00368 -0.00468
O16 0.00349 0.00120 -0.00799
O17 0.00587 -0.00293 -0.00868
O18 -0.00230 0.00114 -0.00685
O19 -0.04269 0.00345 -0.00895
O20 0.00085 0.00087 -0.00392
O21 0.01131 0.01121 0.00921
O22 0.03654 0.01468 -0.05450
O23 0.00183 0.00406 0.00580
O24 0.00139 -0.00721 -0.00220
Al1 -0.08735 0.07261 -0.19461
Al2 -0.00051 -0.00052 0.00716
Al3 0.00296 -0.00805 -0.00641
Al4 -0.00219 -0.00273 0.01528
Al5 -0.00565 -0.00596 -0.00338
Al6 -0.01060 0.00838 0.01170
Al7 -0.01971 0.00344 0.01229
Al8 -0.00049 -0.00196 0.00680
Al9 -0.00294 -0.00504 0.00560
Al10 0.02253 0.01645 -0.00699
P1 0.00044 0.00073 0.00691
P2 0.02105 -0.00552 -0.00994
P3 -0.01537 0.17162 -0.29694
P4 -0.00068 0.00435 -0.00081

O15 moved by 0.01500 0.00000 0.00001; energy -24427.752888
N1 -0.00054 0.00054 -0.00045
N2 -0.00058 0.00006 0.00017
N3 0.00662 0.00395 -0.00345
N4 -0.00093 0.00108 0.00053
N5 -0.00020 0.00020 -0.00024
N6 0.00019 -0.00002 -0.00113
O1 0.00123 0.00047 0.00057
O2 -0.01246 -0.02568 0.01442
O3 0.02176 0.00096 -0.01239
O4 0.03670 0.00404 -0.00005
O5 0.00008 0.00016 -0.00015
O6 -0.00222 -0.00197 -0.00214
O7 0.00105 0.00257 0.00125
O8 -0.00116 -0.00052 0.00705
O9 0.00124 -0.00283 -0.00050
O10 0.03382 0.00226 0.00335
O11 0.00075 -0.00047 0.00011
O12 0.00072 0.00215 -0.00142
O13 0.00112 0.00112 0.00240
O14 0.00048 -0.00215 0.00032
O15 -0.31914 0.11241 -0.10900
O16 0.00579 -0.01580 0.01239
O17 0.00163 -0.00656 -0.00045
O18 -0.00451 0.00121 -0.00196
O19 -0.00194 0.00013 0.00065
O20 0.01156 -0.01125 -0.00467
O21 -0.00057 -0.00078 -0.00002
O22 -0.00143 -0.00024 0.00070
O23 -0.00281 0.00190 0.00833
O24 0.00679 -0.00235 -0.00208
Al1 -0.00035 0.00591 0.00068
Al2 -0.00952 -0.00678 -0.00206
Al3 0.04469 -0.00447 0.00111
Al4 0.00218 0.00633 0.00306
Al5 -0.00089 0.00001 -0.00594
Al6 -0.00268 0.00945 0.00214
Al7 0.00144 0.00427 -0.00457
Al8 0.09893 -0.01241 0.06398
Al9 0.11981 -0.06751 0.01325
Al10 -0.00178 -0.00010 -0.00039
P1 0.00103 -0.00148 0.00145
P2 0.00386 -0.00101 0.00207
P3 0.00049 -0.00023 -0.00005
P4 -0.04021 0.00344 0.01309

O15 moved by -0.01500 0.00000 -0.00001; energy -24427.752903
N1 0.00075 -0.00064 -0.00053
N2 -0.00122 -0.00052 -0.00008
N3 -0.00619 -0.00492 0.00487
N4 0.00172 0.00006 -0.00094
N5 0.00068 0.00068 -0.00079
N6 -0.00057 0.00063 -0.00118
O1 0.00038 0.00059 0.00122
O2 0.01137 0.02447 -0.01303
O3 -0.02151 -0.00164 0.01209
O4 -0.03812 -0.00445 0.00164
O5 0.00066 0.00035 0.00067
O6 0.00187 0.00216 0.00036
O7 0.00044 -0.00100 -0.00162
O8 0.00110 -0.00502 -0.00626
O9 -0.00218 0.00368 0.00085
O10 -0.03396 -0.00319 -0.00354
O11 -0.00076 0.00162 0.00023
O12 -0.00124 -0.00101 0.00008
O13 -0.00037 0.00089 -0.00243
O14 -0.00024 0.00174 -0.00294
O15 0.31472 -0.10645 0.11369
O16 -0.00590 0.01678 -0.01254
O17 -0.00057 0.00581 0.00092
O18 0.00576 -0.00235 0.00090
O19 0.00385 0.00091 -0.00016
O20 -0.01335 0.01015 0.00536
O21 -0.00053 0.00021 -0.00103
O22 0.00115 0.00031 -0.00086
O23 0.00305 -0.00163 -0.00712
O24 -0.00662 0.00281 0.00130
Al1 -0.00127 -0.00621 0.00084
Al2 0.01125 0.00584 0.00172
Al3 -0.04514 0.00457 -0.00129
Al4 -0.00299 -0.00381 -0.00371
Al5 0.00246 0.00147 0.00393
Al6 0.00322 -0.01149 -0.00285
Al7 -0.00132 -0.00697 0.00503
Al8 -0.10413 0.01424 -0.07046
Al9 -0.10857 0.06273 -0.01275
Al10 0.00032 -0.00024 -0.00067
P1 -0.00288 0.00562 0.00241
P2 -0.00459 0.00015 -0.00004
P3 -0.00063 -0.00200 0.00154
P4 0.04011 -0.00494 -0.01285

O15 moved by 0.00467 0.01426 0.00000; energy -24427.754183
N1 0.00041 -0.00068 -0.00141
N2 -0.00094 -0.00021 0.00017
N3 0.00545 0.00442 -0.00263
N4 0.00025 -0.00016 -0.00011
N5 0.00016 0.00045 -0.00048
N6 -0.00034 0.00084 -0.00078
O1 0.00016 0.00109 -0.00035
O2 -0.01924 0.04474 -0.03465
O3 0.00735 -0.00564 -0.00304
O4 0.01255 -0.00595 -0.00005
O5 0.00066 0.00192 0.00091
O6 0.00003 0.00669 0.00152
O7 0.00232 0.00127 -0.00011
O8 0.00002 -0.00888 0.00063
O9 -0.00223 0.00541 0.00258
O10 0.00804 -0.00427 0.00090
O11 -0.00097 0.00339 0.00000
O12 0.00055 0.00379 -0.00189
O13 0.00009 0.00136 -0.00122
O14 -0.00020 0.00432 -0.00513
O15 0.00472 -0.15415 0.03598
O16 -0.01142 0.00936 -0.00887
O17 -0.00005 0.00388 0.00020
O18 0.00140 0.00729 0.00960
O19 0.00430 0.00408 0.00056
O20 -0.00493 -0.00023 0.00213
O21 0.00008 0.00026 -0.00082
O22 0.00029 0.00110 -0.00253
O23 0.00069 -0.00436 0.00718
O24 -0.00070 -0.00337 0.00087
Al1 -0.00392 -0.01615 0.00001
Al2 -0.00007 -0.00470 -0.00024
Al3 0.00919 0.03668 -0.00527
Al4 0.00362 -0.00448 -0.00198
Al5 -0.00086 0.00185 -0.00289
Al6 0.00639 -0.00808 -0.00300
Al7 0.00008 -0.00669 0.00493
Al8 0.02338 0.02499 0.01383
Al9 -0.02735 0.05858 -0.01011
Al10 -0.00032 -0.00183 -0.00004
P1 -0.00537 0.00568 -0.00249
P2 -0.00445 -0.00870 -0.00058
P3 -0.00027 -0.00345 0.00528
P4 -0.00857 0.00852 0.00339

O15 moved by -0.00467 -0.01426 0.00000; energy -24427.754196
N1 -0.00021 0.00058 0.00043
N2 -0.00087 -0.00026 -0.00008
N3 -0.00504 -0.00539 0.00409
N4 0.00060 0.00129 -0.00035
N5 0.00031 0.00044 -0.00055
N6 -0.00004 -0.00024 -0.00153
O1 0.00145 -0.00004 0.00216
O2 0.01911 -0.04719 0.03726
O3 -0.00705 0.00507 0.00244
O4 -0.01339 0.00578 0.00185
O5 0.00008 -0.00139 -0.00038
O6 -0.00042 -0.00642 -0.00329
O7 -0.00090 0.00032 -0.00019
O8 -0.00014 0.00336 0.00015
O9 0.00132 -0.00459 -0.00227
O10 -0.00857 0.00337 -0.00126
O11 0.00097 -0.00224 0.00034
O12 -0.00109 -0.00258 0.00051
O13 0.00066 0.00064 0.00120
O14 0.00045 -0.00481 0.00256
O15 -0.00586 0.15317 -0.03867
O16 0.01112 -0.00840 0.00879
O17 0.00110 -0.00459 0.00027
O18 -0.00013 -0.00860 -0.01086
O19 -0.00242 -0.00304 -0.00007
O20 0.00312 -0.00064 -0.00137
O21 -0.00117 -0.00087 -0.00024
O22 -0.00058 -0.00104 0.00238
O23 -0.00039 0.00463 -0.00591
O24 0.00086 0.00370 -0.00165
Al1 0.00234 0.01604 0.00154
Al2 0.00186 0.00360 -0.00014
Al3 -0.00990 -0.03654 0.00560
Al4 -0.00454 0.00695 0.00131
Al5 0.00242 -0.00038 0.00088
Al6 -0.00578 0.00613 0.00229
Al7 0.00004 0.00398 -0.00449
Al8 -0.02352 -0.02400 -0.01304
Al9 0.02930 -0.05490 0.00916
Al10 -0.00114 0.00150 -0.00103
P1 0.00361 -0.00157 0.00636
P2 0.00373 0.00775 0.00263
P3 0.00013 0.00127 -0.00382
P4 0.00860 -0.00987 -0.00302

O15 moved by 0.00465 0.00108 0.01422; energy -24427.753027
N1 -0.00027 -0.00005 -0.00042
N2 -0.00098 -0.00019 -0.00011
N3 -0.00249 -0.00198 0.00054
N4 0.00122 0.00063 0.00011
N5 0.00049 0.00051 -0.00062
N6 -0.00044 -0.00041 -0.00086
O1 0.00149 0.00068 0.00293
O2 0.00679 -0.06091 0.01553
O3 -0.01376 0.00072 -0.00364
O4 0.02228 -0.00021 -0.01153
O5 -0.00016 -0.00007 0.00148
O6 -0.00199 0.00144 -0.00320
O7 0.00473 0.00275 -0.00029
O8 0.00832 0.00036 0.02120
O9 0.00139 -0.00265 -0.00582
O10 0.01796 0.00071 -0.00489
O11 -0.00087 0.00124 0.00274
O12 -0.00084 0.00208 -0.00443
O13 0.00172 0.00287 0.00578
O14 0.00071 -0.00440 0.00337
O15 -0.18946 0.09115 -0.25909
O16 0.01287 -0.01790 0.00593
O17 0.00076 -0.00318 -0.00118
O18 -0.00048 0.01226 0.00664
O19 -0.00217 -0.00087 -0.00012
O20 -0.00310 0.00119 -0.00573
O21 0.00008 0.00002 0.00268
O22 -0.00136 -0.00014 0.00389
O23 0.00785 0.00557 0.03304
O24 0.00251 0.00301 -0.00649
Al1 0.00057 0.01412 0.00342
Al2 -0.00106 -0.00385 0.00394
Al3 0.01997 0.00135 0.02174
Al4 0.00345 -0.00233 0.00397
Al5 -0.00764 -0.00184 -0.01977
Al6 -0.00222 0.00420 0.01070
Al7 0.00098 0.00457 -0.00860
Al8 0.08463 -0.01247 0.11927
Al9 0.04134 -0.02410 0.05048
Al10 -0.00096 -0.00122 -0.00480
P1 -0.00723 -0.00520 -0.00473
P2 0.00270 -0.00238 0.00201
P3 0.00057 -0.00062 -0.00615
P4 -0.00789 -0.00448 0.03101

O15 moved by -0.00465 -0.00108 -0.01422; energy -24427.752986
N1 0.00048 -0.00005 -0.00058
N2 -0.00083 -0.00029 0.00019
N3 0.00272 0.00091 0.00106
N4 -0.00038 0.00042 -0.00055
N5 -0.00001 0.00039 -0.00041
N6 0.00005 0.00102 -0.00143
O1 0.00013 0.00038 -0.00113
O2 -0.00758 0.05873 -0.01411
O3 0.01414 -0.00136 0.00292
O4 -0.02314 -0.00002 0.01344
O5 0.00090 0.00060 -0.00100
O6 0.00163 -0.00121 0.00140
O7 -0.00335 -0.00119 0.00003
O8 -0.00856 -0.00604 -0.02075
O9 -0.00231 0.00348 0.00615
O10 -0.01841 -0.00162 0.00448
O11 0.00086 -0.00008 -0.00239
O12 0.00030 -0.00088 0.00305
O13 -0.00099 -0.00080 -0.00580
O14 -0.00047 0.00397 -0.00600
O15 0.20202 -0.09160 0.26441
O16 -0.01320 0.01901 -0.00592
O17 0.00029 0.00254 0.00167
O18 0.00183 -0.01361 -0.00773
O19 0.00405 0.00191 0.00059
O20 0.00117 -0.00197 0.00655
O21 -0.00113 -0.00057 -0.00375
O22 0.00108 0.00021 -0.00404
O23 -0.00750 -0.00527 -0.03128
O24 -0.00236 -0.00266 0.00572
Al1 -0.00217 -0.01438 -0.00187
Al2 0.00292 0.00277 -0.00437
Al3 -0.02163 -0.00265 -0.01713
Al4 -0.00440 0.00477 -0.00470
Al5 0.00916 0.00319 0.01781
Al6 0.00282 -0.00620 -0.01148
Al7 -0.00086 -0.00734 0.00904
Al8 -0.09637 0.01542 -0.12952
Al9 -0.03959 0.02677 -0.05195
Al10 -0.00048 0.00085 0.00374
P1 0.00545 0.00956 0.00857
P2 -0.00342 0.00145 0.00010
P3 -0.00075 -0.00163 0.00764
P4 0.00792 0.00310 -0.03071

O16 moved by 0.01500 0.00000 0.00001; energy -24427.754495
N1 0.00034 -0.00011 -0.00058
N2 -0.00058 -0.00027 -0.00005
N3 0.00003 0.00082 0.00099
N4 0.00073 -0.00069 -0.00046
N5 -0.00022 0.00057 -0.00030
N6 -0.00052 0.00033 -0.00094
O1 0.00445 0.00029 0.00063
O2 0.00081 -0.00539 0.00225
O3 -0.00434 0.00291 -0.00263
O4 0.00001 0.01267 -0.00414
O5 0.00081 0.00091 0.00271
O6 -0.00131 0.00529 0.00447
O7 -0.00176 0.00071 0.00217
O8 -0.00457 -0.01333 -0.00476
O9 0.00194 -0.00539 -0.00303
O10 0.00514 0.00264 -0.00011
O11 0.00257 -0.00797 0.00614
O12 -0.00036 0.00260 -0.00156
O13 -0.00408 0.00213 0.01061
O14 0.00122 -0.00025 -0.00545
O15 0.00617 -0.01428 0.01268
O16 -0.10342 0.06885 0.03881
O17 -0.01456 0.00245 -0.00017
O18 0.00246 -0.00263 0.00037
O19 0.00133 0.00084 0.00035
O20 0.00038 -0.00029 0.00081
O21 -0.00075 -0.00153 -0.00273
O22 0.00601 0.00385 -0.01434
O23 -0.00003 0.00085 0.00175
O24 0.00994 0.01253 -0.02632
Al1 -0.00234 0.00196 0.00442
Al2 0.00019 -0.00369 -0.00174
Al3 0.00401 0.00134 -0.00598
Al4 -0.00033 0.00754 0.00090
Al5 0.00449 -0.00252 0.00145
Al6 0.04040 -0.02003 -0.02319
Al7 0.03058 -0.00320 -0.00357
Al8 0.03779 -0.04334 0.00252
Al9 -0.00737 0.00506 -0.00198
Al10 -0.00464 -0.00080 -0.00605
P1 -0.00036 0.00602 -0.00043
P2 -0.00189 -0.00465 -0.00052
P3 -0.00639 0.00454 0.01019
P4 -0.00196 -0.01736 0.00679

O16 moved by -0.01500 0.00000 -0.00001; energy -24427.754495
N1 -0.00014 0.00000 -0.00039
N2 -0.00123 -0.00020 0.00014
N3 0.00028 -0.00183 0.00056
N4 0.00016 0.00173 0.00003
N5 0.00070 0.00031 -0.00074
N6 0.00014 0.00027 -0.00137
O1 -0.00282 0.00077 0.00117
O2 -0.00151 0.00372 -0.00055
O3 0.00464 -0.00354 0.00200
O4 -0.00070 -0.01297 0.00595
O5 -0.00007 -0.00040 -0.00221
O6 0.00090 -0.00509 -0.00626
O7 0.00316 0.00086 -0.00245
O8 0.00438 0.00783 0.00555
O9 -0.00284 0.00628 0.00339
O10 -0.00564 -0.00352 -0.00027
O11 -0.00256 0.00924 -0.00588
O12 -0.00019 -0.00142 0.00016
O13 0.00491 -0.00013 -0.01059
O14 -0.00097 -0.00021 0.00284
O15 -0.00553 0.01327 -0.01310
O16 0.10381 -0.06761 -0.04052
O17 0.01559 -0.00362 0.00064
O18 -0.00121 0.00141 -0.00151
O19 0.00052 0.00020 0.00014
O20 -0.00214 -0.00068 -0.00009
O21 -0.00035 0.00095 0.00168
O22 -0.00626 -0.00369 0.01405
O23 0.00036 -0.00055 -0.00040
O24 -0.00981 -0.01227 0.02594
Al1 0.00077 -0.00209 -0.00289
Al2 0.00162 0.00271 0.00138
Al3 -0.00459 -0.00118 0.00548
Al4 -0.00067 -0.00508 -0.00156
Al5 -0.00293 0.00394 -0.00349
Al6 -0.03942 0.01843 0.02291
Al7 -0.03058 -0.00034 0.00479
Al8 -0.03951 0.04474 -0.00241
Al9 0.00858 -0.00183 0.00095
Al10 0.00314 0.00047 0.00502
P1 -0.00140 -0.00190 0.00429
P2 0.00123 0.00375 0.00261
P3 0.00624 -0.00674 -0.00870
P4 0.00196 0.01598 -0.00630

O16 moved by 0.00467 0.01426 0.00000; energy -24427.751798
N1 0.00003 0.00047 -0.00107
N2 -0.00053 0.00030 0.00009
N3 -0.00007 -0.00044 0.00073
N4 0.00105 0.00098 -0.00037
N5 -0.00018 0.00001 -0.00046
N6 -0.00011 -0.00019 -0.00126
O1 0.00154 -0.00173 -0.00015
O2 -0.00123 0.00612 -0.00052
O3 -0.00141 0.00067 -0.00529
O4 0.01410 0.02287 -0.01632
O5 0.00080 0.00160 0.00164
O6 0.00387 0.00448 0.00995
O7 0.00917 0.00760 -0.00479
O8 -0.00439 0.02422 0.01673
O9 -0.00819 0.00277 0.00629
O10 0.00396 0.00096 -0.00174
O11 -0.00949 0.00352 -0.00903
O12 0.00206 0.00694 0.00093
O13 0.00119 -0.00914 0.00210
O14 0.00064 -0.00043 -0.00338
O15 -0.01328 0.00925 -0.01074
O16 0.03078 -0.49668 0.05724
O17 0.00145 0.09562 0.00235
O18 -0.00363 0.00399 -0.00345
O19 0.00263 0.00136 0.00071
O20 -0.00558 0.01406 0.00518
O21 -0.00233 -0.00529 -0.00163
O22 0.00851 -0.00202 -0.01371
O23 0.00040 -0.00053 -0.00001
O24 0.00763 -0.00740 -0.01339
Al1 0.00039 -0.00388 -0.00169
Al2 -0.01298 -0.02969 -0.00606
Al3 0.00046 -0.00390 0.00693
Al4 0.01833 -0.01068 -0.00042
Al5 0.00057 0.00750 -0.00885
Al6 -0.00712 0.07491 0.03779
Al7 0.00734 0.09408 -0.05650
Al8 -0.03175 0.19775 -0.02006
Al9 0.00546 -0.00612 -0.00288
Al10 -0.00045 0.00464 0.00280
P1 -0.00391 -0.01136 0.00701
P2 -0.00557 -0.00718 -0.00249
P3 -0.00244 0.00789 0.00850
P4 -0.00773 0.00212 0.01925

O16 moved by -0.00467 -0.01426 0.00000; energy -24427.751746
N1 0.00016 -0.00057 0.00010
N2 -0.00128 -0.00078 -0.00001
N3 0.00037 -0.00060 0.00079
N4 -0.00022 0.00011 -0.00006
N5 0.00065 0.00088 -0.00057
N6 -0.00028 0.00079 -0.00105
O1 0.00009 0.00278 0.00196
O2 0.00052 -0.00780 0.00222
O3 0.00168 -0.00121 0.00470
O4 -0.01516 -0.02366 0.01857
O5 -0.00007 -0.00112 -0.00112
O6 -0.00431 -0.00440 -0.01175
O7 -0.00772 -0.00603 0.00445
O8 0.00442 -0.03014 -0.01630
O9 0.00727 -0.00204 -0.00596
O10 -0.00446 -0.00175 0.00141
O11 0.00946 -0.00248 0.00934
O12 -0.00258 -0.00583 -0.00220
O13 -0.00034 0.01121 -0.00176
O14 -0.00039 -0.00004 0.00081
O15 0.01403 -0.01007 0.01024
O16 -0.03462 0.50712 -0.05641
O17 -0.00044 -0.09369 -0.00185
O18 0.00492 -0.00525 0.00235
O19 -0.00076 -0.00036 -0.00021
O20 0.00370 -0.01490 -0.00438
O21 0.00125 0.00474 0.00057
O22 -0.00885 0.00202 0.01359
O23 -0.00008 0.00087 0.00134
O24 -0.00729 0.00816 0.01236
Al1 -0.00198 0.00381 0.00323
Al2 0.01473 0.02872 0.00564
Al3 -0.00105 0.00406 -0.00745
Al4 -0.01913 0.01328 -0.00024
Al5 0.00101 -0.00626 0.00691
Al6 0.00611 -0.07546 -0.03551
Al7 -0.00760 -0.09260 0.05087
Al8 0.03636 -0.21375 0.02232
Al9 -0.00421 0.00930 0.00181
Al10 -0.00108 -0.00490 -0.00387
P1 0.00212 0.01560 -0.00317
P2 0.00489 0.00641 0.00450
P3 0.00232 -0.01013 -0.00710
P4 0.00785 -0.00405 -0.01911

O16 moved by 0.00465 0.00108 0.01422; energy -24427.753312
N1 0.00018 -0.00007 0.00037
N2 -0.00039 -0.00002 0.00039
N3 0.00008 -0.00027 0.00095
N4 0.00069 0.00040 0.00020
N5 -0.00018 0.00037 -0.00085
N6 -0.00053 0.00015 -0.00189
O1 0.00195 0.00087 0.00302
O2 -0.00027 -0.00440 0.00424
O3 0.00249 -0.00409 0.00301
O4 -0.00285 -0.00768 -0.00554
O5 0.00113 0.00034 0.01128
O6 0.00919 0.01798 0.01639
O7 0.00467 0.00151 -0.00458
O8 -0.00462 0.02087 0.00421
O9 -0.00323 0.00412 -0.00222
O10 -0.00318 -0.00466 0.00012
O11 0.00404 -0.01074 -0.00040
O12 0.00042 0.00243 -0.00065
O13 0.01183 -0.00276 0.03933
O14 -0.00017 -0.00239 0.00571
O15 0.01285 -0.01641 0.00561
O16 0.01194 0.02013 -0.28102
O17 -0.00358 0.00879 -0.01403
O18 -0.00113 -0.00097 -0.00567
O19 0.00390 0.00161 0.00289
O20 -0.00141 -0.00155 -0.00202
O21 -0.00340 0.00085 0.00331
O22 -0.00978 -0.00383 0.00912
O23 0.00239 0.00393 0.00764
O24 -0.02254 -0.01289 0.02176
Al1 -0.00104 0.00040 -0.00345
Al2 -0.00057 0.00059 0.00459
Al3 -0.00236 0.00230 -0.01032
Al4 0.00289 0.00416 0.00892
Al5 0.00525 -0.01152 -0.01256
Al6 -0.01397 0.04373 0.09251
Al7 0.00630 -0.04713 0.08752
Al8 0.01042 -0.01900 0.03616
Al9 -0.00242 0.00599 0.00067
Al10 -0.01120 0.00823 -0.00871
P1 -0.00256 -0.00534 0.00730
P2 -0.00848 -0.01308 -0.01043
P3 0.00511 -0.00268 -0.01149
P4 0.00216 0.02173 -0.00140

O16 moved by -0.00465 -0.00108 -0.01422; energy -24427.753308
N1 0.00002 -0.00004 -0.00136
N2 -0.00142 -0.00045 -0.00030
N3 0.00021 -0.00076 0.00059
N4 0.00014 0.00067 -0.00063
N5 0.00066 0.00052 -0.00018
N6 0.00015 0.00046 -0.00042
O1 -0.00037 0.00018 -0.00120
O2 -0.00043 0.00274 -0.00257
O3 -0.00222 0.00347 -0.00368
O4 0.00221 0.00758 0.00715
O5 -0.00039 0.00026 -0.01074
O6 -0.00944 -0.01741 -0.01782
O7 -0.00328 0.00007 0.00431
O8 0.00457 -0.02653 -0.00338
O9 0.00233 -0.00329 0.00248
O10 0.00268 0.00377 -0.00052
O11 -0.00407 0.01200 0.00078
O12 -0.00096 -0.00116 -0.00080
O13 -0.01136 0.00488 -0.04043
O14 0.00041 0.00193 -0.00830
O15 -0.01206 0.01537 -0.00623
O16 -0.00924 -0.03116 0.28186
O17 0.00462 -0.01001 0.01441
O18 0.00238 -0.00024 0.00454
O19 -0.00196 -0.00055 -0.00242
O20 -0.00035 0.00059 0.00275
O21 0.00234 -0.00145 -0.00435
O22 0.00952 0.00395 -0.00921
O23 -0.00206 -0.00368 -0.00632
O24 0.02226 0.01319 -0.02235
Al1 -0.00057 -0.00053 0.00503
Al2 0.00237 -0.00162 -0.00492
Al3 0.00177 -0.00211 0.00987
Al4 -0.00387 -0.00168 -0.00962
Al5 -0.00379 0.01309 0.01051
Al6 0.01187 -0.04101 -0.08881
Al7 -0.00552 0.04983 -0.09119
Al8 -0.01175 0.02170 -0.03646
Al9 0.00365 -0.00282 -0.00166
Al10 0.00985 -0.00864 0.00759
P1 0.00082 0.00944 -0.00346
P2 0.00768 0.01198 0.01255
P3 -0.00524 0.00045 0.01292
P4 -0.00214 -0.02302 0.00198

O17 moved by 0.01500 0.00000 0.00001; energy -24427.753676
N1 0.00099 -0.00001 -0.00052
N2 -0.00094 -0.00052 0.00007
N3 -0.00072 -0.00209 0.00051
N4 0.00205 0.00148 -0.00020
N5 0.00040 0.00075 -0.00047
N6 -0.00071 0.00034 -0.00160
O1 0.00635 0.00231 0.00193
O2 0.00175 -0.00438 -0.00160
O3 -0.00009 0.00107 -0.00044
O4 -0.00127 0.00266 0.00273
O5 -0.00031 -0.00080 0.00860
O6 -0.00261 -0.00313 0.00920
O7 0.02724 0.02318 -0.02047
O8 0.00263 0.00188 0.00013
O9 0.04699 0.00031 -0.04487
O10 -0.00192 -0.00079 -0.00142
O11 0.04340 0.01731 0.05665
O12 0.00227 0.00578 0.02027
O13 -0.00365 0.00561 0.00233
O14 0.00142 0.00113 -0.00741
O15 0.00142 -0.00138 -0.00034
O16 -0.01509 0.00669 0.00013
O17 -0.21232 -0.06405 -0.01707
O18 0.01126 -0.00512 0.00492
O19 0.00809 -0.00044 0.00024
O20 -0.00047 -0.02918 -0.00676
O21 -0.00010 -0.00163 -0.00244
O22 0.00721 -0.00780 -0.01466
O23 0.00011 0.00019 0.00013
O24 -0.00062 0.00422 -0.00109
Al1 -0.00822 0.00430 0.01296
Al2 0.04230 0.01702 0.00352
Al3 -0.00172 0.00108 0.00086
Al4 0.00549 0.01735 -0.00304
Al5 0.00250 -0.00113 -0.00008
Al6 0.03632 -0.00325 0.00168
Al7 0.03808 0.01107 0.01200
Al8 -0.00221 -0.00107 -0.00172
Al9 -0.00154 0.00551 0.00351
Al10 -0.00203 -0.00837 -0.01328
P1 -0.02015 0.00047 0.00403
P2 -0.00598 0.00711 -0.01425
P3 -0.00779 0.00095 0.00817
P4 0.00223 -0.00466 -0.00090

O17 moved by -0.01500 0.00000 -0.00001; energy -24427.753628
N1 -0.00079 -0.00009 -0.00047
N2 -0.00087 0.00005 0.00002
N3 0.00100 0.00103 0.00102
N4 -0.00116 -0.00039 -0.00023
N5 0.00008 0.00014 -0.00056
N6 0.00033 0.00027 -0.00070
O1 -0.00475 -0.00128 -0.00012
O2 -0.00245 0.00277 0.00328
O3 0.00037 -0.00168 -0.00019
O4 0.00057 -0.00285 -0.00095
O5 0.00105 0.00130 -0.00812
O6 0.00214 0.00332 -0.01109
O7 -0.02566 -0.02118 0.01989
O8 -0.00273 -0.00730 0.00067
O9 -0.04906 0.00044 0.04636
O10 0.00141 -0.00008 0.00103
O11 -0.04420 -0.01638 -0.05758
O12 -0.00291 -0.00450 -0.02153
O13 0.00443 -0.00361 -0.00232
O14 -0.00118 -0.00159 0.00486
O15 -0.00078 0.00054 -0.00026
O16 0.01506 -0.00517 -0.00015
O17 0.21978 0.05928 0.01699
O18 -0.00999 0.00393 -0.00606
O19 -0.00628 0.00147 0.00026
O20 -0.00105 0.02818 0.00739
O21 -0.00100 0.00103 0.00139
O22 -0.00752 0.00782 0.01446
O23 0.00021 0.00011 0.00119
O24 0.00081 -0.00388 0.00028
Al1 0.00665 -0.00445 -0.01146
Al2 -0.04036 -0.01641 -0.00343
Al3 0.00114 -0.00093 -0.00133
Al4 -0.01134 -0.01306 0.00199
Al5 -0.00096 0.00254 -0.00195
Al6 -0.03607 0.00079 -0.00180
Al7 -0.03781 -0.01335 -0.01117
Al8 0.00143 0.00170 0.00190
Al9 0.00273 -0.00232 -0.00447
Al10 0.00054 0.00806 0.01220
P1 0.01835 0.00362 -0.00017
P2 0.00536 -0.00796 0.01634
P3 0.00768 -0.00315 -0.00677
P4 -0.00219 0.00324 0.00135

O17 moved by 0.00467 0.01426 0.00000; energy -24427.752213
N1 0.00025 0.00073 0.00024
N2 -0.00010 -0.00014 0.00027
N3 0.00071 -0.00093 0.00061
N4 0.00002 0.00115 -0.00003
N5 -0.00019 0.00016 -0.00052
N6 -0.00030 -0.00024 -0.00268
O1 0.00180 0.00217 0.00211
O2 -0.00215 -0.00261 0.00234
O3 0.00014 0.00247 -0.00067
O4 0.00454 0.01068 0.00092
O5 -0.00101 -0.00500 0.00605
O6 -0.00815 -0.00687 -0.01367
O7 0.03892 0.02274 -0.02481
O8 0.00146 0.01157 0.00234
O9 0.02075 -0.01544 -0.01955
O10 0.00365 0.00469 0.00265
O11 0.02850 -0.00991 0.03230
O12 0.01150 -0.00135 0.02915
O13 0.00111 0.00430 0.00608
O14 0.00047 -0.00132 -0.00049
O15 -0.00520 0.00543 -0.00168
O16 -0.00185 0.09468 0.00131
O17 -0.12758 -0.38864 -0.09590
O18 0.00337 -0.00387 -0.00029
O19 0.00401 -0.00384 0.00118
O20 -0.03648 0.05527 0.02094
O21 -0.00022 0.00182 -0.00003
O22 -0.00501 -0.00083 0.00632
O23 0.00051 0.00253 0.00081
O24 0.00404 0.00861 -0.00498
Al1 -0.00421 0.00537 0.00409
Al2 0.03578 0.10316 0.01616
Al3 -0.00089 -0.00244 0.00049
Al4 0.01963 0.04479 0.00225
Al5 0.00167 -0.00580 -0.00229
Al6 0.00366 0.02129 0.02130
Al7 0.01852 0.07051 0.02971
Al8 0.00296 -0.02328 0.00268
Al9 0.00940 -0.00671 -0.01340
Al10 -0.00273 -0.00252 -0.00786
P1 -0.01849 -0.00402 0.00951
P2 0.00155 0.02872 -0.01101
P3 0.00010 -0.00326 -0.00310
P4 -0.00440 -0.01383 0.00113

O17 moved by -0.00467 -0.01426 0.00000; energy -24427.752256
N1 -0.00006 -0.00084 -0.00120
N2 -0.00170 -0.00034 -0.00018
N3 -0.00043 -0.00009 0.00093
N4 0.00081 -0.00009 -0.00040
N5 0.00067 0.00073 -0.00050
N6 -0.00008 0.00084 0.00038
O1 -0.00017 -0.00108 -0.00027
O2 0.00143 0.00088 -0.00062
O3 0.00015 -0.00309 0.00007
O4 -0.00528 -0.01091 0.00095
O5 0.00175 0.00549 -0.00549
O6 0.00773 0.00717 0.01178
O7 -0.03688 -0.02078 0.02411
O8 -0.00154 -0.01711 -0.00164
O9 -0.02126 0.01644 0.01962
O10 -0.00415 -0.00554 -0.00299
O11 -0.02818 0.01158 -0.03184
O12 -0.01193 0.00248 -0.03026
O13 -0.00040 -0.00218 -0.00611
O14 -0.00023 0.00085 -0.00210
O15 0.00586 -0.00630 0.00118
O16 0.00177 -0.09645 -0.00147
O17 0.12417 0.38152 0.09502
O18 -0.00202 0.00256 -0.00079
O19 -0.00208 0.00484 -0.00071
O20 0.03386 -0.05516 -0.01990
O21 -0.00083 -0.00234 -0.00101
O22 0.00462 0.00103 -0.00631
O23 -0.00018 -0.00222 0.00052
O24 -0.00389 -0.00820 0.00422
Al1 0.00258 -0.00537 -0.00245
Al2 -0.02860 -0.09149 -0.01313
Al3 0.00030 0.00262 -0.00103
Al4 -0.02067 -0.04186 -0.00284
Al5 -0.00015 0.00715 0.00033
Al6 -0.00440 -0.02616 -0.01952
Al7 -0.01850 -0.07676 -0.03391
Al8 -0.00380 0.02406 -0.00251
Al9 -0.00816 0.00992 0.01231
Al10 0.00129 0.00209 0.00666
P1 0.01662 0.00819 -0.00567
P2 -0.00223 -0.02948 0.01306
P3 -0.00025 0.00099 0.00449
P4 0.00444 0.01236 -0.00081

O17 moved by 0.00465 0.00108 0.01422; energy -24427.753247
N1 -0.00024 -0.00164 0.00104
N2 -0.00076 -0.00027 0.00006
N3 0.00003 -0.00150 0.00098
N4 0.00097 0.00137 -0.00018
N5 0.00019 0.00066 -0.00076
N6 -0.00009 0.00126 0.00041
O1 0.00266 0.00325 0.00569
O2 -0.00088 0.00140 0.00271
O3 0.00155 0.00024 0.00133
O4 0.00129 0.00214 -0.00109
O5 -0.00151 -0.00009 0.01757
O6 0.00876 -0.00822 0.02696
O7 -0.00315 -0.00122 -0.00603
O8 -0.00012 -0.00297 -0.00060
O9 -0.02766 -0.00131 0.00095
O10 -0.00093 0.00003 -0.00013
O11 0.06622 0.01982 0.05126
O12 0.01635 0.01336 0.03110
O13 -0.00087 0.00806 0.00557
O14 0.00044 -0.00272 0.00612
O15 -0.00042 -0.00008 -0.00166
O16 -0.00490 0.01193 -0.01408
O17 -0.08588 -0.13421 -0.24581
O18 0.00187 -0.00272 -0.00402
O19 0.00712 -0.00022 0.00461
O20 -0.00894 0.00804 -0.01339
O21 -0.00005 0.00184 0.00242
O22 -0.00986 0.00701 0.01114
O23 0.00078 0.00052 0.00362
O24 -0.00084 -0.00251 -0.00081
Al1 -0.00272 -0.00256 -0.00730
Al2 0.02101 0.02755 0.04350
Al3 -0.00144 0.00032 -0.00418
Al4 -0.00034 0.01277 0.04078
Al5 0.00102 -0.00293 -0.00363
Al6 0.01630 0.01430 0.02901
Al7 0.01961 0.03776 0.07289
Al8 -0.00110 -0.00137 0.00413
Al9 0.00280 -0.00064 -0.00120
Al10 -0.00209 -0.00753 -0.02233
P1 -0.00255 0.00225 0.00282
P2 -0.01215 0.00204 -0.02729
P3 0.00076 -0.00168 -0.01193
P4 -0.00025 -0.00155 -0.00027

O17 moved by -0.00465 -0.00108 -0.01422; energy -24427.753204
N1 0.00046 0.00158 -0.00205
N2 -0.00105 -0.00020 0.00002
N3 0.00026 0.00046 0.00055
N4 -0.00013 -0.00031 -0.00025
N5 0.00029 0.00023 -0.00027
N6 -0.00034 -0.00067 -0.00285
O1 -0.00111 -0.00225 -0.00391
O2 0.00022 -0.00308 -0.00108
O3 -0.00129 -0.00083 -0.00199
O4 -0.00200 -0.00234 0.00285
O5 0.00225 0.00062 -0.01704
O6 -0.00899 0.00811 -0.02817
O7 0.00437 0.00269 0.00588
O8 -0.00001 -0.00255 0.00143
O9 0.02698 0.00207 -0.00116
O10 0.00039 -0.00091 -0.00030
O11 -0.06826 -0.01910 -0.05205
O12 -0.01644 -0.01165 -0.03175
O13 0.00165 -0.00611 -0.00557
O14 -0.00021 0.00227 -0.00876
O15 0.00108 -0.00078 0.00104
O16 0.00476 -0.01041 0.01416
O17 0.08892 0.13955 0.25204
O18 -0.00059 0.00153 0.00293
O19 -0.00510 0.00124 -0.00415
O20 0.00738 -0.00956 0.01386
O21 -0.00105 -0.00244 -0.00348
O22 0.00963 -0.00700 -0.01128
O23 -0.00045 -0.00024 -0.00230
O24 0.00100 0.00289 -0.00002
Al1 0.00105 0.00247 0.00899
Al2 -0.01861 -0.02720 -0.04402
Al3 0.00082 -0.00017 0.00377
Al4 -0.00146 -0.01007 -0.04177
Al5 0.00048 0.00441 0.00157
Al6 -0.01609 -0.01730 -0.02876
Al7 -0.01980 -0.04672 -0.07830
Al8 0.00030 0.00205 -0.00392
Al9 -0.00161 0.00388 0.00032
Al10 0.00063 0.00727 0.02130
P1 0.00087 0.00187 0.00097
P2 0.01133 -0.00289 0.02932
P3 -0.00084 -0.00053 0.01344
P4 0.00032 0.00010 0.00076

O18 moved by 0.01500 0.00000 0.00001; energy -24427.752213
N1 -0.00056 -0.00001 0.00038
N2 -0.00061 0.00145 -0.00136
N3 0.00024 -0.00001 0.00087
N4 0.00053 0.00084 -0.00038
N5 -0.00021 -0.00096 0.00017
N6 -0.00044 0.00023 -0.00198
O1 -0.00145 -0.00029 0.00018
O2 -0.00318 0.00201 0.00724
O3 0.00084 -0.00094 -0.00018
O4 0.00561 -0.00338 -0.00518
O5 0.00024 0.00090 -0.00061
O6 0.00111 0.00007 -0.00024
O7 0.08351 -0.00219 0.02315
O8 0.00491 -0.03149 0.01428
O9 0.00652 -0.01072 0.01132
O10 0.00311 0.00205 0.00212
O11 0.01155 -0.02015 -0.01207
O12 0.00349 0.00103 -0.00200
O13 0.00459 -0.00715 -0.00185
O14 -0.00027 -0.00100 0.00198
O15 -0.00484 0.00203 -0.00007
O16 0.00175 -0.00467 -0.00209
O17 0.01118 -0.00106 -0.00188
O18 -0.40884 0.13956 -0.21881
O19 -0.00012 0.00050 0.00101
O20 0.05487 0.00951 0.02041
O21 -0.00269 -0.00293 0.00112
O22 0.00006 0.00086 0.00030
O23 0.00245 -0.00066 0.00515
O24 0.00069 -0.00328 -0.00056
Al1 0.00363 -0.00015 -0.00810
Al2 -0.03149 0.00076 0.02201
Al3 0.00021 -0.00206 -0.00437
Al4 0.11162 -0.06024 0.01405
Al5 -0.00179 0.00944 -0.01058
Al6 -0.00533 0.00503 0.00010
Al7 -0.00924 0.00251 0.00135
Al8 0.00261 0.01245 0.01175
Al9 0.00202 -0.01217 -0.01708
Al10 0.00175 0.00407 0.00711
P1 0.15346 -0.02925 0.13986
P2 -0.00042 -0.00240 0.00094
P3 0.00352 0.00036 -0.00092
P4 -0.00457 0.00148 0.00342

O18 moved by -0.01500 0.00000 -0.00001; energy -24427.752203
N1 0.00074 -0.00007 -0.00141
N2 -0.00121 -0.00190 0.00140
N3 0.00004 -0.00101 0.00066
N4 0.00031 0.00023 -0.00006
N5 0.00071 0.00183 -0.00118
N6 0.00005 0.00036 -0.00028
O1 0.00305 0.00135 0.00162
O2 0.00242 -0.00364 -0.00551
O3 -0.00052 0.00032 -0.00044
O4 -0.00626 0.00320 0.00698
O5 0.00049 -0.00038 0.00113
O6 -0.00146 0.00014 -0.00152
O7 -0.08489 0.00401 -0.02500
O8 -0.00486 0.02599 -0.01372
O9 -0.00746 0.01139 -0.01086
O10 -0.00360 -0.00287 -0.00244
O11 -0.01162 0.02103 0.01229
O12 -0.00398 0.00012 0.00068
O13 -0.00381 0.00912 0.00182
O14 0.00052 0.00056 -0.00454
O15 0.00544 -0.00295 -0.00061
O16 -0.00192 0.00553 0.00204
O17 -0.01008 0.00024 0.00237
O18 0.40828 -0.13658 0.22820
O19 0.00202 0.00052 -0.00052
O20 -0.05527 -0.01000 -0.01896
O21 0.00159 0.00233 -0.00217
O22 -0.00031 -0.00079 -0.00046
O23 -0.00207 0.00092 -0.00377
O24 -0.00052 0.00363 -0.00023
Al1 -0.00517 0.00001 0.00959
Al2 0.03303 -0.00176 -0.02254
Al3 -0.00085 0.00217 0.00389
Al4 -0.10296 0.05546 -0.01260
Al5 0.00331 -0.00785 0.00849
Al6 0.00589 -0.00693 -0.00086
Al7 0.00932 -0.00514 -0.00084
Al8 -0.00359 -0.01158 -0.01149
Al9 -0.00063 0.01515 0.01584
Al10 -0.00316 -0.00440 -0.00814
P1 -0.16157 0.03625 -0.14730
P2 -0.00032 0.00151 0.00109
P3 -0.00366 -0.00259 0.00239
P4 0.00457 -0.00292 -0.00305

O18 moved by 0.00467 0.01426 0.00000; energy -24427.754584
N1 0.00010 -0.00015 -0.00009
N2 -0.00066 0.00016 -0.00182
N3 -0.00045 0.00007 0.00119
N4 0.00146 0.00108 -0.00102
N5 0.00010 0.00019 0.00055
N6 -0.00073 0.00010 -0.00125
O1 0.00181 0.00199 0.00159
O2 -0.00071 -0.00505 0.00300
O3 -0.00062 -0.00029 0.00049
O4 -0.00161 0.00092 0.00241
O5 0.00034 0.00041 0.00129
O6 -0.00049 0.00107 -0.00087
O7 0.01576 -0.01167 0.00569
O8 -0.02194 0.00867 -0.04033
O9 -0.00807 0.00404 -0.00745
O10 0.00095 0.00065 0.00107
O11 -0.01466 0.01128 0.00854
O12 0.00141 -0.00115 -0.00028
O13 -0.00197 0.00752 0.00088
O14 0.00036 0.00038 -0.00220
O15 0.00040 0.00783 0.01180
O16 -0.00145 0.00413 -0.00080
O17 -0.00045 -0.00235 -0.00102
O18 0.00358 -0.09757 -0.00306
O19 0.00187 0.00028 -0.00053
O20 0.02481 -0.00524 0.00972
O21 0.00077 0.00237 -0.00111
O22 -0.00020 0.00105 0.00066
O23 0.00043 -0.00048 0.00142
O24 0.00014 0.00322 -0.00074
Al1 -0.00112 0.00319 0.00567
Al2 -0.00772 0.00613 0.00398
Al3 0.00078 0.00317 -0.00606
Al4 -0.02032 0.04297 -0.00251
Al5 0.00096 -0.00281 0.00606
Al6 0.00333 -0.00586 -0.00041
Al7 0.00424 -0.00565 0.00117
Al8 0.01119 -0.01659 -0.00252
Al9 -0.00587 0.00135 -0.01130
Al10 -0.00159 -0.00440 -0.00534
P1 0.01882 0.05386 0.02436
P2 -0.00138 -0.00001 0.00067
P3 -0.00147 -0.00458 -0.00018
P4 -0.00009 -0.00424 -0.00133

O18 moved by -0.00467 -0.01426 0.00000; energy -24427.754604
N1 0.00009 0.00005 -0.00090
N2 -0.00114 -0.00061 0.00185
N3 0.00076 -0.00111 0.00034
N4 -0.00067 -0.00005 0.00061
N5 0.00039 0.00070 -0.00155
N6 0.00034 0.00051 -0.00106
O1 -0.00020 -0.00093 0.00021
O2 0.00001 0.00337 -0.00129
O3 0.00090 -0.00034 -0.00110
O4 0.00088 -0.00118 -0.00062
O5 0.00039 0.00013 -0.00076
O6 0.00013 -0.00083 -0.00090
O7 -0.01416 0.01342 -0.00622
O8 0.02118 -0.01360 0.04036
O9 0.00726 -0.00329 0.00788
O10 -0.00145 -0.00152 -0.00144
O11 0.01489 -0.01020 -0.00833
O12 -0.00195 0.00236 -0.00110
O13 0.00272 -0.00550 -0.00092
O14 -0.00011 -0.00082 -0.00038
O15 0.00023 -0.00850 -0.01208
O16 0.00125 -0.00319 0.00076
O17 0.00154 0.00167 0.00148
O18 -0.00443 0.09543 -0.00035
O19 0.00000 0.00076 0.00103
O20 -0.02636 0.00422 -0.00891
O21 -0.00184 -0.00295 0.00005
O22 -0.00008 -0.00096 -0.00082
O23 -0.00007 0.00073 -0.00005
O24 0.00002 -0.00287 -0.00004
Al1 -0.00047 -0.00333 -0.00419
Al2 0.00942 -0.00723 -0.00423
Al3 -0.00137 -0.00295 0.00547
Al4 0.01964 -0.03999 0.00199
Al5 0.00055 0.00430 -0.00806
Al6 -0.00275 0.00388 -0.00032
Al7 -0.00414 0.00290 -0.00072
Al8 -0.01180 0.01716 0.00271
Al9 0.00700 0.00193 0.01020
Al10 0.00015 0.00404 0.00431
P1 -0.01887 -0.04983 -0.01769
P2 0.00069 -0.00094 0.00136
P3 0.00133 0.00234 0.00166
P4 0.00014 0.00284 0.00175

O18 moved by 0.00465 0.00108 0.01422; energy -24427.752088
N1 -0.00099 0.00073 -0.00063
N2 -0.00100 0.00010 0.00067
N3 0.00096 -0.00078 0.00067
N4 -0.00040 0.00081 0.00005
N5 -0.00066 -0.00054 -0.00088
N6 -0.00078 -0.00089 -0.00128
O1 -0.00006 0.00028 0.00107
O2 -0.00004 0.00376 0.01581
O3 0.00056 -0.00076 0.00232
O4 0.00208 -0.00093 -0.00370
O5 -0.00139 0.00103 0.00488
O6 0.00116 -0.00010 0.00095
O7 0.04984 -0.00045 -0.03079
O8 0.00487 -0.03745 -0.00939
O9 0.01569 -0.01781 0.01368
O10 0.00290 0.00159 0.00318
O11 -0.00196 -0.00057 -0.00884
O12 0.00059 -0.00059 0.00064
O13 0.00276 -0.00397 0.00029
O14 0.00071 -0.00145 0.00568
O15 -0.00252 0.01164 0.00754
O16 0.00120 -0.00386 -0.00581
O17 0.00866 -0.00216 -0.00556
O18 -0.31721 0.09586 -0.34595
O19 -0.00220 -0.00059 0.00419
O20 0.05059 0.00638 0.00735
O21 -0.00287 -0.00351 0.00177
O22 0.00031 0.00118 -0.00047
O23 0.00551 -0.00156 0.01143
O24 0.00081 -0.00337 0.00011
Al1 0.00047 0.00431 -0.01923
Al2 -0.01825 0.00164 0.01912
Al3 0.00035 -0.00467 -0.01505
Al4 0.02818 -0.01204 0.03123
Al5 -0.00181 0.01403 -0.01206
Al6 -0.00767 0.00649 0.00315
Al7 -0.00266 0.00133 0.00546
Al8 0.00874 -0.00718 0.02112
Al9 -0.01099 -0.01445 -0.02008
Al10 0.00052 0.00045 0.00015
P1 0.18310 -0.03175 0.32846
P2 0.00323 -0.00059 -0.00702
P3 0.00227 0.00040 -0.00285
P4 -0.00260 0.00000 -0.00144

O18 moved by -0.00465 -0.00108 -0.01422; energy -24427.751948
N1 0.00121 -0.00083 -0.00034
N2 -0.00081 -0.00059 -0.00055
N3 -0.00068 -0.00025 0.00087
N4 0.00124 0.00027 -0.00050
N5 0.00113 0.00145 -0.00017
N6 0.00038 0.00149 -0.00104
O1 0.00173 0.00079 0.00078
O2 -0.00063 -0.00538 -0.01391
O3 -0.00030 0.00015 -0.00295
O4 -0.00279 0.00072 0.00551
O5 0.00212 -0.00051 -0.00431
O6 -0.00152 0.00034 -0.00273
O7 -0.04889 0.00205 0.03073
O8 -0.00503 0.03254 0.01035
O9 -0.01643 0.01834 -0.01332
O10 -0.00341 -0.00246 -0.00357
O11 0.00164 0.00211 0.00940
O12 -0.00115 0.00176 -0.00199
O13 -0.00208 0.00614 -0.00026
O14 -0.00046 0.00095 -0.00825
O15 0.00313 -0.01232 -0.00807
O16 -0.00143 0.00488 0.00579
O17 -0.00768 0.00143 0.00597
O18 0.33983 -0.10453 0.37030
O19 0.00405 0.00160 -0.00370
O20 -0.05178 -0.00721 -0.00687
O21 0.00181 0.00295 -0.00281
O22 -0.00059 -0.00111 0.00035
O23 -0.00523 0.00193 -0.01014
O24 -0.00065 0.00374 -0.00090
Al1 -0.00206 -0.00430 0.02071
Al2 0.02002 -0.00268 -0.01949
Al3 -0.00088 0.00480 0.01458
Al4 -0.02738 0.01339 -0.03180
Al5 0.00336 -0.01278 0.01007
Al6 0.00826 -0.00850 -0.00383
Al7 0.00294 -0.00414 -0.00498
Al8 -0.00963 0.00812 -0.02096
Al9 0.01198 0.01747 0.01900
Al10 -0.00201 -0.00090 -0.00142
P1 -0.20755 0.04347 -0.35071
P2 -0.00391 -0.00033 0.00905
P3 -0.00248 -0.00259 0.00423
P4 0.00265 -0.00144 0.00188

O19 moved by 0.01500 0.00000 0.00001; energy -24427.748410
N1 -0.00001 -0.00027 0.00081
N2 -0.00089 -0.00033 0.00000
N3 0.00085 -0.00046 0.00118
N4 -0.00009 0.00061 -0.00060
N5 0.00017 0.00058 -0.00046
N6 0.00098 0.00094 -0.00167
O1 0.01248 -0.00079 0.00427
O2 0.01216 0.02300 -0.00304
O3 -0.00182 -0.00134 -0.00095
O4 -0.00143 -0.00400 0.00140
O5 0.04711 -0.00565 -0.04321
O6 0.06942 0.02086 0.02358
O7 -0.00103 0.00041 0.00294
O8 -0.00106 -0.00264 0.00105
O9 0.02975 -0.00270 -0.01727
O10 0.00363 -0.00138 -0.00061
O11 0.00086 0.00051 -0.00546
O12 0.03792 -0.03772 0.03376
O13 -0.00368 0.00422 -0.00228
O14 0.03802 -0.01084 0.03326
O15 -0.00256 0.00405 -0.00296
O16 0.00031 0.00209 0.00279
O17 0.00773 0.00051 0.00424
O18 -0.00045 0.00073 -0.00360
O19 -0.90985 0.01368 0.01267
O20 0.00581 -0.00100 0.00105
O21 -0.00209 -0.00524 0.00335
O22 -0.00330 -0.00064 0.00612
O23 -0.00100 0.00324 0.00168
O24 0.00600 0.00042 -0.00032
Al1 0.19850 0.06943 -0.01675
Al2 -0.00290 0.00456 -0.02251
Al3 0.00706 -0.01039 -0.00187
Al4 -0.00614 -0.00249 0.00997
Al5 0.00536 0.00056 -0.00335
Al6 -0.02741 0.00176 -0.01643
Al7 0.00452 -0.00129 -0.00253
Al8 0.00262 -0.00126 -0.00054
Al9 -0.00754 -0.00273 0.00593
Al10 -0.00593 -0.01529 0.02212
P1 0.00202 0.00203 0.00262
P2 0.49279 -0.06857 -0.00450
P3 -0.00491 0.01802 -0.02630
P4 -0.00196 0.00475 0.00239

O19 moved by -0.01500 0.00000 -0.00001; energy -24427.748185
N1 0.00022 0.00018 -0.00184
N2 -0.00092 -0.00015 0.00009
N3 -0.00057 -0.00055 0.00033
N4 0.00093 0.00046 0.00025
N5 0.00031 0.00031 -0.00057
N6 -0.00138 -0.00037 -0.00061
O1 -0.01087 0.00178 -0.00240
O2 -0.01299 -0.02463 0.00476
O3 0.00213 0.00070 0.00035
O4 0.00072 0.00377 0.00039
O5 -0.04720 0.00662 0.04464
O6 -0.07167 -0.02138 -0.02593
O7 0.00246 0.00117 -0.00326
O8 0.00094 -0.00288 -0.00028
O9 -0.03045 0.00360 0.01733
O10 -0.00417 0.00050 0.00024
O11 -0.00085 0.00062 0.00580
O12 -0.03875 0.03971 -0.03554
O13 0.00447 -0.00220 0.00220
O14 -0.03710 0.01037 -0.03527
O15 0.00323 -0.00491 0.00239
O16 -0.00050 -0.00120 -0.00287
O17 -0.00664 -0.00119 -0.00383
O18 0.00169 -0.00194 0.00248
O19 0.95111 -0.03159 -0.01050
O20 -0.00762 0.00012 -0.00030
O21 0.00094 0.00462 -0.00442
O22 0.00297 0.00070 -0.00623
O23 0.00134 -0.00293 -0.00035
O24 -0.00589 -0.00017 -0.00047
Al1 -0.18015 -0.06180 0.01622
Al2 0.00462 -0.00563 0.02212
Al3 -0.00766 0.01063 0.00136
Al4 0.00527 0.00493 -0.01059
Al5 -0.00382 0.00081 0.00139
Al6 0.02806 -0.00370 0.01585
Al7 -0.00442 -0.00142 0.00305
Al8 -0.00348 0.00206 0.00073
Al9 0.00880 0.00590 -0.00699
Al10 0.00439 0.01504 -0.02327
P1 -0.00379 0.00212 0.00121
P2 -0.55066 0.07808 0.00668
P3 0.00492 -0.02008 0.02763
P4 0.00202 -0.00609 -0.00200

O19 moved by 0.00467 0.01426 0.00000; energy -24427.753787
N1 -0.00021 0.00046 0.00226
N2 -0.00075 -0.00016 0.00006
N3 0.00055 -0.00039 0.00007
N4 0.00009 0.00094 0.00180
N5 0.00013 0.00039 -0.00054
N6 0.00010 0.00128 -0.00300
O1 0.00354 -0.00069 0.00224
O2 0.01521 0.01812 -0.00313
O3 -0.00155 0.00241 -0.00109
O4 -0.00033 0.00198 0.00095
O5 0.00738 -0.01739 -0.00751
O6 0.06346 0.00520 0.01799
O7 0.00107 0.00097 -0.00039
O8 -0.00032 -0.00085 0.00007
O9 0.00879 -0.00646 -0.00326
O10 0.00204 0.00289 -0.00043
O11 -0.00002 -0.00097 -0.00147
O12 -0.03162 -0.00068 -0.01288
O13 0.00013 0.00159 -0.00285
O14 0.00899 -0.00975 0.00790
O15 -0.00096 0.00467 -0.00270
O16 0.00032 0.00174 0.00179
O17 0.00187 -0.00412 0.00137
O18 0.00029 -0.00043 -0.00260
O19 -0.27172 -0.12093 0.01492
O20 -0.00029 -0.00040 -0.00220
O21 -0.00279 -0.00162 -0.00163
O22 -0.00065 -0.00156 0.00156
O23 0.00117 0.00565 0.00158
O24 0.00272 0.00547 -0.00028
Al1 0.12438 0.06307 -0.01091
Al2 0.00067 0.00050 0.00432
Al3 0.00241 -0.01309 -0.00228
Al4 -0.00184 0.00342 0.00305
Al5 0.00141 -0.00395 0.00150
Al6 -0.01347 0.00071 -0.01325
Al7 0.00110 0.00151 -0.00024
Al8 0.00009 -0.00322 0.00077
Al9 -0.00338 -0.00621 0.00542
Al10 -0.00390 -0.00116 0.00611
P1 -0.00055 0.00067 0.00301
P2 0.08437 0.07105 -0.00233
P3 0.00152 0.00750 -0.00531
P4 0.00056 -0.00817 0.00148

O19 moved by -0.00467 -0.01426 0.00000; energy -24427.753782
N1 0.00041 -0.00052 -0.00319
N2 -0.00106 -0.00032 0.00002
N3 -0.00027 -0.00065 0.00146
N4 0.00074 0.00013 -0.00224
N5 0.00035 0.00050 -0.00049
N6 -0.00047 -0.00065 0.00070
O1 -0.00186 0.00176 -0.00044
O2 -0.01548 -0.01936 0.00474
O3 0.00180 -0.00303 0.00044
O4 -0.00040 -0.00224 0.00085
O5 -0.00624 0.01807 0.00779
O6 -0.06499 -0.00509 -0.02006
O7 0.00034 0.00061 0.00012
O8 0.00020 -0.00467 0.00071
O9 -0.00967 0.00722 0.00352
O10 -0.00250 -0.00376 0.00005
O11 0.00000 0.00211 0.00178
O12 0.03116 0.00156 0.01161
O13 0.00059 0.00047 0.00283
O14 -0.00866 0.00918 -0.01041
O15 0.00158 -0.00548 0.00207
O16 -0.00053 -0.00080 -0.00182
O17 -0.00079 0.00343 -0.00087
O18 0.00097 -0.00079 0.00145
O19 0.26398 0.12116 -0.01346
O20 -0.00145 -0.00054 0.00296
O21 0.00172 0.00103 0.00060
O22 0.00037 0.00162 -0.00169
O23 -0.00084 -0.00533 -0.00022
O24 -0.00255 -0.00511 -0.00051
Al1 -0.11890 -0.06279 0.01182
Al2 0.00104 -0.00151 -0.00494
Al3 -0.00292 0.01311 0.00177
Al4 0.00091 -0.00090 -0.00369
Al5 0.00010 0.00536 -0.00357
Al6 0.01397 -0.00270 0.01247
Al7 -0.00097 -0.00423 0.00067
Al8 -0.00089 0.00398 -0.00057
Al9 0.00451 0.00936 -0.00634
Al10 0.00246 0.00067 -0.00700
P1 -0.00120 0.00348 0.00084
P2 -0.08230 -0.07147 0.00451
P3 -0.00172 -0.00969 0.00673
P4 -0.00052 0.00679 -0.00103

O19 moved by 0.00465 0.00108 0.01422; energy -24427.754048
N1 -0.00030 -0.00107 0.00259
N2 -0.00103 -0.00027 0.00001
N3 -0.00007 0.00068 -0.00031
N4 0.00044 0.00108 0.00438
N5 0.00023 0.00047 -0.00044
N6 0.00001 0.00250 -0.00331
O1 0.00388 -0.00236 0.00513
O2 0.00330 0.00479 -0.00538
O3 -0.00186 -0.00002 -0.00263
O4 -0.00127 -0.00212 0.00136
O5 -0.02800 0.00237 -0.00052
O6 0.03961 0.00966 -0.00326
O7 -0.00023 0.00023 0.00381
O8 -0.00021 -0.00371 0.00253
O9 -0.00123 -0.00012 -0.00261
O10 0.00094 -0.00109 -0.00126
O11 0.00049 0.00196 0.00435
O12 0.03739 -0.02826 0.00418
O13 -0.00067 -0.00043 0.00359
O14 0.02703 -0.00744 0.01372
O15 -0.00022 0.00143 -0.00173
O16 0.00015 0.00146 0.00353
O17 0.00267 0.00055 0.00580
O18 0.00103 -0.00123 0.00220
O19 -0.27321 0.00804 -0.08428
O20 0.00199 -0.00149 0.00225
O21 -0.00117 -0.00420 0.00161
O22 -0.00167 -0.00011 0.00556
O23 -0.00035 0.00030 -0.00074
O24 0.00208 0.00227 -0.00118
Al1 0.04811 0.01696 0.01661
Al2 -0.00203 0.00351 -0.01546
Al3 0.00165 -0.00430 0.00398
Al4 -0.00151 0.00083 -0.00401
Al5 0.00224 0.00534 -0.00304
Al6 -0.00832 -0.00370 -0.00883
Al7 0.00087 -0.00227 -0.00828
Al8 0.00052 -0.00001 -0.00233
Al9 -0.00290 0.00062 0.00234
Al10 -0.00096 0.00150 -0.00590
P1 -0.00051 0.00298 -0.00151
P2 0.15319 -0.01669 0.07998
P3 -0.00093 0.01079 -0.01616
P4 0.00086 0.00057 0.00361

O19 moved by -0.00465 -0.00108 -0.01422; energy -24427.754036
N1 0.00050 0.00099 -0.00350
N2 -0.00078 -0.00020 0.00008
N3 0.00036 -0.00174 0.00186
N4 0.00041 -0.00007 -0.00498
N5 0.00025 0.00042 -0.00059
N6 -0.00038 -0.00182 0.00103
O1 -0.00222 0.00342 -0.00332
O2 -0.00402 -0.00647 0.00705
O3 0.00214 -0.00059 0.00200
O4 0.00056 0.00189 0.00044
O5 0.02879 -0.00179 0.00086
O6 -0.04057 -0.00976 0.00173
O7 0.00165 0.00136 -0.00410
O8 0.00009 -0.00182 -0.00175
O9 0.00030 0.00095 0.00293
O10 -0.00145 0.00023 0.00088
O11 -0.00051 -0.00081 -0.00403
O12 -0.03846 0.03016 -0.00533
O13 0.00138 0.00245 -0.00359
O14 -0.02621 0.00692 -0.01616
O15 0.00086 -0.00228 0.00115
O16 -0.00035 -0.00053 -0.00355
O17 -0.00162 -0.00126 -0.00530
O18 0.00024 0.00001 -0.00332
O19 0.27726 -0.00756 0.08304
O20 -0.00379 0.00056 -0.00149
O21 0.00010 0.00360 -0.00265
O22 0.00138 0.00017 -0.00570
O23 0.00068 -0.00001 0.00206
O24 -0.00191 -0.00191 0.00038
Al1 -0.04999 -0.01724 -0.01604
Al2 0.00381 -0.00457 0.01503
Al3 -0.00225 0.00447 -0.00443
Al4 0.00061 0.00168 0.00332
Al5 -0.00071 -0.00389 0.00101
Al6 0.00889 0.00169 0.00808
Al7 -0.00073 -0.00045 0.00869
Al8 -0.00135 0.00079 0.00251
Al9 0.00414 0.00260 -0.00338
Al10 -0.00048 -0.00196 0.00497
P1 -0.00126 0.00116 0.00536
P2 -0.15523 0.01616 -0.07565
P3 0.00073 -0.01296 0.01759
P4 -0.00083 -0.00199 -0.00319

O20 moved by 0.01500 0.00000 0.00001; energy -24427.752394
N1 0.00081 -0.00060 -0.00107
N2 -0.00068 -0.00030 0.00106
N3 -0.00056 -0.00074 0.00072
N4 0.00094 0.00077 -0.00032
N5 -0.00026 0.00093 -0.00195
N6 -0.00048 0.00073 -0.00120
O1 0.00052 0.00061 0.00082
O2 0.00861 -0.00114 -0.01424
O3 0.00453 -0.00019 0.00275
O4 0.01936 0.01607 0.00906
O5 0.00001 -0.00114 0.00407
O6 -0.00055 -0.00292 0.00077
O7 0.03012 -0.00077 -0.01393
O8 0.00347 -0.00573 0.00061
O9 -0.00419 0.01542 -0.00345
O10 -0.00432 0.00558 0.00798
O11 -0.00461 0.00325 0.00098
O12 0.01167 -0.01267 0.01546
O13 0.00027 0.00057 -0.00011
O14 0.00024 0.00157 -0.00332
O15 0.01279 -0.00869 -0.00594
O16 0.00116 -0.00479 -0.00058
O17 0.00069 -0.03747 -0.00561
O18 0.05516 0.00809 0.03448
O19 0.00768 -0.00108 0.00122
O20 -0.38529 0.08309 0.05662
O21 -0.00077 -0.00046 -0.00052
O22 0.00125 -0.00054 -0.00197
O23 0.00013 -0.00167 -0.00083
O24 -0.00027 0.00503 0.00068
Al1 -0.00556 -0.00781 0.00637
Al2 0.15075 -0.05692 0.00664
Al3 -0.00729 0.00387 0.00567
Al4 0.05866 0.03124 0.00489
Al5 0.00099 0.00281 -0.00137
Al6 0.00852 -0.00009 -0.00513
Al7 0.00236 0.00275 0.00777
Al8 -0.01544 0.00357 0.00073
Al9 0.08038 -0.04774 -0.07642
Al10 -0.00049 -0.00015 -0.00251
P1 -0.02508 0.00691 -0.00892
P2 -0.00405 0.01167 -0.00862
P3 -0.00049 -0.00175 0.00254
P4 -0.00068 -0.00918 -0.01389

O20 moved by -0.01500 0.00000 -0.00001; energy -24427.752491
N1 -0.00061 0.00049 0.00008
N2 -0.00116 -0.00021 -0.00095
N3 0.00085 -0.00029 0.00082
N4 -0.00011 0.00029 -0.00011
N5 0.00076 -0.00003 0.00096
N6 0.00010 -0.00013 -0.00110
O1 0.00110 0.00044 0.00099
O2 -0.00926 -0.00054 0.01607
O3 -0.00428 -0.00042 -0.00334
O4 -0.01970 -0.01590 -0.00704
O5 0.00072 0.00164 -0.00353
O6 0.00017 0.00313 -0.00257
O7 -0.02851 0.00230 0.01348
O8 -0.00356 0.00027 0.00016
O9 0.00338 -0.01454 0.00373
O10 0.00359 -0.00654 -0.00842
O11 0.00462 -0.00206 -0.00059
O12 -0.01208 0.01369 -0.01663
O13 0.00047 0.00147 0.00009
O14 0.00001 -0.00203 0.00071
O15 -0.01213 0.00793 0.00545
O16 -0.00135 0.00579 0.00055
O17 0.00012 0.03670 0.00615
O18 -0.05497 -0.00971 -0.03618
O19 -0.00575 0.00209 -0.00073
O20 0.36947 -0.07643 -0.05812
O21 -0.00030 -0.00012 -0.00054
O22 -0.00154 0.00060 0.00183
O23 0.00019 0.00197 0.00214
O24 0.00039 -0.00463 -0.00144
Al1 0.00392 0.00772 -0.00477
Al2 -0.13387 0.04917 -0.00664
Al3 0.00669 -0.00368 -0.00617
Al4 -0.06014 -0.03148 -0.00657
Al5 0.00053 -0.00142 -0.00062
Al6 -0.00789 -0.00197 0.00444
Al7 -0.00224 -0.00553 -0.00739
Al8 0.01455 -0.00289 -0.00053
Al9 -0.07906 0.05315 0.07841
Al10 -0.00096 -0.00020 0.00141
P1 0.02321 -0.00285 0.01276
P2 0.00333 -0.01250 0.01065
P3 0.00033 -0.00046 -0.00107
P4 0.00100 0.00770 0.01409

O20 moved by 0.00467 0.01426 0.00000; energy -24427.753137
N1 0.00036 -0.00060 -0.00021
N2 0.00105 0.00098 -0.00124
N3 0.00052 0.00071 0.00039
N4 -0.00015 0.00100 -0.00001
N5 -0.00118 0.00107 -0.00441
N6 -0.00045 0.00082 -0.00125
O1 0.00115 0.00274 0.00112
O2 0.00067 -0.01007 -0.00185
O3 0.00519 -0.00077 0.00348
O4 0.01972 0.01107 0.00469
O5 0.00046 -0.00033 0.00099
O6 -0.00192 0.00139 -0.00364
O7 0.00734 -0.00409 -0.00177
O8 0.00054 -0.00575 -0.00069
O9 0.00901 0.02107 -0.01261
O10 0.01348 0.01583 0.02243
O11 0.00296 0.00625 0.00802
O12 -0.00228 -0.00529 -0.00182
O13 -0.00020 0.00462 0.00173
O14 0.00011 0.00094 -0.00327
O15 -0.00597 0.00051 0.00259
O16 0.00047 0.01323 -0.00241
O17 -0.02625 0.05175 0.01114
O18 0.02694 -0.00557 0.01477
O19 0.00247 0.00029 -0.00033
O20 -0.03824 -0.28392 -0.11613
O21 -0.00020 0.00275 0.00062
O22 -0.00237 0.00239 0.00265
O23 0.00050 0.00032 0.00290
O24 0.00369 0.01240 -0.00221
Al1 -0.00611 0.00405 0.01002
Al2 -0.00336 0.04188 0.00487
Al3 -0.00301 0.00488 -0.00511
Al4 0.04431 0.10053 0.01927
Al5 0.00079 -0.00199 -0.00315
Al6 0.00061 -0.01967 0.00908
Al7 0.00060 -0.01243 -0.01050
Al8 -0.00339 -0.00418 0.00922
Al9 -0.01923 0.06857 0.05700
Al10 -0.00223 -0.00403 -0.00430
P1 -0.00816 0.00731 -0.00518
P2 0.00072 0.00166 0.00198
P3 0.00026 -0.00633 -0.00014
P4 -0.01923 -0.01601 -0.00676

O20 moved by -0.00467 -0.01426 0.00000; energy -24427.753090
N1 -0.00015 0.00050 -0.00078
N2 -0.00288 -0.00147 0.00129
N3 -0.00023 -0.00172 0.00114
N4 0.00098 0.00009 -0.00042
N5 0.00168 -0.00016 0.00333
N6 0.00006 -0.00021 -0.00106
O1 0.00046 -0.00169 0.00068
O2 -0.00127 0.00841 0.00350
O3 -0.00488 0.00012 -0.00409
O4 -0.02017 -0.01124 -0.00282
O5 0.00028 0.00087 -0.00052
O6 0.00158 -0.00113 0.00187
O7 -0.00605 0.00568 0.00155
O8 -0.00066 0.00020 0.00146
O9 -0.01014 -0.02074 0.01319
O10 -0.01394 -0.01663 -0.02241
O11 -0.00297 -0.00516 -0.00773
O12 0.00159 0.00666 0.00028
O13 0.00095 -0.00262 -0.00177
O14 0.00013 -0.00138 0.00068
O15 0.00661 -0.00139 -0.00314
O16 -0.00068 -0.01232 0.00239
O17 0.02811 -0.05344 -0.01089
O18 -0.02586 0.00442 -0.01597
O19 -0.00064 0.00079 0.00081
O20 0.04521 0.29457 0.11994
O21 -0.00089 -0.00334 -0.00168
O22 0.00210 -0.00233 -0.00282
O23 -0.00018 -0.00004 -0.00158
O24 -0.00352 -0.01207 0.00143
Al1 0.00458 -0.00428 -0.00855
Al2 0.00398 -0.04245 -0.00547
Al3 0.00240 -0.00466 0.00464
Al4 -0.05188 -0.10857 -0.02417
Al5 0.00074 0.00343 0.00113
Al6 -0.00011 0.01773 -0.00983
Al7 -0.00051 0.00972 0.01095
Al8 0.00256 0.00498 -0.00903
Al9 0.01897 -0.06573 -0.05679
Al10 0.00079 0.00369 0.00329
P1 0.00646 -0.00312 0.00899
P2 -0.00143 -0.00276 0.00019
P3 -0.00040 0.00412 0.00162
P4 0.01925 0.01465 0.00718

O20 moved by 0.00465 0.00108 0.01422; energy -24427.753430
N1 -0.00001 0.00001 -0.00007
N2 -0.00418 -0.00501 0.00474
N3 -0.00011 -0.00044 0.00028
N4 0.00057 0.00060 0.00007
N5 0.00273 0.00012 0.00371
N6 -0.00048 -0.00026 -0.00165
O1 0.00213 -0.00017 0.00280
O2 -0.01273 -0.00091 0.00853
O3 0.00564 -0.00014 0.00267
O4 0.01206 0.00527 -0.00362
O5 -0.00046 -0.00144 0.00609
O6 -0.00134 -0.00207 -0.00201
O7 0.00170 0.00021 -0.00085
O8 0.00138 -0.00714 0.00016
O9 -0.00181 -0.00258 -0.00700
O10 0.01543 0.02321 0.01825
O11 0.00012 0.00801 0.00402
O12 0.01377 -0.01394 0.00942
O13 -0.00049 0.00222 0.00216
O14 0.00070 -0.00216 0.00227
O15 -0.00132 0.00057 -0.00657
O16 0.00074 0.00458 -0.00323
O17 -0.00820 0.01576 -0.01365
O18 0.03679 0.00467 0.01154
O19 0.00363 -0.00275 0.00235
O20 -0.05443 -0.13620 -0.23125
O21 -0.00028 -0.00033 0.00179
O22 -0.00085 0.00096 0.00155
O23 0.00004 0.00141 0.00535
O24 0.00418 0.00624 -0.00242
Al1 -0.00070 0.00600 0.00005
Al2 0.04680 -0.00921 0.03719
Al3 0.00022 -0.00425 -0.00487
Al4 0.02609 0.03280 0.04164
Al5 0.00097 0.00118 -0.00617
Al6 -0.00304 -0.00506 0.00748
Al7 0.00273 -0.00649 -0.00135
Al8 -0.00514 0.00175 0.00930
Al9 -0.04878 0.07707 0.12977
Al10 -0.00124 -0.00098 -0.00737
P1 -0.00869 0.00785 -0.00955
P2 0.00054 0.01189 -0.00898
P3 -0.00119 -0.00005 -0.00443
P4 -0.02350 -0.01081 0.00182

O20 moved by -0.00465 -0.00108 -0.01422; energy -24427.753435
N1 0.00020 -0.00011 -0.00091
N2 0.00239 0.00466 -0.00484
N3 0.00039 -0.00060 0.00125
N4 0.00026 0.00046 -0.00051
N5 -0.00222 0.00085 -0.00486
N6 0.00009 0.00086 -0.00066
O1 -0.00053 0.00123 -0.00099
O2 0.01189 -0.00074 -0.00681
O3 -0.00531 -0.00047 -0.00331
O4 -0.01271 -0.00546 0.00534
O5 0.00120 0.00194 -0.00557
O6 0.00095 0.00228 0.00019
O7 -0.00034 0.00137 0.00059
O8 -0.00150 0.00162 0.00064
O9 0.00095 0.00351 0.00722
O10 -0.01576 -0.02352 -0.01822
O11 -0.00012 -0.00696 -0.00366
O12 -0.01402 0.01495 -0.01067
O13 0.00125 -0.00020 -0.00217
O14 -0.00046 0.00170 -0.00487
O15 0.00201 -0.00142 0.00593
O16 -0.00092 -0.00358 0.00321
O17 0.00916 -0.01612 0.01435
O18 -0.03604 -0.00603 -0.01256
O19 -0.00171 0.00376 -0.00187
O20 0.05870 0.13331 0.22884
O21 -0.00080 -0.00024 -0.00284
O22 0.00055 -0.00089 -0.00166
O23 0.00028 -0.00111 -0.00403
O24 -0.00397 -0.00581 0.00159
Al1 -0.00092 -0.00607 0.00157
Al2 -0.04480 0.00795 -0.03843
Al3 -0.00082 0.00439 0.00443
Al4 -0.02842 -0.03313 -0.04258
Al5 0.00055 0.00024 0.00413
Al6 0.00363 0.00299 -0.00812
Al7 -0.00267 0.00373 0.00166
Al8 0.00430 -0.00101 -0.00914
Al9 0.04539 -0.06972 -0.12704
Al10 -0.00020 0.00065 0.00632
P1 0.00698 -0.00370 0.01338
P2 -0.00124 -0.01273 0.01105
P3 0.00105 -0.00218 0.00588
P4 0.02334 0.00934 -0.00128

O21 moved by 0.01500 0.00000 0.00001; energy -24427.752301
N1 0.00066 0.00020 0.00066
N2 0.00019 -0.00154 0.00135
N3 0.00002 -0.00028 0.00073
N4 0.00048 0.00029 -0.00055
N5 0.00000 0.00156 -0.00144
N6 -0.00040 0.00095 -0.00243
O1 0.06712 0.04696 0.02435
O2 -0.00086 0.00426 0.00015
O3 0.00237 -0.00143 -0.00064
O4 0.00020 -0.00109 -0.00051
O5 0.00467 0.00071 -0.00172
O6 0.00099 -0.00030 -0.00157
O7 0.00349 0.00262 -0.00150
O8 0.00171 0.01035 -0.01139
O9 -0.00052 0.00122 -0.00242
O10 -0.00194 -0.00035 0.00118
O11 0.00594 -0.00146 -0.00005
O12 -0.00001 0.00125 -0.00151
O13 0.03696 -0.01853 -0.01647
O14 -0.00749 0.02994 -0.01344
O15 0.00030 0.00023 0.00030
O16 -0.00028 -0.00135 -0.00283
O17 0.00100 -0.00019 0.00059
O18 -0.00151 0.00146 -0.00249
O19 -0.00055 -0.00135 0.00021
O20 -0.00113 -0.00002 0.00070
O21 -0.39384 -0.28530 -0.00417
O22 -0.02156 -0.00055 0.00166
O23 0.01794 0.01332 0.00825
O24 0.00027 -0.00231 -0.00315
Al1 0.00626 -0.00419 0.01119
Al2 -0.00029 -0.00159 0.00092
Al3 -0.00584 -0.00556 -0.00589
Al4 0.00081 -0.00062 0.00028
Al5 0.13951 0.04268 -0.03747
Al6 -0.00149 0.00015 0.00248
Al7 0.00655 0.00724 0.00621
Al8 -0.00097 0.00251 0.00532
Al9 0.00113 -0.00045 -0.00195
Al10 -0.03122 -0.00121 -0.00139
P1 -0.00096 -0.00690 0.00203
P2 -0.00327 0.00034 0.00258
P3 0.17256 0.16355 0.04192
P4 0.00305 0.00478 0.00192

O21 moved by -0.01500 0.00000 -0.00001; energy -24427.752260
N1 -0.00048 -0.00030 -0.00164
N2 -0.00200 0.00103 -0.00125
N3 0.00027 -0.00074 0.00080
N4 0.00035 0.00076 0.00012
N5 0.00052 -0.00066 0.00043
N6 0.00003 -0.00034 0.00013
O1 -0.06403 -0.04474 -0.02168
O2 0.00016 -0.00599 0.00154
O3 -0.00211 0.00081 -0.00001
O4 -0.00091 0.00088 0.00230
O5 -0.00393 -0.00016 0.00218
O6 -0.00136 0.00054 -0.00023
O7 -0.00209 -0.00106 0.00120
O8 -0.00177 -0.01591 0.01226
O9 -0.00039 -0.00042 0.00278
O10 0.00146 -0.00051 -0.00157
O11 -0.00591 0.00270 0.00047
O12 -0.00052 -0.00006 0.00012
O13 -0.03689 0.02093 0.01694
O14 0.00732 -0.03051 0.01096
O15 0.00034 -0.00109 -0.00090
O16 0.00012 0.00229 0.00281
O17 0.00010 -0.00054 -0.00014
O18 0.00276 -0.00269 0.00137
O19 0.00248 0.00240 0.00027
O20 -0.00067 -0.00090 0.00006
O21 0.40406 0.28181 -0.00459
O22 0.02131 -0.00007 -0.00230
O23 -0.01793 -0.01328 -0.00701
O24 -0.00012 0.00269 0.00236
Al1 -0.00795 0.00417 -0.00983
Al2 0.00204 0.00056 -0.00130
Al3 0.00530 0.00581 0.00548
Al4 -0.00172 0.00312 -0.00099
Al5 -0.15077 -0.04757 0.03997
Al6 0.00210 -0.00214 -0.00321
Al7 -0.00684 -0.01005 -0.00574
Al8 0.00013 -0.00176 -0.00514
Al9 0.00010 0.00367 0.00095
Al10 0.02985 0.00078 0.00038
P1 -0.00077 0.01109 0.00180
P2 0.00253 -0.00127 -0.00046
P3 -0.17116 -0.15702 -0.03820
P4 -0.00301 -0.00626 -0.00150

O21 moved by 0.00467 0.01426 0.00000; energy -24427.749950
N1 0.00133 0.00009 -0.00014
N2 -0.00108 0.00384 -0.00128
N3 -0.00002 -0.00059 0.00051
N4 0.00054 0.00069 -0.00034
N5 -0.00098 -0.00114 -0.00073
N6 -0.00068 0.00057 -0.00182
O1 0.04638 0.01845 0.01641
O2 -0.00094 0.00908 -0.00159
O3 -0.00025 0.00050 0.00197
O4 -0.00029 -0.00069 0.00072
O5 0.00380 0.00151 -0.00205
O6 -0.00003 -0.00144 -0.00209
O7 0.00576 0.00606 -0.00275
O8 0.00828 0.01631 -0.02080
O9 -0.00056 0.00126 -0.00485
O10 -0.00049 0.00155 0.00475
O11 0.00271 0.00176 0.00110
O12 -0.00089 0.00372 -0.00286
O13 0.00935 -0.01580 -0.00539
O14 0.01499 0.05476 -0.02553
O15 -0.00016 0.00051 0.00028
O16 -0.00135 -0.00474 0.00099
O17 -0.00060 0.00219 0.00272
O18 -0.00254 0.00352 -0.00385
O19 -0.00424 0.00011 -0.00216
O20 -0.00113 0.00278 0.00024
O21 -0.40406 -0.62273 -0.10550
O22 -0.01039 0.03244 0.03620
O23 0.02332 0.01303 0.00979
O24 -0.00157 -0.00568 0.00092
Al1 0.01115 -0.01018 0.02405
Al2 -0.00042 -0.00650 0.00164
Al3 -0.00308 -0.01006 -0.00707
Al4 0.00217 -0.00508 0.00093
Al5 0.07833 0.05086 -0.01981
Al6 -0.00002 0.00413 0.00093
Al7 0.01940 0.00523 -0.00514
Al8 -0.00116 0.00710 0.00743
Al9 -0.00147 -0.00340 -0.00184
Al10 -0.02128 -0.00313 -0.00113
P1 -0.00278 -0.01405 0.00310
P2 0.00081 -0.00168 0.00532
P3 0.22882 0.46068 0.10594
P4 0.00530 0.00414 -0.00725

O21 moved by -0.00467 -0.01426 0.00000; energy -24427.750205
N1 -0.00111 -0.00019 -0.00086
N2 -0.00074 -0.00435 0.00138
N3 0.00031 -0.00044 0.00102
N4 0.00029 0.00038 -0.00010
N5 0.00149 0.00205 -0.00030
N6 0.00029 0.00002 -0.00046
O1 -0.04392 -0.01728 -0.01410
O2 0.00021 -0.01066 0.00323
O3 0.00051 -0.00109 -0.00260
O4 -0.00043 0.00049 0.00109
O5 -0.00302 -0.00102 0.00258
O6 -0.00033 0.00165 0.00030
O7 -0.00433 -0.00446 0.00245
O8 -0.00849 -0.02176 0.02182
O9 -0.00036 -0.00047 0.00510
O10 0.00001 -0.00240 -0.00516
O11 -0.00268 -0.00069 -0.00079
O12 0.00037 -0.00253 0.00148
O13 -0.00796 0.01757 0.00512
O14 -0.01414 -0.05332 0.02217
O15 0.00079 -0.00134 -0.00088
O16 0.00113 0.00565 -0.00104
O17 0.00165 -0.00291 -0.00224
O18 0.00380 -0.00474 0.00272
O19 0.00608 0.00086 0.00265
O20 -0.00067 -0.00369 0.00050
O21 0.38368 0.57765 0.08734
O22 0.00992 -0.03184 -0.03538
O23 -0.02323 -0.01273 -0.00848
O24 0.00170 0.00605 -0.00165
Al1 -0.01254 0.01007 -0.02225
Al2 0.00217 0.00541 -0.00203
Al3 0.00252 0.01016 0.00658
Al4 -0.00307 0.00758 -0.00156
Al5 -0.08405 -0.05123 0.01997
Al6 0.00060 -0.00603 -0.00163
Al7 -0.01916 -0.00777 0.00570
Al8 0.00033 -0.00637 -0.00721
Al9 0.00268 0.00655 0.00084
Al10 0.01960 0.00289 0.00001
P1 0.00102 0.01813 0.00070
P2 -0.00157 0.00078 -0.00326
P3 -0.20407 -0.41902 -0.09043
P4 -0.00529 -0.00567 0.00763

O21 moved by 0.00465 0.00108 0.01422; energy -24427.753745
N1 0.00117 0.00072 -0.00097
N2 0.00043 -0.00177 0.00090
N3 0.00003 -0.00053 0.00051
N4 0.00029 0.00047 -0.00064
N5 -0.00014 0.00116 -0.00068
N6 -0.00099 0.00057 -0.00061
O1 0.03709 0.02516 -0.00110
O2 0.00005 0.00000 0.00182
O3 -0.00099 0.00107 0.00035
O4 -0.00190 0.00144 0.00443
O5 0.00265 0.00139 -0.00377
O6 0.00051 -0.00057 -0.00042
O7 0.00037 0.00112 0.00081
O8 -0.00461 -0.01010 0.00241
O9 -0.00139 -0.00017 0.00288
O10 -0.00037 0.00247 0.00397
O11 0.00176 0.00134 0.00136
O12 0.00077 0.00046 0.00034
O13 0.00130 -0.00354 -0.00941
O14 -0.01174 -0.01825 -0.01070
O15 0.00076 -0.00061 0.00302
O16 -0.00235 -0.00086 0.00379
O17 -0.00125 0.00097 0.00400
O18 0.00134 -0.00079 0.00049
O19 0.00380 -0.00234 0.00115
O20 -0.00098 0.00105 0.00268
O21 -0.14675 -0.22736 -0.14897
O22 -0.00796 0.04524 0.01441
O23 0.01362 0.00911 0.00112
O24 -0.00353 0.00006 0.00484
Al1 -0.00009 0.00310 -0.00260
Al2 0.00116 -0.00312 -0.00395
Al3 -0.00234 -0.00362 -0.00343
Al4 0.00006 0.00008 -0.00336
Al5 0.00579 0.00454 0.02323
Al6 0.00278 0.00158 -0.00534
Al7 0.01492 0.00028 -0.00506
Al8 0.00090 0.00150 -0.00545
Al9 -0.00112 -0.00042 -0.00495
Al10 -0.01187 -0.00400 0.00267
P1 -0.00254 0.00428 0.00258
P2 -0.00587 0.00169 0.00325
P3 0.11153 0.17290 0.13139
P4 0.00571 -0.00572 -0.00700

O21 moved by -0.00465 -0.00108 -0.01422; energy -24427.753770
N1 -0.00096 -0.00081 -0.00003
N2 -0.00222 0.00125 -0.00080
N3 0.00025 -0.00049 0.00102
N4 0.00054 0.00059 0.00020
N5 0.00063 -0.00026 -0.00035
N6 0.00059 0.00003 -0.00168
O1 -0.03465 -0.02365 0.00283
O2 -0.00074 -0.00170 -0.00011
O3 0.00129 -0.00169 -0.00097
O4 0.00119 -0.00168 -0.00264
O5 -0.00191 -0.00087 0.00429
O6 -0.00088 0.00080 -0.00136
O7 0.00106 0.00048 -0.00111
O8 0.00445 0.00454 -0.00163
O9 0.00047 0.00098 -0.00253
O10 -0.00014 -0.00338 -0.00438
O11 -0.00176 -0.00023 -0.00102
O12 -0.00131 0.00073 -0.00172
O13 -0.00036 0.00549 0.00933
O14 0.01192 0.01757 0.00821
O15 -0.00011 -0.00024 -0.00360
O16 0.00215 0.00179 -0.00384
O17 0.00230 -0.00169 -0.00351
O18 -0.00008 -0.00043 -0.00162
O19 -0.00191 0.00342 -0.00067
O20 -0.00083 -0.00197 -0.00193
O21 0.14082 0.21802 0.14921
O22 0.00740 -0.04401 -0.01423
O23 -0.01340 -0.00888 0.00023
O24 0.00375 0.00030 -0.00569
Al1 -0.00160 -0.00320 0.00400
Al2 0.00060 0.00206 0.00357
Al3 0.00173 0.00379 0.00294
Al4 -0.00095 0.00242 0.00269
Al5 -0.00314 -0.00289 -0.02555
Al6 -0.00219 -0.00357 0.00462
Al7 -0.01475 -0.00293 0.00555
Al8 -0.00173 -0.00072 0.00566
Al9 0.00237 0.00362 0.00392
Al10 0.01039 0.00370 -0.00377
P1 0.00076 -0.00017 0.00127
P2 0.00518 -0.00262 -0.00120
P3 -0.10850 -0.16784 -0.13104
P4 -0.00570 0.00434 0.00744

O22 moved by 0.01500 0.00000 0.00001; energy -24427.752180
N1 -0.00265 -0.00078 0.00393
N2 -0.00089 -0.00027 0.00021
N3 0.00066 -0.00011 0.00090
N4 0.00188 -0.00068 0.00267
N5 0.00013 0.00117 -0.00095
N6 0.00898 -0.01173 -0.00125
O1 0.07744 -0.02643 -0.03466
O2 -0.00147 0.00166 0.00058
O3 0.00078 -0.00115 -0.00047
O4 0.00057 0.00041 -0.00041
O5 0.00491 0.00152 -0.00093
O6 -0.00071 -0.00002 -0.00376
O7 -0.00227 -0.00019 0.00128
O8 -0.00191 0.00118 0.00263
O9 0.00302 0.00076 -0.00579
O10 0.00005 -0.00084 -0.00069
O11 0.01099 -0.00067 0.00113
O12 -0.00135 0.00116 -0.00314
O13 0.04211 0.02206 0.01374
O14 -0.00738 0.00492 -0.03829
O15 -0.00096 0.00045 -0.00121
O16 0.00602 0.00752 -0.01266
O17 0.00783 -0.00778 -0.01174
O18 0.00081 -0.00073 -0.00014
O19 -0.00216 0.00100 -0.00038
O20 0.00048 -0.00324 -0.00059
O21 -0.02198 -0.00359 -0.00106
O22 -0.41050 0.10786 0.27954
O23 -0.00081 0.00091 0.00223
O24 0.00190 -0.00027 -0.00316
Al1 0.00535 -0.00651 0.01045
Al2 0.00343 0.00467 0.00212
Al3 -0.00009 0.00140 -0.00190
Al4 -0.00663 0.00339 0.00178
Al5 0.01130 -0.00851 -0.00799
Al6 -0.00399 -0.00012 0.00970
Al7 0.13434 0.00759 -0.05254
Al8 0.00167 -0.00633 0.00140
Al9 0.00065 0.00224 0.00033
Al10 -0.03782 -0.00766 -0.00600
P1 0.00160 0.00010 -0.00170
P2 0.00038 -0.00137 0.00349
P3 0.17762 -0.08331 -0.14909
P4 -0.00134 0.00032 0.00240

O22 moved by -0.01500 0.00000 -0.00001; energy -24427.752129
N1 0.00291 0.00071 -0.00503
N2 -0.00092 -0.00020 -0.00013
N3 -0.00036 -0.00092 0.00066
N4 -0.00104 0.00173 -0.00305
N5 0.00034 -0.00029 -0.00008
N6 -0.00950 0.01260 -0.00103
O1 -0.07406 0.02630 0.03546
O2 0.00078 -0.00335 0.00112
O3 -0.00052 0.00055 -0.00015
O4 -0.00129 -0.00063 0.00223
O5 -0.00418 -0.00096 0.00138
O6 0.00034 0.00024 0.00198
O7 0.00374 0.00177 -0.00161
O8 0.00184 -0.00668 -0.00189
O9 -0.00398 0.00004 0.00621
O10 -0.00056 0.00000 0.00034
O11 -0.01112 0.00187 -0.00075
O12 0.00084 0.00003 0.00179
O13 -0.04221 -0.02073 -0.01408
O14 0.00721 -0.00547 0.03593
O15 0.00162 -0.00131 0.00065
O16 -0.00624 -0.00672 0.01278
O17 -0.00688 0.00718 0.01247
O18 0.00043 -0.00048 -0.00099
O19 0.00411 0.00002 0.00087
O20 -0.00231 0.00237 0.00137
O21 0.02089 0.00371 0.00056
O22 0.42124 -0.10228 -0.27812
O23 0.00122 -0.00062 -0.00093
O24 -0.00177 0.00063 0.00241
Al1 -0.00706 0.00651 -0.00911
Al2 -0.00171 -0.00582 -0.00253
Al3 -0.00050 -0.00126 0.00145
Al4 0.00581 -0.00095 -0.00254
Al5 -0.01025 0.00994 0.00614
Al6 0.00465 -0.00182 -0.01055
Al7 -0.14729 -0.01033 0.06039
Al8 -0.00254 0.00715 -0.00121
Al9 0.00058 0.00093 -0.00139
Al10 0.03647 0.00721 0.00499
P1 -0.00337 0.00403 0.00557
P2 -0.00117 0.00047 -0.00138
P3 -0.17561 0.07659 0.14181
P4 0.00143 -0.00179 -0.00204

O22 moved by 0.00467 0.01426 0.00000; energy -24427.754011
N1 0.00385 0.00084 -0.00415
N2 -0.00024 0.00005 0.00024
N3 0.00038 -0.00192 0.00001
N4 0.00020 0.00175 0.00100
N5 0.00008 -0.00006 -0.00054
N6 -0.01028 0.00878 -0.00107
O1 -0.00105 -0.01551 0.00081
O2 0.00050 0.00142 -0.00083
O3 -0.00136 0.00135 -0.00069
O4 -0.00028 0.00184 0.00153
O5 0.00019 -0.00199 0.00148
O6 -0.00037 -0.00129 -0.00084
O7 0.00317 0.00681 0.00158
O8 0.00061 0.00722 -0.00026
O9 -0.00088 -0.00038 -0.00082
O10 0.00019 0.00098 0.00114
O11 0.00004 -0.00432 -0.00154
O12 -0.00029 0.00057 0.00031
O13 0.02702 0.00284 0.00521
O14 0.00442 -0.01162 -0.02886
O15 -0.00034 0.00101 -0.00075
O16 0.00536 -0.00050 -0.00876
O17 -0.00462 -0.00118 0.00583
O18 0.00148 0.00009 0.00042
O19 -0.00065 -0.00072 0.00023
O20 -0.00101 0.00120 0.00099
O21 -0.00736 0.03033 0.04094
O22 -0.02985 -0.16749 -0.08907
O23 0.00398 0.00547 0.00260
O24 0.00009 0.00036 -0.00048
Al1 0.00186 -0.00087 0.00486
Al2 0.00204 -0.00372 -0.00390
Al3 -0.00099 -0.00510 0.00127
Al4 0.00037 0.00099 -0.00006
Al5 -0.01316 -0.01317 0.00133
Al6 -0.00017 0.00577 0.00115
Al7 0.05089 0.02241 -0.01676
Al8 -0.00061 -0.00509 0.00230
Al9 -0.00021 -0.00113 -0.00109
Al10 -0.00689 0.00938 -0.00034
P1 -0.00529 -0.00656 -0.00001
P2 0.00055 0.00133 -0.00024
P3 -0.02323 0.13340 0.08764
P4 0.00184 -0.00359 -0.00184

O22 moved by -0.00467 -0.01426 0.00000; energy -24427.754022
N1 -0.00359 -0.00085 0.00303
N2 -0.00158 -0.00052 -0.00016
N3 -0.00008 0.00087 0.00153
N4 0.00060 -0.00066 -0.00145
N5 0.00040 0.00096 -0.00049
N6 0.00968 -0.00817 -0.00117
O1 0.00247 0.01665 0.00113
O2 -0.00119 -0.00312 0.00251
O3 0.00164 -0.00196 0.00005
O4 -0.00044 -0.00205 0.00028
O5 0.00052 0.00249 -0.00095
O6 0.00000 0.00152 -0.00093
O7 -0.00176 -0.00512 -0.00181
O8 -0.00073 -0.01271 0.00105
O9 -0.00004 0.00118 0.00119
O10 -0.00070 -0.00184 -0.00152
O11 -0.00006 0.00543 0.00187
O12 -0.00024 0.00060 -0.00166
O13 -0.02677 -0.00080 -0.00540
O14 -0.00427 0.01106 0.02642
O15 0.00099 -0.00185 0.00018
O16 -0.00563 0.00145 0.00882
O17 0.00564 0.00048 -0.00530
O18 -0.00020 -0.00133 -0.00152
O19 0.00256 0.00174 0.00027
O20 -0.00080 -0.00212 -0.00023
O21 0.00648 -0.03184 -0.04327
O22 0.02925 0.16554 0.09018
O23 -0.00366 -0.00515 -0.00127
O24 0.00008 0.00002 -0.00031
Al1 -0.00354 0.00085 -0.00345
Al2 -0.00025 0.00267 0.00347
Al3 0.00039 0.00524 -0.00172
Al4 -0.00128 0.00154 -0.00063
Al5 0.01474 0.01454 -0.00334
Al6 0.00076 -0.00777 -0.00191
Al7 -0.05086 -0.02417 0.01758
Al8 -0.00021 0.00584 -0.00215
Al9 0.00144 0.00432 0.00006
Al10 0.00555 -0.00962 -0.00070
P1 0.00350 0.01069 0.00380
P2 -0.00128 -0.00223 0.00228
P3 0.02426 -0.13397 -0.08665
P4 -0.00180 0.00215 0.00228

O22 moved by 0.00465 0.00108 0.01422; energy -24427.752912
N1 0.00031 0.00172 -0.00091
N2 -0.00040 0.00021 0.00021
N3 0.00045 -0.00156 0.00066
N4 0.00431 0.00020 0.00602
N5 -0.00003 0.00015 -0.00052
N6 0.00238 -0.00615 0.00013
O1 -0.00098 -0.00174 -0.01367
O2 -0.00023 -0.00432 0.00429
O3 0.00048 -0.00037 0.00171
O4 -0.00138 -0.00037 0.00349
O5 -0.00035 -0.00006 0.00165
O6 0.00075 0.00120 0.00321
O7 0.00277 0.00547 -0.00138
O8 0.00044 -0.00074 -0.00378
O9 -0.00327 0.00070 0.00925
O10 -0.00011 -0.00027 0.00220
O11 -0.00249 -0.00096 -0.00427
O12 0.00114 -0.00040 0.00333
O13 0.01460 0.00588 -0.00627
O14 -0.02101 -0.00511 0.04715
O15 0.00064 -0.00276 0.00333
O16 -0.01144 -0.00681 0.00994
O17 -0.01162 0.00830 0.01214
O18 0.00110 0.00003 -0.00095
O19 0.00574 0.00027 0.00381
O20 -0.00231 0.00218 0.00208
O21 -0.00523 0.03557 0.01337
O22 0.13642 -0.15394 -0.36302
O23 0.00262 0.00228 0.00195
O24 -0.00132 -0.00002 0.00410
Al1 -0.00961 0.00734 -0.01839
Al2 0.00013 -0.00703 -0.00468
Al3 -0.00114 0.00110 -0.00370
Al4 0.00399 -0.00071 -0.00108
Al5 -0.01074 -0.00703 0.00788
Al6 0.00503 -0.00195 -0.01204
Al7 0.00041 0.00024 0.02454
Al8 0.00017 0.00802 -0.00114
Al9 0.00108 0.00354 -0.00498
Al10 -0.00073 0.00495 0.00405
P1 -0.00466 -0.00180 0.00415
P2 -0.00396 0.00017 -0.00547
P3 -0.09276 0.11554 0.27765
P4 0.00082 -0.00101 -0.00604

O22 moved by -0.00465 -0.00108 -0.01422; energy -24427.752869
N1 -0.00013 -0.00182 -0.00005
N2 -0.00141 -0.00069 -0.00012
N3 -0.00010 0.00043 0.00092
N4 -0.00334 0.00089 -0.00621
N5 0.00051 0.00074 -0.00051
N6 -0.00275 0.00676 -0.00242
O1 0.00239 0.00284 0.01579
O2 -0.00049 0.00270 -0.00260
O3 -0.00018 -0.00025 -0.00233
O4 0.00067 0.00014 -0.00170
O5 0.00109 0.00056 -0.00107
O6 -0.00111 -0.00098 -0.00499
O7 -0.00136 -0.00386 0.00107
O8 -0.00057 -0.00477 0.00456
O9 0.00237 0.00011 -0.00901
O10 -0.00039 -0.00060 -0.00257
O11 0.00252 0.00206 0.00456
O12 -0.00169 0.00160 -0.00470
O13 -0.01378 -0.00383 0.00640
O14 0.02219 0.00488 -0.05121
O15 0.00000 0.00191 -0.00392
O16 0.01114 0.00767 -0.00997
O17 0.01257 -0.00894 -0.01157
O18 0.00015 -0.00125 -0.00020
O19 -0.00392 0.00077 -0.00331
O20 0.00052 -0.00310 -0.00134
O21 0.00436 -0.03724 -0.01463
O22 -0.15016 0.16347 0.37634
O23 -0.00231 -0.00196 -0.00059
O24 0.00150 0.00036 -0.00489
Al1 0.00814 -0.00753 0.02006
Al2 0.00163 0.00597 0.00432
Al3 0.00056 -0.00095 0.00317
Al4 -0.00490 0.00322 0.00048
Al5 0.01238 0.00832 -0.00999
Al6 -0.00448 0.00000 0.01137
Al7 0.00017 -0.00279 -0.02440
Al8 -0.00098 -0.00727 0.00135
Al9 0.00016 -0.00035 0.00397
Al10 -0.00075 -0.00515 -0.00515
P1 0.00290 0.00593 -0.00028
P2 0.00329 -0.00111 0.00748
P3 0.10443 -0.12650 -0.28859
P4 -0.00081 -0.00039 0.00646

O23 moved by 0.01500 0.00000 0.00001; energy -24427.753334
N1 0.00604 0.01248 0.00175
N2 -0.00179 -0.00063 0.00031
N3 0.00004 -0.00046 0.00065
N4 0.00045 0.00037 -0.00011
N5 0.00167 0.00092 -0.00187
N6 0.00016 -0.00023 -0.00453
O1 0.00686 0.00143 0.00146
O2 -0.00659 0.00103 0.00232
O3 0.02424 0.00118 0.01576
O4 0.00200 0.00032 0.00501
O5 0.00094 0.00088 -0.00085
O6 -0.00066 -0.00189 -0.00029
O7 -0.00464 0.00040 0.00247
O8 0.00142 -0.00559 0.01300
O9 -0.00005 0.00040 0.00059
O10 0.01245 -0.00146 -0.00511
O11 0.00095 0.00210 0.00057
O12 -0.00022 0.00089 -0.00018
O13 -0.00601 0.00541 0.00206
O14 0.00105 0.00391 -0.00366
O15 -0.00256 0.00111 0.00871
O16 -0.00030 0.00078 0.00237
O17 0.00047 0.00002 0.00088
O18 0.00289 -0.00109 0.00441
O19 -0.00023 0.00196 -0.00003
O20 -0.00094 -0.00009 0.00024
O21 0.01750 0.01846 0.00651
O22 -0.00117 0.00440 0.00255
O23 -0.25848 -0.19544 -0.25043
O24 0.00322 -0.00214 0.00148
Al1 0.00014 -0.00350 0.00177
Al2 0.00148 -0.00111 -0.00158
Al3 0.11255 0.07811 0.10682
Al4 -0.00271 0.00134 -0.00105
Al5 0.11264 0.08316 0.11076
Al6 -0.00045 0.00005 -0.00251
Al7 0.00053 -0.00468 -0.00140
Al8 -0.00089 -0.00097 -0.00848
Al9 0.00547 0.00336 0.00353
Al10 0.00002 0.00023 0.00209
P1 0.00257 0.00571 -0.00375
P2 0.00190 -0.00020 0.00239
P3 -0.00985 -0.01578 -0.00275
P4 -0.02210 0.00481 -0.01186

O23 moved by -0.01500 0.00000 -0.00001; energy -24427.753328
N1 -0.00585 -0.01275 -0.00283
N2 -0.00004 0.00016 -0.00021
N3 0.00024 -0.00057 0.00089
N4 0.00038 0.00069 -0.00033
N5 -0.00120 -0.00004 0.00085
N6 -0.00057 0.00082 0.00233
O1 -0.00519 -0.00034 0.00037
O2 0.00593 -0.00252 -0.00054
O3 -0.02426 -0.00192 -0.01662
O4 -0.00269 -0.00055 -0.00329
O5 -0.00019 -0.00037 0.00137
O6 0.00031 0.00211 -0.00149
O7 0.00607 0.00119 -0.00277
O8 -0.00157 0.00006 -0.01216
O9 -0.00088 0.00044 -0.00027
O10 -0.01298 0.00056 0.00462
O11 -0.00095 -0.00099 -0.00023
O12 -0.00032 0.00028 -0.00119
O13 0.00669 -0.00356 -0.00221
O14 -0.00079 -0.00432 0.00103
O15 0.00330 -0.00196 -0.00919
O16 0.00010 0.00014 -0.00242
O17 0.00058 -0.00074 -0.00040
O18 -0.00163 -0.00013 -0.00553
O19 0.00211 -0.00093 0.00051
O20 -0.00088 -0.00083 0.00052
O21 -0.01837 -0.01879 -0.00744
O22 0.00085 -0.00430 -0.00265
O23 0.25901 0.19604 0.25190
O24 -0.00306 0.00254 -0.00231
Al1 -0.00172 0.00330 -0.00018
Al2 0.00028 0.00006 0.00120
Al3 -0.11517 -0.08251 -0.11338
Al4 0.00183 0.00116 0.00038
Al5 -0.10926 -0.07737 -0.10675
Al6 0.00102 -0.00205 0.00180
Al7 -0.00036 0.00201 0.00187
Al8 0.00000 0.00174 0.00867
Al9 -0.00412 -0.00018 -0.00464
Al10 -0.00155 -0.00054 -0.00317
P1 -0.00435 -0.00155 0.00758
P2 -0.00263 -0.00067 -0.00033
P3 0.00967 0.01345 0.00418
P4 0.02221 -0.00629 0.01242

O23 moved by 0.00467 0.01426 0.00000; energy -24427.752556
N1 0.01275 0.01794 0.00264
N2 -0.00196 -0.00060 -0.00051
N3 -0.00015 -0.00032 0.00093
N4 0.00061 0.00017 -0.00027
N5 0.00095 0.00097 0.00002
N6 -0.00153 0.00016 -0.00586
O1 0.00204 0.00360 0.00157
O2 -0.00155 0.01934 0.01730
O3 0.01384 -0.00421 0.00813
O4 0.00013 -0.00090 0.00376
O5 0.00097 0.00453 -0.00181
O6 -0.00133 0.00319 -0.00276
O7 -0.00131 -0.00046 -0.00105
O8 0.00207 -0.01158 0.00825
O9 -0.00202 0.00406 0.00164
O10 0.00112 -0.00379 -0.00053
O11 -0.00125 0.00803 0.00371
O12 -0.00016 0.00364 -0.00194
O13 0.00201 0.02588 0.02197
O14 0.00014 0.00738 -0.00631
O15 0.00110 -0.00495 0.00780
O16 0.00051 -0.00038 0.00442
O17 0.00055 0.00213 0.00063
O18 0.00057 -0.00110 -0.00052
O19 0.00350 0.00549 -0.00101
O20 -0.00264 0.00042 0.00210
O21 0.01778 0.01426 0.00592
O22 0.00028 0.00646 0.00225
O23 -0.26601 -0.29414 -0.31057
O24 0.00059 -0.00380 0.00067
Al1 -0.00189 -0.01486 0.00336
Al2 0.00103 -0.00249 0.00057
Al3 0.11102 0.12128 0.13002
Al4 -0.00004 -0.00235 -0.00334
Al5 0.11228 0.12447 0.13161
Al6 0.00324 -0.00198 -0.00027
Al7 -0.00371 -0.01172 -0.00770
Al8 -0.00211 0.00335 -0.00653
Al9 0.00800 0.00685 -0.00900
Al10 0.00708 -0.01272 -0.00079
P1 -0.00040 0.01072 0.00324
P2 -0.00193 -0.00922 0.00401
P3 -0.00601 -0.01965 0.00067
P4 -0.00817 0.00691 -0.00642

O23 moved by -0.00467 -0.01426 0.00000; energy -24427.752546
N1 -0.01300 -0.01857 -0.00380
N2 0.00015 0.00014 0.00060
N3 0.00043 -0.00070 0.00060
N4 0.00022 0.00089 -0.00017
N5 -0.00046 -0.00009 -0.00108
N6 0.00117 0.00038 0.00379
O1 -0.00038 -0.00255 0.00025
O2 0.00089 -0.02120 -0.01593
O3 -0.01357 0.00366 -0.00877
O4 -0.00085 0.00068 -0.00195
O5 -0.00026 -0.00401 0.00230
O6 0.00094 -0.00299 0.00096
O7 0.00279 0.00208 0.00073
O8 -0.00224 0.00603 -0.00756
O9 0.00111 -0.00327 -0.00134
O10 -0.00172 0.00293 0.00020
O11 0.00121 -0.00686 -0.00333
O12 -0.00038 -0.00243 0.00054
O13 -0.00126 -0.02362 -0.02164
O14 0.00013 -0.00784 0.00372
O15 -0.00042 0.00418 -0.00828
O16 -0.00070 0.00126 -0.00441
O17 0.00051 -0.00284 -0.00014
O18 0.00066 -0.00009 -0.00065
O19 -0.00164 -0.00446 0.00146
O20 0.00084 -0.00130 -0.00135
O21 -0.01866 -0.01481 -0.00687
O22 -0.00054 -0.00640 -0.00237
O23 0.26686 0.29511 0.31187
O24 -0.00043 0.00413 -0.00146
Al1 0.00028 0.01478 -0.00177
Al2 0.00072 0.00138 -0.00095
Al3 -0.11804 -0.12475 -0.13990
Al4 -0.00083 0.00480 0.00267
Al5 -0.10458 -0.11960 -0.12441
Al6 -0.00266 0.00005 -0.00047
Al7 0.00381 0.00903 0.00807
Al8 0.00123 -0.00253 0.00671
Al9 -0.00678 -0.00381 0.00796
Al10 -0.00846 0.01238 -0.00028
P1 -0.00139 -0.00664 0.00067
P2 0.00129 0.00830 -0.00186
P3 0.00579 0.01742 0.00078
P4 0.00825 -0.00827 0.00682

O23 moved by 0.00465 0.00108 0.01422; energy -24427.751156
N1 0.00257 0.00452 -0.00064
N2 -0.00200 -0.00173 -0.00152
N3 -0.00004 -0.00065 0.00094
N4 0.00054 0.00053 -0.00061
N5 -0.00006 0.00198 0.00314
N6 0.00033 0.00138 -0.00274
O1 0.00205 0.00252 0.00011
O2 -0.00104 0.02314 0.00906
O3 0.01959 0.00109 0.00867
O4 -0.00060 0.00145 0.00948
O5 0.00092 0.00174 -0.00545
O6 0.00006 -0.00374 -0.00103
O7 -0.00487 -0.00068 0.00555
O8 0.00964 -0.00842 0.02624
O9 -0.00140 0.00211 0.00347
O10 -0.00488 -0.00112 0.00224
O11 -0.00056 0.00478 0.00418
O12 -0.00028 0.00148 -0.00017
O13 0.00053 0.02499 0.01112
O14 0.00009 0.00574 -0.00767
O15 0.00682 0.00376 0.03209
O16 0.00089 -0.00048 0.00773
O17 0.00001 0.00025 0.00355
O18 0.00551 -0.00147 0.01031
O19 0.00176 0.00188 -0.00167
O20 -0.00244 0.00240 0.00541
O21 0.01321 0.01289 -0.00051
O22 0.00110 0.00321 0.00151
O23 -0.33236 -0.31109 -0.44769
O24 0.00047 -0.00426 0.00233
Al1 -0.00032 -0.01124 0.00484
Al2 0.00337 -0.00263 -0.00735
Al3 0.13801 0.11997 0.18678
Al4 -0.00344 0.00046 -0.00697
Al5 0.15079 0.13841 0.20482
Al6 0.00046 0.00132 -0.00567
Al7 -0.00289 -0.00704 -0.00951
Al8 -0.00679 -0.00083 -0.02328
Al9 0.01284 -0.00777 -0.01604
Al10 0.00554 -0.00736 0.00418
P1 -0.00039 0.01277 -0.00788
P2 -0.00045 0.00188 0.00801
P3 -0.00591 -0.01361 0.00347
P4 -0.00638 0.00743 -0.01285

O23 moved by -0.00465 -0.00108 -0.01422; energy -24427.751139
N1 -0.00229 -0.00453 -0.00023
N2 0.00018 0.00124 0.00159
N3 0.00033 -0.00038 0.00059
N4 0.00029 0.00053 0.00017
N5 0.00053 -0.00108 -0.00415
N6 -0.00072 -0.00077 0.00036
O1 -0.00042 -0.00149 0.00169
O2 0.00035 -0.02502 -0.00732
O3 -0.01946 -0.00177 -0.00927
O4 -0.00019 -0.00167 -0.00764
O5 -0.00017 -0.00122 0.00598
O6 -0.00040 0.00397 -0.00072
O7 0.00624 0.00224 -0.00586
O8 -0.00956 0.00282 -0.02510
O9 0.00048 -0.00131 -0.00315
O10 0.00432 0.00027 -0.00255
O11 0.00056 -0.00364 -0.00385
O12 -0.00025 -0.00031 -0.00118
O13 0.00018 -0.02280 -0.01122
O14 0.00016 -0.00619 0.00509
O15 -0.00624 -0.00470 -0.03316
O16 -0.00112 0.00147 -0.00776
O17 0.00105 -0.00096 -0.00307
O18 -0.00423 0.00019 -0.01145
O19 0.00011 -0.00087 0.00218
O20 0.00066 -0.00333 -0.00466
O21 -0.01428 -0.01345 -0.00061
O22 -0.00138 -0.00314 -0.00167
O23 0.33249 0.31110 0.44832
O24 -0.00032 0.00463 -0.00311
Al1 -0.00124 0.01114 -0.00334
Al2 -0.00160 0.00158 0.00695
Al3 -0.15072 -0.13209 -0.19969
Al4 0.00252 0.00206 0.00632
Al5 -0.13687 -0.12457 -0.19369
Al6 0.00012 -0.00333 0.00491
Al7 0.00301 0.00428 0.01001
Al8 0.00606 0.00155 0.02344
Al9 -0.01180 0.01108 0.01504
Al10 -0.00699 0.00706 -0.00519
P1 -0.00137 -0.00840 0.01171
P2 -0.00029 -0.00276 -0.00600
P3 0.00574 0.01142 -0.00201
P4 0.00654 -0.00887 0.01325

O24 moved by 0.01500 0.00000 0.00001; energy -24427.754102
N1 0.00078 -0.00019 -0.00038
N2 -0.00091 -0.00024 -0.00006
N3 0.00243 -0.00067 0.00261
N4 0.00006 0.00086 -0.00063
N5 0.00024 0.00040 -0.00050
N6 -0.00057 0.00027 -0.00120
O1 -0.00067 0.00012 0.00126
O2 0.00406 0.00057 0.00040
O3 -0.00983 -0.02630 0.01212
O4 -0.01790 -0.00781 0.00053
O5 0.00077 0.00202 0.00257
O6 0.01811 0.01983 0.00430
O7 0.00141 0.00081 -0.00060
O8 0.00030 -0.00463 -0.00070
O9 -0.00549 -0.00385 0.00222
O10 0.02721 0.05477 -0.00237
O11 -0.00129 0.00123 0.00028
O12 -0.00048 0.00515 -0.00177
O13 0.00015 0.00056 -0.00217
O14 -0.00050 -0.00112 -0.00239
O15 0.00703 -0.00348 0.00032
O16 0.00981 0.00509 -0.02747
O17 -0.00019 0.00407 -0.00085
O18 0.00123 -0.00074 0.00001
O19 0.00691 0.00137 0.00035
O20 -0.00123 0.00346 0.00448
O21 -0.00035 -0.00209 -0.00428
O22 0.00169 -0.00056 -0.00212
O23 0.00329 -0.00036 0.00009
O24 -0.15632 -0.12522 0.05336
Al1 -0.00163 0.00161 0.00151
Al2 0.00326 -0.00255 -0.00039
Al3 -0.00926 0.00374 -0.00089
Al4 0.00042 -0.00093 -0.00189
Al5 -0.00191 0.00178 0.00227
Al6 0.05448 0.03993 -0.03119
Al7 -0.00010 -0.00668 0.00550
Al8 -0.00316 0.01159 0.00418
Al9 -0.01589 -0.00451 -0.00982
Al10 0.00050 -0.00001 -0.00231
P1 -0.00155 0.00282 0.00157
P2 -0.00832 -0.01092 -0.00320
P3 0.00215 0.00250 0.00374
P4 0.09127 0.03829 -0.00652

O24 moved by -0.01500 0.00000 -0.00001; energy -24427.754107
N1 -0.00060 0.00009 -0.00062
N2 -0.00090 -0.00023 0.00014
N3 -0.00221 -0.00036 -0.00113
N4 0.00074 0.00022 0.00018
N5 0.00024 0.00048 -0.00052
N6 0.00019 0.00034 -0.00111
O1 0.00228 0.00092 0.00055
O2 -0.00479 -0.00222 0.00130
O3 0.00975 0.02576 -0.01267
O4 0.01708 0.00791 0.00137
O5 -0.00003 -0.00146 -0.00202
O6 -0.01805 -0.01914 -0.00600
O7 -0.00001 0.00082 0.00035
O8 -0.00042 -0.00092 0.00149
O9 0.00454 0.00463 -0.00190
O10 -0.02818 -0.05672 0.00226
O11 0.00128 -0.00007 0.00006
O12 -0.00004 -0.00384 0.00036
O13 0.00059 0.00145 0.00213
O14 0.00074 0.00066 -0.00019
O15 -0.00638 0.00256 -0.00089
O16 -0.00994 -0.00413 0.02693
O17 0.00125 -0.00474 0.00130
O18 0.00001 -0.00047 -0.00114
O19 -0.00499 -0.00029 0.00015
O20 -0.00056 -0.00435 -0.00373
O21 -0.00073 0.00148 0.00324
O22 -0.00197 0.00063 0.00196
O23 -0.00299 0.00063 0.00123
O24 0.15512 0.11848 -0.05193
Al1 0.00003 -0.00178 0.00005
Al2 -0.00158 0.00131 0.00000
Al3 0.00888 -0.00353 0.00038
Al4 -0.00130 0.00339 0.00121
Al5 0.00343 -0.00032 -0.00430
Al6 -0.05299 -0.03889 0.02864
Al7 0.00022 0.00393 -0.00503
Al8 0.00245 -0.01063 -0.00396
Al9 0.01708 0.00770 0.00878
Al10 -0.00194 -0.00033 0.00122
P1 -0.00018 0.00133 0.00226
P2 0.00757 0.00984 0.00522
P3 -0.00229 -0.00468 -0.00227
P4 -0.09038 -0.03548 0.00663

O24 moved by 0.00467 0.01426 0.00000; energy -24427.749089
N1 -0.00152 0.00055 -0.00167
N2 -0.00096 -0.00008 -0.00029
N3 0.00082 -0.00008 0.00237
N4 0.00072 0.00018 -0.00078
N5 0.00017 0.00041 -0.00019
N6 0.00083 0.00055 -0.00154
O1 0.00074 -0.00109 0.00237
O2 0.00125 0.01069 0.00245
O3 -0.03368 0.03434 -0.01910
O4 -0.01473 0.04114 0.02673
O5 0.00085 0.00517 0.00359
O6 0.03014 0.02628 0.00698
O7 -0.00128 0.00546 0.00429
O8 -0.00137 -0.00613 0.00173
O9 -0.01116 0.04780 -0.01454
O10 0.04647 0.05679 0.00080
O11 -0.00038 0.00226 -0.00309
O12 -0.00019 0.01579 -0.00545
O13 -0.00002 -0.00139 -0.00249
O14 -0.00190 0.00178 0.00621
O15 -0.00008 -0.00405 0.00374
O16 0.01463 -0.00988 -0.02431
O17 0.00417 0.00812 -0.00462
O18 -0.00247 0.00347 -0.00320
O19 0.00311 0.00597 0.00189
O20 0.00359 0.01148 0.00534
O21 -0.00284 -0.00594 -0.00069
O22 -0.00001 0.00013 -0.00076
O23 -0.00108 -0.00322 -0.00299
O24 -0.16603 -0.80484 0.12868
Al1 0.00743 -0.01777 -0.00871
Al2 -0.00580 -0.02393 -0.00329
Al3 0.01733 0.00045 0.00079
Al4 -0.00183 -0.01264 0.01061
Al5 0.00132 0.00781 0.00233
Al6 0.05460 0.07392 -0.04096
Al7 -0.00022 -0.00631 0.00806
Al8 0.01103 0.02300 -0.00987
Al9 -0.02036 -0.01033 -0.01397
Al10 -0.00132 0.00008 -0.00206
P1 0.00334 0.00191 0.00143
P2 -0.00664 -0.02746 -0.00379
P3 0.00311 0.00661 -0.00631
P4 0.07023 0.54298 -0.04575

O24 moved by -0.00467 -0.01426 0.00000; energy -24427.748830
N1 0.00172 -0.00065 0.00068
N2 -0.00085 -0.00039 0.00038
N3 -0.00049 -0.00095 -0.00082
N4 0.00010 0.00090 0.00035
N5 0.00030 0.00047 -0.00084
N6 -0.00122 0.00005 -0.00077
O1 0.00087 0.00211 -0.00055
O2 -0.00203 -0.01235 -0.00074
O3 0.03448 -0.03520 0.01884
O4 0.01444 -0.04208 -0.02552
O5 -0.00011 -0.00466 -0.00303
O6 -0.03004 -0.02590 -0.00874
O7 0.00272 -0.00389 -0.00463
O8 0.00126 0.00067 -0.00096
O9 0.00997 -0.04612 0.01453
O10 -0.04838 -0.05935 -0.00087
O11 0.00037 -0.00116 0.00342
O12 -0.00033 -0.01458 0.00409
O13 0.00079 0.00340 0.00251
O14 0.00212 -0.00225 -0.00869
O15 0.00065 0.00329 -0.00435
O16 -0.01510 0.01054 0.02469
O17 -0.00309 -0.00891 0.00505
O18 0.00371 -0.00468 0.00204
O19 -0.00116 -0.00495 -0.00138
O20 -0.00539 -0.01242 -0.00466
O21 0.00179 0.00534 -0.00044
O22 -0.00029 -0.00011 0.00066
O23 0.00141 0.00356 0.00434
O24 0.16268 0.85977 -0.12937
Al1 -0.00895 0.01769 0.01019
Al2 0.00755 0.02292 0.00294
Al3 -0.01784 -0.00037 -0.00125
Al4 0.00093 0.01517 -0.01121
Al5 0.00016 -0.00645 -0.00436
Al6 -0.04739 -0.06759 0.03419
Al7 0.00030 0.00375 -0.00768
Al8 -0.01182 -0.02254 0.00998
Al9 0.02177 0.01351 0.01309
Al10 -0.00013 -0.00037 0.00096
P1 -0.00511 0.00221 0.00244
P2 0.00588 0.02653 0.00580
P3 -0.00322 -0.00868 0.00774
P4 -0.07303 -0.60528 0.05194

O24 moved by 0.00465 0.00108 0.01422; energy -24427.754405
N1 0.00135 -0.00060 0.00038
N2 -0.00083 -0.00013 -0.00010
N3 0.00298 -0.00048 0.00231
N4 -0.00018 0.00080 -0.00030
N5 0.00001 0.00044 -0.00065
N6 -0.00110 0.00021 -0.00131
O1 0.00154 0.00165 0.00340
O2 0.00216 -0.00162 -0.00141
O3 0.01931 -0.05029 0.00563
O4 -0.00881 0.03817 0.00314
O5 0.00074 0.00066 0.00120
O6 0.01014 0.01065 -0.00257
O7 -0.00025 0.00243 0.00320
O8 -0.00077 -0.00162 0.00366
O9 -0.00001 -0.00894 -0.00452
O10 -0.00381 0.00354 -0.01460
O11 0.00020 0.00006 0.00250
O12 -0.00086 0.00402 -0.00491
O13 0.00072 0.00145 0.00346
O14 -0.00097 0.00212 0.00084
O15 0.00061 0.00021 -0.00552
O16 -0.02070 -0.00371 0.02071
O17 -0.00006 -0.00282 -0.00028
O18 0.00041 -0.00063 -0.00001
O19 0.00287 0.00126 -0.00042
O20 0.00036 -0.00056 -0.00022
O21 -0.00331 0.00090 0.00437
O22 -0.00225 0.00066 0.00459
O23 0.00276 0.00022 0.00231
O24 -0.00750 0.01237 -0.12018
Al1 -0.00161 -0.00109 0.00633
Al2 -0.00195 -0.00739 0.00073
Al3 -0.01526 0.00224 0.00241
Al4 -0.00046 0.00242 -0.00198
Al5 0.00242 0.00109 -0.00583
Al6 -0.00900 -0.01715 0.03437
Al7 0.00027 0.00423 -0.00737
Al8 0.00902 -0.00447 -0.00019
Al9 -0.00168 0.00017 0.00146
Al10 -0.00265 -0.00098 -0.00457
P1 0.00045 0.00141 0.00020
P2 -0.00242 -0.00549 0.00011
P3 0.00159 -0.00584 -0.00801
P4 0.02655 0.02041 0.07761

O24 moved by -0.00465 -0.00108 -0.01422; energy -24427.754419
N1 -0.00115 0.00051 -0.00137
N2 -0.00098 -0.00034 0.00018
N3 -0.00280 -0.00056 -0.00084
N4 0.00100 0.00028 -0.00014
N5 0.00046 0.00045 -0.00038
N6 0.00072 0.00040 -0.00099
O1 0.00008 -0.00059 -0.00158
O2 -0.00284 -0.00001 0.00309
O3 -0.01882 0.04900 -0.00620
O4 0.00833 -0.03894 -0.00141
O5 0.00001 -0.00013 -0.00070
O6 -0.01043 -0.01038 0.00073
O7 0.00166 -0.00083 -0.00349
O8 0.00065 -0.00392 -0.00287
O9 -0.00091 0.00981 0.00486
O10 0.00337 -0.00427 0.01431
O11 -0.00020 0.00110 -0.00216
O12 0.00032 -0.00280 0.00353
O13 0.00002 0.00056 -0.00348
O14 0.00121 -0.00253 -0.00342
O15 0.00003 -0.00106 0.00496
O16 0.02095 0.00465 -0.02102
O17 0.00111 0.00212 0.00077
O18 0.00085 -0.00058 -0.00111
O19 -0.00101 -0.00022 0.00090
O20 -0.00215 -0.00032 0.00100
O21 0.00217 -0.00149 -0.00537
O22 0.00196 -0.00058 -0.00473
O23 -0.00244 0.00006 -0.00100
O24 0.00667 -0.01593 0.11930
Al1 0.00004 0.00091 -0.00477
Al2 0.00371 0.00625 -0.00114
Al3 0.01475 -0.00208 -0.00288
Al4 -0.00045 0.00005 0.00129
Al5 -0.00088 0.00037 0.00382
Al6 0.00951 0.01513 -0.03446
Al7 -0.00014 -0.00697 0.00782
Al8 -0.00980 0.00529 0.00031
Al9 0.00281 0.00299 -0.00256
Al10 0.00118 0.00061 0.00351
P1 -0.00221 0.00274 0.00364
P2 0.00172 0.00455 0.00197
P3 -0.00172 0.00360 0.00944
P4 -0.02633 -0.01692 -0.07738

Al1 moved by 0.01500 0.00000 0.00001; energy -24427.752164
N1 -0.00020 -0.00265 -0.00013
N2 -0.00085 -0.00010 0.00011
N3 0.00042 -0.00107 0.00205
N4 0.00020 0.00155 -0.00113
N5 0.00021 0.00025 -0.00046
N6 -0.00032 0.00163 -0.00544
O1 -0.00616 0.00238 -0.00283
O2 0.03734 0.01528 -0.00508
O3 -0.00148 0.00342 -0.00193
O4 -0.00084 0.00359 0.00076
O5 -0.02353 0.00129 0.01786
O6 -0.03119 -0.00944 -0.00898
O7 0.00168 0.00137 -0.00168
O8 0.00076 -0.00277 -0.00009
O9 0.06937 -0.03569 -0.07377
O10 -0.00025 0.00016 -0.00052
O11 -0.00181 0.00105 0.00768
O12 -0.02497 0.01466 -0.01399
O13 0.00122 -0.00004 0.00422
O14 0.05156 -0.02989 0.07228
O15 0.00076 -0.00382 0.00123
O16 -0.00165 0.00222 0.00011
O17 -0.00686 -0.00147 0.00079
O18 0.00500 -0.00239 -0.00055
O19 0.18032 0.06288 -0.01381
O20 -0.00560 -0.00453 0.00236
O21 0.00655 0.00982 -0.00281
O22 0.00604 0.00084 -0.01148
O23 0.00109 -0.00128 0.00098
O24 -0.00073 0.00905 -0.00167
Al1 -0.41019 -0.00480 0.04157
Al2 0.01149 -0.00282 0.00977
Al3 -0.00457 -0.00433 0.00228
Al4 0.00084 0.01064 -0.02232
Al5 -0.00389 0.00255 -0.00358
Al6 0.03018 -0.01968 -0.00799
Al7 -0.00227 -0.00174 -0.00298
Al8 -0.00078 -0.00131 0.00100
Al9 0.00087 0.01528 -0.00288
Al10 0.00771 0.00383 -0.00975
P1 -0.00296 0.00148 0.00380
P2 0.11715 -0.00306 -0.00110
P3 -0.00158 -0.02263 0.02669
P4 0.00193 -0.00972 0.00140

Al1 moved by -0.01500 0.00000 -0.00001; energy -24427.752080
N1 0.00041 0.00254 -0.00091
N2 -0.00096 -0.00037 -0.00003
N3 -0.00012 0.00003 -0.00052
N4 0.00063 -0.00046 0.00073
N5 0.00026 0.00064 -0.00057
N6 -0.00005 -0.00105 0.00318
O1 0.00791 -0.00136 0.00468
O2 -0.03853 -0.01851 0.00684
O3 0.00175 -0.00407 0.00131
O4 0.00011 -0.00386 0.00105
O5 0.02423 -0.00065 -0.01744
O6 0.03062 0.00970 0.00716
O7 -0.00028 0.00021 0.00142
O8 -0.00089 -0.00276 0.00088
O9 -0.06965 0.03497 0.07033
O10 -0.00022 -0.00104 0.00015
O11 0.00183 0.00010 -0.00741
O12 0.02454 -0.01350 0.01273
O13 -0.00049 0.00208 -0.00427
O14 -0.05205 0.02856 -0.07299
O15 -0.00016 0.00307 -0.00189
O16 0.00146 -0.00129 -0.00013
O17 0.00800 0.00081 -0.00026
O18 -0.00378 0.00118 -0.00060
O19 -0.19834 -0.06939 0.01637
O20 0.00388 0.00360 -0.00159
O21 -0.00768 -0.01048 0.00179
O22 -0.00639 -0.00078 0.01144
O23 -0.00077 0.00162 0.00038
O24 0.00093 -0.00872 0.00089
Al1 0.43014 0.01695 -0.04021
Al2 -0.00977 0.00182 -0.01038
Al3 0.00415 0.00443 -0.00279
Al4 -0.00186 -0.00823 0.02172
Al5 0.00544 -0.00113 0.00155
Al6 -0.02969 0.01748 0.00695
Al7 0.00240 -0.00099 0.00342
Al8 -0.00001 0.00209 -0.00082
Al9 0.00015 -0.01207 0.00188
Al10 -0.00921 -0.00425 0.00883
P1 0.00123 0.00268 0.00003
P2 -0.11863 0.00150 0.00340
P3 0.00138 0.02053 -0.02534
P4 -0.00190 0.00839 -0.00097

Al1 moved by 0.00467 0.01426 0.00000; energy -24427.752164
N1 0.00128 -0.00303 -0.00244
N2 -0.00131 -0.00045 0.00008
N3 0.00011 -0.00026 0.00225
N4 0.00102 0.00090 -0.00035
N5 0.00044 0.00066 -0.00057
N6 -0.00162 0.00279 -0.00005
O1 0.00382 -0.00304 0.00439
O2 0.03157 0.20356 -0.00317
O3 0.00861 -0.00747 0.00222
O4 0.00041 -0.00360 0.00098
O5 -0.01221 0.00429 0.01081
O6 -0.01010 -0.00326 -0.00426
O7 0.00193 0.00172 -0.00216
O8 0.00016 -0.00595 0.00171
O9 -0.01386 0.04557 0.02871
O10 -0.01180 -0.01015 0.00114
O11 0.00065 0.00326 0.00053
O12 -0.01435 0.01740 -0.01183
O13 -0.00051 -0.00228 0.00178
O14 -0.01455 0.03420 -0.04059
O15 0.00620 -0.01948 0.01393
O16 0.00134 -0.00349 0.00022
O17 0.00242 0.00332 -0.00381
O18 0.00192 0.00214 0.00353
O19 0.11847 0.06327 -0.01055
O20 -0.00978 0.00491 0.00899
O21 -0.00235 -0.00603 0.00386
O22 -0.00444 0.00143 0.00582
O23 -0.00277 -0.01407 -0.00837
O24 0.00137 -0.01527 -0.00090
Al1 -0.13859 -0.39410 0.04886
Al2 0.00603 -0.00858 0.00466
Al3 -0.02211 0.04135 0.01234
Al4 0.00215 -0.01469 -0.00532
Al5 0.00766 0.01258 -0.00081
Al6 -0.00614 0.00329 0.01123
Al7 0.00229 -0.00304 -0.00096
Al8 -0.00704 0.00711 -0.00628
Al9 0.02678 0.03885 -0.02942
Al10 -0.00276 0.00004 -0.00659
P1 -0.00395 0.00397 0.00218
P2 0.05441 -0.01472 0.00273
P3 -0.00342 0.01596 -0.02848
P4 0.00264 0.02037 -0.00608

Al1 moved by -0.00467 -0.01426 0.00000; energy -24427.752274
N1 -0.00101 0.00291 0.00133
N2 -0.00050 -0.00003 0.00000
N3 0.00018 -0.00081 -0.00072
N4 -0.00020 0.00020 -0.00008
N5 0.00003 0.00023 -0.00045
N6 0.00122 -0.00221 -0.00223
O1 -0.00211 0.00398 -0.00248
O2 -0.03055 -0.18440 0.00410
O3 -0.00833 0.00687 -0.00287
O4 -0.00115 0.00343 0.00087
O5 0.01292 -0.00373 -0.01026
O6 0.00971 0.00341 0.00244
O7 -0.00050 -0.00011 0.00186
O8 -0.00028 0.00044 -0.00093
O9 0.01244 -0.04365 -0.02733
O10 0.01125 0.00929 -0.00150
O11 -0.00065 -0.00212 -0.00023
O12 0.01380 -0.01615 0.01046
O13 0.00127 0.00427 -0.00181
O14 0.01469 -0.03358 0.03737
O15 -0.00559 0.01863 -0.01459
O16 -0.00155 0.00437 -0.00021
O17 -0.00127 -0.00399 0.00424
O18 -0.00067 -0.00331 -0.00468
O19 -0.12382 -0.06290 0.01172
O20 0.00794 -0.00573 -0.00816
O21 0.00118 0.00530 -0.00497
O22 0.00408 -0.00141 -0.00582
O23 0.00311 0.01436 0.00968
O24 -0.00133 0.01571 0.00018
Al1 0.14344 0.37053 -0.04767
Al2 -0.00424 0.00741 -0.00507
Al3 0.02153 -0.04086 -0.01279
Al4 -0.00313 0.01699 0.00478
Al5 -0.00614 -0.01113 -0.00114
Al6 0.00674 -0.00497 -0.01197
Al7 -0.00215 0.00036 0.00139
Al8 0.00622 -0.00632 0.00639
Al9 -0.02551 -0.03520 0.02822
Al10 0.00125 -0.00036 0.00551
P1 0.00219 0.00016 0.00168
P2 -0.05538 0.01376 -0.00059
P3 0.00343 -0.01768 0.02986
P4 -0.00254 -0.02196 0.00648

Al1 moved by 0.00465 0.00108 0.01422; energy -24427.752025
N1 -0.00141 0.00368 -0.00166
N2 -0.00051 0.00003 -0.00002
N3 0.00112 -0.00101 0.00175
N4 0.00006 0.00189 0.00007
N5 0.00017 0.00000 -0.00046
N6 -0.00173 -0.00161 0.00364
O1 -0.01649 0.00762 -0.01471
O2 0.00703 0.01913 0.02919
O3 0.00269 -0.00203 0.00393
O4 0.00006 0.00064 0.00143
O5 -0.01272 0.00147 0.01300
O6 -0.00063 -0.00140 0.00366
O7 0.00041 0.00183 -0.00537
O8 0.00018 0.00063 -0.00550
O9 -0.04690 0.04141 0.13369
O10 -0.00062 -0.00093 0.00245
O11 0.00031 -0.00341 -0.01094
O12 -0.00509 0.00164 0.00168
O13 0.00334 0.00000 -0.00248
O14 0.09105 -0.07156 0.19285
O15 0.00081 -0.00356 0.00390
O16 0.00304 -0.00293 -0.00508
O17 0.01019 -0.00092 -0.01185
O18 -0.00638 0.00669 -0.01797
O19 0.04904 0.01805 0.01738
O20 0.00235 0.00632 -0.00151
O21 0.01135 0.02206 -0.00893
O22 0.01059 0.00150 -0.02527
O23 0.00114 0.00092 0.00372
O24 0.00064 -0.00812 0.00525
Al1 -0.10002 0.01038 -0.42795
Al2 -0.00109 -0.00499 0.00450
Al3 -0.00148 0.00437 -0.00857
Al4 -0.01387 -0.00904 0.03824
Al5 -0.00845 -0.00508 0.00281
Al6 -0.02015 0.01814 -0.00233
Al7 -0.01090 0.00216 0.01571
Al8 -0.00081 -0.00037 0.00325
Al9 0.00069 -0.00524 -0.00725
Al10 0.01219 0.00663 0.00373
P1 0.00500 -0.00107 0.01465
P2 0.03201 -0.00230 -0.01403
P3 0.00406 -0.05389 0.07744
P4 -0.00024 0.00227 -0.00604

Al1 moved by -0.00465 -0.00108 -0.01422; energy -24427.752081
N1 0.00161 -0.00374 0.00062
N2 -0.00130 -0.00050 0.00011
N3 -0.00085 -0.00003 -0.00023
N4 0.00080 -0.00080 -0.00048
N5 0.00031 0.00089 -0.00057
N6 0.00132 0.00215 -0.00588
O1 0.01819 -0.00665 0.01663
O2 -0.00793 -0.02245 -0.02760
O3 -0.00242 0.00142 -0.00454
O4 -0.00076 -0.00089 0.00032
O5 0.01330 -0.00091 -0.01233
O6 0.00016 0.00158 -0.00549
O7 0.00110 -0.00026 0.00501
O8 -0.00027 -0.00623 0.00626
O9 0.05156 -0.04388 -0.13974
O10 0.00016 0.00009 -0.00283
O11 -0.00036 0.00459 0.01128
O12 0.00450 -0.00035 -0.00316
O13 -0.00257 0.00202 0.00249
O14 -0.08333 0.06232 -0.17906
O15 -0.00020 0.00278 -0.00461
O16 -0.00322 0.00383 0.00501
O17 -0.00901 0.00024 0.01223
O18 0.00766 -0.00803 0.01703
O19 -0.04632 -0.01688 -0.01610
O20 -0.00416 -0.00724 0.00217
O21 -0.01239 -0.02255 0.00785
O22 -0.01088 -0.00138 0.02509
O23 -0.00079 -0.00061 -0.00231
O24 -0.00047 0.00846 -0.00605
Al1 0.08397 0.00367 0.41816
Al2 0.00275 0.00392 -0.00478
Al3 0.00095 -0.00435 0.00797
Al4 0.01339 0.01149 -0.03907
Al5 0.00991 0.00653 -0.00489
Al6 0.02067 -0.02002 0.00169
Al7 0.01096 -0.00489 -0.01519
Al8 -0.00003 0.00119 -0.00298
Al9 0.00050 0.00830 0.00643
Al10 -0.01362 -0.00699 -0.00485
P1 -0.00691 0.00529 -0.01086
P2 -0.03243 0.00128 0.01619
P3 -0.00381 0.05122 -0.07539
P4 0.00026 -0.00365 0.00650

Al2 moved by 0.01500 0.00000 0.00001; energy -24427.752211
N1 -0.00057 0.00055 0.00124
N2 0.00109 0.00102 0.00104
N3 0.00019 0.00086 0.00078
N4 0.00026 0.00062 -0.00022
N5 -0.00158 -0.00155 -0.00092
N6 -0.00079 -0.00033 -0.00239
O1 0.00032 0.00082 0.00008
O2 -0.01098 -0.00002 0.00876
O3 0.00036 -0.00237 -0.00429
O4 0.01719 -0.01961 -0.01364
O5 0.00063 0.00417 -0.00729
O6 0.00487 0.00602 0.00345
O7 0.08517 0.01153 -0.10007
O8 -0.00619 -0.01581 0.00233
O9 -0.01022 -0.00817 0.00656
O10 0.01378 0.00829 0.00548
O11 -0.00694 -0.00342 -0.00741
O12 0.03102 -0.00618 0.04161
O13 0.00148 -0.00138 -0.00166
O14 -0.00037 -0.00086 0.00034
O15 -0.01006 0.00194 0.00083
O16 -0.00080 -0.01391 -0.00024
O17 0.04174 0.01943 0.00597
O18 -0.03163 0.00091 -0.01015
O19 -0.00275 0.00154 -0.00170
O20 0.13385 -0.04783 0.00597
O21 -0.00171 -0.00127 0.00022
O22 0.00244 0.00039 -0.00174
O23 0.00076 0.00011 0.00308
O24 0.00248 -0.00762 -0.00357
Al1 0.00983 0.00184 -0.00480
Al2 -0.40663 0.01574 0.06273
Al3 0.00494 -0.00119 -0.00198
Al4 0.07016 0.03626 0.02183
Al5 -0.00041 0.00516 -0.00576
Al6 0.00163 0.01725 -0.01265
Al7 -0.00194 0.01004 0.01317
Al8 0.01335 0.01793 0.00266
Al9 0.03049 -0.02585 -0.03150
Al10 -0.00020 -0.00019 0.00490
P1 0.04721 0.01141 -0.02014
P2 0.00120 -0.02086 0.01719
P3 0.00149 -0.00105 0.00034
P4 -0.02414 0.00562 0.02153

Al2 moved by -0.01500 0.00000 -0.00001; energy -24427.752111
N1 0.00078 -0.00064 -0.00225
N2 -0.00293 -0.00152 -0.00094
N3 0.00009 -0.00188 0.00076
N4 0.00058 0.00045 -0.00022
N5 0.00209 0.00245 -0.00010
N6 0.00041 0.00093 0.00012
O1 0.00129 0.00023 0.00174
O2 0.01031 -0.00168 -0.00714
O3 -0.00007 0.00177 0.00369
O4 -0.01752 0.01952 0.01541
O5 0.00010 -0.00373 0.00795
O6 -0.00526 -0.00590 -0.00523
O7 -0.08119 -0.00928 0.09317
O8 0.00612 0.01029 -0.00151
O9 0.00929 0.00912 -0.00628
O10 -0.01440 -0.00921 -0.00592
O11 0.00687 0.00463 0.00779
O12 -0.03241 0.00752 -0.04348
O13 -0.00073 0.00340 0.00165
O14 0.00062 0.00041 -0.00297
O15 0.01072 -0.00282 -0.00140
O16 0.00062 0.01479 0.00020
O17 -0.04093 -0.02109 -0.00577
O18 0.03286 -0.00219 0.00936
O19 0.00479 -0.00054 0.00216
O20 -0.15077 0.05318 -0.00551
O21 0.00063 0.00069 -0.00128
O22 -0.00271 -0.00033 0.00158
O23 -0.00043 0.00018 -0.00177
O24 -0.00236 0.00802 0.00279
Al1 -0.01145 -0.00200 0.00649
Al2 0.42323 -0.02279 -0.05475
Al3 -0.00557 0.00140 0.00155
Al4 -0.07211 -0.03446 -0.02292
Al5 0.00193 -0.00373 0.00374
Al6 -0.00090 -0.01928 0.01191
Al7 0.00207 -0.01273 -0.01269
Al8 -0.01424 -0.01697 -0.00248
Al9 -0.02956 0.02933 0.03061
Al10 -0.00125 -0.00013 -0.00604
P1 -0.04912 -0.00721 0.02325
P2 -0.00216 0.02015 -0.01524
P3 -0.00164 -0.00115 0.00114
P4 0.02432 -0.00719 -0.02123

Al2 moved by 0.00467 0.01426 0.00000; energy -24427.753661
N1 -0.00003 0.00081 -0.00087
N2 -0.00107 0.00078 -0.00103
N3 0.00002 -0.00134 0.00097
N4 0.00110 0.00112 -0.00055
N5 -0.00052 -0.00019 -0.00030
N6 -0.00048 -0.00085 -0.00228
O1 0.00025 -0.00287 -0.00018
O2 -0.00072 0.00655 -0.00005
O3 -0.00641 0.00040 -0.01578
O4 -0.01184 -0.03827 -0.02595
O5 -0.00028 0.00068 0.00314
O6 0.00187 -0.00403 0.00879
O7 0.03805 0.02057 -0.04853
O8 -0.00298 -0.00596 0.00584
O9 -0.01703 0.00146 0.01177
O10 0.01176 -0.00117 -0.00750
O11 -0.01676 -0.00323 -0.01509
O12 0.00250 0.02019 -0.01350
O13 0.00124 -0.00598 -0.00186
O14 0.00054 -0.00108 -0.00093
O15 -0.00897 -0.00185 -0.00114
O16 -0.00335 -0.03228 0.00420
O17 0.02649 0.09165 0.01567
O18 -0.00819 0.00616 -0.00230
O19 0.00468 0.00019 0.00218
O20 -0.00621 0.04205 0.00552
O21 -0.00192 -0.00622 -0.00213
O22 0.00562 -0.00468 -0.00832
O23 -0.00021 -0.00161 -0.00039
O24 -0.00100 -0.02512 -0.00591
Al1 0.00027 -0.00670 -0.00416
Al2 -0.10762 -0.18831 0.06460
Al3 0.00718 -0.00356 0.00512
Al4 0.05891 -0.02217 0.00725
Al5 0.00059 0.00958 -0.00319
Al6 0.02200 0.04500 -0.02568
Al7 0.00400 0.03162 0.02839
Al8 0.03030 0.02742 -0.01517
Al9 -0.00953 -0.00637 -0.00094
Al10 0.00080 0.00560 0.00270
P1 0.01573 0.00060 -0.00776
P2 -0.00998 0.00706 -0.02478
P3 -0.00088 0.00686 0.00614
P4 -0.01789 0.03746 0.06395

Al2 moved by -0.00467 -0.01426 0.00000; energy -24427.753600
N1 0.00023 -0.00089 -0.00011
N2 -0.00073 -0.00125 0.00110
N3 0.00028 0.00030 0.00057
N4 -0.00030 -0.00005 0.00011
N5 0.00100 0.00106 -0.00071
N6 0.00011 0.00144 0.00001
O1 0.00135 0.00391 0.00200
O2 -0.00001 -0.00818 0.00177
O3 0.00661 -0.00099 0.01495
O4 0.01172 0.03947 0.02777
O5 0.00099 -0.00028 -0.00249
O6 -0.00234 0.00408 -0.01070
O7 -0.03723 -0.01998 0.04855
O8 0.00284 0.00060 -0.00498
O9 0.01627 -0.00073 -0.01151
O10 -0.01206 0.00038 0.00704
O11 0.01683 0.00440 0.01550
O12 -0.00339 -0.01851 0.01048
O13 -0.00049 0.00799 0.00187
O14 -0.00028 0.00059 -0.00164
O15 0.00948 0.00105 0.00056
O16 0.00317 0.03306 -0.00416
O17 -0.03114 -0.10523 -0.01858
O18 0.00950 -0.00739 0.00120
O19 -0.00267 0.00071 -0.00165
O20 0.00595 -0.04386 -0.00478
O21 0.00084 0.00564 0.00107
O22 -0.00595 0.00475 0.00825
O23 0.00053 0.00192 0.00169
O24 0.00116 0.02539 0.00507
Al1 -0.00194 0.00665 0.00574
Al2 0.11434 0.19993 -0.06055
Al3 -0.00767 0.00364 -0.00554
Al4 -0.06035 0.02508 -0.00805
Al5 0.00093 -0.00819 0.00117
Al6 -0.02160 -0.04726 0.02502
Al7 -0.00406 -0.03457 -0.02811
Al8 -0.03066 -0.02646 0.01517
Al9 0.01081 0.00923 -0.00023
Al10 -0.00225 -0.00589 -0.00383
P1 -0.01765 0.00326 0.01161
P2 0.00937 -0.00739 0.02678
P3 0.00075 -0.00904 -0.00472
P4 0.01774 -0.03844 -0.06272

Al2 moved by 0.00465 0.00108 0.01422; energy -24427.751916
N1 0.00035 0.00185 -0.00059
N2 0.00091 -0.00064 0.00106
N3 0.00028 -0.00017 0.00062
N4 0.00027 0.00044 0.00005
N5 -0.00035 -0.00052 0.00030
N6 0.00144 -0.00053 0.00204
O1 0.00238 0.00176 -0.00280
O2 -0.00413 -0.00257 0.00334
O3 -0.00508 -0.00511 -0.00612
O4 -0.00657 -0.01966 0.01430
O5 0.00275 0.00959 -0.02649
O6 0.00913 0.02237 0.00268
O7 -0.05897 -0.01313 0.11386
O8 0.00451 0.01195 0.00084
O9 -0.00652 -0.00249 0.01280
O10 0.00828 -0.00361 0.00128
O11 -0.00396 -0.00539 -0.00650
O12 0.05092 -0.02853 0.19776
O13 -0.00109 0.00206 -0.00462
O14 -0.00072 0.00193 -0.00808
O15 -0.00515 0.00069 0.00470
O16 -0.00202 -0.01152 0.00588
O17 0.01758 0.02576 0.04490
O18 0.01178 -0.00247 0.00912
O19 -0.02104 0.01235 -0.00941
O20 0.04553 -0.00846 0.03823
O21 0.00008 0.00046 -0.00465
O22 0.00324 -0.00461 -0.00607
O23 -0.00102 0.00118 -0.00552
O24 0.00050 -0.00700 -0.00046
Al1 0.01193 0.00171 0.00013
Al2 -0.07510 0.03732 -0.45367
Al3 0.00807 0.00152 0.00719
Al4 0.03532 0.01740 -0.00839
Al5 0.00141 -0.00397 0.00761
Al6 -0.00292 0.00672 -0.02591
Al7 0.00418 0.01717 0.01007
Al8 0.01118 0.00169 -0.01905
Al9 -0.00769 -0.00304 -0.01832
Al10 -0.00122 -0.00296 0.01509
P1 -0.03597 -0.00711 0.01484
P2 0.01507 -0.06790 0.06659
P3 -0.00385 -0.00201 0.01268
P4 -0.00371 0.02743 0.01871

Al2 moved by -0.00465 -0.00108 -0.01422; energy -24427.752003
N1 -0.00014 -0.00194 -0.00046
N2 -0.00276 0.00016 -0.00100
N3 0.00001 -0.00086 0.00091
N4 0.00056 0.00062 -0.00048
N5 0.00087 0.00143 -0.00132
N6 -0.00183 0.00113 -0.00431
O1 -0.00077 -0.00073 0.00461
O2 0.00336 0.00090 -0.00158
O3 0.00537 0.00441 0.00558
O4 0.00599 0.01965 -0.01205
O5 -0.00205 -0.00913 0.02711
O6 -0.00943 -0.02199 -0.00447
O7 0.06599 0.01557 -0.11887
O8 -0.00463 -0.01746 -0.00009
O9 0.00556 0.00327 -0.01242
O10 -0.00876 0.00270 -0.00158
O11 0.00395 0.00656 0.00678
O12 -0.04720 0.02445 -0.18015
O13 0.00183 -0.00004 0.00458
O14 0.00096 -0.00239 0.00549
O15 0.00579 -0.00153 -0.00521
O16 0.00184 0.01236 -0.00591
O17 -0.01698 -0.02773 -0.04436
O18 -0.01064 0.00125 -0.01027
O19 0.02287 -0.01130 0.00982
O20 -0.04741 0.00764 -0.03688
O21 -0.00115 -0.00105 0.00359
O22 -0.00353 0.00470 0.00590
O23 0.00133 -0.00090 0.00686
O24 -0.00036 0.00741 -0.00026
Al1 -0.01342 -0.00183 0.00134
Al2 0.06742 -0.03272 0.43721
Al3 -0.00861 -0.00132 -0.00775
Al4 -0.03643 -0.01499 0.00809
Al5 0.00014 0.00538 -0.00959
Al6 0.00345 -0.00864 0.02504
Al7 -0.00409 -0.02004 -0.00949
Al8 -0.01207 -0.00097 0.01926
Al9 0.00898 0.00614 0.01707
Al10 -0.00024 0.00261 -0.01613
P1 0.03438 0.01122 -0.01116
P2 -0.01565 0.06675 -0.06373
P3 0.00370 -0.00020 -0.01121
P4 0.00382 -0.02859 -0.01855

Al3 moved by 0.01500 0.00000 0.00001; energy -24427.751604
N1 0.00914 -0.00231 0.00217
N2 0.00026 0.00071 0.00090
N3 0.00016 -0.00056 0.00057
N4 0.00060 0.00088 -0.00026
N5 -0.00069 -0.00066 -0.00266
N6 -0.00633 0.00116 -0.00279
O1 -0.00048 0.00157 0.00085
O2 0.05528 -0.02653 -0.01042
O3 0.18335 -0.01584 -0.01097
O4 -0.00362 -0.00304 -0.02239
O5 -0.00006 -0.00267 0.00230
O6 0.00248 -0.00085 -0.00002
O7 0.00536 -0.00012 -0.00429
O8 -0.00019 -0.00214 -0.00399
O9 -0.00488 0.00989 0.00324
O10 -0.03871 -0.00679 -0.00526
O11 -0.00079 -0.00074 0.00059
O12 -0.00244 -0.00704 -0.00169
O13 -0.00013 -0.00641 -0.00482
O14 -0.00062 0.00479 -0.00485
O15 0.04527 -0.00510 0.00739
O16 0.00417 -0.00015 -0.00354
O17 -0.00090 -0.00051 -0.00046
O18 0.00116 0.00033 -0.00018
O19 0.00828 0.00091 -0.00014
O20 -0.00786 -0.00100 0.00327
O21 -0.00610 -0.00144 -0.00078
O22 0.00008 -0.00078 -0.00098
O23 0.11499 0.08553 0.11224
O24 -0.00896 0.02157 -0.01485
Al1 -0.00515 -0.02156 0.00255
Al2 0.00612 0.00552 0.00637
Al3 -0.48584 -0.00869 -0.07560
Al4 0.00288 -0.00071 -0.00381
Al5 0.01768 0.01505 0.01728
Al6 -0.00299 -0.01128 0.00571
Al7 0.00088 0.00107 0.00221
Al8 -0.01835 -0.00108 0.00973
Al9 0.05877 -0.00774 -0.06586
Al10 -0.00284 0.00298 -0.00197
P1 -0.00573 0.00073 0.00601
P2 -0.00566 0.01087 -0.00330
P3 0.00245 -0.00322 0.00295
P4 0.08999 -0.02463 0.05952

Al3 moved by -0.01500 0.00000 -0.00001; energy -24427.751520
N1 -0.00902 0.00240 -0.00341
N2 -0.00209 -0.00119 -0.00083
N3 0.00014 -0.00046 0.00097
N4 0.00022 0.00019 -0.00018
N5 0.00119 0.00156 0.00164
N6 0.00595 -0.00069 0.00066
O1 0.00208 -0.00053 0.00095
O2 -0.05476 0.02233 0.01119
O3 -0.20430 0.01803 0.00985
O4 0.00288 0.00282 0.02443
O5 0.00079 0.00322 -0.00183
O6 -0.00285 0.00112 -0.00177
O7 -0.00394 0.00172 0.00403
O8 0.00008 -0.00340 0.00480
O9 0.00398 -0.00915 -0.00294
O10 0.03777 0.00585 0.00488
O11 0.00076 0.00189 -0.00024
O12 0.00193 0.00835 0.00033
O13 0.00089 0.00848 0.00483
O14 0.00087 -0.00527 0.00226
O15 -0.04457 0.00423 -0.00792
O16 -0.00442 0.00107 0.00354
O17 0.00197 -0.00019 0.00097
O18 0.00010 -0.00157 -0.00097
O19 -0.00643 0.00013 0.00060
O20 0.00611 0.00012 -0.00248
O21 0.00504 0.00082 -0.00030
O22 -0.00033 0.00081 0.00083
O23 -0.11273 -0.08102 -0.10516
O24 0.00918 -0.02138 0.01415
Al1 0.00357 0.02150 -0.00100
Al2 -0.00439 -0.00668 -0.00687
Al3 0.50375 0.00460 0.07198
Al4 -0.00380 0.00320 0.00313
Al5 -0.01623 -0.01349 -0.01909
Al6 0.00364 0.00939 -0.00650
Al7 -0.00077 -0.00376 -0.00182
Al8 0.01777 0.00186 -0.00955
Al9 -0.05703 0.01037 0.06321
Al10 0.00143 -0.00334 0.00092
P1 0.00396 0.00345 -0.00217
P2 0.00497 -0.01192 0.00544
P3 -0.00261 0.00107 -0.00144
P4 -0.09075 0.02350 -0.05918

Al3 moved by 0.00467 0.01426 0.00000; energy -24427.753097
N1 0.00158 0.00701 0.00532
N2 -0.00006 0.00088 0.00104
N3 0.00024 -0.00095 0.00072
N4 0.00054 0.00123 -0.00052
N5 -0.00067 -0.00074 -0.00165
N6 -0.00225 -0.00525 -0.00409
O1 0.00284 -0.00314 0.00139
O2 -0.01254 0.08089 0.00925
O3 0.04746 0.01550 0.00024
O4 0.00083 0.00288 -0.00275
O5 -0.00248 -0.00533 0.00101
O6 -0.00246 -0.01201 -0.00150
O7 0.00555 0.00288 -0.00132
O8 -0.00149 0.00267 -0.00362
O9 0.00269 -0.00634 -0.00452
O10 -0.00615 0.00357 0.00022
O11 -0.00142 -0.00347 0.00021
O12 -0.00456 -0.00465 -0.00217
O13 -0.00038 -0.00964 -0.00510
O14 0.00204 -0.01036 0.00590
O15 0.01010 0.03624 0.00232
O16 0.00243 -0.00407 0.00104
O17 0.00105 -0.00326 0.00018
O18 -0.00122 0.00339 -0.00480
O19 -0.00677 -0.00918 -0.00025
O20 0.00054 0.00294 -0.00452
O21 -0.00767 -0.00896 -0.00193
O22 0.00119 -0.00579 0.00068
O23 0.11502 0.12589 0.13288
O24 0.00072 0.00623 -0.00384
Al1 -0.00614 0.03565 0.00376
Al2 0.00126 -0.00178 0.00388
Al3 -0.16569 -0.25144 -0.16482
Al4 0.00057 0.00141 0.00434
Al5 0.02104 0.01985 0.02344
Al6 -0.00666 0.00740 -0.00227
Al7 0.00183 0.00874 -0.00147
Al8 -0.01338 -0.00146 -0.00544
Al9 0.00363 -0.04585 0.00517
Al10 -0.00209 0.00986 -0.00070
P1 -0.00351 -0.00595 0.00587
P2 0.01339 0.01983 0.00325
P3 -0.00060 0.01344 -0.00354
P4 0.01167 -0.00877 0.00865

Al3 moved by -0.00467 -0.01426 0.00000; energy -24427.753112
N1 -0.00149 -0.00760 -0.00621
N2 -0.00176 -0.00136 -0.00096
N3 0.00006 -0.00008 0.00081
N4 0.00029 -0.00016 0.00009
N5 0.00116 0.00164 0.00061
N6 0.00181 0.00573 0.00219
O1 -0.00120 0.00420 0.00040
O2 0.01490 -0.08656 -0.00914
O3 -0.04630 -0.01552 -0.00082
O4 -0.00160 -0.00314 0.00445
O5 0.00325 0.00584 -0.00057
O6 0.00215 0.01210 -0.00024
O7 -0.00415 -0.00132 0.00104
O8 0.00138 -0.00820 0.00441
O9 -0.00360 0.00708 0.00482
O10 0.00547 -0.00442 -0.00064
O11 0.00142 0.00460 0.00011
O12 0.00412 0.00579 0.00088
O13 0.00111 0.01169 0.00503
O14 -0.00181 0.00990 -0.00850
O15 -0.00926 -0.03688 -0.00350
O16 -0.00264 0.00506 -0.00107
O17 0.00003 0.00253 0.00033
O18 0.00247 -0.00464 0.00369
O19 0.00863 0.01023 0.00075
O20 -0.00229 -0.00391 0.00525
O21 0.00659 0.00842 0.00086
O22 -0.00147 0.00587 -0.00083
O23 -0.10841 -0.12198 -0.12244
O24 -0.00054 -0.00570 0.00300
Al1 0.00491 -0.03588 -0.00234
Al2 0.00045 0.00082 -0.00438
Al3 0.15468 0.25201 0.15608
Al4 -0.00148 0.00115 -0.00498
Al5 -0.01930 -0.01848 -0.02507
Al6 0.00710 -0.00941 0.00143
Al7 -0.00171 -0.01145 0.00194
Al8 0.01262 0.00215 0.00572
Al9 -0.00292 0.04906 -0.00580
Al10 0.00062 -0.01019 -0.00027
P1 0.00175 0.01015 -0.00208
P2 -0.01418 -0.02067 -0.00111
P3 0.00043 -0.01568 0.00501
P4 -0.01129 0.00720 -0.00797

Al3 moved by 0.00465 0.00108 0.01422; energy -24427.752283
N1 0.00339 0.00352 0.01216
N2 -0.00150 -0.00009 0.00115
N3 0.00147 -0.00035 -0.00001
N4 -0.00027 0.00101 0.00026
N5 0.00001 0.00037 -0.00099
N6 -0.00147 -0.00068 -0.00756
O1 0.00095 -0.00168 0.00055
O2 0.00122 0.00915 0.03824
O3 0.05616 -0.00264 0.01956
O4 -0.01128 -0.00137 -0.00372
O5 0.00098 -0.00010 0.00778
O6 0.00182 0.00138 0.00385
O7 0.00001 -0.00092 -0.00871
O8 -0.00484 -0.00312 -0.01655
O9 -0.00042 0.00072 -0.00094
O10 -0.00511 -0.00054 0.00476
O11 0.00197 -0.00060 -0.00601
O12 -0.00153 -0.00571 0.00238
O13 -0.00119 -0.00840 -0.00959
O14 -0.00040 -0.00316 0.00482
O15 0.01544 -0.00414 0.01905
O16 -0.00411 0.00887 -0.00994
O17 0.00121 -0.00020 -0.00433
O18 -0.00329 -0.00449 -0.01397
O19 0.00091 -0.00164 0.00492
O20 0.00283 -0.00706 -0.00517
O21 -0.00805 -0.00630 -0.00172
O22 -0.00157 0.00138 -0.00333
O23 0.15171 0.14000 0.19922
O24 -0.00307 0.00803 -0.00211
Al1 -0.00005 0.00831 -0.00842
Al2 0.00070 0.00694 0.00960
Al3 -0.23031 -0.16553 -0.33485
Al4 -0.00038 0.00524 0.00756
Al5 0.02653 0.02077 0.03267
Al6 -0.00071 -0.00955 0.00072
Al7 0.00045 -0.00583 0.01504
Al8 0.01919 -0.00646 0.04499
Al9 -0.04961 0.02151 -0.00080
Al10 -0.00420 0.00543 0.00024
P1 0.00397 0.00260 0.01503
P2 -0.00183 0.00515 -0.01360
P3 0.00238 0.00411 -0.00194
P4 0.04190 -0.01394 0.00969

Al3 moved by -0.00465 -0.00108 -0.01422; energy -24427.752363
N1 -0.00311 -0.00365 -0.01265
N2 -0.00036 -0.00040 -0.00106
N3 -0.00118 -0.00069 0.00155
N4 0.00109 0.00007 -0.00069
N5 0.00051 0.00053 -0.00004
N6 0.00096 0.00104 0.00537
O1 0.00069 0.00273 0.00128
O2 -0.00223 -0.01014 -0.03619
O3 -0.05602 0.00215 -0.01944
O4 0.01074 0.00105 0.00537
O5 -0.00024 0.00063 -0.00725
O6 -0.00219 -0.00112 -0.00564
O7 0.00140 0.00251 0.00839
O8 0.00470 -0.00246 0.01734
O9 -0.00048 0.00006 0.00120
O10 0.00452 -0.00032 -0.00524
O11 -0.00198 0.00176 0.00636
O12 0.00102 0.00695 -0.00381
O13 0.00192 0.01043 0.00961
O14 0.00065 0.00268 -0.00736
O15 -0.01394 0.00459 -0.02479
O16 0.00390 -0.00798 0.00993
O17 -0.00014 -0.00050 0.00478
O18 0.00451 0.00329 0.01284
O19 0.00093 0.00265 -0.00444
O20 -0.00461 0.00615 0.00587
O21 0.00700 0.00575 0.00070
O22 0.00128 -0.00130 0.00321
O23 -0.13923 -0.12759 -0.18534
O24 0.00323 -0.00760 0.00121
Al1 -0.00153 -0.00830 0.01000
Al2 0.00098 -0.00809 -0.00996
Al3 0.21684 0.15103 0.32476
Al4 -0.00048 -0.00278 -0.00817
Al5 -0.02469 -0.01901 -0.03453
Al6 0.00127 0.00759 -0.00139
Al7 -0.00034 0.00311 -0.01461
Al8 -0.01997 0.00746 -0.04529
Al9 0.05106 -0.01832 0.00028
Al10 0.00275 -0.00577 -0.00134
P1 -0.00574 0.00160 -0.01121
P2 0.00116 -0.00614 0.01570
P3 -0.00253 -0.00634 0.00333
P4 -0.04209 0.01266 -0.00864

Al4 moved by 0.01500 0.00000 0.00001; energy -24427.753025
N1 0.00010 -0.00104 -0.00088
N2 -0.00222 -0.00070 -0.00146
N3 0.00202 -0.00017 0.00039
N4 -0.00150 0.00025 0.00050
N5 0.00167 0.00164 0.00044
N6 0.00115 0.00228 -0.00075
O1 0.00096 0.00081 0.00110
O2 0.00361 0.00186 0.00208
O3 -0.00169 -0.00070 -0.00066
O4 -0.00517 0.00021 0.00284
O5 0.00043 0.00028 -0.00313
O6 -0.00222 0.00180 -0.00920
O7 -0.03435 -0.00381 0.01475
O8 -0.00758 0.01550 -0.00335
O9 0.04051 0.00378 -0.01612
O10 -0.00341 -0.00459 -0.00432
O11 0.03500 -0.00166 0.00206
O12 -0.00849 0.00047 -0.01028
O13 0.00052 0.00166 0.00006
O14 -0.00065 -0.00122 0.00090
O15 0.00290 0.00303 0.00274
O16 0.00009 0.02017 0.00200
O17 0.01146 0.01734 -0.00308
O18 0.10298 -0.05321 -0.00309
O19 -0.00478 0.00094 0.00094
O20 0.05895 0.03165 0.00771
O21 0.00072 0.00205 -0.00058
O22 -0.00638 0.00296 0.00646
O23 -0.00210 0.00130 -0.00183
O24 0.00095 -0.00158 -0.00055
Al1 0.00067 0.00225 -0.01423
Al2 0.07256 0.03931 0.01165
Al3 0.00305 0.00006 -0.00128
Al4 -0.29876 0.02228 -0.02489
Al5 0.00187 -0.00630 0.00444
Al6 -0.01824 -0.03077 0.03132
Al7 0.00135 -0.03785 -0.03590
Al8 0.00711 -0.01699 -0.00723
Al9 -0.02183 0.00635 0.00855
Al10 -0.00120 0.00192 0.00358
P1 0.05494 -0.01742 0.02937
P2 0.00855 -0.00347 0.01115
P3 0.00160 -0.00218 -0.00273
P4 0.00487 0.00150 0.00045

Al4 moved by -0.01500 0.00000 -0.00001; energy -24427.753023
N1 0.00009 0.00094 -0.00011
N2 0.00039 0.00022 0.00154
N3 -0.00176 -0.00086 0.00115
N4 0.00239 0.00084 -0.00096
N5 -0.00119 -0.00076 -0.00147
N6 -0.00153 -0.00167 -0.00154
O1 0.00062 0.00023 0.00071
O2 -0.00438 -0.00347 -0.00036
O3 0.00199 0.00007 0.00004
O4 0.00449 -0.00045 -0.00107
O5 0.00032 0.00024 0.00355
O6 0.00186 -0.00156 0.00736
O7 0.03554 0.00526 -0.01504
O8 0.00746 -0.02102 0.00405
O9 -0.04097 -0.00239 0.01548
O10 0.00293 0.00375 0.00398
O11 -0.03496 0.00412 -0.00002
O12 0.00794 0.00073 0.00881
O13 0.00029 0.00027 -0.00011
O14 0.00088 0.00075 -0.00341
O15 -0.00227 -0.00387 -0.00334
O16 -0.00025 -0.01913 -0.00202
O17 -0.00537 -0.01955 0.00396
O18 -0.11162 0.05926 -0.00028
O19 0.00663 0.00010 -0.00048
O20 -0.05985 -0.03050 -0.00626
O21 -0.00181 -0.00263 -0.00046
O22 0.00607 -0.00285 -0.00653
O23 0.00244 -0.00101 0.00316
O24 -0.00077 0.00188 -0.00024
Al1 -0.00203 -0.00240 0.01572
Al2 -0.06972 -0.03961 -0.01153
Al3 -0.00363 0.00009 0.00079
Al4 0.30096 -0.02998 0.02453
Al5 -0.00036 0.00778 -0.00648
Al6 0.01842 0.02864 -0.03187
Al7 -0.00138 0.03473 0.03604
Al8 -0.00795 0.01777 0.00743
Al9 0.02313 -0.00340 -0.00972
Al10 -0.00018 -0.00220 -0.00455
P1 -0.05701 0.02206 -0.02560
P2 -0.00927 0.00251 -0.00896
P3 -0.00170 -0.00004 0.00410
P4 -0.00487 -0.00289 -0.00001

Al4 moved by 0.00467 0.01426 0.00000; energy -24427.752409
N1 -0.00008 0.00020 -0.00366
N2 -0.00244 -0.00109 -0.00015
N3 0.00068 0.00040 0.00059
N4 0.00093 -0.00001 0.00002
N5 0.00188 0.00227 -0.00108
N6 0.00220 0.00085 -0.00069
O1 -0.00415 -0.00474 -0.00190
O2 0.00538 0.00879 -0.00665
O3 -0.00056 -0.00231 -0.00149
O4 -0.00633 -0.00867 -0.00246
O5 0.00097 0.00267 -0.00880
O6 0.00341 0.00071 -0.00097
O7 0.00111 0.00347 0.00349
O8 0.00074 -0.00720 0.00202
O9 0.01829 0.06237 -0.04591
O10 -0.00826 -0.01050 -0.00788
O11 0.01615 0.08661 0.07570
O12 -0.00622 0.01187 -0.01015
O13 0.00495 -0.01219 -0.00529
O14 -0.00130 -0.00043 0.00374
O15 0.00597 -0.00664 -0.00394
O16 0.00593 -0.00737 0.00264
O17 0.01750 0.04400 0.00290
O18 -0.02077 0.04109 -0.00030
O19 -0.00437 0.00396 0.00093
O20 0.05067 0.10941 0.02085
O21 -0.00192 -0.00532 -0.00070
O22 0.00000 -0.00003 -0.00062
O23 -0.00047 -0.00309 -0.00067
O24 -0.00171 -0.01359 0.00241
Al1 0.00865 -0.01812 -0.01573
Al2 0.05683 -0.02300 0.01137
Al3 -0.00111 0.00080 0.00403
Al4 -0.07307 -0.38039 -0.06234
Al5 -0.00046 0.01109 -0.00154
Al6 -0.03089 0.02562 -0.01845
Al7 -0.03184 0.01032 0.00334
Al8 -0.00281 0.01336 -0.00321
Al9 -0.01444 0.03510 0.04136
Al10 0.00357 0.01478 0.02090
P1 -0.00641 0.00558 -0.00725
P2 0.00047 -0.01229 0.00993
P3 0.00486 0.00467 0.00150
P4 0.00845 0.01698 0.00409

Al4 moved by -0.00467 -0.01426 0.00000; energy -24427.752420
N1 0.00027 -0.00028 0.00265
N2 0.00059 0.00058 0.00024
N3 -0.00041 -0.00150 0.00095
N4 -0.00008 0.00113 -0.00046
N5 -0.00135 -0.00134 0.00005
N6 -0.00261 -0.00028 -0.00157
O1 0.00578 0.00576 0.00374
O2 -0.00605 -0.01039 0.00831
O3 0.00085 0.00171 0.00085
O4 0.00562 0.00848 0.00427
O5 -0.00023 -0.00215 0.00928
O6 -0.00375 -0.00052 -0.00080
O7 0.00015 -0.00187 -0.00377
O8 -0.00086 0.00179 -0.00126
O9 -0.01933 -0.06274 0.04963
O10 0.00775 0.00966 0.00754
O11 -0.01559 -0.08857 -0.08096
O12 0.00566 -0.01063 0.00877
O13 -0.00419 0.01412 0.00527
O14 0.00155 -0.00006 -0.00627
O15 -0.00527 0.00580 0.00333
O16 -0.00617 0.00828 -0.00266
O17 -0.01666 -0.04467 -0.00244
O18 0.02226 -0.04288 -0.00072
O19 0.00625 -0.00293 -0.00046
O20 -0.04604 -0.09952 -0.01579
O21 0.00085 0.00472 -0.00035
O22 -0.00025 0.00006 0.00048
O23 0.00078 0.00339 0.00199
O24 0.00186 0.01396 -0.00323
Al1 -0.01015 0.01800 0.01719
Al2 -0.05464 0.02170 -0.01164
Al3 0.00053 -0.00066 -0.00447
Al4 0.06413 0.37672 0.05889
Al5 0.00199 -0.00968 -0.00047
Al6 0.03185 -0.02751 0.01806
Al7 0.03212 -0.01283 -0.00297
Al8 0.00195 -0.01267 0.00336
Al9 0.01572 -0.03163 -0.04198
Al10 -0.00494 -0.01511 -0.02215
P1 0.00481 -0.00154 0.01116
P2 -0.00123 0.01136 -0.00785
P3 -0.00506 -0.00681 -0.00008
P4 -0.00841 -0.01844 -0.00367

Al4 moved by 0.00465 0.00108 0.01422; energy -24427.752207
N1 -0.00109 0.00060 -0.00279
N2 -0.00225 0.00044 -0.00091
N3 0.00021 0.00036 0.00043
N4 0.00007 -0.00076 -0.00026
N5 0.00110 -0.00051 0.00101
N6 0.00185 0.00042 0.00054
O1 -0.00865 -0.00236 -0.00571
O2 0.00874 -0.01315 -0.01099
O3 -0.00267 0.00160 -0.00423
O4 -0.00582 0.00037 0.00423
O5 0.00326 0.00011 -0.01815
O6 -0.00617 0.00016 -0.00707
O7 -0.01738 -0.00065 0.01082
O8 -0.00266 0.00606 0.00193
O9 -0.00925 -0.04132 0.10618
O10 -0.00359 -0.00295 -0.00350
O11 0.02102 0.07692 0.13100
O12 -0.00548 0.00248 -0.00643
O13 0.00836 -0.01378 -0.00899
O14 -0.00122 0.00522 -0.01595
O15 0.00470 -0.00261 0.00383
O16 0.00157 0.00501 0.00968
O17 0.00200 0.01156 0.04140
O18 0.04179 -0.01949 0.02708
O19 0.00865 0.00108 -0.00636
O20 0.02577 0.03737 0.04280
O21 0.00033 0.00104 -0.00387
O22 0.00014 0.00048 0.00031
O23 -0.00121 -0.00256 -0.00638
O24 -0.00127 0.01000 -0.00224
Al1 -0.02068 0.00092 0.04070
Al2 0.04678 0.00978 -0.01140
Al3 -0.00272 0.00591 0.00828
Al4 -0.11448 -0.06758 -0.38784
Al5 -0.00139 0.00314 0.00544
Al6 0.02610 -0.04348 0.00134
Al7 -0.03800 0.00759 -0.02324
Al8 0.00241 -0.00615 -0.01108
Al9 -0.00736 0.03403 0.01389
Al10 0.00605 0.01926 0.03504
P1 0.03353 -0.01285 0.01473
P2 -0.00282 0.00101 0.02071
P3 0.00624 -0.00777 0.01387
P4 0.00551 -0.00495 0.00212

Al4 moved by -0.00465 -0.00108 -0.01422; energy -24427.752210
N1 0.00131 -0.00068 0.00176
N2 0.00044 -0.00095 0.00101
N3 0.00008 -0.00140 0.00110
N4 0.00077 0.00186 -0.00017
N5 -0.00063 0.00141 -0.00204
N6 -0.00226 0.00017 -0.00279
O1 0.01027 0.00342 0.00752
O2 -0.00935 0.01135 0.01262
O3 0.00297 -0.00224 0.00364
O4 0.00512 -0.00057 -0.00240
O5 -0.00254 0.00044 0.01869
O6 0.00580 0.00009 0.00532
O7 0.01875 0.00224 -0.01126
O8 0.00253 -0.01155 -0.00128
O9 0.00683 0.03734 -0.09875
O10 0.00307 0.00208 0.00318
O11 -0.02037 -0.08430 -0.13961
O12 0.00490 -0.00128 0.00510
O13 -0.00757 0.01573 0.00892
O14 0.00148 -0.00564 0.01337
O15 -0.00405 0.00174 -0.00434
O16 -0.00176 -0.00412 -0.00971
O17 -0.00055 -0.01240 -0.04059
O18 -0.04147 0.01899 -0.02790
O19 -0.00677 -0.00002 0.00685
O20 -0.02638 -0.03595 -0.04163
O21 -0.00139 -0.00162 0.00281
O22 -0.00041 -0.00041 -0.00048
O23 0.00153 0.00282 0.00769
O24 0.00144 -0.00965 0.00146
Al1 0.01891 -0.00128 -0.03891
Al2 -0.04483 -0.01076 0.01068
Al3 0.00208 -0.00565 -0.00878
Al4 0.11377 0.08074 0.38807
Al5 0.00292 -0.00170 -0.00742
Al6 -0.02546 0.04116 -0.00221
Al7 0.03809 -0.01025 0.02388
Al8 -0.00324 0.00688 0.01125
Al9 0.00862 -0.03043 -0.01504
Al10 -0.00741 -0.01990 -0.03625
P1 -0.03547 0.01719 -0.01056
P2 0.00214 -0.00196 -0.01867
P3 -0.00643 0.00555 -0.01238
P4 -0.00548 0.00353 -0.00178

Al5 moved by 0.01500 0.00000 0.00001; energy -24427.752275
N1 -0.00106 0.00020 -0.00301
N2 -0.00068 0.00034 -0.00186
N3 0.00013 -0.00065 0.00099
N4 0.00052 0.00071 -0.00019
N5 0.00080 -0.00052 0.00248
N6 0.00053 -0.00001 0.00086
O1 -0.02767 -0.00675 -0.00463
O2 0.00036 -0.00997 -0.00271
O3 -0.00780 0.00098 -0.00264
O4 -0.00021 0.00018 -0.00024
O5 -0.00254 0.00349 -0.00343
O6 -0.00133 0.00181 -0.00259
O7 0.00715 0.00291 -0.00268
O8 0.02799 -0.00272 0.01058
O9 -0.00065 -0.00082 0.00231
O10 0.00276 0.00179 0.00178
O11 -0.00623 0.00813 0.00580
O12 0.00034 0.00136 -0.00185
O13 0.07212 -0.06353 -0.01780
O14 -0.00623 -0.02089 0.00898
O15 -0.00135 -0.00160 -0.00854
O16 0.00360 -0.00097 0.00367
O17 0.00226 0.00004 -0.00008
O18 -0.00190 0.00042 -0.00251
O19 0.00553 -0.00029 0.00035
O20 -0.00066 -0.00049 0.00051
O21 0.15127 0.04100 -0.04836
O22 0.01066 -0.01826 -0.01444
O23 0.11016 0.07591 0.10729
O24 -0.00259 0.00166 0.00212
Al1 -0.00547 0.00875 -0.00807
Al2 -0.00028 -0.00034 0.00085
Al3 0.01670 0.01569 0.01995
Al4 0.00065 -0.00042 -0.00285
Al5 -0.40232 -0.06959 -0.06462
Al6 0.00370 -0.00094 -0.00180
Al7 -0.02266 -0.00813 -0.00928
Al8 -0.00319 0.00363 0.00724
Al9 -0.00443 0.00294 0.00412
Al10 0.02816 -0.01921 -0.00142
P1 -0.00442 -0.00804 0.00477
P2 -0.00410 -0.00353 0.00580
P3 0.05567 0.07296 0.01814
P4 0.00672 -0.00726 -0.00302

Al5 moved by -0.01500 0.00000 -0.00001; energy -24427.752311
N1 0.00127 -0.00026 0.00194
N2 -0.00119 -0.00078 0.00195
N3 0.00016 -0.00037 0.00054
N4 0.00031 0.00035 -0.00024
N5 -0.00019 0.00143 -0.00360
N6 -0.00092 0.00057 -0.00309
O1 0.02938 0.00773 0.00652
O2 -0.00107 0.00824 0.00437
O3 0.00806 -0.00158 0.00207
O4 -0.00054 -0.00039 0.00208
O5 0.00324 -0.00296 0.00392
O6 0.00095 -0.00159 0.00081
O7 -0.00582 -0.00133 0.00239
O8 -0.02821 -0.00278 -0.00999
O9 -0.00026 0.00161 -0.00198
O10 -0.00322 -0.00264 -0.00213
O11 0.00615 -0.00691 -0.00539
O12 -0.00088 -0.00017 0.00048
O13 -0.07160 0.06861 0.01867
O14 0.00645 0.02042 -0.01151
O15 0.00199 0.00076 0.00793
O16 -0.00381 0.00193 -0.00365
O17 -0.00119 -0.00074 0.00055
O18 0.00321 -0.00170 0.00144
O19 -0.00365 0.00134 0.00012
O20 -0.00112 -0.00040 0.00021
O21 -0.13903 -0.03495 0.04286
O22 -0.01089 0.01816 0.01421
O23 -0.11173 -0.07971 -0.11172
O24 0.00275 -0.00131 -0.00288
Al1 0.00386 -0.00882 0.00958
Al2 0.00206 -0.00075 -0.00123
Al3 -0.01720 -0.01568 -0.02064
Al4 -0.00159 0.00289 0.00218
Al5 0.39215 0.06476 0.07275
Al6 -0.00310 -0.00103 0.00104
Al7 0.02263 0.00529 0.00965
Al8 0.00239 -0.00289 -0.00718
Al9 0.00559 0.00026 -0.00507
Al10 -0.02946 0.01917 0.00042
P1 0.00269 0.01246 -0.00100
P2 0.00343 0.00260 -0.00372
P3 -0.05533 -0.07468 -0.01703
P4 -0.00670 0.00583 0.00335

Al5 moved by 0.00467 0.01426 0.00000; energy -24427.751860
N1 -0.00012 0.00073 -0.00176
N2 -0.00019 -0.00174 -0.00097
N3 0.00056 -0.00080 0.00076
N4 -0.00003 0.00090 0.00022
N5 0.00063 0.00181 0.00122
N6 0.00080 0.00030 0.00038
O1 -0.00827 -0.00450 -0.00130
O2 -0.00114 -0.01251 -0.00121
O3 -0.00737 0.00075 -0.00323
O4 -0.00207 0.00328 0.00362
O5 0.00159 -0.00732 0.00856
O6 0.00091 0.00173 0.00118
O7 -0.00713 -0.00298 0.00808
O8 0.00444 0.03235 -0.01331
O9 0.00066 -0.00322 0.00175
O10 0.00378 0.00231 -0.00191
O11 0.00461 -0.01613 -0.00881
O12 0.00092 -0.00467 0.00445
O13 -0.04770 0.13472 0.03633
O14 -0.00351 -0.01552 0.00977
O15 -0.00089 0.00054 -0.00527
O16 -0.00200 0.00792 -0.01082
O17 -0.00066 -0.00614 -0.00253
O18 0.00804 -0.00659 0.00996
O19 0.00227 -0.00437 0.00532
O20 0.00118 -0.00385 0.00049
O21 0.09056 0.04934 -0.02879
O22 -0.00561 -0.01663 -0.00849
O23 0.10785 0.11969 0.12961
O24 0.00025 0.00746 -0.00011
Al1 -0.00048 0.01397 -0.00924
Al2 0.00473 0.00704 -0.00648
Al3 0.01846 0.01973 0.02033
Al4 -0.00677 0.01330 0.00254
Al5 -0.18433 -0.41988 -0.13804
Al6 -0.00100 -0.00090 0.00133
Al7 -0.00150 0.02888 0.03342
Al8 0.00421 -0.01886 -0.00795
Al9 -0.00440 0.00509 0.00445
Al10 -0.01878 0.02316 -0.00212
P1 -0.00104 0.02605 -0.01995
P2 -0.00485 0.00523 -0.01203
P3 0.05260 0.05519 0.00038
P4 0.00082 -0.01491 0.00016

Al5 moved by -0.00467 -0.01426 0.00000; energy -24427.751850
N1 0.00035 -0.00077 0.00068
N2 -0.00167 0.00126 0.00105
N3 -0.00027 -0.00022 0.00078
N4 0.00086 0.00015 -0.00065
N5 -0.00010 -0.00091 -0.00227
N6 -0.00121 0.00023 -0.00260
O1 0.00992 0.00565 0.00319
O2 0.00044 0.01078 0.00291
O3 0.00761 -0.00139 0.00258
O4 0.00133 -0.00353 -0.00182
O5 -0.00084 0.00786 -0.00805
O6 -0.00126 -0.00147 -0.00297
O7 0.00859 0.00449 -0.00850
O8 -0.00417 -0.03840 0.01543
O9 -0.00159 0.00404 -0.00143
O10 -0.00430 -0.00320 0.00152
O11 -0.00466 0.01740 0.00921
O12 -0.00144 0.00585 -0.00582
O13 0.04334 -0.12593 -0.03352
O14 0.00371 0.01516 -0.01234
O15 0.00154 -0.00142 0.00463
O16 0.00182 -0.00694 0.01077
O17 0.00174 0.00543 0.00299
O18 -0.00680 0.00524 -0.01127
O19 -0.00036 0.00538 -0.00479
O20 -0.00299 0.00291 0.00025
O21 -0.08542 -0.04829 0.02578
O22 0.00521 0.01668 0.00841
O23 -0.11367 -0.12284 -0.13732
O24 -0.00008 -0.00708 -0.00070
Al1 -0.00108 -0.01406 0.01075
Al2 -0.00300 -0.00808 0.00615
Al3 -0.01919 -0.01948 -0.02106
Al4 0.00592 -0.01083 -0.00320
Al5 0.19022 0.41639 0.14294
Al6 0.00159 -0.00112 -0.00204
Al7 0.00137 -0.03142 -0.03269
Al8 -0.00503 0.01960 0.00800
Al9 0.00561 -0.00182 -0.00544
Al10 0.01729 -0.02353 0.00112
P1 -0.00068 -0.02157 0.02421
P2 0.00405 -0.00618 0.01405
P3 -0.05189 -0.05754 0.00073
P4 -0.00078 0.01348 0.00031

Al5 moved by 0.00465 0.00108 0.01422; energy -24427.752159
N1 -0.00155 -0.00132 -0.00584
N2 -0.00067 0.00098 0.00054
N3 0.00005 -0.00043 0.00074
N4 0.00059 0.00066 0.00016
N5 0.00093 -0.00018 -0.00083
N6 -0.00037 -0.00083 0.00280
O1 0.00291 0.00334 0.00422
O2 -0.00039 -0.01060 -0.00728
O3 -0.00805 -0.00078 -0.00816
O4 0.00603 -0.00196 -0.01332
O5 -0.00041 -0.00079 0.00476
O6 -0.00306 0.00291 -0.00465
O7 0.01403 0.01022 -0.00660
O8 0.01572 0.00503 0.07158
O9 0.00045 0.00000 -0.00444
O10 0.00652 -0.00124 -0.00766
O11 -0.00143 0.00068 0.00097
O12 -0.00118 0.00234 -0.00440
O13 -0.00271 0.03642 0.04245
O14 0.00041 -0.00394 0.00382
O15 -0.00491 -0.00101 -0.02025
O16 0.00320 -0.00809 -0.01147
O17 0.00183 -0.00230 -0.00281
O18 -0.00856 0.00920 -0.00918
O19 0.00010 0.00315 -0.00090
O20 -0.00102 -0.00274 -0.00444
O21 0.01025 0.00610 0.02148
O22 -0.00419 -0.00191 0.00606
O23 0.13724 0.11951 0.19388
O24 0.00245 0.00348 -0.00570
Al1 -0.00452 0.00448 0.00210
Al2 -0.00368 -0.00061 0.00974
Al3 0.02304 0.02439 0.03361
Al4 0.00456 -0.00055 0.00404
Al5 -0.18592 -0.15987 -0.36217
Al6 -0.00043 0.00096 0.01082
Al7 -0.00405 0.02054 0.00434
Al8 0.00081 0.00231 0.04586
Al9 0.00064 0.00715 0.01609
Al10 -0.00188 -0.00288 -0.00923
P1 -0.00328 -0.05302 0.00297
P2 0.00484 -0.00771 0.00104
P3 0.01273 0.00275 -0.01256
P4 -0.00703 -0.00385 0.01780

Al5 moved by -0.00465 -0.00108 -0.01422; energy -24427.752118
N1 0.00180 0.00133 0.00467
N2 -0.00120 -0.00147 -0.00047
N3 0.00024 -0.00060 0.00080
N4 0.00024 0.00041 -0.00060
N5 -0.00040 0.00109 -0.00020
N6 -0.00004 0.00135 -0.00494
O1 -0.00124 -0.00222 -0.00236
O2 -0.00028 0.00895 0.00891
O3 0.00828 0.00019 0.00747
O4 -0.00674 0.00176 0.01509
O5 0.00114 0.00132 -0.00435
O6 0.00271 -0.00276 0.00285
O7 -0.01257 -0.00860 0.00628
O8 -0.01438 -0.01422 -0.06422
O9 -0.00135 0.00079 0.00476
O10 -0.00711 0.00041 0.00732
O11 0.00140 0.00055 -0.00051
O12 0.00064 -0.00116 0.00301
O13 0.00361 -0.03535 -0.04341
O14 -0.00015 0.00361 -0.00649
O15 0.00557 0.00022 0.01968
O16 -0.00332 0.00887 0.01136
O17 -0.00076 0.00154 0.00332
O18 0.00985 -0.01051 0.00809
O19 0.00176 -0.00217 0.00135
O20 -0.00077 0.00184 0.00522
O21 -0.01277 -0.00737 -0.02223
O22 0.00388 0.00200 -0.00602
O23 -0.14936 -0.13155 -0.20588
O24 -0.00228 -0.00311 0.00487
Al1 0.00297 -0.00460 -0.00047
Al2 0.00542 -0.00047 -0.01015
Al3 -0.02398 -0.02467 -0.03426
Al4 -0.00547 0.00303 -0.00476
Al5 0.20013 0.17979 0.36751
Al6 0.00096 -0.00284 -0.01150
Al7 0.00404 -0.02297 -0.00412
Al8 -0.00163 -0.00178 -0.04527
Al9 0.00058 -0.00406 -0.01716
Al10 0.00053 0.00243 0.00824
P1 0.00150 0.05692 0.00094
P2 -0.00557 0.00692 0.00114
P3 -0.01305 -0.00527 0.01377
P4 0.00719 0.00243 -0.01731

Al6 moved by 0.01500 0.00000 0.00001; energy -24427.752515
N1 0.00014 -0.00006 -0.00001
N2 -0.00089 -0.00016 0.00011
N3 0.00167 0.00059 0.00060
N4 0.00143 -0.00057 0.00062
N5 0.00025 0.00045 -0.00074
N6 0.00028 0.00032 -0.00051
O1 0.00378 0.00092 0.00100
O2 -0.00529 0.00957 0.00514
O3 0.00995 -0.01386 0.00654
O4 0.00414 -0.01232 -0.00794
O5 -0.00255 -0.01022 -0.01852
O6 0.12698 0.00731 0.10067
O7 -0.00306 -0.00180 0.00171
O8 -0.00147 0.00148 0.00144
O9 0.08680 -0.04173 -0.00630
O10 -0.00824 -0.00947 -0.00041
O11 0.00928 0.00195 -0.00755
O12 -0.00484 -0.01891 0.00228
O13 0.00084 0.00106 0.00133
O14 -0.00108 -0.00177 0.01061
O15 -0.00261 0.00697 -0.00253
O16 0.03965 -0.01965 -0.02519
O17 0.03692 -0.00777 0.00595
O18 -0.00497 0.00442 -0.00751
O19 -0.02675 -0.00485 0.00061
O20 0.00729 -0.00275 -0.00564
O21 -0.00233 -0.00002 0.00265
O22 -0.00444 0.00096 0.00627
O23 -0.00057 0.00350 0.00082
O24 0.05320 0.03473 -0.02957
Al1 0.02912 -0.01648 -0.02923
Al2 0.00210 0.02199 -0.00574
Al3 -0.00362 -0.00608 0.00028
Al4 -0.01868 -0.02569 0.03490
Al5 0.00416 -0.00176 -0.00264
Al6 -0.36789 0.02340 -0.05303
Al7 -0.01165 -0.00044 -0.02320
Al8 -0.00488 -0.01754 0.00054
Al9 0.00480 -0.00303 0.00276
Al10 -0.00378 -0.00075 0.01208
P1 0.00410 0.00039 0.00438
P2 0.05076 0.05137 0.03585
P3 0.00022 0.00026 -0.01075
P4 0.00174 0.04603 -0.00217

Al6 moved by -0.01500 0.00000 -0.00001; energy -24427.752506
N1 0.00007 -0.00003 -0.00097
N2 -0.00091 -0.00032 -0.00003
N3 -0.00135 -0.00168 0.00092
N4 -0.00066 0.00170 -0.00104
N5 0.00023 0.00044 -0.00029
N6 -0.00068 0.00027 -0.00180
O1 -0.00217 0.00014 0.00083
O2 0.00458 -0.01120 -0.00343
O3 -0.00962 0.01322 -0.00717
O4 -0.00487 0.01205 0.00975
O5 0.00326 0.01080 0.01904
O6 -0.11974 -0.00539 -0.09380
O7 0.00452 0.00339 -0.00203
O8 0.00138 -0.00706 -0.00070
O9 -0.09416 0.04877 0.00720
O10 0.00762 0.00853 0.00001
O11 -0.00937 -0.00081 0.00795
O12 0.00433 0.02003 -0.00363
O13 -0.00012 0.00098 -0.00139
O14 0.00130 0.00131 -0.01325
O15 0.00329 -0.00777 0.00196
O16 -0.04017 0.02035 0.02494
O17 -0.03546 0.00746 -0.00576
O18 0.00624 -0.00565 0.00639
O19 0.02874 0.00587 -0.00018
O20 -0.00913 0.00186 0.00640
O21 0.00126 -0.00055 -0.00371
O22 0.00420 -0.00089 -0.00643
O23 0.00090 -0.00319 0.00049
O24 -0.05427 -0.03723 0.03055
Al1 -0.03077 0.01667 0.03086
Al2 -0.00042 -0.02305 0.00526
Al3 0.00301 0.00623 -0.00073
Al4 0.01799 0.02832 -0.03559
Al5 -0.00264 0.00319 0.00066
Al6 0.36865 -0.03109 0.04095
Al7 0.01155 -0.00234 0.02397
Al8 0.00389 0.01842 -0.00039
Al9 -0.00354 0.00615 -0.00375
Al10 0.00235 0.00039 -0.01319
P1 -0.00589 0.00379 -0.00057
P2 -0.05132 -0.05218 -0.03322
P3 -0.00038 -0.00249 0.01222
P4 -0.00171 -0.04742 0.00266

Al6 moved by 0.00467 0.01426 0.00000; energy -24427.752779
N1 0.00091 -0.00096 -0.00028
N2 -0.00134 -0.00052 0.00022
N3 -0.00013 0.00129 0.00069
N4 0.00158 -0.00171 0.00031
N5 0.00055 0.00072 -0.00087
N6 -0.00058 0.00082 0.00026
O1 0.00227 0.00402 0.00060
O2 0.00123 -0.01265 0.00002
O3 0.01259 -0.02067 0.01077
O4 -0.00104 -0.02656 -0.00834
O5 -0.00013 -0.00170 -0.00899
O6 0.05048 0.02276 0.04128
O7 -0.00718 -0.00765 0.00471
O8 0.00041 -0.01353 -0.00426
O9 -0.01762 0.04956 0.00124
O10 -0.01848 -0.02050 -0.00075
O11 0.00901 0.01054 0.01011
O12 -0.00794 -0.01159 -0.00478
O13 -0.00345 0.00677 -0.00637
O14 0.00063 0.00519 -0.00762
O15 0.00932 -0.00849 0.00177
O16 -0.00539 0.07469 0.03322
O17 0.01056 0.02313 0.01550
O18 0.00456 -0.00576 0.00344
O19 -0.00507 -0.00024 -0.00325
O20 0.00258 -0.02018 -0.00436
O21 -0.00002 0.00450 0.00233
O22 -0.00069 0.00683 0.00018
O23 0.00093 -0.00016 0.00282
O24 0.05133 0.06585 -0.04000
Al1 -0.00913 0.00463 0.01553
Al2 0.01870 0.04704 -0.00312
Al3 -0.01110 0.00978 -0.00632
Al4 -0.03459 0.02863 -0.02540
Al5 0.00186 0.00006 0.00036
Al6 -0.08625 -0.31918 -0.05545
Al7 -0.00300 -0.05042 -0.00963
Al8 -0.01674 0.03384 0.01683
Al9 0.00196 0.01888 0.00595
Al10 -0.00073 -0.00931 0.00369
P1 0.00123 0.00999 -0.00227
P2 0.03399 0.02228 0.03306
P3 -0.00253 -0.01194 0.00130
P4 0.01645 0.09191 -0.01413

Al6 moved by -0.00467 -0.01426 0.00000; energy -24427.752759
N1 -0.00071 0.00088 -0.00071
N2 -0.00047 0.00005 -0.00014
N3 0.00045 -0.00234 0.00086
N4 -0.00077 0.00282 -0.00074
N5 -0.00008 0.00017 -0.00015
N6 0.00020 -0.00023 -0.00256
O1 -0.00066 -0.00298 0.00122
O2 -0.00193 0.01105 0.00167
O3 -0.01230 0.02010 -0.01146
O4 0.00031 0.02644 0.01016
O5 0.00087 0.00235 0.00955
O6 -0.05032 -0.02334 -0.04235
O7 0.00860 0.00926 -0.00497
O8 -0.00053 0.00795 0.00504
O9 0.01569 -0.04847 -0.00095
O10 0.01792 0.01953 0.00033
O11 -0.00896 -0.00935 -0.00976
O12 0.00724 0.01293 0.00324
O13 0.00419 -0.00475 0.00633
O14 -0.00040 -0.00565 0.00508
O15 -0.00874 0.00765 -0.00234
O16 0.00637 -0.07521 -0.03561
O17 -0.00814 -0.02084 -0.01731
O18 -0.00331 0.00457 -0.00458
O19 0.00701 0.00139 0.00373
O20 -0.00432 0.01925 0.00515
O21 -0.00107 -0.00511 -0.00339
O22 0.00039 -0.00675 -0.00030
O23 -0.00061 0.00044 -0.00150
O24 -0.05718 -0.07353 0.04462
Al1 0.00756 -0.00488 -0.01406
Al2 -0.01681 -0.04787 0.00240
Al3 0.01060 -0.00964 0.00590
Al4 0.03328 -0.02619 0.02451
Al5 -0.00034 0.00140 -0.00237
Al6 0.09128 0.32525 0.05298
Al7 0.00296 0.04754 0.01038
Al8 0.01620 -0.03320 -0.01698
Al9 -0.00079 -0.01569 -0.00693
Al10 -0.00071 0.00897 -0.00479
P1 -0.00296 -0.00583 0.00609
P2 -0.03448 -0.02385 -0.03055
P3 0.00241 0.00979 0.00013
P4 -0.01694 -0.09406 0.01510

Al6 moved by 0.00465 0.00108 0.01422; energy -24427.752123
N1 -0.00007 0.00121 -0.00152
N2 -0.00103 -0.00027 0.00005
N3 0.00031 0.00094 0.00055
N4 0.00173 -0.00094 -0.00012
N5 0.00038 0.00024 -0.00038
N6 0.00074 -0.00042 -0.00003
O1 0.00121 0.00016 -0.00618
O2 -0.00215 -0.00152 0.00436
O3 -0.00012 0.00206 0.00003
O4 -0.00580 -0.00040 0.01256
O5 -0.00300 -0.00880 -0.02379
O6 0.13571 0.01008 0.13447
O7 0.00452 0.00366 -0.00188
O8 0.00080 -0.00998 -0.00553
O9 0.01827 -0.00876 0.04174
O10 0.00467 0.00482 0.00119
O11 -0.00662 0.00509 -0.01711
O12 -0.00226 -0.02140 0.01437
O13 -0.00192 -0.00090 -0.01348
O14 0.00371 0.00122 -0.01179
O15 0.00253 -0.00234 0.00980
O16 -0.00975 0.04196 0.08758
O17 0.01338 0.01930 0.02949
O18 -0.00022 0.00024 0.00108
O19 -0.02274 -0.00886 -0.00276
O20 -0.00283 0.00832 0.00673
O21 0.00170 0.00056 -0.00529
O22 0.00819 -0.00081 -0.01298
O23 -0.00204 0.00187 -0.00379
O24 -0.00868 -0.01216 0.03333
Al1 0.00007 0.00945 -0.00761
Al2 -0.00908 -0.01198 -0.02204
Al3 0.00371 -0.00470 -0.00114
Al4 0.02165 -0.03215 0.00214
Al5 0.00048 0.00204 0.01007
Al6 -0.16533 -0.05685 -0.38577
Al7 -0.02037 -0.01060 0.07014
Al8 -0.00525 0.02996 -0.01103
Al9 -0.00139 0.00028 -0.00755
Al10 0.00464 0.00021 0.02705
P1 -0.00192 0.00474 0.00299
P2 0.05295 0.06576 0.03711
P3 -0.00780 -0.00360 0.02210
P4 -0.00100 -0.01677 -0.00718

Al6 moved by -0.00465 -0.00108 -0.01422; energy -24427.752175
N1 0.00028 -0.00131 0.00054
N2 -0.00077 -0.00020 0.00004
N3 -0.00002 -0.00200 0.00098
N4 -0.00093 0.00203 -0.00030
N5 0.00009 0.00064 -0.00065
N6 -0.00114 0.00101 -0.00228
O1 0.00047 0.00091 0.00797
O2 0.00142 -0.00009 -0.00261
O3 0.00050 -0.00277 -0.00057
O4 0.00509 0.00009 -0.01082
O5 0.00362 0.00933 0.02439
O6 -0.12306 -0.00761 -0.12657
O7 -0.00306 -0.00207 0.00154
O8 -0.00092 0.00439 0.00624
O9 -0.01854 0.00919 -0.04124
O10 -0.00528 -0.00580 -0.00157
O11 0.00663 -0.00414 0.01766
O12 0.00168 0.02245 -0.01566
O13 0.00260 0.00301 0.01350
O14 -0.00335 -0.00171 0.00919
O15 -0.00187 0.00149 -0.01037
O16 0.01216 -0.04550 -0.09224
O17 -0.01203 -0.01938 -0.03003
O18 0.00149 -0.00148 -0.00226
O19 0.02464 0.00997 0.00327
O20 0.00104 -0.00921 -0.00601
O21 -0.00275 -0.00111 0.00424
O22 -0.00846 0.00087 0.01280
O23 0.00236 -0.00153 0.00514
O24 0.00906 0.01289 -0.03469
Al1 -0.00165 -0.00956 0.00885
Al2 0.01076 0.01088 0.02160
Al3 -0.00432 0.00483 0.00060
Al4 -0.02261 0.03517 -0.00247
Al5 0.00107 -0.00069 -0.01207
Al6 0.14771 0.05607 0.38197
Al7 0.02130 0.00796 -0.07078
Al8 0.00443 -0.02909 0.01129
Al9 0.00265 0.00289 0.00653
Al10 -0.00611 -0.00065 -0.02823
P1 0.00013 -0.00058 0.00087
P2 -0.05288 -0.06659 -0.03481
P3 0.00753 0.00133 -0.02056
P4 0.00103 0.01563 0.00755

Al7 moved by 0.01500 0.00000 0.00001; energy -24427.752603
N1 -0.00405 0.00084 -0.00001
N2 -0.00148 0.00010 -0.00034
N3 0.00109 0.00014 0.00152
N4 0.00114 -0.00058 0.00018
N5 0.00084 -0.00033 -0.00007
N6 0.00412 -0.00002 -0.00248
O1 -0.03184 0.00081 0.00150
O2 -0.00085 -0.00199 0.00278
O3 -0.00021 -0.00007 -0.00009
O4 -0.00022 0.00048 0.00110
O5 0.00005 0.00129 -0.01243
O6 -0.00030 -0.00136 -0.00331
O7 -0.00368 -0.00292 0.00058
O8 0.00207 -0.00292 0.00028
O9 0.00158 0.00194 0.00977
O10 -0.00016 0.00039 0.00038
O11 0.04147 0.00205 0.00854
O12 0.00073 0.00127 -0.00216
O13 0.05030 0.00207 0.01219
O14 -0.00747 -0.00438 0.02236
O15 0.00173 -0.00087 0.00026
O16 0.03053 -0.00125 -0.00408
O17 0.03834 0.00638 0.00771
O18 -0.00864 0.00683 -0.00104
O19 0.00543 0.00014 -0.00036
O20 0.00137 -0.00059 0.00249
O21 0.00617 0.01788 0.01161
O22 0.14745 0.00743 -0.05037
O23 0.00062 -0.00397 -0.00229
O24 -0.00010 -0.00004 -0.00009
Al1 -0.00314 0.00307 -0.01023
Al2 -0.00118 0.00434 0.00445
Al3 0.00053 0.00166 -0.00020
Al4 0.00097 -0.03266 -0.03821
Al5 -0.02196 0.00668 0.00173
Al6 -0.01114 -0.00033 -0.01870
Al7 -0.35716 0.00645 0.04248
Al8 -0.00362 -0.00210 0.00173
Al9 0.00059 0.00000 -0.00152
Al10 0.05727 0.01685 0.06008
P1 0.01025 0.00247 0.00455
P2 -0.00509 0.00177 0.01064
P3 0.05665 -0.03479 -0.05957
P4 0.00100 -0.00215 -0.00138

Al7 moved by -0.01500 0.00000 -0.00001; energy -24427.752631
N1 0.00426 -0.00088 -0.00106
N2 -0.00033 -0.00057 0.00043
N3 -0.00077 -0.00119 0.00003
N4 -0.00034 0.00166 -0.00063
N5 -0.00037 0.00122 -0.00096
N6 -0.00454 0.00052 0.00028
O1 0.03358 0.00016 0.00036
O2 0.00015 0.00031 -0.00110
O3 0.00048 -0.00053 -0.00054
O4 -0.00053 -0.00073 0.00072
O5 0.00066 -0.00076 0.01302
O6 -0.00004 0.00160 0.00159
O7 0.00515 0.00448 -0.00090
O8 -0.00215 -0.00267 0.00047
O9 -0.00259 -0.00115 -0.00949
O10 -0.00036 -0.00125 -0.00075
O11 -0.04851 0.00235 -0.00910
O12 -0.00123 -0.00008 0.00084
O13 -0.04987 -0.00043 -0.01294
O14 0.00767 0.00388 -0.02489
O15 -0.00103 0.00000 -0.00083
O16 -0.03063 0.00308 0.00300
O17 -0.03755 -0.00776 -0.00806
O18 0.00992 -0.00807 -0.00006
O19 -0.00351 0.00088 0.00083
O20 -0.00324 -0.00024 -0.00173
O21 -0.00722 -0.01832 -0.01255
O22 -0.13419 -0.00750 0.04264
O23 -0.00027 0.00425 0.00361
O24 0.00021 0.00041 -0.00066
Al1 0.00152 -0.00313 0.01176
Al2 0.00282 -0.00547 -0.00485
Al3 -0.00113 -0.00152 -0.00026
Al4 -0.00177 0.03555 0.03777
Al5 0.02335 -0.00518 -0.00364
Al6 0.01206 -0.00164 0.01770
Al7 0.35118 -0.01259 -0.02956
Al8 0.00271 0.00300 -0.00157
Al9 0.00064 0.00317 0.00050
Al10 -0.05946 -0.01722 -0.06236
P1 -0.01201 0.00172 -0.00074
P2 0.00434 -0.00270 -0.00861
P3 -0.05616 0.03262 0.06051
P4 -0.00092 0.00072 0.00177

Al7 moved by 0.00467 0.01426 0.00000; energy -24427.753049
N1 -0.00262 -0.00366 0.00428
N2 -0.00224 -0.00086 -0.00065
N3 -0.00001 0.00080 0.00127
N4 0.00064 -0.00132 -0.00066
N5 0.00114 0.00068 -0.00003
N6 0.00249 -0.00070 -0.00143
O1 -0.01211 0.00519 0.00338
O2 -0.00099 -0.00566 0.00287
O3 0.00207 -0.00391 0.00288
O4 -0.00433 -0.00825 0.00388
O5 -0.00016 0.00785 -0.00399
O6 -0.00004 0.00807 -0.00339
O7 -0.01352 -0.00933 0.00544
O8 0.00211 -0.02766 -0.00239
O9 0.00913 0.00442 -0.00688
O10 -0.00255 -0.00353 -0.00057
O11 0.00741 0.04424 0.01067
O12 -0.00305 -0.00012 -0.00873
O13 0.01895 0.05685 0.02286
O14 -0.00251 0.00282 0.00096
O15 0.00610 -0.00767 0.00465
O16 0.00818 0.09140 -0.05361
O17 0.02404 0.07348 0.03824
O18 0.00132 -0.00372 0.00123
O19 0.00239 0.00326 -0.00109
O20 0.00375 -0.01284 -0.00446
O21 0.00972 0.00909 0.00186
O22 0.05217 0.02244 -0.01742
O23 -0.00288 -0.01052 -0.00417
O24 -0.00502 -0.00329 0.00723
Al1 -0.00185 -0.00071 0.00112
Al2 0.01102 0.03057 0.01430
Al3 0.00227 0.00995 -0.00623
Al4 -0.03459 0.01338 0.00634
Al5 -0.01266 0.03474 0.02106
Al6 -0.00236 -0.05001 -0.01208
Al7 -0.10041 -0.27681 -0.01618
Al8 -0.00635 0.03839 -0.01311
Al9 -0.00307 0.00959 0.00257
Al10 0.03171 -0.03587 0.00907
P1 0.01006 0.01902 -0.00306
P2 -0.00088 -0.00814 0.01084
P3 0.00500 -0.01970 -0.01079
P4 0.00257 0.00808 -0.00610

Al7 moved by -0.00467 -0.01426 0.00000; energy -24427.753060
N1 0.00279 0.00354 -0.00527
N2 0.00043 0.00038 0.00074
N3 0.00030 -0.00182 0.00026
N4 0.00018 0.00238 0.00022
N5 -0.00066 0.00022 -0.00100
N6 -0.00282 0.00114 -0.00062
O1 0.01386 -0.00423 -0.00163
O2 0.00026 0.00402 -0.00115
O3 -0.00175 0.00327 -0.00348
O4 0.00360 0.00797 -0.00213
O5 0.00093 -0.00730 0.00448
O6 -0.00032 -0.00784 0.00161
O7 0.01479 0.01084 -0.00576
O8 -0.00227 0.02228 0.00318
O9 -0.01006 -0.00358 0.00721
O10 0.00205 0.00265 0.00019
O11 -0.00717 -0.04324 -0.01019
O12 0.00257 0.00135 0.00739
O13 -0.02036 -0.05817 -0.02707
O14 0.00278 -0.00323 -0.00368
O15 -0.00543 0.00677 -0.00522
O16 -0.00816 -0.09482 0.05925
O17 -0.02275 -0.07060 -0.03305
O18 -0.00017 0.00258 -0.00241
O19 -0.00050 -0.00221 0.00157
O20 -0.00556 0.01199 0.00516
O21 -0.01088 -0.00981 -0.00294
O22 -0.05242 -0.02321 0.01712
O23 0.00319 0.01071 0.00551
O24 0.00516 0.00361 -0.00799
Al1 0.00031 0.00052 0.00043
Al2 -0.00935 -0.03159 -0.01433
Al3 -0.00284 -0.00973 0.00565
Al4 0.03354 -0.01113 -0.00696
Al5 0.01421 -0.03342 -0.02350
Al6 0.00303 0.04813 0.01097
Al7 0.10188 0.27932 0.01010
Al8 0.00562 -0.03770 0.01366
Al9 0.00431 -0.00639 -0.00359
Al10 -0.03294 0.03580 -0.00999
P1 -0.01163 -0.01496 0.00688
P2 0.00014 0.00720 -0.00878
P3 -0.00528 0.01771 0.01260
P4 -0.00256 -0.00943 0.00652

Al7 moved by 0.00465 0.00108 0.01422; energy -24427.752333
N1 -0.00003 -0.00104 -0.00488
N2 -0.00186 -0.00008 -0.00071
N3 0.00135 -0.00030 0.00111
N4 -0.00009 -0.00010 -0.00027
N5 0.00055 -0.00005 0.00043
N6 -0.00038 0.00415 0.00226
O1 -0.00581 0.00038 -0.00148
O2 0.00219 -0.00069 -0.00595
O3 -0.00388 0.00215 -0.00657
O4 0.00247 0.00550 -0.00338
O5 -0.00171 0.00454 -0.02005
O6 -0.00761 -0.00475 -0.01803
O7 -0.00942 -0.00473 0.01126
O8 0.00141 -0.00536 0.01276
O9 0.01407 -0.00284 -0.00839
O10 0.00102 0.00014 -0.00364
O11 0.01989 0.01526 0.05322
O12 -0.00474 0.00143 -0.01465
O13 0.02970 0.02224 0.06157
O14 -0.00018 0.00319 -0.00747
O15 -0.00338 0.00509 -0.00756
O16 0.00497 -0.04762 0.09135
O17 0.02429 0.03812 0.07801
O18 -0.00094 0.00189 0.00428
O19 -0.00034 0.00102 -0.00767
O20 0.00730 -0.01451 -0.00225
O21 0.00778 -0.00171 -0.00354
O22 -0.00999 0.00427 0.02763
O23 -0.00148 -0.00921 -0.00926
O24 0.00465 0.00609 -0.00943
Al1 -0.00455 0.00061 0.01413
Al2 0.01332 0.02747 0.00619
Al3 0.00204 -0.00103 0.01370
Al4 -0.03676 0.00669 -0.02433
Al5 -0.01570 0.04081 0.00586
Al6 -0.02595 -0.00728 0.07209
Al7 -0.07099 -0.04171 -0.38760
Al8 0.00341 -0.02901 -0.00336
Al9 -0.00144 0.00133 0.00569
Al10 0.06878 -0.01497 0.03085
P1 0.00638 0.00415 -0.00293
P2 0.00667 0.00288 0.03349
P3 -0.01428 -0.00490 0.01549
P4 -0.00074 -0.00750 0.01204

Al7 moved by -0.00465 -0.00108 -0.01422; energy -24427.752341
N1 0.00027 0.00101 0.00386
N2 0.00005 -0.00039 0.00080
N3 -0.00104 -0.00073 0.00042
N4 0.00089 0.00116 -0.00017
N5 -0.00006 0.00095 -0.00146
N6 -0.00005 -0.00374 -0.00454
O1 0.00758 0.00062 0.00323
O2 -0.00291 -0.00099 0.00764
O3 0.00416 -0.00278 0.00594
O4 -0.00321 -0.00575 0.00520
O5 0.00251 -0.00405 0.02064
O6 0.00724 0.00496 0.01618
O7 0.01078 0.00627 -0.01151
O8 -0.00155 -0.00014 -0.01198
O9 -0.01493 0.00363 0.00869
O10 -0.00153 -0.00100 0.00326
O11 -0.02033 -0.01404 -0.05304
O12 0.00424 -0.00028 0.01335
O13 -0.03247 -0.02552 -0.06757
O14 0.00043 -0.00361 0.00471
O15 0.00405 -0.00594 0.00699
O16 -0.00575 0.04391 -0.08731
O17 -0.02287 -0.03322 -0.07165
O18 0.00218 -0.00309 -0.00538
O19 0.00218 -0.00001 0.00818
O20 -0.00910 0.01358 0.00299
O21 -0.00895 0.00103 0.00239
O22 0.00844 -0.00423 -0.02700
O23 0.00181 0.00947 0.01055
O24 -0.00449 -0.00569 0.00865
Al1 0.00303 -0.00072 -0.01254
Al2 -0.01159 -0.02838 -0.00652
Al3 -0.00262 0.00121 -0.01418
Al4 0.03582 -0.00428 0.02341
Al5 0.01725 -0.03957 -0.00791
Al6 0.02589 0.00508 -0.07168
Al7 0.07853 0.04393 0.38281
Al8 -0.00427 0.02977 0.00353
Al9 0.00267 0.00187 -0.00672
Al10 -0.07173 0.01453 -0.03225
P1 -0.00812 -0.00002 0.00674
P2 -0.00734 -0.00371 -0.03150
P3 0.01414 0.00281 -0.01363
P4 0.00079 0.00607 -0.01164

Al8 moved by 0.01500 0.00000 0.00001; energy -24427.753005
N1 0.00064 -0.00028 -0.00052
N2 -0.00184 -0.00092 0.00069
N3 -0.00114 -0.00202 0.00026
N4 0.00231 0.00301 0.00000
N5 0.00177 0.00099 -0.00189
N6 -0.00042 0.00046 -0.00122
O1 -0.00068 0.00039 0.00158
O2 -0.00381 0.01405 -0.00728
O3 0.01665 -0.00105 0.01559
O4 0.09662 0.03743 -0.02554
O5 0.00017 -0.00037 0.00175
O6 0.00248 -0.00194 0.00028
O7 0.01181 -0.00500 -0.01248
O8 0.02911 -0.00498 -0.00764
O9 -0.00361 0.00496 -0.00017
O10 -0.02315 -0.00266 0.00633
O11 -0.00259 0.00289 0.00067
O12 -0.00036 -0.00822 0.00511
O13 0.00093 0.00149 -0.00370
O14 -0.00029 0.00119 -0.00119
O15 0.10417 -0.00952 0.06601
O16 0.03899 -0.04836 0.00283
O17 -0.00129 0.00387 -0.00022
O18 0.00381 0.01050 0.00733
O19 0.00400 0.00003 0.00026
O20 -0.01591 0.00138 0.00015
O21 -0.00106 -0.00087 0.00107
O22 0.00199 -0.00087 -0.00009
O23 -0.00030 -0.00146 -0.00584
O24 -0.00275 0.01308 0.00943
Al1 -0.00118 -0.00689 0.00102
Al2 0.01468 0.02693 0.00547
Al3 -0.01830 -0.00766 0.02688
Al4 0.00708 -0.00376 0.00054
Al5 -0.00201 0.00644 0.00084
Al6 -0.00399 -0.01690 -0.00289
Al7 -0.00311 -0.00669 0.00576
Al8 -0.30138 0.03067 -0.02106
Al9 0.04324 -0.01541 0.01530
Al10 0.00152 -0.00145 -0.00068
P1 -0.02345 -0.00383 -0.00041
P2 -0.00381 0.00568 -0.00221
P3 0.00102 -0.00017 -0.00221
P4 0.03347 -0.01417 -0.07789

Al8 moved by -0.01500 0.00000 -0.00001; energy -24427.753000
N1 -0.00044 0.00018 -0.00047
N2 0.00003 0.00045 -0.00061
N3 0.00140 0.00092 0.00126
N4 -0.00147 -0.00189 -0.00042
N5 -0.00128 -0.00009 0.00089
N6 0.00004 0.00014 -0.00108
O1 0.00230 0.00064 0.00026
O2 0.00311 -0.01582 0.00897
O3 -0.01642 0.00045 -0.01630
O4 -0.10599 -0.04221 0.03249
O5 0.00056 0.00089 -0.00124
O6 -0.00283 0.00219 -0.00204
O7 -0.01052 0.00663 0.01226
O8 -0.02950 -0.00040 0.00941
O9 0.00267 -0.00417 0.00049
O10 0.02257 0.00187 -0.00666
O11 0.00255 -0.00173 -0.00033
O12 -0.00018 0.00943 -0.00649
O13 -0.00024 0.00055 0.00365
O14 0.00054 -0.00167 -0.00140
O15 -0.09889 0.00761 -0.05980
O16 -0.03832 0.04843 -0.00269
O17 0.00235 -0.00444 0.00070
O18 -0.00239 -0.01166 -0.00835
O19 -0.00211 0.00100 0.00021
O20 0.01408 -0.00219 0.00057
O21 0.00003 0.00032 -0.00214
O22 -0.00222 0.00093 -0.00007
O23 0.00060 0.00177 0.00720
O24 0.00286 -0.01280 -0.01029
Al1 -0.00041 0.00682 0.00055
Al2 -0.01291 -0.02818 -0.00583
Al3 0.01784 0.00786 -0.02746
Al4 -0.00798 0.00619 -0.00124
Al5 0.00357 -0.00510 -0.00272
Al6 0.00478 0.01487 0.00204
Al7 0.00323 0.00383 -0.00521
Al8 0.30400 -0.02347 0.00712
Al9 -0.04195 0.01847 -0.01589
Al10 -0.00293 0.00113 -0.00040
P1 0.02168 0.00840 0.00427
P2 0.00307 -0.00662 0.00429
P3 -0.00122 -0.00202 0.00365
P4 -0.03366 0.01247 0.07884

Al8 moved by 0.00467 0.01426 0.00000; energy -24427.752417
N1 0.00018 0.00000 -0.00001
N2 -0.00095 -0.00122 -0.00024
N3 0.00145 -0.00251 -0.00012
N4 0.00026 0.00381 0.00046
N5 0.00082 0.00133 -0.00043
N6 0.00005 0.00045 -0.00101
O1 0.00054 0.00146 0.00240
O2 -0.00055 0.00265 -0.00062
O3 0.00453 0.00448 0.01008
O4 0.06730 0.06363 -0.01743
O5 0.00002 -0.00383 0.00075
O6 -0.00433 -0.00994 -0.00857
O7 -0.00335 -0.01119 -0.00814
O8 0.00410 0.04418 0.03441
O9 0.00389 -0.00653 -0.00123
O10 -0.01053 0.00313 0.00701
O11 0.00623 -0.00976 0.00283
O12 -0.00206 -0.01033 0.00561
O13 0.00364 0.00412 0.01094
O14 -0.00005 -0.00110 0.00123
O15 0.01876 0.02558 0.00683
O16 -0.03275 0.21346 -0.02369
O17 -0.00129 -0.02224 0.00058
O18 0.01288 -0.01768 -0.00784
O19 0.00030 -0.00272 0.00059
O20 -0.00250 -0.00554 0.00108
O21 0.00134 0.00564 -0.00003
O22 -0.00591 -0.00361 0.00999
O23 -0.00127 0.00301 -0.00237
O24 0.00980 0.02359 -0.00717
Al1 -0.00251 0.00508 0.00005
Al2 0.02158 0.02953 -0.00406
Al3 -0.00730 -0.00360 0.00168
Al4 -0.01454 0.01810 -0.00256
Al5 0.00299 -0.01782 0.00219
Al6 -0.01831 0.03329 0.03111
Al7 -0.00345 0.03595 -0.02974
Al8 -0.06282 -0.38256 0.00534
Al9 0.00560 -0.00345 -0.00243
Al10 -0.00378 0.00346 -0.00307
P1 -0.00627 0.02631 0.03738
P2 0.00354 0.01584 -0.00087
P3 0.00280 -0.00586 -0.00917
P4 0.01196 -0.04657 -0.04180

Al8 moved by -0.00467 -0.01426 0.00000; energy -24427.752475
N1 0.00002 -0.00010 -0.00096
N2 -0.00086 0.00073 0.00032
N3 -0.00114 0.00143 0.00165
N4 0.00055 -0.00268 -0.00089
N5 -0.00035 -0.00044 -0.00060
N6 -0.00044 0.00015 -0.00130
O1 0.00107 -0.00038 -0.00058
O2 -0.00017 -0.00448 0.00234
O3 -0.00427 -0.00511 -0.01066
O4 -0.07310 -0.06507 0.02207
O5 0.00072 0.00434 -0.00026
O6 0.00395 0.01012 0.00673
O7 0.00477 0.01294 0.00811
O8 -0.00399 -0.04932 -0.03441
O9 -0.00483 0.00736 0.00152
O10 0.00994 -0.00397 -0.00729
O11 -0.00628 0.01098 -0.00247
O12 0.00155 0.01151 -0.00702
O13 -0.00288 -0.00201 -0.01091
O14 0.00030 0.00065 -0.00380
O15 -0.01909 -0.02638 -0.00824
O16 0.02709 -0.19533 0.02152
O17 0.00247 0.02166 -0.00011
O18 -0.01189 0.01665 0.00695
O19 0.00156 0.00375 -0.00012
O20 0.00070 0.00452 -0.00039
O21 -0.00238 -0.00613 -0.00102
O22 0.00559 0.00368 -0.01002
O23 0.00159 -0.00271 0.00373
O24 -0.00958 -0.02309 0.00631
Al1 0.00095 -0.00515 0.00152
Al2 -0.02018 -0.03064 0.00386
Al3 0.00674 0.00392 -0.00238
Al4 0.01380 -0.01565 0.00196
Al5 -0.00147 0.01907 -0.00406
Al6 0.01862 -0.03505 -0.03177
Al7 0.00334 -0.03844 0.03010
Al8 0.07381 0.36587 -0.00392
Al9 -0.00448 0.00684 0.00140
Al10 0.00234 -0.00384 0.00200
P1 0.00480 -0.02198 -0.03428
P2 -0.00421 -0.01673 0.00299
P3 -0.00292 0.00354 0.01050
P4 -0.01177 0.04497 0.04187

Al8 moved by 0.00465 0.00108 0.01422; energy -24427.752260
N1 0.00026 -0.00014 -0.00114
N2 -0.00161 -0.00221 -0.00122
N3 -0.00057 -0.00098 0.00136
N4 0.00116 0.00073 -0.00096
N5 0.00088 0.00197 0.00022
N6 0.00049 0.00111 -0.00067
O1 0.00090 0.00136 -0.00053
O2 -0.00415 0.01816 -0.01054
O3 0.00838 0.00136 -0.00566
O4 0.00139 0.00563 0.03445
O5 0.00096 0.00099 -0.00632
O6 -0.00067 -0.00477 -0.00226
O7 -0.01198 -0.00966 0.01077
O8 0.00122 0.00399 0.12319
O9 -0.00109 0.00010 0.00445
O10 -0.00651 0.00092 -0.00209
O11 0.00105 0.00125 0.00267
O12 -0.00033 0.00206 0.00000
O13 -0.00401 0.01049 -0.00530
O14 -0.00004 0.00407 -0.00805
O15 0.10006 -0.00942 0.12781
O16 0.01131 -0.02073 0.03651
O17 -0.00185 0.00238 0.00448
O18 0.01345 -0.00495 0.01898
O19 0.00116 0.00099 -0.00201
O20 -0.00474 0.00858 0.00871
O21 0.00438 0.00564 -0.00762
O22 0.00126 0.00131 -0.00113
O23 -0.00821 -0.00403 -0.02182
O24 0.00391 -0.00548 0.00132
Al1 -0.00017 -0.00825 0.00411
Al2 0.00888 -0.00624 -0.01756
Al3 0.00324 -0.01107 0.05069
Al4 -0.00631 0.00010 -0.00906
Al5 0.00701 -0.00925 0.04361
Al6 -0.00194 0.01375 -0.01138
Al7 0.00049 -0.01389 -0.00326
Al8 -0.11276 -0.00684 -0.38670
Al9 0.03149 -0.02217 0.00350
Al10 0.00243 -0.00368 0.00426
P1 -0.00685 0.06612 -0.00177
P2 0.00013 0.00257 0.00941
P3 -0.00498 -0.00748 0.00769
P4 -0.02712 -0.00442 0.00888

Al8 moved by -0.00465 -0.00108 -0.01422; energy -24427.752268
N1 -0.00006 0.00005 0.00015
N2 -0.00020 0.00175 0.00131
N3 0.00083 -0.00008 0.00019
N4 -0.00033 0.00035 0.00052
N5 -0.00039 -0.00108 -0.00124
N6 -0.00087 -0.00051 -0.00163
O1 0.00073 -0.00032 0.00233
O2 0.00337 -0.01983 0.01223
O3 -0.00791 -0.00197 0.00513
O4 -0.00124 -0.00556 -0.03320
O5 -0.00022 -0.00049 0.00686
O6 0.00031 0.00495 0.00051
O7 0.01342 0.01137 -0.01116
O8 0.00023 -0.01412 -0.13522
O9 0.00016 0.00073 -0.00410
O10 0.00597 -0.00176 0.00183
O11 -0.00106 -0.00014 -0.00240
O12 -0.00020 -0.00094 -0.00130
O13 0.00479 -0.00863 0.00529
O14 0.00028 -0.00455 0.00546
O15 -0.08845 0.00644 -0.11762
O16 -0.01092 0.01967 -0.03607
O17 0.00292 -0.00297 -0.00400
O18 -0.01223 0.00373 -0.02021
O19 0.00072 0.00003 0.00251
O20 0.00289 -0.00949 -0.00797
O21 -0.00550 -0.00627 0.00659
O22 -0.00154 -0.00125 0.00092
O23 0.00850 0.00435 0.02318
O24 -0.00367 0.00588 -0.00198
Al1 -0.00141 0.00810 -0.00260
Al2 -0.00708 0.00529 0.01728
Al3 -0.00359 0.01104 -0.05079
Al4 0.00542 0.00239 0.00840
Al5 -0.00536 0.01062 -0.04610
Al6 0.00249 -0.01576 0.01041
Al7 -0.00031 0.01119 0.00396
Al8 0.09741 0.01686 0.38926
Al9 -0.03006 0.02533 -0.00442
Al10 -0.00395 0.00342 -0.00530
P1 0.00530 -0.06260 0.00558
P2 -0.00084 -0.00343 -0.00740
P3 0.00484 0.00535 -0.00619
P4 0.02681 0.00284 -0.00903

Al9 moved by 0.01500 0.00000 0.00001; energy -24427.751640
N1 -0.00079 0.00123 -0.00053
N2 -0.00159 -0.00075 -0.00070
N3 0.00124 -0.00100 0.00295
N4 -0.00021 -0.00063 -0.00120
N5 0.00062 0.00082 0.00035
N6 0.00040 -0.00102 -0.00071
O1 0.00161 -0.00040 0.00160
O2 0.06154 0.02435 -0.03818
O3 -0.03159 0.00301 -0.00448
O4 -0.03109 -0.00120 0.01282
O5 -0.00035 0.00232 -0.00199
O6 -0.00194 0.00395 -0.00160
O7 -0.00758 0.00125 0.00604
O8 -0.00396 -0.00251 -0.00397
O9 0.00687 -0.00401 -0.00472
O10 0.11202 0.05710 0.07265
O11 0.00183 0.00181 0.00141
O12 -0.00908 0.01110 -0.00579
O13 -0.00015 0.00293 0.00022
O14 0.00114 -0.00673 0.00261
O15 0.10958 -0.06395 0.00967
O16 -0.00808 0.00815 -0.00121
O17 -0.00157 0.00953 0.00252
O18 0.00196 -0.00775 -0.01245
O19 -0.00726 -0.00096 -0.00070
O20 0.07898 -0.04768 -0.07321
O21 -0.00003 -0.00265 -0.00235
O22 -0.00011 -0.00085 0.00047
O23 0.00494 0.00635 0.01162
O24 -0.01639 -0.01658 0.00387
Al1 -0.00039 0.02734 -0.00133
Al2 0.03090 -0.02124 -0.01741
Al3 0.05736 -0.01529 -0.07044
Al4 -0.02283 -0.00715 -0.00069
Al5 -0.00425 -0.00290 0.00091
Al6 0.00446 -0.00089 -0.00388
Al7 0.00004 -0.00522 -0.00164
Al8 0.04211 -0.00809 0.01923
Al9 -0.48454 0.03838 0.08399
Al10 -0.00024 -0.00106 -0.00025
P1 0.00992 0.00309 0.00471
P2 0.00684 -0.01284 0.00869
P3 0.00005 0.00398 -0.00085
P4 0.09963 0.02662 0.00396

Al9 moved by -0.01500 0.00000 -0.00001; energy -24427.751609
N1 0.00099 -0.00129 -0.00047
N2 -0.00021 0.00028 0.00079
N3 -0.00092 -0.00007 -0.00141
N4 0.00102 0.00171 0.00078
N5 -0.00015 0.00006 -0.00138
N6 -0.00079 0.00159 -0.00158
O1 0.00001 0.00146 0.00021
O2 -0.06378 -0.02816 0.04254
O3 0.03202 -0.00371 0.00381
O4 0.03027 0.00087 -0.01105
O5 0.00109 -0.00178 0.00247
O6 0.00159 -0.00368 -0.00018
O7 0.00906 0.00036 -0.00633
O8 0.00386 -0.00306 0.00479
O9 -0.00781 0.00477 0.00504
O10 -0.10402 -0.05233 -0.06659
O11 -0.00186 -0.00067 -0.00107
O12 0.00849 -0.00974 0.00437
O13 0.00090 -0.00092 -0.00024
O14 -0.00089 0.00625 -0.00520
O15 -0.11881 0.07060 -0.01146
O16 0.00787 -0.00726 0.00115
O17 0.00269 -0.01033 -0.00202
O18 -0.00068 0.00667 0.01156
O19 0.00908 0.00200 0.00116
O20 -0.08047 0.04471 0.07101
O21 -0.00106 0.00206 0.00131
O22 -0.00018 0.00091 -0.00061
O23 -0.00465 -0.00605 -0.01029
O24 0.01659 0.01695 -0.00472
Al1 -0.00111 -0.02743 0.00289
Al2 -0.02913 0.01982 0.01668
Al3 -0.05845 0.01576 0.07123
Al4 0.02212 0.00982 0.00018
Al5 0.00577 0.00435 -0.00299
Al6 -0.00389 -0.00105 0.00313
Al7 0.00008 0.00253 0.00209
Al8 -0.04309 0.00920 -0.01918
Al9 0.48836 -0.04516 -0.09164
Al10 -0.00121 0.00071 -0.00079
P1 -0.01177 0.00108 -0.00094
P2 -0.00752 0.01175 -0.00650
P3 -0.00020 -0.00617 0.00231
P4 -0.09919 -0.02742 -0.00287

Al9 moved by 0.00467 0.01426 0.00000; energy -24427.752923
N1 -0.00212 0.00295 0.00207
N2 -0.00046 0.00028 -0.00087
N3 -0.00144 -0.00232 0.00518
N4 0.00168 0.00062 -0.00291
N5 -0.00002 0.00028 -0.00067
N6 0.00074 -0.00199 -0.00167
O1 0.00113 -0.00192 0.00281
O2 0.04215 0.08803 -0.05118
O3 -0.01981 0.00482 -0.00798
O4 -0.00922 0.00714 0.01383
O5 -0.00018 -0.00127 0.00077
O6 -0.00118 -0.00558 -0.00227
O7 0.00041 0.00294 0.00024
O8 -0.00067 0.00460 0.00339
O9 0.00289 -0.01854 -0.00416
O10 0.09060 0.06757 0.06326
O11 -0.00021 -0.00401 -0.00223
O12 0.00176 0.00106 0.00118
O13 0.00110 -0.00159 -0.00005
O14 0.00071 -0.00978 0.00701
O15 -0.02619 0.05537 -0.00817
O16 0.00068 -0.00588 0.00362
O17 0.00357 -0.00685 -0.00179
O18 -0.01186 0.00105 -0.01622
O19 -0.00568 -0.00642 0.00077
O20 -0.02341 0.06816 0.06020
O21 -0.00233 -0.00534 -0.00215
O22 0.00051 -0.00317 0.00208
O23 0.00337 0.00689 -0.00627
O24 -0.01086 -0.01495 0.00215
Al1 0.01218 0.04117 -0.01318
Al2 -0.01609 -0.00604 -0.00158
Al3 0.00938 -0.04942 0.00361
Al4 -0.00270 0.03040 0.02760
Al5 0.00047 0.00260 0.00457
Al6 -0.00269 0.01769 -0.00277
Al7 -0.00146 0.00592 -0.00079
Al8 -0.00318 -0.00223 -0.01240
Al9 -0.11285 -0.29409 -0.06814
Al10 -0.00018 0.00423 -0.00111
P1 0.00714 -0.00697 0.00775
P2 0.00422 0.00675 0.00143
P3 0.00122 0.00941 -0.00555
P4 0.06890 0.01845 0.00057

Al9 moved by -0.00467 -0.01426 0.00000; energy -24427.752863
N1 0.00232 -0.00298 -0.00307
N2 -0.00134 -0.00075 0.00096
N3 0.00170 0.00110 -0.00346
N4 -0.00083 0.00050 0.00242
N5 0.00048 0.00060 -0.00036
N6 -0.00114 0.00254 -0.00061
O1 0.00049 0.00298 -0.00098
O2 -0.04752 -0.09407 0.05883
O3 0.02019 -0.00543 0.00738
O4 0.00843 -0.00735 -0.01207
O5 0.00092 0.00176 -0.00026
O6 0.00080 0.00579 0.00047
O7 0.00110 -0.00138 -0.00059
O8 0.00055 -0.01015 -0.00266
O9 -0.00391 0.01954 0.00452
O10 -0.08467 -0.06640 -0.05929
O11 0.00017 0.00514 0.00261
O12 -0.00227 0.00004 -0.00251
O13 -0.00036 0.00363 0.00004
O14 -0.00045 0.00931 -0.00964
O15 0.02636 -0.05677 0.00763
O16 -0.00090 0.00688 -0.00367
O17 -0.00255 0.00603 0.00231
O18 0.01327 -0.00238 0.01536
O19 0.00760 0.00738 -0.00033
O20 0.02288 -0.06878 -0.06067
O21 0.00126 0.00478 0.00110
O22 -0.00076 0.00323 -0.00220
O23 -0.00298 -0.00653 0.00764
O24 0.01100 0.01552 -0.00301
Al1 -0.01406 -0.04141 0.01520
Al2 0.01765 0.00518 0.00121
Al3 -0.00946 0.04951 -0.00464
Al4 0.00206 -0.02801 -0.02888
Al5 0.00105 -0.00122 -0.00659
Al6 0.00344 -0.01979 0.00201
Al7 0.00157 -0.00863 0.00122
Al8 0.00250 0.00290 0.01275
Al9 0.11065 0.30037 0.05778
Al10 -0.00125 -0.00457 0.00002
P1 -0.00903 0.01120 -0.00395
P2 -0.00497 -0.00755 0.00065
P3 -0.00138 -0.01165 0.00699
P4 -0.06859 -0.02014 0.00027

Al9 moved by 0.00465 0.00108 0.01422; energy -24427.752664
N1 0.00005 -0.00009 -0.00068
N2 0.00055 0.00042 0.00071
N3 0.00259 0.00062 0.00103
N4 -0.00135 0.00118 -0.00046
N5 -0.00130 -0.00063 -0.00010
N6 0.00019 0.00104 -0.00101
O1 -0.00096 0.00074 -0.00208
O2 -0.01571 -0.02710 0.06402
O3 -0.01706 -0.00145 -0.00007
O4 -0.01612 0.00645 0.02074
O5 0.00033 0.00181 -0.00155
O6 0.00063 0.00096 0.00180
O7 -0.00033 0.00087 -0.00177
O8 -0.00457 0.00175 -0.00569
O9 -0.00298 -0.00372 0.01098
O10 0.10880 0.06224 0.09415
O11 0.00101 -0.00410 -0.00452
O12 0.00119 0.00228 0.00733
O13 0.00051 -0.00138 -0.00435
O14 -0.00040 0.00321 -0.00579
O15 0.04290 -0.02868 0.05057
O16 -0.00372 0.00030 0.00164
O17 0.00396 -0.01213 -0.00022
O18 -0.01540 -0.00803 -0.01905
O19 0.00419 0.00341 0.00060
O20 -0.05090 0.07018 0.12853
O21 -0.00192 -0.00227 -0.00509
O22 0.00074 -0.00131 -0.00444
O23 0.00575 -0.00735 -0.01284
O24 -0.01428 -0.01635 0.00672
Al1 -0.00194 -0.01700 -0.00492
Al2 -0.02140 0.00249 -0.01391
Al3 -0.04437 0.01731 -0.00300
Al4 0.00177 0.03962 0.01045
Al5 0.00369 0.00341 0.01494
Al6 0.00434 0.00587 -0.01001
Al7 -0.00101 0.00148 0.00592
Al8 0.02626 -0.00892 0.00444
Al9 -0.06958 -0.09943 -0.33708
Al10 -0.00080 0.00099 0.00585
P1 0.01090 -0.00153 0.01601
P2 -0.00320 -0.00346 -0.00038
P3 0.00185 -0.00018 0.00968
P4 0.06710 0.01649 -0.01708

Al9 moved by -0.00465 -0.00108 -0.01422; energy -24427.752691
N1 0.00015 0.00003 -0.00029
N2 -0.00237 -0.00089 -0.00062
N3 -0.00232 -0.00170 0.00047
N4 0.00218 -0.00011 0.00005
N5 0.00179 0.00153 -0.00095
N6 -0.00058 -0.00046 -0.00129
O1 0.00258 0.00029 0.00390
O2 0.01368 0.02420 -0.06174
O3 0.01738 0.00081 -0.00047
O4 0.01531 -0.00671 -0.01895
O5 0.00039 -0.00128 0.00212
O6 -0.00099 -0.00072 -0.00356
O7 0.00196 0.00072 0.00135
O8 0.00452 -0.00736 0.00644
O9 0.00204 0.00448 -0.01072
O10 -0.10033 -0.05811 -0.09071
O11 -0.00107 0.00527 0.00483
O12 -0.00173 -0.00109 -0.00865
O13 0.00023 0.00334 0.00430
O14 0.00066 -0.00372 0.00328
O15 -0.04296 0.02850 -0.05073
O16 0.00350 0.00063 -0.00177
O17 -0.00285 0.01128 0.00066
O18 0.01695 0.00707 0.01825
O19 -0.00237 -0.00242 -0.00009
O20 0.05396 -0.07548 -0.13185
O21 0.00080 0.00162 0.00405
O22 -0.00101 0.00136 0.00428
O23 -0.00524 0.00754 0.01407
O24 0.01445 0.01677 -0.00754
Al1 0.00036 0.01708 0.00638
Al2 0.02285 -0.00347 0.01362
Al3 0.04342 -0.01731 0.00190
Al4 -0.00231 -0.03742 -0.01097
Al5 -0.00210 -0.00183 -0.01690
Al6 -0.00376 -0.00784 0.00928
Al7 0.00114 -0.00418 -0.00538
Al8 -0.02725 0.00991 -0.00393
Al9 0.05885 0.10239 0.33542
Al10 -0.00065 -0.00131 -0.00693
P1 -0.01299 0.00577 -0.01231
P2 0.00254 0.00251 0.00236
P3 -0.00199 -0.00194 -0.00825
P4 -0.06682 -0.01774 0.01758

Al10 moved by 0.01500 0.00000 0.00001; energy -24427.751415
N1 0.00182 0.00073 0.00047
N2 -0.00007 -0.00036 0.00073
N3 -0.00002 0.00051 0.00027
N4 0.00065 -0.00037 -0.00079
N5 -0.00031 0.00183 -0.00176
N6 0.00071 0.00180 -0.00230
O1 0.18738 0.10158 -0.00896
O2 -0.00155 0.00222 0.00024
O3 0.00133 -0.00175 -0.00058
O4 0.00040 -0.00045 -0.00024
O5 0.02474 0.01525 -0.02128
O6 0.00257 0.00322 0.00104
O7 -0.00065 0.00103 0.00186
O8 -0.00465 0.00825 0.00106
O9 0.00051 0.00062 -0.00588
O10 -0.00053 -0.00112 -0.00040
O11 0.04093 0.01786 0.03068
O12 -0.00153 -0.00092 0.00251
O13 0.14078 -0.08833 0.02140
O14 -0.01959 0.01118 -0.02012
O15 -0.00073 0.00035 -0.00026
O16 -0.00398 0.00206 -0.00999
O17 -0.00073 -0.00205 -0.00067
O18 0.00307 -0.00232 0.00009
O19 -0.00411 -0.00115 0.00180
O20 -0.00067 -0.00212 -0.00012
O21 -0.03116 -0.01179 -0.00147
O22 -0.03728 0.00571 0.01163
O23 0.00095 0.00807 0.00643
O24 0.00130 -0.00085 -0.00273
Al1 0.00763 -0.00491 0.01190
Al2 0.00140 0.00089 -0.00096
Al3 -0.00244 -0.00063 -0.00316
Al4 -0.00095 0.00589 0.00657
Al5 0.02963 -0.02779 -0.00950
Al6 -0.00275 0.00002 0.00625
Al7 0.05875 0.01353 0.05478
Al8 0.00180 -0.00356 0.00303
Al9 0.00111 0.00200 -0.00079
Al10 -0.51227 -0.05904 -0.06081
P1 -0.00075 -0.00327 -0.00524
P2 0.00236 0.00173 -0.01872
P3 0.11752 0.00410 0.01156
P4 -0.00062 0.00235 0.00242

Al10 moved by -0.01500 0.00000 -0.00001; energy -24427.751396
N1 -0.00161 -0.00079 -0.00146
N2 -0.00176 -0.00012 -0.00065
N3 0.00031 -0.00154 0.00127
N4 0.00018 0.00144 0.00035
N5 0.00080 -0.00091 0.00072
N6 -0.00110 -0.00122 -0.00002
O1 -0.20265 -0.11140 0.01151
O2 0.00084 -0.00390 0.00148
O3 -0.00103 0.00113 -0.00004
O4 -0.00111 0.00024 0.00204
O5 -0.02460 -0.01561 0.02302
O6 -0.00297 -0.00306 -0.00297
O7 0.00208 0.00055 -0.00221
O8 0.00455 -0.01387 -0.00030
O9 -0.00144 0.00020 0.00628
O10 0.00001 0.00027 0.00003
O11 -0.04175 -0.01732 -0.03102
O12 0.00103 0.00217 -0.00404
O13 -0.13007 0.08149 -0.01901
O14 0.02003 -0.01163 0.01771
O15 0.00138 -0.00121 -0.00032
O16 0.00380 -0.00115 0.00992
O17 0.00185 0.00133 0.00112
O18 -0.00185 0.00112 -0.00124
O19 0.00620 0.00216 -0.00131
O20 -0.00114 0.00122 0.00088
O21 0.02991 0.01123 0.00030
O22 0.03702 -0.00554 -0.01182
O23 -0.00061 -0.00777 -0.00507
O24 -0.00114 0.00121 0.00195
Al1 -0.00927 0.00485 -0.01055
Al2 0.00035 -0.00197 0.00063
Al3 0.00183 0.00083 0.00266
Al4 0.00007 -0.00343 -0.00729
Al5 -0.02800 0.02904 0.00755
Al6 0.00338 -0.00197 -0.00697
Al7 -0.05798 -0.01628 -0.05303
Al8 -0.00264 0.00433 -0.00284
Al9 0.00014 0.00119 -0.00025
Al10 0.51909 0.08098 0.05478
P1 -0.00100 0.00742 0.00917
P2 -0.00344 -0.00265 0.02105
P3 -0.11833 -0.00729 -0.01001
P4 0.00067 -0.00378 -0.00201

Al10 moved by 0.00467 0.01426 0.00000; energy -24427.752092
N1 0.00255 0.00027 -0.00115
N2 -0.00136 -0.00006 -0.00068
N3 -0.00025 0.00021 0.00069
N4 0.00092 -0.00049 -0.00100
N5 0.00100 0.00181 -0.00046
N6 0.00023 0.00182 0.00025
O1 0.15573 0.10815 -0.00765
O2 -0.00094 -0.00328 -0.00030
O3 -0.00035 -0.00365 -0.00132
O4 -0.00044 -0.00300 0.00068
O5 0.02249 0.09302 -0.09734
O6 0.00477 0.01526 0.00962
O7 0.00191 -0.00142 -0.00125
O8 0.00094 -0.01395 0.00176
O9 0.00016 0.00087 -0.00761
O10 -0.00051 -0.00264 -0.00088
O11 0.02980 0.10201 0.10468
O12 -0.00196 -0.00402 0.00994
O13 -0.04086 0.07601 -0.00153
O14 -0.01116 0.01807 -0.02329
O15 0.00006 -0.00187 -0.00120
O16 -0.00191 0.00590 0.00520
O17 -0.00762 -0.00061 -0.00490
O18 0.00540 -0.00666 -0.00059
O19 -0.01506 0.00381 0.00687
O20 -0.00080 -0.00482 -0.00032
O21 -0.01100 -0.00663 -0.00418
O22 -0.01876 0.01365 0.01005
O23 0.00073 -0.01006 -0.00392
O24 0.00061 0.00001 -0.00197
Al1 0.00569 -0.00266 0.00991
Al2 0.00101 0.00563 -0.00364
Al3 0.00205 0.00888 0.00275
Al4 0.00135 0.01694 0.01978
Al5 -0.00842 0.02131 -0.00257
Al6 -0.00121 -0.00962 0.00295
Al7 0.03426 -0.03802 0.00000
Al8 -0.00095 0.00324 -0.00247
Al9 -0.00007 0.00639 0.00047
Al10 -0.22276 -0.37243 0.00085
P1 -0.00451 0.01118 0.00378
P2 0.01384 -0.01407 -0.04241
P3 0.06489 -0.01849 0.01996
P4 0.00051 0.00397 0.00242

Al10 moved by -0.00467 -0.01426 0.00000; energy -24427.752091
N1 -0.00229 -0.00031 0.00011
N2 -0.00047 -0.00046 0.00077
N3 0.00054 -0.00124 0.00083
N4 -0.00009 0.00156 0.00057
N5 -0.00053 -0.00088 -0.00058
N6 -0.00062 -0.00126 -0.00252
O1 -0.16659 -0.11135 0.00989
O2 0.00022 0.00166 0.00201
O3 0.00067 0.00302 0.00075
O4 -0.00027 0.00277 0.00113
O5 -0.02124 -0.09025 0.09173
O6 -0.00515 -0.01507 -0.01137
O7 -0.00047 0.00302 0.00087
O8 -0.00105 0.00833 -0.00100
O9 -0.00109 -0.00004 0.00797
O10 0.00000 0.00177 0.00051
O11 -0.02854 -0.09834 -0.09774
O12 0.00144 0.00529 -0.01146
O13 0.04263 -0.07369 0.00167
O14 0.01143 -0.01856 0.02075
O15 0.00059 0.00102 0.00064
O16 0.00173 -0.00503 -0.00515
O17 0.00878 -0.00006 0.00542
O18 -0.00417 0.00548 -0.00057
O19 0.01699 -0.00277 -0.00640
O20 -0.00100 0.00395 0.00105
O21 0.00990 0.00594 0.00305
O22 0.01850 -0.01348 -0.01019
O23 -0.00050 0.01035 0.00527
O24 -0.00045 0.00031 0.00120
Al1 -0.00726 0.00249 -0.00837
Al2 0.00074 -0.00676 0.00331
Al3 -0.00263 -0.00875 -0.00333
Al4 -0.00223 -0.01457 -0.02032
Al5 0.01011 -0.01964 0.00060
Al6 0.00179 0.00768 -0.00373
Al7 -0.03443 0.03498 0.00034
Al8 0.00012 -0.00241 0.00264
Al9 0.00131 -0.00322 -0.00150
Al10 0.23130 0.37150 -0.00314
P1 0.00277 -0.00703 0.00014
P2 -0.01464 0.01318 0.04457
P3 -0.06532 0.01622 -0.01842
P4 -0.00051 -0.00534 -0.00206

Al10 moved by 0.00465 0.00108 0.01422; energy -24427.751604
N1 0.00167 -0.00261 0.00309
N2 -0.00012 -0.00070 0.00036
N3 0.00020 -0.00169 0.00138
N4 -0.00031 0.00173 -0.00003
N5 -0.00054 0.00132 -0.00129
N6 -0.00376 0.00197 -0.00469
O1 0.05961 0.03465 0.01865
O2 0.00043 0.00233 -0.00188
O3 0.00027 0.00007 -0.00193
O4 0.00089 0.00072 -0.00344
O5 -0.00788 -0.07472 0.12032
O6 -0.00576 -0.00674 -0.02445
O7 0.00218 0.00052 -0.00116
O8 -0.00104 -0.00158 0.00129
O9 0.00062 -0.00020 -0.01642
O10 -0.00129 -0.00027 -0.00235
O11 0.04281 0.10619 0.17829
O12 -0.00152 0.01013 -0.02171
O13 0.05567 -0.02490 0.04485
O14 -0.00905 -0.00151 -0.00064
O15 0.00013 0.00015 -0.00470
O16 -0.00663 0.00641 -0.00928
O17 -0.01252 -0.00421 -0.01801
O18 0.00895 -0.00877 -0.00138
O19 0.01977 -0.00025 -0.01126
O20 -0.00268 -0.00445 -0.00581
O21 -0.01095 -0.00437 0.00242
O22 -0.01746 0.00460 0.01024
O23 0.00291 0.00056 0.00588
O24 -0.00119 -0.00105 -0.00461
Al1 -0.00672 -0.00478 0.01210
Al2 0.00623 0.00192 0.01310
Al3 -0.00209 0.00076 0.00040
Al4 0.00342 0.02414 0.03612
Al5 0.00743 -0.00715 -0.01190
Al6 0.01123 -0.00104 0.02545
Al7 0.07812 -0.00936 0.02910
Al8 0.00005 -0.00305 0.00572
Al9 0.00096 0.00142 0.00585
Al10 -0.22458 -0.03760 -0.44093
P1 -0.00700 0.00368 -0.00324
P2 -0.02754 -0.00905 0.08103
P3 0.04603 0.00734 -0.01100
P4 0.00106 -0.00060 0.00644

Al10 moved by -0.00465 -0.00108 -0.01422; energy -24427.751685
N1 -0.00147 0.00252 -0.00411
N2 -0.00169 0.00022 -0.00028
N3 0.00009 0.00064 0.00015
N4 0.00113 -0.00064 -0.00040
N5 0.00103 -0.00042 0.00026
N6 0.00330 -0.00144 0.00244
O1 -0.05766 -0.03352 -0.01579
O2 -0.00113 -0.00400 0.00354
O3 0.00000 -0.00066 0.00128
O4 -0.00161 -0.00091 0.00525
O5 0.01112 0.08172 -0.12718
O6 0.00532 0.00680 0.02282
O7 -0.00077 0.00106 0.00089
O8 0.00094 -0.00395 -0.00045
O9 -0.00152 0.00097 0.01674
O10 0.00080 -0.00058 0.00197
O11 -0.03875 -0.09414 -0.16378
O12 0.00097 -0.00895 0.02014
O13 -0.05444 0.02651 -0.04538
O14 0.00938 0.00116 -0.00214
O15 0.00050 -0.00098 0.00412
O16 0.00636 -0.00542 0.00928
O17 0.01361 0.00338 0.01852
O18 -0.00765 0.00750 0.00029
O19 -0.01789 0.00121 0.01170
O20 0.00088 0.00353 0.00658
O21 0.00980 0.00375 -0.00357
O22 0.01705 -0.00445 -0.01032
O23 -0.00261 -0.00027 -0.00462
O24 0.00138 0.00148 0.00381
Al1 0.00508 0.00471 -0.01053
Al2 -0.00445 -0.00296 -0.01352
Al3 0.00151 -0.00063 -0.00083
Al4 -0.00423 -0.02136 -0.03659
Al5 -0.00591 0.00867 0.00991
Al6 -0.01072 -0.00093 -0.02624
Al7 -0.07656 0.00665 -0.02834
Al8 -0.00087 0.00374 -0.00559
Al9 0.00028 0.00175 -0.00687
Al10 0.21402 0.01946 0.43192
P1 0.00521 0.00047 0.00700
P2 0.02723 0.00893 -0.07907
P3 -0.04603 -0.00975 0.01295
P4 -0.00103 -0.00092 -0.00598

P1 moved by 0.01500 0.00000 0.00001; energy -24427.750781
N1 0.00126 0.00142 -0.00182
N2 0.00104 -0.00067 0.00243
N3 -0.00078 -0.00096 0.00075
N4 0.00156 0.00100 -0.00035
N5 0.00022 0.00179 -0.00211
N6 0.00346 0.00036 0.00238
O1 0.00302 0.00115 0.00120
O2 0.00026 -0.00169 -0.00424
O3 0.00141 0.00056 0.00175
O4 -0.00111 0.01225 0.01409
O5 -0.00051 -0.00108 0.00388
O6 -0.00047 -0.00144 0.00034
O7 0.34416 0.02903 -0.16675
O8 0.04461 -0.00858 -0.00415
O9 -0.00994 0.00733 -0.00484
O10 -0.00429 -0.00113 0.00074
O11 -0.01304 0.01078 0.00449
O12 -0.00156 -0.00343 0.00897
O13 -0.00091 0.00169 0.00201
O14 0.00134 0.00106 -0.00317
O15 0.00229 -0.00579 -0.00717
O16 0.00039 -0.00281 -0.00167
O17 -0.01871 -0.01250 0.00564
O18 0.16116 -0.03382 0.16220
O19 0.00383 -0.00009 -0.00026
O20 -0.02502 -0.00023 -0.00006
O21 -0.00059 -0.00222 -0.00211
O22 0.00235 -0.00538 -0.00445
O23 0.00360 -0.00046 0.00004
O24 -0.00061 0.00483 0.00088
Al1 -0.00290 -0.00259 0.00789
Al2 0.04882 0.00116 -0.05287
Al3 -0.00512 -0.00109 0.00655
Al4 0.05560 -0.02312 0.01987
Al5 -0.00276 0.00158 -0.00224
Al6 0.00528 -0.00044 -0.00313
Al7 0.01120 0.00631 0.00364
Al8 -0.02290 0.00184 0.00068
Al9 0.01140 0.00656 0.00817
Al10 -0.00055 -0.00411 -0.00674
P1 -0.59359 0.02032 0.01728
P2 -0.00299 0.00609 -0.00476
P3 -0.00523 0.00102 0.00654
P4 0.00534 -0.00451 -0.00955

P1 moved by -0.01500 0.00000 -0.00001; energy -24427.750669
N1 -0.00109 -0.00146 0.00069
N2 -0.00287 0.00022 -0.00236
N3 0.00107 -0.00007 0.00078
N4 -0.00074 0.00006 -0.00008
N5 0.00034 -0.00090 0.00111
N6 -0.00392 0.00018 -0.00453
O1 -0.00138 -0.00007 0.00062
O2 -0.00094 0.00002 0.00597
O3 -0.00115 -0.00118 -0.00236
O4 0.00034 -0.01259 -0.01235
O5 0.00121 0.00163 -0.00333
O6 0.00012 0.00169 -0.00211
O7 -0.37630 -0.03269 0.18515
O8 -0.04470 0.00278 0.00479
O9 0.00911 -0.00658 0.00521
O10 0.00379 0.00025 -0.00110
O11 0.01299 -0.00955 -0.00415
O12 0.00100 0.00464 -0.01033
O13 0.00157 0.00048 -0.00206
O14 -0.00106 -0.00148 0.00060
O15 -0.00162 0.00494 0.00667
O16 -0.00065 0.00388 0.00173
O17 0.01980 0.01182 -0.00520
O18 -0.15386 0.02969 -0.15153
O19 -0.00198 0.00113 0.00076
O20 0.02329 -0.00066 0.00073
O21 -0.00041 0.00171 0.00101
O22 -0.00262 0.00550 0.00431
O23 -0.00332 0.00076 0.00118
O24 0.00077 -0.00451 -0.00166
Al1 0.00129 0.00250 -0.00644
Al2 -0.04754 -0.00239 0.05308
Al3 0.00457 0.00128 -0.00706
Al4 -0.05635 0.02536 -0.02003
Al5 0.00434 -0.00034 0.00063
Al6 -0.00471 -0.00158 0.00239
Al7 -0.01106 -0.00921 -0.00319
Al8 0.02223 -0.00132 -0.00102
Al9 -0.01028 -0.00335 -0.00920
Al10 -0.00080 0.00363 0.00564
P1 0.61952 -0.00693 -0.04467
P2 0.00232 -0.00706 0.00677
P3 0.00499 -0.00333 -0.00509
P4 -0.00531 0.00313 0.00999

P1 moved by 0.00467 0.01426 0.00000; energy -24427.753182
N1 0.00114 0.00047 -0.00001
N2 0.00081 0.00293 0.00219
N3 0.00028 -0.00141 0.00002
N4 0.00031 0.00148 0.00061
N5 0.00087 -0.00071 -0.00188
N6 0.00261 0.00056 0.00028
O1 0.00034 -0.00313 -0.00005
O2 -0.00060 0.00318 0.00006
O3 0.00061 0.00115 -0.00087
O4 0.00560 0.00924 -0.00079
O5 0.00070 -0.00313 0.00196
O6 -0.00108 -0.00312 -0.00110
O7 0.14010 0.05895 -0.06103
O8 0.01088 0.08431 0.05234
O9 -0.00206 -0.00020 0.00083
O10 0.00039 0.00100 -0.00027
O11 0.00124 -0.00517 -0.00174
O12 -0.00124 -0.00174 0.00569
O13 0.00701 -0.01563 0.00386
O14 -0.00013 -0.00497 0.00007
O15 -0.00244 0.00268 -0.00912
O16 0.00385 -0.01533 -0.00809
O17 -0.00694 -0.00981 0.00301
O18 0.01746 0.05183 0.01467
O19 0.00180 -0.00107 0.00113
O20 -0.00374 0.00333 0.00430
O21 -0.00914 -0.01422 0.00506
O22 -0.00124 -0.00967 -0.00406
O23 0.00467 0.00755 0.00940
O24 0.00058 0.00127 -0.00087
Al1 -0.00202 0.00127 -0.00023
Al2 0.02472 -0.00410 -0.02847
Al3 -0.00310 -0.00793 0.00338
Al4 -0.00187 0.00356 -0.00382
Al5 -0.01011 0.02810 -0.05574
Al6 0.00021 0.00766 0.00135
Al7 0.00383 0.01797 0.00200
Al8 -0.01338 0.02708 0.06524
Al9 0.00495 -0.00632 -0.00111
Al10 -0.00575 0.00940 0.00000
P1 -0.17320 -0.24065 -0.00361
P2 -0.00065 0.00640 -0.00255
P3 0.00401 0.01801 0.00673
P4 -0.00026 -0.00108 0.00120

P1 moved by -0.00467 -0.01426 0.00000; energy -24427.753195
N1 -0.00098 -0.00053 -0.00103
N2 -0.00260 -0.00335 -0.00211
N3 0.00001 0.00038 0.00151
N4 0.00052 -0.00041 -0.00104
N5 -0.00032 0.00160 0.00087
N6 -0.00298 0.00004 -0.00254
O1 0.00123 0.00419 0.00187
O2 -0.00011 -0.00482 0.00170
O3 -0.00032 -0.00176 0.00025
O4 -0.00629 -0.00936 0.00260
O5 0.00001 0.00363 -0.00139
O6 0.00072 0.00333 -0.00067
O7 -0.14259 -0.05545 0.06256
O8 -0.01123 -0.07761 -0.04994
O9 0.00120 0.00092 -0.00045
O10 -0.00089 -0.00184 -0.00010
O11 -0.00121 0.00618 0.00199
O12 0.00070 0.00287 -0.00698
O13 -0.00622 0.01757 -0.00387
O14 0.00038 0.00449 -0.00259
O15 0.00308 -0.00345 0.00849
O16 -0.00402 0.01619 0.00801
O17 0.00803 0.00899 -0.00257
O18 -0.01834 -0.05247 -0.01851
O19 0.00008 0.00208 -0.00062
O20 0.00201 -0.00420 -0.00344
O21 0.00802 0.01359 -0.00604
O22 0.00095 0.00974 0.00397
O23 -0.00438 -0.00716 -0.00807
O24 -0.00041 -0.00088 0.00008
Al1 0.00042 -0.00133 0.00164
Al2 -0.02298 0.00326 0.02802
Al3 0.00250 0.00806 -0.00386
Al4 0.00080 -0.00076 0.00310
Al5 0.01154 -0.02649 0.05311
Al6 0.00034 -0.00958 -0.00204
Al7 -0.00381 -0.02061 -0.00151
Al8 0.01234 -0.02601 -0.06415
Al9 -0.00371 0.00938 0.00000
Al10 0.00433 -0.00972 -0.00105
P1 0.17800 0.22915 0.00640
P2 -0.00005 -0.00725 0.00452
P3 -0.00407 -0.02023 -0.00537
P4 0.00029 -0.00038 -0.00079

P1 moved by 0.00465 0.00108 0.01422; energy -24427.750890
N1 0.00232 -0.00194 0.00321
N2 -0.00024 -0.00006 0.00126
N3 -0.00086 0.00006 0.00102
N4 0.00155 0.00036 -0.00082
N5 0.00138 0.00133 -0.00105
N6 0.00253 0.00332 -0.00265
O1 0.00229 -0.00109 0.00144
O2 -0.00062 -0.00205 -0.00767
O3 -0.00088 0.00024 -0.00414
O4 0.00171 -0.00108 -0.00008
O5 0.00309 -0.00172 -0.00457
O6 -0.00109 0.00015 -0.00342
O7 -0.03970 0.00869 0.10130
O8 0.01096 0.03019 0.08877
O9 -0.00663 0.00707 -0.00884
O10 -0.00096 -0.00133 -0.00430
O11 -0.00500 0.01143 0.01385
O12 -0.00002 0.00248 -0.00413
O13 -0.00068 0.00305 0.00283
O14 -0.00104 -0.00181 -0.00611
O15 0.00023 -0.00605 -0.00910
O16 -0.00191 0.00418 0.00463
O17 -0.00363 0.00234 0.00179
O18 0.19412 -0.03275 0.35635
O19 0.00252 0.00109 -0.00356
O20 -0.01845 -0.00379 -0.00725
O21 -0.00110 -0.00073 -0.00007
O22 -0.00296 -0.00303 0.00173
O23 -0.00385 0.00351 -0.00711
O24 -0.00041 0.00120 -0.00163
Al1 0.00030 -0.00108 0.01497
Al2 -0.00412 -0.00326 0.00233
Al3 0.00191 0.00184 0.01361
Al4 0.04198 -0.02350 0.01067
Al5 0.00172 -0.01978 -0.00344
Al6 0.00409 -0.00512 -0.00041
Al7 0.00606 -0.00348 -0.00386
Al8 -0.01020 0.03957 -0.00068
Al9 0.00681 0.00743 0.01485
Al10 -0.00791 0.00349 -0.00542
P1 -0.17079 -0.02349 -0.56624
P2 -0.00300 -0.00140 0.01113
P3 0.00012 0.00499 0.00305
P4 0.00037 0.00052 0.00774

P1 moved by -0.00465 -0.00108 -0.01422; energy -24427.750998
N1 -0.00217 0.00187 -0.00428
N2 -0.00159 -0.00041 -0.00123
N3 0.00115 -0.00109 0.00051
N4 -0.00072 0.00071 0.00039
N5 -0.00086 -0.00041 0.00006
N6 -0.00299 -0.00278 0.00040
O1 -0.00069 0.00215 0.00032
O2 -0.00010 0.00039 0.00936
O3 0.00122 -0.00088 0.00355
O4 -0.00244 0.00091 0.00204
O5 -0.00236 0.00227 0.00506
O6 0.00074 0.00008 0.00167
O7 0.04370 -0.00666 -0.10362
O8 -0.01114 -0.03532 -0.08820
O9 0.00563 -0.00620 0.00919
O10 0.00039 0.00044 0.00395
O11 0.00498 -0.01019 -0.01339
O12 -0.00051 -0.00130 0.00283
O13 0.00135 -0.00093 -0.00294
O14 0.00129 0.00146 0.00345
O15 0.00044 0.00508 0.00855
O16 0.00168 -0.00315 -0.00452
O17 0.00455 -0.00312 -0.00123
O18 -0.17118 0.02474 -0.32975
O19 -0.00060 -0.00004 0.00403
O20 0.01636 0.00291 0.00804
O21 0.00004 0.00019 -0.00108
O22 0.00268 0.00310 -0.00196
O23 0.00421 -0.00333 0.00843
O24 0.00056 -0.00085 0.00088
Al1 -0.00188 0.00085 -0.01338
Al2 0.00583 0.00213 -0.00295
Al3 -0.00263 -0.00167 -0.01413
Al4 -0.04196 0.02547 -0.01119
Al5 -0.00006 0.02135 0.00192
Al6 -0.00345 0.00311 -0.00043
Al7 -0.00590 0.00070 0.00435
Al8 0.00911 -0.03830 0.00047
Al9 -0.00540 -0.00414 -0.01584
Al10 0.00643 -0.00384 0.00443
P1 0.14464 0.03341 0.54408
P2 0.00224 0.00048 -0.00907
P3 -0.00029 -0.00733 -0.00141
P4 -0.00028 -0.00189 -0.00741

P2 moved by 0.01500 0.00000 0.00001; energy -24427.747367
N1 0.00197 0.00343 -0.00195
N2 -0.00102 -0.00022 0.00005
N3 -0.00087 0.00061 -0.00110
N4 0.00130 -0.00087 0.00160
N5 0.00040 0.00041 -0.00060
N6 -0.00051 -0.00084 0.00246
O1 -0.01149 -0.00004 0.00166
O2 -0.01852 -0.02092 0.00550
O3 0.00340 -0.00176 0.00159
O4 -0.00038 0.00355 0.00041
O5 0.13016 -0.02857 -0.13066
O6 0.18287 0.17277 0.07068
O7 0.00261 0.00126 -0.00406
O8 0.00095 -0.00336 -0.00073
O9 -0.03102 0.00560 0.00783
O10 -0.00469 -0.00019 0.00009
O11 -0.00173 0.00037 0.00609
O12 0.10141 -0.06221 0.04276
O13 0.00799 -0.00445 -0.00079
O14 -0.02593 0.00616 -0.01583
O15 0.00456 -0.00615 0.00200
O16 -0.00167 -0.00454 -0.00769
O17 -0.00519 0.00348 -0.01061
O18 0.00059 -0.00169 0.00331
O19 0.55218 -0.08801 -0.00102
O20 -0.00462 0.00188 0.00236
O21 -0.00343 0.00193 -0.00559
O22 0.00066 0.00074 -0.00425
O23 0.00244 -0.00231 0.00002
O24 -0.00789 -0.00377 0.00034
Al1 0.11767 0.01908 -0.00527
Al2 0.00265 -0.01131 0.01625
Al3 -0.00565 0.01640 -0.00133
Al4 0.00848 -0.00076 -0.00578
Al5 -0.00303 -0.00274 0.00598
Al6 0.05136 0.01810 0.03706
Al7 -0.00469 -0.00035 0.00911
Al8 -0.00387 0.00561 0.00134
Al9 0.00782 0.00414 -0.00612
Al10 0.00230 0.01380 -0.03136
P1 -0.00356 0.00263 -0.00001
P2 -1.06441 -0.02745 0.00228
P3 0.01678 -0.00861 0.01735
P4 0.00363 -0.00085 -0.00342

P2 moved by -0.01500 0.00000 -0.00001; energy -24427.747690
N1 -0.00174 -0.00351 0.00085
N2 -0.00079 -0.00026 0.00004
N3 0.00118 -0.00173 0.00262
N4 -0.00049 0.00205 -0.00196
N5 0.00007 0.00048 -0.00044
N6 0.00008 0.00140 -0.00467
O1 0.01303 0.00111 0.00010
O2 0.01780 0.01911 -0.00377
O3 -0.00311 0.00118 -0.00221
O4 -0.00033 -0.00367 0.00138
O5 -0.12765 0.02967 0.13347
O6 -0.18524 -0.18276 -0.07643
O7 -0.00116 0.00033 0.00368
O8 -0.00105 -0.00217 0.00149
O9 0.03014 -0.00475 -0.00738
O10 0.00414 -0.00068 -0.00046
O11 0.00170 0.00078 -0.00563
O12 -0.09980 0.06110 -0.04219
O13 -0.00717 0.00641 0.00082
O14 0.02627 -0.00649 0.01311
O15 -0.00388 0.00522 -0.00256
O16 0.00144 0.00545 0.00759
O17 0.00614 -0.00420 0.01105
O18 0.00070 0.00045 -0.00441
O19 -0.49132 0.07812 0.00128
O20 0.00277 -0.00281 -0.00157
O21 0.00237 -0.00246 0.00450
O22 -0.00090 -0.00067 0.00402
O23 -0.00209 0.00256 0.00131
O24 0.00801 0.00421 -0.00110
Al1 -0.11811 -0.01923 0.00673
Al2 -0.00070 0.01017 -0.01674
Al3 0.00498 -0.01609 0.00085
Al4 -0.00935 0.00328 0.00496
Al5 0.00449 0.00417 -0.00798
Al6 -0.05072 -0.02055 -0.03829
Al7 0.00475 -0.00238 -0.00864
Al8 0.00301 -0.00480 -0.00114
Al9 -0.00656 -0.00083 0.00502
Al10 -0.00351 -0.01422 0.03037
P1 0.00175 0.00152 0.00386
P2 1.00131 0.04993 0.00026
P3 -0.01693 0.00623 -0.01561
P4 -0.00352 -0.00068 0.00382

P2 moved by 0.00467 0.01426 0.00000; energy -24427.747688
N1 0.00215 0.00203 -0.00156
N2 -0.00113 -0.00037 -0.00020
N3 -0.00117 -0.00007 0.00152
N4 0.00104 0.00041 0.00018
N5 0.00033 0.00065 -0.00034
N6 0.00089 -0.00026 0.00338
O1 -0.00013 0.00339 0.00226
O2 -0.00392 -0.00363 0.00178
O3 -0.00163 -0.01532 0.00060
O4 -0.00288 -0.01602 0.00156
O5 0.01561 0.09211 0.02788
O6 0.20492 0.40911 0.12778
O7 -0.00322 -0.00107 0.01005
O8 -0.00024 -0.00907 0.00073
O9 -0.01559 0.01188 -0.00592
O10 -0.00015 -0.01212 0.00087
O11 -0.00033 0.00359 -0.00066
O12 -0.03138 0.34237 -0.18243
O13 0.00067 0.00397 0.00140
O14 -0.00654 0.00278 -0.00123
O15 0.00107 -0.01022 -0.00068
O16 -0.00457 -0.00661 -0.01324
O17 0.00596 0.02758 -0.00498
O18 -0.00126 0.00014 0.00103
O19 0.09163 0.06846 -0.00114
O20 0.00939 -0.00125 0.00967
O21 -0.00069 -0.00112 -0.00007
O22 -0.00079 0.00232 -0.00057
O23 0.00106 -0.00942 0.00335
O24 -0.01226 -0.02488 -0.00014
Al1 0.03377 -0.00776 -0.00115
Al2 -0.01817 0.00977 -0.05745
Al3 0.00895 0.02183 0.00027
Al4 -0.00053 -0.01029 0.00125
Al5 -0.00329 0.00635 -0.00569
Al6 0.06503 0.01187 0.06079
Al7 0.00070 -0.00942 0.00619
Al8 0.00436 0.01639 0.00045
Al9 -0.00882 0.01330 -0.00228
Al10 0.00231 -0.01003 -0.01877
P1 0.00455 0.00701 -0.00203
P2 -0.34075 -0.94661 0.04071
P3 0.00493 -0.00259 -0.00060
P4 0.00013 0.04080 -0.00260

P2 moved by -0.00467 -0.01426 0.00000; energy -24427.747545
N1 -0.00193 -0.00211 0.00057
N2 -0.00069 -0.00010 0.00029
N3 0.00148 -0.00102 0.00001
N4 -0.00024 0.00071 -0.00061
N5 0.00015 0.00024 -0.00069
N6 -0.00126 0.00086 -0.00562
O1 0.00171 -0.00242 -0.00042
O2 0.00316 0.00208 -0.00008
O3 0.00194 0.01455 -0.00116
O4 0.00220 0.01580 0.00032
O5 -0.01383 -0.09295 -0.03183
O6 -0.23088 -0.44830 -0.14889
O7 0.00465 0.00267 -0.01039
O8 0.00013 0.00355 0.00006
O9 0.01473 -0.01108 0.00616
O10 -0.00032 0.01125 -0.00120
O11 0.00037 -0.00243 0.00111
O12 0.02391 -0.32142 0.16307
O13 0.00010 -0.00208 -0.00137
O14 0.00685 -0.00328 -0.00127
O15 -0.00045 0.00940 0.00016
O16 0.00436 0.00748 0.01319
O17 -0.00484 -0.02832 0.00556
O18 0.00250 -0.00134 -0.00217
O19 -0.09355 -0.06800 0.00145
O20 -0.01127 0.00039 -0.00897
O21 -0.00041 0.00047 -0.00098
O22 0.00049 -0.00226 0.00045
O23 -0.00080 0.00975 -0.00210
O24 0.01241 0.02514 -0.00059
Al1 -0.03528 0.00738 0.00268
Al2 0.01972 -0.01074 0.05663
Al3 -0.00940 -0.02168 -0.00076
Al4 -0.00039 0.01275 -0.00190
Al5 0.00487 -0.00483 0.00375
Al6 -0.06509 -0.01408 -0.06212
Al7 -0.00060 0.00668 -0.00582
Al8 -0.00519 -0.01558 -0.00033
Al9 0.01008 -0.01019 0.00121
Al10 -0.00369 0.00985 0.01768
P1 -0.00631 -0.00288 0.00587
P2 0.37590 0.96761 0.00422
P3 -0.00507 0.00050 0.00198
P4 -0.00025 -0.04204 0.00284

P2 moved by 0.00465 0.00108 0.01422; energy -24427.747548
N1 0.00189 0.00428 -0.00269
N2 -0.00030 -0.00041 0.00011
N3 -0.00070 -0.00150 0.00086
N4 0.00103 0.00185 0.00047
N5 0.00003 0.00069 -0.00075
N6 0.00161 -0.00159 0.00544
O1 0.01591 0.00955 -0.00607
O2 -0.00675 -0.00824 0.00917
O3 0.00557 -0.00014 0.00841
O4 0.00192 0.00805 -0.00192
O5 -0.09802 0.08408 0.41918
O6 0.13934 0.19849 0.16689
O7 0.00777 0.00334 -0.01652
O8 0.00022 -0.00077 -0.00648
O9 -0.02062 0.00376 0.00225
O10 -0.00449 0.00231 0.00311
O11 -0.00718 -0.00538 -0.02606
O12 0.06748 -0.17928 0.21210
O13 -0.00985 0.01615 -0.01871
O14 0.00222 0.00200 0.00220
O15 0.00259 -0.00472 0.00108
O16 -0.00235 -0.00444 -0.01401
O17 -0.01508 -0.00441 -0.02622
O18 0.00040 -0.00119 -0.00734
O19 0.15177 -0.01993 0.07852
O20 -0.01030 0.00398 -0.00573
O21 0.00004 0.00409 -0.00046
O22 0.00230 -0.00159 -0.00834
O23 0.00218 0.00123 0.00712
O24 -0.00716 -0.00636 0.00044
Al1 0.03350 0.00725 -0.01577
Al2 0.01527 -0.03319 0.06255
Al3 -0.00527 0.00992 -0.01412
Al4 0.01154 0.00560 0.01442
Al5 0.00391 -0.01440 0.00016
Al6 0.05223 0.02626 0.03881
Al7 0.00789 0.00507 0.03220
Al8 -0.00413 0.00214 0.01001
Al9 0.00917 0.00123 -0.00576
Al10 -0.01890 -0.03422 0.07864
P1 -0.00668 0.00087 0.01308
P2 -0.30944 -0.07040 -0.98350
P3 -0.01065 -0.00432 0.00379
P4 0.00005 -0.00573 -0.01056

P2 moved by -0.00465 -0.00108 -0.01422; energy -24427.747601
N1 -0.00163 -0.00425 0.00161
N2 -0.00151 -0.00006 -0.00002
N3 0.00101 0.00045 0.00068
N4 -0.00024 -0.00076 -0.00090
N5 0.00045 0.00021 -0.00029
N6 -0.00205 0.00210 -0.00763
O1 -0.01433 -0.00855 0.00795
O2 0.00609 0.00664 -0.00746
O3 -0.00526 -0.00047 -0.00899
O4 -0.00259 -0.00816 0.00362
O5 0.08379 -0.07650 -0.38676
O6 -0.14591 -0.21058 -0.16979
O7 -0.00641 -0.00181 0.01622
O8 -0.00035 -0.00473 0.00725
O9 0.01987 -0.00295 -0.00208
O10 0.00394 -0.00314 -0.00349
O11 0.00731 0.00651 0.02643
O12 -0.06971 0.19390 -0.21898
O13 0.01057 -0.01399 0.01860
O14 -0.00206 -0.00248 -0.00469
O15 -0.00194 0.00388 -0.00171
O16 0.00217 0.00550 0.01392
O17 0.01632 0.00367 0.02681
O18 0.00085 -0.00004 0.00617
O19 -0.14963 0.02042 -0.07997
O20 0.00851 -0.00500 0.00638
O21 -0.00116 -0.00467 -0.00056
O22 -0.00267 0.00169 0.00826
O23 -0.00183 -0.00093 -0.00572
O24 0.00725 0.00668 -0.00128
Al1 -0.03495 -0.00727 0.01714
Al2 -0.01350 0.03288 -0.06316
Al3 0.00465 -0.00974 0.01355
Al4 -0.01261 -0.00299 -0.01502
Al5 -0.00234 0.01570 -0.00227
Al6 -0.05231 -0.02880 -0.03941
Al7 -0.00774 -0.00789 -0.03178
Al8 0.00328 -0.00144 -0.00972
Al9 -0.00791 0.00196 0.00484
Al10 0.01675 0.03364 -0.07902
P1 0.00497 0.00327 -0.00926
P2 0.33225 0.06175 0.96200
P3 0.01062 0.00210 -0.00246
P4 -0.00003 0.00424 0.01097

P3 moved by 0.01500 0.00000 0.00001; energy -24427.747417
N1 0.00269 -0.00052 -0.00378
N2 -0.00236 -0.00182 -0.00011
N3 0.00079 -0.00281 0.00057
N4 -0.00003 0.00285 0.00102
N5 0.00182 0.00061 0.00055
N6 -0.00220 -0.00153 0.00285
O1 0.49145 -0.08729 0.12167
O2 0.00002 -0.00359 0.00072
O3 0.00118 0.00054 0.00034
O4 -0.00112 -0.00026 0.00200
O5 -0.01775 -0.00882 0.01790
O6 -0.00208 0.00012 0.00562
O7 0.00093 0.00270 0.00071
O8 -0.00260 -0.01424 0.00578
O9 -0.00150 -0.00028 0.00045
O10 0.00032 -0.00179 -0.00272
O11 -0.02224 -0.00725 -0.00995
O12 -0.00155 -0.00184 0.00444
O13 -0.04294 0.00514 -0.00021
O14 0.08621 0.01085 -0.01361
O15 0.00088 -0.00081 0.00025
O16 -0.00644 0.00003 0.00752
O17 -0.00725 0.00236 0.00341
O18 0.00423 -0.00327 0.00098
O19 -0.00404 0.00381 0.00075
O20 -0.00131 0.00002 -0.00071
O21 0.17083 0.16645 0.04519
O22 0.17575 -0.08048 -0.15096
O23 -0.00962 -0.00282 -0.00205
O24 0.00233 0.00278 0.00041
Al1 -0.00219 -0.00318 0.00563
Al2 0.00245 -0.00189 -0.00461
Al3 0.00223 -0.00131 0.00162
Al4 0.00119 0.00597 0.00551
Al5 0.05627 0.03709 -0.00836
Al6 0.00055 -0.00368 -0.00834
Al7 0.05646 -0.01430 -0.03186
Al8 0.00072 0.00301 -0.00565
Al9 0.00074 0.00292 0.00138
Al10 0.11782 0.02988 0.00740
P1 -0.00600 0.00797 0.00334
P2 0.01653 -0.00071 -0.01583
P3 -1.05561 -0.03933 0.00820
P4 -0.00556 -0.00130 0.00251

P3 moved by -0.01500 0.00000 -0.00001; energy -24427.747658
N1 -0.00246 0.00049 0.00273
N2 0.00039 0.00124 0.00016
N3 -0.00047 0.00171 0.00094
N4 0.00082 -0.00171 -0.00145
N5 -0.00124 0.00046 -0.00158
N6 0.00179 0.00207 -0.00506
O1 -0.44046 0.07793 -0.10404
O2 -0.00075 0.00199 0.00093
O3 -0.00087 -0.00117 -0.00097
O4 0.00041 0.00002 -0.00020
O5 0.01839 0.00927 -0.01718
O6 0.00173 0.00012 -0.00732
O7 0.00050 -0.00110 -0.00100
O8 0.00243 0.00876 -0.00497
O9 0.00059 0.00110 -0.00022
O10 -0.00083 0.00091 0.00233
O11 0.02222 0.00830 0.01015
O12 0.00102 0.00298 -0.00573
O13 0.04390 -0.00305 0.00002
O14 -0.08613 -0.01448 0.01516
O15 -0.00024 -0.00003 -0.00083
O16 0.00619 0.00090 -0.00759
O17 0.00822 -0.00307 -0.00290
O18 -0.00295 0.00203 -0.00210
O19 0.00581 -0.00282 -0.00019
O20 -0.00049 -0.00094 0.00146
O21 -0.17288 -0.17584 -0.04864
O22 -0.17749 0.08520 0.15941
O23 0.00990 0.00320 0.00341
O24 -0.00212 -0.00242 -0.00123
Al1 0.00075 0.00308 -0.00417
Al2 -0.00069 0.00084 0.00416
Al3 -0.00282 0.00143 -0.00212
Al4 -0.00209 -0.00340 -0.00608
Al5 -0.05474 -0.03650 0.00634
Al6 -0.00005 0.00172 0.00760
Al7 -0.05632 0.01184 0.03297
Al8 -0.00152 -0.00226 0.00583
Al9 0.00049 0.00027 -0.00239
Al10 -0.11803 -0.02991 -0.00808
P1 0.00421 -0.00388 0.00047
P2 -0.01722 -0.00018 0.01759
P3 1.00756 0.05498 -0.03358
P4 0.00555 -0.00008 -0.00205

P3 moved by 0.00467 0.01426 0.00000; energy -24427.747738
N1 -0.00098 0.00163 -0.00275
N2 -0.00278 -0.00075 -0.00064
N3 -0.00001 -0.00009 0.00093
N4 0.00044 -0.00033 -0.00033
N5 -0.00023 0.00360 -0.00144
N6 -0.00200 0.00017 0.00140
O1 0.07580 0.07119 0.01292
O2 0.00006 -0.01672 0.00611
O3 0.00348 -0.00399 -0.00371
O4 0.00005 -0.00143 -0.00044
O5 -0.00571 0.00171 0.00089
O6 -0.00007 0.00397 0.00191
O7 -0.00279 -0.00464 0.00089
O8 -0.00598 -0.02792 0.01267
O9 -0.00205 -0.00018 0.01613
O10 -0.00178 -0.00484 -0.00573
O11 -0.00232 0.00543 0.00223
O12 0.00097 -0.00419 0.00297
O13 -0.02025 0.02401 0.01361
O14 0.04331 0.25269 -0.22059
O15 0.00133 -0.00320 0.00031
O16 0.00328 0.00755 -0.00152
O17 0.00007 -0.00224 0.00023
O18 0.00312 -0.00534 0.00119
O19 0.01749 0.00423 0.00617
O20 -0.00165 -0.00532 0.00168
O21 0.19287 0.42015 0.09842
O22 -0.02137 0.13186 0.08549
O23 -0.01679 -0.01481 -0.00712
O24 0.00418 0.00748 -0.00648
Al1 -0.02181 0.02248 -0.04574
Al2 0.00139 0.00695 -0.00306
Al3 -0.00155 0.01490 0.00508
Al4 -0.00092 0.00873 -0.00533
Al5 0.08769 0.04526 -0.02481
Al6 0.00169 -0.01310 -0.00486
Al7 -0.01443 -0.01365 -0.00264
Al8 0.00081 -0.00373 -0.00798
Al9 0.00549 0.01097 -0.00130
Al10 0.04141 -0.01012 0.01012
P1 -0.00043 0.02232 0.00655
P2 -0.00215 0.00018 -0.00515
P3 -0.35077 -0.93327 0.04908
P4 -0.00609 0.00240 0.01461

P3 moved by -0.00467 -0.01426 0.00000; energy -24427.747536
N1 0.00119 -0.00168 0.00168
N2 0.00083 0.00027 0.00068
N3 0.00030 -0.00094 0.00061
N4 0.00039 0.00140 -0.00011
N5 0.00082 -0.00268 0.00045
N6 0.00157 0.00042 -0.00363
O1 -0.07817 -0.07057 -0.01212
O2 -0.00075 0.01509 -0.00439
O3 -0.00320 0.00336 0.00311
O4 -0.00076 0.00118 0.00222
O5 0.00644 -0.00111 -0.00036
O6 -0.00029 -0.00373 -0.00371
O7 0.00428 0.00624 -0.00128
O8 0.00594 0.02238 -0.01201
O9 0.00113 0.00103 -0.01594
O10 0.00128 0.00396 0.00536
O11 0.00231 -0.00422 -0.00189
O12 -0.00151 0.00542 -0.00436
O13 0.02121 -0.02215 -0.01369
O14 -0.04313 -0.24323 0.20045
O15 -0.00069 0.00232 -0.00090
O16 -0.00351 -0.00669 0.00153
O17 0.00099 0.00159 0.00027
O18 -0.00192 0.00415 -0.00244
O19 -0.01565 -0.00317 -0.00570
O20 -0.00017 0.00443 -0.00095
O21 -0.21941 -0.46634 -0.11400
O22 0.02062 -0.13371 -0.08572
O23 0.01706 0.01504 0.00847
O24 -0.00403 -0.00719 0.00570
Al1 0.02009 -0.02263 0.04679
Al2 0.00032 -0.00807 0.00273
Al3 0.00096 -0.01472 -0.00557
Al4 0.00008 -0.00632 0.00469
Al5 -0.08717 -0.04442 0.02264
Al6 -0.00112 0.01116 0.00418
Al7 0.01451 0.01092 0.00310
Al8 -0.00165 0.00460 0.00827
Al9 -0.00424 -0.00776 0.00028
Al10 -0.04279 0.00952 -0.01121
P1 -0.00137 -0.01825 -0.00254
P2 0.00146 -0.00118 0.00720
P3 0.38164 0.97002 -0.01367
P4 0.00611 -0.00375 -0.01421

P3 moved by 0.00465 0.00108 0.01422; energy -24427.748035
N1 -0.00349 -0.00335 0.00650
N2 -0.00217 -0.00217 -0.00022
N3 0.00105 -0.00214 0.00230
N4 0.00062 0.00226 0.00185
N5 0.00207 0.00095 -0.00030
N6 0.00428 -0.00064 -0.00834
O1 0.25373 -0.04374 0.14343
O2 -0.00290 0.01371 -0.00686
O3 0.00264 -0.00240 -0.00011
O4 0.00148 -0.00264 -0.00480
O5 -0.00553 -0.00637 0.01681
O6 -0.00113 -0.00103 -0.00385
O7 -0.00186 -0.00359 -0.00126
O8 -0.00318 -0.00881 0.00867
O9 0.00346 0.00160 -0.02263
O10 -0.00105 -0.00216 -0.00397
O11 -0.00621 -0.00574 -0.00617
O12 -0.00461 0.00377 -0.00522
O13 -0.00638 0.01723 0.01320
O14 0.00927 -0.17523 0.29850
O15 -0.00019 0.00407 -0.00712
O16 0.00732 0.00572 -0.01344
O17 0.00536 -0.00583 -0.01335
O18 0.00029 -0.00215 -0.00296
O19 -0.02466 0.00404 -0.00787
O20 0.00064 -0.00212 -0.00543
O21 0.10086 0.16402 0.13364
O22 -0.09507 0.12333 0.28654
O23 -0.00720 -0.00082 0.00300
O24 0.00385 -0.00640 -0.00965
Al1 0.02190 -0.03601 0.06970
Al2 0.00098 0.00519 0.00996
Al3 0.00242 -0.00416 -0.00219
Al4 -0.00324 0.00504 0.01495
Al5 0.03991 0.00896 -0.02300
Al6 -0.01037 0.00151 0.02157
Al7 -0.04203 0.00101 0.02335
Al8 -0.00278 -0.00811 0.00633
Al9 -0.00050 -0.00312 0.00988
Al10 0.04662 0.02346 -0.01419
P1 0.00320 0.00955 0.00275
P2 0.01981 -0.00685 -0.00563
P3 -0.30340 -0.07106 -0.91375
P4 -0.00377 0.01119 0.00933

P3 moved by -0.00465 -0.00108 -0.01422; energy -24427.748013
N1 0.00377 0.00335 -0.00767
N2 0.00028 0.00166 0.00028
N3 -0.00073 0.00102 -0.00074
N4 0.00017 -0.00110 -0.00227
N5 -0.00154 0.00001 -0.00072
N6 -0.00471 0.00108 0.00625
O1 -0.23895 0.04174 -0.14125
O2 0.00216 -0.01528 0.00842
O3 -0.00241 0.00183 -0.00058
O4 -0.00222 0.00247 0.00662
O5 0.00639 0.00693 -0.01642
O6 0.00079 0.00122 0.00201
O7 0.00327 0.00516 0.00101
O8 0.00304 0.00322 -0.00778
O9 -0.00443 -0.00088 0.02295
O10 0.00056 0.00136 0.00358
O11 0.00610 0.00687 0.00659
O12 0.00413 -0.00259 0.00383
O13 0.00722 -0.01518 -0.01319
O14 -0.00578 0.19263 -0.31785
O15 0.00085 -0.00487 0.00650
O16 -0.00751 -0.00480 0.01347
O17 -0.00432 0.00511 0.01392
O18 0.00099 0.00090 0.00188
O19 0.02676 -0.00314 0.00836
O20 -0.00244 0.00121 0.00619
O21 -0.10460 -0.17172 -0.13393
O22 0.08325 -0.11395 -0.27389
O23 0.00752 0.00113 -0.00173
O24 -0.00375 0.00689 0.00891
Al1 -0.02334 0.03667 -0.06845
Al2 0.00077 -0.00626 -0.01038
Al3 -0.00299 0.00426 0.00181
Al4 0.00237 -0.00249 -0.01568
Al5 -0.03849 -0.00762 0.02118
Al6 0.01103 -0.00341 -0.02232
Al7 0.04174 -0.00360 -0.02291
Al8 0.00195 0.00882 -0.00620
Al9 0.00169 0.00622 -0.01086
Al10 -0.04772 -0.02373 0.01280
P1 -0.00497 -0.00538 0.00103
P2 -0.02081 0.00600 0.00786
P3 0.30102 0.05108 0.91821
P4 0.00387 -0.01286 -0.00885

P4 moved by 0.01500 0.00000 0.00001; energy -24427.747169
N1 -0.00324 -0.00028 -0.00048
N2 -0.00094 -0.00013 -0.00012
N3 -0.00023 -0.00063 -0.00284
N4 0.00087 0.00090 0.00235
N5 0.00023 0.00050 0.00026
N6 0.00252 0.00059 -0.00139
O1 0.00326 -0.00005 0.00012
O2 -0.02485 -0.00430 0.00495
O3 0.25880 -0.09643 0.20552
O4 0.11607 -0.01533 -0.06057
O5 0.00103 0.00037 0.00021
O6 -0.00087 -0.00095 -0.00065
O7 -0.00358 0.00501 0.00502
O8 -0.00202 -0.00176 0.00368
O9 0.00029 -0.00501 0.00125
O10 0.47674 0.11740 -0.07951
O11 0.00091 0.00002 -0.00131
O12 0.00815 0.00194 -0.00133
O13 -0.00026 0.00096 0.00125
O14 0.00077 -0.00016 -0.00077
O15 -0.03993 0.00378 0.00424
O16 -0.00199 -0.00709 0.00345
O17 0.00273 -0.00572 -0.00037
O18 -0.00392 0.00078 -0.00192
O19 -0.00104 0.00172 0.00169
O20 -0.00174 -0.02035 -0.02250
O21 0.00246 0.00426 0.00414
O22 -0.00152 0.00239 0.00106
O23 -0.02198 -0.00122 0.00113
O24 0.09018 0.04318 -0.00523
Al1 0.00113 0.00201 -0.00027
Al2 -0.02326 -0.01126 0.00461
Al3 0.09040 -0.01768 0.01623
Al4 0.00441 0.00848 0.00330
Al5 0.00749 -0.00062 -0.01054
Al6 0.00196 0.01605 -0.00334
Al7 0.00102 0.00103 -0.00109
Al8 0.03306 0.00191 -0.03981
Al9 0.09957 0.04098 0.03458
Al10 -0.00137 0.00058 0.00072
P1 0.00439 0.00004 0.00068
P2 0.00321 -0.00138 -0.00001
P3 -0.00561 -0.00568 -0.00114
P4 -1.07326 -0.05885 -0.06525

P4 moved by -0.01500 0.00000 -0.00001; energy -24427.746946
N1 0.00353 0.00025 -0.00061
N2 -0.00089 -0.00036 0.00019
N3 0.00055 -0.00050 0.00442
N4 -0.00006 0.00024 -0.00280
N5 0.00027 0.00040 -0.00129
N6 -0.00298 -0.00005 -0.00083
O1 -0.00165 0.00110 0.00170
O2 0.02407 0.00271 -0.00332
O3 -0.24751 0.08750 -0.18884
O4 -0.11783 0.01442 0.06171
O5 -0.00029 0.00012 0.00030
O6 0.00052 0.00111 -0.00115
O7 0.00506 -0.00348 -0.00540
O8 0.00195 -0.00376 -0.00291
O9 -0.00125 0.00591 -0.00096
O10 -0.52998 -0.13628 0.08950
O11 -0.00092 0.00111 0.00167
O12 -0.00870 -0.00076 -0.00001
O13 0.00101 0.00104 -0.00128
O14 -0.00053 -0.00029 -0.00181
O15 0.04039 -0.00445 -0.00472
O16 0.00194 0.00801 -0.00352
O17 -0.00169 0.00503 0.00085
O18 0.00522 -0.00197 0.00084
O19 0.00294 -0.00072 -0.00121
O20 -0.00007 0.01960 0.02332
O21 -0.00360 -0.00489 -0.00521
O22 0.00125 -0.00235 -0.00120
O23 0.02233 0.00154 0.00008
O24 -0.09148 -0.04808 0.00523
Al1 -0.00271 -0.00217 0.00184
Al2 0.02519 0.01031 -0.00493
Al3 -0.09036 0.01735 -0.01598
Al4 -0.00533 -0.00608 -0.00400
Al5 -0.00593 0.00210 0.00861
Al6 -0.00149 -0.01794 0.00252
Al7 -0.00090 -0.00373 0.00151
Al8 -0.03403 -0.00104 0.03922
Al9 -0.09922 -0.03860 -0.03564
Al10 -0.00008 -0.00091 -0.00179
P1 -0.00625 0.00410 0.00315
P2 -0.00394 0.00056 0.00210
P3 0.00549 0.00351 0.00257
P4 1.11796 0.09037 0.03806

P4 moved by 0.00467 0.01426 0.00000; energy -24427.746907
N1 -0.00230 0.00036 -0.00089
N2 -0.00084 -0.00053 0.00052
N3 0.00069 -0.00044 -0.00216
N4 -0.00120 0.00216 0.00047
N5 0.00043 0.00051 -0.00062
N6 0.00029 0.00066 -0.00166
O1 -0.00081 -0.00001 -0.00148
O2 -0.00645 -0.01140 0.00196
O3 -0.00969 0.09882 -0.04375
O4 0.02326 0.13279 0.06654
O5 -0.00032 -0.00773 0.00184
O6 -0.02140 -0.02516 -0.00661
O7 0.00152 -0.00091 -0.00229
O8 0.00299 0.00238 -0.00461
O9 0.00350 -0.02651 0.00617
O10 0.27391 0.15178 -0.04939
O11 -0.00007 -0.00375 0.00226
O12 0.00442 -0.02603 0.00753
O13 0.00223 0.00284 0.00337
O14 0.00219 -0.00614 -0.00638
O15 -0.00819 0.00877 -0.00465
O16 -0.01660 0.00640 0.02813
O17 -0.00252 -0.01389 0.00139
O18 0.00131 -0.00442 -0.00063
O19 0.00539 -0.00825 0.00097
O20 -0.00913 -0.01940 -0.01323
O21 0.00567 0.00435 -0.00608
O22 0.00043 -0.00243 -0.00011
O23 -0.00145 0.00560 0.00688
O24 0.06501 0.60833 -0.04060
Al1 -0.00877 0.02459 0.00439
Al2 -0.00060 0.03197 0.02434
Al3 0.00494 -0.00580 -0.00112
Al4 0.00311 0.02054 -0.00545
Al5 -0.00337 -0.01192 -0.00421
Al6 0.04528 0.08319 -0.03819
Al7 -0.00101 0.00859 -0.00729
Al8 -0.00269 -0.04093 -0.00844
Al9 0.05693 0.02504 0.01831
Al10 0.00198 0.00373 -0.00117
P1 -0.00285 0.00232 0.00387
P2 0.00078 0.04049 -0.00720
P3 -0.00240 0.00069 0.01218
P4 -0.40364 -1.05128 0.06705

P4 moved by -0.00467 -0.01426 0.00000; energy -24427.747216
N1 0.00252 -0.00045 -0.00013
N2 -0.00097 0.00005 -0.00043
N3 -0.00031 -0.00069 0.00371
N4 0.00198 -0.00099 -0.00089
N5 0.00005 0.00039 -0.00042
N6 -0.00070 -0.00008 -0.00061
O1 0.00244 0.00109 0.00326
O2 0.00580 0.00961 -0.00028
O3 0.00753 -0.09685 0.04057
O4 -0.02321 -0.13252 -0.06661
O5 0.00106 0.00831 -0.00147
O6 0.02098 0.02540 0.00478
O7 -0.00014 0.00243 0.00203
O8 -0.00306 -0.00792 0.00530
O9 -0.00443 0.02744 -0.00588
O10 -0.29112 -0.15335 0.05219
O11 0.00008 0.00489 -0.00192
O12 -0.00511 0.02771 -0.00898
O13 -0.00149 -0.00077 -0.00339
O14 -0.00194 0.00570 0.00375
O15 0.00885 -0.00958 0.00397
O16 0.01633 -0.00545 -0.02799
O17 0.00361 0.01319 -0.00084
O18 -0.00002 0.00317 -0.00049
O19 -0.00367 0.00934 -0.00053
O20 0.00743 0.01844 0.01406
O21 -0.00671 -0.00487 0.00500
O22 -0.00072 0.00250 -0.00003
O23 0.00180 -0.00527 -0.00546
O24 -0.06164 -0.54542 0.03393
Al1 0.00725 -0.02467 -0.00286
Al2 0.00234 -0.03321 -0.02534
Al3 -0.00556 0.00608 0.00049
Al4 -0.00410 -0.01805 0.00474
Al5 0.00489 0.01325 0.00214
Al6 -0.04463 -0.08426 0.03709
Al7 0.00112 -0.01129 0.00764
Al8 0.00172 0.04139 0.00883
Al9 -0.05628 -0.02151 -0.01943
Al10 -0.00344 -0.00413 0.00020
P1 0.00109 0.00191 -0.00002
P2 -0.00129 -0.04180 0.00972
P3 0.00222 -0.00297 -0.01065
P4 0.41944 0.98381 -0.05882

P4 moved by 0.00465 0.00108 0.01422; energy -24427.748826
N1 -0.00284 0.00026 -0.00206
N2 -0.00117 -0.00095 0.00037
N3 -0.00103 -0.00186 0.00014
N4 0.00151 0.00104 0.00073
N5 0.00125 0.00103 -0.00005
N6 0.00350 0.00069 -0.00066
O1 -0.00068 -0.00278 -0.00266
O2 -0.01430 0.00248 0.00915
O3 0.25576 -0.12442 0.35122
O4 -0.01146 0.07851 0.23168
O5 0.00037 0.00170 0.00339
O6 0.00130 -0.00188 0.00317
O7 0.00644 -0.00729 -0.01706
O8 0.00513 -0.00218 -0.01485
O9 -0.00119 -0.00244 0.00414
O10 0.10046 0.02755 0.06685
O11 0.00033 -0.00017 -0.00474
O12 0.00340 -0.00951 0.01853
O13 0.00052 -0.00011 -0.00590
O14 -0.00003 -0.00177 -0.00025
O15 0.00043 0.00066 0.02755
O16 0.00429 0.01582 -0.00197
O17 -0.00014 -0.00161 -0.00013
O18 0.00245 -0.00305 -0.00345
O19 0.00280 0.00076 0.00340
O20 -0.01499 -0.01019 -0.00119
O21 0.00246 -0.00665 -0.00678
O22 0.00162 -0.00225 -0.00649
O23 -0.01783 -0.00264 -0.00776
O24 0.02439 0.00763 0.07864
Al1 0.00026 -0.00419 -0.00540
Al2 0.01414 0.05520 0.01076
Al3 0.08264 -0.01573 -0.00413
Al4 0.00142 0.00857 0.00192
Al5 -0.00069 0.00027 0.01448
Al6 0.00195 -0.00362 -0.00957
Al7 -0.00125 -0.00570 0.01205
Al8 -0.06508 -0.01973 0.02271
Al9 0.03654 0.01378 -0.00717
Al10 0.00141 0.00192 0.00516
P1 -0.00879 0.00553 0.01203
P2 -0.00267 0.00081 -0.00947
P3 0.00032 0.01150 0.00840
P4 -0.41293 -0.00498 -0.77474

P4 moved by -0.00465 -0.00108 -0.01422; energy -24427.748908
N1 0.00314 -0.00026 0.00098
N2 -0.00066 0.00046 -0.00035
N3 0.00135 0.00082 0.00139
N4 -0.00070 0.00004 -0.00116
N5 -0.00073 -0.00012 -0.00092
N6 -0.00396 -0.00021 -0.00152
O1 0.00229 0.00377 0.00447
O2 0.01360 -0.00422 -0.00747
O3 -0.22856 0.10855 -0.32693
O4 0.01864 -0.08912 -0.24817
O5 0.00035 -0.00120 -0.00282
O6 -0.00162 0.00213 -0.00492
O7 -0.00505 0.00882 0.01666
O8 -0.00523 -0.00328 0.01555
O9 0.00026 0.00331 -0.00388
O10 -0.09750 -0.02747 -0.06645
O11 -0.00035 0.00129 0.00507
O12 -0.00393 0.01076 -0.01993
O13 0.00024 0.00210 0.00589
O14 0.00029 0.00124 -0.00226
O15 0.00014 -0.00145 -0.02817
O16 -0.00450 -0.01496 0.00182
O17 0.00119 0.00089 0.00058
O18 -0.00117 0.00182 0.00229
O19 -0.00091 0.00026 -0.00290
O20 0.01327 0.00934 0.00183
O21 -0.00346 0.00594 0.00568
O22 -0.00188 0.00226 0.00633
O23 0.01810 0.00300 0.00916
O24 -0.02467 -0.01284 -0.07888
Al1 -0.00187 0.00413 0.00691
Al2 -0.01229 -0.05667 -0.01115
Al3 -0.08242 0.01548 0.00368
Al4 -0.00235 -0.00613 -0.00256
Al5 0.00215 0.00112 -0.01650
Al6 -0.00130 0.00159 0.00896
Al7 0.00135 0.00304 -0.01161
Al8 0.06465 0.02047 -0.02247
Al9 -0.03541 -0.01070 0.00650
Al10 -0.00282 -0.00219 -0.00626
P1 0.00700 -0.00140 -0.00815
P2 0.00198 -0.00169 0.01147
P3 -0.00047 -0.01348 -0.00696
P4 0.37384 0.03476 0.76717
```

The force constants are Φ(iα, jβ) = −ΔF(jβ)/Δu(iα), with the forces at rest taken off. In the first cell the force on N1 changes by -0.14685 eV/Å along its shift, so its spring that way is 0.14685/0.015 = 9.790 eV/Å² from this one sense. The two senses are averaged, and symmetry supplies the other atoms.

An exact Φ is symmetric, and each row sums to zero over the atoms, since moving the whole crystal costs nothing. The raw one is asymmetric by 0.0043 eV/Å² in root mean square and 0.11 at most, and its sums miss zero by up to 0.00099. Both faults were taken out. That repair, weighted by the masses and applied to a mode's eigenvector, measures the mode's noise, which is taken as no less than the root-mean-square asymmetry divided by the mode's mean mass, weighted by the squared displacements. For the lowest mode its size is 0.00147 eV/Å²/amu, which is worth 521.47 × √0.00147 = 20.0 cm⁻¹. A mode whose frequency is under its own noise can't be told from zero.

Each site's own block of Φ gives the springs that hold it when all other atoms stand still, and the frequencies at which it would rattle alone:

| Site | Atoms | Principal springs (eV/Å²) | Lone frequencies (cm⁻¹) |
| --- | --- | --- | --- |
| N1 | 1 | 3.13 3.76 153.69 | 247 270 1727 |
| N2 | 1 | 0.98 1.51 148.80 | 138 171 1700 |
| N3 | 1 | 0.98 1.08 148.97 | 138 145 1701 |
| N4 | 1 | 0.66 1.57 148.99 | 113 175 1701 |
| N5 | 1 | 0.89 1.80 149.10 | 131 187 1701 |
| N6 | 1 | 1.56 3.08 152.47 | 174 245 1720 |
| O1 | 1 | 6.11 14.64 58.31 | 322 499 996 |
| O2 | 1 | 6.43 16.90 35.00 | 331 536 771 |
| O3 | 1 | 6.93 13.72 53.56 | 343 483 954 |
| O4 | 1 | 8.73 18.18 36.60 | 385 556 789 |
| O5 | 1 | 7.12 13.41 55.73 | 348 477 973 |
| O6 | 1 | 6.39 14.04 56.33 | 329 488 978 |
| O7 | 1 | 5.74 9.43 50.79 | 312 400 929 |
| O8 | 1 | 7.26 16.50 21.76 | 351 530 608 |
| O9 | 1 | 7.17 19.77 33.96 | 349 580 760 |
| O10 | 1 | 6.16 12.65 57.52 | 324 464 989 |
| O11 | 1 | 5.12 13.42 42.45 | 295 478 849 |
| O12 | 1 | 6.02 13.35 56.99 | 320 476 984 |
| O13 | 1 | 6.05 17.05 39.31 | 321 538 817 |
| O14 | 1 | 5.61 10.13 61.72 | 309 415 1024 |
| O15 | 1 | 8.73 10.97 30.95 | 385 432 725 |
| O16 | 1 | 5.60 21.09 37.81 | 308 599 802 |
| O17 | 1 | 12.49 14.19 30.05 | 461 491 715 |
| O18 | 1 | 5.45 9.86 42.39 | 304 409 849 |
| O19 | 1 | 5.99 9.14 62.09 | 319 394 1027 |
| O20 | 1 | 9.46 20.35 34.09 | 401 588 761 |
| O21 | 1 | 6.20 14.86 51.42 | 325 503 935 |
| O22 | 1 | 6.79 12.99 53.07 | 340 470 950 |
| O23 | 1 | 3.70 3.86 50.88 | 251 256 930 |
| O24 | 1 | 6.76 10.93 58.59 | 339 431 998 |
| Al1 | 1 | 25.28 26.72 33.43 | 505 519 580 |
| Al2 | 1 | 13.28 26.08 35.18 | 366 513 595 |
| Al3 | 1 | 9.04 26.60 35.71 | 302 518 600 |
| Al4 | 1 | 18.69 24.35 30.53 | 434 495 555 |
| Al5 | 1 | 16.95 23.05 37.87 | 413 482 618 |
| Al6 | 1 | 19.31 25.61 28.59 | 441 508 537 |
| Al7 | 1 | 19.36 22.51 29.21 | 442 476 543 |
| Al8 | 1 | 19.64 26.37 28.04 | 445 516 532 |
| Al9 | 1 | 16.71 24.84 37.72 | 410 500 617 |
| Al10 | 1 | 21.68 29.32 37.49 | 467 544 615 |
| P1 | 1 | 16.70 37.94 42.22 | 383 577 609 |
| P2 | 1 | 64.45 68.50 70.74 | 752 775 788 |
| P3 | 1 | 63.30 64.74 71.47 | 745 754 792 |
| P4 | 1 | 50.77 68.90 76.63 | 668 778 820 |

### The modes

Dividing Φ by the square roots of the two masses gives the dynamical matrix, whose eigenvalues are the squared frequencies. Three are the crystal's rigid translations, which leaves 129 optical modes. The matrix was first split by the point group's representations, so that each mode has a label however close two frequencies lie. By symmetry the optical modes are 129A, allowed in both Raman and infrared spectra.

For the highest mode the eigenvalue is 21.7076 eV/Å²/amu, and 521.47 × √21.7076 = 2429.6 cm⁻¹. These are transverse frequencies, without the field of a long polar wave. The number of atoms that take part is the inverse of the sum of the squares of their shares of the kinetic energy.

| Mode | cm⁻¹ | THz | Symmetry | Allowed in | Atoms taking part | Kinetic energy and motion |
| --- | --- | --- | --- | --- | --- | --- |
| 1 | 56.7 | 1.70 | A | Raman and infrared | 3.2 | N 92%; shifts N₂ groups |
| 2 | 68.1 | 2.04 | A | Raman and infrared | 6.0 | N 78%, O 15%; shifts N₂ groups |
| 3 | 81.7 | 2.45 | A | Raman and infrared | 9.8 | N 53%, O 33% |
| 4 | 91.6 | 2.75 | A | Raman and infrared | 9.8 | O 64%, P 15% |
| 5 | 102.5 | 3.07 | A | Raman and infrared | 9.5 | N 41%, O 41% |
| 6 | 104.7 | 3.14 | A | Raman and infrared | 14.5 | O 51%, N 28%, Al 15% |
| 7 | 111.0 | 3.33 | A | Raman and infrared | 19.6 | O 51%, N 31% |
| 8 | 113.3 | 3.40 | A | Raman and infrared | 9.6 | N 45%, O 34% |
| 9 | 115.4 | 3.46 | A | Raman and infrared | 8.9 | N 55%, O 33% |
| 10 | 118.5 | 3.55 | A | Raman and infrared | 25.5 | O 49%, Al 23%, N 16% |
| 11 | 127.1 | 3.81 | A | Raman and infrared | 4.3 | N 70%, O 19% |
| 12 | 130.4 | 3.91 | A | Raman and infrared | 19.4 | O 53%, N 26% |
| 13 | 134.3 | 4.03 | A | Raman and infrared | 12.6 | N 48%, O 36% |
| 14 | 139.5 | 4.18 | A | Raman and infrared | 5.3 | N 64%, O 29% |
| 15 | 143.7 | 4.31 | A | Raman and infrared | 6.2 | N 62%, O 24% |
| 16 | 148.6 | 4.45 | A | Raman and infrared | 18.8 | O 47%, N 19%, P 19% |
| 17 | 151.8 | 4.55 | A | Raman and infrared | 14.9 | N 49%, O 38% |
| 18 | 158.5 | 4.75 | A | Raman and infrared | 18.0 | O 51%, N 27% |
| 19 | 160.6 | 4.82 | A | Raman and infrared | 25.1 | O 52%, N 17%, Al 17% |
| 20 | 166.8 | 5.00 | A | Raman and infrared | 21.8 | O 54%, N 21%, Al 18% |
| 21 | 174.1 | 5.22 | A | Raman and infrared | 12.2 | N 42%, O 37% |
| 22 | 176.6 | 5.30 | A | Raman and infrared | 9.9 | N 56%, O 24% |
| 23 | 182.2 | 5.46 | A | Raman and infrared | 5.9 | N 65%, O 20% |
| 24 | 184.1 | 5.52 | A | Raman and infrared | 13.3 | N 42%, O 40% |
| 25 | 187.2 | 5.61 | A | Raman and infrared | 7.7 | N 43%, O 34% |
| 26 | 192.0 | 5.76 | A | Raman and infrared | 20.5 | O 38%, N 31%, Al 25% |
| 27 | 197.5 | 5.92 | A | Raman and infrared | 21.2 | O 47%, N 31%, Al 16% |
| 28 | 199.8 | 5.99 | A | Raman and infrared | 24.9 | O 48%, Al 32% |
| 29 | 206.1 | 6.18 | A | Raman and infrared | 15.4 | O 65%, Al 17% |
| 30 | 210.7 | 6.32 | A | Raman and infrared | 18.9 | O 71%, Al 20% |
| 31 | 215.3 | 6.45 | A | Raman and infrared | 22.0 | O 47%, N 27%, Al 20% |
| 32 | 221.3 | 6.63 | A | Raman and infrared | 13.2 | O 45%, N 33%, Al 16% |
| 33 | 222.4 | 6.67 | A | Raman and infrared | 26.6 | O 61%, Al 21% |
| 34 | 234.7 | 7.04 | A | Raman and infrared | 22.3 | O 63%, Al 18% |
| 35 | 242.6 | 7.27 | A | Raman and infrared | 13.7 | O 76% |
| 36 | 245.6 | 7.36 | A | Raman and infrared | 21.9 | O 62%, Al 24% |
| 37 | 248.9 | 7.46 | A | Raman and infrared | 24.0 | O 53%, Al 31% |
| 38 | 254.5 | 7.63 | A | Raman and infrared | 24.5 | O 58%, Al 26% |
| 39 | 255.3 | 7.65 | A | Raman and infrared | 25.5 | O 65%, Al 23% |
| 40 | 263.3 | 7.89 | A | Raman and infrared | 21.0 | O 51%, Al 25% |
| 41 | 266.0 | 7.97 | A | Raman and infrared | 16.1 | O 44%, Al 38% |
| 42 | 278.7 | 8.36 | A | Raman and infrared | 21.1 | O 60%, Al 32% |
| 43 | 283.4 | 8.50 | A | Raman and infrared | 24.4 | O 53%, Al 36% |
| 44 | 284.2 | 8.52 | A | Raman and infrared | 19.7 | O 57%, Al 37% |
| 45 | 285.8 | 8.57 | A | Raman and infrared | 15.5 | O 53%, Al 35% |
| 46 | 299.1 | 8.97 | A | Raman and infrared | 18.9 | O 50%, Al 31% |
| 47 | 305.3 | 9.15 | A | Raman and infrared | 9.3 | O 61%, Al 28% |
| 48 | 309.2 | 9.27 | A | Raman and infrared | 14.3 | O 39%, Al 32%, N 26% |
| 49 | 314.0 | 9.41 | A | Raman and infrared | 8.4 | N 44%, O 36%, Al 19% |
| 50 | 324.0 | 9.71 | A | Raman and infrared | 16.2 | O 57%, Al 36% |
| 51 | 335.4 | 10.05 | A | Raman and infrared | 23.9 | O 65%, Al 29% |
| 52 | 343.8 | 10.31 | A | Raman and infrared | 17.2 | O 64%, Al 31% |
| 53 | 349.6 | 10.48 | A | Raman and infrared | 25.1 | O 55%, Al 36% |
| 54 | 353.7 | 10.60 | A | Raman and infrared | 18.2 | O 65%, Al 30% |
| 55 | 356.4 | 10.68 | A | Raman and infrared | 21.6 | O 56%, Al 41% |
| 56 | 369.3 | 11.07 | A | Raman and infrared | 14.8 | O 50%, Al 41% |
| 57 | 378.8 | 11.35 | A | Raman and infrared | 17.2 | O 71%, Al 23% |
| 58 | 381.0 | 11.42 | A | Raman and infrared | 18.9 | O 60%, Al 37% |
| 59 | 391.5 | 11.74 | A | Raman and infrared | 13.2 | O 76%, Al 19% |
| 60 | 396.9 | 11.90 | A | Raman and infrared | 18.8 | O 68%, Al 27% |
| 61 | 400.7 | 12.01 | A | Raman and infrared | 17.9 | O 50%, Al 42% |
| 62 | 410.9 | 12.32 | A | Raman and infrared | 19.0 | O 70%, Al 26% |
| 63 | 420.9 | 12.62 | A | Raman and infrared | 18.6 | O 58%, Al 34% |
| 64 | 426.6 | 12.79 | A | Raman and infrared | 17.0 | O 72%, Al 22% |
| 65 | 436.7 | 13.09 | A | Raman and infrared | 9.4 | O 67%, Al 24% |
| 66 | 438.4 | 13.14 | A | Raman and infrared | 18.9 | O 77%, Al 18% |
| 67 | 448.8 | 13.46 | A | Raman and infrared | 16.2 | O 72%, Al 24% |
| 68 | 450.9 | 13.52 | A | Raman and infrared | 15.8 | O 72%, Al 22% |
| 69 | 466.2 | 13.97 | A | Raman and infrared | 20.3 | O 60%, Al 32% |
| 70 | 468.1 | 14.03 | A | Raman and infrared | 14.9 | O 67%, Al 27% |
| 71 | 472.2 | 14.16 | A | Raman and infrared | 21.9 | O 58%, Al 36% |
| 72 | 487.2 | 14.61 | A | Raman and infrared | 18.1 | O 68%, Al 25% |
| 73 | 489.2 | 14.67 | A | Raman and infrared | 17.9 | O 66%, Al 24% |
| 74 | 504.1 | 15.11 | A | Raman and infrared | 16.4 | O 67%, Al 27% |
| 75 | 506.2 | 15.18 | A | Raman and infrared | 26.7 | O 59%, Al 31% |
| 76 | 517.9 | 15.53 | A | Raman and infrared | 18.4 | O 66%, Al 28% |
| 77 | 520.8 | 15.61 | A | Raman and infrared | 20.4 | O 60%, Al 21%, P 18% |
| 78 | 529.2 | 15.86 | A | Raman and infrared | 20.8 | O 46%, Al 46% |
| 79 | 538.3 | 16.14 | A | Raman and infrared | 19.1 | O 57%, Al 38% |
| 80 | 538.5 | 16.15 | A | Raman and infrared | 20.5 | O 48%, Al 39% |
| 81 | 554.0 | 16.61 | A | Raman and infrared | 19.5 | O 53%, Al 42%; stretches Al–O |
| 82 | 568.9 | 17.06 | A | Raman and infrared | 9.0 | O 66%, Al 27%; stretches Al–O |
| 83 | 569.8 | 17.08 | A | Raman and infrared | 20.0 | O 56%, Al 37% |
| 84 | 575.6 | 17.26 | A | Raman and infrared | 16.5 | Al 53%, O 41% |
| 85 | 581.5 | 17.43 | A | Raman and infrared | 16.0 | O 62%, Al 30%; stretches Al–O |
| 86 | 594.9 | 17.83 | A | Raman and infrared | 17.2 | Al 49%, O 46%; stretches Al–O |
| 87 | 602.1 | 18.05 | A | Raman and infrared | 18.2 | O 57%, Al 33%; stretches Al–O |
| 88 | 612.2 | 18.35 | A | Raman and infrared | 11.4 | O 53%, Al 42%; stretches Al–O |
| 89 | 631.3 | 18.92 | A | Raman and infrared | 15.4 | O 57%, Al 36%; stretches Al–O |
| 90 | 643.2 | 19.28 | A | Raman and infrared | 18.0 | Al 45%, O 42%; stretches Al–O |
| 91 | 656.9 | 19.69 | A | Raman and infrared | 14.5 | O 51%, Al 36%; stretches Al–O |
| 92 | 663.2 | 19.88 | A | Raman and infrared | 19.2 | O 45%, Al 38%, P 17%; stretches Al–O |
| 93 | 669.8 | 20.08 | A | Raman and infrared | 20.8 | O 52%, Al 35%; stretches Al–O |
| 94 | 675.8 | 20.26 | A | Raman and infrared | 19.6 | Al 47%, O 39%; stretches Al–O |
| 95 | 679.6 | 20.38 | A | Raman and infrared | 17.0 | O 53%, Al 36%; stretches Al–O |
| 96 | 683.4 | 20.49 | A | Raman and infrared | 17.2 | O 48%, Al 34%, P 18%; stretches Al–O |
| 97 | 692.4 | 20.76 | A | Raman and infrared | 13.1 | O 49%, Al 34%, P 17%; stretches Al–O |
| 98 | 699.4 | 20.97 | A | Raman and infrared | 16.6 | Al 46%, O 42%; stretches Al–O |
| 99 | 706.3 | 21.17 | A | Raman and infrared | 14.3 | O 61%, Al 31%; stretches Al–O |
| 100 | 709.0 | 21.26 | A | Raman and infrared | 16.5 | O 51%, Al 35%; stretches Al–O |
| 101 | 722.1 | 21.65 | A | Raman and infrared | 7.2 | O 58%, Al 32%; stretches Al–O |
| 102 | 741.2 | 22.22 | A | Raman and infrared | 12.5 | O 63%, Al 29%; stretches Al–O |
| 103 | 753.3 | 22.58 | A | Raman and infrared | 17.6 | O 48%, Al 34%, P 18%; stretches Al–O |
| 104 | 765.0 | 22.93 | A | Raman and infrared | 16.6 | O 52%, Al 32%, P 16%; stretches Al–O |
| 105 | 771.0 | 23.12 | A | Raman and infrared | 13.3 | O 64%, Al 27%; stretches Al–O |
| 106 | 838.4 | 25.14 | A | Raman and infrared | 3.2 | O 77%, Al 22%; stretches Al–O |
| 107 | 857.5 | 25.71 | A | Raman and infrared | 5.9 | O 78%, Al 20%; stretches Al–O |
| 108 | 860.6 | 25.80 | A | Raman and infrared | 4.3 | O 83%; stretches Al–O |
| 109 | 877.2 | 26.30 | A | Raman and infrared | 6.2 | O 76%, Al 23%; stretches Al–O |
| 110 | 897.5 | 26.91 | A | Raman and infrared | 7.3 | O 78%, Al 15%; stretches Al–O |
| 111 | 921.2 | 27.62 | A | Raman and infrared | 5.3 | O 71%, P 21%; stretches P–O out of phase |
| 112 | 944.5 | 28.31 | A | Raman and infrared | 4.9 | O 81%; stretches Al–O |
| 113 | 963.2 | 28.88 | A | Raman and infrared | 3.8 | O 78%, P 17%; stretches P–O out of phase |
| 114 | 1037.0 | 31.09 | A | Raman and infrared | 2.2 | O 76%, Al 20%; stretches Al–O |
| 115 | 1059.4 | 31.76 | A | Raman and infrared | 2.6 | O 77%, P 18%; stretches P–O |
| 116 | 1080.7 | 32.40 | A | Raman and infrared | 7.4 | O 83%; stretches P–O |
| 117 | 1082.7 | 32.46 | A | Raman and infrared | 6.2 | O 83%; stretches P–O |
| 118 | 1095.8 | 32.85 | A | Raman and infrared | 4.5 | O 69%, P 30%; stretches P–O out of phase |
| 119 | 1097.5 | 32.90 | A | Raman and infrared | 5.6 | O 78%, P 19%; stretches P–O |
| 120 | 1108.9 | 33.25 | A | Raman and infrared | 4.9 | O 72%, P 26%; stretches P–O out of phase |
| 121 | 1121.5 | 33.62 | A | Raman and infrared | 6.8 | O 73%, P 25%; stretches P–O out of phase |
| 122 | 1136.7 | 34.08 | A | Raman and infrared | 6.5 | O 69%, P 29%; stretches P–O out of phase |
| 123 | 1143.5 | 34.28 | A | Raman and infrared | 3.6 | O 65%, P 34%; stretches P–O out of phase |
| 124 | 1151.6 | 34.52 | A | Raman and infrared | 5.8 | O 70%, P 28%; stretches P–O out of phase |
| 125 | 1181.1 | 35.41 | A | Raman and infrared | 3.9 | O 72%, P 27%; stretches P–O out of phase |
| 126 | 1188.1 | 35.62 | A | Raman and infrared | 4.0 | O 63%, P 37%; stretches P–O out of phase |
| 127 | 2403.7 | 72.06 | A | Raman and infrared | 3.1 | N 100%; stretches N–N |
| 128 | 2403.9 | 72.07 | A | Raman and infrared | 3.1 | N 100%; stretches N–N |
| 129 | 2429.6 | 72.84 | A | Raman and infrared | 2.0 | N 100%; stretches N–N |

The eigenvectors of the lowest and highest modes follow, weighted by mass and of unit length, with one partner of any degenerate set:

| Atom | 57 cm⁻¹ (A) | 68 cm⁻¹ (A) | 82 cm⁻¹ (A) | 2404 cm⁻¹ (A) | 2430 cm⁻¹ (A) |
| --- | --- | --- | --- | --- | --- |
| N1 | 0.054 -0.049 0.014 | -0.010 -0.022 0.035 | -0.028 -0.073 0.057 | -0.002 -0.005 0.006 | 0.140 0.427 -0.548 |
| N2 | -0.430 -0.299 -0.385 | 0.264 0.038 0.142 | 0.106 -0.194 0.017 | -0.541 -0.263 -0.152 | -0.007 -0.004 -0.002 |
| N3 | 0.113 -0.186 -0.038 | 0.180 -0.460 -0.065 | -0.122 0.297 0.096 | -0.102 0.321 0.018 | 0.000 0.001 0.000 |
| N4 | 0.173 -0.167 -0.037 | 0.317 -0.414 -0.105 | -0.183 0.271 0.215 | 0.102 -0.322 -0.018 | 0.000 -0.001 0.000 |
| N5 | -0.518 -0.222 -0.204 | 0.320 0.047 -0.071 | 0.033 -0.061 0.047 | 0.542 0.264 0.153 | 0.007 0.004 0.002 |
| N6 | 0.079 -0.123 -0.037 | 0.072 -0.183 -0.070 | 0.142 -0.395 -0.151 | 0.002 0.005 -0.006 | -0.142 -0.426 0.545 |
| O1 | 0.036 -0.034 -0.036 | 0.067 -0.015 -0.107 | 0.143 -0.151 -0.125 | 0.000 -0.001 0.000 | 0.000 0.000 0.000 |
| O2 | 0.036 0.029 0.016 | -0.037 0.020 0.029 | -0.024 0.011 0.084 | 0.000 0.000 0.000 | -0.002 0.000 0.002 |
| O3 | 0.018 -0.016 0.015 | -0.035 -0.001 0.025 | -0.049 -0.013 0.001 | 0.000 0.000 0.000 | 0.002 -0.002 0.002 |
| O4 | 0.007 0.025 0.013 | -0.045 0.022 0.014 | -0.041 0.030 -0.015 | 0.000 0.000 0.000 | 0.000 0.000 0.000 |
| O5 | 0.021 0.015 0.009 | 0.011 0.052 -0.029 | -0.069 0.043 -0.054 | 0.000 0.000 0.000 | 0.001 0.001 0.000 |
| O6 | 0.029 0.025 0.001 | -0.051 0.033 -0.005 | 0.028 0.031 -0.061 | 0.000 0.000 0.000 | 0.000 0.000 0.000 |
| O7 | -0.031 0.042 -0.007 | -0.065 0.048 -0.030 | -0.078 0.048 -0.067 | 0.000 0.000 0.000 | 0.001 0.001 0.000 |
| O8 | 0.002 0.025 0.022 | -0.016 0.028 0.022 | -0.007 0.020 0.007 | 0.000 0.000 0.000 | 0.000 0.000 0.000 |
| O9 | 0.021 0.020 0.021 | -0.026 0.019 0.008 | 0.011 0.036 0.028 | 0.000 0.000 0.000 | 0.000 0.000 0.000 |
| O10 | 0.017 0.026 0.019 | -0.034 0.003 0.030 | -0.039 0.055 -0.015 | 0.000 0.000 0.000 | 0.000 0.000 0.000 |
| O11 | 0.007 0.025 0.005 | -0.008 0.037 -0.016 | -0.001 0.013 -0.027 | 0.000 0.000 0.000 | 0.001 0.000 -0.001 |
| O12 | -0.036 0.036 0.011 | -0.052 0.039 -0.021 | 0.019 0.031 -0.048 | 0.000 0.000 0.000 | 0.000 0.000 0.001 |
| O13 | 0.022 0.021 0.022 | 0.063 0.078 -0.043 | 0.127 0.095 -0.095 | 0.000 0.000 0.000 | 0.000 0.000 0.000 |
| O14 | -0.013 0.032 0.044 | -0.111 0.019 0.054 | -0.029 -0.061 0.070 | 0.000 0.000 0.000 | 0.000 0.001 -0.001 |
| O15 | 0.006 0.025 0.021 | -0.053 0.019 0.027 | -0.048 -0.010 0.020 | 0.000 0.000 0.000 | 0.000 0.000 0.000 |
| O16 | 0.006 0.028 0.016 | -0.060 0.026 -0.004 | -0.031 0.029 -0.031 | 0.000 0.000 0.000 | 0.000 0.000 0.000 |
| O17 | 0.008 0.032 0.005 | -0.019 0.031 -0.007 | -0.007 0.037 -0.045 | 0.000 0.000 0.000 | 0.000 0.000 0.000 |
| O18 | -0.031 -0.004 0.022 | -0.076 -0.012 0.022 | -0.078 -0.036 -0.005 | 0.000 0.000 0.000 | 0.000 0.000 0.000 |
| O19 | 0.012 0.065 -0.029 | -0.037 0.012 -0.102 | -0.003 0.051 0.047 | 0.000 0.000 0.000 | 0.000 0.001 0.001 |
| O20 | -0.015 0.036 -0.013 | -0.063 0.023 0.003 | -0.063 0.006 0.029 | 0.000 0.000 -0.001 | 0.000 0.000 0.000 |
| O21 | 0.002 0.012 -0.014 | 0.039 -0.043 0.022 | 0.089 -0.128 -0.014 | 0.000 0.001 0.000 | 0.000 0.000 0.000 |
| O22 | 0.061 -0.055 0.065 | 0.105 -0.114 0.117 | 0.199 -0.245 0.139 | 0.000 0.000 0.000 | 0.000 0.000 -0.001 |
| O23 | -0.006 0.018 0.035 | -0.015 0.035 0.010 | -0.044 0.029 0.027 | 0.000 0.000 0.000 | -0.001 -0.001 0.000 |
| O24 | 0.044 0.014 0.041 | -0.024 0.009 0.027 | 0.020 0.021 0.005 | 0.000 0.000 0.000 | 0.000 0.000 0.000 |
| Al1 | 0.034 0.039 0.027 | -0.041 0.017 0.014 | 0.025 -0.008 0.082 | 0.000 0.000 0.000 | 0.001 0.000 -0.001 |
| Al2 | -0.018 0.057 0.005 | -0.067 0.060 -0.019 | -0.048 0.064 -0.037 | 0.000 0.000 0.000 | 0.000 0.000 -0.001 |
| Al3 | 0.026 0.020 0.025 | -0.041 0.040 0.034 | -0.063 0.035 0.043 | 0.000 0.000 0.000 | 0.000 0.000 0.001 |
| Al4 | -0.012 0.024 0.014 | -0.067 0.022 -0.002 | -0.059 0.003 -0.015 | 0.000 0.000 0.000 | 0.000 0.000 0.000 |
| Al5 | 0.014 0.021 0.026 | 0.009 0.033 0.008 | 0.044 0.013 -0.022 | 0.000 0.000 0.000 | 0.000 0.000 -0.001 |
| Al6 | 0.025 0.031 0.021 | -0.056 0.021 -0.003 | -0.002 0.033 -0.037 | 0.000 0.000 0.000 | 0.000 0.000 0.000 |
| Al7 | 0.035 0.037 0.017 | 0.043 0.050 -0.003 | 0.109 0.047 -0.054 | 0.000 0.000 0.000 | 0.000 0.001 -0.001 |
| Al8 | 0.008 0.038 0.025 | -0.058 0.040 0.024 | -0.037 0.042 0.000 | 0.000 0.000 0.000 | 0.000 0.000 0.000 |
| Al9 | 0.022 0.049 0.008 | -0.055 0.032 0.022 | -0.059 -0.003 0.059 | 0.000 0.000 0.001 | 0.000 0.000 0.000 |
| Al10 | 0.023 0.013 0.010 | 0.046 0.059 -0.042 | 0.073 0.019 -0.060 | 0.000 0.000 0.000 | 0.000 0.000 0.001 |
| P1 | -0.026 0.019 0.019 | -0.059 0.044 0.010 | -0.065 0.027 -0.025 | 0.000 0.000 0.000 | -0.001 0.000 0.001 |
| P2 | 0.011 0.052 -0.001 | -0.043 0.047 -0.055 | -0.005 0.055 -0.045 | 0.000 0.000 0.000 | -0.001 -0.001 -0.001 |
| P3 | 0.034 -0.011 0.023 | 0.038 -0.049 0.034 | 0.142 -0.198 0.031 | 0.000 0.000 0.000 | -0.001 0.000 0.002 |
| P4 | 0.031 0.019 0.034 | -0.048 0.011 0.040 | -0.039 0.034 -0.006 | 0.000 0.000 0.000 | 0.000 0.000 0.000 |

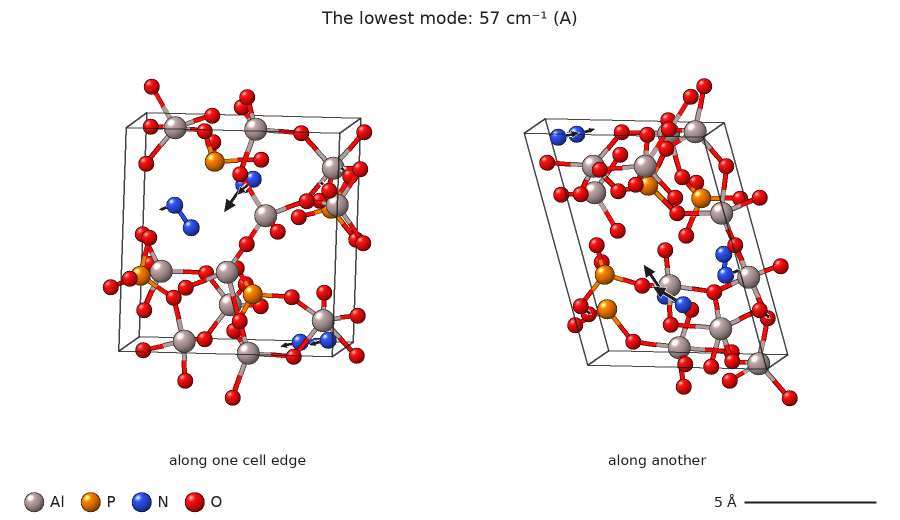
The lowest mode of polymorph S1 of Al5N3P2O12, at 57 cm⁻¹ (A). Its kinetic energy and motion: N 92%; shifts N₂ groups. The arrows give the atoms' displacements, much enlarged and seen along two edges of the cell. Those under 15% of the largest are left out.

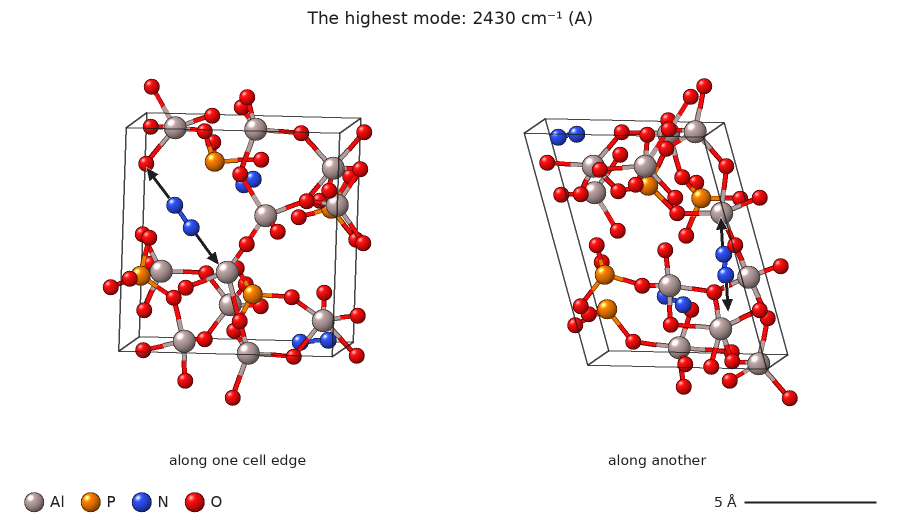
The highest mode of polymorph S1 of Al5N3P2O12, at 2430 cm⁻¹ (A). Its kinetic energy and motion: N 100%; stretches N–N. The arrows give the atoms' displacements, much enlarged and seen along two edges of the cell. Those under 15% of the largest are left out.

### Convergence and error bars

To test the settings, a mode was frozen in, by 0.03 Å for the atom that moves most, in both senses. The table has its normal coordinate Q in Å √amu, and the returned forces projected on it, in eV/(Å √amu). The frequency is 521.47 times the root of (F₋ − F₊)/2Q.

| Mode | k-mesh | Cutoff (eV) | Q | F₊ | F₋ | cm⁻¹ |
| --- | --- | --- | --- | --- | --- | --- |
| 595 cm⁻¹ (A) | 4×3×3 | 500 | 0.42617 | -0.550415 | 0.559063 | 594.95 |
| 595 cm⁻¹ (A) | 5×4×4 | 500 | 0.42617 | -0.550415 | 0.559063 | 594.95 |
| 595 cm⁻¹ (A) | 4×3×3 | 650 | 0.42617 | -0.550368 | 0.558883 | 594.89 |
| 2430 cm⁻¹ (A) | 4×3×3 | 500 | 0.15848 | -4.286373 | 2.785710 | 2463.23 |
| 2430 cm⁻¹ (A) | 5×4×4 | 500 | 0.15848 | -4.286386 | 2.785706 | 2463.24 |
| 2430 cm⁻¹ (A) | 4×3×3 | 650 | 0.15848 | -4.258546 | 2.792937 | 2459.64 |

So the mode at 595 cm⁻¹ (A) moves by 0.00 for the finer mesh, 0.06 for the higher cutoff, 0.04 for freezing the mode in place of single atoms and 0.10 for the noise in the force constants, which add in quadrature to ±0.2 cm⁻¹.

So the mode at 2430 cm⁻¹ (A) moves by 0.00 for the finer mesh, 3.59 for the higher cutoff, 33.63 for freezing the mode in place of single atoms and 0.17 for the noise in the force constants, which add in quadrature to ±33.9 cm⁻¹.

A frozen mode moves its atoms further than the force constants' step does, so in a stiff bond the change from freezing it is largely that longer step's anharmonicity, and overstates the error.

The error bars are numerical, and rounded up. They leave out the functional's own error, which is usually the larger, and all effects of temperature.

### Against the learned potential

The search for structures calculated the same modes in its learned interatomic potential, which is neither PET-MAD nor PET-OMat, and returned the frequencies in the last column.

| Place | DFT (cm⁻¹) | Potential (cm⁻¹) |
| --- | --- | --- |
| 1 | 57 | 52 |
| 2 | 68 | 67 |
| 3 | 82 | 76 |
| 4 | 92 | 93 |
| 5 | 102 | 101 |
| 6 | 105 | 106 |
| 7 | 111 | 109 |
| 8 | 113 | 114 |
| 9 | 115 | 114 |
| 10 | 118 | 118 |
| 11 | 127 | 124 |
| 12 | 130 | 131 |
| 13 | 134 | 133 |
| 14 | 139 | 138 |
| 15 | 144 | 141 |
| 16 | 149 | 146 |
| 17 | 152 | 151 |
| 18 | 159 | 159 |
| 19 | 161 | 161 |
| 20 | 167 | 168 |
| 21 | 174 | 175 |
| 22 | 177 | 177 |
| 23 | 182 | 180 |
| 24 | 184 | 184 |
| 25 | 187 | 189 |
| 26 | 192 | 194 |
| 27 | 197 | 198 |
| 28 | 200 | 201 |
| 29 | 206 | 207 |
| 30 | 211 | 211 |
| 31 | 215 | 217 |
| 32 | 221 | 218 |
| 33 | 222 | 224 |
| 34 | 235 | 238 |
| 35 | 243 | 245 |
| 36 | 246 | 250 |
| 37 | 249 | 252 |
| 38 | 255 | 257 |
| 39 | 255 | 258 |
| 40 | 263 | 265 |
| 41 | 266 | 270 |
| 42 | 279 | 283 |
| 43 | 283 | 287 |
| 44 | 284 | 288 |
| 45 | 286 | 290 |
| 46 | 299 | 298 |
| 47 | 305 | 306 |
| 48 | 309 | 312 |
| 49 | 314 | 313 |
| 50 | 324 | 331 |
| 51 | 335 | 341 |
| 52 | 344 | 349 |
| 53 | 350 | 356 |
| 54 | 354 | 359 |
| 55 | 356 | 363 |
| 56 | 369 | 375 |
| 57 | 379 | 386 |
| 58 | 381 | 388 |
| 59 | 391 | 397 |
| 60 | 397 | 404 |
| 61 | 401 | 409 |
| 62 | 411 | 418 |
| 63 | 421 | 426 |
| 64 | 427 | 433 |
| 65 | 437 | 444 |
| 66 | 438 | 447 |
| 67 | 449 | 454 |
| 68 | 451 | 459 |
| 69 | 466 | 473 |
| 70 | 468 | 474 |
| 71 | 472 | 480 |
| 72 | 487 | 496 |
| 73 | 489 | 497 |
| 74 | 504 | 512 |
| 75 | 506 | 513 |
| 76 | 518 | 522 |
| 77 | 521 | 530 |
| 78 | 529 | 537 |
| 79 | 538 | 544 |
| 80 | 539 | 547 |
| 81 | 554 | 562 |
| 82 | 569 | 573 |
| 83 | 570 | 578 |
| 84 | 576 | 584 |
| 85 | 582 | 589 |
| 86 | 595 | 602 |
| 87 | 602 | 607 |
| 88 | 612 | 619 |
| 89 | 631 | 635 |
| 90 | 643 | 649 |
| 91 | 657 | 663 |
| 92 | 663 | 668 |
| 93 | 670 | 677 |
| 94 | 676 | 684 |
| 95 | 680 | 689 |
| 96 | 683 | 691 |
| 97 | 692 | 701 |
| 98 | 699 | 706 |
| 99 | 706 | 716 |
| 100 | 709 | 719 |
| 101 | 722 | 731 |
| 102 | 741 | 747 |
| 103 | 753 | 759 |
| 104 | 765 | 770 |
| 105 | 771 | 778 |
| 106 | 838 | 840 |
| 107 | 858 | 863 |
| 108 | 861 | 866 |
| 109 | 877 | 887 |
| 110 | 898 | 911 |
| 111 | 921 | 947 |
| 112 | 944 | 960 |
| 113 | 963 | 984 |
| 114 | 1037 | 1046 |
| 115 | 1059 | 1087 |
| 116 | 1081 | 1097 |
| 117 | 1083 | 1104 |
| 118 | 1096 | 1114 |
| 119 | 1097 | 1117 |
| 120 | 1109 | 1126 |
| 121 | 1121 | 1137 |
| 122 | 1137 | 1156 |
| 123 | 1144 | 1159 |
| 124 | 1152 | 1172 |
| 125 | 1181 | 1202 |
| 126 | 1188 | 1205 |
| 127 | 2404 | 2364 |
| 128 | 2404 | 2368 |
| 129 | 2430 | 2427 |

Paired in order of frequency, the learned potential's 129 optical modes differ from DFT's by 10 cm⁻¹ in root mean square, and by 40 at most. Above 100 cm⁻¹ the potential is 1.1% higher at the median. Its lowest is 52 cm⁻¹ and its highest 2427. Each method is on its own relaxed cell.

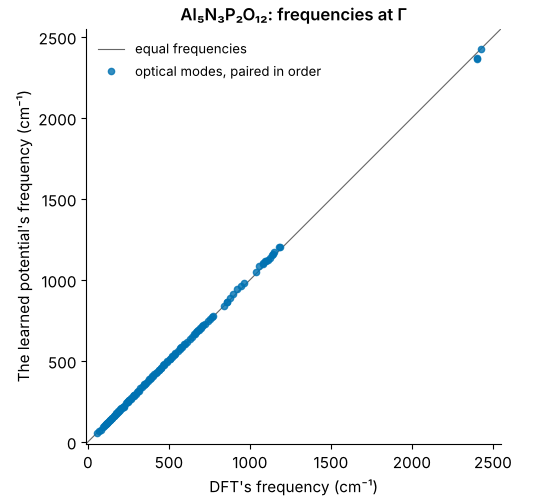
The optical frequencies at Γ of polymorph S1 of Al5N3P2O12, in the learned potential against DFT, paired in order of frequency and not by symmetry. An imaginary frequency is drawn as negative.

```
Our DFT code, r²SCAN+rVV10, a relaxation of the cell and the atoms: 44 atoms (P1 at rest), 4×3×3 k-points, 500 eV, 8 s on one NVIDIA H100 GPU
Our DFT code, r²SCAN+rVV10, the forces and stress at rest: 44 atoms (P1 at rest), 4×3×3 k-points, 500 eV, 4 s on one NVIDIA H100 GPU
Our DFT code, r²SCAN+rVV10, the forces of a displaced cell: 44 atoms (P1 at rest), 4×3×3 k-points, 500 eV, 4 s (median of 264 runs) on one NVIDIA H100 GPU
Our DFT code, r²SCAN+rVV10, the forces of a frozen mode: 44 atoms (P1 at rest), 4×3×3 k-points, 500 eV, 4 s (median of 4 runs) on one NVIDIA H100 GPU
Our DFT code, r²SCAN+rVV10, the forces of a frozen mode: 44 atoms (P1 at rest), 5×4×4 k-points, 500 eV, 4 s (median of 4 runs) on one NVIDIA H100 GPU
Our DFT code, r²SCAN+rVV10, the forces of a frozen mode: 44 atoms (P1 at rest), 4×3×3 k-points, 650 eV, 4 s (median of 4 runs) on one NVIDIA H100 GPU
```

### Limits

Only Γ was calculated, so these modes say nothing of distortions that enlarge the cell. They are harmonic, at 0 K.

## Permittivity and Born charges: polymorph S1 of Al5N3P2O12

### The electrons' response

A steady field polarises the electrons while the nuclei stay where they are. Density-functional perturbation theory gives that response, local fields included, here in r²SCAN in our DFT code, starting from a mesh of 3×3×2 k-points. The cell is the one that was relaxed for the vibrations, in r²SCAN+rVV10, and the axes are its Cartesian ones. The gap in this run is 3.56 eV.

It returned the following, as our script lays it out, with the sites numbered from 0 in the order N1, N2, N3, N4, N5, N6, O1, O2, O3, O4, O5, O6, O7, O8, O9, O10, O11, O12, O13, O14, O15, O16, O17, O18, O19, O20, O21, O22, O23, O24, Al1, Al2, Al3, Al4, Al5, Al6, Al7, Al8, Al9, Al10, P1, P2, P3, P4.

```
  ε∞ (high-frequency dielectric tensor):
        2.483661     0.015298     0.015374
        0.015298     2.492023    -0.034292
        0.015374    -0.034292     2.456206
  Born effective charges Z* (e; rows j = field, columns β = displacement):
    site 0:
          0.091315     0.040502    -0.100958
         -0.037657    -0.027928     0.054216
          0.040766     0.114481    -0.240082
    site 1:
         -0.031081    -0.041087     0.051354
         -0.092935    -0.075833    -0.006289
          0.069783     0.023752     0.032410
    site 2:
         -0.026190     0.016839    -0.017893
          0.002991    -0.137799     0.004644
          0.013730    -0.038185    -0.003466
    site 3:
          0.044824    -0.022187     0.039380
         -0.006909     0.034397     0.007155
          0.004762     0.068072     0.065558
    site 4:
         -0.008875    -0.020020    -0.016233
          0.025702     0.086120    -0.021799
         -0.027244    -0.032230    -0.005219
    site 5:
          0.053443    -0.077599     0.262093
          0.009276     0.003452     0.089254
          0.168697     0.052451     0.178607
    site 6:
         -2.707011    -0.171086    -0.267356
         -0.054669    -1.096651     0.042498
         -0.239115     0.082268    -1.083219
    site 7:
         -1.484518     0.025497     0.331878
          0.014387    -2.214801     0.119080
          0.376448     0.084416    -1.638417
    site 8:
         -2.074468     0.321777    -0.558639
          0.414685    -1.192843     0.262506
         -0.700572     0.311078    -1.579165
    site 9:
         -1.577557    -0.119744     0.416278
         -0.166902    -1.686713    -0.372397
          0.404519    -0.419847    -1.838242
    site 10:
         -1.231402    -0.117120     0.320087
         -0.084342    -1.035666     0.107725
          0.375666     0.168848    -2.560736
    site 11:
         -1.611617    -0.552838    -0.500511
         -0.594616    -1.689547    -0.354153
         -0.551935    -0.370327    -1.531232
    site 12:
         -2.441984    -0.206795     1.122163
         -0.517103    -1.013289     0.247611
          0.480403    -0.065648    -1.556269
    site 13:
         -0.945290     0.026277    -0.041914
          0.108811    -2.761002    -0.175750
         -0.105364     0.244300    -1.691007
    site 14:
         -1.738085     0.343255     0.383341
          0.296067    -1.704454     0.100085
          0.322277     0.059404    -1.941912
    site 15:
         -2.617979    -0.565546    -0.100207
         -0.529825    -1.243523    -0.144846
          0.017540    -0.072093    -1.023039
    site 16:
         -1.733442     0.201353    -0.146829
          0.218513    -1.691803    -0.475362
         -0.171344    -0.491373    -1.978235
    site 17:
         -1.165028     0.119656    -0.366807
          0.090333    -1.832243     0.746655
         -0.304628     0.672443    -1.899999
    site 18:
         -1.748364     0.294630    -0.133974
          0.368754    -2.024602    -0.274607
         -0.179891    -0.202537    -1.508585
    site 19:
         -1.207337     0.120659    -0.149580
          0.089592    -1.500934     0.743617
         -0.113716     0.848082    -2.300401
    site 20:
         -1.889214     0.238774    -0.236163
          0.280342    -1.386817     0.266108
         -0.202240     0.211329    -1.935798
    site 21:
         -1.143167     0.144328     0.106961
          0.223079    -2.372602     0.099141
          0.129251     0.188531    -1.838967
    site 22:
         -1.694168    -0.189144    -0.007442
         -0.138814    -2.070435    -0.105399
          0.005914    -0.175326    -1.743847
    site 23:
         -2.092851     0.479807    -1.140262
          0.624506    -1.209726     0.425768
         -0.649121     0.046318    -1.804393
    site 24:
         -2.794378    -0.085451     0.049505
         -0.036283    -1.034327     0.039782
         -0.044105     0.028636    -1.139197
    site 25:
         -2.069917     0.038976     0.022134
          0.113127    -1.781956    -0.284174
          0.023684    -0.355124    -1.408359
    site 26:
         -1.745820    -0.608267     0.049572
         -0.733879    -1.944257    -0.132223
          0.122339    -0.007627    -1.073607
    site 27:
         -1.826863     0.205456     0.656897
          0.210087    -1.353672    -0.305374
          0.614292    -0.259249    -1.795913
    site 28:
         -1.581038    -0.323087    -0.404716
         -0.413564    -1.703887    -0.443942
         -0.520699    -0.387785    -2.076708
    site 29:
         -1.206458    -0.244728     0.120612
         -0.327020    -2.565325     0.295140
          0.147100     0.245404    -1.128545
    site 30:
          2.815367     0.060820    -0.277098
         -0.140853     2.709015    -0.229470
         -0.083009    -0.157631     2.952367
    site 31:
          2.895800     0.353470    -0.224235
          0.371533     3.010222    -0.238864
         -0.086212     0.256719     2.784477
    site 32:
          2.674049    -0.051354     0.054292
         -0.161316     2.489008    -0.031285
          0.269099    -0.021424     3.163846
    site 33:
          3.027241    -0.427757     0.123982
         -0.439008     2.778504     0.078527
          0.310843     0.171581     2.609756
    site 34:
          2.644897     0.188219     0.112558
          0.400055     3.076006    -0.107477
          0.250127    -0.105887     2.674450
    site 35:
          2.630513     0.008247    -0.061423
          0.337109     3.237467    -0.140395
         -0.078193    -0.128965     2.703926
    site 36:
          2.676844     0.019819    -0.080699
         -0.151178     2.824248     0.114059
         -0.235032     0.087017     3.015169
    site 37:
          2.427380    -0.080525     0.088392
         -0.178426     2.763122     0.153457
         -0.050843    -0.022597     2.737638
    site 38:
          3.319963     0.123088     0.024684
          0.075039     2.542652     0.161830
         -0.155705     0.116619     2.417916
    site 39:
          3.044154     0.305429     0.084943
         -0.073802     2.368638     0.100071
          0.175691    -0.114936     2.872509
    site 40:
          2.704109     0.008596     0.172930
          0.064173     2.272963    -0.278026
          0.079504    -0.145931     1.824290
    site 41:
          3.661273     0.174887     0.195364
          0.269746     3.148393    -0.237432
          0.149840    -0.107790     3.790888
    site 42:
          3.821571    -0.008789    -0.073789
          0.245806     3.326673     0.083502
         -0.230906    -0.332395     3.384702
    site 43:
          3.861358     0.052762     0.117331
          0.025386     3.681756     0.016833
          0.177599    -0.066843     3.116049
  Z* charge neutrality: 0.01725796 e pre-enforcement
  ε∞ is read to err by 0.008284, Z* by 0.007800 e
```

This build chooses its own k-points for the field. Its relative estimates, times the values, put the error of ε∞ at 0.00828 and that of the charges at 0.0078 e.

The principal values of the electronic permittivity ε∞ are 2.427, 2.491 and 2.514, with a mean of 2.477. Their square roots, 1.558, 1.578 and 1.586, are the refractive indices well below the gap and above the vibrations.

### Born charges

A Born charge Z*(αβ) is the dipole along α that appears for each Å that the atom moves along β, which is also the force along β in a field along α. The charges have to sum to zero over the cell. Our DFT code's raw ones missed that by 0.017 e, which it took off itself. The printed tensors come to the following in e, for one atom of each site:

| Site | Atoms | Mean | Principal values of the symmetric part |
| --- | --- | --- | --- |
| N1 | 1 | -0.059 | -0.27 0.00 0.09 |
| N2 | 1 | -0.025 | -0.14 -0.01 0.08 |
| N3 | 1 | -0.056 | -0.14 -0.03 0.00 |
| N4 | 1 | 0.048 | 0.00 0.05 0.09 |
| N5 | 1 | 0.024 | -0.03 0.01 0.09 |
| N6 | 1 | 0.079 | -0.14 0.03 0.34 |
| O1 | 1 | -1.629 | -2.75 -1.15 -0.99 |
| O2 | 1 | -1.779 | -2.24 -1.91 -1.19 |
| O3 | 1 | -1.615 | -2.65 -1.16 -1.04 |
| O4 | 1 | -1.701 | -2.26 -1.78 -1.06 |
| O5 | 1 | -1.609 | -2.66 -1.17 -0.99 |
| O6 | 1 | -1.611 | -2.60 -1.25 -0.99 |
| O7 | 1 | -1.671 | -2.98 -1.14 -0.89 |
| O8 | 1 | -1.799 | -2.76 -1.70 -0.94 |
| O9 | 1 | -1.795 | -2.25 -1.88 -1.26 |
| O10 | 1 | -1.628 | -2.81 -1.13 -0.95 |
| O11 | 1 | -1.801 | -2.34 -1.86 -1.20 |
| O12 | 1 | -1.632 | -2.64 -1.28 -0.97 |
| O13 | 1 | -1.761 | -2.26 -1.77 -1.25 |
| O14 | 1 | -1.670 | -2.81 -1.19 -1.01 |
| O15 | 1 | -1.737 | -2.27 -1.69 -1.25 |
| O16 | 1 | -1.785 | -2.43 -1.84 -1.09 |
| O17 | 1 | -1.836 | -2.17 -1.73 -1.61 |
| O18 | 1 | -1.702 | -3.04 -1.21 -0.87 |
| O19 | 1 | -1.656 | -2.80 -1.15 -1.02 |
| O20 | 1 | -1.753 | -2.11 -1.92 -1.22 |
| O21 | 1 | -1.588 | -2.52 -1.24 -1.00 |
| O22 | 1 | -1.659 | -2.55 -1.28 -1.15 |
| O23 | 1 | -1.787 | -2.67 -1.45 -1.25 |
| O24 | 1 | -1.633 | -2.68 -1.20 -1.03 |
| Al1 | 1 | 2.826 | 2.54 2.81 3.13 |
| Al2 | 1 | 2.897 | 2.52 2.83 3.34 |
| Al3 | 1 | 2.776 | 2.44 2.67 3.22 |
| Al4 | 1 | 2.805 | 2.28 2.76 3.37 |
| Al5 | 1 | 2.798 | 2.36 2.81 3.23 |
| Al6 | 1 | 2.857 | 2.57 2.68 3.32 |
| Al7 | 1 | 2.839 | 2.61 2.78 3.12 |
| Al8 | 1 | 2.643 | 2.38 2.71 2.84 |
| Al9 | 1 | 2.760 | 2.32 2.63 3.33 |
| Al10 | 1 | 2.762 | 2.35 2.81 3.13 |
| P1 | 1 | 2.267 | 1.72 2.36 2.72 |
| P2 | 1 | 3.534 | 3.00 3.69 3.91 |
| P3 | 1 | 3.511 | 3.23 3.40 3.91 |
| P4 | 1 | 3.553 | 3.09 3.68 3.89 |

The mean Born charges are +0.00 on N (nominally +5), -1.70 on O (nominally -2), +2.80 on Al (nominally +3) and +3.22 on P (nominally -3). A Born charge differs from the ion's own charge because electrons shift along the bonds as their lengths change. The nominal charges are only those assumed for the formula, and needn't be the ions' own.

### The lattice's part

In a slow field the ions move too, along the modes that were calculated for the vibrations at Γ. A mode with the mass-weighted eigenvector e has the dipole p(α) = Σ Z*(αβ) e(β)/√m, summed over the atoms, and adds 4π(e²/4πε₀) p(α) p(β)/(V ω²) to the permittivity, where e²/4πε₀ = 14.400 eV Å.

For the mode that adds most, at 595 cm⁻¹ (A), |p|² is 1.02999 e²/amu, ω² is 1.30148 eV/Å²/amu and V is 551.80 Å³. So it adds 4π × 14.400 × 1.02999/(551.80 × 1.30148) = 0.260 to the trace, or 0.087 to the mean. All the real modes that carry a dipole follow.

| cm⁻¹ | Symmetry | Dipole p (e/√amu) | Δε xx | yy | zz | yz | xz | xy | Mean |
| --- | --- | --- | --- | --- | --- | --- | --- | --- | --- |
| 56.7 | A | 0.0275 0.0386 -0.0064 | 0.021 | 0.041 | 0.001 | -0.007 | -0.005 | 0.029 | 0.021 |
| 68.1 | A | 0.0115 0.0571 0.0010 | 0.003 | 0.063 | 0.000 | 0.001 | 0.000 | 0.013 | 0.022 |
| 81.7 | A | 0.0169 0.0620 -0.0031 | 0.004 | 0.051 | 0.000 | -0.003 | -0.001 | 0.014 | 0.018 |
| 91.6 | A | -0.0867 0.0282 -0.0137 | 0.080 | 0.008 | 0.002 | -0.004 | 0.013 | -0.026 | 0.030 |
| 102.5 | A | -0.0265 0.0058 -0.0199 | 0.006 | 0.000 | 0.003 | -0.001 | 0.004 | -0.001 | 0.003 |
| 104.7 | A | 0.0145 -0.0356 0.0311 | 0.002 | 0.010 | 0.008 | -0.009 | 0.004 | -0.004 | 0.007 |
| 111.0 | A | 0.0069 0.0204 0.0480 | 0.000 | 0.003 | 0.017 | 0.007 | 0.002 | 0.001 | 0.007 |
| 113.3 | A | -0.0012 0.0270 -0.0344 | 0.000 | 0.005 | 0.008 | -0.006 | 0.000 | 0.000 | 0.004 |
| 115.4 | A | -0.0315 0.0065 0.0389 | 0.007 | 0.000 | 0.010 | 0.002 | -0.008 | -0.001 | 0.006 |
| 118.5 | A | 0.0126 -0.0027 0.0466 | 0.001 | 0.000 | 0.014 | -0.001 | 0.004 | 0.000 | 0.005 |
| 127.1 | A | 0.0013 -0.0049 -0.0237 | 0.000 | 0.000 | 0.003 | 0.001 | 0.000 | 0.000 | 0.001 |
| 130.4 | A | 0.0553 -0.0184 -0.0117 | 0.016 | 0.002 | 0.001 | 0.001 | -0.003 | -0.005 | 0.006 |
| 134.3 | A | 0.0042 0.0357 -0.0317 | 0.000 | 0.006 | 0.005 | -0.006 | -0.001 | 0.001 | 0.004 |
| 139.5 | A | -0.0439 0.0151 0.0472 | 0.009 | 0.001 | 0.010 | 0.003 | -0.010 | -0.003 | 0.007 |
| 143.7 | A | 0.0556 0.0450 -0.0308 | 0.013 | 0.009 | 0.004 | -0.006 | -0.007 | 0.011 | 0.009 |
| 148.6 | A | -0.0322 -0.0933 -0.0300 | 0.004 | 0.035 | 0.004 | 0.011 | 0.004 | 0.012 | 0.014 |
| 151.8 | A | -0.0160 0.0212 0.0410 | 0.001 | 0.002 | 0.007 | 0.003 | -0.003 | -0.001 | 0.003 |
| 158.5 | A | 0.0430 -0.1210 -0.0049 | 0.007 | 0.052 | 0.000 | 0.002 | -0.001 | -0.018 | 0.020 |
| 160.6 | A | -0.0251 -0.1825 -0.0889 | 0.002 | 0.115 | 0.027 | 0.056 | 0.008 | 0.016 | 0.048 |
| 166.8 | A | 0.0027 -0.0813 -0.0396 | 0.000 | 0.021 | 0.005 | 0.010 | 0.000 | -0.001 | 0.009 |
| 174.1 | A | -0.0478 -0.0309 0.0043 | 0.007 | 0.003 | 0.000 | 0.000 | -0.001 | 0.004 | 0.003 |
| 176.6 | A | 0.0228 -0.1220 0.0985 | 0.001 | 0.043 | 0.028 | -0.034 | 0.006 | -0.008 | 0.024 |
| 182.2 | A | -0.0322 0.0324 0.0174 | 0.003 | 0.003 | 0.001 | 0.002 | -0.002 | -0.003 | 0.002 |
| 184.1 | A | -0.0194 -0.0463 0.0622 | 0.001 | 0.006 | 0.010 | -0.008 | -0.003 | 0.002 | 0.006 |
| 187.2 | A | 0.0042 0.0582 -0.0260 | 0.000 | 0.009 | 0.002 | -0.004 | 0.000 | 0.001 | 0.003 |
| 192.0 | A | -0.0415 0.0751 -0.0792 | 0.004 | 0.014 | 0.015 | -0.014 | 0.008 | -0.008 | 0.011 |
| 197.5 | A | 0.0006 -0.0278 0.0012 | 0.000 | 0.002 | 0.000 | 0.000 | 0.000 | 0.000 | 0.001 |
| 199.8 | A | -0.0379 -0.2655 -0.1426 | 0.003 | 0.157 | 0.045 | 0.085 | 0.012 | 0.023 | 0.069 |
| 206.1 | A | -0.1123 0.0127 -0.1097 | 0.026 | 0.000 | 0.025 | -0.003 | 0.026 | -0.003 | 0.017 |
| 210.7 | A | 0.0416 -0.2152 -0.0858 | 0.003 | 0.093 | 0.015 | 0.037 | -0.007 | -0.018 | 0.037 |
| 215.3 | A | 0.0469 -0.0434 -0.0492 | 0.004 | 0.004 | 0.005 | 0.004 | -0.004 | -0.004 | 0.004 |
| 221.3 | A | 0.0758 0.1539 0.0661 | 0.010 | 0.043 | 0.008 | 0.019 | 0.009 | 0.021 | 0.021 |
| 222.4 | A | 0.0336 -0.0501 -0.1702 | 0.002 | 0.005 | 0.052 | 0.015 | -0.010 | -0.003 | 0.020 |
| 234.7 | A | 0.0480 0.2962 0.1015 | 0.004 | 0.142 | 0.017 | 0.049 | 0.008 | 0.023 | 0.054 |
| 242.6 | A | 0.0220 -0.2076 -0.1149 | 0.001 | 0.065 | 0.020 | 0.036 | -0.004 | -0.007 | 0.029 |
| 245.6 | A | 0.0303 0.0049 -0.0454 | 0.001 | 0.000 | 0.003 | 0.000 | -0.002 | 0.000 | 0.001 |
| 248.9 | A | -0.1418 -0.1407 0.0452 | 0.029 | 0.028 | 0.003 | -0.009 | -0.009 | 0.029 | 0.020 |
| 254.5 | A | -0.0696 0.0953 0.0249 | 0.007 | 0.012 | 0.001 | 0.003 | -0.002 | -0.009 | 0.007 |
| 255.3 | A | 0.0200 0.0407 -0.1312 | 0.001 | 0.002 | 0.024 | -0.007 | -0.004 | 0.001 | 0.009 |
| 263.3 | A | 0.0477 0.0270 -0.1530 | 0.003 | 0.001 | 0.030 | -0.005 | -0.009 | 0.002 | 0.011 |
| 266.0 | A | 0.0018 -0.1737 0.0440 | 0.000 | 0.038 | 0.002 | -0.010 | 0.000 | 0.000 | 0.013 |
| 278.7 | A | -0.0695 -0.2823 -0.1499 | 0.006 | 0.091 | 0.026 | 0.049 | 0.012 | 0.023 | 0.041 |
| 283.4 | A | 0.2099 -0.0214 -0.1583 | 0.049 | 0.001 | 0.028 | 0.004 | -0.037 | -0.005 | 0.026 |
| 284.2 | A | -0.0684 0.1476 0.0188 | 0.005 | 0.024 | 0.000 | 0.003 | -0.001 | -0.011 | 0.010 |
| 285.8 | A | 0.1853 -0.0228 0.0659 | 0.037 | 0.001 | 0.005 | -0.002 | 0.013 | -0.005 | 0.014 |
| 299.1 | A | -0.0480 -0.2129 0.2980 | 0.002 | 0.045 | 0.089 | -0.063 | -0.014 | 0.010 | 0.045 |
| 305.3 | A | -0.2334 -0.1278 -0.1166 | 0.052 | 0.016 | 0.013 | 0.014 | 0.026 | 0.029 | 0.027 |
| 309.2 | A | 0.0936 0.1770 -0.0408 | 0.008 | 0.029 | 0.002 | -0.007 | -0.004 | 0.015 | 0.013 |
| 314.0 | A | -0.0095 -0.1167 0.2038 | 0.000 | 0.012 | 0.038 | -0.022 | -0.002 | 0.001 | 0.017 |
| 324.0 | A | -0.1550 -0.0227 0.1007 | 0.020 | 0.000 | 0.009 | -0.002 | -0.013 | 0.003 | 0.010 |
| 335.4 | A | 0.0183 -0.2113 0.0943 | 0.000 | 0.035 | 0.007 | -0.016 | 0.001 | -0.003 | 0.014 |
| 343.8 | A | -0.1327 0.3419 -0.2199 | 0.013 | 0.088 | 0.036 | -0.057 | 0.022 | -0.034 | 0.046 |
| 349.6 | A | -0.0064 -0.2387 0.0366 | 0.000 | 0.042 | 0.001 | -0.006 | 0.000 | 0.001 | 0.014 |
| 353.7 | A | 0.2946 0.0659 0.0139 | 0.062 | 0.003 | 0.000 | 0.001 | 0.003 | 0.014 | 0.022 |
| 356.4 | A | -0.0912 0.2410 0.0947 | 0.006 | 0.041 | 0.006 | 0.016 | -0.006 | -0.015 | 0.018 |
| 369.3 | A | -0.1397 -0.2830 0.4029 | 0.013 | 0.052 | 0.106 | -0.075 | -0.037 | 0.026 | 0.057 |
| 378.8 | A | 0.0375 0.4682 -0.3117 | 0.001 | 0.136 | 0.060 | -0.091 | -0.007 | 0.011 | 0.066 |
| 381.0 | A | 0.0359 0.3362 -0.2275 | 0.001 | 0.069 | 0.032 | -0.047 | -0.005 | 0.007 | 0.034 |
| 391.5 | A | -0.0134 0.0572 -0.1547 | 0.000 | 0.002 | 0.014 | -0.005 | 0.001 | 0.000 | 0.005 |
| 396.9 | A | 0.0755 0.1015 0.1001 | 0.003 | 0.006 | 0.006 | 0.006 | 0.004 | 0.004 | 0.005 |
| 400.7 | A | -0.0710 0.0354 -0.2731 | 0.003 | 0.001 | 0.041 | -0.005 | 0.011 | -0.001 | 0.015 |
| 410.9 | A | 0.1873 0.0626 0.2163 | 0.019 | 0.002 | 0.025 | 0.007 | 0.021 | 0.006 | 0.015 |
| 420.9 | A | -0.2633 -0.0294 -0.0389 | 0.035 | 0.000 | 0.001 | 0.001 | 0.005 | 0.004 | 0.012 |
| 426.6 | A | -0.0652 -0.1910 -0.0560 | 0.002 | 0.018 | 0.002 | 0.005 | 0.002 | 0.006 | 0.007 |
| 436.7 | A | 0.0844 0.1762 -0.2898 | 0.003 | 0.015 | 0.039 | -0.024 | -0.011 | 0.007 | 0.019 |
| 438.4 | A | 0.3059 -0.4987 0.2770 | 0.043 | 0.115 | 0.036 | -0.064 | 0.039 | -0.071 | 0.065 |
| 448.8 | A | 0.1344 0.1272 -0.1147 | 0.008 | 0.007 | 0.006 | -0.006 | -0.007 | 0.008 | 0.007 |
| 450.9 | A | -0.7030 -0.0375 -0.1445 | 0.217 | 0.001 | 0.009 | 0.002 | 0.045 | 0.012 | 0.076 |
| 466.2 | A | 0.1074 -0.2689 0.0001 | 0.005 | 0.030 | 0.000 | 0.000 | 0.000 | -0.012 | 0.011 |
| 468.1 | A | -0.4360 0.1113 -0.0056 | 0.077 | 0.005 | 0.000 | 0.000 | 0.001 | -0.020 | 0.027 |
| 472.2 | A | -0.0539 0.4955 0.0388 | 0.001 | 0.098 | 0.001 | 0.008 | -0.001 | -0.011 | 0.033 |
| 487.2 | A | -0.0100 -0.2442 -0.3183 | 0.000 | 0.022 | 0.038 | 0.029 | 0.001 | 0.001 | 0.020 |
| 489.2 | A | 0.2105 -0.0484 0.3325 | 0.017 | 0.001 | 0.041 | -0.006 | 0.026 | -0.004 | 0.020 |
| 504.1 | A | -0.0248 0.0698 0.4518 | 0.000 | 0.002 | 0.072 | 0.011 | -0.004 | -0.001 | 0.025 |
| 506.2 | A | -0.5051 -0.3869 0.2587 | 0.089 | 0.052 | 0.023 | -0.035 | -0.045 | 0.068 | 0.055 |
| 517.9 | A | 0.0955 -0.2512 0.2923 | 0.003 | 0.021 | 0.028 | -0.024 | 0.009 | -0.008 | 0.017 |
| 520.8 | A | 0.0423 -0.3416 0.0951 | 0.001 | 0.038 | 0.003 | -0.011 | 0.001 | -0.005 | 0.014 |
| 529.2 | A | 0.0923 -0.4694 0.1641 | 0.003 | 0.070 | 0.009 | -0.025 | 0.005 | -0.014 | 0.027 |
| 538.3 | A | -0.4579 0.1162 0.0479 | 0.065 | 0.004 | 0.001 | 0.002 | -0.007 | -0.016 | 0.023 |
| 538.5 | A | -0.3829 -0.3120 -0.1375 | 0.045 | 0.030 | 0.006 | 0.013 | 0.016 | 0.037 | 0.027 |
| 554.0 | A | -0.3890 -0.3910 0.1258 | 0.044 | 0.044 | 0.005 | -0.014 | -0.014 | 0.044 | 0.031 |
| 568.9 | A | -0.1525 0.1770 -0.5083 | 0.006 | 0.009 | 0.071 | -0.025 | 0.021 | -0.007 | 0.029 |
| 569.8 | A | 0.3484 -0.0472 -0.1056 | 0.033 | 0.001 | 0.003 | 0.001 | -0.010 | -0.005 | 0.012 |
| 575.6 | A | -0.2487 0.0970 0.2427 | 0.017 | 0.003 | 0.016 | 0.006 | -0.016 | -0.006 | 0.012 |
| 581.5 | A | -0.0397 0.0418 -0.3309 | 0.000 | 0.000 | 0.029 | -0.004 | 0.003 | 0.000 | 0.010 |
| 594.9 | A | 0.9162 -0.3294 -0.2864 | 0.212 | 0.027 | 0.021 | 0.024 | -0.066 | -0.076 | 0.087 |
| 602.1 | A | 0.4169 0.1623 -0.4654 | 0.043 | 0.006 | 0.053 | -0.019 | -0.048 | 0.017 | 0.034 |
| 612.2 | A | -0.3791 -0.6044 -0.2972 | 0.034 | 0.087 | 0.021 | 0.043 | 0.027 | 0.055 | 0.047 |
| 631.3 | A | 0.3621 0.2178 -0.1135 | 0.029 | 0.011 | 0.003 | -0.006 | -0.009 | 0.018 | 0.014 |
| 643.2 | A | 0.1623 0.2878 -0.0776 | 0.006 | 0.018 | 0.001 | -0.005 | -0.003 | 0.010 | 0.008 |
| 656.9 | A | -0.2458 0.0013 -0.3683 | 0.012 | 0.000 | 0.028 | 0.000 | 0.019 | 0.000 | 0.014 |
| 663.2 | A | 0.1183 -0.1568 -0.0392 | 0.003 | 0.005 | 0.000 | 0.001 | -0.001 | -0.004 | 0.003 |
| 669.8 | A | 0.4572 0.0749 -0.3154 | 0.042 | 0.001 | 0.020 | -0.005 | -0.029 | 0.007 | 0.021 |
| 675.8 | A | -0.5489 0.2277 -0.4265 | 0.059 | 0.010 | 0.036 | -0.019 | 0.046 | -0.024 | 0.035 |
| 679.6 | A | -0.4460 -0.2920 -0.5262 | 0.038 | 0.016 | 0.053 | 0.030 | 0.045 | 0.025 | 0.036 |
| 683.4 | A | -0.1416 0.2425 0.6041 | 0.004 | 0.011 | 0.070 | 0.028 | -0.016 | -0.007 | 0.028 |
| 692.4 | A | -0.2334 0.2972 -0.3798 | 0.010 | 0.016 | 0.027 | -0.021 | 0.016 | -0.013 | 0.018 |
| 699.4 | A | 0.0482 0.2194 0.0833 | 0.000 | 0.009 | 0.001 | 0.003 | 0.001 | 0.002 | 0.003 |
| 706.3 | A | 0.1146 -0.6201 0.4177 | 0.002 | 0.069 | 0.031 | -0.046 | 0.009 | -0.013 | 0.034 |
| 709.0 | A | 0.1183 0.0092 0.1448 | 0.002 | 0.000 | 0.004 | 0.000 | 0.003 | 0.000 | 0.002 |
| 722.1 | A | 0.0955 0.3688 0.5533 | 0.002 | 0.023 | 0.052 | 0.035 | 0.009 | 0.006 | 0.026 |
| 741.2 | A | 0.0332 -0.8319 -0.1837 | 0.000 | 0.112 | 0.005 | 0.025 | -0.001 | -0.004 | 0.039 |
| 753.3 | A | 0.3676 -0.3862 -0.2374 | 0.021 | 0.023 | 0.009 | 0.014 | -0.014 | -0.022 | 0.018 |
| 765.0 | A | -0.0214 0.4611 -0.2998 | 0.000 | 0.032 | 0.014 | -0.021 | 0.001 | -0.002 | 0.015 |
| 771.0 | A | 0.3779 -0.1340 0.1147 | 0.021 | 0.003 | 0.002 | -0.002 | 0.007 | -0.008 | 0.009 |
| 838.4 | A | 0.1346 -0.4255 -0.6076 | 0.002 | 0.023 | 0.047 | 0.033 | -0.010 | -0.007 | 0.024 |
| 857.5 | A | -0.6686 0.4289 0.5897 | 0.054 | 0.022 | 0.042 | 0.031 | -0.048 | -0.035 | 0.040 |
| 860.6 | A | 0.2409 0.6930 -0.1429 | 0.007 | 0.058 | 0.002 | -0.012 | -0.004 | 0.020 | 0.022 |
| 877.2 | A | -0.5434 0.0404 0.0607 | 0.034 | 0.000 | 0.000 | 0.000 | -0.004 | -0.003 | 0.012 |
| 897.5 | A | -0.0124 -0.0743 0.7630 | 0.000 | 0.001 | 0.064 | -0.006 | -0.001 | 0.000 | 0.022 |
| 921.2 | A | 0.3400 -0.5235 -0.4392 | 0.012 | 0.029 | 0.020 | 0.024 | -0.016 | -0.019 | 0.020 |
| 944.5 | A | 0.1512 -0.0226 0.1335 | 0.002 | 0.000 | 0.002 | 0.000 | 0.002 | 0.000 | 0.001 |
| 963.2 | A | -0.7509 -0.1052 -0.6989 | 0.054 | 0.001 | 0.047 | 0.007 | 0.050 | 0.008 | 0.034 |
| 1037.0 | A | -0.4986 -0.3606 -0.4621 | 0.021 | 0.011 | 0.018 | 0.014 | 0.019 | 0.015 | 0.016 |
| 1059.4 | A | -0.5709 -0.4624 0.5924 | 0.026 | 0.017 | 0.028 | -0.022 | -0.027 | 0.021 | 0.024 |
| 1080.7 | A | -0.4861 -0.0077 0.1565 | 0.018 | 0.000 | 0.002 | 0.000 | -0.006 | 0.000 | 0.007 |
| 1082.7 | A | -0.0593 -0.0514 0.1678 | 0.000 | 0.000 | 0.002 | -0.001 | -0.001 | 0.000 | 0.001 |
| 1095.8 | A | 0.1466 -0.4153 -0.7145 | 0.002 | 0.013 | 0.038 | 0.022 | -0.008 | -0.005 | 0.017 |
| 1097.5 | A | 0.7467 -0.2571 0.0042 | 0.041 | 0.005 | 0.000 | 0.000 | 0.000 | -0.014 | 0.015 |
| 1108.9 | A | 0.2412 -0.8055 -0.0366 | 0.004 | 0.047 | 0.000 | 0.002 | -0.001 | -0.014 | 0.017 |
| 1121.5 | A | 0.4130 0.7750 -0.0490 | 0.012 | 0.043 | 0.000 | -0.003 | -0.001 | 0.023 | 0.018 |
| 1136.7 | A | -0.6338 0.4208 -0.8729 | 0.028 | 0.012 | 0.053 | -0.025 | 0.038 | -0.018 | 0.031 |
| 1143.5 | A | 1.0537 0.1011 0.2835 | 0.076 | 0.001 | 0.005 | 0.002 | 0.020 | 0.007 | 0.027 |
| 1151.6 | A | -0.3786 -0.1752 -0.1886 | 0.010 | 0.002 | 0.002 | 0.002 | 0.005 | 0.004 | 0.005 |
| 1181.1 | A | 0.5765 0.4111 -0.6076 | 0.021 | 0.011 | 0.024 | -0.016 | -0.022 | 0.015 | 0.019 |
| 1188.1 | A | 0.2766 0.4421 -0.1301 | 0.005 | 0.012 | 0.001 | -0.004 | -0.002 | 0.008 | 0.006 |
| 2403.7 | A | 0.0087 -0.0428 -0.0066 | 0.000 | 0.000 | 0.000 | 0.000 | 0.000 | 0.000 | 0.000 |
| 2403.9 | A | 0.0065 0.0119 -0.0297 | 0.000 | 0.000 | 0.000 | 0.000 | 0.000 | 0.000 | 0.000 |
| 2429.6 | A | 0.0650 -0.0007 0.0621 | 0.000 | 0.000 | 0.000 | 0.000 | 0.000 | 0.000 | 0.000 |

With ε∞, the static permittivity is:

```
 4.755   0.148   0.056
 0.148   5.659  -0.173
 0.056  -0.173   4.720
```

Its principal values are 4.63, 4.80 and 5.71, with a mean of 5.04, of which the lattice gives 51%. It is the value at fixed cell shape, harmonic and at 0 K.

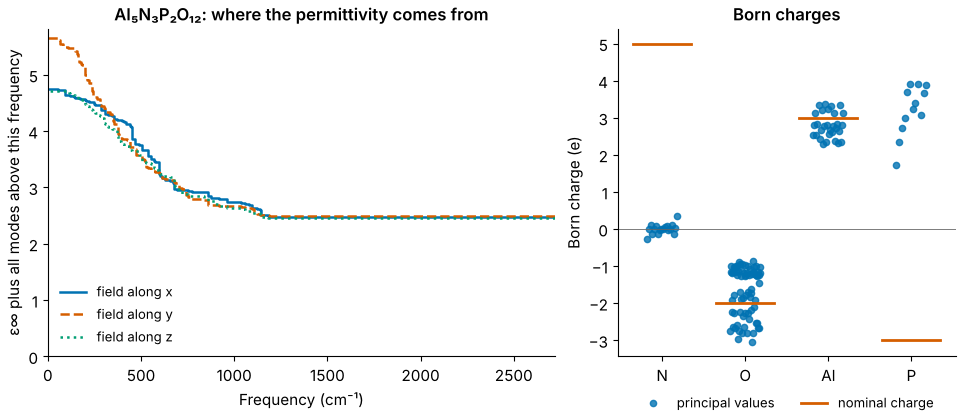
Left: the diagonal entries of the permittivity of polymorph S1 of Al5N3P2O12, as ε∞ plus what each real polar mode adds, summed from the highest mode down, so that they reach the static values at zero frequency. Right: the three principal values of the Born charge of each site, by element.

### Longitudinal modes

A long longitudinal wave of polarisation carries its own field, which stiffens it. For a wave along the unit vector q, the dynamical matrix gains 4π(e²/4πε₀) (q·p)(q·p)′/(V q·ε∞·q) between any two polar modes. The table has the polar modes' frequencies in cm⁻¹, in order, without that field and for waves along each axis. A row needn't be one mode throughout, since the field mixes them.

| No field | q along x | q along y | q along z |
| --- | --- | --- | --- |
| 56.7 | 56.9 | 56.9 | 56.7 |
| 68.1 | 68.1 | 68.4 | 68.1 |
| 81.7 | 81.7 | 82.1 | 81.7 |
| 91.6 | 92.4 | 91.7 | 91.6 |
| 102.5 | 102.5 | 102.5 | 102.5 |
| 104.7 | 104.7 | 104.8 | 104.8 |
| 111.0 | 111.0 | 111.0 | 111.2 |
| 113.3 | 113.3 | 113.3 | 113.4 |
| 115.4 | 115.5 | 115.4 | 115.5 |
| 118.5 | 118.5 | 118.5 | 118.6 |
| 127.1 | 127.1 | 127.1 | 127.1 |
| 130.4 | 130.6 | 130.4 | 130.4 |
| 134.3 | 134.3 | 134.4 | 134.4 |
| 139.5 | 139.6 | 139.5 | 139.6 |
| 143.7 | 143.9 | 143.8 | 143.8 |
| 148.6 | 148.6 | 148.9 | 148.6 |
| 151.8 | 151.8 | 151.8 | 151.9 |
| 158.5 | 158.6 | 158.9 | 158.5 |
| 160.6 | 160.7 | 162.2 | 161.0 |
| 166.8 | 166.8 | 167.2 | 166.9 |
| 174.1 | 174.2 | 174.1 | 174.1 |
| 176.6 | 176.7 | 177.3 | 177.1 |
| 182.2 | 182.2 | 182.2 | 182.2 |
| 184.1 | 184.1 | 184.2 | 184.3 |
| 187.2 | 187.2 | 187.4 | 187.3 |
| 192.0 | 192.1 | 192.2 | 192.3 |
| 197.5 | 197.5 | 197.5 | 197.5 |
| 199.8 | 199.8 | 202.1 | 200.6 |
| 206.1 | 206.7 | 206.1 | 206.7 |
| 210.7 | 210.8 | 212.5 | 211.0 |
| 215.3 | 215.4 | 215.4 | 215.4 |
| 221.3 | 221.5 | 222.0 | 221.4 |
| 222.4 | 222.5 | 222.7 | 223.7 |
| 234.7 | 234.8 | 237.3 | 235.1 |
| 242.6 | 242.6 | 244.5 | 243.1 |
| 245.6 | 245.7 | 245.6 | 245.7 |
| 248.9 | 249.5 | 249.8 | 248.9 |
| 254.5 | 254.7 | 254.9 | 254.5 |
| 255.3 | 255.3 | 255.4 | 255.9 |
| 263.3 | 263.4 | 263.3 | 264.1 |
| 266.0 | 266.0 | 267.0 | 266.1 |
| 278.7 | 278.8 | 280.9 | 279.3 |
| 283.4 | 284.0 | 283.4 | 284.1 |
| 284.2 | 284.4 | 285.2 | 284.3 |
| 285.8 | 287.4 | 285.9 | 286.0 |
| 299.1 | 299.2 | 300.4 | 301.5 |
| 305.3 | 306.8 | 305.8 | 305.9 |
| 309.2 | 309.6 | 310.2 | 309.2 |
| 314.0 | 314.0 | 314.5 | 315.4 |
| 324.0 | 324.7 | 324.0 | 324.3 |
| 335.4 | 335.4 | 336.1 | 335.6 |
| 343.8 | 344.2 | 345.9 | 345.0 |
| 349.6 | 349.6 | 351.1 | 349.7 |
| 353.7 | 355.5 | 353.8 | 353.7 |
| 356.4 | 357.0 | 358.0 | 356.5 |
| 369.3 | 369.8 | 370.6 | 372.2 |
| 378.8 | 378.8 | 380.2 | 380.0 |
| 381.0 | 381.0 | 389.6 | 384.2 |
| 391.5 | 391.5 | 391.9 | 392.2 |
| 396.9 | 397.0 | 397.5 | 397.2 |
| 400.7 | 400.8 | 400.8 | 403.1 |
| 410.9 | 411.4 | 411.0 | 412.5 |
| 420.9 | 421.9 | 420.9 | 420.9 |
| 426.6 | 426.7 | 427.3 | 426.7 |
| 436.7 | 436.7 | 436.8 | 437.4 |
| 438.4 | 439.5 | 444.3 | 441.6 |
| 448.8 | 448.9 | 449.5 | 449.2 |
| 450.9 | 458.5 | 450.9 | 451.7 |
| 466.2 | 466.3 | 467.0 | 466.2 |
| 468.1 | 472.1 | 468.3 | 468.1 |
| 472.2 | 474.1 | 478.5 | 472.3 |
| 487.2 | 487.2 | 488.8 | 487.9 |
| 489.2 | 490.2 | 489.5 | 491.9 |
| 504.1 | 504.1 | 504.2 | 505.6 |
| 506.2 | 511.0 | 509.0 | 510.4 |
| 517.9 | 518.1 | 518.5 | 520.0 |
| 520.8 | 520.8 | 522.9 | 521.8 |
| 529.2 | 529.3 | 533.9 | 530.1 |
| 538.3 | 538.5 | 538.4 | 538.3 |
| 538.5 | 543.8 | 543.2 | 539.1 |
| 554.0 | 556.9 | 559.6 | 554.3 |
| 568.9 | 569.0 | 569.6 | 569.7 |
| 569.8 | 571.6 | 570.3 | 572.4 |
| 575.6 | 576.7 | 576.0 | 577.0 |
| 581.5 | 581.5 | 581.6 | 584.3 |
| 594.9 | 600.5 | 596.8 | 596.1 |
| 602.1 | 609.1 | 602.5 | 606.7 |
| 612.2 | 621.9 | 621.1 | 615.6 |
| 631.3 | 636.7 | 632.8 | 631.5 |
| 643.2 | 644.3 | 645.5 | 643.3 |
| 656.9 | 658.0 | 656.9 | 658.5 |
| 663.2 | 663.4 | 663.7 | 663.2 |
| 669.8 | 671.7 | 669.9 | 670.6 |
| 675.8 | 678.1 | 676.4 | 676.8 |
| 679.6 | 683.2 | 680.8 | 681.2 |
| 683.4 | 690.5 | 684.6 | 689.7 |
| 692.4 | 699.2 | 693.7 | 698.2 |
| 699.4 | 702.5 | 699.9 | 700.0 |
| 706.3 | 707.4 | 709.0 | 708.6 |
| 709.0 | 711.3 | 712.6 | 712.4 |
| 722.1 | 722.6 | 724.6 | 734.5 |
| 741.2 | 741.2 | 750.0 | 743.3 |
| 753.3 | 756.8 | 759.3 | 755.4 |
| 765.0 | 765.0 | 770.6 | 768.3 |
| 771.0 | 775.8 | 782.6 | 772.0 |
| 838.4 | 838.7 | 841.4 | 843.5 |
| 857.5 | 860.1 | 858.3 | 860.4 |
| 860.6 | 865.3 | 877.0 | 865.6 |
| 877.2 | 885.7 | 879.6 | 877.3 |
| 897.5 | 897.6 | 897.8 | 908.5 |
| 921.2 | 923.4 | 930.0 | 927.4 |
| 944.5 | 944.8 | 944.5 | 944.9 |
| 963.2 | 973.8 | 963.5 | 975.8 |
| 1037.0 | 1040.0 | 1038.9 | 1040.2 |
| 1059.4 | 1063.3 | 1062.5 | 1065.3 |
| 1080.7 | 1082.5 | 1080.7 | 1081.0 |
| 1082.7 | 1083.3 | 1082.7 | 1083.1 |
| 1095.8 | 1095.8 | 1096.6 | 1097.5 |
| 1097.5 | 1104.0 | 1098.5 | 1104.9 |
| 1108.9 | 1110.1 | 1114.3 | 1109.0 |
| 1121.5 | 1123.2 | 1132.4 | 1121.5 |
| 1136.7 | 1138.4 | 1143.1 | 1142.6 |
| 1143.5 | 1150.7 | 1148.3 | 1150.4 |
| 1151.6 | 1170.3 | 1155.2 | 1158.4 |
| 1181.1 | 1186.9 | 1183.7 | 1187.6 |
| 1188.1 | 1213.1 | 1199.4 | 1198.3 |
| 2403.7 | 2403.7 | 2403.7 | 2403.7 |
| 2403.9 | 2403.9 | 2403.9 | 2403.9 |
| 2429.6 | 2429.6 | 2429.6 | 2429.6 |

The Lyddane–Sachs–Teller relation checks the bookkeeping: the product of the squared frequencies with the field, over that without it, has to equal ε(0)/ε∞ along q. Along x the product is 1.915, and 4.755/2.484 = 1.915. Along y the product is 2.271, and 5.659/2.492 = 2.271. Along z the product is 1.922, and 4.720/2.456 = 1.922.

Over all directions the highest polar vibration reaches 2430 cm⁻¹, against 2430 without the field.

### Error bars

The response was calculated again on the same structure in HSE06, from a mesh of 2×2×2, to see how much rests on the functional. That run printed:

```
  ε∞ (high-frequency dielectric tensor):
        2.424995     0.012276     0.013083
        0.012276     2.432340    -0.029327
        0.013083    -0.029327     2.397761
  Born effective charges Z* (e; rows j = field, columns β = displacement):
    site 0:
         0.07064    0.00203   -0.03047
        -0.04963   -0.06838    0.11274
         0.05796    0.14163   -0.24926
    site 1:
        -0.02696   -0.03728    0.04763
        -0.07934   -0.06588   -0.00638
         0.05223    0.01160    0.02650
    site 2:
        -0.02456    0.01446   -0.01479
         0.00205   -0.13901    0.00856
         0.01366   -0.02729   -0.00388
    site 3:
         0.03793   -0.02071    0.03252
        -0.01042    0.03545    0.00407
         0.00201    0.05484    0.05962
    site 4:
        -0.01778   -0.01493   -0.01299
         0.02233    0.07234   -0.01953
        -0.01216   -0.02135   -0.00124
    site 5:
         0.06388   -0.05153    0.19180
         0.00743    0.00895    0.06717
         0.14691    0.05283    0.15310
    site 6:
        -2.70641   -0.17012   -0.26584
        -0.06237   -1.09816    0.04612
        -0.23773    0.08091   -1.09473
    site 7:
        -1.49531    0.02333    0.33139
         0.01380   -2.23300    0.11541
         0.37277    0.08742   -1.62935
    site 8:
        -2.07442    0.31763   -0.54862
         0.40515   -1.19946    0.25305
        -0.68902    0.30678   -1.57163
    site 9:
        -1.58138   -0.12423    0.41436
        -0.17126   -1.69653   -0.37292
         0.39887   -0.40791   -1.82222
    site 10:
        -1.23396   -0.11613    0.32057
        -0.08547   -1.04112    0.11714
         0.37799    0.16795   -2.56454
    site 11:
        -1.61598   -0.55037   -0.50009
        -0.59162   -1.68241   -0.35403
        -0.55209   -0.37387   -1.53302
    site 12:
        -2.45727   -0.20162    1.13196
        -0.51797   -1.01919    0.24938
         0.50810   -0.06165   -1.57051
    site 13:
        -0.95308    0.03627   -0.03859
         0.11209   -2.79598   -0.17292
        -0.10051    0.24645   -1.71468
    site 14:
        -1.74133    0.34318    0.38940
         0.30072   -1.70937    0.09796
         0.32428    0.05818   -1.94380
    site 15:
        -2.61743   -0.56481   -0.10502
        -0.53197   -1.25267   -0.14665
         0.01352   -0.07162   -1.02624
    site 16:
        -1.73613    0.19888   -0.15250
         0.21671   -1.69734   -0.48534
        -0.17725   -0.49986   -1.99541
    site 17:
        -1.16840    0.11986   -0.36346
         0.09275   -1.83116    0.74543
        -0.30559    0.66958   -1.90290
    site 18:
        -1.76049    0.30424   -0.13273
         0.37202   -2.02418   -0.26446
        -0.17911   -0.20854   -1.52253
    site 19:
        -1.21278    0.12073   -0.14893
         0.09094   -1.50722    0.74791
        -0.11519    0.84712   -2.30940
    site 20:
        -1.90129    0.24399   -0.24129
         0.28604   -1.39423    0.26322
        -0.20323    0.21110   -1.93062
    site 21:
        -1.15261    0.14577    0.10647
         0.22396   -2.37928    0.10013
         0.12961    0.19008   -1.84104
    site 22:
        -1.69888   -0.19216   -0.01173
        -0.14081   -2.08344   -0.11580
         0.00520   -0.17971   -1.74736
    site 23:
        -2.10555    0.48434   -1.14687
         0.63219   -1.22078    0.42789
        -0.64839    0.04798   -1.81797
    site 24:
        -2.80306   -0.08332    0.05233
        -0.03957   -1.03729    0.03917
        -0.04791    0.02767   -1.14264
    site 25:
        -2.06939    0.03802    0.02419
         0.11638   -1.79455   -0.29030
         0.02523   -0.35396   -1.41006
    site 26:
        -1.74557   -0.60675    0.05041
        -0.72677   -1.93120   -0.12183
         0.12197   -0.00740   -1.08530
    site 27:
        -1.83478    0.20378    0.65824
         0.20146   -1.33494   -0.29603
         0.62404   -0.26656   -1.80151
    site 28:
        -1.59673   -0.32227   -0.40795
        -0.41064   -1.70920   -0.44907
        -0.52925   -0.40124   -2.09781
    site 29:
        -1.20930   -0.25227    0.12461
        -0.33159   -2.57540    0.29540
         0.14960    0.24633   -1.12855
    site 30:
         2.83484    0.06634   -0.28926
        -0.13626    2.72290   -0.22841
        -0.08233   -0.16107    2.96157
    site 31:
         2.91006    0.35709   -0.22405
         0.37495    3.02853   -0.23641
        -0.07167    0.25481    2.77707
    site 32:
         2.70802   -0.03525    0.05087
        -0.14766    2.52677   -0.02438
         0.25864   -0.03139    3.16708
    site 33:
         3.02796   -0.41577    0.13092
        -0.43746    2.79635    0.08756
         0.30747    0.17178    2.61313
    site 34:
         2.64721    0.17287    0.09439
         0.38369    3.07453   -0.13739
         0.25720   -0.09701    2.71395
    site 35:
         2.63823    0.00985   -0.05885
         0.33568    3.24234   -0.13488
        -0.07763   -0.12731    2.70365
    site 36:
         2.69112    0.00949   -0.07564
        -0.15550    2.82209    0.12200
        -0.23697    0.09092    3.02815
    site 37:
         2.44550   -0.08025    0.08741
        -0.17790    2.77538    0.14942
        -0.04870   -0.02609    2.74091
    site 38:
         3.32672    0.11700    0.02704
         0.07282    2.55810    0.17080
        -0.15374    0.11640    2.41408
    site 39:
         3.05640    0.30589    0.08513
        -0.06947    2.37015    0.08766
         0.17886   -0.11661    2.89707
    site 40:
         2.72577   -0.00764    0.18243
         0.05889    2.31372   -0.27812
         0.05510   -0.14724    1.87174
    site 41:
         3.67287    0.16866    0.18879
         0.26743    3.15226   -0.24412
         0.15247   -0.09341    3.80175
    site 42:
         3.82718   -0.01406   -0.06277
         0.25242    3.32148    0.04762
        -0.23267   -0.33162    3.41684
    site 43:
         3.85651    0.05779    0.10960
         0.03179    3.70004    0.02313
         0.16747   -0.06966    3.11203
  Z* charge neutrality: 6.325e-6 e pre-enforcement
```

Its mean ε∞ is 2.4184, and its Born charges differ from the first run's by at most 0.071 e.

The mean of ε∞ is 2.48 ± 0.01. Worked out again, it changes by 0.008 with ε∞ raised by the program's estimate of its error. With the field's response in HSE06 instead it is 2.42, which the error bar leaves out.

The mean static permittivity is 5.04 ± 0.02. Worked out again, it changes by 0.015 with every frequency raised by 0.01%, as the tests moved the first frozen mode, with its noise added in quadrature; by 0.010 with the Born charges raised by the program's estimate of their error; by 0.008 with ε∞ raised by the program's estimate of its error. In quadrature those give 0.020. With the field's response in HSE06 instead it is 5.01, which the error bar leaves out.

The error bars are numerical, and rounded up. They leave out the functional's own error, which is usually the larger, and all effects of temperature.

```
Our DFT code, r²SCAN, ε∞ and the Born charges: 44 atoms (P1 at rest), 3×3×2 k-points, 500 eV, 4 s on one NVIDIA H100 GPU
Our DFT code, HSE06, ε∞ and the Born charges: 44 atoms (P1 at rest), 2×2×2 k-points, 500 eV, 51 s on one NVIDIA H100 GPU
```

### Limits

The static value is harmonic, at 0 K and fixed cell shape, and leaves out any conduction by ions or electrons.

## The vibrations under pressure: polymorph S1 of Al5N3P2O12

The modes are from r²SCAN+rVV10, in our DFT code.

Pressure shortens bonds and usually raises their frequencies, and a mode that falls instead may point to a coming distortion. The elastic constants and the atoms' shifts under strain, from strained cells, gave the cell and the atoms for a small pressure of each sign. Each of those cells then had its force constants calculated as the relaxed one had, by displacements of 0.015 Å in r²SCAN+rVV10, in our DFT code.

### The squeezed cell

Its vectors, as rows in Å, are:

```
7.4047  0.0055  0.0132
2.7788  8.4424  0.0021
2.8690  0.6648  8.7284
```

It returned this stress in GPa, positive in tension:

```
-0.7239   0.0098  -0.0175
 0.0098  -0.7136  -0.0445
-0.0175  -0.0445  -0.6916
```

So its pressure is +0.7092 GPa from the relaxed cell's 0.0005, at a volume -1.20% from it. The largest force left on an atom is 258.1 meV/Å. Its displaced cells returned these forces in eV/Å, with the shifts in Å:

```
at rest
N1 -0.04519 -0.16946 0.18940
N2 0.00592 0.00573 0.00336
N3 -0.00120 0.00464 0.00160
N4 0.00228 -0.00454 -0.00012
N5 -0.00834 -0.00539 -0.00239
N6 0.04013 0.16966 -0.18493
O1 0.00925 0.00952 -0.00372
O2 -0.00101 -0.00197 0.00161
O3 0.00098 -0.00096 -0.00030
O4 0.00266 0.00860 -0.00062
O5 0.00590 -0.00358 -0.00990
O6 0.00049 0.00120 -0.00081
O7 0.00757 0.00071 0.00268
O8 0.00056 -0.00236 0.00043
O9 -0.00095 0.00115 0.00002
O10 0.00023 -0.00100 -0.00066
O11 0.00104 -0.00004 -0.00328
O12 0.00401 -0.01263 0.00443
O13 0.00038 0.00246 -0.00012
O14 -0.00079 -0.00717 0.00499
O15 -0.00132 0.00029 -0.00046
O16 -0.00163 0.00252 -0.00330
O17 0.00066 -0.00082 0.00092
O18 -0.00516 0.00104 -0.00731
O19 -0.01463 0.00483 -0.00142
O20 -0.00102 -0.00097 0.00163
O21 -0.00035 0.00559 0.00331
O22 -0.00940 -0.00778 -0.00456
O23 0.00134 0.00184 0.00438
O24 0.00127 -0.00106 -0.00121
Al1 -0.00138 -0.00207 0.00330
Al2 0.00018 -0.00626 -0.00054
Al3 -0.00057 0.00293 -0.00220
Al4 -0.00155 0.00450 0.00047
Al5 -0.00050 0.00200 -0.00483
Al6 0.00100 -0.00161 0.00078
Al7 0.01484 -0.00269 -0.00889
Al8 0.00233 -0.00217 0.00058
Al9 0.00146 0.00231 -0.00098
Al10 -0.00880 -0.00611 -0.00158
P1 -0.00410 -0.00055 0.01052
P2 0.00727 0.00693 0.00407
P3 -0.00339 0.00251 0.00379
P4 -0.00046 0.00023 0.00180

N1 moved by 0.01500 0.00001 0.00003
N1 -0.17516 -0.41933 0.48662
N2 0.00717 0.00314 0.00168
N3 -0.00119 0.00465 0.00165
N4 0.00227 -0.00455 -0.00013
N5 -0.00826 -0.00653 -0.00309
N6 0.13509 0.42314 -0.47920
O1 0.00753 0.00963 -0.00341
O2 0.00807 -0.00300 -0.01554
O3 0.01184 -0.01188 0.01314
O4 0.00295 0.00912 0.00037
O5 0.00807 -0.00171 -0.00866
O6 0.00006 0.00105 -0.00084
O7 0.00824 0.00017 0.00485
O8 0.00057 -0.00271 0.00039
O9 -0.00051 0.00026 0.00014
O10 0.00164 -0.00040 -0.00038
O11 -0.00061 -0.00186 -0.00105
O12 0.00383 -0.01257 0.00387
O13 0.00123 0.00232 0.00032
O14 0.00022 -0.00875 0.00594
O15 -0.00193 0.00073 -0.00065
O16 -0.00134 0.00234 -0.00329
O17 0.00155 -0.00103 0.00037
O18 -0.00566 0.00123 -0.00830
O19 -0.01473 0.00455 -0.00178
O20 -0.00036 -0.00089 0.00138
O21 0.00027 0.00674 0.00423
O22 -0.01243 -0.00249 -0.00391
O23 0.00742 0.01356 0.00396
O24 0.00192 -0.00297 0.00002
Al1 -0.00173 -0.00115 0.00157
Al2 -0.00036 -0.00621 -0.00031
Al3 0.00830 0.00189 -0.00141
Al4 -0.00150 0.00421 -0.00096
Al5 -0.00185 0.00202 -0.00642
Al6 0.00104 -0.00075 0.00047
Al7 0.01025 -0.00400 -0.00746
Al8 0.00281 -0.00232 0.00055
Al9 0.00072 0.00046 -0.00075
Al10 -0.00695 -0.00402 -0.00047
P1 -0.00337 0.00020 0.01280
P2 0.00926 0.00845 0.00507
P3 -0.00060 0.00040 -0.00125
P4 -0.00373 -0.00116 -0.00018

N1 moved by -0.01500 -0.00001 -0.00003
N1 0.07131 0.06710 -0.09238
N2 0.00466 0.00839 0.00511
N3 -0.00121 0.00463 0.00155
N4 0.00228 -0.00453 -0.00012
N5 -0.00843 -0.00424 -0.00169
N6 -0.04123 -0.07140 0.09503
O1 0.01098 0.00941 -0.00401
O2 -0.01013 -0.00094 0.01848
O3 -0.00997 0.01030 -0.01410
O4 0.00236 0.00806 -0.00164
O5 0.00359 -0.00554 -0.01118
O6 0.00090 0.00134 -0.00079
O7 0.00703 0.00127 0.00063
O8 0.00056 -0.00203 0.00043
O9 -0.00139 0.00205 -0.00011
O10 -0.00122 -0.00161 -0.00093
O11 0.00276 0.00180 -0.00556
O12 0.00417 -0.01268 0.00497
O13 -0.00048 0.00259 -0.00057
O14 -0.00171 -0.00567 0.00404
O15 -0.00070 -0.00017 -0.00024
O16 -0.00191 0.00269 -0.00332
O17 -0.00023 -0.00062 0.00146
O18 -0.00463 0.00083 -0.00635
O19 -0.01457 0.00507 -0.00111
O20 -0.00169 -0.00105 0.00190
O21 -0.00100 0.00442 0.00239
O22 -0.00637 -0.01312 -0.00516
O23 -0.00483 -0.00979 0.00473
O24 0.00058 0.00089 -0.00247
Al1 -0.00113 -0.00305 0.00514
Al2 0.00075 -0.00629 -0.00080
Al3 -0.00941 0.00444 -0.00357
Al4 -0.00157 0.00483 0.00191
Al5 0.00090 0.00206 -0.00313
Al6 0.00096 -0.00249 0.00111
Al7 0.01948 -0.00143 -0.01029
Al8 0.00182 -0.00201 0.00061
Al9 0.00225 0.00420 -0.00129
Al10 -0.01066 -0.00820 -0.00275
P1 -0.00500 -0.00128 0.00833
P2 0.00538 0.00545 0.00309
P3 -0.00620 0.00470 0.00877
P4 0.00296 0.00162 0.00380

N1 moved by 0.00469 0.01425 0.00000
N1 -0.31223 -1.15433 1.24951
N2 0.00406 0.00946 0.00559
N3 -0.00118 0.00458 0.00167
N4 0.00226 -0.00448 -0.00019
N5 -0.01026 -0.00302 -0.00037
N6 0.30262 1.11854 -1.24818
O1 0.00918 0.00958 -0.00270
O2 -0.00269 -0.00551 0.00237
O3 -0.00499 0.00331 -0.00693
O4 0.00282 0.00842 -0.00121
O5 0.00626 -0.00331 -0.00878
O6 -0.00052 0.00078 -0.00172
O7 0.00609 -0.00096 0.00508
O8 0.00032 -0.00277 0.00107
O9 -0.00046 0.00145 -0.00085
O10 -0.00045 -0.00128 -0.00101
O11 0.00340 0.00175 -0.00293
O12 0.00327 -0.01209 0.00293
O13 0.00027 0.00256 0.00127
O14 0.00027 -0.00861 0.00550
O15 -0.00098 -0.00032 -0.00060
O16 -0.00161 0.00304 -0.00338
O17 0.00093 -0.00028 -0.00106
O18 -0.00510 0.00092 -0.00678
O19 -0.01505 0.00500 -0.00276
O20 -0.00138 -0.00131 0.00192
O21 0.00004 0.00598 0.00434
O22 -0.01142 -0.00471 -0.00221
O23 0.01517 0.01971 0.00361
O24 0.00138 -0.00110 -0.00132
Al1 -0.00459 -0.00357 0.00825
Al2 0.00062 -0.00553 0.00094
Al3 0.00023 0.01112 0.00047
Al4 -0.00228 0.00544 0.00088
Al5 -0.00056 0.00269 -0.00658
Al6 0.00108 -0.00222 0.00212
Al7 0.01422 -0.00785 -0.00872
Al8 0.00226 -0.00219 0.00051
Al9 0.00248 0.00426 -0.00162
Al10 -0.00745 -0.00526 -0.00451
P1 -0.00284 -0.00048 0.00895
P2 0.01175 0.00858 0.00777
P3 -0.00294 0.00385 -0.00166
P4 -0.00199 0.00015 0.00124

N1 moved by -0.00469 -0.01425 0.00000
N1 0.22937 0.85167 -0.95832
N2 0.00773 0.00203 0.00116
N3 -0.00122 0.00469 0.00152
N4 0.00229 -0.00459 -0.00007
N5 -0.00646 -0.00771 -0.00434
N6 -0.23033 -0.81690 0.96653
O1 0.00933 0.00944 -0.00472
O2 0.00070 0.00172 0.00094
O3 0.00699 -0.00514 0.00637
O4 0.00249 0.00880 -0.00001
O5 0.00547 -0.00391 -0.01095
O6 0.00146 0.00158 0.00012
O7 0.00926 0.00244 0.00039
O8 0.00079 -0.00189 -0.00026
O9 -0.00145 0.00084 0.00089
O10 0.00090 -0.00069 -0.00030
O11 -0.00130 -0.00188 -0.00371
O12 0.00472 -0.01318 0.00592
O13 0.00048 0.00232 -0.00156
O14 -0.00182 -0.00581 0.00453
O15 -0.00166 0.00093 -0.00029
O16 -0.00165 0.00197 -0.00322
O17 0.00036 -0.00144 0.00297
O18 -0.00517 0.00115 -0.00782
O19 -0.01429 0.00449 -0.00016
O20 -0.00068 -0.00059 0.00138
O21 -0.00078 0.00516 0.00228
O22 -0.00742 -0.01084 -0.00689
O23 -0.01210 -0.01554 0.00513
O24 0.00116 -0.00104 -0.00108
Al1 0.00163 -0.00043 -0.00144
Al2 -0.00026 -0.00704 -0.00211
Al3 -0.00137 -0.00488 -0.00596
Al4 -0.00073 0.00363 0.00002
Al5 -0.00025 0.00144 -0.00285
Al6 0.00095 -0.00094 -0.00058
Al7 0.01551 0.00263 -0.00894
Al8 0.00238 -0.00216 0.00064
Al9 0.00049 0.00035 -0.00042
Al10 -0.01020 -0.00692 0.00133
P1 -0.00553 -0.00071 0.01213
P2 0.00299 0.00542 0.00029
P3 -0.00381 0.00126 0.00912
P4 0.00102 0.00024 0.00229

N1 moved by 0.00467 0.00108 0.01421
N1 0.18857 0.72482 -0.88542
N2 0.00488 0.00697 0.00371
N3 -0.00125 0.00475 0.00155
N4 0.00230 -0.00469 -0.00008
N5 -0.00922 -0.00362 -0.00141
N6 -0.20502 -0.73123 0.84340
O1 0.00974 0.00946 -0.00487
O2 -0.01577 -0.00207 0.01664
O3 0.01346 -0.01519 0.01232
O4 0.00250 0.00898 0.00030
O5 0.00937 0.00037 -0.00945
O6 0.00059 0.00183 -0.00039
O7 0.01055 0.00209 0.00656
O8 0.00109 -0.00331 0.00072
O9 -0.00118 0.00177 0.00124
O10 0.00116 -0.00128 -0.00063
O11 -0.00246 -0.00066 0.00006
O12 0.00394 -0.01267 0.00453
O13 0.00024 0.00234 0.00025
O14 -0.00183 -0.00410 0.00378
O15 -0.00146 -0.00052 -0.00045
O16 -0.00166 0.00205 -0.00230
O17 0.00096 0.00007 0.00182
O18 -0.00443 0.00116 -0.00789
O19 -0.01336 0.00722 0.00105
O20 -0.00133 -0.00062 0.00204
O21 0.00099 0.00597 0.00280
O22 -0.00603 -0.01108 -0.00537
O23 0.00631 0.00901 0.00274
O24 0.00159 -0.00281 0.00007
Al1 -0.00132 -0.00365 0.00214
Al2 0.00180 -0.00691 -0.00063
Al3 0.00516 0.00888 0.00846
Al4 -0.00227 0.00153 -0.00153
Al5 -0.00345 0.00172 -0.00965
Al6 0.00143 -0.00148 -0.00032
Al7 0.01414 0.00092 -0.01425
Al8 0.00248 -0.00174 -0.00016
Al9 0.00118 0.00446 -0.00117
Al10 -0.00707 -0.00664 0.00170
P1 -0.00474 0.00071 0.01490
P2 0.00678 0.00700 0.00319
P3 -0.00572 0.00079 0.01027
P4 -0.00161 -0.00060 -0.00033

N1 moved by -0.00467 -0.00108 -0.01421
N1 -0.25171 -1.00258 1.23089
N2 0.00698 0.00451 0.00304
N3 -0.00116 0.00454 0.00165
N4 0.00225 -0.00439 -0.00017
N5 -0.00752 -0.00714 -0.00335
N6 0.25791 1.00824 -1.17876
O1 0.00873 0.00957 -0.00254
O2 0.01400 -0.00192 -0.01355
O3 -0.01171 0.01363 -0.01302
O4 0.00282 0.00819 -0.00153
O5 0.00227 -0.00766 -0.01051
O6 0.00037 0.00054 -0.00130
O7 0.00450 -0.00069 -0.00111
O8 0.00002 -0.00145 0.00017
O9 -0.00072 0.00054 -0.00121
O10 -0.00068 -0.00072 -0.00070
O11 0.00452 0.00059 -0.00651
O12 0.00408 -0.01254 0.00426
O13 0.00052 0.00251 -0.00047
O14 0.00030 -0.01031 0.00621
O15 -0.00119 0.00107 -0.00047
O16 -0.00159 0.00298 -0.00428
O17 0.00041 -0.00167 -0.00002
O18 -0.00594 0.00093 -0.00669
O19 -0.01591 0.00236 -0.00403
O20 -0.00071 -0.00133 0.00124
O21 -0.00170 0.00519 0.00384
O22 -0.01277 -0.00443 -0.00365
O23 -0.00362 -0.00522 0.00574
O24 0.00095 0.00065 -0.00249
Al1 -0.00148 -0.00056 0.00466
Al2 -0.00149 -0.00561 -0.00035
Al3 -0.00594 -0.00228 -0.01336
Al4 -0.00082 0.00747 0.00244
Al5 0.00243 0.00233 0.00003
Al6 0.00059 -0.00174 0.00191
Al7 0.01547 -0.00629 -0.00374
Al8 0.00219 -0.00257 0.00128
Al9 0.00181 0.00024 -0.00083
Al10 -0.01042 -0.00548 -0.00498
P1 -0.00325 -0.00179 0.00600
P2 0.00771 0.00686 0.00521
P3 -0.00103 0.00431 -0.00286
P4 0.00054 0.00111 0.00388

N2 moved by 0.01500 0.00001 0.00003
N1 -0.04393 -0.17184 0.18807
N2 -1.74190 -0.87077 -0.50162
N3 -0.00173 0.00452 0.00101
N4 0.00253 -0.00476 0.00007
N5 1.73232 0.87670 0.50934
N6 0.04081 0.16848 -0.18569
O1 0.00728 0.00783 -0.00373
O2 -0.00095 -0.00208 0.00144
O3 0.00183 -0.00083 0.00011
O4 0.00260 0.00826 -0.00008
O5 0.00600 -0.00364 -0.01031
O6 0.00044 0.00122 -0.00098
O7 0.00698 0.00046 0.00262
O8 0.00444 -0.00373 -0.00023
O9 -0.00081 0.00152 -0.00010
O10 -0.00001 -0.00128 -0.00115
O11 0.00128 0.00029 -0.00283
O12 0.00378 -0.01243 0.00404
O13 0.00095 0.00354 -0.00045
O14 -0.00087 -0.00636 0.00433
O15 -0.00101 0.00014 -0.00066
O16 -0.00129 0.00280 -0.00290
O17 0.00064 0.00006 0.00101
O18 -0.00483 0.00124 -0.00759
O19 -0.01462 0.00499 -0.00158
O20 -0.00082 0.00102 -0.00232
O21 0.00069 0.00490 0.00444
O22 -0.00946 -0.00710 -0.00406
O23 0.00051 0.00101 0.00360
O24 0.00126 -0.00111 -0.00114
Al1 -0.00132 -0.00254 0.00376
Al2 0.00225 -0.00709 0.00093
Al3 0.00060 0.00343 -0.00333
Al4 -0.00283 0.00327 -0.00045
Al5 -0.00032 0.00269 -0.00478
Al6 0.00100 -0.00210 0.00070
Al7 0.01427 -0.00389 -0.00956
Al8 0.00136 -0.00186 0.00021
Al9 0.00078 0.00307 0.00073
Al10 -0.00813 -0.00690 -0.00099
P1 -0.00213 0.00063 0.01059
P2 0.00713 0.00673 0.00481
P3 -0.00437 0.00120 0.00310
P4 -0.00043 0.00031 0.00159

N2 moved by -0.01500 -0.00001 -0.00003
N1 -0.04644 -0.16716 0.19075
N2 1.61807 0.78791 0.45380
N3 -0.00067 0.00476 0.00221
N4 0.00201 -0.00431 -0.00033
N5 -1.61317 -0.79308 -0.45955
N6 0.03948 0.17082 -0.18425
O1 0.01120 0.01114 -0.00373
O2 -0.00107 -0.00186 0.00179
O3 0.00012 -0.00107 -0.00076
O4 0.00273 0.00891 -0.00119
O5 0.00579 -0.00353 -0.00950
O6 0.00053 0.00118 -0.00064
O7 0.00813 0.00100 0.00270
O8 -0.00346 -0.00096 0.00110
O9 -0.00110 0.00078 0.00015
O10 0.00046 -0.00071 -0.00016
O11 0.00079 -0.00040 -0.00373
O12 0.00426 -0.01283 0.00482
O13 -0.00015 0.00136 0.00017
O14 -0.00070 -0.00803 0.00569
O15 -0.00164 0.00045 -0.00026
O16 -0.00196 0.00223 -0.00371
O17 0.00071 -0.00171 0.00083
O18 -0.00554 0.00086 -0.00704
O19 -0.01464 0.00466 -0.00126
O20 -0.00119 -0.00295 0.00559
O21 -0.00141 0.00620 0.00216
O22 -0.00931 -0.00850 -0.00509
O23 0.00217 0.00269 0.00524
O24 0.00127 -0.00100 -0.00129
Al1 -0.00145 -0.00158 0.00283
Al2 -0.00196 -0.00542 -0.00196
Al3 -0.00185 0.00236 -0.00110
Al4 -0.00018 0.00577 0.00133
Al5 -0.00076 0.00138 -0.00484
Al6 0.00099 -0.00113 0.00085
Al7 0.01538 -0.00144 -0.00821
Al8 0.00328 -0.00244 0.00101
Al9 0.00218 0.00156 -0.00275
Al10 -0.00946 -0.00530 -0.00215
P1 -0.00611 -0.00181 0.01047
P2 0.00739 0.00715 0.00335
P3 -0.00231 0.00395 0.00456
P4 -0.00044 0.00012 0.00204

N2 moved by 0.00469 0.01425 0.00000
N1 -0.04728 -0.16566 0.19067
N2 -1.35184 -0.67658 -0.38697
N3 -0.00144 0.00495 0.00151
N4 0.00238 -0.00465 0.00010
N5 1.35407 0.65939 0.39444
N6 0.03754 0.17214 -0.18212
O1 0.00894 0.01387 -0.00469
O2 -0.00094 -0.00227 0.00143
O3 0.00156 -0.00095 0.00042
O4 0.00247 0.00860 0.00050
O5 0.00601 -0.00349 -0.00996
O6 0.00050 0.00130 -0.00081
O7 0.00834 -0.00096 0.00268
O8 0.00014 -0.00374 0.00094
O9 -0.00087 0.00142 -0.00018
O10 -0.00003 -0.00127 -0.00104
O11 0.00113 0.00064 -0.00318
O12 0.00377 -0.01260 0.00437
O13 -0.00010 0.00356 -0.00015
O14 -0.00081 -0.00622 0.00431
O15 -0.00094 0.00017 -0.00058
O16 -0.00156 0.00318 -0.00298
O17 0.00037 -0.00036 0.00098
O18 -0.00345 0.00093 -0.00753
O19 -0.01472 0.00500 -0.00149
O20 -0.00100 0.00086 -0.00493
O21 -0.00129 0.00997 0.00217
O22 -0.00947 -0.00727 -0.00394
O23 0.00071 0.00133 0.00274
O24 0.00126 -0.00092 -0.00110
Al1 -0.00122 -0.00249 0.00370
Al2 0.00212 -0.00585 -0.00099
Al3 0.00071 0.00393 -0.00276
Al4 -0.00245 0.00335 0.00121
Al5 0.00011 0.00054 -0.00365
Al6 0.00108 -0.00209 0.00073
Al7 0.01501 -0.00387 -0.00896
Al8 0.00135 -0.00283 -0.00128
Al9 0.00072 0.00327 0.00037
Al10 -0.00881 -0.00625 -0.00188
P1 -0.00389 0.00315 0.01063
P2 0.00725 0.00672 0.00413
P3 -0.00506 0.00212 0.00205
P4 -0.00033 -0.00006 0.00104

N2 moved by -0.00469 -0.01425 0.00000
N1 -0.04306 -0.17327 0.18809
N2 1.26972 0.67383 0.36293
N3 -0.00096 0.00433 0.00168
N4 0.00217 -0.00443 -0.00034
N5 -1.27673 -0.65596 -0.36833
N6 0.04280 0.16710 -0.18777
O1 0.00968 0.00518 -0.00272
O2 -0.00109 -0.00168 0.00180
O3 0.00040 -0.00098 -0.00103
O4 0.00285 0.00860 -0.00174
O5 0.00577 -0.00367 -0.00981
O6 0.00048 0.00110 -0.00080
O7 0.00690 0.00232 0.00267
O8 0.00099 -0.00103 -0.00010
O9 -0.00103 0.00087 0.00022
O10 0.00049 -0.00072 -0.00028
O11 0.00093 -0.00075 -0.00340
O12 0.00426 -0.01266 0.00450
O13 0.00079 0.00135 -0.00009
O14 -0.00070 -0.00811 0.00570
O15 -0.00171 0.00041 -0.00033
O16 -0.00171 0.00186 -0.00362
O17 0.00096 -0.00130 0.00086
O18 -0.00687 0.00114 -0.00707
O19 -0.01456 0.00466 -0.00135
O20 -0.00105 -0.00281 0.00827
O21 0.00046 0.00145 0.00436
O22 -0.00929 -0.00828 -0.00516
O23 0.00195 0.00236 0.00604
O24 0.00128 -0.00119 -0.00133
Al1 -0.00153 -0.00165 0.00290
Al2 -0.00178 -0.00662 -0.00016
Al3 -0.00190 0.00191 -0.00164
Al4 -0.00060 0.00566 -0.00025
Al5 -0.00096 0.00348 -0.00598
Al6 0.00092 -0.00113 0.00083
Al7 0.01470 -0.00148 -0.00880
Al8 0.00332 -0.00151 0.00243
Al9 0.00221 0.00135 -0.00237
Al10 -0.00872 -0.00589 -0.00130
P1 -0.00447 -0.00423 0.01046
P2 0.00730 0.00716 0.00398
P3 -0.00203 0.00272 0.00544
P4 -0.00057 0.00051 0.00258

N2 moved by 0.00467 0.00108 0.01421
N1 -0.04661 -0.16709 0.18978
N2 -1.05073 -0.52162 -0.30025
N3 -0.00127 0.00499 0.00150
N4 0.00231 -0.00474 0.00008
N5 1.05212 0.52591 0.29117
N6 0.03910 0.17069 -0.18390
O1 0.00802 0.00753 -0.00359
O2 -0.00106 -0.00210 0.00154
O3 0.00045 -0.00102 0.00191
O4 0.00213 0.00855 -0.00062
O5 0.00592 -0.00337 -0.01017
O6 0.00048 0.00129 -0.00093
O7 0.00587 0.00058 0.00334
O8 -0.00053 -0.00277 0.00079
O9 -0.00080 0.00106 0.00006
O10 0.00031 -0.00106 -0.00104
O11 0.00126 0.00009 -0.00303
O12 0.00391 -0.01243 0.00429
O13 0.00101 0.00399 -0.00012
O14 -0.00091 -0.00667 0.00461
O15 -0.00110 0.00033 -0.00075
O16 -0.00162 0.00273 -0.00280
O17 0.00066 -0.00031 0.00093
O18 -0.00635 -0.00034 -0.00621
O19 -0.01468 0.00493 -0.00149
O20 0.00007 -0.00200 0.00528
O21 0.00110 0.00397 0.00418
O22 -0.00931 -0.00739 -0.00424
O23 0.00136 0.00092 0.00236
O24 0.00118 -0.00138 -0.00127
Al1 -0.00127 -0.00221 0.00336
Al2 0.00193 -0.00792 0.00078
Al3 0.00072 0.00395 -0.00170
Al4 -0.00347 0.00439 -0.00032
Al5 -0.00223 0.00162 -0.00367
Al6 0.00106 -0.00163 0.00074
Al7 0.01431 -0.00370 -0.00962
Al8 0.00261 -0.00263 -0.00108
Al9 0.00051 0.00189 0.00059
Al10 -0.00802 -0.00729 -0.00124
P1 -0.00118 0.00145 0.01102
P2 0.00723 0.00661 0.00434
P3 -0.00382 0.00146 0.00328
P4 -0.00067 0.00077 0.00207

N2 moved by -0.00467 -0.00108 -0.01421
N1 -0.04376 -0.17181 0.18903
N2 1.01599 0.50720 0.32129
N3 -0.00112 0.00429 0.00170
N4 0.00223 -0.00434 -0.00032
N5 -1.02233 -0.51076 -0.31044
N6 0.04116 0.16861 -0.18595
O1 0.01045 0.01155 -0.00384
O2 -0.00097 -0.00186 0.00168
O3 0.00150 -0.00091 -0.00261
O4 0.00318 0.00864 -0.00065
O5 0.00588 -0.00378 -0.00964
O6 0.00049 0.00111 -0.00070
O7 0.00925 0.00086 0.00199
O8 0.00164 -0.00197 0.00001
O9 -0.00110 0.00122 -0.00001
O10 0.00018 -0.00092 -0.00028
O11 0.00082 -0.00019 -0.00353
O12 0.00412 -0.01282 0.00457
O13 -0.00023 0.00094 -0.00012
O14 -0.00067 -0.00769 0.00539
O15 -0.00156 0.00026 -0.00018
O16 -0.00165 0.00230 -0.00380
O17 0.00068 -0.00135 0.00091
O18 -0.00407 0.00237 -0.00842
O19 -0.01459 0.00473 -0.00135
O20 -0.00200 -0.00002 -0.00173
O21 -0.00181 0.00719 0.00242
O22 -0.00949 -0.00820 -0.00489
O23 0.00141 0.00275 0.00635
O24 0.00135 -0.00076 -0.00115
Al1 -0.00149 -0.00191 0.00323
Al2 -0.00160 -0.00463 -0.00182
Al3 -0.00182 0.00192 -0.00265
Al4 0.00038 0.00470 0.00119
Al5 0.00108 0.00237 -0.00598
Al6 0.00094 -0.00158 0.00083
Al7 0.01536 -0.00165 -0.00817
Al8 0.00213 -0.00171 0.00224
Al9 0.00239 0.00272 -0.00258
Al10 -0.00959 -0.00496 -0.00192
P1 -0.00691 -0.00251 0.01014
P2 0.00730 0.00726 0.00381
P3 -0.00287 0.00363 0.00438
P4 -0.00027 -0.00031 0.00154

N3 moved by 0.01500 0.00001 0.00003
N1 -0.04518 -0.16944 0.18935
N2 0.00538 0.00565 0.00346
N3 -0.21815 0.62726 0.03825
N4 0.20721 -0.62961 -0.03709
N5 -0.00769 -0.00582 -0.00322
N6 0.04015 0.16964 -0.18492
O1 0.00904 0.00953 -0.00464
O2 -0.00124 -0.00169 0.00130
O3 0.00160 -0.00115 -0.00027
O4 0.00360 0.00801 -0.00011
O5 0.00609 -0.00339 -0.00987
O6 0.00030 0.00179 -0.00025
O7 0.00802 0.00062 0.00254
O8 0.00090 -0.00293 0.00057
O9 -0.00201 0.00238 -0.00009
O10 0.00010 -0.00186 0.00027
O11 0.00103 0.00073 -0.00332
O12 0.00414 -0.01243 0.00436
O13 0.00037 0.00248 -0.00021
O14 -0.00093 -0.00692 0.00472
O15 0.00527 0.00370 -0.00559
O16 -0.00182 0.00238 -0.00331
O17 -0.00019 0.00007 0.00102
O18 -0.00504 0.00037 -0.00642
O19 -0.01393 0.00503 -0.00188
O20 -0.00175 -0.00029 0.00154
O21 -0.00047 0.00548 0.00325
O22 -0.00880 -0.00775 -0.00425
O23 0.00124 0.00157 0.00425
O24 0.00373 -0.00109 0.00122
Al1 -0.00113 -0.00217 0.00428
Al2 0.00030 -0.00636 -0.00040
Al3 -0.00054 0.00302 -0.00085
Al4 0.00031 0.00447 -0.00012
Al5 -0.00052 0.00242 -0.00495
Al6 0.00256 -0.00244 0.00052
Al7 0.01571 -0.00317 -0.00788
Al8 0.00111 -0.00041 0.00012
Al9 0.00243 0.00018 0.00161
Al10 -0.00896 -0.00647 -0.00144
P1 -0.00502 -0.00011 0.00972
P2 0.00626 0.00587 0.00357
P3 -0.00271 0.00208 0.00451
P4 -0.00076 0.00079 0.00058

N3 moved by -0.01500 -0.00001 -0.00003
N1 -0.04520 -0.16947 0.18945
N2 0.00644 0.00580 0.00326
N3 0.19767 -0.61614 -0.03547
N4 -0.18442 0.61885 0.03687
N5 -0.00899 -0.00495 -0.00154
N6 0.04012 0.16968 -0.18494
O1 0.00945 0.00950 -0.00283
O2 -0.00077 -0.00229 0.00194
O3 0.00029 -0.00075 -0.00032
O4 0.00168 0.00916 -0.00111
O5 0.00572 -0.00377 -0.00995
O6 0.00069 0.00061 -0.00139
O7 0.00709 0.00078 0.00284
O8 0.00021 -0.00181 0.00027
O9 0.00021 0.00001 0.00020
O10 0.00030 -0.00009 -0.00167
O11 0.00111 -0.00078 -0.00327
O12 0.00389 -0.01282 0.00448
O13 0.00039 0.00244 -0.00004
O14 -0.00065 -0.00742 0.00528
O15 -0.00818 -0.00337 0.00494
O16 -0.00147 0.00268 -0.00328
O17 0.00158 -0.00170 0.00083
O18 -0.00528 0.00170 -0.00820
O19 -0.01536 0.00463 -0.00099
O20 -0.00025 -0.00158 0.00172
O21 -0.00023 0.00570 0.00337
O22 -0.01000 -0.00778 -0.00486
O23 0.00145 0.00211 0.00453
O24 -0.00113 -0.00105 -0.00354
Al1 -0.00158 -0.00198 0.00228
Al2 0.00006 -0.00615 -0.00068
Al3 -0.00058 0.00285 -0.00363
Al4 -0.00346 0.00445 0.00106
Al5 -0.00049 0.00159 -0.00469
Al6 -0.00061 -0.00076 0.00102
Al7 0.01392 -0.00221 -0.00992
Al8 0.00367 -0.00391 0.00105
Al9 0.00030 0.00438 -0.00352
Al10 -0.00865 -0.00574 -0.00168
P1 -0.00316 -0.00096 0.01132
P2 0.00826 0.00799 0.00463
P3 -0.00403 0.00292 0.00308
P4 0.00003 -0.00035 0.00304

N3 moved by 0.00469 0.01425 0.00000
N1 -0.04517 -0.16951 0.18949
N2 0.00563 0.00604 0.00375
N3 0.56300 -1.79903 -0.10654
N4 -0.56910 1.79202 0.11042
N5 -0.00838 -0.00483 -0.00163
N6 0.04012 0.16968 -0.18502
O1 0.00954 0.00964 -0.00248
O2 -0.00105 -0.00142 0.00146
O3 0.00125 -0.00092 -0.00032
O4 0.00319 0.00864 -0.00014
O5 0.00563 -0.00363 -0.00923
O6 0.00008 0.00104 -0.00031
O7 0.00785 0.00117 0.00213
O8 0.00078 -0.00189 0.00051
O9 -0.00039 0.00116 0.00014
O10 -0.00111 0.00004 -0.00242
O11 0.00000 -0.00088 -0.00297
O12 0.00368 -0.01238 0.00478
O13 0.00019 0.00253 0.00002
O14 -0.00052 -0.00743 0.00517
O15 0.00524 0.00501 -0.00529
O16 -0.00052 0.00215 -0.00340
O17 -0.00108 -0.00042 0.00044
O18 -0.00463 0.00131 -0.00748
O19 -0.01436 0.00503 -0.00035
O20 -0.00148 0.00078 0.00166
O21 -0.00019 0.00537 0.00319
O22 -0.00883 -0.00938 -0.00556
O23 0.00135 0.00191 0.00414
O24 0.00180 -0.00061 -0.00042
Al1 -0.00184 -0.00171 0.00324
Al2 0.00158 -0.00758 -0.00046
Al3 -0.00061 0.00251 -0.00144
Al4 -0.00071 0.00523 0.00100
Al5 -0.00062 0.00194 -0.00469
Al6 0.00262 -0.00036 0.00172
Al7 0.01579 -0.00176 -0.00866
Al8 0.00047 -0.00307 0.00044
Al9 0.00129 -0.00017 0.00143
Al10 -0.00791 -0.00581 -0.00307
P1 -0.00481 -0.00116 0.01104
P2 0.00810 0.00666 0.00253
P3 -0.00530 0.00349 0.00314
P4 -0.00056 0.00058 0.00001

N3 moved by -0.00469 -0.01425 0.00000
N1 -0.04521 -0.16941 0.18931
N2 0.00620 0.00540 0.00296
N3 -0.49410 1.67574 0.09883
N4 0.50240 -1.66838 -0.09991
N5 -0.00828 -0.00594 -0.00315
N6 0.04014 0.16963 -0.18484
O1 0.00894 0.00941 -0.00500
O2 -0.00099 -0.00250 0.00173
O3 0.00073 -0.00104 -0.00026
O4 0.00214 0.00850 -0.00110
O5 0.00618 -0.00352 -0.01058
O6 0.00088 0.00139 -0.00127
O7 0.00730 0.00025 0.00321
O8 0.00035 -0.00286 0.00035
O9 -0.00161 0.00112 -0.00013
O10 0.00154 -0.00208 0.00113
O11 0.00205 0.00083 -0.00357
O12 0.00435 -0.01287 0.00409
O13 0.00057 0.00241 -0.00029
O14 -0.00107 -0.00689 0.00479
O15 -0.00798 -0.00449 0.00445
O16 -0.00274 0.00287 -0.00320
O17 0.00236 -0.00119 0.00141
O18 -0.00567 0.00075 -0.00710
O19 -0.01485 0.00463 -0.00251
O20 -0.00057 -0.00277 0.00162
O21 -0.00052 0.00581 0.00344
O22 -0.00995 -0.00616 -0.00353
O23 0.00133 0.00174 0.00461
O24 0.00083 -0.00157 -0.00190
Al1 -0.00093 -0.00243 0.00345
Al2 -0.00121 -0.00496 -0.00062
Al3 -0.00056 0.00336 -0.00285
Al4 -0.00231 0.00381 -0.00011
Al5 -0.00039 0.00209 -0.00495
Al6 -0.00057 -0.00301 -0.00020
Al7 0.01391 -0.00367 -0.00904
Al8 0.00409 -0.00115 0.00064
Al9 0.00172 0.00478 -0.00341
Al10 -0.00971 -0.00646 -0.00007
P1 -0.00344 0.00008 0.00998
P2 0.00638 0.00716 0.00558
P3 -0.00141 0.00148 0.00447
P4 -0.00033 0.00010 0.00351

N3 moved by 0.00467 0.00108 0.01421
N1 -0.04514 -0.16940 0.18932
N2 0.00519 0.00582 0.00349
N3 0.00954 -0.04714 -0.01672
N4 -0.01246 0.04738 0.00701
N5 -0.00847 -0.00354 -0.00048
N6 0.04013 0.16955 -0.18482
O1 0.00944 0.00907 -0.00229
O2 -0.00134 -0.00232 0.00164
O3 0.00190 -0.00090 0.00003
O4 0.00320 0.00855 -0.00086
O5 0.00627 -0.00368 -0.01023
O6 0.00105 0.00123 -0.00071
O7 0.00758 0.00098 0.00247
O8 0.00073 -0.00207 0.00046
O9 -0.00147 0.00147 0.00046
O10 0.00332 -0.00386 0.00320
O11 0.00125 -0.00002 -0.00330
O12 0.00439 -0.01321 0.00477
O13 0.00029 0.00233 -0.00028
O14 -0.00093 -0.00703 0.00452
O15 -0.00298 -0.00043 -0.00117
O16 -0.00143 0.00236 -0.00318
O17 0.00005 -0.00062 0.00120
O18 -0.00498 0.00126 -0.00722
O19 -0.01401 0.00410 -0.00262
O20 -0.00131 -0.00102 0.00112
O21 -0.00040 0.00532 0.00307
O22 -0.00892 -0.00880 -0.00444
O23 0.00119 0.00197 0.00453
O24 0.00389 0.00002 0.00051
Al1 -0.00013 -0.00095 0.00411
Al2 0.00032 -0.00619 -0.00062
Al3 -0.00075 0.00295 -0.00247
Al4 -0.00131 0.00448 0.00013
Al5 -0.00029 0.00202 -0.00496
Al6 0.00145 -0.00178 0.00062
Al7 0.01583 -0.00250 -0.00846
Al8 0.00137 -0.00245 0.00123
Al9 0.00399 0.00538 -0.00076
Al10 -0.00927 -0.00612 -0.00089
P1 -0.00442 -0.00120 0.01064
P2 0.00527 0.00798 0.00438
P3 -0.00344 0.00260 0.00546
P4 -0.00418 -0.00157 0.00208

N3 moved by -0.00467 -0.00108 -0.01421
N1 -0.04524 -0.16952 0.18948
N2 0.00668 0.00562 0.00321
N3 -0.02056 0.08527 0.02327
N4 0.02539 -0.08524 -0.01062
N5 -0.00821 -0.00729 -0.00434
N6 0.04013 0.16977 -0.18504
O1 0.00908 0.00998 -0.00526
O2 -0.00069 -0.00162 0.00157
O3 0.00007 -0.00101 -0.00063
O4 0.00209 0.00863 -0.00041
O5 0.00553 -0.00348 -0.00958
O6 -0.00008 0.00119 -0.00092
O7 0.00755 0.00043 0.00291
O8 0.00039 -0.00267 0.00040
O9 -0.00040 0.00088 -0.00042
O10 -0.00276 0.00172 -0.00443
O11 0.00085 -0.00004 -0.00326
O12 0.00364 -0.01203 0.00406
O13 0.00045 0.00259 0.00003
O14 -0.00063 -0.00730 0.00545
O15 0.00039 0.00102 0.00016
O16 -0.00187 0.00268 -0.00341
O17 0.00130 -0.00100 0.00065
O18 -0.00533 0.00080 -0.00737
O19 -0.01527 0.00559 -0.00022
O20 -0.00071 -0.00085 0.00212
O21 -0.00030 0.00585 0.00355
O22 -0.00995 -0.00672 -0.00481
O23 0.00149 0.00170 0.00423
O24 -0.00121 -0.00215 -0.00285
Al1 -0.00262 -0.00320 0.00252
Al2 0.00004 -0.00633 -0.00045
Al3 -0.00038 0.00291 -0.00189
Al4 -0.00179 0.00447 0.00079
Al5 -0.00070 0.00200 -0.00470
Al6 0.00054 -0.00147 0.00095
Al7 0.01387 -0.00289 -0.00935
Al8 0.00333 -0.00183 -0.00011
Al9 -0.00108 -0.00081 -0.00104
Al10 -0.00833 -0.00610 -0.00226
P1 -0.00379 0.00012 0.01037
P2 0.00927 0.00587 0.00382
P3 -0.00338 0.00245 0.00217
P4 0.00320 0.00202 0.00161

N4 moved by 0.01500 0.00001 0.00003
N1 -0.04520 -0.16947 0.18943
N2 0.00618 0.00575 0.00331
N3 0.18550 -0.61986 -0.03509
N4 -0.19634 0.61598 0.03053
N5 -0.00860 -0.00547 -0.00234
N6 0.04015 0.16970 -0.18496
O1 0.00985 0.00952 -0.00359
O2 -0.00095 -0.00218 0.00181
O3 0.00056 -0.00072 -0.00043
O4 0.00220 0.00915 -0.00067
O5 0.00575 -0.00369 -0.00986
O6 0.00137 0.00086 -0.00195
O7 0.00700 0.00068 0.00301
O8 0.00014 -0.00196 0.00020
O9 0.00495 0.00219 0.00274
O10 0.00083 -0.00049 -0.00063
O11 0.00192 -0.00053 -0.00333
O12 0.00397 -0.01269 0.00436
O13 0.00008 0.00250 0.00006
O14 -0.00080 -0.00733 0.00503
O15 -0.00265 0.00058 0.00079
O16 -0.00159 0.00304 -0.00312
O17 0.00222 -0.00171 0.00105
O18 -0.00507 0.00211 -0.00828
O19 -0.01513 0.00464 -0.00132
O20 -0.00047 -0.00173 0.00168
O21 -0.00030 0.00568 0.00313
O22 -0.00774 -0.00850 -0.00056
O23 0.00138 0.00202 0.00448
O24 0.00097 -0.00071 -0.00170
Al1 -0.00150 -0.00136 0.00291
Al2 -0.00006 -0.00552 -0.00072
Al3 -0.00037 0.00301 -0.00297
Al4 -0.00348 0.00558 0.00068
Al5 -0.00039 0.00154 -0.00463
Al6 0.00205 -0.00066 0.00175
Al7 0.01562 -0.00270 -0.00961
Al8 0.00429 -0.00287 0.00078
Al9 0.00082 0.00386 -0.00284
Al10 -0.00859 -0.00566 -0.00241
P1 -0.00296 -0.00099 0.01138
P2 0.00807 0.00728 0.00449
P3 -0.00379 0.00268 0.00428
P4 0.00010 -0.00155 0.00306

N4 moved by -0.01500 -0.00001 -0.00003
N1 -0.04518 -0.16944 0.18937
N2 0.00566 0.00570 0.00341
N3 -0.20614 0.63075 0.03834
N4 0.21898 -0.62681 -0.03102
N5 -0.00809 -0.00529 -0.00242
N6 0.04012 0.16961 -0.18490
O1 0.00864 0.00951 -0.00386
O2 -0.00108 -0.00178 0.00143
O3 0.00138 -0.00120 -0.00016
O4 0.00308 0.00803 -0.00059
O5 0.00607 -0.00347 -0.00996
O6 -0.00040 0.00155 0.00037
O7 0.00812 0.00072 0.00237
O8 0.00097 -0.00278 0.00064
O9 -0.00651 0.00027 -0.00248
O10 -0.00036 -0.00150 -0.00072
O11 0.00024 0.00046 -0.00329
O12 0.00408 -0.01257 0.00449
O13 0.00068 0.00242 -0.00031
O14 -0.00078 -0.00702 0.00499
O15 -0.00008 -0.00009 -0.00164
O16 -0.00175 0.00200 -0.00348
O17 -0.00090 0.00010 0.00077
O18 -0.00527 -0.00003 -0.00635
O19 -0.01415 0.00499 -0.00162
O20 -0.00154 -0.00018 0.00157
O21 -0.00040 0.00552 0.00350
O22 -0.01106 -0.00701 -0.00858
O23 0.00131 0.00166 0.00429
O24 0.00158 -0.00145 -0.00070
Al1 -0.00117 -0.00279 0.00363
Al2 0.00036 -0.00698 -0.00036
Al3 -0.00075 0.00286 -0.00147
Al4 0.00033 0.00332 0.00029
Al5 -0.00062 0.00246 -0.00503
Al6 -0.00010 -0.00250 -0.00018
Al7 0.01398 -0.00266 -0.00816
Al8 0.00047 -0.00144 0.00040
Al9 0.00203 0.00078 0.00087
Al10 -0.00902 -0.00654 -0.00071
P1 -0.00521 -0.00008 0.00966
P2 0.00638 0.00658 0.00371
P3 -0.00293 0.00230 0.00327
P4 -0.00097 0.00203 0.00058

N4 moved by 0.00469 0.01425 0.00000
N1 -0.04520 -0.16940 0.18926
N2 0.00578 0.00569 0.00322
N3 -0.50035 1.66816 0.10034
N4 0.49498 -1.67607 -0.10254
N5 -0.00842 -0.00497 -0.00192
N6 0.04019 0.16966 -0.18483
O1 0.00895 0.00968 -0.00543
O2 -0.00105 -0.00232 0.00152
O3 0.00078 -0.00114 -0.00038
O4 0.00211 0.00836 -0.00080
O5 0.00621 -0.00347 -0.01064
O6 0.00128 0.00163 -0.00148
O7 0.00703 0.00035 0.00324
O8 0.00016 -0.00315 0.00015
O9 0.00279 0.00386 0.00230
O10 0.00017 -0.00123 -0.00116
O11 0.00264 0.00135 -0.00362
O12 0.00426 -0.01281 0.00413
O13 0.00049 0.00254 -0.00034
O14 -0.00115 -0.00672 0.00448
O15 -0.00125 -0.00051 -0.00006
O16 -0.00272 0.00346 -0.00309
O17 0.00197 -0.00074 0.00153
O18 -0.00479 0.00187 -0.00746
O19 -0.01466 0.00515 -0.00087
O20 -0.00064 -0.00083 0.00162
O21 -0.00055 0.00586 0.00327
O22 -0.01016 -0.00637 -0.00355
O23 0.00120 0.00157 0.00449
O24 0.00159 -0.00138 -0.00110
Al1 -0.00048 -0.00175 0.00440
Al2 0.00022 -0.00545 -0.00076
Al3 -0.00020 0.00357 -0.00209
Al4 -0.00233 0.00449 -0.00078
Al5 -0.00031 0.00217 -0.00472
Al6 0.00034 -0.00345 0.00004
Al7 0.01409 -0.00425 -0.00923
Al8 0.00520 0.00014 -0.00012
Al9 0.00016 0.00339 -0.00055
Al10 -0.00958 -0.00678 -0.00029
P1 -0.00331 0.00015 0.01040
P2 0.00601 0.00734 0.00593
P3 -0.00139 0.00102 0.00510
P4 -0.00007 0.00132 0.00237

N4 moved by -0.00469 -0.01425 0.00000
N1 -0.04518 -0.16951 0.18954
N2 0.00605 0.00576 0.00350
N3 0.56912 -1.79157 -0.10789
N4 -0.56172 1.79957 0.11306
N5 -0.00825 -0.00581 -0.00286
N6 0.04007 0.16966 -0.18503
O1 0.00955 0.00935 -0.00202
O2 -0.00098 -0.00163 0.00167
O3 0.00119 -0.00078 -0.00021
O4 0.00323 0.00880 -0.00042
O5 0.00561 -0.00368 -0.00916
O6 -0.00035 0.00084 -0.00008
O7 0.00812 0.00106 0.00212
O8 0.00097 -0.00160 0.00071
O9 -0.00471 -0.00153 -0.00223
O10 0.00026 -0.00079 -0.00016
O11 -0.00055 -0.00138 -0.00294
O12 0.00378 -0.01243 0.00473
O13 0.00027 0.00239 0.00008
O14 -0.00042 -0.00760 0.00545
O15 -0.00131 0.00112 -0.00091
O16 -0.00059 0.00153 -0.00351
O17 -0.00070 -0.00085 0.00034
O18 -0.00549 0.00025 -0.00714
O19 -0.01455 0.00452 -0.00200
O20 -0.00143 -0.00112 0.00166
O21 -0.00016 0.00531 0.00335
O22 -0.00863 -0.00918 -0.00563
O23 0.00148 0.00209 0.00425
O24 0.00096 -0.00073 -0.00129
Al1 -0.00229 -0.00239 0.00234
Al2 0.00014 -0.00706 -0.00032
Al3 -0.00096 0.00230 -0.00223
Al4 -0.00069 0.00455 0.00162
Al5 -0.00069 0.00187 -0.00493
Al6 0.00180 0.00009 0.00147
Al7 0.01568 -0.00119 -0.00848
Al8 -0.00066 -0.00439 0.00123
Al9 0.00283 0.00121 -0.00138
Al10 -0.00804 -0.00547 -0.00285
P1 -0.00492 -0.00122 0.01062
P2 0.00841 0.00642 0.00217
P3 -0.00540 0.00401 0.00257
P4 -0.00087 -0.00079 0.00115

N4 moved by 0.00467 0.00108 0.01421
N1 -0.04520 -0.16952 0.18945
N2 0.00617 0.00589 0.00346
N3 -0.02443 0.08601 0.01211
N4 0.01582 -0.08844 -0.02697
N5 -0.00849 -0.00572 -0.00267
N6 0.04009 0.16977 -0.18501
O1 0.00946 0.00968 -0.00342
O2 -0.00075 -0.00175 0.00147
O3 0.00036 -0.00079 -0.00065
O4 0.00221 0.00886 -0.00027
O5 0.00558 -0.00349 -0.00993
O6 -0.00005 0.00098 -0.00069
O7 0.00752 0.00042 0.00300
O8 0.00033 -0.00293 0.00044
O9 0.00302 0.00245 0.00155
O10 -0.00073 0.00000 -0.00156
O11 0.00081 0.00017 -0.00261
O12 0.00378 -0.01237 0.00415
O13 0.00045 0.00249 -0.00017
O14 -0.00090 -0.00706 0.00459
O15 -0.00099 0.00016 0.00003
O16 -0.00196 0.00266 -0.00271
O17 0.00124 -0.00088 0.00106
O18 -0.00526 0.00058 -0.00716
O19 -0.01523 0.00705 0.00354
O20 -0.00094 -0.00091 0.00197
O21 -0.00068 0.00558 0.00292
O22 -0.00605 -0.00756 0.00217
O23 0.00145 0.00178 0.00399
O24 0.00090 -0.00146 -0.00123
Al1 -0.00222 -0.00167 0.00392
Al2 0.00011 -0.00629 -0.00035
Al3 -0.00052 0.00271 -0.00189
Al4 -0.00142 0.00485 0.00012
Al5 -0.00042 0.00234 -0.00440
Al6 0.00204 -0.00126 0.00080
Al7 0.01551 -0.00341 -0.00929
Al8 0.00333 -0.00153 -0.00029
Al9 0.00015 0.00036 -0.00118
Al10 -0.00937 -0.00667 -0.00132
P1 -0.00388 0.00025 0.01007
P2 0.00910 0.00692 0.00459
P3 -0.00220 0.00204 0.00594
P4 0.00228 -0.00027 0.00239

N4 moved by -0.00467 -0.00108 -0.01421
N1 -0.04518 -0.16940 0.18935
N2 0.00566 0.00557 0.00326
N3 0.01377 -0.04820 -0.00551
N4 -0.00290 0.05061 0.02345
N5 -0.00819 -0.00505 -0.00210
N6 0.04017 0.16954 -0.18485
O1 0.00904 0.00936 -0.00409
O2 -0.00127 -0.00220 0.00175
O3 0.00160 -0.00113 0.00006
O4 0.00309 0.00831 -0.00099
O5 0.00620 -0.00367 -0.00987
O6 0.00103 0.00144 -0.00095
O7 0.00762 0.00098 0.00237
O8 0.00080 -0.00182 0.00042
O9 -0.00479 -0.00006 -0.00149
O10 0.00120 -0.00202 0.00021
O11 0.00130 -0.00022 -0.00394
O12 0.00425 -0.01288 0.00467
O13 0.00030 0.00243 -0.00008
O14 -0.00066 -0.00727 0.00539
O15 -0.00165 0.00039 -0.00097
O16 -0.00131 0.00239 -0.00390
O17 0.00014 -0.00076 0.00079
O18 -0.00507 0.00145 -0.00742
O19 -0.01411 0.00277 -0.00615
O20 -0.00109 -0.00102 0.00128
O21 -0.00002 0.00559 0.00371
O22 -0.01299 -0.00799 -0.01170
O23 0.00123 0.00189 0.00478
O24 0.00170 -0.00069 -0.00116
Al1 -0.00055 -0.00248 0.00273
Al2 0.00022 -0.00618 -0.00072
Al3 -0.00061 0.00316 -0.00251
Al4 -0.00165 0.00414 0.00080
Al5 -0.00058 0.00169 -0.00526
Al6 -0.00007 -0.00202 0.00077
Al7 0.01415 -0.00199 -0.00851
Al8 0.00136 -0.00275 0.00145
Al9 0.00275 0.00428 -0.00073
Al10 -0.00824 -0.00555 -0.00184
P1 -0.00434 -0.00132 0.01093
P2 0.00552 0.00692 0.00366
P3 -0.00460 0.00298 0.00161
P4 -0.00319 0.00079 0.00123

N5 moved by 0.01500 0.00001 0.00003
N1 -0.04512 -0.17147 0.18865
N2 1.61072 0.79508 0.45970
N3 -0.00056 0.00437 0.00130
N4 0.00202 -0.00453 -0.00021
N5 -1.62113 -0.78789 -0.45943
N6 0.04066 0.16856 -0.18616
O1 0.01155 0.00951 -0.00265
O2 -0.00106 -0.00185 0.00181
O3 0.00047 -0.00112 -0.00086
O4 0.00269 0.00854 -0.00124
O5 0.00582 -0.00348 -0.00975
O6 0.00052 0.00118 -0.00072
O7 0.00988 -0.00075 0.00269
O8 0.00124 -0.00318 0.00002
O9 -0.00110 0.00088 0.00005
O10 0.00047 -0.00081 -0.00041
O11 0.00075 -0.00031 -0.00347
O12 0.00419 -0.01264 0.00451
O13 0.00045 0.00283 -0.00036
O14 -0.00071 -0.00754 0.00526
O15 -0.00177 0.00037 -0.00004
O16 -0.00208 0.00222 -0.00356
O17 0.00085 -0.00134 0.00086
O18 -0.00570 0.00101 -0.00812
O19 -0.01471 0.00473 -0.00140
O20 -0.00158 -0.00227 0.00467
O21 -0.00058 0.00439 0.00306
O22 -0.00947 -0.00791 -0.00482
O23 0.00285 0.00211 0.00348
O24 0.00127 -0.00114 -0.00143
Al1 -0.00141 -0.00183 0.00320
Al2 -0.00177 -0.00651 -0.00051
Al3 -0.00160 0.00218 -0.00213
Al4 -0.00005 0.00584 0.00075
Al5 0.00014 0.00232 -0.00420
Al6 0.00101 -0.00127 0.00088
Al7 0.01543 -0.00190 -0.00885
Al8 0.00386 -0.00203 0.00072
Al9 0.00188 0.00187 -0.00276
Al10 -0.00929 -0.00515 -0.00225
P1 -0.00394 0.00018 0.01171
P2 0.00744 0.00698 0.00379
P3 -0.00198 0.00134 0.00537
P4 -0.00050 0.00044 0.00282

N5 moved by -0.01500 -0.00001 -0.00003
N1 -0.04529 -0.16743 0.19018
N2 -1.73476 -0.87807 -0.50750
N3 -0.00186 0.00491 0.00195
N4 0.00253 -0.00453 -0.00006
N5 1.74037 0.87139 0.50925
N6 0.03960 0.17075 -0.18373
O1 0.00684 0.00966 -0.00489
O2 -0.00097 -0.00206 0.00142
O3 0.00150 -0.00078 0.00026
O4 0.00265 0.00863 -0.00002
O5 0.00599 -0.00369 -0.01008
O6 0.00046 0.00121 -0.00091
O7 0.00524 0.00218 0.00267
O8 -0.00003 -0.00154 0.00082
O9 -0.00080 0.00142 0.00000
O10 -0.00001 -0.00119 -0.00090
O11 0.00135 0.00021 -0.00309
O12 0.00384 -0.01261 0.00433
O13 0.00035 0.00206 0.00008
O14 -0.00091 -0.00680 0.00470
O15 -0.00089 0.00021 -0.00088
O16 -0.00117 0.00279 -0.00305
O17 0.00050 -0.00031 0.00098
O18 -0.00468 0.00110 -0.00652
O19 -0.01456 0.00493 -0.00144
O20 -0.00049 0.00032 -0.00144
O21 -0.00015 0.00668 0.00357
O22 -0.00936 -0.00767 -0.00429
O23 -0.00015 0.00158 0.00533
O24 0.00127 -0.00100 -0.00099
Al1 -0.00134 -0.00232 0.00341
Al2 0.00205 -0.00599 -0.00054
Al3 0.00035 0.00360 -0.00231
Al4 -0.00300 0.00316 0.00015
Al5 -0.00111 0.00176 -0.00541
Al6 0.00099 -0.00194 0.00069
Al7 0.01424 -0.00343 -0.00892
Al8 0.00080 -0.00226 0.00050
Al9 0.00108 0.00276 0.00074
Al10 -0.00842 -0.00709 -0.00089
P1 -0.00415 -0.00131 0.00932
P2 0.00709 0.00689 0.00439
P3 -0.00453 0.00380 0.00228
P4 -0.00042 0.00004 0.00079

N5 moved by 0.00469 0.01425 0.00000
N1 -0.04625 -0.16739 0.19107
N2 1.27260 0.65673 0.36837
N3 -0.00142 0.00524 0.00348
N4 0.00210 -0.00409 -0.00049
N5 -1.27258 -0.67877 -0.36298
N6 0.03960 0.17085 -0.18454
O1 0.00669 0.02142 -0.00809
O2 -0.00093 -0.00178 0.00171
O3 0.00049 -0.00082 -0.00109
O4 0.00280 0.00850 -0.00155
O5 0.00568 -0.00378 -0.00998
O6 0.00047 0.00105 -0.00073
O7 0.00662 0.00347 0.00126
O8 0.00102 -0.00218 -0.00047
O9 -0.00109 0.00093 0.00029
O10 0.00040 -0.00077 -0.00036
O11 0.00054 -0.00092 -0.00335
O12 0.00421 -0.01266 0.00446
O13 0.00188 0.00340 -0.00103
O14 -0.00084 -0.00816 0.00559
O15 -0.00169 0.00040 -0.00017
O16 -0.00165 0.00197 -0.00349
O17 0.00101 -0.00143 0.00106
O18 -0.00661 0.00117 -0.00815
O19 -0.01453 0.00468 -0.00141
O20 -0.00072 -0.00091 0.00201
O21 0.00069 0.00346 0.00373
O22 -0.00864 -0.00860 -0.00515
O23 0.00229 0.00235 0.00545
O24 0.00123 -0.00107 -0.00127
Al1 -0.00159 -0.00166 0.00281
Al2 -0.00243 -0.00625 -0.00107
Al3 -0.00200 0.00182 -0.00178
Al4 0.00015 0.00653 -0.00096
Al5 -0.00116 0.00358 -0.00500
Al6 0.00101 -0.00122 0.00056
Al7 0.01428 -0.00186 -0.00908
Al8 0.00334 -0.00148 0.00188
Al9 0.00197 0.00187 -0.00279
Al10 -0.00747 -0.00458 -0.00143
P1 -0.00286 -0.00175 0.01152
P2 0.00731 0.00720 0.00414
P3 -0.00349 0.00526 0.00431
P4 -0.00041 0.00028 0.00263

N5 moved by -0.00469 -0.01425 0.00000
N1 -0.04412 -0.17154 0.18771
N2 -1.35500 -0.65967 -0.39254
N3 -0.00099 0.00403 -0.00025
N4 0.00244 -0.00498 0.00024
N5 1.35002 0.68218 0.38921
N6 0.04068 0.16844 -0.18535
O1 0.01187 -0.00216 0.00057
O2 -0.00110 -0.00217 0.00152
O3 0.00147 -0.00110 0.00049
O4 0.00251 0.00872 0.00032
O5 0.00609 -0.00340 -0.00979
O6 0.00051 0.00135 -0.00088
O7 0.00877 -0.00220 0.00411
O8 0.00005 -0.00251 0.00132
O9 -0.00081 0.00135 -0.00023
O10 0.00006 -0.00122 -0.00097
O11 0.00152 0.00080 -0.00324
O12 0.00382 -0.01262 0.00444
O13 -0.00112 0.00158 0.00076
O14 -0.00066 -0.00623 0.00448
O15 -0.00096 0.00019 -0.00074
O16 -0.00162 0.00308 -0.00313
O17 0.00029 -0.00025 0.00078
O18 -0.00363 0.00090 -0.00646
O19 -0.01474 0.00497 -0.00142
O20 -0.00139 -0.00109 0.00131
O21 -0.00136 0.00784 0.00287
O22 -0.01009 -0.00698 -0.00399
O23 0.00040 0.00137 0.00334
O24 0.00131 -0.00103 -0.00116
Al1 -0.00117 -0.00245 0.00376
Al2 0.00281 -0.00616 -0.00016
Al3 0.00081 0.00403 -0.00261
Al4 -0.00324 0.00251 0.00195
Al5 0.00027 0.00036 -0.00463
Al6 0.00099 -0.00200 0.00100
Al7 0.01541 -0.00349 -0.00867
Al8 0.00134 -0.00290 -0.00073
Al9 0.00097 0.00276 0.00077
Al10 -0.00998 -0.00749 -0.00177
P1 -0.00552 0.00065 0.00958
P2 0.00724 0.00668 0.00395
P3 -0.00366 -0.00031 0.00320
P4 -0.00050 0.00015 0.00097

N5 moved by 0.00467 0.00108 0.01421
N1 -0.04591 -0.16769 0.19033
N2 1.02060 0.51232 0.31110
N3 -0.00184 0.00565 0.00379
N4 0.00223 -0.00405 -0.00051
N5 -1.02506 -0.50642 -0.32515
N6 0.03980 0.16997 -0.18503
O1 0.01170 0.00733 -0.00324
O2 -0.00108 -0.00166 0.00176
O3 0.00118 -0.00099 -0.00074
O4 0.00334 0.00824 0.00003
O5 0.00593 -0.00371 -0.00966
O6 0.00056 0.00119 -0.00078
O7 0.01001 -0.00035 0.00203
O8 0.00171 -0.00280 -0.00016
O9 -0.00115 0.00111 -0.00013
O10 -0.00021 -0.00094 -0.00059
O11 0.00093 -0.00003 -0.00343
O12 0.00419 -0.01282 0.00443
O13 -0.00025 0.00115 -0.00028
O14 -0.00080 -0.00723 0.00519
O15 -0.00122 0.00027 -0.00051
O16 -0.00156 0.00237 -0.00378
O17 0.00080 -0.00102 0.00064
O18 -0.00479 0.00186 -0.00826
O19 -0.01460 0.00475 -0.00136
O20 -0.00263 -0.00505 0.00825
O21 -0.00121 0.00513 0.00337
O22 -0.00976 -0.00775 -0.00455
O23 0.00053 0.00290 0.00833
O24 0.00127 -0.00076 -0.00146
Al1 -0.00134 -0.00204 0.00328
Al2 -0.00098 -0.00605 0.00046
Al3 -0.00304 0.00223 -0.00178
Al4 -0.00008 0.00412 0.00181
Al5 0.00236 0.00303 -0.00600
Al6 0.00080 -0.00177 0.00104
Al7 0.01538 -0.00210 -0.00820
Al8 0.00158 -0.00154 0.00185
Al9 0.00244 0.00169 -0.00143
Al10 -0.00997 -0.00539 -0.00221
P1 -0.00542 -0.00126 0.01095
P2 0.00724 0.00716 0.00380
P3 -0.00192 0.00101 0.00433
P4 0.00027 -0.00005 0.00243

N5 moved by -0.00467 -0.00108 -0.01421
N1 -0.04446 -0.17124 0.18847
N2 -1.05521 -0.52673 -0.28987
N3 -0.00058 0.00367 -0.00054
N4 0.00232 -0.00502 0.00025
N5 1.05473 0.52154 0.30569
N6 0.04046 0.16934 -0.18482
O1 0.00672 0.01185 -0.00419
O2 -0.00095 -0.00231 0.00145
O3 0.00074 -0.00094 0.00015
O4 0.00201 0.00894 -0.00124
O5 0.00588 -0.00344 -0.01014
O6 0.00041 0.00121 -0.00085
O7 0.00509 0.00179 0.00331
O8 -0.00064 -0.00192 0.00101
O9 -0.00075 0.00118 0.00017
O10 0.00071 -0.00104 -0.00074
O11 0.00116 -0.00006 -0.00314
O12 0.00384 -0.01243 0.00442
O13 0.00100 0.00375 0.00007
O14 -0.00079 -0.00711 0.00478
O15 -0.00145 0.00031 -0.00044
O16 -0.00171 0.00265 -0.00283
O17 0.00054 -0.00063 0.00120
O18 -0.00558 0.00021 -0.00637
O19 -0.01468 0.00491 -0.00149
O20 0.00063 0.00301 -0.00476
O21 0.00051 0.00600 0.00325
O22 -0.00907 -0.00782 -0.00455
O23 0.00234 0.00075 0.00029
O24 0.00127 -0.00137 -0.00097
Al1 -0.00141 -0.00208 0.00333
Al2 0.00129 -0.00651 -0.00149
Al3 0.00198 0.00368 -0.00254
Al4 -0.00300 0.00493 -0.00090
Al5 -0.00347 0.00093 -0.00377
Al6 0.00121 -0.00144 0.00054
Al7 0.01430 -0.00324 -0.00958
Al8 0.00315 -0.00279 -0.00065
Al9 0.00047 0.00293 -0.00053
Al10 -0.00768 -0.00687 -0.00098
P1 -0.00268 0.00016 0.01011
P2 0.00730 0.00669 0.00435
P3 -0.00473 0.00406 0.00331
P4 -0.00121 0.00051 0.00118

N6 moved by 0.01500 0.00001 0.00003
N1 0.03612 0.07442 -0.09388
N2 0.00658 0.00279 0.00230
N3 -0.00119 0.00463 0.00160
N4 0.00229 -0.00448 -0.00018
N5 -0.00782 -0.00612 -0.00285
N6 -0.07701 -0.07353 0.09993
O1 0.01128 0.00991 -0.00391
O2 -0.00114 -0.00242 0.00345
O3 -0.00235 0.00169 -0.00458
O4 0.00266 0.00806 -0.00210
O5 0.01013 -0.00115 -0.00780
O6 0.00029 0.00093 -0.00127
O7 0.01072 0.00398 0.00714
O8 0.00045 -0.00340 0.00037
O9 -0.00127 0.00144 -0.00079
O10 -0.00075 -0.00123 -0.00111
O11 0.01487 0.00822 -0.01283
O12 0.00392 -0.01263 0.00336
O13 -0.00010 0.00255 0.00032
O14 -0.00028 -0.00677 0.00389
O15 -0.00095 0.00002 -0.00080
O16 -0.00199 0.00271 -0.00353
O17 0.00020 -0.00064 0.00108
O18 -0.00552 0.00053 -0.00786
O19 -0.01342 0.00469 -0.00165
O20 -0.00132 -0.00117 0.00145
O21 -0.00068 0.00504 0.00246
O22 0.00101 -0.02321 -0.00325
O23 0.00154 0.00008 0.00493
O24 0.00089 0.00011 -0.00214
Al1 -0.00163 -0.00352 0.00188
Al2 -0.00055 -0.00632 0.00168
Al3 -0.00675 0.00290 -0.00175
Al4 -0.00005 0.00674 0.00202
Al5 0.00042 0.00301 -0.00511
Al6 0.00150 -0.00224 0.00170
Al7 0.01980 -0.00199 -0.01033
Al8 0.00213 -0.00170 0.00136
Al9 0.00207 0.00308 -0.00084
Al10 -0.00780 -0.00580 -0.00583
P1 -0.00007 0.00135 0.01183
P2 0.00706 0.00835 0.00644
P3 -0.00557 0.00126 0.01024
P4 0.00229 -0.00016 0.00492

N6 moved by -0.01500 -0.00001 -0.00003
N1 -0.14021 -0.42592 0.48720
N2 0.00525 0.00874 0.00445
N3 -0.00122 0.00466 0.00160
N4 0.00226 -0.00460 -0.00007
N5 -0.00887 -0.00465 -0.00192
N6 0.17137 0.42636 -0.48522
O1 0.00725 0.00914 -0.00353
O2 -0.00090 -0.00150 -0.00020
O3 0.00429 -0.00355 0.00394
O4 0.00265 0.00913 0.00086
O5 0.00148 -0.00611 -0.01202
O6 0.00068 0.00148 -0.00033
O7 0.00460 -0.00239 -0.00150
O8 0.00067 -0.00132 0.00046
O9 -0.00060 0.00086 0.00083
O10 0.00120 -0.00077 -0.00022
O11 -0.01307 -0.00860 0.00661
O12 0.00409 -0.01265 0.00551
O13 0.00084 0.00241 -0.00058
O14 -0.00122 -0.00762 0.00608
O15 -0.00170 0.00057 -0.00012
O16 -0.00127 0.00236 -0.00307
O17 0.00115 -0.00096 0.00064
O18 -0.00477 0.00153 -0.00677
O19 -0.01592 0.00494 -0.00121
O20 -0.00071 -0.00080 0.00182
O21 -0.00005 0.00612 0.00413
O22 -0.01973 0.00715 -0.00571
O23 0.00110 0.00355 0.00381
O24 0.00165 -0.00221 -0.00029
Al1 -0.00120 -0.00059 0.00482
Al2 0.00096 -0.00612 -0.00278
Al3 0.00552 0.00305 -0.00279
Al4 -0.00310 0.00228 -0.00106
Al5 -0.00137 0.00100 -0.00450
Al6 0.00046 -0.00104 -0.00012
Al7 0.00995 -0.00380 -0.00720
Al8 0.00252 -0.00265 -0.00021
Al9 0.00087 0.00156 -0.00115
Al10 -0.00988 -0.00650 0.00272
P1 -0.00819 -0.00243 0.00928
P2 0.00763 0.00554 0.00160
P3 -0.00129 0.00378 -0.00257
P4 -0.00316 0.00059 -0.00130

N6 moved by 0.00469 0.01425 0.00000
N1 0.22270 0.81807 -0.96316
N2 0.00500 0.00770 0.00422
N3 -0.00122 0.00467 0.00149
N4 0.00232 -0.00453 -0.00004
N5 -0.00923 -0.00406 -0.00198
N6 -0.24164 -0.84004 0.96869
O1 0.00913 0.00943 -0.00367
O2 0.00271 -0.00190 -0.00234
O3 -0.00175 0.00070 -0.00236
O4 0.00260 0.00840 -0.00123
O5 0.01128 -0.00005 -0.00743
O6 0.00090 0.00148 -0.00022
O7 0.01363 0.00500 0.00605
O8 0.00080 -0.00256 -0.00011
O9 -0.00131 0.00076 -0.00005
O10 0.00030 -0.00089 -0.00078
O11 0.01055 0.00151 -0.01069
O12 0.00431 -0.01289 0.00474
O13 0.00054 0.00314 -0.00046
O14 -0.00197 -0.00491 0.00518
O15 -0.00150 0.00085 -0.00134
O16 -0.00167 0.00205 -0.00355
O17 0.00060 -0.00128 0.00210
O18 -0.00551 0.00075 -0.00872
O19 -0.01351 0.00582 0.00084
O20 -0.00064 -0.00068 0.00066
O21 0.00020 0.00558 0.00315
O22 -0.01857 0.00031 -0.00826
O23 0.00128 0.00171 0.00593
O24 0.00109 -0.00033 -0.00169
Al1 0.00005 -0.00045 0.00006
Al2 -0.00067 -0.00732 -0.00003
Al3 -0.00213 -0.00335 -0.00162
Al4 0.00062 0.00460 0.00061
Al5 -0.00057 0.00225 -0.00618
Al6 0.00111 -0.00125 0.00023
Al7 0.01581 -0.00282 -0.00460
Al8 0.00243 -0.00188 0.00168
Al9 0.00032 0.00069 0.00052
Al10 -0.00700 -0.00475 -0.00136
P1 -0.00241 0.00047 0.01385
P2 0.00592 0.00716 0.00315
P3 -0.00583 0.00248 0.00524
P4 0.00093 0.00035 0.00343

N6 moved by -0.00469 -0.01425 0.00000
N1 -0.30475 -1.11920 1.25439
N2 0.00682 0.00379 0.00251
N3 -0.00119 0.00461 0.00170
N4 0.00223 -0.00454 -0.00021
N5 -0.00746 -0.00669 -0.00278
N6 0.31337 1.14160 -1.25130
O1 0.00936 0.00962 -0.00372
O2 -0.00462 -0.00202 0.00547
O3 0.00369 -0.00252 0.00177
O4 0.00271 0.00884 0.00002
O5 0.00038 -0.00718 -0.01230
O6 0.00005 0.00091 -0.00138
O7 0.00211 -0.00335 -0.00035
O8 0.00033 -0.00206 0.00092
O9 -0.00057 0.00151 0.00006
O10 0.00016 -0.00109 -0.00054
O11 -0.00862 -0.00157 0.00420
O12 0.00368 -0.01241 0.00416
O13 0.00018 0.00172 0.00023
O14 0.00045 -0.00955 0.00490
O15 -0.00115 -0.00023 0.00041
O16 -0.00158 0.00301 -0.00308
O17 0.00069 -0.00045 -0.00029
O18 -0.00468 0.00128 -0.00589
O19 -0.01585 0.00375 -0.00375
O20 -0.00140 -0.00126 0.00265
O21 -0.00091 0.00564 0.00352
O22 -0.00011 -0.01579 -0.00070
O23 0.00134 0.00191 0.00285
O24 0.00145 -0.00176 -0.00074
Al1 -0.00293 -0.00357 0.00668
Al2 0.00110 -0.00515 -0.00125
Al3 0.00086 0.00896 -0.00293
Al4 -0.00367 0.00461 0.00035
Al5 -0.00040 0.00172 -0.00338
Al6 0.00088 -0.00198 0.00136
Al7 0.01384 -0.00265 -0.01304
Al8 0.00221 -0.00255 -0.00053
Al9 0.00263 0.00390 -0.00252
Al10 -0.01065 -0.00751 -0.00190
P1 -0.00613 -0.00165 0.00737
P2 0.00883 0.00679 0.00486
P3 -0.00080 0.00253 0.00197
P4 -0.00183 0.00003 0.00016

N6 moved by 0.00467 0.00108 0.01421
N1 -0.25998 -1.00689 1.18201
N2 0.00537 0.00807 0.00414
N3 -0.00119 0.00455 0.00171
N4 0.00226 -0.00442 -0.00022
N5 -0.00942 -0.00472 -0.00228
N6 0.24865 1.00625 -1.19385
O1 0.00861 0.00933 -0.00261
O2 0.00037 0.00030 0.00059
O3 0.00147 0.00041 -0.00078
O4 0.00294 0.00819 -0.00176
O5 0.00728 -0.00471 -0.00800
O6 -0.00029 -0.00023 -0.00185
O7 0.01279 0.00435 0.01141
O8 -0.00010 -0.00289 0.00025
O9 -0.00110 0.00115 -0.00108
O10 -0.00024 -0.00071 -0.00078
O11 -0.00131 -0.00160 -0.00493
O12 0.00338 -0.01197 0.00218
O13 0.00109 0.00231 0.00016
O14 0.00023 -0.01013 0.00708
O15 -0.00121 0.00062 -0.00039
O16 -0.00150 0.00223 -0.00422
O17 0.00002 -0.00226 0.00375
O18 -0.00626 0.00114 -0.00760
O19 -0.01469 0.00323 -0.00310
O20 -0.00114 -0.00098 0.00102
O21 -0.00169 0.00505 0.00405
O22 -0.00642 -0.01217 -0.00353
O23 -0.00187 -0.00231 0.00471
O24 0.00109 -0.00111 -0.00163
Al1 -0.00555 0.00017 0.00891
Al2 -0.00144 -0.00734 0.00394
Al3 -0.00395 -0.00072 -0.00766
Al4 -0.00041 0.00520 0.00232
Al5 0.00179 0.00317 -0.00208
Al6 0.00181 -0.00035 0.00179
Al7 0.01499 -0.00085 -0.00528
Al8 0.00222 -0.00177 0.00150
Al9 0.00198 0.00169 -0.00077
Al10 -0.00953 -0.00379 -0.00610
P1 0.00069 0.00035 0.00858
P2 0.01045 0.01075 0.01007
P3 -0.00036 0.00359 -0.00305
P4 0.00018 -0.00021 0.00336

N6 moved by -0.00467 -0.00108 -0.01421
N1 0.19686 0.73009 -0.83797
N2 0.00649 0.00340 0.00259
N3 -0.00122 0.00473 0.00149
N4 0.00229 -0.00466 -0.00003
N5 -0.00729 -0.00606 -0.00250
N6 -0.19577 -0.72935 0.85866
O1 0.00982 0.00973 -0.00476
O2 -0.00240 -0.00425 0.00255
O3 0.00047 -0.00232 0.00014
O4 0.00240 0.00894 0.00043
O5 0.00423 -0.00259 -0.01212
O6 0.00124 0.00259 0.00016
O7 0.00232 -0.00285 -0.00583
O8 0.00119 -0.00196 0.00066
O9 -0.00080 0.00115 0.00107
O10 0.00072 -0.00128 -0.00057
O11 0.00353 0.00163 -0.00164
O12 0.00465 -0.01324 0.00657
O13 -0.00033 0.00253 -0.00032
O14 -0.00177 -0.00431 0.00298
O15 -0.00145 -0.00004 -0.00058
O16 -0.00174 0.00280 -0.00240
O17 0.00132 0.00058 -0.00174
O18 -0.00420 0.00095 -0.00702
O19 -0.01458 0.00639 0.00015
O20 -0.00088 -0.00098 0.00222
O21 0.00100 0.00617 0.00265
O22 -0.01248 -0.00320 -0.00545
O23 0.00471 0.00620 0.00400
O24 0.00144 -0.00103 -0.00082
Al1 0.00274 -0.00426 -0.00215
Al2 0.00161 -0.00520 -0.00471
Al3 0.00286 0.00651 0.00365
Al4 -0.00262 0.00384 -0.00133
Al5 -0.00290 0.00087 -0.00763
Al6 0.00023 -0.00286 -0.00015
Al7 0.01456 -0.00465 -0.01258
Al8 0.00246 -0.00251 -0.00029
Al9 0.00094 0.00295 -0.00114
Al10 -0.00784 -0.00832 0.00270
P1 -0.00844 -0.00134 0.01216
P2 0.00404 0.00312 -0.00165
P3 -0.00633 0.00145 0.01018
P4 -0.00110 0.00064 0.00034

O1 moved by 0.01500 0.00001 0.00003
N1 -0.04690 -0.16896 0.19044
N2 0.00391 0.00601 0.00268
N3 -0.00140 0.00501 0.00181
N4 0.00288 -0.00504 -0.00007
N5 -0.00595 -0.00885 -0.00026
N6 0.04213 0.16886 -0.18614
O1 -0.82307 -0.02419 -0.13647
O2 -0.00075 -0.00532 0.00402
O3 0.00022 -0.00056 -0.00050
O4 0.00266 0.00941 -0.00001
O5 0.01915 0.00821 -0.03006
O6 0.00031 0.00023 -0.00540
O7 0.00752 0.00002 0.00218
O8 0.00271 -0.00052 -0.00179
O9 -0.00161 0.00119 0.00574
O10 -0.00003 -0.00003 0.00056
O11 0.01708 0.01549 0.01086
O12 0.00512 -0.01091 -0.00011
O13 0.04287 -0.00032 0.00435
O14 0.02061 -0.03841 0.04669
O15 -0.00090 -0.00052 0.00011
O16 0.00206 0.00211 -0.00319
O17 0.00613 -0.00170 0.00108
O18 -0.00733 0.00277 -0.00762
O19 -0.00315 0.00383 -0.00185
O20 -0.00129 -0.00052 0.00313
O21 0.06472 0.03047 0.01740
O22 0.06542 -0.03443 -0.02927
O23 0.00741 0.00087 0.00365
O24 -0.00025 -0.00059 0.00007
Al1 -0.00859 0.00323 -0.01297
Al2 -0.00027 -0.00665 0.00125
Al3 -0.00176 0.00559 -0.00161
Al4 -0.00135 -0.00058 -0.00903
Al5 -0.02915 0.00225 0.00649
Al6 0.00403 -0.00104 0.00016
Al7 -0.01764 -0.00523 -0.00599
Al8 0.00082 -0.00203 0.00114
Al9 0.00220 0.00239 -0.00307
Al10 0.19219 0.11090 -0.01022
P1 -0.00201 -0.00171 0.01145
P2 -0.00508 0.01002 0.02325
P3 0.44426 -0.06826 0.10762
P4 0.00210 -0.00252 -0.00050

O1 moved by -0.01500 -0.00001 -0.00003
N1 -0.04345 -0.16994 0.18831
N2 0.00783 0.00550 0.00399
N3 -0.00099 0.00424 0.00135
N4 0.00166 -0.00401 -0.00019
N5 -0.01067 -0.00184 -0.00450
N6 0.03810 0.17043 -0.18366
O1 0.87625 0.02016 0.14513
O2 -0.00128 0.00135 -0.00081
O3 0.00173 -0.00135 -0.00009
O4 0.00265 0.00778 -0.00122
O5 -0.00747 -0.01531 0.01032
O6 0.00066 0.00218 0.00380
O7 0.00762 0.00140 0.00318
O8 -0.00158 -0.00430 0.00268
O9 -0.00030 0.00110 -0.00568
O10 0.00051 -0.00197 -0.00190
O11 -0.01511 -0.01542 -0.01739
O12 0.00291 -0.01436 0.00899
O13 -0.04163 0.00532 -0.00453
O14 -0.02184 0.02428 -0.03687
O15 -0.00174 0.00111 -0.00105
O16 -0.00533 0.00292 -0.00334
O17 -0.00484 0.00007 0.00080
O18 -0.00297 -0.00071 -0.00699
O19 -0.02611 0.00583 -0.00098
O20 -0.00074 -0.00141 0.00013
O21 -0.06701 -0.01998 -0.01161
O22 -0.08578 0.01991 0.02072
O23 -0.00480 0.00274 0.00507
O24 0.00279 -0.00152 -0.00249
Al1 0.00583 -0.00732 0.01949
Al2 0.00063 -0.00587 -0.00235
Al3 0.00066 0.00028 -0.00275
Al4 -0.00173 0.00960 0.00998
Al5 0.02824 0.00190 -0.01620
Al6 -0.00202 -0.00220 0.00135
Al7 0.04740 -0.00021 -0.01190
Al8 0.00383 -0.00229 -0.00002
Al9 0.00073 0.00224 0.00112
Al10 -0.19348 -0.11158 0.00652
P1 -0.00623 0.00066 0.00963
P2 0.01964 0.00382 -0.01516
P3 -0.49950 0.08380 -0.11506
P4 -0.00304 0.00295 0.00411

O1 moved by 0.00469 0.01425 0.00000
N1 -0.04563 -0.16927 0.18964
N2 0.00377 0.01052 0.00134
N3 -0.00125 0.00487 0.00120
N4 0.00247 -0.00453 0.00005
N5 -0.00765 0.00513 -0.00480
N6 0.04114 0.16918 -0.18563
O1 -0.28517 -0.19497 -0.00244
O2 -0.00099 0.00041 0.00168
O3 0.00081 0.00033 0.00132
O4 0.00245 0.00940 0.00004
O5 0.01856 0.00237 -0.02621
O6 -0.00067 -0.00178 -0.00360
O7 0.00714 0.00197 0.00254
O8 0.00170 0.00200 -0.00112
O9 -0.00100 0.00122 0.00058
O10 0.00062 0.00008 0.00045
O11 0.01627 0.00768 0.00679
O12 0.00407 -0.01027 0.00035
O13 0.01192 -0.00640 -0.00209
O14 -0.02516 -0.01198 -0.01352
O15 -0.00125 0.00061 -0.00012
O16 -0.00074 0.00019 -0.00261
O17 0.00413 -0.00001 0.00304
O18 -0.00663 0.00333 -0.00755
O19 -0.01217 0.00359 -0.00399
O20 -0.00100 0.00138 0.00112
O21 0.06334 0.01660 0.01761
O22 -0.01035 -0.02434 -0.00590
O23 0.00394 0.00429 0.00566
O24 0.00040 -0.00244 0.00061
Al1 -0.00175 -0.00441 0.00520
Al2 0.00037 -0.00995 0.00156
Al3 0.00014 -0.00035 -0.00436
Al4 -0.00121 -0.00259 -0.00509
Al5 -0.01631 -0.00032 0.00404
Al6 0.00236 0.00195 -0.00016
Al7 0.00481 0.00071 -0.00843
Al8 0.00176 -0.00110 0.00155
Al9 0.00077 0.00018 -0.00096
Al10 0.16402 0.11415 -0.00865
P1 -0.00280 -0.00474 0.00931
P2 0.00252 0.01121 0.01951
P3 0.06254 0.07710 0.01413
P4 -0.00023 -0.00101 -0.00215

O1 moved by -0.00469 -0.01425 0.00000
N1 -0.04476 -0.16964 0.18916
N2 0.00814 0.00064 0.00549
N3 -0.00115 0.00441 0.00199
N4 0.00209 -0.00454 -0.00029
N5 -0.00899 -0.01632 0.00016
N6 0.03914 0.17012 -0.18424
O1 0.28780 0.21044 -0.00529
O2 -0.00103 -0.00440 0.00157
O3 0.00114 -0.00223 -0.00192
O4 0.00287 0.00781 -0.00127
O5 -0.00648 -0.00940 0.00608
O6 0.00163 0.00415 0.00194
O7 0.00799 -0.00056 0.00282
O8 -0.00057 -0.00669 0.00199
O9 -0.00091 0.00108 -0.00046
O10 -0.00015 -0.00207 -0.00178
O11 -0.01383 -0.00761 -0.01313
O12 0.00397 -0.01498 0.00846
O13 -0.01098 0.01128 0.00184
O14 0.02376 -0.00280 0.02373
O15 -0.00140 -0.00003 -0.00080
O16 -0.00249 0.00484 -0.00400
O17 -0.00275 -0.00166 -0.00118
O18 -0.00370 -0.00124 -0.00706
O19 -0.01696 0.00605 0.00113
O20 -0.00103 -0.00332 0.00216
O21 -0.06509 -0.00560 -0.01152
O22 -0.00782 0.00863 -0.00339
O23 -0.00127 -0.00063 0.00310
O24 0.00214 0.00033 -0.00302
Al1 -0.00110 0.00034 0.00117
Al2 -0.00001 -0.00256 -0.00263
Al3 -0.00129 0.00622 -0.00003
Al4 -0.00190 0.01155 0.00592
Al5 0.01521 0.00431 -0.01366
Al6 -0.00034 -0.00517 0.00170
Al7 0.02456 -0.00606 -0.00928
Al8 0.00289 -0.00325 -0.00040
Al9 0.00217 0.00445 -0.00103
Al10 -0.16904 -0.12171 0.00517
P1 -0.00537 0.00362 0.01171
P2 0.01192 0.00274 -0.01116
P3 -0.06635 -0.07200 -0.00557
P4 -0.00068 0.00143 0.00575

O1 moved by 0.00467 0.00108 0.01421
N1 -0.04544 -0.16839 0.18840
N2 0.00516 0.00518 0.00321
N3 -0.00214 0.00632 0.00333
N4 0.00259 -0.00644 0.00037
N5 -0.00652 -0.01024 -0.00149
N6 0.04061 0.16947 -0.18422
O1 -0.38252 0.03097 -0.17755
O2 -0.00081 -0.00630 0.00457
O3 0.00075 -0.00021 0.00045
O4 0.00237 0.00926 0.00139
O5 0.00301 -0.00489 -0.01402
O6 0.00024 0.00074 0.00119
O7 0.00773 0.00096 0.00277
O8 0.00142 -0.00081 -0.00152
O9 -0.00160 0.00119 0.00764
O10 0.00079 -0.00051 0.00089
O11 0.01800 0.01333 0.00462
O12 0.00516 -0.01381 0.00635
O13 0.01746 -0.00227 -0.00450
O14 0.04705 -0.04977 0.04341
O15 -0.00153 -0.00103 0.00196
O16 -0.00075 0.00124 -0.00090
O17 0.00347 -0.00016 0.00554
O18 -0.00658 0.00261 -0.00712
O19 -0.00821 0.00477 0.00130
O20 -0.00117 -0.00042 0.00394
O21 0.04546 0.02156 -0.00093
O22 -0.02215 -0.00561 -0.01583
O23 0.00377 0.00229 0.00325
O24 0.00113 0.00034 0.00162
Al1 -0.00715 0.00366 -0.01578
Al2 -0.00079 -0.00745 -0.00325
Al3 -0.00085 0.00381 -0.00259
Al4 -0.00121 -0.00031 -0.00912
Al5 -0.01525 0.00148 0.00428
Al6 0.00200 -0.00146 -0.00663
Al7 0.00545 -0.00107 -0.01053
Al8 0.00247 -0.00077 -0.00095
Al9 0.00229 0.00383 -0.00495
Al10 0.05093 0.02963 0.01542
P1 -0.00317 -0.00223 0.01127
P2 0.00450 0.00930 0.00338
P3 0.23456 -0.03493 0.14375
P4 -0.00050 -0.00286 -0.00244

O1 moved by -0.00467 -0.00108 -0.01421
N1 -0.04495 -0.17053 0.19041
N2 0.00661 0.00626 0.00349
N3 -0.00029 0.00298 -0.00005
N4 0.00196 -0.00266 -0.00054
N5 -0.01011 -0.00051 -0.00330
N6 0.03967 0.16983 -0.18565
O1 0.41528 -0.01598 0.17162
O2 -0.00122 0.00238 -0.00137
O3 0.00120 -0.00170 -0.00104
O4 0.00295 0.00793 -0.00264
O5 0.00869 -0.00232 -0.00565
O6 0.00074 0.00168 -0.00278
O7 0.00741 0.00045 0.00258
O8 -0.00030 -0.00392 0.00238
O9 -0.00029 0.00111 -0.00761
O10 -0.00032 -0.00150 -0.00221
O11 -0.01571 -0.01323 -0.01116
O12 0.00286 -0.01146 0.00254
O13 -0.01659 0.00724 0.00422
O14 -0.04981 0.03685 -0.03418
O15 -0.00112 0.00162 -0.00289
O16 -0.00249 0.00381 -0.00572
O17 -0.00212 -0.00150 -0.00372
O18 -0.00374 -0.00053 -0.00751
O19 -0.02114 0.00489 -0.00413
O20 -0.00085 -0.00152 -0.00068
O21 -0.04701 -0.01074 0.00763
O22 0.00392 -0.01006 0.00658
O23 -0.00111 0.00139 0.00552
O24 0.00142 -0.00247 -0.00404
Al1 0.00443 -0.00779 0.02245
Al2 0.00114 -0.00504 0.00217
Al3 -0.00028 0.00203 -0.00182
Al4 -0.00190 0.00931 0.01006
Al5 0.01425 0.00248 -0.01392
Al6 -0.00004 -0.00177 0.00821
Al7 0.02408 -0.00430 -0.00717
Al8 0.00220 -0.00358 0.00211
Al9 0.00063 0.00081 0.00298
Al10 -0.06829 -0.04176 -0.01976
P1 -0.00502 0.00113 0.00979
P2 0.01011 0.00453 0.00462
P3 -0.25442 0.04282 -0.13589
P4 -0.00042 0.00333 0.00604

O2 moved by 0.01500 0.00001 0.00003
N1 -0.03611 -0.17414 0.17122
N2 0.00598 0.00579 0.00329
N3 -0.00144 0.00469 0.00132
N4 0.00234 -0.00460 0.00014
N5 -0.00839 -0.00529 -0.00245
N6 0.04000 0.17348 -0.18370
O1 0.00951 0.00946 -0.00359
O2 -0.16932 -0.01064 0.08412
O3 0.01637 -0.01008 0.00400
O4 0.00773 0.00827 -0.00063
O5 0.00953 -0.00397 -0.01113
O6 0.00504 0.00213 0.00090
O7 0.00787 0.00039 0.00164
O8 0.00059 -0.00194 0.00073
O9 -0.00339 -0.01101 -0.00768
O10 0.02336 0.01348 -0.00272
O11 0.00168 -0.00035 -0.00570
O12 0.01097 -0.01432 0.00679
O13 0.00056 0.00296 -0.00072
O14 -0.00453 -0.01136 0.00952
O15 -0.01304 -0.01630 0.01240
O16 -0.00044 0.00121 -0.00350
O17 0.00281 -0.00338 -0.00017
O18 -0.00794 0.00157 -0.00601
O19 -0.00255 0.01669 -0.00252
O20 0.00800 -0.00274 -0.01425
O21 -0.00087 0.00512 0.00395
O22 -0.01058 -0.00652 -0.00410
O23 -0.00503 0.00276 0.00575
O24 0.00576 -0.00078 -0.00006
Al1 0.03622 0.01859 -0.00279
Al2 -0.01051 -0.00311 -0.00130
Al3 0.05521 -0.03043 -0.01605
Al4 0.00245 0.00925 0.00850
Al5 0.00025 0.00081 -0.00513
Al6 -0.00403 0.00170 0.00032
Al7 0.01434 -0.00335 -0.00580
Al8 -0.00118 -0.00128 -0.00240
Al9 0.06508 0.03093 -0.04080
Al10 -0.01011 -0.00634 -0.00039
P1 -0.00346 -0.00102 0.01005
P2 -0.01062 0.00886 0.00311
P3 -0.00301 0.00291 0.00083
P4 -0.02509 0.00192 -0.00505

O2 moved by -0.01500 -0.00001 -0.00003
N1 -0.05432 -0.16459 0.20783
N2 0.00586 0.00567 0.00343
N3 -0.00097 0.00459 0.00187
N4 0.00221 -0.00447 -0.00038
N5 -0.00829 -0.00549 -0.00233
N6 0.04025 0.16569 -0.18611
O1 0.00897 0.00959 -0.00386
O2 0.16624 -0.00073 -0.07906
O3 -0.01453 0.00834 -0.00459
O4 -0.00236 0.00893 -0.00066
O5 0.00226 -0.00322 -0.00865
O6 -0.00409 0.00024 -0.00254
O7 0.00730 0.00103 0.00370
O8 0.00055 -0.00277 0.00012
O9 0.00133 0.01338 0.00777
O10 -0.02264 -0.01518 0.00131
O11 0.00039 0.00025 -0.00084
O12 -0.00295 -0.01099 0.00206
O13 0.00019 0.00194 0.00047
O14 0.00293 -0.00284 0.00035
O15 0.01069 0.01658 -0.01313
O16 -0.00279 0.00380 -0.00309
O17 -0.00151 0.00170 0.00201
O18 -0.00235 0.00051 -0.00857
O19 -0.02674 -0.00724 -0.00031
O20 -0.01002 0.00082 0.01729
O21 0.00018 0.00609 0.00267
O22 -0.00820 -0.00906 -0.00503
O23 0.00771 0.00079 0.00292
O24 -0.00318 -0.00123 -0.00241
Al1 -0.03857 -0.02133 0.00939
Al2 0.01086 -0.00938 0.00030
Al3 -0.05741 0.03937 0.01275
Al4 -0.00547 -0.00020 -0.00761
Al5 -0.00121 0.00322 -0.00450
Al6 0.00608 -0.00495 0.00127
Al7 0.01534 -0.00199 -0.01200
Al8 0.00570 -0.00309 0.00350
Al9 -0.06062 -0.02345 0.03578
Al10 -0.00747 -0.00584 -0.00280
P1 -0.00479 -0.00009 0.01101
P2 0.02516 0.00514 0.00500
P3 -0.00380 0.00206 0.00685
P4 0.02412 -0.00157 0.00878

O2 moved by 0.00469 0.01425 0.00000
N1 -0.04322 -0.17422 0.18403
N2 0.00583 0.00548 0.00327
N3 -0.00099 0.00509 0.00103
N4 0.00211 -0.00484 0.00027
N5 -0.00825 -0.00519 -0.00212
N6 0.03964 0.17108 -0.18213
O1 0.00618 0.01293 -0.00723
O2 -0.05780 -0.49424 0.08715
O3 -0.00115 -0.00187 0.00064
O4 0.00204 0.00709 -0.00302
O5 0.00902 -0.00388 -0.01296
O6 0.00495 0.00601 0.00184
O7 0.00687 -0.00120 0.00303
O8 0.00060 -0.00497 -0.00172
O9 -0.01628 0.02541 0.02029
O10 0.02273 0.00936 -0.00373
O11 0.00052 0.00065 -0.00182
O12 0.00890 -0.01772 0.00845
O13 0.00059 0.00810 0.00064
O14 -0.00447 0.01379 -0.01571
O15 -0.02909 0.04946 -0.05319
O16 -0.00562 0.01048 -0.00622
O17 -0.00203 -0.00224 0.00396
O18 -0.00339 -0.00391 -0.00288
O19 0.01138 0.01986 -0.00429
O20 0.00154 -0.01062 -0.00265
O21 0.00429 0.01364 0.00228
O22 -0.00747 -0.00582 -0.00879
O23 0.00106 0.02249 0.02742
O24 0.00399 0.01002 -0.00291
Al1 0.02525 0.18762 0.00244
Al2 -0.00241 0.00183 -0.00321
Al3 -0.00986 0.08837 0.00547
Al4 0.00220 0.01477 -0.01077
Al5 -0.00908 -0.00720 -0.01121
Al6 0.00936 -0.01563 -0.00213
Al7 0.01358 -0.00733 -0.00707
Al8 0.01528 -0.00267 0.01421
Al9 0.04872 0.09624 -0.05668
Al10 -0.00634 -0.00958 0.00126
P1 -0.00467 0.00352 0.00913
P2 -0.01722 0.01089 0.00190
P3 -0.00579 -0.01257 0.01895
P4 -0.01151 -0.00850 0.00478

O2 moved by -0.00469 -0.01425 0.00000
N1 -0.04697 -0.16465 0.19449
N2 0.00600 0.00596 0.00345
N3 -0.00142 0.00417 0.00217
N4 0.00244 -0.00423 -0.00051
N5 -0.00842 -0.00558 -0.00265
N6 0.04060 0.16825 -0.18770
O1 0.01235 0.00608 -0.00017
O2 0.05608 0.50312 -0.07965
O3 0.00327 -0.00016 -0.00120
O4 0.00328 0.01006 0.00177
O5 0.00274 -0.00325 -0.00680
O6 -0.00402 -0.00362 -0.00349
O7 0.00827 0.00262 0.00232
O8 0.00053 0.00021 0.00256
O9 0.01458 -0.02340 -0.02052
O10 -0.02200 -0.01127 0.00234
O11 0.00156 -0.00071 -0.00475
O12 -0.00091 -0.00746 0.00036
O13 0.00016 -0.00318 -0.00087
O14 0.00298 -0.02833 0.02588
O15 0.02583 -0.04821 0.05124
O16 0.00235 -0.00544 -0.00039
O17 0.00337 0.00066 -0.00214
O18 -0.00689 0.00601 -0.01166
O19 -0.04101 -0.01051 0.00149
O20 -0.00378 0.00870 0.00611
O21 -0.00501 -0.00250 0.00437
O22 -0.01135 -0.00974 -0.00029
O23 0.00149 -0.01865 -0.01839
O24 -0.00144 -0.01219 0.00051
Al1 -0.02933 -0.21247 0.00504
Al2 0.00285 -0.01442 0.00217
Al3 0.00564 -0.07880 -0.00824
Al4 -0.00532 -0.00596 0.01172
Al5 0.00810 0.01125 0.00156
Al6 -0.00738 0.01244 0.00372
Al7 0.01611 0.00193 -0.01071
Al8 -0.01065 -0.00160 -0.01312
Al9 -0.04135 -0.08748 0.04891
Al10 -0.01127 -0.00264 -0.00445
P1 -0.00357 -0.00457 0.01191
P2 0.03201 0.00284 0.00628
P3 -0.00099 0.01767 -0.01147
P4 0.01050 0.00904 -0.00126

O2 moved by 0.00467 0.00108 0.01421
N1 -0.05872 -0.16510 0.20372
N2 0.00576 0.00559 0.00333
N3 -0.00156 0.00465 0.00161
N4 0.00246 -0.00471 -0.00021
N5 -0.00816 -0.00531 -0.00229
N6 0.04180 0.16636 -0.18554
O1 0.01138 0.00906 -0.00168
O2 0.02314 0.01498 -0.15438
O3 -0.00005 -0.00034 -0.00498
O4 0.00494 0.00771 -0.00278
O5 0.00695 -0.00446 -0.01279
O6 -0.00022 0.00071 -0.00297
O7 0.00828 0.00110 0.00551
O8 0.00169 -0.00326 0.00498
O9 -0.00964 0.01655 0.00247
O10 0.00469 0.00237 -0.00588
O11 0.00012 0.00125 0.00074
O12 0.00477 -0.01127 0.00160
O13 0.00044 0.00444 0.00274
O14 -0.00009 -0.02152 0.01149
O15 0.00619 -0.04067 0.01295
O16 -0.00028 0.00092 -0.00038
O17 -0.00128 0.00057 0.00344
O18 0.00025 0.00102 0.00650
O19 -0.01285 0.00665 -0.00679
O20 -0.01259 -0.00027 0.00900
O21 -0.00080 0.00385 0.00467
O22 -0.00974 -0.00895 -0.00107
O23 0.00088 0.02025 0.01305
O24 0.00235 0.00159 -0.00326
Al1 0.00581 0.01692 0.03152
Al2 0.00444 -0.00810 -0.00090
Al3 0.00389 0.01314 0.03385
Al4 0.00112 -0.00123 -0.00994
Al5 -0.00443 0.00007 -0.01222
Al6 0.00430 -0.00385 0.00269
Al7 0.01651 -0.00157 -0.01568
Al8 -0.00538 -0.00092 -0.00835
Al9 -0.01469 -0.02511 0.06216
Al10 -0.00945 -0.00740 -0.00343
P1 -0.00881 0.00032 0.00321
P2 0.00464 0.00722 0.01079
P3 -0.00359 0.00686 -0.00366
P4 -0.00448 -0.00011 0.00711

O2 moved by -0.00467 -0.00108 -0.01421
N1 -0.03194 -0.17368 0.17517
N2 0.00608 0.00586 0.00340
N3 -0.00085 0.00463 0.00158
N4 0.00209 -0.00437 -0.00004
N5 -0.00852 -0.00547 -0.00248
N6 0.03848 0.17284 -0.18424
O1 0.00713 0.00997 -0.00577
O2 -0.02673 -0.02189 0.15812
O3 0.00203 -0.00158 0.00438
O4 0.00037 0.00949 0.00157
O5 0.00485 -0.00271 -0.00704
O6 0.00121 0.00169 0.00135
O7 0.00684 0.00032 -0.00014
O8 -0.00057 -0.00143 -0.00411
O9 0.00782 -0.01442 -0.00241
O10 -0.00427 -0.00438 0.00455
O11 0.00196 -0.00135 -0.00730
O12 0.00326 -0.01400 0.00728
O13 0.00031 0.00048 -0.00299
O14 -0.00146 0.00709 -0.00153
O15 -0.00882 0.04183 -0.01379
O16 -0.00297 0.00410 -0.00620
O17 0.00260 -0.00223 -0.00158
O18 -0.01061 0.00105 -0.02129
O19 -0.01637 0.00302 0.00395
O20 0.01072 -0.00163 -0.00580
O21 0.00010 0.00734 0.00194
O22 -0.00904 -0.00663 -0.00804
O23 0.00175 -0.01637 -0.00427
O24 0.00018 -0.00373 0.00085
Al1 -0.00836 -0.01972 -0.02478
Al2 -0.00408 -0.00441 -0.00022
Al3 -0.00505 -0.00744 -0.03855
Al4 -0.00427 0.01031 0.01090
Al5 0.00343 0.00393 0.00259
Al6 -0.00229 0.00063 -0.00114
Al7 0.01317 -0.00377 -0.00212
Al8 0.01000 -0.00344 0.00945
Al9 0.01909 0.03094 -0.06453
Al10 -0.00814 -0.00480 0.00028
P1 0.00064 -0.00146 0.01784
P2 0.00983 0.00667 -0.00262
P3 -0.00321 -0.00185 0.01128
P4 0.00360 0.00057 -0.00356

O3 moved by 0.01500 0.00001 0.00003
N1 -0.03417 -0.17947 0.19994
N2 0.00678 0.00606 0.00249
N3 -0.00054 0.00470 0.00234
N4 0.00186 -0.00461 -0.00063
N5 -0.00886 -0.00574 -0.00196
N6 0.03676 0.16786 -0.18313
O1 0.00850 0.00960 -0.00371
O2 0.01452 -0.00948 -0.00405
O3 -0.56286 0.14654 -0.25045
O4 -0.01255 0.00938 0.02243
O5 0.00508 -0.00303 -0.01192
O6 -0.00178 0.00165 -0.00251
O7 0.00670 0.00216 0.00631
O8 -0.00021 -0.00205 0.00304
O9 0.00081 -0.00465 -0.00017
O10 0.07443 0.00105 0.03947
O11 0.00030 -0.00040 -0.00142
O12 0.00138 -0.00606 0.00385
O13 0.00109 0.00420 0.00184
O14 -0.00031 -0.00946 0.00464
O15 0.02020 0.00100 -0.02234
O16 -0.00608 0.00233 0.00062
O17 0.00044 -0.00075 0.00251
O18 -0.00453 0.00002 -0.00706
O19 -0.01655 0.00372 -0.00283
O20 0.00344 0.00286 0.00570
O21 0.00190 0.00416 0.00126
O22 -0.00876 -0.00962 -0.00434
O23 0.02583 0.00836 0.01630
O24 -0.00864 -0.03333 0.02432
Al1 -0.00304 0.00750 0.00579
Al2 0.00030 -0.01336 -0.00566
Al3 0.21105 -0.01163 -0.00598
Al4 -0.00339 0.00431 -0.00185
Al5 -0.00869 -0.00314 -0.01012
Al6 0.01073 0.00814 -0.00350
Al7 0.01450 -0.00039 -0.01330
Al8 0.01881 -0.00284 0.00381
Al9 -0.03027 -0.00821 -0.00795
Al10 -0.00757 -0.00702 -0.00172
P1 -0.00288 -0.00047 0.00905
P2 0.01041 0.00397 0.00892
P3 -0.00207 0.00591 0.00597
P4 0.24798 -0.08979 0.17597

O3 moved by -0.01500 -0.00001 -0.00003
N1 -0.05599 -0.15964 0.17901
N2 0.00507 0.00540 0.00421
N3 -0.00185 0.00458 0.00085
N4 0.00268 -0.00446 0.00039
N5 -0.00782 -0.00504 -0.00281
N6 0.04341 0.17140 -0.18665
O1 0.01002 0.00943 -0.00373
O2 -0.01642 0.00536 0.00721
O3 0.55445 -0.15405 0.26691
O4 0.01826 0.00790 -0.02296
O5 0.00671 -0.00412 -0.00791
O6 0.00273 0.00077 0.00087
O7 0.00840 -0.00071 -0.00088
O8 0.00132 -0.00267 -0.00213
O9 -0.00268 0.00683 0.00022
O10 -0.07606 -0.00285 -0.04195
O11 0.00177 0.00031 -0.00512
O12 0.00671 -0.01906 0.00503
O13 -0.00034 0.00076 -0.00205
O14 -0.00125 -0.00492 0.00535
O15 -0.02274 -0.00035 0.02101
O16 0.00276 0.00268 -0.00717
O17 0.00090 -0.00092 -0.00064
O18 -0.00579 0.00205 -0.00756
O19 -0.01276 0.00593 -0.00003
O20 -0.00539 -0.00485 -0.00251
O21 -0.00255 0.00705 0.00537
O22 -0.01003 -0.00595 -0.00476
O23 -0.02280 -0.00460 -0.00733
O24 0.01175 0.03093 -0.02659
Al1 0.00028 -0.01148 0.00085
Al2 -0.00005 0.00071 0.00453
Al3 -0.19086 0.01511 0.00160
Al4 0.00029 0.00473 0.00277
Al5 0.00763 0.00708 0.00036
Al6 -0.00857 -0.01119 0.00497
Al7 0.01518 -0.00495 -0.00454
Al8 -0.01384 -0.00147 -0.00269
Al9 0.03316 0.01291 0.00611
Al10 -0.01001 -0.00520 -0.00144
P1 -0.00528 -0.00064 0.01196
P2 0.00419 0.00980 -0.00069
P3 -0.00475 -0.00087 0.00162
P4 -0.25981 0.09830 -0.18910

O3 moved by 0.00469 0.01425 0.00000
N1 -0.05225 -0.16486 0.18112
N2 0.00630 0.00581 0.00300
N3 -0.00118 0.00478 0.00194
N4 0.00237 -0.00481 -0.00017
N5 -0.00866 -0.00531 -0.00224
N6 0.04156 0.16988 -0.18388
O1 0.00938 0.01070 -0.00318
O2 -0.00490 -0.00227 0.00318
O3 -0.03114 -0.11892 0.05123
O4 -0.00022 -0.00716 0.01724
O5 0.00655 -0.00020 -0.01120
O6 0.00439 0.00818 0.00000
O7 0.00663 0.00051 0.00324
O8 0.00010 -0.00387 0.00123
O9 -0.00165 0.00714 -0.00091
O10 0.02245 -0.01341 0.01220
O11 0.00162 0.00120 -0.00413
O12 0.00775 0.00244 0.00975
O13 0.00004 0.00392 -0.00011
O14 -0.00141 -0.00529 0.00500
O15 0.00681 -0.00527 -0.00637
O16 0.00004 0.00244 -0.00688
O17 0.00195 0.00156 0.00136
O18 -0.00556 0.00091 -0.00750
O19 -0.01629 0.00753 -0.00151
O20 0.00051 -0.00025 0.00307
O21 -0.00083 0.00640 0.00446
O22 -0.01001 -0.00642 -0.00439
O23 0.01055 -0.00049 0.00943
O24 -0.02681 0.03232 -0.03883
Al1 0.00173 -0.00749 0.00182
Al2 -0.00180 -0.00705 -0.00645
Al3 0.04630 0.01850 -0.00200
Al4 -0.00249 0.00258 0.00193
Al5 -0.00176 0.00104 -0.00747
Al6 -0.00893 -0.01469 0.00735
Al7 0.01496 -0.00575 -0.00750
Al8 0.00682 0.00265 0.00311
Al9 -0.00536 0.00311 -0.00568
Al10 -0.00983 -0.00935 -0.00055
P1 -0.00289 0.00068 0.01026
P2 0.00688 -0.00866 0.00747
P3 -0.00224 -0.00053 0.00226
P4 -0.00946 0.09779 -0.04077

O3 moved by -0.00469 -0.01425 0.00000
N1 -0.03803 -0.17404 0.19772
N2 0.00553 0.00565 0.00371
N3 -0.00122 0.00450 0.00126
N4 0.00218 -0.00426 -0.00008
N5 -0.00802 -0.00547 -0.00253
N6 0.03867 0.16941 -0.18595
O1 0.00911 0.00833 -0.00425
O2 0.00294 -0.00168 0.00001
O3 0.03284 0.11937 -0.05370
O4 0.00568 0.02440 -0.01825
O5 0.00525 -0.00698 -0.00859
O6 -0.00343 -0.00581 -0.00163
O7 0.00849 0.00095 0.00216
O8 0.00101 -0.00084 -0.00035
O9 -0.00024 -0.00484 0.00095
O10 -0.02205 0.01157 -0.01346
O11 0.00046 -0.00129 -0.00242
O12 0.00016 -0.02801 -0.00112
O13 0.00072 0.00099 -0.00013
O14 -0.00016 -0.00905 0.00499
O15 -0.00943 0.00581 0.00537
O16 -0.00330 0.00256 0.00029
O17 -0.00062 -0.00320 0.00046
O18 -0.00476 0.00118 -0.00712
O19 -0.01296 0.00213 -0.00133
O20 -0.00251 -0.00164 0.00020
O21 0.00012 0.00478 0.00217
O22 -0.00878 -0.00915 -0.00471
O23 -0.00775 0.00414 -0.00061
O24 0.02857 -0.03365 0.03567
Al1 -0.00450 0.00335 0.00480
Al2 0.00214 -0.00562 0.00540
Al3 -0.04821 -0.01342 -0.00225
Al4 -0.00061 0.00640 -0.00100
Al5 0.00074 0.00298 -0.00220
Al6 0.01096 0.01150 -0.00576
Al7 0.01472 0.00041 -0.01030
Al8 -0.00204 -0.00692 -0.00200
Al9 0.00820 0.00143 0.00369
Al10 -0.00776 -0.00285 -0.00264
P1 -0.00530 -0.00180 0.01077
P2 0.00763 0.02258 0.00064
P3 -0.00452 0.00556 0.00532
P4 0.01011 -0.09943 0.04676

O3 moved by 0.00467 0.00108 0.01421
N1 -0.02950 -0.18296 0.20107
N2 0.00659 0.00641 0.00521
N3 -0.00099 0.00462 0.00217
N4 0.00204 -0.00462 -0.00058
N5 -0.00904 -0.00610 -0.00246
N6 0.03519 0.16838 -0.18334
O1 0.00885 0.01132 -0.00300
O2 0.00715 -0.00453 -0.00588
O3 -0.39346 0.15865 -0.42993
O4 0.01537 0.00897 0.06510
O5 0.00556 -0.00445 -0.01369
O6 -0.00189 0.00111 -0.00396
O7 0.00549 0.00440 0.01011
O8 -0.00104 -0.00215 0.00722
O9 0.00029 -0.00376 0.00014
O10 0.03456 -0.00070 0.00721
O11 0.00026 -0.00031 0.00028
O12 0.00356 -0.00346 0.00032
O13 0.00099 0.00397 0.00299
O14 -0.00054 -0.00742 0.00272
O15 -0.00628 0.00107 -0.00648
O16 -0.00496 -0.00176 0.00199
O17 0.00057 -0.00092 0.00322
O18 -0.00490 0.00154 -0.00463
O19 -0.01592 0.00418 -0.00396
O20 0.00327 0.00299 0.00484
O21 -0.00018 0.00773 0.00339
O22 -0.00945 -0.00848 -0.00233
O23 0.02439 0.00689 0.01155
O24 0.00795 -0.03042 0.00739
Al1 -0.00315 0.00330 0.00847
Al2 -0.00377 -0.02256 -0.00626
Al3 0.05097 0.00391 0.01844
Al4 -0.00248 0.00324 -0.00390
Al5 -0.00512 -0.00160 -0.01318
Al6 0.00954 0.00912 -0.00256
Al7 0.01500 0.00097 -0.01675
Al8 0.02207 0.00323 -0.00910
Al9 -0.01200 -0.00701 -0.00144
Al10 -0.00876 -0.00755 -0.00293
P1 -0.00179 -0.00157 0.00571
P2 0.00983 0.00513 0.01411
P3 -0.00220 -0.00053 0.00455
P4 0.24794 -0.11827 0.32811

O3 moved by -0.00467 -0.00108 -0.01421
N1 -0.06049 -0.15620 0.17780
N2 0.00523 0.00504 0.00159
N3 -0.00142 0.00465 0.00103
N4 0.00252 -0.00445 0.00033
N5 -0.00763 -0.00467 -0.00227
N6 0.04495 0.17083 -0.18636
O1 0.00966 0.00772 -0.00445
O2 -0.00932 0.00064 0.00909
O3 0.42190 -0.17582 0.45638
O4 -0.01056 0.00811 -0.06922
O5 0.00624 -0.00270 -0.00614
O6 0.00288 0.00130 0.00234
O7 0.00970 -0.00304 -0.00481
O8 0.00221 -0.00258 -0.00641
O9 -0.00220 0.00607 -0.00008
O10 -0.03493 -0.00119 -0.00859
O11 0.00181 0.00022 -0.00684
O12 0.00451 -0.02181 0.00863
O13 -0.00024 0.00095 -0.00326
O14 -0.00103 -0.00691 0.00725
O15 0.00338 -0.00047 0.00586
O16 0.00174 0.00683 -0.00857
O17 0.00076 -0.00073 -0.00135
O18 -0.00539 0.00054 -0.00996
O19 -0.01335 0.00549 0.00111
O20 -0.00538 -0.00496 -0.00157
O21 -0.00051 0.00345 0.00323
O22 -0.00933 -0.00711 -0.00679
O23 -0.02159 -0.00321 -0.00286
O24 -0.00543 0.02873 -0.00961
Al1 0.00041 -0.00751 -0.00184
Al2 0.00418 0.01030 0.00512
Al3 -0.05075 0.00161 -0.02355
Al4 -0.00060 0.00579 0.00481
Al5 0.00413 0.00562 0.00358
Al6 -0.00755 -0.01233 0.00409
Al7 0.01468 -0.00633 -0.00104
Al8 -0.01779 -0.00765 0.01014
Al9 0.01515 0.01163 -0.00051
Al10 -0.00884 -0.00467 -0.00020
P1 -0.00648 0.00049 0.01535
P2 0.00471 0.00868 -0.00592
P3 -0.00459 0.00556 0.00306
P4 -0.27530 0.13407 -0.34867

O4 moved by 0.01500 0.00001 0.00003
N1 -0.04490 -0.16937 0.18913
N2 0.00585 0.00555 0.00284
N3 -0.00025 0.00488 0.00185
N4 0.00183 -0.00498 -0.00041
N5 -0.00832 -0.00524 -0.00170
N6 0.04014 0.16960 -0.18464
O1 0.00926 0.00929 -0.00402
O2 0.00402 -0.00433 0.00257
O3 -0.01460 0.00096 0.01824
O4 -0.27645 -0.02114 0.14315
O5 0.00600 -0.00287 -0.01128
O6 0.00031 0.00259 -0.00030
O7 0.00145 -0.00403 0.00019
O8 0.00391 -0.00405 -0.01152
O9 -0.00037 0.00173 0.00047
O10 0.04382 -0.00951 -0.04467
O11 0.00119 0.00054 -0.00318
O12 -0.00096 -0.00540 0.00085
O13 -0.00048 0.00324 -0.00186
O14 -0.00067 -0.00723 0.00392
O15 0.03647 0.00203 0.01133
O16 -0.00121 0.01787 -0.00730
O17 -0.00025 0.00472 0.00256
O18 0.00105 -0.00240 -0.00661
O19 -0.01568 0.00525 -0.00212
O20 0.01950 0.01409 0.00735
O21 0.00017 0.00542 0.00146
O22 -0.00844 -0.00801 -0.00595
O23 0.00376 0.00158 0.00344
O24 -0.01620 -0.01028 -0.00363
Al1 -0.00185 -0.00109 0.00383
Al2 0.01908 -0.02296 -0.01151
Al3 -0.00366 0.00527 -0.01304
Al4 -0.00656 -0.00034 -0.00345
Al5 -0.00041 0.00023 0.00211
Al6 0.00547 -0.00393 -0.00623
Al7 0.01490 -0.00692 -0.00564
Al8 0.10658 0.04043 -0.03604
Al9 -0.02922 0.00342 -0.00743
Al10 -0.00802 -0.00641 -0.00049
P1 -0.00475 0.00586 0.01261
P2 0.00697 0.00433 0.00665
P3 -0.00412 0.00323 0.00596
P4 0.11566 -0.01159 -0.04751

O4 moved by -0.01500 -0.00001 -0.00003
N1 -0.04549 -0.16953 0.18967
N2 0.00598 0.00590 0.00388
N3 -0.00216 0.00440 0.00134
N4 0.00271 -0.00409 0.00016
N5 -0.00836 -0.00553 -0.00307
N6 0.04014 0.16972 -0.18521
O1 0.00925 0.00973 -0.00344
O2 -0.00607 0.00031 0.00071
O3 0.01620 -0.00300 -0.01919
O4 0.27365 0.03375 -0.14076
O5 0.00580 -0.00428 -0.00856
O6 0.00064 -0.00017 -0.00132
O7 0.01352 0.00546 0.00526
O8 -0.00271 -0.00071 0.01212
O9 -0.00151 0.00049 -0.00038
O10 -0.04431 0.00772 0.04476
O11 0.00090 -0.00063 -0.00340
O12 0.00903 -0.01963 0.00789
O13 0.00122 0.00170 0.00159
O14 -0.00090 -0.00713 0.00606
O15 -0.03821 -0.00125 -0.01196
O16 -0.00214 -0.01271 0.00070
O17 0.00160 -0.00636 -0.00069
O18 -0.01135 0.00441 -0.00808
O19 -0.01361 0.00441 -0.00073
O20 -0.02188 -0.01635 -0.00420
O21 -0.00084 0.00577 0.00514
O22 -0.01035 -0.00756 -0.00319
O23 -0.00114 0.00209 0.00534
O24 0.01879 0.00782 0.00100
Al1 -0.00090 -0.00297 0.00277
Al2 -0.01892 0.00999 0.01028
Al3 0.00283 0.00059 0.00842
Al4 0.00343 0.00942 0.00437
Al5 -0.00060 0.00372 -0.01169
Al6 -0.00334 0.00082 0.00763
Al7 0.01477 0.00154 -0.01213
Al8 -0.09386 -0.04017 0.03238
Al9 0.03201 0.00131 0.00541
Al10 -0.00956 -0.00580 -0.00264
P1 -0.00338 -0.00684 0.00852
P2 0.00762 0.00948 0.00156
P3 -0.00269 0.00180 0.00168
P4 -0.11577 0.01238 0.05193

O4 moved by 0.00469 0.01425 0.00000
N1 -0.04460 -0.16979 0.18957
N2 0.00559 0.00577 0.00325
N3 -0.00145 0.00497 0.00180
N4 0.00267 -0.00507 -0.00009
N5 -0.00838 -0.00544 -0.00250
N6 0.03963 0.16959 -0.18504
O1 0.01002 0.00998 -0.00344
O2 0.00025 -0.00405 0.00123
O3 -0.00322 -0.01644 0.00669
O4 -0.11001 -0.22675 -0.05108
O5 0.00639 -0.00026 -0.01431
O6 0.00629 0.01182 0.00094
O7 -0.00432 0.01443 0.02782
O8 0.00011 -0.01196 -0.00202
O9 -0.00169 0.00938 -0.00286
O10 0.01260 -0.01916 -0.01570
O11 0.00053 0.00321 -0.00362
O12 0.00479 0.02433 -0.02079
O13 -0.00075 0.00313 -0.00246
O14 -0.00132 -0.00544 0.00574
O15 0.01483 -0.00637 0.00245
O16 0.01097 0.02704 -0.01784
O17 0.00308 0.01095 0.00211
O18 -0.00642 0.00206 -0.00693
O19 -0.01879 0.00838 -0.00280
O20 0.02097 0.00996 0.00338
O21 -0.00117 0.00526 0.00473
O22 -0.00857 -0.00606 -0.00556
O23 0.00250 0.00084 0.00560
O24 -0.01176 0.04114 0.03653
Al1 0.00215 -0.00653 0.00340
Al2 -0.01144 -0.04091 -0.01474
Al3 -0.00433 0.00762 -0.00630
Al4 -0.00281 -0.00574 0.00029
Al5 -0.00011 0.00473 -0.00488
Al6 -0.00935 -0.02510 0.00387
Al7 0.01534 -0.01242 -0.00181
Al8 0.07345 0.06256 -0.02168
Al9 -0.00916 0.01031 0.00340
Al10 -0.00887 -0.00904 -0.00009
P1 0.00735 0.00683 0.00599
P2 0.01035 -0.01106 0.01360
P3 -0.00381 0.00143 0.00195
P4 0.02248 0.13188 0.06216

O4 moved by -0.00469 -0.01425 0.00000
N1 -0.04580 -0.16912 0.18923
N2 0.00625 0.00568 0.00347
N3 -0.00095 0.00431 0.00140
N4 0.00188 -0.00401 -0.00016
N5 -0.00830 -0.00534 -0.00226
N6 0.04065 0.16973 -0.18482
O1 0.00848 0.00904 -0.00400
O2 -0.00228 0.00017 0.00202
O3 0.00500 0.01435 -0.00781
O4 0.11344 0.24605 0.05106
O5 0.00540 -0.00692 -0.00540
O6 -0.00534 -0.00951 -0.00255
O7 0.01958 -0.01320 -0.02290
O8 0.00100 0.00727 0.00287
O9 -0.00023 -0.00710 0.00292
O10 -0.01196 0.01733 0.01425
O11 0.00154 -0.00330 -0.00297
O12 0.00316 -0.05049 0.03030
O13 0.00150 0.00177 0.00218
O14 -0.00025 -0.00891 0.00427
O15 -0.01750 0.00690 -0.00333
O16 -0.01394 -0.02150 0.01097
O17 -0.00177 -0.01261 -0.00028
O18 -0.00390 0.00002 -0.00773
O19 -0.01041 0.00125 -0.00002
O20 -0.02347 -0.01198 -0.00015
O21 0.00047 0.00588 0.00187
O22 -0.01021 -0.00952 -0.00359
O23 0.00016 0.00281 0.00311
O24 0.01375 -0.04222 -0.03800
Al1 -0.00492 0.00234 0.00319
Al2 0.01095 0.02616 0.01327
Al3 0.00342 -0.00183 0.00190
Al4 -0.00025 0.01477 0.00066
Al5 -0.00089 -0.00068 -0.00471
Al6 0.01142 0.02194 -0.00237
Al7 0.01435 0.00705 -0.01589
Al8 -0.06426 -0.06609 0.02027
Al9 0.01200 -0.00589 -0.00555
Al10 -0.00871 -0.00314 -0.00308
P1 -0.01563 -0.00797 0.01514
P2 0.00413 0.02502 -0.00554
P3 -0.00298 0.00366 0.00565
P4 -0.02455 -0.13219 -0.05695

O4 moved by 0.00467 0.00108 0.01421
N1 -0.04410 -0.17037 0.18999
N2 0.00639 0.00662 0.00298
N3 -0.00048 0.00505 0.00128
N4 0.00214 -0.00488 0.00018
N5 -0.00892 -0.00609 -0.00135
N6 0.03868 0.16947 -0.18546
O1 0.00988 0.00996 -0.00199
O2 0.00056 -0.00519 -0.00017
O3 0.01793 0.00922 0.06644
O4 0.05468 -0.11733 -0.38812
O5 0.00571 -0.00384 -0.00843
O6 0.00193 0.00282 -0.00140
O7 -0.00346 0.02304 0.02708
O8 -0.00899 -0.00485 0.01454
O9 -0.00075 0.00591 -0.00455
O10 -0.02259 -0.00101 -0.00122
O11 0.00072 0.00107 -0.00200
O12 0.00209 -0.01800 0.00043
O13 0.00069 0.00173 0.00257
O14 -0.00084 -0.00718 0.00753
O15 0.01019 -0.00044 -0.00903
O16 -0.00542 -0.00715 -0.00908
O17 0.00234 0.00117 -0.00106
O18 -0.00936 0.00363 -0.00998
O19 -0.01478 0.00514 -0.00137
O20 0.01465 0.00565 -0.00377
O21 -0.00162 0.00589 0.00697
O22 -0.01036 -0.00661 -0.00203
O23 0.00597 0.00321 0.01134
O24 -0.00523 0.02627 0.00177
Al1 -0.00137 -0.00218 0.00406
Al2 -0.00930 -0.03608 0.01535
Al3 -0.02406 0.00755 -0.00310
Al4 -0.00122 -0.00179 0.00235
Al5 -0.00143 0.00478 -0.01697
Al6 -0.00697 -0.01064 0.01413
Al7 0.01511 -0.00178 -0.01212
Al8 0.00929 0.00402 0.03273
Al9 0.00310 0.01245 0.01313
Al10 -0.00966 -0.00637 -0.00520
P1 0.00936 -0.00372 0.00598
P2 0.00704 0.00547 0.00286
P3 -0.00263 0.00081 -0.00182
P4 -0.02493 0.09457 0.24647

O4 moved by -0.00467 -0.00108 -0.01421
N1 -0.04627 -0.16853 0.18878
N2 0.00543 0.00482 0.00376
N3 -0.00193 0.00423 0.00191
N4 0.00241 -0.00419 -0.00043
N5 -0.00776 -0.00468 -0.00348
N6 0.04156 0.16984 -0.18437
O1 0.00863 0.00909 -0.00544
O2 -0.00257 0.00124 0.00334
O3 -0.01536 -0.01087 -0.06401
O4 -0.04074 0.12516 0.36725
O5 0.00609 -0.00331 -0.01142
O6 -0.00094 -0.00038 -0.00024
O7 0.01873 -0.02198 -0.02202
O8 0.01027 0.00010 -0.01381
O9 -0.00115 -0.00359 0.00458
O10 0.02260 -0.00097 -0.00017
O11 0.00137 -0.00115 -0.00454
O12 0.00593 -0.00707 0.00821
O13 0.00007 0.00321 -0.00280
O14 -0.00074 -0.00715 0.00246
O15 -0.01291 0.00101 0.00792
O16 0.00210 0.01196 0.00262
O17 -0.00099 -0.00285 0.00291
O18 -0.00098 -0.00153 -0.00461
O19 -0.01452 0.00453 -0.00149
O20 -0.01673 -0.00763 0.00710
O21 0.00092 0.00532 -0.00034
O22 -0.00845 -0.00895 -0.00705
O23 -0.00321 0.00048 -0.00256
O24 0.00751 -0.02776 -0.00423
Al1 -0.00137 -0.00197 0.00257
Al2 0.00936 0.02291 -0.01676
Al3 0.02260 -0.00164 -0.00108
Al4 -0.00188 0.01077 -0.00142
Al5 0.00042 -0.00079 0.00728
Al6 0.00889 0.00742 -0.01247
Al7 0.01456 -0.00354 -0.00576
Al8 -0.00521 -0.00871 -0.03119
Al9 -0.00012 -0.00784 -0.01506
Al10 -0.00795 -0.00587 0.00203
P1 -0.01755 0.00264 0.01501
P2 0.00754 0.00831 0.00540
P3 -0.00414 0.00418 0.00938
P4 0.01653 -0.08425 -0.22580

O5 moved by 0.01500 0.00001 0.00003
N1 -0.04290 -0.16974 0.19247
N2 0.00603 0.00582 0.00334
N3 -0.00102 0.00429 0.00195
N4 0.00211 -0.00417 -0.00042
N5 -0.00842 -0.00558 -0.00232
N6 0.04454 0.17405 -0.18504
O1 0.02251 0.01822 -0.01169
O2 0.00262 0.00016 0.00134
O3 0.00015 0.00000 -0.00047
O4 0.00276 0.00907 -0.00089
O5 -0.16639 0.00859 0.19313
O6 -0.01579 0.01133 0.01460
O7 0.00937 0.00088 0.00113
O8 0.00116 -0.00397 -0.00051
O9 0.00371 0.00083 -0.00141
O10 0.00029 -0.00103 -0.00030
O11 -0.00408 0.00031 -0.00762
O12 -0.00947 -0.01070 -0.00249
O13 0.00021 -0.00482 0.00700
O14 0.01252 -0.00599 0.00813
O15 -0.00161 0.00070 -0.00095
O16 -0.00116 0.00282 -0.00260
O17 -0.00005 -0.00208 -0.00070
O18 -0.00527 0.00103 -0.00916
O19 0.03384 -0.00491 -0.04609
O20 -0.00138 -0.00075 0.00088
O21 0.00396 0.00780 0.00414
O22 -0.00484 -0.00943 -0.00678
O23 0.00188 0.00225 0.00470
O24 0.00169 -0.00068 -0.00098
Al1 -0.02529 -0.00774 -0.00214
Al2 0.00055 -0.00709 0.00203
Al3 -0.00100 0.00001 -0.00115
Al4 -0.00147 0.00505 0.00341
Al5 -0.00344 0.00444 -0.00485
Al6 -0.00198 -0.00122 -0.00192
Al7 0.01446 -0.00307 -0.01119
Al8 0.00210 -0.00245 0.00128
Al9 0.00073 0.00202 -0.00079
Al10 0.01535 0.00807 -0.01932
P1 -0.00507 0.00015 0.01371
P2 0.13898 -0.02345 -0.13710
P3 -0.02117 0.00166 0.00398
P4 0.00026 -0.00071 0.00161

O5 moved by -0.01500 -0.00001 -0.00003
N1 -0.04737 -0.16910 0.18640
N2 0.00581 0.00563 0.00338
N3 -0.00138 0.00498 0.00124
N4 0.00243 -0.00490 0.00017
N5 -0.00826 -0.00520 -0.00246
N6 0.03588 0.16540 -0.18474
O1 -0.00407 0.00065 0.00440
O2 -0.00464 -0.00406 0.00185
O3 0.00179 -0.00191 -0.00014
O4 0.00256 0.00810 -0.00036
O5 0.17789 -0.01571 -0.20815
O6 0.01692 -0.00876 -0.01575
O7 0.00575 0.00054 0.00427
O8 -0.00005 -0.00073 0.00139
O9 -0.00553 0.00144 0.00140
O10 0.00019 -0.00096 -0.00104
O11 0.00622 -0.00042 0.00104
O12 0.01733 -0.01459 0.01158
O13 0.00047 0.00972 -0.00724
O14 -0.01429 -0.00844 0.00192
O15 -0.00105 -0.00009 0.00000
O16 -0.00209 0.00224 -0.00397
O17 0.00140 0.00041 0.00259
O18 -0.00504 0.00105 -0.00545
O19 -0.06179 0.01404 0.04184
O20 -0.00063 -0.00120 0.00238
O21 -0.00469 0.00335 0.00250
O22 -0.01399 -0.00614 -0.00229
O23 0.00080 0.00144 0.00406
O24 0.00088 -0.00143 -0.00145
Al1 0.02246 0.00355 0.00880
Al2 -0.00024 -0.00538 -0.00322
Al3 -0.00012 0.00580 -0.00322
Al4 -0.00166 0.00397 -0.00245
Al5 0.00248 -0.00047 -0.00483
Al6 0.00378 -0.00200 0.00341
Al7 0.01526 -0.00227 -0.00660
Al8 0.00257 -0.00191 -0.00013
Al9 0.00218 0.00259 -0.00115
Al10 -0.03244 -0.01943 0.01525
P1 -0.00313 -0.00127 0.00731
P2 -0.12581 0.03687 0.14189
P3 0.01442 0.00345 0.00349
P4 -0.00119 0.00116 0.00202

O5 moved by 0.00469 0.01425 0.00000
N1 -0.04261 -0.16982 0.19383
N2 0.00590 0.00586 0.00357
N3 -0.00097 0.00442 0.00156
N4 0.00212 -0.00429 -0.00010
N5 -0.00826 -0.00567 -0.00252
N6 0.04391 0.17382 -0.18701
O1 0.02444 0.01441 -0.01126
O2 -0.00023 -0.00154 0.00078
O3 0.00123 0.00257 -0.00166
O4 0.00336 0.01184 -0.00143
O5 -0.03562 -0.19640 0.05816
O6 0.00324 0.01365 0.05191
O7 0.00849 0.00140 0.00168
O8 0.00029 0.00156 -0.00002
O9 0.00101 -0.00056 0.00036
O10 0.00007 0.00121 -0.00138
O11 0.00008 -0.00576 -0.00297
O12 0.00473 -0.01071 -0.04441
O13 -0.00826 0.00784 -0.01040
O14 0.00455 -0.01016 0.00818
O15 -0.00147 0.00214 -0.00104
O16 -0.00080 0.00379 -0.00323
O17 -0.00057 -0.00609 0.00086
O18 -0.00454 0.00102 -0.00725
O19 -0.00679 -0.01380 -0.00916
O20 -0.00239 -0.00109 0.00021
O21 0.00148 0.00748 0.00446
O22 -0.00677 -0.01091 -0.00581
O23 0.00209 0.00599 0.00539
O24 0.00308 0.00352 -0.00164
Al1 -0.00756 0.00016 0.00223
Al2 0.00418 -0.00737 0.00822
Al3 -0.00359 -0.00265 -0.00094
Al4 -0.00156 0.00703 0.00088
Al5 0.00151 -0.00574 -0.00616
Al6 -0.01007 -0.00023 -0.00616
Al7 0.01559 0.00448 -0.00639
Al8 0.00162 -0.00619 0.00196
Al9 0.00319 0.00009 0.00017
Al10 0.01211 0.08713 -0.09673
P1 -0.00563 -0.00331 0.01008
P2 0.01715 0.10278 0.04928
P3 -0.01766 0.00638 -0.00005
P4 -0.00004 -0.00831 0.00390

O5 moved by -0.00469 -0.01425 0.00000
N1 -0.04763 -0.16902 0.18503
N2 0.00594 0.00559 0.00315
N3 -0.00144 0.00486 0.00163
N4 0.00243 -0.00479 -0.00014
N5 -0.00842 -0.00511 -0.00226
N6 0.03648 0.16554 -0.18281
O1 -0.00624 0.00450 0.00403
O2 -0.00181 -0.00245 0.00243
O3 0.00071 -0.00447 0.00103
O4 0.00195 0.00532 0.00019
O5 0.04884 0.18977 -0.08687
O6 -0.00223 -0.01148 -0.05444
O7 0.00664 0.00002 0.00371
O8 0.00084 -0.00629 0.00089
O9 -0.00294 0.00285 -0.00027
O10 0.00040 -0.00322 0.00004
O11 0.00204 0.00570 -0.00349
O12 0.00323 -0.01460 0.05300
O13 0.00916 -0.00296 0.01031
O14 -0.00619 -0.00413 0.00171
O15 -0.00117 -0.00156 0.00011
O16 -0.00246 0.00125 -0.00333
O17 0.00190 0.00446 0.00103
O18 -0.00576 0.00106 -0.00734
O19 -0.02285 0.02337 0.00658
O20 0.00037 -0.00086 0.00307
O21 -0.00221 0.00369 0.00214
O22 -0.01206 -0.00464 -0.00329
O23 0.00060 -0.00233 0.00335
O24 -0.00054 -0.00561 -0.00079
Al1 0.00500 -0.00421 0.00443
Al2 -0.00388 -0.00510 -0.00947
Al3 0.00243 0.00851 -0.00339
Al4 -0.00154 0.00197 -0.00001
Al5 -0.00253 0.00979 -0.00348
Al6 0.01200 -0.00303 0.00763
Al7 0.01408 -0.00986 -0.01147
Al8 0.00304 0.00185 -0.00083
Al9 -0.00027 0.00456 -0.00214
Al10 -0.03000 -0.10126 0.09962
P1 -0.00257 0.00221 0.01094
P2 -0.00353 -0.08721 -0.03779
P3 0.01106 -0.00144 0.00775
P4 -0.00085 0.00875 -0.00025

O5 moved by 0.00467 0.00108 0.01421
N1 -0.04313 -0.16883 0.19065
N2 0.00556 0.00582 0.00323
N3 -0.00109 0.00518 0.00130
N4 0.00226 -0.00517 -0.00019
N5 -0.00820 -0.00561 -0.00218
N6 0.04369 0.17298 -0.18382
O1 -0.00482 0.00262 -0.00384
O2 -0.00108 -0.00404 -0.00080
O3 -0.00113 -0.00109 -0.00353
O4 0.00145 0.00499 0.00146
O5 0.13814 0.00213 -0.66648
O6 0.00636 0.04291 0.05524
O7 0.00421 0.00001 0.01034
O8 0.00090 -0.00364 0.00397
O9 0.00045 0.00039 0.00629
O10 0.00140 -0.00166 -0.00134
O11 0.00624 0.00219 0.03315
O12 -0.00724 -0.03372 0.06920
O13 0.01308 -0.01904 0.01152
O14 -0.00266 -0.00359 -0.00434
O15 -0.00185 0.00140 0.00065
O16 0.00087 0.00320 0.00691
O17 0.00827 0.00153 0.01479
O18 -0.00602 0.00235 -0.00293
O19 -0.04100 0.00723 -0.00334
O20 0.00231 -0.00130 0.00589
O21 -0.00083 0.00469 0.00037
O22 -0.00898 -0.00702 -0.00361
O23 0.00050 0.00068 -0.00063
O24 0.00368 0.00191 -0.00118
Al1 0.00759 0.00160 0.00830
Al2 -0.00702 -0.00117 -0.02384
Al3 0.00104 0.00169 0.00511
Al4 -0.00462 -0.00304 -0.01525
Al5 -0.00449 0.01119 0.00003
Al6 -0.01827 -0.00461 -0.01832
Al7 0.00292 -0.00239 -0.02532
Al8 0.00368 -0.00251 -0.00616
Al9 -0.00064 0.00313 -0.00203
Al10 -0.02104 -0.08877 0.12926
P1 -0.00110 -0.00015 0.00527
P2 -0.07590 0.07849 0.38658
P3 0.00688 -0.00209 0.01451
P4 -0.00037 0.00110 0.00504

O5 moved by -0.00467 -0.00108 -0.01421
N1 -0.04718 -0.16996 0.18807
N2 0.00628 0.00564 0.00349
N3 -0.00132 0.00410 0.00189
N4 0.00229 -0.00391 -0.00005
N5 -0.00848 -0.00517 -0.00260
N6 0.03664 0.16632 -0.18594
O1 0.02344 0.01642 -0.00374
O2 -0.00096 0.00005 0.00404
O3 0.00309 -0.00082 0.00297
O4 0.00386 0.01226 -0.00270
O5 -0.13954 0.00554 0.67107
O6 -0.00521 -0.04200 -0.05809
O7 0.01094 0.00142 -0.00504
O8 0.00023 -0.00106 -0.00313
O9 -0.00242 0.00191 -0.00617
O10 -0.00095 -0.00034 0.00003
O11 -0.00414 -0.00236 -0.03913
O12 0.01585 0.00917 -0.06199
O13 -0.01233 0.02376 -0.01183
O14 0.00116 -0.01072 0.01430
O15 -0.00079 -0.00084 -0.00157
O16 -0.00413 0.00181 -0.01356
O17 -0.00695 -0.00320 -0.01296
O18 -0.00430 -0.00026 -0.01169
O19 0.01134 0.00244 0.00111
O20 -0.00437 -0.00062 -0.00263
O21 0.00016 0.00653 0.00624
O22 -0.00977 -0.00858 -0.00556
O23 0.00219 0.00301 0.00939
O24 -0.00117 -0.00403 -0.00123
Al1 -0.01018 -0.00564 -0.00175
Al2 0.00743 -0.01137 0.02286
Al3 -0.00220 0.00419 -0.00952
Al4 0.00155 0.01203 0.01614
Al5 0.00347 -0.00724 -0.00965
Al6 0.02038 0.00138 0.01991
Al7 0.02668 -0.00290 0.00758
Al8 0.00096 -0.00183 0.00733
Al9 0.00358 0.00150 0.00002
Al10 0.00088 0.06961 -0.12488
P1 -0.00713 -0.00097 0.01580
P2 0.10543 -0.07163 -0.40854
P3 -0.01379 0.00707 -0.00684
P4 -0.00053 -0.00068 -0.00150

O6 moved by 0.01500 0.00001 0.00003
N1 -0.04561 -0.17037 0.18972
N2 0.00588 0.00575 0.00337
N3 -0.00140 0.00428 0.00229
N4 0.00317 -0.00397 -0.00104
N5 -0.00831 -0.00542 -0.00232
N6 0.03994 0.17017 -0.18571
O1 0.00911 0.00836 -0.00383
O2 0.00357 0.00130 -0.00089
O3 -0.00127 0.00388 -0.00244
O4 0.00249 0.01473 0.00047
O5 -0.01063 0.00463 0.00081
O6 -0.37128 -0.26223 -0.22999
O7 0.00677 0.00081 0.00317
O8 0.00045 -0.00121 0.00193
O9 0.01818 -0.00829 0.00600
O10 0.00455 0.00413 -0.00160
O11 0.00244 0.00039 0.00115
O12 -0.01031 0.00410 -0.00142
O13 0.00123 0.00163 0.00393
O14 0.00667 -0.00964 0.00545
O15 -0.00344 0.00122 -0.00179
O16 -0.00258 0.00721 0.00662
O17 -0.00165 -0.00849 0.01169
O18 -0.00388 0.00033 -0.00629
O19 0.05744 0.04995 0.01554
O20 -0.00135 -0.00270 0.00068
O21 0.00089 0.00536 0.00367
O22 -0.00992 -0.00780 -0.00344
O23 0.00083 0.00075 0.00487
O24 0.01968 0.02468 0.00170
Al1 -0.03220 -0.00272 0.01314
Al2 0.00530 -0.00574 0.00761
Al3 0.00210 -0.00042 -0.00071
Al4 -0.00366 0.00894 -0.00540
Al5 -0.00168 0.00360 -0.00767
Al6 0.12187 0.00971 0.09301
Al7 0.01477 -0.00246 -0.01681
Al8 0.00495 -0.00749 -0.00040
Al9 -0.00029 0.00192 0.00047
Al10 -0.00601 -0.00199 -0.00851
P1 -0.00437 -0.00141 0.00972
P2 0.19423 0.18318 0.08458
P3 -0.00544 0.00327 0.00337
P4 -0.00123 -0.02193 0.00524

O6 moved by -0.01500 -0.00001 -0.00003
N1 -0.04477 -0.16855 0.18908
N2 0.00596 0.00570 0.00335
N3 -0.00100 0.00499 0.00091
N4 0.00140 -0.00510 0.00077
N5 -0.00837 -0.00536 -0.00246
N6 0.04033 0.16914 -0.18414
O1 0.00947 0.01068 -0.00360
O2 -0.00558 -0.00515 0.00412
O3 0.00324 -0.00586 0.00186
O4 0.00283 0.00235 -0.00173
O5 0.02206 -0.01210 -0.02116
O6 0.37658 0.25571 0.23299
O7 0.00835 0.00060 0.00220
O8 0.00066 -0.00352 -0.00109
O9 -0.02034 0.01073 -0.00622
O10 -0.00411 -0.00620 0.00028
O11 -0.00033 -0.00047 -0.00778
O12 0.01799 -0.02972 0.01041
O13 -0.00051 0.00333 -0.00420
O14 -0.00823 -0.00473 0.00468
O15 0.00078 -0.00062 0.00086
O16 -0.00062 -0.00216 -0.01328
O17 0.00314 0.00679 -0.00974
O18 -0.00645 0.00177 -0.00837
O19 -0.08472 -0.03897 -0.01769
O20 -0.00063 0.00075 0.00257
O21 -0.00160 0.00581 0.00298
O22 -0.00890 -0.00776 -0.00564
O23 0.00184 0.00294 0.00390
O24 -0.01757 -0.02728 -0.00424
Al1 0.02947 -0.00152 -0.00658
Al2 -0.00500 -0.00669 -0.00886
Al3 -0.00323 0.00625 -0.00370
Al4 0.00048 0.00002 0.00649
Al5 0.00072 0.00041 -0.00199
Al6 -0.12738 -0.01448 -0.10043
Al7 0.01493 -0.00295 -0.00098
Al8 -0.00030 0.00318 0.00158
Al9 0.00320 0.00270 -0.00241
Al10 -0.01164 -0.01037 0.00555
P1 -0.00381 0.00032 0.01134
P2 -0.17723 -0.15908 -0.07208
P3 -0.00138 0.00182 0.00407
P4 0.00029 0.02265 -0.00166

O6 moved by 0.00469 0.01425 0.00000
N1 -0.04546 -0.17010 0.19022
N2 0.00592 0.00582 0.00344
N3 -0.00070 0.00417 0.00167
N4 0.00222 -0.00386 -0.00056
N5 -0.00835 -0.00555 -0.00236
N6 0.03981 0.17019 -0.18654
O1 0.00827 0.00649 -0.00371
O2 0.00132 0.00355 -0.00031
O3 0.00069 0.00744 -0.00172
O4 0.00392 0.02081 0.00010
O5 0.01020 0.00851 0.03269
O6 -0.37455 -0.56533 -0.25892
O7 0.00868 0.00197 0.00046
O8 0.00049 0.00145 0.00203
O9 0.00623 -0.00650 0.00117
O10 0.00361 0.00713 -0.00141
O11 0.00134 -0.00184 0.00155
O12 0.01768 0.04501 -0.01024
O13 0.00233 -0.00189 0.00364
O14 0.00334 -0.01062 0.00695
O15 -0.00396 0.00810 0.00068
O16 0.00303 0.00671 0.01547
O17 -0.00314 -0.00922 -0.00237
O18 -0.00472 0.00183 -0.00726
O19 0.02757 0.01704 0.00722
O20 -0.00398 0.00069 0.00000
O21 -0.00031 0.00414 0.00296
O22 -0.00967 -0.00916 -0.00296
O23 -0.00079 0.00527 0.00091
O24 0.02564 0.02694 0.00258
Al1 -0.02007 -0.00264 0.00792
Al2 0.00777 -0.01225 0.02272
Al3 -0.00082 -0.01004 0.00078
Al4 -0.00065 0.00597 -0.00193
Al5 0.00079 0.00362 -0.00346
Al6 0.04477 0.02320 0.03512
Al7 0.01346 0.00576 -0.01639
Al8 0.00105 -0.01326 -0.00329
Al9 0.00458 -0.00469 -0.00035
Al10 -0.00507 0.00963 -0.01262
P1 -0.00566 -0.00356 0.01096
P2 0.24889 0.45418 0.15974
P3 -0.00415 0.00660 0.00229
P4 -0.00156 -0.03173 0.00307

O6 moved by -0.00469 -0.01425 0.00000
N1 -0.04492 -0.16882 0.18858
N2 0.00591 0.00563 0.00328
N3 -0.00169 0.00511 0.00151
N4 0.00231 -0.00522 0.00033
N5 -0.00833 -0.00523 -0.00242
N6 0.04044 0.16913 -0.18333
O1 0.01022 0.01253 -0.00371
O2 -0.00332 -0.00751 0.00351
O3 0.00127 -0.00932 0.00113
O4 0.00142 -0.00352 -0.00139
O5 0.00151 -0.01556 -0.05156
O6 0.35026 0.52670 0.23875
O7 0.00644 -0.00057 0.00487
O8 0.00064 -0.00616 -0.00118
O9 -0.00786 0.00870 -0.00105
O10 -0.00318 -0.00910 0.00008
O11 0.00079 0.00177 -0.00802
O12 -0.00918 -0.06787 0.01863
O13 -0.00157 0.00681 -0.00386
O14 -0.00484 -0.00373 0.00303
O15 0.00135 -0.00756 -0.00166
O16 -0.00631 -0.00159 -0.02220
O17 0.00454 0.00730 0.00456
O18 -0.00557 0.00022 -0.00735
O19 -0.05583 -0.00722 -0.00977
O20 0.00192 -0.00270 0.00320
O21 -0.00038 0.00706 0.00368
O22 -0.00913 -0.00640 -0.00612
O23 0.00349 -0.00158 0.00787
O24 -0.02356 -0.02918 -0.00511
Al1 0.01709 -0.00146 -0.00121
Al2 -0.00721 -0.00011 -0.02344
Al3 -0.00037 0.01591 -0.00521
Al4 -0.00253 0.00316 0.00279
Al5 -0.00179 0.00037 -0.00619
Al6 -0.04402 -0.02584 -0.03505
Al7 0.01619 -0.01121 -0.00152
Al8 0.00358 0.00886 0.00451
Al9 -0.00163 0.00932 -0.00158
Al10 -0.01250 -0.02177 0.00941
P1 -0.00256 0.00246 0.01008
P2 -0.20907 -0.40220 -0.13275
P3 -0.00265 -0.00161 0.00528
P4 0.00066 0.03202 0.00053

O6 moved by 0.00467 0.00108 0.01421
N1 -0.04535 -0.17067 0.19008
N2 0.00575 0.00579 0.00330
N3 -0.00068 0.00480 0.00170
N4 0.00143 -0.00466 0.00010
N5 -0.00825 -0.00536 -0.00236
N6 0.03960 0.17056 -0.18619
O1 0.00476 0.00763 -0.00024
O2 0.00211 0.00148 -0.00211
O3 -0.00129 0.00240 -0.00375
O4 0.00317 0.01282 -0.00109
O5 0.01577 0.04894 0.04536
O6 -0.34974 -0.29633 -0.36039
O7 0.00474 -0.00019 0.00572
O8 0.00029 -0.00040 0.00401
O9 0.01399 -0.00604 -0.00089
O10 0.00290 0.00247 -0.00247
O11 0.00610 0.00157 0.00885
O12 -0.00382 -0.01565 -0.01587
O13 0.00415 -0.00046 0.00838
O14 -0.00006 -0.00886 0.00652
O15 -0.00334 0.00402 -0.00290
O16 0.00355 0.01313 0.01552
O17 0.00913 -0.01929 0.02906
O18 -0.00416 0.00074 -0.00530
O19 0.03350 0.03032 -0.00686
O20 0.00029 -0.00458 -0.00009
O21 -0.00063 0.00440 0.00411
O22 -0.01231 -0.00695 0.00082
O23 0.00162 -0.00033 0.00410
O24 0.01332 0.01463 -0.00383
Al1 -0.01925 -0.00323 0.01371
Al2 0.00621 0.00171 0.00480
Al3 0.00104 0.00013 0.00305
Al4 -0.00987 0.00833 -0.00521
Al5 -0.00237 0.00519 -0.00898
Al6 0.12692 0.01377 0.12710
Al7 0.01253 -0.00367 -0.02793
Al8 0.00412 -0.01248 -0.00118
Al9 0.00054 0.00052 0.00251
Al10 -0.00610 0.00601 -0.02938
P1 -0.00309 -0.00165 0.00737
P2 0.15120 0.20970 0.17491
P3 0.00221 0.00392 -0.00151
P4 -0.00060 -0.01419 0.00740

O6 moved by -0.00467 -0.00108 -0.01421
N1 -0.04502 -0.16823 0.18871
N2 0.00609 0.00566 0.00342
N3 -0.00172 0.00448 0.00149
N4 0.00312 -0.00442 -0.00035
N5 -0.00844 -0.00542 -0.00242
N6 0.04064 0.16873 -0.18367
O1 0.01373 0.01140 -0.00722
O2 -0.00414 -0.00545 0.00534
O3 0.00324 -0.00436 0.00316
O4 0.00212 0.00425 -0.00012
O5 -0.00399 -0.05433 -0.06389
O6 0.35762 0.28710 0.36685
O7 0.01039 0.00161 -0.00033
O8 0.00084 -0.00436 -0.00317
O9 -0.01595 0.00838 0.00101
O10 -0.00243 -0.00451 0.00115
O11 -0.00405 -0.00166 -0.01542
O12 0.01164 -0.01041 0.02486
O13 -0.00340 0.00537 -0.00866
O14 -0.00152 -0.00546 0.00342
O15 0.00071 -0.00347 0.00199
O16 -0.00696 -0.00832 -0.02248
O17 -0.00794 0.01813 -0.02781
O18 -0.00616 0.00134 -0.00930
O19 -0.06240 -0.02037 0.00365
O20 -0.00229 0.00267 0.00340
O21 -0.00006 0.00678 0.00250
O22 -0.00645 -0.00862 -0.00997
O23 0.00106 0.00400 0.00464
O24 -0.01095 -0.01687 0.00146
Al1 0.01661 -0.00087 -0.00715
Al2 -0.00599 -0.01424 -0.00625
Al3 -0.00216 0.00574 -0.00744
Al4 0.00685 0.00063 0.00611
Al5 0.00136 -0.00115 -0.00064
Al6 -0.13801 -0.01907 -0.13492
Al7 0.01713 -0.00172 0.01026
Al8 0.00055 0.00829 0.00232
Al9 0.00235 0.00414 -0.00450
Al10 -0.01146 -0.01817 0.02620
P1 -0.00511 0.00056 0.01366
P2 -0.13015 -0.18371 -0.16532
P3 -0.00901 0.00108 0.00918
P4 -0.00030 0.01483 -0.00380

O7 moved by 0.01500 0.00001 0.00003
N1 -0.04457 -0.17125 0.19246
N2 0.00532 0.00667 0.00168
N3 -0.00074 0.00478 0.00145
N4 0.00171 -0.00493 0.00003
N5 -0.00601 -0.00728 -0.00041
N6 0.04317 0.17462 -0.18074
O1 0.00919 0.00909 -0.00350
O2 -0.00075 -0.00280 0.00237
O3 0.00012 -0.00165 -0.00220
O4 -0.00329 -0.00209 -0.00965
O5 0.00771 -0.00320 -0.01409
O6 -0.00029 0.00264 -0.00364
O7 -0.57680 -0.09083 0.27890
O8 0.00889 0.04383 -0.00324
O9 0.00692 -0.00158 -0.00059
O10 0.00161 -0.00154 -0.00262
O11 0.01147 -0.00381 -0.00101
O12 0.00183 -0.00941 -0.00403
O13 -0.00107 0.00593 -0.00105
O14 -0.00160 -0.00683 0.00419
O15 -0.00104 0.00195 0.00363
O16 -0.00404 0.01229 0.00096
O17 0.02734 0.03068 -0.01476
O18 0.07884 -0.01002 0.01966
O19 -0.01623 0.00581 -0.00193
O20 0.02790 -0.00355 -0.00660
O21 0.00252 0.00991 0.00170
O22 -0.01237 -0.00418 -0.00177
O23 -0.00407 0.00145 0.00044
O24 0.00197 -0.00337 -0.00226
Al1 -0.00034 -0.00115 0.00247
Al2 0.07850 0.00430 -0.08854
Al3 0.00405 0.00655 -0.00490
Al4 -0.03641 0.01641 -0.00774
Al5 0.00606 -0.00845 0.00798
Al6 -0.00285 -0.00877 0.00661
Al7 0.01030 -0.01643 -0.01688
Al8 0.01376 -0.01019 -0.01580
Al9 -0.00680 0.00452 0.00017
Al10 -0.01023 -0.00420 0.00026
P1 0.37968 0.03230 -0.15860
P2 0.00887 0.00242 0.01123
P3 -0.00337 -0.00117 0.00124
P4 -0.00484 0.00250 0.00903

O7 moved by -0.01500 -0.00001 -0.00003
N1 -0.04577 -0.16752 0.18617
N2 0.00647 0.00479 0.00502
N3 -0.00166 0.00451 0.00175
N4 0.00284 -0.00415 -0.00029
N5 -0.01065 -0.00348 -0.00436
N6 0.03705 0.16450 -0.18904
O1 0.00930 0.00996 -0.00394
O2 -0.00130 -0.00115 0.00088
O3 0.00180 -0.00025 0.00155
O4 0.00874 0.01899 0.00808
O5 0.00408 -0.00395 -0.00577
O6 0.00128 -0.00022 0.00202
O7 0.55718 0.08713 -0.26310
O8 -0.00768 -0.04792 0.00392
O9 -0.00880 0.00382 0.00069
O10 -0.00107 -0.00044 0.00128
O11 -0.00937 0.00367 -0.00557
O12 0.00627 -0.01578 0.01274
O13 0.00183 -0.00099 0.00078
O14 0.00003 -0.00751 0.00581
O15 -0.00164 -0.00134 -0.00453
O16 0.00077 -0.00727 -0.00753
O17 -0.02606 -0.03277 0.01690
O18 -0.08633 0.01205 -0.03387
O19 -0.01307 0.00385 -0.00094
O20 -0.03005 0.00166 0.01013
O21 -0.00321 0.00132 0.00493
O22 -0.00641 -0.01130 -0.00728
O23 0.00676 0.00223 0.00832
O24 0.00057 0.00118 -0.00019
Al1 -0.00239 -0.00295 0.00411
Al2 -0.08078 -0.01728 0.09405
Al3 -0.00517 -0.00072 0.00053
Al4 0.03332 -0.00723 0.00868
Al5 -0.00706 0.01247 -0.01759
Al6 0.00483 0.00557 -0.00506
Al7 0.01929 0.01106 -0.00092
Al8 -0.00890 0.00599 0.01692
Al9 0.00970 0.00001 -0.00226
Al10 -0.00734 -0.00800 -0.00340
P1 -0.35357 -0.02798 0.16226
P2 0.00570 0.01132 -0.00296
P3 -0.00337 0.00613 0.00628
P4 0.00385 -0.00202 -0.00524

O7 moved by 0.00469 0.01425 0.00000
N1 -0.04551 -0.17151 0.19201
N2 0.00548 0.00446 0.00290
N3 -0.00113 0.00517 0.00181
N4 0.00208 -0.00501 -0.00032
N5 -0.00902 -0.00268 -0.00264
N6 0.04406 0.17436 -0.18126
O1 0.00859 0.01086 -0.00330
O2 -0.00122 -0.00404 0.00246
O3 0.00207 -0.00184 0.00245
O4 -0.00385 0.02062 0.01962
O5 0.00662 -0.00281 -0.01202
O6 0.00035 0.00289 -0.00272
O7 -0.25679 -0.12699 0.12604
O8 0.04063 0.03919 -0.02695
O9 0.00415 0.00012 -0.00260
O10 -0.00172 -0.00165 0.00000
O11 0.00676 -0.00022 -0.00055
O12 0.00407 -0.01256 -0.00179
O13 -0.00062 0.00714 -0.00064
O14 -0.00136 -0.00605 0.00496
O15 0.00044 0.00070 0.00222
O16 -0.00243 0.01238 -0.00173
O17 0.03006 0.02390 -0.01428
O18 0.01780 -0.01414 0.00118
O19 -0.01547 0.00547 -0.00199
O20 0.00647 -0.00612 -0.00073
O21 0.00231 0.01156 0.00219
O22 -0.01129 -0.00033 0.00069
O23 -0.00071 0.00052 0.00185
O24 0.00151 0.00281 -0.00027
Al1 -0.00053 -0.00116 0.00379
Al2 0.03407 0.01464 -0.04667
Al3 0.00001 0.00652 -0.00467
Al4 -0.01658 0.01218 -0.00238
Al5 0.00352 -0.00562 0.00837
Al6 -0.00265 -0.01146 0.00682
Al7 0.00988 -0.01596 -0.01497
Al8 0.00027 -0.01490 -0.01272
Al9 -0.00063 0.00503 -0.00083
Al10 -0.00903 -0.00785 -0.00117
P1 0.14065 0.05558 -0.04429
P2 0.00819 0.00355 0.00873
P3 -0.00164 -0.00467 -0.00155
P4 0.00216 -0.00208 -0.00509

O7 moved by -0.00469 -0.01425 0.00000
N1 -0.04484 -0.16729 0.18669
N2 0.00635 0.00698 0.00382
N3 -0.00127 0.00411 0.00138
N4 0.00247 -0.00407 0.00008
N5 -0.00769 -0.00808 -0.00214
N6 0.03611 0.16485 -0.18860
O1 0.00994 0.00817 -0.00415
O2 -0.00079 0.00010 0.00074
O3 -0.00012 -0.00007 -0.00305
O4 0.00904 -0.00338 -0.02061
O5 0.00517 -0.00433 -0.00780
O6 0.00064 -0.00048 0.00111
O7 0.26642 0.12832 -0.11784
O8 -0.03787 -0.04227 0.02690
O9 -0.00609 0.00220 0.00267
O10 0.00217 -0.00036 -0.00133
O11 -0.00472 0.00018 -0.00602
O12 0.00395 -0.01263 0.01060
O13 0.00133 -0.00219 0.00038
O14 -0.00020 -0.00826 0.00500
O15 -0.00309 -0.00014 -0.00315
O16 -0.00085 -0.00738 -0.00485
O17 -0.02938 -0.02602 0.01653
O18 -0.02834 0.01604 -0.01592
O19 -0.01381 0.00420 -0.00086
O20 -0.00851 0.00421 0.00395
O21 -0.00298 -0.00037 0.00437
O22 -0.00749 -0.01538 -0.00989
O23 0.00340 0.00312 0.00690
O24 0.00103 -0.00496 -0.00216
Al1 -0.00222 -0.00301 0.00285
Al2 -0.03341 -0.02619 0.04552
Al3 -0.00115 -0.00067 0.00031
Al4 0.01365 -0.00337 0.00336
Al5 -0.00446 0.00967 -0.01791
Al6 0.00467 0.00826 -0.00530
Al7 0.01987 0.01061 -0.00281
Al8 0.00442 0.01055 0.01372
Al9 0.00355 -0.00036 -0.00110
Al10 -0.00855 -0.00440 -0.00199
P1 -0.14438 -0.05845 0.06310
P2 0.00636 0.01024 -0.00055
P3 -0.00523 0.00967 0.00922
P4 -0.00310 0.00259 0.00879

O7 moved by 0.00467 0.00108 0.01421
N1 -0.04314 -0.16849 0.19341
N2 0.00568 0.00593 0.00353
N3 -0.00121 0.00423 0.00144
N4 0.00240 -0.00422 0.00009
N5 -0.00771 -0.00715 -0.00237
N6 0.04526 0.17322 -0.17650
O1 0.00871 0.00951 -0.00337
O2 -0.00192 -0.00169 0.00497
O3 0.00422 -0.00179 0.00577
O4 -0.00210 0.03284 0.02189
O5 0.00497 -0.00396 -0.00300
O6 0.00070 -0.00063 0.00128
O7 0.08588 0.00327 -0.21581
O8 0.00184 -0.01192 -0.02061
O9 -0.00247 0.00134 0.00150
O10 -0.00266 -0.00087 0.00250
O11 -0.00094 -0.00037 -0.00873
O12 0.00185 -0.02030 0.01879
O13 0.00089 0.00140 -0.00055
O14 -0.00055 -0.00683 0.00751
O15 0.00027 0.00038 0.00044
O16 -0.00024 0.00080 -0.00668
O17 -0.00886 -0.00828 -0.00281
O18 0.04565 -0.00543 -0.03615
O19 -0.01231 0.00396 0.00153
O20 -0.00474 0.00051 0.00241
O21 -0.00059 0.00520 0.00429
O22 -0.00906 -0.00498 -0.00513
O23 0.00204 -0.00007 0.00805
O24 0.00106 0.00315 0.00172
Al1 -0.00239 -0.00327 -0.00153
Al2 -0.06718 -0.01855 0.12162
Al3 -0.00312 0.00439 -0.01040
Al4 0.00111 0.00775 0.00439
Al5 -0.00055 0.00732 -0.00640
Al6 0.00138 -0.00015 0.00024
Al7 0.01384 -0.00243 -0.00077
Al8 -0.00640 -0.00993 0.00968
Al9 0.00472 0.00169 -0.00407
Al10 -0.00732 -0.00752 -0.00252
P1 -0.05240 0.00686 0.11355
P2 0.00440 0.01660 -0.00958
P3 -0.00243 0.00162 0.00125
P4 0.00343 -0.00312 -0.01491

O7 moved by -0.00467 -0.00108 -0.01421
N1 -0.04742 -0.17046 0.18510
N2 0.00615 0.00554 0.00319
N3 -0.00120 0.00505 0.00176
N4 0.00215 -0.00485 -0.00033
N5 -0.00897 -0.00361 -0.00240
N6 0.03474 0.16589 -0.19372
O1 0.00979 0.00952 -0.00406
O2 -0.00009 -0.00225 -0.00177
O3 -0.00225 -0.00010 -0.00634
O4 0.00728 -0.01509 -0.02278
O5 0.00681 -0.00324 -0.01672
O6 0.00026 0.00299 -0.00291
O7 -0.06218 -0.00045 0.21532
O8 -0.00098 0.00663 0.02155
O9 0.00056 0.00097 -0.00150
O10 0.00308 -0.00113 -0.00380
O11 0.00298 0.00029 0.00219
O12 0.00608 -0.00507 -0.00969
O13 -0.00011 0.00348 0.00033
O14 -0.00102 -0.00752 0.00250
O15 -0.00291 0.00019 -0.00142
O16 -0.00299 0.00421 0.00003
O17 0.01021 0.00663 0.00454
O18 -0.05558 0.00748 0.02127
O19 -0.01692 0.00567 -0.00436
O20 0.00253 -0.00246 0.00085
O21 -0.00014 0.00594 0.00237
O22 -0.00972 -0.01063 -0.00397
O23 0.00071 0.00376 0.00077
O24 0.00148 -0.00519 -0.00412
Al1 -0.00041 -0.00085 0.00815
Al2 0.06197 0.00525 -0.11812
Al3 0.00191 0.00140 0.00604
Al4 -0.00401 0.00117 -0.00341
Al5 -0.00054 -0.00321 -0.00345
Al6 0.00063 -0.00309 0.00139
Al7 0.01583 -0.00290 -0.01703
Al8 0.01093 0.00557 -0.00825
Al9 -0.00174 0.00295 0.00214
Al10 -0.01027 -0.00467 -0.00069
P1 0.04190 -0.00822 -0.09100
P2 0.01012 -0.00256 0.01760
P3 -0.00434 0.00344 0.00632
P4 -0.00430 0.00353 0.01840

O8 moved by 0.01500 0.00001 0.00003
N1 -0.04519 -0.16971 0.18999
N2 0.00995 0.00392 0.00100
N3 -0.00086 0.00475 0.00166
N4 0.00186 -0.00483 -0.00022
N5 -0.00772 -0.00506 -0.00136
N6 0.04002 0.16994 -0.18560
O1 0.01140 0.01002 -0.00355
O2 -0.00099 -0.00196 0.00280
O3 0.00022 -0.00118 -0.00173
O4 0.00595 0.00701 -0.01167
O5 0.00649 -0.00406 -0.00970
O6 0.00039 0.00117 -0.00105
O7 0.01582 0.03888 -0.00146
O8 -0.10947 0.00203 0.00201
O9 0.00081 -0.00003 0.00055
O10 0.00228 -0.00104 -0.00129
O11 0.00374 -0.00262 -0.00474
O12 0.00400 -0.01191 0.00351
O13 0.00111 -0.00764 0.00292
O14 -0.00042 -0.00574 0.00435
O15 -0.00253 0.00078 0.00866
O16 -0.00610 -0.00091 -0.00663
O17 0.00343 -0.00010 -0.00015
O18 -0.00053 -0.02392 -0.00115
O19 -0.01563 0.00488 -0.00125
O20 0.00253 -0.00151 0.00205
O21 0.00161 0.01410 -0.00301
O22 -0.01128 -0.00635 -0.00354
O23 0.00301 0.00362 0.01415
O24 0.00165 -0.00255 -0.00200
Al1 -0.00053 -0.00214 0.00328
Al2 -0.00597 -0.00727 0.00660
Al3 -0.00082 0.00143 -0.00706
Al4 -0.00914 0.00783 -0.00004
Al5 0.02779 -0.00317 0.00326
Al6 -0.00048 -0.00065 0.00219
Al7 0.01693 -0.00118 -0.00824
Al8 0.03155 -0.00780 -0.00901
Al9 -0.00236 0.00289 -0.00461
Al10 -0.01343 -0.00360 -0.00129
P1 0.04117 -0.00376 0.00785
P2 0.00822 0.00643 0.00414
P3 -0.00606 -0.00306 0.00171
P4 -0.00241 0.00406 0.00764

O8 moved by -0.01500 -0.00001 -0.00003
N1 -0.04519 -0.16921 0.18882
N2 0.00204 0.00742 0.00562
N3 -0.00155 0.00453 0.00154
N4 0.00269 -0.00425 -0.00004
N5 -0.00899 -0.00565 -0.00338
N6 0.04024 0.16938 -0.18427
O1 0.00710 0.00904 -0.00389
O2 -0.00103 -0.00201 0.00042
O3 0.00174 -0.00073 0.00114
O4 -0.00067 0.01014 0.01055
O5 0.00529 -0.00309 -0.01009
O6 0.00059 0.00124 -0.00057
O7 -0.00077 -0.03824 0.00700
O8 0.11000 -0.00600 -0.00058
O9 -0.00271 0.00233 -0.00052
O10 -0.00182 -0.00096 -0.00004
O11 -0.00170 0.00258 -0.00182
O12 0.00403 -0.01335 0.00534
O13 -0.00037 0.01270 -0.00320
O14 -0.00114 -0.00857 0.00564
O15 -0.00014 -0.00020 -0.00953
O16 0.00286 0.00595 0.00004
O17 -0.00209 -0.00154 0.00198
O18 -0.00994 0.02562 -0.01340
O19 -0.01364 0.00478 -0.00159
O20 -0.00456 -0.00045 0.00121
O21 -0.00229 -0.00283 0.00955
O22 -0.00751 -0.00918 -0.00557
O23 -0.00033 0.00005 -0.00551
O24 0.00089 0.00044 -0.00043
Al1 -0.00223 -0.00200 0.00333
Al2 0.00628 -0.00523 -0.00761
Al3 -0.00032 0.00446 0.00268
Al4 0.00613 0.00117 0.00101
Al5 -0.02847 0.00707 -0.01270
Al6 0.00247 -0.00259 -0.00060
Al7 0.01276 -0.00424 -0.00957
Al8 -0.02653 0.00309 0.00894
Al9 0.00529 0.00177 0.00263
Al10 -0.00414 -0.00869 -0.00188
P1 -0.04936 0.00345 0.01344
P2 0.00632 0.00743 0.00400
P3 -0.00074 0.00801 0.00589
P4 0.00150 -0.00363 -0.00402

O8 moved by 0.00469 0.01425 0.00000
N1 -0.04551 -0.16986 0.18877
N2 0.00583 0.00427 0.00274
N3 -0.00163 0.00533 0.00204
N4 0.00254 -0.00553 -0.00077
N5 -0.00891 -0.00488 -0.00228
N6 0.03911 0.16981 -0.18527
O1 0.01172 0.01341 -0.00299
O2 -0.00061 -0.00466 0.00115
O3 0.00104 -0.00264 -0.00051
O4 0.00214 -0.00098 -0.00543
O5 0.00455 0.00070 -0.01097
O6 0.00155 0.00463 0.00048
O7 0.05314 0.03825 -0.02400
O8 -0.02896 -0.23688 0.00830
O9 -0.00312 0.00555 -0.00309
O10 -0.00009 -0.00313 -0.00160
O11 -0.00579 0.01161 0.00002
O12 0.00436 -0.01011 0.00029
O13 -0.01408 0.02600 -0.00960
O14 0.00092 0.00077 0.00183
O15 0.00039 -0.00635 0.00534
O16 -0.01334 0.03247 0.02090
O17 0.00588 0.01231 -0.00215
O18 -0.03075 0.01410 -0.03342
O19 -0.01489 0.00676 -0.00251
O20 -0.00277 -0.00317 -0.00149
O21 0.01287 0.02281 -0.01143
O22 -0.00615 0.00149 -0.00424
O23 -0.00084 -0.00549 0.00340
O24 -0.00037 -0.00436 0.00046
Al1 -0.00115 -0.00531 0.00693
Al2 -0.01385 -0.00564 0.02040
Al3 -0.00007 0.00761 -0.00458
Al4 0.01345 -0.00443 0.00420
Al5 0.00769 0.03673 0.00170
Al6 0.00447 -0.01336 -0.00641
Al7 0.01540 -0.02728 -0.00934
Al8 0.00903 0.04308 0.00446
Al9 0.00055 0.00970 0.00179
Al10 0.00040 -0.01987 -0.00278
P1 0.00427 0.07998 0.03674
P2 0.00710 0.00063 0.00667
P3 -0.01530 -0.02050 0.00254
P4 -0.00017 0.00645 0.00370

O8 moved by -0.00469 -0.01425 0.00000
N1 -0.04487 -0.16904 0.19001
N2 0.00598 0.00721 0.00399
N3 -0.00078 0.00395 0.00115
N4 0.00201 -0.00355 0.00052
N5 -0.00775 -0.00591 -0.00249
N6 0.04115 0.16948 -0.18456
O1 0.00679 0.00560 -0.00446
O2 -0.00142 0.00076 0.00208
O3 0.00092 0.00073 -0.00009
O4 0.00321 0.01818 0.00407
O5 0.00725 -0.00786 -0.00884
O6 -0.00056 -0.00223 -0.00209
O7 -0.03924 -0.03864 0.02991
O8 0.03166 0.24658 -0.00723
O9 0.00123 -0.00327 0.00318
O10 0.00056 0.00112 0.00027
O11 0.00790 -0.01172 -0.00660
O12 0.00366 -0.01513 0.00859
O13 0.01465 -0.02101 0.00921
O14 -0.00249 -0.01511 0.00815
O15 -0.00306 0.00696 -0.00631
O16 0.00988 -0.02718 -0.02718
O17 -0.00461 -0.01401 0.00403
O18 0.02078 -0.01264 0.01898
O19 -0.01438 0.00290 -0.00033
O20 0.00075 0.00128 0.00478
O21 -0.01353 -0.01167 0.01781
O22 -0.01263 -0.01705 -0.00492
O23 0.00359 0.00919 0.00550
O24 0.00289 0.00218 -0.00286
Al1 -0.00160 0.00115 -0.00035
Al2 0.01426 -0.00703 -0.02161
Al3 -0.00111 -0.00182 0.00018
Al4 -0.01652 0.01340 -0.00324
Al5 -0.00896 -0.03240 -0.01262
Al6 -0.00248 0.01019 0.00796
Al7 0.01434 0.02188 -0.00841
Al8 -0.00448 -0.04792 -0.00288
Al9 0.00241 -0.00512 -0.00379
Al10 -0.01804 0.00772 -0.00037
P1 -0.01249 -0.09306 -0.01578
P2 0.00743 0.01324 0.00147
P3 0.00850 0.02558 0.00514
P4 -0.00077 -0.00590 -0.00002

O8 moved by 0.00467 0.00108 0.01421
N1 -0.04524 -0.16889 0.18975
N2 0.00640 0.00585 0.00320
N3 -0.00099 0.00476 0.00163
N4 0.00197 -0.00491 -0.00011
N5 -0.00859 -0.00603 -0.00250
N6 0.03998 0.16925 -0.18530
O1 0.00795 0.00911 -0.00480
O2 -0.00069 -0.00446 0.00655
O3 0.00318 -0.00118 0.00529
O4 -0.00774 0.00863 0.01360
O5 0.00506 -0.00354 -0.00605
O6 0.00196 0.00260 0.00225
O7 0.01041 -0.01076 -0.01879
O8 -0.02998 -0.01710 -0.31759
O9 -0.00057 0.00099 0.00243
O10 -0.00210 -0.00092 0.00331
O11 0.00032 -0.00177 -0.00931
O12 0.00444 -0.01464 0.00685
O13 0.00318 -0.00839 -0.00310
O14 -0.00080 -0.00971 0.00811
O15 0.00463 -0.00192 0.02165
O16 -0.00883 0.02234 0.00189
O17 0.00173 0.00257 -0.00076
O18 0.00851 -0.05188 -0.01761
O19 -0.01432 0.00445 0.00056
O20 0.00020 -0.00241 0.00129
O21 -0.01031 -0.00840 0.00774
O22 -0.00752 -0.00797 -0.00910
O23 0.01368 0.00573 0.02846
O24 0.00017 -0.00015 0.00223
Al1 -0.00159 -0.00087 -0.00235
Al2 -0.00097 -0.00159 0.00298
Al3 -0.00474 0.00025 -0.01903
Al4 -0.00641 0.00765 0.00324
Al5 0.01814 -0.01467 0.06472
Al6 0.00183 -0.00724 -0.00530
Al7 0.01528 -0.00702 0.00385
Al8 0.00121 0.04030 0.13581
Al9 -0.00390 0.00729 -0.00702
Al10 -0.00873 -0.00540 -0.00097
P1 0.00498 0.05727 0.09742
P2 0.00653 0.00696 -0.00234
P3 0.00014 0.00989 0.00928
P4 0.00216 -0.00407 -0.01213

O8 moved by -0.00467 -0.00108 -0.01421
N1 -0.04515 -0.17003 0.18904
N2 0.00540 0.00562 0.00354
N3 -0.00141 0.00452 0.00156
N4 0.00258 -0.00418 -0.00014
N5 -0.00810 -0.00475 -0.00229
N6 0.04028 0.17006 -0.18456
O1 0.01057 0.00995 -0.00263
O2 -0.00133 0.00039 -0.00331
O3 -0.00127 -0.00075 -0.00587
O4 0.01289 0.00848 -0.01480
O5 0.00673 -0.00360 -0.01372
O6 -0.00099 -0.00016 -0.00387
O7 0.00531 0.01269 0.02374
O8 0.03415 0.00273 0.31250
O9 -0.00134 0.00134 -0.00242
O10 0.00258 -0.00109 -0.00463
O11 0.00174 0.00175 0.00276
O12 0.00359 -0.01061 0.00197
O13 -0.00244 0.01340 0.00289
O14 -0.00075 -0.00459 0.00188
O15 -0.00719 0.00248 -0.02224
O16 0.00547 -0.01708 -0.00846
O17 -0.00033 -0.00412 0.00255
O18 -0.01884 0.05347 0.00280
O19 -0.01495 0.00522 -0.00340
O20 -0.00223 0.00041 0.00191
O21 0.00972 0.01971 -0.00110
O22 -0.01126 -0.00754 0.00000
O23 -0.01127 -0.00204 -0.02015
O24 0.00237 -0.00195 -0.00465
Al1 -0.00117 -0.00325 0.00896
Al2 0.00118 -0.01085 -0.00375
Al3 0.00368 0.00578 0.01456
Al4 0.00348 0.00127 -0.00224
Al5 -0.02055 0.02276 -0.08083
Al6 0.00018 0.00390 0.00687
Al7 0.01439 0.00149 -0.02161
Al8 0.00164 -0.03964 -0.12228
Al9 0.00671 -0.00249 0.00509
Al10 -0.00884 -0.00689 -0.00221
P1 -0.01321 -0.05821 -0.07597
P2 0.00801 0.00684 0.01047
P3 -0.00696 -0.00496 -0.00171
P4 -0.00307 0.00450 0.01572

O9 moved by 0.01500 0.00001 0.00003
N1 -0.04475 -0.16909 0.18898
N2 0.00607 0.00576 0.00347
N3 -0.00230 0.00561 0.00132
N4 0.00792 -0.00248 0.00193
N5 -0.00849 -0.00549 -0.00255
N6 0.03979 0.16938 -0.18496
O1 0.00861 0.00968 -0.00420
O2 -0.00327 -0.01742 -0.00565
O3 0.00271 -0.00225 0.00053
O4 0.00322 0.00765 -0.00053
O5 0.01049 -0.00301 -0.00988
O6 0.01983 0.00223 0.00861
O7 0.01544 0.00352 -0.00172
O8 0.00233 -0.00524 0.00048
O9 -0.27710 0.10799 0.15425
O10 -0.00205 -0.00174 -0.00001
O11 -0.00662 -0.00023 -0.00609
O12 0.01107 -0.01236 0.00911
O13 0.00026 0.00161 -0.00189
O14 -0.00420 -0.00536 0.00043
O15 0.00042 -0.00217 0.00110
O16 0.00073 -0.00646 -0.00641
O17 0.04933 0.00576 -0.04484
O18 0.00196 -0.00937 0.00837
O19 0.01510 0.00474 -0.01192
O20 -0.00490 0.01034 0.00051
O21 -0.00047 0.00549 0.00238
O22 -0.00593 -0.00940 -0.00839
O23 0.00175 0.00002 0.00338
O24 -0.00392 -0.01045 0.00161
Al1 0.06868 -0.03826 -0.06915
Al2 -0.00950 -0.02058 -0.00261
Al3 -0.00503 0.00771 -0.00105
Al4 0.03855 0.01105 -0.02160
Al5 -0.00066 0.00324 -0.00390
Al6 0.09878 -0.05547 -0.00621
Al7 0.01695 0.00666 0.00514
Al8 -0.00085 0.00355 0.00049
Al9 0.00880 0.00351 -0.00607
Al10 -0.00793 -0.00580 -0.00089
P1 -0.01360 0.00074 0.00677
P2 -0.02323 0.00110 -0.00706
P3 -0.00431 0.00124 0.00819
P4 0.00036 0.00404 0.00048

O9 moved by -0.01500 -0.00001 -0.00003
N1 -0.04563 -0.16983 0.18981
N2 0.00577 0.00569 0.00325
N3 -0.00008 0.00359 0.00187
N4 -0.00353 -0.00662 -0.00225
N5 -0.00819 -0.00529 -0.00223
N6 0.04046 0.16994 -0.18491
O1 0.00990 0.00935 -0.00324
O2 0.00144 0.01339 0.00884
O3 -0.00077 0.00037 -0.00114
O4 0.00208 0.00955 -0.00071
O5 0.00125 -0.00413 -0.00982
O6 -0.01867 0.00008 -0.01015
O7 -0.00028 -0.00207 0.00706
O8 -0.00120 0.00051 0.00038
O9 0.26868 -0.09995 -0.15736
O10 0.00252 -0.00026 -0.00132
O11 0.00864 0.00018 -0.00031
O12 -0.00306 -0.01283 -0.00028
O13 0.00048 0.00333 0.00166
O14 0.00266 -0.00893 0.00948
O15 -0.00306 0.00272 -0.00201
O16 -0.00400 0.01146 -0.00021
O17 -0.04685 -0.00725 0.04544
O18 -0.01218 0.01149 -0.02301
O19 -0.04468 0.00494 0.00938
O20 0.00272 -0.01235 0.00278
O21 -0.00022 0.00569 0.00424
O22 -0.01284 -0.00618 -0.00077
O23 0.00093 0.00363 0.00538
O24 0.00640 0.00856 -0.00411
Al1 -0.07199 0.03555 0.07977
Al2 0.00995 0.00795 0.00158
Al3 0.00388 -0.00181 -0.00333
Al4 -0.04207 -0.00253 0.02313
Al5 -0.00035 0.00079 -0.00576
Al6 -0.09030 0.04546 0.00736
Al7 0.01281 -0.01201 -0.02287
Al8 0.00551 -0.00785 0.00066
Al9 -0.00589 0.00124 0.00413
Al10 -0.00968 -0.00643 -0.00237
P1 0.00534 -0.00184 0.01424
P2 0.03786 0.01262 0.01514
P3 -0.00249 0.00374 -0.00055
P4 -0.00128 -0.00366 0.00311

O9 moved by 0.00469 0.01425 0.00000
N1 -0.04591 -0.16875 0.19012
N2 0.00632 0.00590 0.00319
N3 -0.00045 0.00458 0.00145
N4 0.00494 -0.00152 0.00129
N5 -0.00865 -0.00555 -0.00238
N6 0.04030 0.16910 -0.18499
O1 0.00909 0.00964 -0.00386
O2 -0.01350 0.02160 0.01671
O3 -0.00391 0.00639 -0.00374
O4 0.00342 0.01633 0.00335
O5 0.00706 -0.00503 -0.01046
O6 -0.00255 -0.00308 -0.00180
O7 0.00745 0.00137 0.00235
O8 -0.00001 0.00152 0.00027
O9 0.01140 -0.20451 0.06242
O10 0.00700 0.00624 0.00049
O11 -0.00149 -0.00475 -0.00043
O12 0.00747 -0.01557 0.00776
O13 0.00055 0.00294 0.00043
O14 -0.00102 -0.01135 0.00038
O15 -0.00389 0.00557 -0.00250
O16 -0.00655 0.00400 0.00101
O17 0.01599 -0.01467 -0.01385
O18 -0.01349 0.00487 -0.01781
O19 -0.00786 -0.00107 -0.00401
O20 0.01219 0.01926 -0.00789
O21 0.00042 0.00619 0.00208
O22 -0.00796 -0.00919 -0.00550
O23 0.00148 0.00500 0.00552
O24 -0.00434 0.04481 -0.01234
Al1 -0.01309 0.04081 0.02994
Al2 -0.01120 -0.00710 -0.00174
Al3 0.00713 -0.00526 -0.00371
Al4 0.01444 0.07015 -0.05625
Al5 -0.00178 -0.00086 -0.00428
Al6 -0.01497 0.04776 -0.00102
Al7 0.01695 0.00391 -0.00848
Al8 0.00572 -0.00887 -0.00054
Al9 -0.00033 -0.01518 -0.00406
Al10 -0.00829 -0.00560 -0.00196
P1 -0.00061 -0.00276 0.01428
P2 0.00242 0.01500 0.00155
P3 -0.00430 0.00166 0.00679
P4 -0.00557 -0.02391 0.00215

O9 moved by -0.00469 -0.01425 0.00000
N1 -0.04448 -0.17015 0.18868
N2 0.00552 0.00556 0.00353
N3 -0.00201 0.00465 0.00171
N4 -0.00046 -0.00761 -0.00157
N5 -0.00804 -0.00523 -0.00240
N6 0.03996 0.17021 -0.18487
O1 0.00941 0.00942 -0.00359
O2 0.01124 -0.02521 -0.01314
O3 0.00590 -0.00836 0.00320
O4 0.00191 0.00082 -0.00462
O5 0.00475 -0.00215 -0.00936
O6 0.00346 0.00550 0.00015
O7 0.00766 0.00001 0.00301
O8 0.00114 -0.00624 0.00057
O9 -0.01551 0.20732 -0.05756
O10 -0.00654 -0.00825 -0.00180
O11 0.00357 0.00469 -0.00606
O12 0.00059 -0.00975 0.00112
O13 0.00020 0.00202 -0.00069
O14 -0.00053 -0.00292 0.00947
O15 0.00123 -0.00497 0.00156
O16 0.00333 0.00106 -0.00763
O17 -0.01477 0.01282 0.01577
O18 0.00312 -0.00280 0.00312
O19 -0.02131 0.01073 0.00113
O20 -0.01388 -0.02068 0.01080
O21 -0.00111 0.00503 0.00454
O22 -0.01083 -0.00636 -0.00363
O23 0.00122 -0.00130 0.00327
O24 0.00715 -0.04778 0.01025
Al1 0.01073 -0.04584 -0.02438
Al2 0.01147 -0.00522 0.00069
Al3 -0.00828 0.01111 -0.00070
Al4 -0.01745 -0.06005 0.05344
Al5 0.00076 0.00484 -0.00538
Al6 0.01859 -0.05144 0.00239
Al7 0.01272 -0.00937 -0.00933
Al8 -0.00107 0.00453 0.00174
Al9 0.00331 0.01971 0.00202
Al10 -0.00931 -0.00665 -0.00121
P1 -0.00760 0.00167 0.00676
P2 0.01207 -0.00100 0.00659
P3 -0.00250 0.00325 0.00087
P4 0.00467 0.02438 0.00145

O9 moved by 0.00467 0.00108 0.01421
N1 -0.04500 -0.17020 0.19059
N2 0.00587 0.00559 0.00346
N3 -0.00160 0.00508 0.00197
N4 0.00654 -0.00228 0.00117
N5 -0.00838 -0.00518 -0.00261
N6 0.03929 0.16973 -0.18577
O1 0.01446 0.00830 0.00209
O2 -0.01001 0.01815 0.00374
O3 0.00090 -0.00162 -0.00010
O4 0.00328 0.00590 -0.00475
O5 0.00599 -0.00278 -0.00338
O6 0.01163 0.00035 -0.00100
O7 0.00919 -0.00087 0.00329
O8 0.00152 -0.00617 0.00294
O9 0.07235 0.02196 -0.33733
O10 -0.00058 -0.00180 -0.00242
O11 -0.00495 0.00432 0.02295
O12 0.00417 -0.00962 -0.00087
O13 -0.00154 0.00615 0.00412
O14 -0.00428 -0.01736 0.03931
O15 -0.00162 0.00259 -0.00617
O16 -0.00448 0.00726 -0.00569
O17 -0.02755 -0.00541 0.00263
O18 0.00664 -0.01261 0.00728
O19 -0.02195 0.00633 -0.00224
O20 -0.00454 -0.00798 -0.00443
O21 -0.00279 0.00142 0.00673
O22 -0.01388 -0.00757 0.00518
O23 0.00190 0.00292 0.00725
O24 0.00136 -0.01594 -0.00545
Al1 -0.05607 0.04374 0.14747
Al2 0.00266 -0.00079 0.00849
Al3 0.00165 -0.00189 -0.00358
Al4 -0.00331 -0.03153 0.10037
Al5 0.00137 0.00308 -0.00988
Al6 0.01996 -0.00884 0.04149
Al7 0.02473 -0.00943 -0.01578
Al8 0.00133 -0.00224 0.00497
Al9 -0.00121 -0.00153 0.00993
Al10 -0.01420 -0.01190 -0.01568
P1 -0.01109 0.00174 0.00202
P2 0.00529 -0.00271 0.00155
P3 -0.00353 0.01839 -0.01861
P4 0.00050 0.00524 0.00473

O9 moved by -0.00467 -0.00108 -0.01421
N1 -0.04539 -0.16871 0.18820
N2 0.00596 0.00586 0.00326
N3 -0.00080 0.00414 0.00121
N4 -0.00210 -0.00683 -0.00143
N5 -0.00829 -0.00560 -0.00216
N6 0.04099 0.16958 -0.18408
O1 0.00406 0.01070 -0.00950
O2 0.00790 -0.02204 -0.00059
O3 0.00101 -0.00025 -0.00052
O4 0.00201 0.01130 0.00352
O5 0.00585 -0.00439 -0.01650
O6 -0.01057 0.00199 -0.00067
O7 0.00588 0.00227 0.00210
O8 -0.00041 0.00148 -0.00208
O9 -0.06925 -0.02887 0.33865
O10 0.00107 -0.00018 0.00108
O11 0.00721 -0.00440 -0.03000
O12 0.00387 -0.01563 0.00970
O13 0.00231 -0.00126 -0.00438
O14 0.00257 0.00296 -0.02875
O15 -0.00103 -0.00200 0.00525
O16 0.00123 -0.00220 -0.00086
O17 0.02883 0.00383 -0.00038
O18 -0.01704 0.01490 -0.02200
O19 -0.00719 0.00331 -0.00070
O20 0.00245 0.00587 0.00779
O21 0.00206 0.00971 -0.00010
O22 -0.00497 -0.00800 -0.01418
O23 0.00078 0.00074 0.00149
O24 0.00114 0.01404 0.00287
Al1 0.04752 -0.04462 -0.13457
Al2 -0.00218 -0.01166 -0.00955
Al3 -0.00278 0.00776 -0.00079
Al4 0.00192 0.04581 -0.10674
Al5 -0.00236 0.00095 0.00023
Al6 -0.01858 0.00600 -0.04025
Al7 0.00486 0.00401 -0.00213
Al8 0.00336 -0.00212 -0.00385
Al9 0.00409 0.00620 -0.01185
Al10 -0.00341 -0.00028 0.01258
P1 0.00295 -0.00285 0.01904
P2 0.00913 0.01660 0.00666
P3 -0.00323 -0.01323 0.02606
P4 -0.00143 -0.00492 -0.00113

O10 moved by 0.01500 0.00001 0.00003
N1 -0.04375 -0.17063 0.18999
N2 0.00568 0.00553 0.00352
N3 -0.00129 0.00326 0.00497
N4 0.00286 -0.00478 -0.00133
N5 -0.00810 -0.00529 -0.00295
N6 0.03915 0.17004 -0.18514
O1 0.00898 0.01001 -0.00308
O2 0.02188 0.01382 -0.00245
O3 0.07731 -0.00227 0.01202
O4 0.04695 0.00696 -0.03928
O5 0.00595 -0.00377 -0.00867
O6 0.00482 0.00337 0.00041
O7 0.00891 -0.00179 -0.00060
O8 0.00263 -0.00339 -0.00266
O9 -0.00323 0.00905 -0.00072
O10 -0.80747 -0.25192 0.01998
O11 0.00082 0.00091 -0.00270
O12 0.00322 -0.01777 0.00496
O13 -0.00011 0.00167 -0.00141
O14 -0.00135 -0.00451 0.00417
O15 0.03201 -0.00194 0.00767
O16 0.00372 0.00518 -0.00834
O17 -0.00103 0.00380 0.00041
O18 -0.00178 0.00118 -0.00515
O19 -0.01079 0.00586 -0.00148
O20 -0.00491 0.01473 0.01850
O21 -0.00219 0.00594 0.00383
O22 -0.00908 -0.00738 -0.00447
O23 0.01458 -0.00086 -0.00477
O24 0.02927 0.03977 -0.01742
Al1 -0.00129 -0.01419 0.00385
Al2 0.01445 0.00195 0.00332
Al3 -0.03880 0.00908 0.00456
Al4 -0.00473 -0.00291 -0.00146
Al5 0.00267 0.00545 0.00136
Al6 -0.00699 -0.01807 0.00993
Al7 0.01492 -0.00510 -0.00741
Al8 -0.02029 -0.00551 0.00172
Al9 0.10764 0.05742 0.06932
Al10 -0.00911 -0.00624 -0.00258
P1 -0.00810 0.00141 0.01100
P2 0.00293 0.00868 0.00087
P3 -0.00283 0.00058 0.00270
P4 0.53588 0.14265 -0.07506

O10 moved by -0.01500 -0.00001 -0.00003
N1 -0.04661 -0.16828 0.18881
N2 0.00616 0.00592 0.00320
N3 -0.00108 0.00599 -0.00173
N4 0.00167 -0.00429 0.00107
N5 -0.00858 -0.00549 -0.00182
N6 0.04110 0.16926 -0.18471
O1 0.00952 0.00903 -0.00435
O2 -0.02412 -0.01812 0.00566
O3 -0.07328 0.00041 -0.01207
O4 -0.04114 0.01016 0.03714
O5 0.00584 -0.00338 -0.01114
O6 -0.00384 -0.00094 -0.00204
O7 0.00623 0.00319 0.00595
O8 -0.00149 -0.00135 0.00347
O9 0.00134 -0.00673 0.00073
O10 0.76290 0.23783 -0.00352
O11 0.00126 -0.00099 -0.00384
O12 0.00470 -0.00740 0.00389
O13 0.00086 0.00328 0.00116
O14 -0.00022 -0.00986 0.00584
O15 -0.03496 0.00253 -0.00884
O16 -0.00698 -0.00009 0.00172
O17 0.00234 -0.00538 0.00144
O18 -0.00848 0.00087 -0.00947
O19 -0.01852 0.00378 -0.00138
O20 0.00314 -0.01633 -0.01488
O21 0.00147 0.00518 0.00275
O22 -0.00970 -0.00821 -0.00465
O23 -0.01188 0.00462 0.01375
O24 -0.02668 -0.04137 0.01475
Al1 -0.00148 0.01013 0.00277
Al2 -0.01387 -0.01449 -0.00450
Al3 0.03763 -0.00319 -0.00903
Al4 0.00154 0.01180 0.00239
Al5 -0.00377 -0.00145 -0.01097
Al6 0.00897 0.01481 -0.00836
Al7 0.01475 -0.00030 -0.01038
Al8 0.02494 0.00115 -0.00050
Al9 -0.11371 -0.05896 -0.07844
Al10 -0.00848 -0.00599 -0.00058
P1 -0.00013 -0.00247 0.01005
P2 0.01163 0.00510 0.00734
P3 -0.00392 0.00449 0.00487
P4 -0.48510 -0.12449 0.06844

O10 moved by 0.00469 0.01425 0.00000
N1 -0.04417 -0.17030 0.18916
N2 0.00557 0.00548 0.00344
N3 -0.00207 0.00555 0.00003
N4 0.00294 -0.00499 0.00038
N5 -0.00809 -0.00519 -0.00259
N6 0.03961 0.16995 -0.18466
O1 0.01009 0.01043 -0.00338
O2 0.01959 0.00878 -0.00118
O3 0.02624 -0.01462 0.00408
O4 0.00795 -0.00756 -0.00854
O5 0.00589 -0.00141 -0.01033
O6 0.00677 0.00839 0.00097
O7 0.00746 -0.00053 0.00200
O8 0.00116 -0.00479 -0.00026
O9 -0.00238 0.01110 -0.00137
O10 -0.48281 -0.26083 -0.02312
O11 0.00136 0.00216 -0.00286
O12 -0.00177 -0.00415 0.00365
O13 -0.00060 0.00270 -0.00093
O14 -0.00116 -0.00347 0.00405
O15 0.01157 -0.00505 0.00275
O16 0.00294 0.00371 -0.01007
O17 -0.00021 0.00579 0.00093
O18 -0.00183 0.00141 -0.00543
O19 -0.01429 0.00877 -0.00206
O20 0.00348 0.01797 0.02732
O21 -0.00077 0.00787 0.00654
O22 -0.00970 -0.00606 -0.00432
O23 0.00439 -0.00213 0.00139
O24 0.06400 0.05261 -0.02301
Al1 -0.00074 -0.01586 0.00353
Al2 0.01288 -0.00713 -0.00492
Al3 -0.01825 0.01073 0.00129
Al4 -0.00645 -0.00658 -0.00068
Al5 0.00272 0.00521 -0.00466
Al6 -0.01002 -0.02382 0.01313
Al7 0.01565 -0.00678 -0.00787
Al8 -0.00672 0.00119 0.00261
Al9 0.08554 0.06943 0.06047
Al10 -0.00955 -0.00816 -0.00138
P1 -0.00598 0.00167 0.00989
P2 0.00612 -0.00423 0.00648
P3 -0.00464 -0.00221 0.00232
P4 0.28831 0.15494 -0.04284

O10 moved by -0.00469 -0.01425 0.00000
N1 -0.04622 -0.16860 0.18965
N2 0.00627 0.00598 0.00328
N3 -0.00034 0.00372 0.00318
N4 0.00161 -0.00409 -0.00064
N5 -0.00860 -0.00559 -0.00219
N6 0.04066 0.16936 -0.18521
O1 0.00842 0.00859 -0.00405
O2 -0.02201 -0.01288 0.00442
O3 -0.02453 0.01243 -0.00472
O4 -0.00326 0.02454 0.00765
O5 0.00591 -0.00575 -0.00946
O6 -0.00573 -0.00596 -0.00259
O7 0.00767 0.00197 0.00338
O8 -0.00005 0.00007 0.00115
O9 0.00046 -0.00878 0.00139
O10 0.47198 0.25892 0.02985
O11 0.00072 -0.00226 -0.00371
O12 0.00988 -0.02115 0.00517
O13 0.00135 0.00222 0.00068
O14 -0.00042 -0.01089 0.00597
O15 -0.01426 0.00569 -0.00372
O16 -0.00616 0.00126 0.00340
O17 0.00155 -0.00744 0.00090
O18 -0.00852 0.00068 -0.00920
O19 -0.01498 0.00087 -0.00078
O20 -0.00554 -0.01996 -0.02451
O21 0.00005 0.00329 0.00011
O22 -0.00909 -0.00951 -0.00478
O23 -0.00170 0.00583 0.00738
O24 -0.05955 -0.05305 0.02003
Al1 -0.00198 0.01177 0.00305
Al2 -0.01263 -0.00551 0.00387
Al3 0.01732 -0.00499 -0.00571
Al4 0.00337 0.01559 0.00166
Al5 -0.00374 -0.00117 -0.00498
Al6 0.01196 0.02054 -0.01148
Al7 0.01402 0.00142 -0.00990
Al8 0.01150 -0.00538 -0.00150
Al9 -0.08903 -0.06655 -0.06687
Al10 -0.00804 -0.00404 -0.00180
P1 -0.00220 -0.00280 0.01116
P2 0.00841 0.01808 0.00166
P3 -0.00213 0.00728 0.00521
P4 -0.27244 -0.15376 0.04354

O10 moved by 0.00467 0.00108 0.01421
N1 -0.04444 -0.17030 0.18953
N2 0.00535 0.00543 0.00320
N3 -0.00040 0.00228 0.00605
N4 0.00254 -0.00514 -0.00128
N5 -0.00803 -0.00512 -0.00258
N6 0.03939 0.16981 -0.18494
O1 0.01040 0.01046 -0.00240
O2 0.00527 0.00100 -0.00415
O3 0.06352 -0.00231 -0.00130
O4 -0.02667 0.00589 0.00138
O5 0.00626 -0.00429 -0.01033
O6 0.00129 0.00190 -0.00181
O7 0.00609 0.00118 0.00536
O8 0.00059 -0.00357 0.00373
O9 -0.00109 0.00507 -0.00230
O10 -0.24466 -0.11795 -0.16711
O11 0.00111 0.00152 -0.00101
O12 0.00288 -0.01246 0.00009
O13 -0.00024 0.00345 0.00141
O14 -0.00075 -0.00544 0.00427
O15 0.01242 -0.00074 -0.00358
O16 0.00027 0.00178 -0.00477
O17 -0.00106 0.00418 0.00104
O18 -0.00183 0.00171 -0.00385
O19 -0.01392 0.00534 -0.00247
O20 0.00599 0.02454 0.02280
O21 0.00058 0.01084 0.00745
O22 -0.00981 -0.00597 -0.00195
O23 0.00038 0.00193 0.00539
O24 0.01151 0.01599 -0.02127
Al1 -0.00160 -0.00518 0.00617
Al2 0.01054 -0.01312 0.00038
Al3 -0.01759 0.00725 0.00649
Al4 -0.00676 -0.00485 -0.00175
Al5 0.00268 0.00079 -0.01114
Al6 -0.00225 -0.00836 0.00573
Al7 0.01550 -0.00422 -0.01205
Al8 0.00143 0.00222 -0.00334
Al9 0.10404 0.06241 0.09310
Al10 -0.00914 -0.00695 -0.00391
P1 -0.00447 -0.00022 0.00617
P2 0.00616 0.00754 0.00667
P3 -0.00590 -0.00337 0.00066
P4 0.08441 0.02507 0.07217

O10 moved by -0.00467 -0.00108 -0.01421
N1 -0.04595 -0.16861 0.18927
N2 0.00649 0.00602 0.00352
N3 -0.00203 0.00707 -0.00298
N4 0.00200 -0.00390 0.00106
N5 -0.00866 -0.00566 -0.00219
N6 0.04088 0.16950 -0.18492
O1 0.00811 0.00858 -0.00504
O2 -0.00733 -0.00503 0.00742
O3 -0.06077 0.00031 0.00068
O4 0.03185 0.01123 -0.00236
O5 0.00554 -0.00287 -0.00950
O6 -0.00037 0.00047 0.00018
O7 0.00904 0.00026 0.00003
O8 0.00051 -0.00114 -0.00284
O9 -0.00080 -0.00286 0.00238
O10 0.25649 0.12240 0.17045
O11 0.00097 -0.00162 -0.00556
O12 0.00513 -0.01272 0.00876
O13 0.00099 0.00148 -0.00165
O14 -0.00082 -0.00890 0.00571
O15 -0.01536 0.00134 0.00259
O16 -0.00358 0.00322 -0.00177
O17 0.00242 -0.00590 0.00082
O18 -0.00854 0.00037 -0.01079
O19 -0.01538 0.00431 -0.00038
O20 -0.00815 -0.02713 -0.02005
O21 -0.00126 0.00041 -0.00079
O22 -0.00899 -0.00959 -0.00716
O23 0.00229 0.00176 0.00340
O24 -0.00938 -0.01841 0.01878
Al1 -0.00115 0.00110 0.00044
Al2 -0.01037 0.00052 -0.00155
Al3 0.01667 -0.00141 -0.01095
Al4 0.00372 0.01396 0.00270
Al5 -0.00367 0.00320 0.00147
Al6 0.00434 0.00534 -0.00430
Al7 0.01418 -0.00111 -0.00574
Al8 0.00348 -0.00652 0.00447
Al9 -0.10981 -0.06270 -0.09868
Al10 -0.00846 -0.00526 0.00077
P1 -0.00370 -0.00091 0.01488
P2 0.00840 0.00631 0.00154
P3 -0.00090 0.00837 0.00695
P4 -0.08808 -0.02530 -0.06906

O11 moved by 0.01500 0.00001 0.00003
N1 -0.04688 -0.16638 0.18599
N2 0.00617 0.00575 0.00351
N3 -0.00125 0.00357 0.00190
N4 0.00310 -0.00314 -0.00076
N5 -0.00864 -0.00580 -0.00238
N6 0.05428 0.17525 -0.19262
O1 0.02533 0.01998 0.00792
O2 -0.00037 -0.00273 0.00048
O3 0.00024 -0.00010 -0.00094
O4 0.00280 0.00802 -0.00096
O5 0.00073 -0.00291 -0.00265
O6 0.00187 0.00105 0.00415
O7 0.01802 0.00333 -0.00302
O8 0.00328 -0.01043 -0.00060
O9 -0.00858 0.00098 -0.00390
O10 0.00001 -0.00059 -0.00055
O11 -0.18758 0.00339 -0.07616
O12 0.00643 -0.01142 0.01011
O13 0.00300 -0.02905 -0.01686
O14 0.00247 -0.00906 0.00642
O15 -0.00056 -0.00099 -0.00157
O16 0.00097 -0.00852 0.00103
O17 0.04538 0.01473 0.05676
O18 0.00641 -0.01828 -0.01170
O19 -0.01388 0.00455 -0.00122
O20 -0.00566 0.00369 0.00293
O21 0.00547 0.00645 0.00322
O22 0.00140 -0.01126 -0.01014
O23 0.00230 0.00022 0.00364
O24 -0.00002 -0.00102 -0.00059
Al1 -0.00328 -0.00074 0.00426
Al2 -0.00679 -0.02172 -0.00121
Al3 -0.00138 0.00151 0.00037
Al4 0.03286 0.00976 0.01045
Al5 -0.00661 0.00908 -0.00498
Al6 0.01035 0.00483 -0.00981
Al7 0.05904 -0.00944 -0.00166
Al8 -0.00031 0.00544 0.00205
Al9 0.00328 0.00146 -0.00037
Al10 0.03251 0.01167 0.02724
P1 -0.01708 0.00493 0.00936
P2 0.00587 0.00704 -0.00311
P3 -0.02522 0.00708 0.00398
P4 0.00050 -0.00017 0.00193

O11 moved by -0.01500 -0.00001 -0.00003
N1 -0.04353 -0.17245 0.19271
N2 0.00567 0.00569 0.00321
N3 -0.00116 0.00570 0.00129
N4 0.00142 -0.00594 0.00052
N5 -0.00804 -0.00497 -0.00240
N6 0.02634 0.16427 -0.17749
O1 -0.00687 -0.00114 -0.01551
O2 -0.00165 -0.00123 0.00271
O3 0.00170 -0.00180 0.00033
O4 0.00250 0.00918 -0.00028
O5 0.01106 -0.00424 -0.01704
O6 -0.00089 0.00136 -0.00573
O7 -0.00284 -0.00191 0.00839
O8 -0.00216 0.00574 0.00148
O9 0.00668 0.00129 0.00378
O10 0.00045 -0.00141 -0.00079
O11 0.18088 0.00065 0.06882
O12 0.00160 -0.01384 -0.00120
O13 -0.00248 0.03392 0.01661
O14 -0.00404 -0.00527 0.00351
O15 -0.00209 0.00157 0.00064
O16 -0.00425 0.01353 -0.00760
O17 -0.04321 -0.01613 -0.05355
O18 -0.01665 0.02051 -0.00280
O19 -0.01540 0.00511 -0.00163
O20 0.00360 -0.00567 0.00030
O21 -0.00621 0.00471 0.00340
O22 -0.02017 -0.00435 0.00097
O23 0.00039 0.00347 0.00513
O24 0.00256 -0.00109 -0.00184
Al1 0.00049 -0.00338 0.00242
Al2 0.00718 0.00916 0.00014
Al3 0.00022 0.00433 -0.00474
Al4 -0.03591 -0.00167 -0.01061
Al5 0.00566 -0.00515 -0.00469
Al6 -0.00825 -0.00807 0.01139
Al7 -0.02253 0.00046 -0.01534
Al8 0.00497 -0.00978 -0.00089
Al9 -0.00037 0.00320 -0.00158
Al10 -0.04923 -0.02378 -0.03025
P1 0.00880 -0.00605 0.01159
P2 0.00869 0.00682 0.01118
P3 0.01848 -0.00200 0.00370
P4 -0.00140 0.00061 0.00168

O11 moved by 0.00469 0.01425 0.00000
N1 -0.04746 -0.16608 0.18810
N2 0.00631 0.00633 0.00339
N3 -0.00050 0.00322 0.00155
N4 0.00206 -0.00259 -0.00009
N5 -0.00868 -0.00630 -0.00223
N6 0.05259 0.17024 -0.19152
O1 0.02885 0.01560 0.00813
O2 -0.00110 -0.00144 0.00260
O3 0.00041 0.00067 -0.00076
O4 0.00326 0.01149 -0.00003
O5 0.00463 -0.00921 -0.00496
O6 0.00132 -0.00077 0.00237
O7 0.00725 0.00248 0.00168
O8 -0.00106 0.00760 -0.00179
O9 -0.00352 -0.00359 0.00355
O10 0.00107 0.00105 0.00051
O11 -0.05391 -0.27517 -0.27433
O12 0.00561 -0.01385 0.00996
O13 -0.03250 0.04433 0.03148
O14 0.00180 -0.01199 0.01005
O15 -0.00209 0.00309 -0.00007
O16 -0.00926 0.00512 -0.01126
O17 0.03044 -0.01225 0.03349
O18 -0.02103 0.01204 -0.00470
O19 -0.01445 0.00316 0.00021
O20 0.00012 0.00541 0.00849
O21 -0.00035 0.00789 0.00454
O22 -0.00713 -0.01333 -0.00715
O23 0.00313 0.00824 0.00720
O24 0.00150 0.00049 -0.00185
Al1 -0.00153 0.00098 -0.00066
Al2 -0.00586 -0.01356 -0.00531
Al3 -0.00201 -0.00108 -0.00188
Al4 0.00621 0.09916 0.08574
Al5 0.00446 -0.01492 -0.00552
Al6 0.00529 0.00988 0.00105
Al7 0.02972 0.03837 0.00479
Al8 0.00376 -0.01117 0.00177
Al9 0.00324 -0.00296 -0.00556
Al10 0.02025 0.09378 0.09398
P1 0.00127 -0.00749 0.01830
P2 0.00658 0.01011 -0.00432
P3 -0.01796 0.01116 -0.00051
P4 -0.00068 -0.00415 0.00152

O11 moved by -0.00469 -0.01425 0.00000
N1 -0.04294 -0.17275 0.19067
N2 0.00551 0.00513 0.00333
N3 -0.00192 0.00606 0.00165
N4 0.00248 -0.00650 -0.00016
N5 -0.00799 -0.00449 -0.00254
N6 0.02786 0.16898 -0.17846
O1 -0.01053 0.00337 -0.01576
O2 -0.00093 -0.00253 0.00062
O3 0.00154 -0.00258 0.00016
O4 0.00206 0.00570 -0.00121
O5 0.00716 0.00207 -0.01465
O6 -0.00035 0.00320 -0.00398
O7 0.00785 -0.00109 0.00371
O8 0.00218 -0.01230 0.00265
O9 0.00165 0.00583 -0.00362
O10 -0.00059 -0.00304 -0.00183
O11 0.05738 0.27507 0.26906
O12 0.00240 -0.01144 -0.00110
O13 0.03383 -0.03966 -0.03228
O14 -0.00338 -0.00232 -0.00009
O15 -0.00057 -0.00250 -0.00086
O16 0.00604 -0.00003 0.00466
O17 -0.02908 0.01013 -0.03154
O18 0.01055 -0.00990 -0.00982
O19 -0.01484 0.00650 -0.00305
O20 -0.00210 -0.00732 -0.00510
O21 -0.00035 0.00329 0.00208
O22 -0.01171 -0.00222 -0.00192
O23 -0.00044 -0.00455 0.00156
O24 0.00105 -0.00259 -0.00058
Al1 -0.00123 -0.00509 0.00731
Al2 0.00618 0.00119 0.00419
Al3 0.00087 0.00693 -0.00250
Al4 -0.01016 -0.08712 -0.07877
Al5 -0.00541 0.01887 -0.00416
Al6 -0.00329 -0.01319 0.00060
Al7 0.00014 -0.04371 -0.02259
Al8 0.00091 0.00679 -0.00062
Al9 -0.00029 0.00757 0.00355
Al10 -0.03909 -0.10825 -0.10400
P1 -0.00944 0.00637 0.00275
P2 0.00802 0.00373 0.01240
P3 0.01126 -0.00621 0.00808
P4 -0.00024 0.00458 0.00209

O11 moved by 0.00467 0.00108 0.01421
N1 -0.04371 -0.16867 0.19096
N2 0.00645 0.00575 0.00352
N3 -0.00118 0.00452 0.00165
N4 0.00248 -0.00431 0.00039
N5 -0.00863 -0.00557 -0.00246
N6 0.03580 0.16687 -0.18583
O1 0.02866 0.01846 0.00361
O2 -0.00316 0.00009 0.00597
O3 0.00248 -0.00202 0.00259
O4 0.00285 0.00829 0.00058
O5 0.00017 -0.00222 0.02956
O6 0.00514 0.00436 0.01130
O7 0.01273 0.00362 -0.00538
O8 -0.00015 -0.00017 -0.00589
O9 -0.00615 0.00451 0.02647
O10 0.00077 -0.00048 0.00154
O11 -0.12275 -0.26781 -0.46789
O12 0.00670 -0.01442 0.01866
O13 -0.02325 0.03973 0.00713
O14 0.00191 -0.01065 0.01200
O15 -0.00122 -0.00002 0.00192
O16 0.00436 -0.01160 -0.00423
O17 0.07044 0.01698 0.05193
O18 -0.01457 0.00852 -0.01460
O19 -0.01970 0.00479 0.00466
O20 -0.00148 0.00849 0.00554
O21 0.00102 0.00704 0.00455
O22 -0.00520 -0.01117 -0.01104
O23 0.00215 0.00524 0.00798
O24 0.00101 -0.00425 0.00150
Al1 0.00526 -0.00343 -0.01018
Al2 -0.00950 -0.02402 -0.00427
Al3 -0.00048 0.00223 -0.00784
Al4 0.00940 0.09961 0.14775
Al5 0.00330 -0.00797 -0.00500
Al6 -0.00348 0.01349 -0.01811
Al7 0.03578 0.00689 0.04336
Al8 0.00215 0.00172 0.00327
Al9 0.00333 -0.00113 -0.00609
Al10 0.03287 0.09518 0.16580
P1 -0.00341 -0.00261 0.02354
P2 0.01260 0.00420 -0.02619
P3 -0.02023 0.00961 0.00020
P4 -0.00161 0.00233 -0.00295

O11 moved by -0.00467 -0.00108 -0.01421
N1 -0.04665 -0.17030 0.18787
N2 0.00539 0.00570 0.00321
N3 -0.00122 0.00474 0.00155
N4 0.00207 -0.00475 -0.00064
N5 -0.00805 -0.00520 -0.00232
N6 0.04429 0.17240 -0.18391
O1 -0.01032 0.00039 -0.01108
O2 0.00111 -0.00399 -0.00274
O3 -0.00051 0.00010 -0.00317
O4 0.00247 0.00890 -0.00184
O5 0.01168 -0.00500 -0.05006
O6 -0.00419 -0.00203 -0.01300
O7 0.00244 -0.00219 0.01070
O8 0.00128 -0.00453 0.00678
O9 0.00421 -0.00213 -0.02604
O10 -0.00030 -0.00151 -0.00287
O11 0.12711 0.27041 0.46579
O12 0.00134 -0.01077 -0.00986
O13 0.02406 -0.03468 -0.00696
O14 -0.00351 -0.00370 -0.00197
O15 -0.00144 0.00060 -0.00287
O16 -0.00762 0.01663 -0.00245
O17 -0.06718 -0.01823 -0.04912
O18 0.00444 -0.00661 -0.00010
O19 -0.00950 0.00486 -0.00753
O20 -0.00056 -0.01041 -0.00233
O21 -0.00179 0.00412 0.00209
O22 -0.01371 -0.00436 0.00200
O23 0.00053 -0.00154 0.00081
O24 0.00153 0.00210 -0.00394
Al1 -0.00799 -0.00075 0.01676
Al2 0.00988 0.01143 0.00327
Al3 -0.00067 0.00363 0.00341
Al4 -0.01361 -0.08154 -0.13771
Al5 -0.00422 0.01188 -0.00468
Al6 0.00544 -0.01660 0.01972
Al7 -0.00512 -0.01276 -0.06127
Al8 0.00250 -0.00606 -0.00209
Al9 -0.00039 0.00574 0.00415
Al10 -0.05445 -0.11873 -0.18336
P1 -0.00488 0.00150 -0.00263
P2 0.00182 0.00972 0.03450
P3 0.01365 -0.00458 0.00732
P4 0.00069 -0.00187 0.00657

O12 moved by 0.01500 0.00001 0.00003
N1 -0.04536 -0.17016 0.18944
N2 0.00568 0.00555 0.00334
N3 -0.00107 0.00425 0.00198
N4 0.00222 -0.00427 -0.00037
N5 -0.00816 -0.00524 -0.00228
N6 0.04005 0.17002 -0.18561
O1 0.01037 0.00921 -0.00285
O2 0.00595 0.00091 -0.00010
O3 -0.00170 0.00395 -0.00029
O4 -0.00232 0.01108 -0.00120
O5 -0.00749 0.00162 -0.01807
O6 -0.01357 0.02009 -0.00583
O7 0.00534 0.00149 0.00114
O8 0.00054 -0.00199 0.00086
O9 0.00612 0.00241 -0.00227
O10 -0.00050 -0.00682 -0.00117
O11 0.00347 0.00085 -0.00130
O12 -0.12263 0.07393 -0.12441
O13 -0.00050 0.00328 0.00104
O14 0.00372 -0.00772 0.00806
O15 -0.00041 0.00096 -0.00146
O16 -0.00170 0.00506 -0.00270
O17 0.00373 0.01087 0.01708
O18 -0.00142 0.00165 -0.00799
O19 0.02204 -0.04099 0.03058
O20 0.01066 -0.00671 0.01220
O21 -0.00003 0.00485 0.00442
O22 -0.01048 -0.00744 -0.00276
O23 0.00136 0.00198 0.00437
O24 0.00116 -0.00084 -0.00181
Al1 -0.02581 -0.00844 0.00665
Al2 0.03351 -0.01448 0.04479
Al3 -0.00271 -0.00123 -0.00270
Al4 -0.00996 0.00115 -0.00186
Al5 0.00010 0.00309 -0.00613
Al6 -0.00396 -0.00807 0.00062
Al7 0.01587 -0.00602 -0.01386
Al8 0.00235 -0.00415 0.00071
Al9 -0.00727 0.00698 0.00317
Al10 -0.01004 -0.00768 -0.00215
P1 -0.00509 -0.00118 0.01139
P2 0.10498 -0.04849 0.04486
P3 -0.00484 0.00420 -0.00050
P4 0.00782 0.00249 0.00293

O12 moved by -0.01500 -0.00001 -0.00003
N1 -0.04502 -0.16875 0.18936
N2 0.00616 0.00591 0.00338
N3 -0.00133 0.00503 0.00122
N4 0.00233 -0.00481 0.00013
N5 -0.00852 -0.00554 -0.00250
N6 0.04022 0.16930 -0.18425
O1 0.00817 0.00983 -0.00460
O2 -0.00798 -0.00484 0.00334
O3 0.00363 -0.00584 -0.00029
O4 0.00767 0.00610 -0.00004
O5 0.01931 -0.00860 -0.00195
O6 0.01474 -0.01755 0.00412
O7 0.00979 -0.00008 0.00422
O8 0.00058 -0.00272 -0.00001
O9 -0.00803 -0.00018 0.00228
O10 0.00098 0.00495 -0.00015
O11 -0.00138 -0.00095 -0.00529
O12 0.13057 -0.10051 0.13439
O13 0.00123 0.00167 -0.00131
O14 -0.00526 -0.00664 0.00196
O15 -0.00226 -0.00034 0.00052
O16 -0.00156 -0.00002 -0.00388
O17 -0.00231 -0.01266 -0.01541
O18 -0.00891 0.00043 -0.00668
O19 -0.05050 0.04939 -0.03263
O20 -0.01288 0.00490 -0.00922
O21 -0.00066 0.00633 0.00222
O22 -0.00832 -0.00813 -0.00635
O23 0.00131 0.00171 0.00441
O24 0.00143 -0.00124 -0.00062
Al1 0.02307 0.00435 -0.00009
Al2 -0.03231 0.00213 -0.04579
Al3 0.00158 0.00701 -0.00173
Al4 0.00687 0.00792 0.00287
Al5 -0.00110 0.00090 -0.00353
Al6 0.00580 0.00491 0.00085
Al7 0.01383 0.00065 -0.00393
Al8 0.00233 -0.00022 0.00045
Al9 0.01025 -0.00245 -0.00513
Al10 -0.00758 -0.00460 -0.00089
P1 -0.00308 0.00007 0.00969
P2 -0.09203 0.06446 -0.03794
P3 -0.00199 0.00083 0.00805
P4 -0.00882 -0.00215 0.00070

O12 moved by 0.00469 0.01425 0.00000
N1 -0.04519 -0.16915 0.18929
N2 0.00603 0.00563 0.00349
N3 -0.00098 0.00470 0.00105
N4 0.00220 -0.00463 0.00009
N5 -0.00830 -0.00535 -0.00254
N6 0.04011 0.16953 -0.18449
O1 0.01123 0.01124 -0.00529
O2 -0.00039 -0.00570 0.00330
O3 0.00635 0.01394 0.00596
O4 0.00788 0.04491 -0.01140
O5 0.00364 -0.00055 -0.03447
O6 0.01189 0.05692 -0.01387
O7 0.00988 -0.00003 -0.00633
O8 0.00124 0.00002 -0.00186
O9 0.00148 -0.00140 0.00247
O10 -0.00500 0.00732 0.00016
O11 0.00297 -0.00133 -0.00472
O12 0.04396 -0.45033 0.25937
O13 -0.00117 0.00538 -0.00233
O14 -0.00153 -0.00677 0.00253
O15 0.00060 0.00323 0.00004
O16 0.00032 0.00916 -0.00249
O17 0.00672 -0.00057 0.01729
O18 -0.00342 -0.00066 -0.00882
O19 -0.03941 0.00247 -0.01056
O20 -0.00953 -0.00470 -0.00479
O21 0.00033 0.00834 0.00311
O22 -0.00919 -0.00784 -0.00517
O23 0.00166 0.00483 0.00495
O24 0.00545 0.01281 -0.00039
Al1 0.00438 0.00845 -0.00009
Al2 0.00292 0.01276 -0.01433
Al3 -0.00879 -0.00123 -0.00618
Al4 -0.00443 0.01459 0.00077
Al5 0.00041 -0.00320 -0.00325
Al6 -0.01883 -0.00985 -0.01449
Al7 0.01580 -0.00467 -0.00970
Al8 -0.00636 -0.01102 0.00562
Al9 0.00832 0.00122 -0.00102
Al10 -0.01052 -0.01076 0.00852
P1 -0.00819 -0.00172 0.01411
P2 -0.01242 0.33172 -0.17349
P3 -0.00609 -0.00112 0.00670
P4 0.00398 -0.02656 -0.00682

O12 moved by -0.00469 -0.01425 0.00000
N1 -0.04519 -0.16976 0.18951
N2 0.00580 0.00582 0.00323
N3 -0.00143 0.00458 0.00215
N4 0.00235 -0.00445 -0.00034
N5 -0.00838 -0.00542 -0.00223
N6 0.04015 0.16979 -0.18537
O1 0.00726 0.00780 -0.00214
O2 -0.00159 0.00173 -0.00009
O3 -0.00429 -0.01551 -0.00638
O4 -0.00250 -0.02702 0.00973
O5 0.00824 -0.00643 0.01504
O6 -0.01136 -0.05716 0.01284
O7 0.00520 0.00140 0.01175
O8 -0.00012 -0.00478 0.00272
O9 -0.00337 0.00375 -0.00247
O10 0.00534 -0.00925 -0.00148
O11 -0.00085 0.00127 -0.00179
O12 -0.04246 0.44579 -0.27057
O13 0.00193 -0.00045 0.00210
O14 -0.00006 -0.00756 0.00745
O15 -0.00322 -0.00269 -0.00100
O16 -0.00359 -0.00407 -0.00418
O17 -0.00533 -0.00091 -0.01550
O18 -0.00689 0.00273 -0.00579
O19 0.01035 0.00753 0.00768
O20 0.00758 0.00265 0.00811
O21 -0.00104 0.00286 0.00352
O22 -0.00962 -0.00771 -0.00393
O23 0.00105 -0.00118 0.00385
O24 -0.00298 -0.01497 -0.00206
Al1 -0.00708 -0.01257 0.00672
Al2 -0.00252 -0.02556 0.01393
Al3 0.00759 0.00716 0.00176
Al4 0.00124 -0.00562 0.00013
Al5 -0.00143 0.00721 -0.00643
Al6 0.02104 0.00645 0.01637
Al7 0.01387 -0.00079 -0.00814
Al8 0.01101 0.00673 -0.00441
Al9 -0.00545 0.00352 -0.00088
Al10 -0.00708 -0.00147 -0.01174
P1 0.00004 0.00066 0.00691
P2 0.03331 -0.33731 0.20005
P3 -0.00066 0.00612 0.00086
P4 -0.00483 0.02710 0.01048

O12 moved by 0.00467 0.00108 0.01421
N1 -0.04576 -0.17095 0.18980
N2 0.00549 0.00572 0.00335
N3 -0.00121 0.00489 0.00201
N4 0.00220 -0.00475 -0.00040
N5 -0.00820 -0.00536 -0.00239
N6 0.03908 0.17037 -0.18699
O1 0.00539 0.00692 -0.00008
O2 0.00326 0.00186 -0.00257
O3 0.00005 0.00719 -0.00423
O4 -0.00166 -0.01218 -0.00250
O5 -0.00513 -0.04879 0.05796
O6 -0.00817 -0.00119 -0.02093
O7 -0.00080 -0.00266 0.01856
O8 -0.00025 -0.00590 0.00339
O9 0.00573 0.00316 -0.00728
O10 0.00015 -0.00299 -0.00515
O11 0.00719 0.00386 0.00938
O12 -0.14921 0.28758 -0.50796
O13 0.00350 -0.00115 0.00630
O14 0.00082 -0.00852 0.00875
O15 -0.00168 -0.00028 -0.00417
O16 -0.00230 0.00554 -0.00281
O17 0.02223 0.02547 0.03007
O18 -0.00542 0.00183 -0.00574
O19 0.02689 -0.03248 0.00389
O20 0.01631 -0.00867 0.00916
O21 -0.00096 0.00365 0.00506
O22 -0.01203 -0.00594 0.00056
O23 0.00185 0.00069 0.00488
O24 0.00056 -0.00436 -0.00497
Al1 -0.02074 -0.01024 0.01125
Al2 0.05094 -0.03191 0.17994
Al3 -0.00281 0.00021 0.00087
Al4 -0.01303 -0.00199 -0.00241
Al5 -0.00131 0.00742 -0.00889
Al6 0.00070 -0.00901 0.01389
Al7 0.01382 -0.01127 -0.02340
Al8 0.00731 0.00118 -0.00055
Al9 -0.00520 0.00685 0.00929
Al10 -0.00661 0.00289 -0.02342
P1 0.00435 0.00243 0.00421
P2 0.07230 -0.18132 0.22704
P3 0.00081 0.00486 -0.00357
P4 0.00157 0.00735 0.02075

O12 moved by -0.00467 -0.00108 -0.01421
N1 -0.04462 -0.16795 0.18898
N2 0.00635 0.00573 0.00338
N3 -0.00120 0.00438 0.00118
N4 0.00235 -0.00433 0.00016
N5 -0.00847 -0.00542 -0.00239
N6 0.04117 0.16893 -0.18286
O1 0.01308 0.01209 -0.00738
O2 -0.00532 -0.00583 0.00581
O3 0.00190 -0.00906 0.00364
O4 0.00706 0.02969 0.00132
O5 0.01645 0.04054 -0.07628
O6 0.00934 0.00446 0.01909
O7 0.01605 0.00412 -0.01343
O8 0.00139 0.00123 -0.00255
O9 -0.00764 -0.00089 0.00743
O10 0.00034 0.00098 0.00387
O11 -0.00516 -0.00396 -0.01597
O12 0.16100 -0.30354 0.52958
O13 -0.00273 0.00605 -0.00656
O14 -0.00242 -0.00580 0.00118
O15 -0.00097 0.00089 0.00329
O16 -0.00094 -0.00053 -0.00373
O17 -0.02139 -0.02775 -0.02890
O18 -0.00488 0.00024 -0.00887
O19 -0.05589 0.04152 -0.00711
O20 -0.01863 0.00688 -0.00602
O21 0.00026 0.00753 0.00154
O22 -0.00674 -0.00965 -0.00971
O23 0.00082 0.00301 0.00384
O24 0.00203 0.00233 0.00259
Al1 0.01811 0.00613 -0.00466
Al2 -0.05501 0.02451 -0.19934
Al3 0.00170 0.00563 -0.00524
Al4 0.01004 0.01104 0.00331
Al5 0.00031 -0.00343 -0.00070
Al6 0.00107 0.00581 -0.01270
Al7 0.01584 0.00598 0.00567
Al8 -0.00270 -0.00558 0.00167
Al9 0.00817 -0.00226 -0.01139
Al10 -0.01102 -0.01508 0.02036
P1 -0.01268 -0.00357 0.01688
P2 -0.05634 0.18176 -0.21291
P3 -0.00759 0.00014 0.01125
P4 -0.00247 -0.00697 -0.01734

O13 moved by 0.01500 0.00001 0.00003
N1 -0.04433 -0.16984 0.18900
N2 0.00646 0.00508 0.00388
N3 -0.00121 0.00444 0.00153
N4 0.00198 -0.00433 0.00003
N5 -0.00829 -0.00384 -0.00318
N6 0.03966 0.17000 -0.18406
O1 0.05122 0.00770 0.00047
O2 -0.00084 -0.00179 0.00162
O3 0.00170 -0.00155 0.00017
O4 0.00181 0.00769 0.00006
O5 0.00581 -0.01271 0.00426
O6 0.00136 0.00297 0.00275
O7 0.00612 0.00016 0.00372
O8 0.00127 -0.01772 0.00431
O9 -0.00105 0.00137 -0.00200
O10 -0.00025 -0.00187 -0.00108
O11 0.00393 -0.03569 -0.02639
O12 0.00314 -0.01398 0.00812
O13 -0.33641 0.19761 -0.02162
O14 0.00449 -0.00480 0.00166
O15 -0.00062 -0.00022 0.00077
O16 -0.00636 0.00469 0.00970
O17 -0.00341 0.00126 0.00082
O18 -0.00101 -0.00280 -0.00589
O19 -0.01885 0.00605 -0.00146
O20 -0.00114 -0.00157 0.00079
O21 0.03660 0.00167 -0.00757
O22 0.03431 0.00657 -0.00358
O23 -0.00489 0.00621 0.00671
O24 0.00112 -0.00140 -0.00083
Al1 -0.00057 -0.00338 0.00631
Al2 0.00124 -0.00570 -0.00248
Al3 -0.00125 0.00218 -0.00367
Al4 -0.00134 0.00930 0.00854
Al5 0.07022 -0.07144 -0.02608
Al6 0.00134 -0.00569 -0.00134
Al7 0.06550 0.00329 0.00961
Al8 0.00297 0.00099 -0.00439
Al9 0.00101 0.00325 -0.00079
Al10 0.12673 -0.09142 0.01722
P1 -0.00539 0.00665 0.00940
P2 0.01529 0.00466 -0.00920
P3 -0.04688 -0.00458 0.01199
P4 -0.00113 0.00250 0.00214

O13 moved by -0.01500 -0.00001 -0.00003
N1 -0.04604 -0.16906 0.18980
N2 0.00536 0.00638 0.00284
N3 -0.00119 0.00484 0.00166
N4 0.00257 -0.00475 -0.00029
N5 -0.00839 -0.00695 -0.00158
N6 0.04060 0.16931 -0.18581
O1 -0.03328 0.01143 -0.00796
O2 -0.00120 -0.00213 0.00160
O3 0.00027 -0.00037 -0.00077
O4 0.00352 0.00950 -0.00131
O5 0.00610 0.00558 -0.02405
O6 -0.00038 -0.00057 -0.00440
O7 0.00902 0.00126 0.00164
O8 -0.00022 0.01301 -0.00345
O9 -0.00084 0.00092 0.00201
O10 0.00072 -0.00013 -0.00025
O11 -0.00158 0.03575 0.01984
O12 0.00488 -0.01128 0.00074
O13 0.34651 -0.20069 0.02363
O14 -0.00611 -0.00945 0.00821
O15 -0.00204 0.00082 -0.00171
O16 0.00297 0.00037 -0.01651
O17 0.00472 -0.00293 0.00101
O18 -0.00930 0.00488 -0.00873
O19 -0.01043 0.00360 -0.00137
O20 -0.00089 -0.00038 0.00248
O21 -0.03671 0.00917 0.01380
O22 -0.05238 -0.02161 -0.00525
O23 0.00764 -0.00241 0.00215
O24 0.00143 -0.00072 -0.00162
Al1 -0.00215 -0.00079 0.00035
Al2 -0.00088 -0.00681 0.00140
Al3 0.00006 0.00366 -0.00076
Al4 -0.00174 -0.00025 -0.00753
Al5 -0.07129 0.07246 0.01550
Al6 0.00063 0.00251 0.00298
Al7 -0.03573 -0.00763 -0.02620
Al8 0.00172 -0.00538 0.00556
Al9 0.00194 0.00138 -0.00119
Al10 -0.15478 0.08861 -0.02270
P1 -0.00284 -0.00780 0.01164
P2 -0.00077 0.00919 0.01734
P3 0.04032 0.00950 -0.00432
P4 0.00021 -0.00203 0.00151

O13 moved by 0.00469 0.01425 0.00000
N1 -0.04505 -0.16941 0.18919
N2 0.00712 0.00628 0.00464
N3 -0.00119 0.00463 0.00144
N4 0.00222 -0.00441 -0.00006
N5 -0.00797 -0.00414 -0.00410
N6 0.04006 0.17048 -0.18481
O1 0.01990 0.00097 -0.00567
O2 -0.00048 0.00355 0.00301
O3 0.00282 -0.00021 0.00075
O4 0.00312 0.00876 -0.00142
O5 -0.00108 0.00120 -0.02526
O6 -0.00004 -0.00233 -0.00204
O7 0.01040 0.00412 0.00061
O8 -0.00878 0.01943 -0.00808
O9 -0.00180 0.00194 0.00333
O10 -0.00068 -0.00077 0.00041
O11 -0.02848 0.04080 0.03298
O12 0.00451 -0.01040 0.00154
O13 0.07984 -0.33106 -0.11448
O14 0.00051 -0.00938 0.00390
O15 -0.00098 0.00050 0.00175
O16 -0.00215 -0.00725 -0.00303
O17 0.00365 0.00151 0.00637
O18 -0.01138 0.00878 -0.01003
O19 -0.01297 0.00468 -0.00398
O20 -0.00146 0.00253 0.00244
O21 -0.00785 -0.00551 0.00232
O22 0.02379 -0.00882 -0.00536
O23 0.00412 0.02709 0.02581
O24 0.00080 -0.00330 -0.00035
Al1 -0.00226 -0.00523 0.00383
Al2 -0.00169 -0.01224 0.00106
Al3 -0.00797 -0.00584 -0.00897
Al4 -0.00083 -0.00706 -0.01074
Al5 -0.03909 0.13150 0.03241
Al6 0.00112 0.00291 -0.00220
Al7 0.03430 0.05868 0.02092
Al8 0.00293 0.00141 0.00815
Al9 0.00313 -0.00063 -0.00371
Al10 -0.04721 0.06558 -0.00180
P1 -0.00405 -0.01498 0.01310
P2 0.00475 0.01123 0.01617
P3 -0.01305 0.02190 0.01929
P4 -0.00057 0.00253 0.00065

O13 moved by -0.00469 -0.01425 0.00000
N1 -0.04533 -0.16949 0.18955
N2 0.00470 0.00516 0.00206
N3 -0.00121 0.00465 0.00176
N4 0.00233 -0.00467 -0.00019
N5 -0.00875 -0.00669 -0.00063
N6 0.04022 0.16889 -0.18499
O1 -0.00118 0.01804 -0.00174
O2 -0.00154 -0.00753 0.00019
O3 -0.00089 -0.00169 -0.00136
O4 0.00219 0.00845 0.00018
O5 0.01277 -0.00843 0.00543
O6 0.00102 0.00472 0.00042
O7 0.00473 -0.00271 0.00476
O8 0.01008 -0.02433 0.00905
O9 -0.00009 0.00034 -0.00327
O10 0.00116 -0.00121 -0.00174
O11 0.02982 -0.04054 -0.03899
O12 0.00352 -0.01488 0.00736
O13 -0.08577 0.34056 0.11240
O14 -0.00205 -0.00501 0.00611
O15 -0.00168 0.00010 -0.00270
O16 -0.00119 0.01230 -0.00385
O17 -0.00233 -0.00319 -0.00451
O18 0.00108 -0.00672 -0.00456
O19 -0.01633 0.00496 0.00115
O20 -0.00056 -0.00447 0.00083
O21 0.00701 0.01675 0.00432
O22 -0.04209 -0.00682 -0.00364
O23 -0.00137 -0.02373 -0.01740
O24 0.00176 0.00121 -0.00209
Al1 -0.00049 0.00114 0.00277
Al2 0.00205 -0.00025 -0.00218
Al3 0.00686 0.01170 0.00463
Al4 -0.00228 0.01611 0.01171
Al5 0.04369 -0.13455 -0.04506
Al6 0.00084 -0.00607 0.00380
Al7 -0.00237 -0.06108 -0.03407
Al8 0.00174 -0.00586 -0.00704
Al9 -0.00022 0.00526 0.00176
Al10 0.02870 -0.07820 -0.00140
P1 -0.00416 0.01393 0.00794
P2 0.00981 0.00268 -0.00812
P3 0.00616 -0.01670 -0.01165
P4 -0.00034 -0.00214 0.00297

O13 moved by 0.00467 0.00108 0.01421
N1 -0.04451 -0.16829 0.18939
N2 0.00588 0.00565 0.00371
N3 -0.00129 0.00476 0.00142
N4 0.00236 -0.00473 -0.00016
N5 -0.00850 -0.00566 -0.00280
N6 0.04041 0.16933 -0.18453
O1 0.02642 0.00498 -0.00810
O2 -0.00149 -0.00057 0.00471
O3 0.00316 -0.00166 0.00248
O4 0.00081 0.00656 0.00287
O5 0.01202 -0.01826 0.00341
O6 0.00454 0.00393 0.00719
O7 0.00651 0.00059 0.00267
O8 0.00297 -0.01549 -0.00230
O9 -0.00274 0.00239 0.00440
O10 -0.00120 -0.00164 0.00126
O11 -0.01634 0.02978 0.00210
O12 0.00491 -0.01541 0.01152
O13 -0.11402 -0.07585 -0.19974
O14 0.00059 -0.00766 0.00237
O15 0.00123 -0.00182 0.00532
O16 0.00687 0.00078 0.03811
O17 0.00192 0.00536 0.00580
O18 -0.00617 0.00198 -0.00633
O19 -0.01782 0.00269 0.00325
O20 -0.00119 0.00092 0.00352
O21 -0.00623 0.00388 -0.00409
O22 0.01958 -0.00270 -0.01501
O23 0.00205 0.02619 0.01535
O24 -0.00090 -0.00315 0.00328
Al1 0.00307 -0.00209 0.00035
Al2 -0.00126 -0.00789 -0.00496
Al3 -0.00587 -0.00143 -0.01087
Al4 -0.00136 -0.00031 -0.00668
Al5 -0.00016 0.03252 0.03725
Al6 0.00236 -0.00925 -0.01354
Al7 0.04623 0.02993 0.06415
Al8 -0.00087 0.01109 -0.00533
Al9 0.00167 0.00223 -0.00558
Al10 0.04689 -0.03323 0.04337
P1 -0.00255 0.00360 0.01241
P2 0.00810 0.00839 -0.01716
P3 -0.01669 0.01552 0.02018
P4 0.00062 0.00402 -0.00472

O13 moved by -0.00467 -0.00108 -0.01421
N1 -0.04587 -0.17062 0.18939
N2 0.00597 0.00580 0.00302
N3 -0.00112 0.00452 0.00177
N4 0.00219 -0.00435 -0.00009
N5 -0.00818 -0.00510 -0.00199
N6 0.03985 0.16998 -0.18532
O1 -0.00792 0.01404 0.00075
O2 -0.00054 -0.00338 -0.00148
O3 -0.00120 -0.00025 -0.00306
O4 0.00450 0.01060 -0.00412
O5 -0.00032 0.01136 -0.02323
O6 -0.00356 -0.00149 -0.00881
O7 0.00864 0.00083 0.00266
O8 -0.00186 0.01071 0.00309
O9 0.00082 -0.00008 -0.00437
O10 0.00165 -0.00036 -0.00258
O11 0.01827 -0.02984 -0.00893
O12 0.00312 -0.00983 -0.00268
O13 0.11200 0.07274 0.19061
O14 -0.00215 -0.00672 0.00765
O15 -0.00385 0.00237 -0.00623
O16 -0.00987 0.00418 -0.04361
O17 -0.00062 -0.00694 -0.00398
O18 -0.00413 0.00009 -0.00830
O19 -0.01141 0.00700 -0.00612
O20 -0.00085 -0.00285 -0.00027
O21 0.00534 0.00731 0.01077
O22 -0.03820 -0.01276 0.00577
O23 0.00070 -0.02276 -0.00655
O24 0.00340 0.00099 -0.00567
Al1 -0.00585 -0.00205 0.00623
Al2 0.00161 -0.00464 0.00391
Al3 0.00471 0.00729 0.00644
Al4 -0.00169 0.00934 0.00772
Al5 -0.00095 -0.02769 -0.04594
Al6 -0.00028 0.00593 0.01506
Al7 -0.01292 -0.02937 -0.07570
Al8 0.00551 -0.01526 0.00655
Al9 0.00125 0.00240 0.00362
Al10 -0.06533 0.02209 -0.04574
P1 -0.00568 -0.00474 0.00864
P2 0.00641 0.00537 0.02536
P3 0.00996 -0.01032 -0.01258
P4 -0.00151 -0.00353 0.00829

O14 moved by 0.01500 0.00001 0.00003
N1 -0.04425 -0.16867 0.18792
N2 0.00583 0.00569 0.00327
N3 -0.00134 0.00497 0.00146
N4 0.00227 -0.00492 -0.00022
N5 -0.00824 -0.00551 -0.00241
N6 0.04059 0.16826 -0.18393
O1 0.03058 -0.02363 0.04334
O2 -0.00474 -0.00465 0.00375
O3 0.00144 -0.00176 -0.00013
O4 0.00277 0.00800 -0.00067
O5 0.01943 -0.00233 -0.01643
O6 0.00792 0.00303 -0.00266
O7 0.00675 0.00036 0.00322
O8 0.00093 -0.00066 0.00014
O9 -0.00438 0.00200 -0.00248
O10 -0.00033 -0.00120 -0.00043
O11 0.00429 0.00161 -0.00161
O12 0.00848 -0.01485 0.00481
O13 0.00570 0.00205 -0.00039
O14 -0.15556 0.02320 -0.08903
O15 -0.00094 -0.00023 0.00012
O16 -0.00055 0.00267 -0.00392
O17 0.00188 -0.00086 0.00088
O18 -0.00553 0.00140 -0.00651
O19 0.02276 0.00191 0.01416
O20 -0.00094 -0.00102 0.00226
O21 -0.00773 0.02355 -0.00795
O22 -0.01734 -0.00075 -0.02438
O23 0.00230 0.00147 0.00402
O24 0.00057 -0.00295 -0.00200
Al1 0.05336 -0.03445 0.08295
Al2 -0.00028 -0.00569 -0.00129
Al3 -0.00139 0.00537 -0.00262
Al4 -0.00226 0.00333 -0.00074
Al5 -0.00693 0.00029 -0.00226
Al6 0.00001 -0.00071 0.00484
Al7 0.00750 -0.00297 -0.00674
Al8 0.00189 -0.00222 0.00051
Al9 0.00255 0.00265 -0.00198
Al10 -0.02875 -0.01174 -0.00472
P1 -0.00287 -0.00121 0.00890
P2 -0.01879 0.00883 0.01475
P3 0.08309 0.02022 -0.01711
P4 0.00026 0.00209 0.00123

O14 moved by -0.01500 -0.00001 -0.00003
N1 -0.04618 -0.17023 0.19093
N2 0.00600 0.00575 0.00345
N3 -0.00106 0.00430 0.00174
N4 0.00228 -0.00416 -0.00003
N5 -0.00843 -0.00526 -0.00236
N6 0.03965 0.17111 -0.18595
O1 -0.01186 0.04196 -0.04999
O2 0.00272 0.00077 -0.00056
O3 0.00051 -0.00014 -0.00046
O4 0.00254 0.00920 -0.00059
O5 -0.00742 -0.00481 -0.00335
O6 -0.00698 -0.00067 0.00098
O7 0.00839 0.00105 0.00213
O8 0.00021 -0.00402 0.00068
O9 0.00250 0.00027 0.00251
O10 0.00080 -0.00079 -0.00090
O11 -0.00221 -0.00171 -0.00495
O12 -0.00052 -0.01033 0.00398
O13 -0.00490 0.00285 0.00015
O14 0.15250 -0.04083 0.10415
O15 -0.00172 0.00082 -0.00107
O16 -0.00269 0.00236 -0.00271
O17 -0.00054 -0.00080 0.00092
O18 -0.00480 0.00068 -0.00812
O19 -0.05281 0.00778 -0.01759
O20 -0.00108 -0.00092 0.00099
O21 0.00732 -0.01244 0.01449
O22 -0.00118 -0.01476 0.01532
O23 0.00042 0.00223 0.00477
O24 0.00195 0.00082 -0.00043
Al1 -0.05538 0.03141 -0.07871
Al2 0.00065 -0.00683 0.00027
Al3 0.00025 0.00046 -0.00178
Al4 -0.00083 0.00568 0.00168
Al5 0.00578 0.00368 -0.00739
Al6 0.00203 -0.00249 -0.00321
Al7 0.02205 -0.00235 -0.01100
Al8 0.00277 -0.00213 0.00069
Al9 0.00037 0.00196 0.00002
Al10 0.01118 -0.00034 0.00145
P1 -0.00533 0.00008 0.01216
P2 0.03346 0.00500 -0.00656
P3 -0.08923 -0.01255 0.02182
P4 -0.00116 -0.00167 0.00237

O14 moved by 0.00469 0.01425 0.00000
N1 -0.04637 -0.17012 0.19260
N2 0.00667 0.00640 0.00352
N3 -0.00101 0.00439 0.00163
N4 0.00212 -0.00417 -0.00003
N5 -0.00865 -0.00627 -0.00227
N6 0.04068 0.17140 -0.18782
O1 -0.01371 0.00463 -0.02311
O2 -0.00627 0.01967 -0.01255
O3 -0.00104 0.00138 0.00001
O4 0.00264 0.01016 -0.00076
O5 0.01130 -0.00660 -0.00852
O6 0.00050 -0.00089 -0.00211
O7 0.00762 0.00159 0.00303
O8 0.00200 0.00564 -0.00319
O9 -0.00033 -0.00341 -0.01109
O10 0.00260 0.00181 0.00008
O11 0.00027 -0.00377 -0.00532
O12 0.00493 -0.01280 0.00334
O13 0.00422 -0.00055 -0.00117
O14 -0.01894 -0.33689 0.32728
O15 -0.00303 0.00531 -0.00423
O16 -0.00126 0.00239 -0.00564
O17 0.00237 -0.00237 -0.00183
O18 -0.00601 0.00203 -0.00799
O19 -0.01224 -0.00224 0.00027
O20 0.00074 -0.00034 -0.00070
O21 0.02565 0.05532 -0.02965
O22 -0.00655 -0.01817 -0.01732
O23 0.00549 0.00802 0.00841
O24 0.00021 0.00072 0.00106
Al1 -0.01259 0.02909 -0.03183
Al2 -0.00054 -0.00677 0.00155
Al3 0.00406 -0.00804 -0.00590
Al4 -0.00277 0.00419 0.00579
Al5 -0.02209 -0.00709 -0.00060
Al6 -0.00079 0.00465 0.00355
Al7 0.00833 0.00186 -0.00416
Al8 0.00356 -0.00356 0.00447
Al9 -0.00440 -0.00520 0.00472
Al10 -0.00437 0.00743 -0.00850
P1 -0.00242 -0.00590 0.00824
P2 0.00471 0.00863 0.00810
P3 0.03487 0.25369 -0.20179
P4 -0.00015 -0.00528 0.00040

O14 moved by -0.00469 -0.01425 0.00000
N1 -0.04403 -0.16877 0.18621
N2 0.00514 0.00505 0.00319
N3 -0.00140 0.00488 0.00156
N4 0.00242 -0.00491 -0.00021
N5 -0.00801 -0.00449 -0.00250
N6 0.03957 0.16792 -0.18203
O1 0.03246 0.01471 0.01577
O2 0.00413 -0.02342 0.01554
O3 0.00299 -0.00329 -0.00062
O4 0.00267 0.00704 -0.00047
O5 0.00060 -0.00059 -0.01134
O6 0.00050 0.00330 0.00050
O7 0.00749 -0.00019 0.00236
O8 -0.00091 -0.01040 0.00414
O9 -0.00161 0.00561 0.01125
O10 -0.00212 -0.00380 -0.00143
O11 0.00182 0.00368 -0.00122
O12 0.00314 -0.01252 0.00555
O13 -0.00352 0.00554 0.00095
O14 0.01727 0.33510 -0.33643
O15 0.00038 -0.00471 0.00329
O16 -0.00199 0.00268 -0.00096
O17 -0.00105 0.00070 0.00370
O18 -0.00428 0.00002 -0.00658
O19 -0.01670 0.01189 -0.00301
O20 -0.00276 -0.00162 0.00396
O21 -0.02716 -0.04631 0.03744
O22 -0.01207 0.00291 0.00806
O23 -0.00287 -0.00437 0.00032
O24 0.00234 -0.00279 -0.00351
Al1 0.00980 -0.03400 0.03854
Al2 0.00091 -0.00570 -0.00266
Al3 -0.00517 0.01391 0.00154
Al4 -0.00034 0.00487 -0.00490
Al5 0.02135 0.01110 -0.00911
Al6 0.00283 -0.00792 -0.00204
Al7 0.02125 -0.00724 -0.01364
Al8 0.00111 -0.00081 -0.00335
Al9 0.00732 0.00983 -0.00667
Al10 -0.01317 -0.01961 0.00536
P1 -0.00577 0.00485 0.01275
P2 0.00962 0.00533 0.00011
P3 -0.04136 -0.25915 0.22731
P4 -0.00079 0.00568 0.00325

O14 moved by 0.00467 0.00108 0.01421
N1 -0.04409 -0.16908 0.18767
N2 0.00530 0.00529 0.00321
N3 -0.00149 0.00498 0.00116
N4 0.00228 -0.00510 -0.00051
N5 -0.00807 -0.00502 -0.00231
N6 0.03926 0.16985 -0.18249
O1 0.05366 -0.03262 0.03677
O2 0.00183 -0.02317 0.00792
O3 0.00063 -0.00090 -0.00237
O4 0.00167 0.00960 0.00214
O5 0.01308 -0.00120 -0.02210
O6 0.00298 0.00340 -0.00014
O7 0.00657 0.00092 0.00558
O8 0.00018 -0.00419 0.00357
O9 -0.00621 -0.00203 0.03384
O10 -0.00053 -0.00154 -0.00093
O11 0.00328 0.00475 0.00319
O12 0.00825 -0.01668 0.00755
O13 -0.00087 0.00201 -0.00192
O14 -0.13164 0.34241 -0.61180
O15 0.00014 -0.00377 0.00388
O16 -0.00542 0.00177 0.00469
O17 -0.00461 0.00173 0.00963
O18 -0.00231 -0.00065 -0.00106
O19 0.02784 0.00210 0.00756
O20 -0.00275 -0.00229 0.00588
O21 -0.01130 -0.00406 -0.00778
O22 -0.04644 -0.02385 0.05102
O23 -0.00016 -0.00197 -0.00063
O24 0.00000 0.00645 0.00066
Al1 0.08137 -0.06552 0.18527
Al2 0.00151 -0.00628 -0.00775
Al3 -0.00383 0.01097 0.00389
Al4 0.00019 0.00855 -0.01488
Al5 0.00531 0.00828 -0.00222
Al6 0.01182 -0.01086 -0.01134
Al7 0.03485 -0.00807 -0.02019
Al8 0.00248 0.00026 -0.00609
Al9 0.00501 0.00893 -0.00704
Al10 -0.03165 -0.02285 0.00459
P1 -0.00535 0.00070 0.00555
P2 -0.01360 0.01239 0.01429
P3 0.01069 -0.18869 0.31109
P4 0.00016 -0.00493 0.00289

O14 moved by -0.00467 -0.00108 -0.01421
N1 -0.04628 -0.16981 0.19109
N2 0.00652 0.00616 0.00351
N3 -0.00091 0.00428 0.00203
N4 0.00227 -0.00396 0.00026
N5 -0.00860 -0.00574 -0.00247
N6 0.04099 0.16943 -0.18733
O1 -0.03416 0.05022 -0.04350
O2 -0.00393 0.01947 -0.00472
O3 0.00132 -0.00101 0.00181
O4 0.00364 0.00758 -0.00339
O5 -0.00138 -0.00596 0.00238
O6 -0.00203 -0.00102 -0.00146
O7 0.00858 0.00052 -0.00027
O8 0.00098 -0.00048 -0.00280
O9 0.00437 0.00438 -0.03438
O10 0.00102 -0.00045 -0.00037
O11 -0.00120 -0.00485 -0.00982
O12 -0.00025 -0.00855 0.00129
O13 0.00169 0.00287 0.00162
O14 0.14108 -0.34707 0.62143
O15 -0.00280 0.00437 -0.00483
O16 0.00215 0.00323 -0.01129
O17 0.00599 -0.00336 -0.00783
O18 -0.00805 0.00276 -0.01364
O19 -0.05766 0.00761 -0.01048
O20 0.00075 0.00038 -0.00264
O21 0.01097 0.01604 0.01385
O22 0.02681 0.00783 -0.05897
O23 0.00290 0.00568 0.00944
O24 0.00255 -0.00863 -0.00306
Al1 -0.09197 0.07009 -0.19463
Al2 -0.00118 -0.00627 0.00671
Al3 0.00271 -0.00517 -0.00836
Al4 -0.00328 0.00039 0.01595
Al5 -0.00663 -0.00434 -0.00736
Al6 -0.00994 0.00776 0.01292
Al7 -0.00518 0.00272 0.00250
Al8 0.00218 -0.00457 0.00730
Al9 -0.00210 -0.00436 0.00509
Al10 0.01407 0.01061 -0.00768
P1 -0.00285 -0.00185 0.01556
P2 0.02823 0.00147 -0.00626
P3 -0.02032 0.17623 -0.28791
P4 -0.00107 0.00539 0.00066

O15 moved by 0.01500 0.00001 0.00003
N1 -0.04581 -0.16890 0.18941
N2 0.00624 0.00603 0.00348
N3 0.00559 0.00941 -0.00282
N4 0.00097 -0.00405 0.00062
N5 -0.00878 -0.00563 -0.00211
N6 0.04051 0.16935 -0.18491
O1 0.00967 0.00946 -0.00407
O2 -0.01307 -0.02681 0.01518
O3 0.02242 0.00048 -0.01241
O4 0.03966 0.01322 -0.00119
O5 0.00562 -0.00365 -0.01036
O6 -0.00161 -0.00091 -0.00210
O7 0.00790 0.00246 0.00409
O8 -0.00061 -0.00016 0.00694
O9 0.00078 -0.00210 -0.00061
O10 0.03391 0.00155 0.00288
O11 0.00180 -0.00109 -0.00334
O12 0.00495 -0.01094 0.00363
O13 0.00109 0.00259 0.00231
O14 -0.00040 -0.00907 0.00656
O15 -0.32501 0.11386 -0.11196
O16 0.00427 -0.01387 0.00941
O17 0.00177 -0.00701 0.00025
O18 -0.01036 0.00297 -0.00858
O19 -0.01752 0.00449 -0.00102
O20 0.01165 -0.01169 -0.00342
O21 -0.00032 0.00510 0.00377
O22 -0.01072 -0.00806 -0.00384
O23 -0.00164 0.00359 0.01232
O24 0.00814 -0.00361 -0.00290
Al1 -0.00103 0.00386 0.00318
Al2 -0.01028 -0.01279 -0.00254
Al3 0.04455 -0.00134 -0.00124
Al4 0.00109 0.00959 0.00388
Al5 -0.00224 0.00121 -0.00978
Al6 -0.00196 0.00903 0.00326
Al7 0.01635 0.00298 -0.01371
Al8 0.10274 -0.01444 0.06689
Al9 0.12384 -0.06898 0.01326
Al10 -0.00984 -0.00608 -0.00142
P1 -0.00229 -0.00398 0.01003
P2 0.01154 0.00625 0.00521
P3 -0.00288 0.00342 0.00315
P4 -0.04066 0.00425 0.01458

O15 moved by -0.01500 -0.00001 -0.00003
N1 -0.04457 -0.17002 0.18939
N2 0.00560 0.00543 0.00325
N3 -0.00785 -0.00007 0.00589
N4 0.00354 -0.00495 -0.00085
N5 -0.00790 -0.00515 -0.00267
N6 0.03975 0.16997 -0.18496
O1 0.00883 0.00958 -0.00338
O2 0.01066 0.02331 -0.01226
O3 -0.02050 -0.00247 0.01214
O4 -0.03506 0.00377 -0.00027
O5 0.00618 -0.00352 -0.00944
O6 0.00260 0.00328 0.00048
O7 0.00729 -0.00106 0.00120
O8 0.00178 -0.00458 -0.00607
O9 -0.00270 0.00444 0.00068
O10 -0.03308 -0.00361 -0.00402
O11 0.00028 0.00101 -0.00323
O12 0.00310 -0.01437 0.00526
O13 -0.00033 0.00231 -0.00257
O14 -0.00117 -0.00522 0.00340
O15 0.31705 -0.10627 0.11638
O16 -0.00743 0.01896 -0.01614
O17 -0.00044 0.00534 0.00159
O18 0.00004 -0.00080 -0.00597
O19 -0.01172 0.00518 -0.00181
O20 -0.01366 0.00957 0.00662
O21 -0.00039 0.00609 0.00286
O22 -0.00807 -0.00750 -0.00528
O23 0.00423 0.00006 -0.00368
O24 -0.00560 0.00158 0.00049
Al1 -0.00176 -0.00819 0.00340
Al2 0.01061 0.00041 0.00151
Al3 -0.04554 0.00714 -0.00286
Al4 -0.00410 -0.00057 -0.00292
Al5 0.00129 0.00286 0.00014
Al6 0.00392 -0.01232 -0.00167
Al7 0.01333 -0.00833 -0.00406
Al8 -0.10239 0.01109 -0.07247
Al9 -0.11071 0.06551 -0.01367
Al10 -0.00777 -0.00613 -0.00173
P1 -0.00600 0.00287 0.01103
P2 0.00299 0.00767 0.00291
P3 -0.00390 0.00158 0.00446
P4 0.03961 -0.00388 -0.01116

O15 moved by 0.00469 0.01425 0.00000
N1 -0.04495 -0.17004 0.18852
N2 0.00587 0.00575 0.00349
N3 0.00432 0.00979 -0.00192
N4 0.00221 -0.00529 -0.00006
N5 -0.00840 -0.00538 -0.00235
N6 0.03999 0.17019 -0.18455
O1 0.00861 0.01007 -0.00495
O2 -0.02002 0.04378 -0.03397
O3 0.00834 -0.00622 -0.00312
O4 0.01582 0.00295 -0.00146
O5 0.00619 -0.00187 -0.00917
O6 0.00068 0.00812 0.00169
O7 0.00922 0.00117 0.00272
O8 0.00066 -0.00847 0.00061
O9 -0.00273 0.00616 0.00243
O10 0.00857 -0.00487 0.00044
O11 0.00006 0.00283 -0.00345
O12 0.00492 -0.00932 0.00317
O13 0.00011 0.00286 -0.00133
O14 -0.00116 -0.00261 0.00119
O15 0.00193 -0.15430 0.03522
O16 -0.01303 0.01136 -0.01231
O17 0.00010 0.00339 0.00084
O18 -0.00442 0.00930 0.00323
O19 -0.01130 0.00842 -0.00107
O20 -0.00494 -0.00084 0.00334
O21 0.00026 0.00610 0.00303
O22 -0.00898 -0.00671 -0.00707
O23 0.00191 -0.00274 0.01107
O24 0.00042 -0.00464 0.00007
Al1 -0.00440 -0.01814 0.00255
Al2 -0.00087 -0.01052 -0.00061
Al3 0.00920 0.03967 -0.00794
Al4 0.00265 -0.00123 -0.00115
Al5 -0.00216 0.00314 -0.00672
Al6 0.00721 -0.00877 -0.00178
Al7 0.01481 -0.00808 -0.00416
Al8 0.02727 0.02204 0.01561
Al9 -0.02722 0.05929 -0.01067
Al10 -0.00839 -0.00778 -0.00113
P1 -0.00864 0.00314 0.00602
P2 0.00307 -0.00154 0.00238
P3 -0.00357 0.00019 0.00832
P4 -0.00919 0.00968 0.00493

O15 moved by -0.00469 -0.01425 0.00000
N1 -0.04542 -0.16886 0.19027
N2 0.00597 0.00571 0.00324
N3 -0.00660 -0.00046 0.00502
N4 0.00237 -0.00372 -0.00021
N5 -0.00828 -0.00540 -0.00242
N6 0.04028 0.16912 -0.18531
O1 0.00990 0.00896 -0.00249
O2 0.01857 -0.04852 0.03812
O3 -0.00638 0.00435 0.00256
O4 -0.01065 0.01429 0.00021
O5 0.00561 -0.00528 -0.01062
O6 0.00027 -0.00566 -0.00330
O7 0.00591 0.00026 0.00263
O8 0.00046 0.00376 0.00024
O9 0.00084 -0.00387 -0.00239
O10 -0.00812 0.00285 -0.00175
O11 0.00203 -0.00291 -0.00311
O12 0.00310 -0.01591 0.00567
O13 0.00065 0.00205 0.00108
O14 -0.00041 -0.01176 0.00882
O15 -0.00632 0.15466 -0.03828
O16 0.00967 -0.00630 0.00565
O17 0.00122 -0.00503 0.00100
O18 -0.00589 -0.00732 -0.01800
O19 -0.01797 0.00125 -0.00177
O20 0.00291 -0.00106 -0.00007
O21 -0.00097 0.00506 0.00359
O22 -0.00982 -0.00886 -0.00204
O23 0.00075 0.00640 -0.00237
O24 0.00211 0.00249 -0.00248
Al1 0.00166 0.01401 0.00406
Al2 0.00127 -0.00203 -0.00046
Al3 -0.01047 -0.03383 0.00438
Al4 -0.00577 0.01020 0.00209
Al5 0.00119 0.00091 -0.00291
Al6 -0.00519 0.00557 0.00336
Al7 0.01487 0.00273 -0.01363
Al8 -0.02191 -0.02612 -0.01384
Al9 0.03082 -0.05412 0.00876
Al10 -0.00921 -0.00442 -0.00203
P1 0.00045 -0.00428 0.01505
P2 0.01146 0.01538 0.00576
P3 -0.00320 0.00486 -0.00074
P4 0.00827 -0.00916 -0.00139

O15 moved by 0.00467 0.00108 0.01421
N1 -0.04554 -0.16943 0.18941
N2 0.00581 0.00575 0.00318
N3 -0.00387 0.00316 0.00133
N4 0.00305 -0.00443 0.00020
N5 -0.00807 -0.00530 -0.00248
N6 0.03990 0.16884 -0.18462
O1 0.00987 0.00970 -0.00168
O2 0.00617 -0.06198 0.01635
O3 -0.01277 -0.00004 -0.00357
O4 0.02538 0.00876 -0.01281
O5 0.00539 -0.00389 -0.00870
O6 -0.00135 0.00270 -0.00315
O7 0.01162 0.00264 0.00266
O8 0.00875 0.00072 0.02104
O9 0.00090 -0.00192 -0.00598
O10 0.01836 0.00008 -0.00531
O11 0.00013 0.00062 -0.00062
O12 0.00341 -0.01105 0.00062
O13 0.00172 0.00439 0.00573
O14 -0.00014 -0.01129 0.00961
O15 -0.19504 0.09269 -0.26635
O16 0.01158 -0.01618 0.00307
O17 0.00086 -0.00368 -0.00048
O18 -0.00625 0.01444 0.00035
O19 -0.01768 0.00349 -0.00180
O20 -0.00320 0.00067 -0.00446
O21 0.00031 0.00596 0.00651
O22 -0.01064 -0.00797 -0.00051
O23 0.00937 0.00720 0.03742
O24 0.00373 0.00174 -0.00733
Al1 -0.00019 0.01199 0.00593
Al2 -0.00177 -0.00971 0.00347
Al3 0.01938 0.00358 0.02189
Al4 0.00245 0.00092 0.00479
Al5 -0.00914 -0.00069 -0.02356
Al6 -0.00147 0.00374 0.01202
Al7 0.01589 0.00343 -0.01793
Al8 0.09019 -0.01487 0.12353
Al9 0.04338 -0.02424 0.04982
Al10 -0.00900 -0.00723 -0.00590
P1 -0.01055 -0.00757 0.00359
P2 0.01025 0.00488 0.00516
P3 -0.00269 0.00294 -0.00309
P4 -0.00848 -0.00357 0.03259

O15 moved by -0.00467 -0.00108 -0.01421
N1 -0.04484 -0.16948 0.18937
N2 0.00601 0.00570 0.00353
N3 0.00141 0.00607 0.00192
N4 0.00150 -0.00466 -0.00046
N5 -0.00860 -0.00547 -0.00229
N6 0.04036 0.17047 -0.18522
O1 0.00864 0.00934 -0.00575
O2 -0.00829 0.05753 -0.01339
O3 0.01482 -0.00190 0.00289
O4 -0.02021 0.00841 0.01167
O5 0.00641 -0.00327 -0.01113
O6 0.00233 -0.00030 0.00152
O7 0.00346 -0.00125 0.00273
O8 -0.00774 -0.00559 -0.02051
O9 -0.00281 0.00423 0.00604
O10 -0.01784 -0.00212 0.00395
O11 0.00195 -0.00069 -0.00593
O12 0.00461 -0.01419 0.00824
O13 -0.00098 0.00058 -0.00599
O14 -0.00142 -0.00301 0.00034
O15 0.20459 -0.09155 0.27166
O16 -0.01498 0.02141 -0.00964
O17 0.00047 0.00210 0.00234
O18 -0.00398 -0.01249 -0.01494
O19 -0.01159 0.00617 -0.00106
O20 0.00105 -0.00247 0.00780
O21 -0.00097 0.00525 0.00009
O22 -0.00814 -0.00758 -0.00861
O23 -0.00666 -0.00352 -0.02822
O24 -0.00121 -0.00388 0.00493
Al1 -0.00259 -0.01628 0.00068
Al2 0.00223 -0.00281 -0.00459
Al3 -0.02163 0.00075 -0.02110
Al4 -0.00559 0.00801 -0.00391
Al5 0.00812 0.00462 0.01397
Al6 0.00347 -0.00700 -0.01051
Al7 0.01378 -0.00885 0.00015
Al8 -0.09668 0.01263 -0.13321
Al9 -0.03993 0.02834 -0.05227
Al10 -0.00858 -0.00501 0.00275
P1 0.00234 0.00668 0.01747
P2 0.00428 0.00897 0.00303
P3 -0.00412 0.00204 0.01071
P4 0.00756 0.00406 -0.02911

O16 moved by 0.01500 0.00001 0.00003
N1 -0.04491 -0.16953 0.18928
N2 0.00625 0.00570 0.00327
N3 -0.00136 0.00587 0.00180
N4 0.00238 -0.00570 -0.00041
N5 -0.00880 -0.00526 -0.00217
N6 0.03977 0.16973 -0.18469
O1 0.01296 0.00922 -0.00399
O2 0.00016 -0.00656 0.00300
O3 -0.00344 0.00224 -0.00261
O4 0.00314 0.02150 -0.00574
O5 0.00636 -0.00286 -0.00746
O6 -0.00051 0.00647 0.00469
O7 0.00516 0.00067 0.00492
O8 -0.00395 -0.01303 -0.00481
O9 0.00142 -0.00478 -0.00329
O10 0.00558 0.00202 -0.00063
O11 0.00365 -0.00890 0.00281
O12 0.00394 -0.01054 0.00356
O13 -0.00425 0.00348 0.01026
O14 0.00030 -0.00714 0.00066
O15 0.00452 -0.01368 0.01277
O16 -0.10513 0.07152 0.03785
O17 -0.01438 0.00298 0.00051
O18 -0.00336 -0.00100 -0.00641
O19 -0.01418 0.00513 -0.00132
O20 0.00021 -0.00069 0.00211
O21 -0.00053 0.00428 0.00099
O22 -0.00241 -0.00381 -0.01968
O23 0.00117 0.00252 0.00547
O24 0.01097 0.01108 -0.02715
Al1 -0.00290 -0.00004 0.00704
Al2 -0.00066 -0.00968 -0.00218
Al3 0.00374 0.00421 -0.00794
Al4 -0.00124 0.01085 0.00171
Al5 0.00314 -0.00118 -0.00238
Al6 0.04086 -0.02121 -0.02294
Al7 0.04514 -0.00299 -0.01381
Al8 0.04071 -0.04804 0.00357
Al9 -0.00651 0.00577 -0.00245
Al10 -0.01267 -0.00678 -0.00723
P1 -0.00359 0.00338 0.00824
P2 0.00556 0.00266 0.00251
P3 -0.00974 0.00840 0.01367
P4 -0.00255 -0.01626 0.00855

O16 moved by -0.01500 -0.00001 -0.00003
N1 -0.04547 -0.16938 0.18952
N2 0.00558 0.00576 0.00345
N3 -0.00102 0.00343 0.00141
N4 0.00222 -0.00340 0.00016
N5 -0.00788 -0.00552 -0.00261
N6 0.04050 0.16958 -0.18517
O1 0.00556 0.00982 -0.00346
O2 -0.00218 0.00260 0.00023
O3 0.00540 -0.00417 0.00202
O4 0.00220 -0.00440 0.00451
O5 0.00544 -0.00431 -0.01236
O6 0.00144 -0.00408 -0.00632
O7 0.00995 0.00073 0.00045
O8 0.00499 0.00833 0.00566
O9 -0.00330 0.00715 0.00338
O10 -0.00510 -0.00403 -0.00071
O11 -0.00156 0.00895 -0.00946
O12 0.00407 -0.01472 0.00527
O13 0.00508 0.00143 -0.01047
O14 -0.00186 -0.00719 0.00932
O15 -0.00718 0.01410 -0.01353
O16 0.10253 -0.06611 -0.04601
O17 0.01567 -0.00507 0.00134
O18 -0.00697 0.00309 -0.00823
O19 -0.01512 0.00453 -0.00152
O20 -0.00219 -0.00131 0.00113
O21 -0.00018 0.00690 0.00563
O22 -0.01633 -0.01165 0.01041
O23 0.00152 0.00116 0.00331
O24 -0.00846 -0.01330 0.02512
Al1 0.00016 -0.00410 -0.00045
Al2 0.00107 -0.00275 0.00114
Al3 -0.00488 0.00165 0.00352
Al4 -0.00196 -0.00188 -0.00076
Al5 -0.00411 0.00517 -0.00729
Al6 -0.03841 0.01828 0.02487
Al7 -0.01563 -0.00319 -0.00321
Al8 -0.03698 0.04432 -0.00249
Al9 0.00942 -0.00110 0.00048
Al10 -0.00498 -0.00542 0.00411
P1 -0.00460 -0.00451 0.01282
P2 0.00903 0.01122 0.00565
P3 0.00295 -0.00337 -0.00606
P4 0.00161 0.01675 -0.00487

O16 moved by 0.00469 0.01425 0.00000
N1 -0.04527 -0.16889 0.18891
N2 0.00629 0.00628 0.00341
N3 -0.00140 0.00470 0.00157
N4 0.00279 -0.00409 -0.00029
N5 -0.00875 -0.00582 -0.00233
N6 0.04018 0.16914 -0.18515
O1 0.01003 0.00722 -0.00480
O2 -0.00189 0.00495 0.00023
O3 -0.00057 0.00008 -0.00525
O4 0.01717 0.03184 -0.01784
O5 0.00631 -0.00220 -0.00861
O6 0.00458 0.00547 0.00998
O7 0.01612 0.00751 -0.00193
O8 -0.00407 0.02500 0.01710
O9 -0.00873 0.00351 0.00620
O10 0.00441 0.00039 -0.00220
O11 -0.00861 0.00314 -0.01255
O12 0.00640 -0.00619 0.00602
O13 0.00103 -0.00765 0.00170
O14 -0.00030 -0.00736 0.00288
O15 -0.01502 0.00993 -0.01110
O16 0.02973 -0.50271 0.05246
O17 0.00232 0.09569 0.00305
O18 -0.00936 0.00569 -0.01012
O19 -0.01298 0.00562 -0.00095
O20 -0.00569 0.01351 0.00643
O21 -0.00213 0.00064 0.00212
O22 -0.00040 -0.00992 -0.01843
O23 0.00161 0.00115 0.00372
O24 0.00882 -0.00853 -0.01441
Al1 -0.00015 -0.00576 0.00083
Al2 -0.01369 -0.03560 -0.00647
Al3 0.00016 -0.00108 0.00499
Al4 0.01723 -0.00744 0.00033
Al5 -0.00069 0.00887 -0.01274
Al6 -0.00706 0.07675 0.04259
Al7 0.02354 0.09338 -0.06565
Al8 -0.03076 0.19896 -0.02075
Al9 0.00629 -0.00532 -0.00333
Al10 -0.00850 -0.00138 0.00175
P1 -0.00728 -0.01403 0.01542
P2 0.00202 0.00027 0.00059
P3 -0.00559 0.01144 0.01171
P4 -0.00818 0.00284 0.02089

O16 moved by -0.00469 -0.01425 0.00000
N1 -0.04512 -0.17002 0.18990
N2 0.00554 0.00517 0.00331
N3 -0.00100 0.00456 0.00162
N4 0.00175 -0.00497 0.00005
N5 -0.00793 -0.00496 -0.00244
N6 0.04008 0.17016 -0.18471
O1 0.00848 0.01181 -0.00263
O2 -0.00015 -0.00892 0.00301
O3 0.00252 -0.00192 0.00471
O4 -0.01221 -0.01523 0.01705
O5 0.00548 -0.00501 -0.01118
O6 -0.00367 -0.00320 -0.01163
O7 -0.00096 -0.00611 0.00724
O8 0.00535 -0.03011 -0.01660
O9 0.00684 -0.00130 -0.00615
O10 -0.00394 -0.00230 0.00093
O11 0.01067 -0.00333 0.00595
O12 0.00164 -0.01914 0.00294
O13 -0.00018 0.01261 -0.00159
O14 -0.00127 -0.00700 0.00713
O15 0.01247 -0.00930 0.01024
O16 -0.03687 0.51720 -0.05833
O17 -0.00101 -0.09466 -0.00119
O18 -0.00091 -0.00366 -0.00448
O19 -0.01630 0.00401 -0.00188
O20 0.00359 -0.01537 -0.00312
O21 0.00143 0.01058 0.00450
O22 -0.01844 -0.00571 0.00934
O23 0.00107 0.00257 0.00505
O24 -0.00612 0.00681 0.01173
Al1 -0.00261 0.00167 0.00577
Al2 0.01405 0.02318 0.00536
Al3 -0.00131 0.00693 -0.00941
Al4 -0.02022 0.01655 0.00062
Al5 -0.00027 -0.00505 0.00318
Al6 0.00743 -0.07852 -0.03789
Al7 0.00587 -0.09442 0.04171
Al8 0.04100 -0.22021 0.02408
Al9 -0.00335 0.00993 0.00132
Al10 -0.00918 -0.01076 -0.00492
P1 -0.00095 0.01302 0.00563
P2 0.01255 0.01375 0.00749
P3 -0.00117 -0.00645 -0.00419
P4 0.00735 -0.00290 -0.01756

O16 moved by 0.00467 0.00108 0.01421
N1 -0.04510 -0.16952 0.19031
N2 0.00643 0.00596 0.00370
N3 -0.00128 0.00490 0.00177
N4 0.00250 -0.00468 0.00031
N5 -0.00874 -0.00548 -0.00270
N6 0.03982 0.16947 -0.18570
O1 0.01042 0.00993 -0.00154
O2 -0.00094 -0.00561 0.00509
O3 0.00327 -0.00475 0.00307
O4 0.00017 0.00105 -0.00713
O5 0.00669 -0.00339 0.00095
O6 0.00997 0.01891 0.01648
O7 0.01154 0.00144 -0.00171
O8 -0.00423 0.02159 0.00453
O9 -0.00379 0.00489 -0.00235
O10 -0.00267 -0.00519 -0.00033
O11 0.00514 -0.01159 -0.00373
O12 0.00473 -0.01084 0.00449
O13 0.01130 -0.00162 0.03950
O14 -0.00102 -0.00932 0.01193
O15 0.01149 -0.01602 0.00585
O16 0.01271 0.01966 -0.28860
O17 -0.00342 0.00882 -0.01334
O18 -0.00688 0.00064 -0.01249
O19 -0.01170 0.00586 0.00134
O20 -0.00155 -0.00200 -0.00075
O21 -0.00319 0.00679 0.00721
O22 -0.01932 -0.01166 0.00461
O23 0.00362 0.00560 0.01136
O24 -0.02135 -0.01407 0.02122
Al1 -0.00155 -0.00168 -0.00095
Al2 -0.00130 -0.00521 0.00425
Al3 -0.00257 0.00521 -0.01239
Al4 0.00186 0.00741 0.00979
Al5 0.00396 -0.01020 -0.01646
Al6 -0.01423 0.04701 0.09817
Al7 0.02009 -0.04791 0.07717
Al8 0.01361 -0.02325 0.03644
Al9 -0.00168 0.00671 0.00016
Al10 -0.01940 0.00210 -0.00981
P1 -0.00584 -0.00795 0.01589
P2 -0.00093 -0.00565 -0.00734
P3 0.00157 0.00094 -0.00843
P4 0.00183 0.02269 0.00013

O16 moved by -0.00467 -0.00108 -0.01421
N1 -0.04528 -0.16940 0.18848
N2 0.00541 0.00550 0.00302
N3 -0.00112 0.00437 0.00142
N4 0.00205 -0.00439 -0.00056
N5 -0.00793 -0.00530 -0.00207
N6 0.04045 0.16984 -0.18415
O1 0.00805 0.00911 -0.00589
O2 -0.00108 0.00167 -0.00188
O3 -0.00133 0.00283 -0.00370
O4 0.00522 0.01626 0.00569
O5 0.00511 -0.00370 -0.02072
O6 -0.00887 -0.01616 -0.01775
O7 0.00357 -0.00003 0.00709
O8 0.00542 -0.02645 -0.00363
O9 0.00190 -0.00258 0.00234
O10 0.00315 0.00316 -0.00103
O11 -0.00309 0.01163 -0.00280
O12 0.00329 -0.01434 0.00429
O13 -0.01081 0.00666 -0.04083
O14 -0.00055 -0.00502 -0.00193
O15 -0.01399 0.01639 -0.00681
O16 -0.01307 -0.02670 0.28251
O17 0.00471 -0.01097 0.01508
O18 -0.00345 0.00145 -0.00213
O19 -0.01752 0.00383 -0.00420
O20 -0.00044 0.00001 0.00399
O21 0.00251 0.00439 -0.00057
O22 0.00056 -0.00384 -0.01365
O23 -0.00094 -0.00197 -0.00260
O24 0.02344 0.01189 -0.02343
Al1 -0.00123 -0.00248 0.00759
Al2 0.00171 -0.00726 -0.00527
Al3 0.00144 0.00068 0.00802
Al4 -0.00504 0.00158 -0.00888
Al5 -0.00503 0.01436 0.00678
Al6 0.01348 -0.04530 -0.09193
Al7 0.01035 0.04782 -0.09890
Al8 -0.00948 0.02085 -0.03581
Al9 0.00460 -0.00209 -0.00210
Al10 0.00190 -0.01439 0.00659
P1 -0.00234 0.00680 0.00515
P2 0.01538 0.01933 0.01554
P3 -0.00833 0.00404 0.01597
P4 -0.00276 -0.02210 0.00364

O17 moved by 0.01500 0.00001 0.00003
N1 -0.04430 -0.16945 0.18940
N2 0.00588 0.00543 0.00339
N3 -0.00209 0.00310 0.00134
N4 0.00386 -0.00364 -0.00012
N5 -0.00816 -0.00507 -0.00233
N6 0.03966 0.16977 -0.18545
O1 0.01473 0.01133 -0.00270
O2 0.00116 -0.00550 -0.00088
O3 0.00075 0.00048 -0.00042
O4 0.00174 0.01148 0.00121
O5 0.00516 -0.00466 -0.00154
O6 -0.00195 -0.00208 0.00921
O7 0.03436 0.02340 -0.01803
O8 0.00332 0.00231 0.00027
O9 0.04657 0.00145 -0.04498
O10 -0.00145 -0.00137 -0.00193
O11 0.04492 0.01664 0.05298
O12 0.00698 -0.00721 0.02619
O13 -0.00368 0.00696 0.00225
O14 0.00044 -0.00579 -0.00107
O15 -0.00023 -0.00065 -0.00056
O16 -0.01657 0.00959 -0.00318
O17 -0.21247 -0.06655 -0.01629
O18 0.00539 -0.00333 -0.00183
O19 -0.00751 0.00382 -0.00140
O20 -0.00027 -0.03033 -0.00571
O21 0.00006 0.00427 0.00132
O22 -0.00194 -0.01578 -0.01915
O23 0.00129 0.00187 0.00382
O24 0.00059 0.00300 -0.00196
Al1 -0.00875 0.00217 0.01552
Al2 0.04157 0.01139 0.00309
Al3 -0.00201 0.00390 -0.00107
Al4 0.00305 0.02093 -0.00220
Al5 0.00120 0.00019 -0.00388
Al6 0.03713 -0.00373 0.00280
Al7 0.05254 0.01013 0.00322
Al8 0.00057 -0.00367 -0.00124
Al9 -0.00077 0.00628 0.00313
Al10 -0.01000 -0.01427 -0.01439
P1 -0.02344 -0.00217 0.01239
P2 0.00188 0.01481 -0.01139
P3 -0.01097 0.00437 0.01140
P4 0.00179 -0.00379 0.00074

O17 moved by -0.01500 -0.00001 -0.00003
N1 -0.04608 -0.16946 0.18940
N2 0.00595 0.00602 0.00333
N3 -0.00032 0.00614 0.00185
N4 0.00075 -0.00542 -0.00013
N5 -0.00851 -0.00571 -0.00244
N6 0.04061 0.16954 -0.18439
O1 0.00376 0.00768 -0.00474
O2 -0.00318 0.00161 0.00410
O3 0.00120 -0.00239 -0.00018
O4 0.00359 0.00574 -0.00247
O5 0.00664 -0.00252 -0.01830
O6 0.00283 0.00446 -0.01095
O7 -0.01907 -0.02157 0.02310
O8 -0.00219 -0.00693 0.00061
O9 -0.04962 0.00078 0.04620
O10 0.00191 -0.00063 0.00059
O11 -0.04365 -0.01694 -0.06081
O12 0.00095 -0.01795 -0.01720
O13 0.00446 -0.00205 -0.00246
O14 -0.00201 -0.00856 0.01110
O15 -0.00243 0.00125 -0.00039
O16 0.01349 -0.00397 -0.00341
O17 0.22012 0.06085 0.01751
O18 -0.01570 0.00545 -0.01280
O19 -0.02183 0.00583 -0.00142
O20 -0.00147 0.02832 0.00885
O21 -0.00077 0.00690 0.00531
O22 -0.01688 0.00016 0.00998
O23 0.00138 0.00181 0.00494
O24 0.00198 -0.00514 -0.00049
Al1 0.00601 -0.00635 -0.00896
Al2 -0.04103 -0.02221 -0.00370
Al3 0.00089 0.00194 -0.00331
Al4 -0.01104 -0.01018 0.00278
Al5 -0.00219 0.00380 -0.00578
Al6 -0.03546 0.00001 -0.00062
Al7 -0.02270 -0.01502 -0.02059
Al8 0.00415 -0.00081 0.00240
Al9 0.00366 -0.00165 -0.00503
Al10 -0.00763 0.00208 0.01122
P1 0.01520 0.00102 0.00867
P2 0.01276 -0.00086 0.01957
P3 0.00422 0.00066 -0.00388
P4 -0.00270 0.00424 0.00290

O17 moved by 0.00469 0.01425 0.00000
N1 -0.04511 -0.16882 0.19029
N2 0.00675 0.00583 0.00360
N3 -0.00064 0.00427 0.00142
N4 0.00190 -0.00392 0.00008
N5 -0.00877 -0.00572 -0.00237
N6 0.04015 0.16922 -0.18652
O1 0.01013 0.01121 -0.00252
O2 -0.00276 -0.00378 0.00309
O3 0.00099 0.00184 -0.00062
O4 0.00760 0.01953 -0.00049
O5 0.00448 -0.00882 -0.00413
O6 -0.00751 -0.00566 -0.01365
O7 0.04639 0.02297 -0.02249
O8 0.00211 0.01201 0.00248
O9 0.02049 -0.01443 -0.01982
O10 0.00406 0.00408 0.00219
O11 0.02966 -0.01055 0.02860
O12 0.01614 -0.01448 0.03461
O13 0.00106 0.00562 0.00599
O14 -0.00044 -0.00826 0.00577
O15 -0.00684 0.00613 -0.00189
O16 -0.00253 0.09719 -0.00180
O17 -0.12932 -0.39342 -0.09729
O18 -0.00244 -0.00212 -0.00695
O19 -0.01165 0.00045 -0.00045
O20 -0.03703 0.05498 0.02223
O21 -0.00001 0.00773 0.00383
O22 -0.01439 -0.00852 0.00192
O23 0.00169 0.00420 0.00448
O24 0.00523 0.00734 -0.00580
Al1 -0.00483 0.00333 0.00668
Al2 0.03516 0.09712 0.01544
Al3 -0.00119 0.00042 -0.00148
Al4 0.01820 0.04789 0.00293
Al5 0.00036 -0.00450 -0.00611
Al6 0.00452 0.02095 0.02237
Al7 0.03342 0.07179 0.02353
Al8 0.00582 -0.02587 0.00322
Al9 0.01022 -0.00587 -0.01380
Al10 -0.01077 -0.00834 -0.00885
P1 -0.02187 -0.00658 0.01777
P2 0.00961 0.03613 -0.00803
P3 -0.00322 0.00035 -0.00012
P4 -0.00483 -0.01292 0.00262

O17 moved by -0.00469 -0.01425 0.00000
N1 -0.04528 -0.17010 0.18853
N2 0.00509 0.00562 0.00313
N3 -0.00176 0.00501 0.00177
N4 0.00265 -0.00516 -0.00032
N5 -0.00791 -0.00506 -0.00240
N6 0.04013 0.17008 -0.18331
O1 0.00839 0.00787 -0.00489
O2 0.00071 -0.00024 0.00017
O3 0.00098 -0.00376 0.00006
O4 -0.00232 -0.00235 -0.00068
O5 0.00731 0.00163 -0.01562
O6 0.00843 0.00814 0.01192
O7 -0.03062 -0.02116 0.02742
O8 -0.00095 -0.01675 -0.00170
O9 -0.02199 0.01692 0.01963
O10 -0.00359 -0.00605 -0.00348
O11 -0.02726 0.01098 -0.03504
O12 -0.00800 -0.01084 -0.02548
O13 -0.00035 -0.00059 -0.00625
O14 -0.00113 -0.00608 0.00422
O15 0.00421 -0.00556 0.00104
O16 -0.00063 -0.09488 -0.00494
O17 0.12619 0.38540 0.09792
O18 -0.00779 0.00411 -0.00763
O19 -0.01757 0.00918 -0.00239
O20 0.03418 -0.05589 -0.01868
O21 -0.00066 0.00351 0.00281
O22 -0.00451 -0.00691 -0.01089
O23 0.00099 -0.00052 0.00428
O24 -0.00271 -0.00941 0.00341
Al1 0.00203 -0.00735 0.00002
Al2 -0.02938 -0.09689 -0.01314
Al3 0.00004 0.00546 -0.00297
Al4 -0.02144 -0.03846 -0.00191
Al5 -0.00137 0.00844 -0.00348
Al6 -0.00387 -0.02711 -0.01827
Al7 -0.00381 -0.08070 -0.04609
Al8 -0.00118 0.02155 -0.00207
Al9 -0.00729 0.01053 0.01178
Al10 -0.00681 -0.00395 0.00556
P1 0.01357 0.00550 0.00328
P2 0.00497 -0.02210 0.01616
P3 -0.00357 0.00461 0.00763
P4 0.00392 0.01333 0.00088

O17 moved by 0.00467 0.00108 0.01421
N1 -0.04544 -0.17122 0.19068
N2 0.00605 0.00569 0.00337
N3 -0.00133 0.00366 0.00180
N4 0.00283 -0.00368 -0.00006
N5 -0.00838 -0.00516 -0.00264
N6 0.04018 0.17077 -0.18269
O1 0.01099 0.01220 0.00108
O2 -0.00154 0.00025 0.00356
O3 0.00239 -0.00036 0.00142
O4 0.00431 0.01095 -0.00265
O5 0.00400 -0.00385 0.00731
O6 0.00937 -0.00722 0.02702
O7 0.00309 -0.00163 -0.00300
O8 0.00046 -0.00269 -0.00055
O9 -0.02814 -0.00066 0.00076
O10 -0.00046 -0.00055 -0.00057
O11 0.06709 0.01901 0.04713
O12 0.02137 0.00034 0.03689
O13 -0.00083 0.00942 0.00553
O14 -0.00045 -0.00959 0.01223
O15 -0.00205 0.00059 -0.00184
O16 -0.00636 0.01427 -0.01735
O17 -0.08579 -0.13766 -0.24807
O18 -0.00401 -0.00103 -0.01092
O19 -0.00849 0.00402 0.00309
O20 -0.00918 0.00759 -0.01227
O21 0.00012 0.00759 0.00626
O22 -0.01878 -0.00094 0.00614
O23 0.00195 0.00215 0.00736
O24 0.00032 -0.00375 -0.00159
Al1 -0.00327 -0.00463 -0.00483
Al2 0.02020 0.02136 0.04285
Al3 -0.00175 0.00323 -0.00627
Al4 -0.00174 0.01595 0.04148
Al5 -0.00024 -0.00154 -0.00750
Al6 0.01703 0.01363 0.03020
Al7 0.03444 0.04002 0.06738
Al8 0.00163 -0.00384 0.00472
Al9 0.00363 0.00011 -0.00174
Al10 -0.01017 -0.01340 -0.02331
P1 -0.00552 -0.00036 0.01154
P2 -0.00417 0.00953 -0.02446
P3 -0.00271 0.00211 -0.00875
P4 -0.00064 -0.00066 0.00122

O17 moved by -0.00467 -0.00108 -0.01421
N1 -0.04493 -0.16764 0.18809
N2 0.00578 0.00577 0.00336
N3 -0.00108 0.00561 0.00140
N4 0.00173 -0.00539 -0.00019
N5 -0.00830 -0.00562 -0.00213
N6 0.04004 0.16852 -0.18732
O1 0.00745 0.00678 -0.00855
O2 -0.00044 -0.00421 -0.00041
O3 -0.00045 -0.00152 -0.00205
O4 0.00100 0.00627 0.00136
O5 0.00780 -0.00331 -0.02710
O6 -0.00826 0.00928 -0.02807
O7 0.01184 0.00293 0.00852
O8 0.00065 -0.00203 0.00146
O9 0.02649 0.00291 -0.00125
O10 0.00090 -0.00146 -0.00080
O11 -0.06704 -0.01951 -0.05481
O12 -0.01287 -0.02507 -0.02729
O13 0.00162 -0.00456 -0.00576
O14 -0.00113 -0.00473 -0.00228
O15 -0.00058 -0.00001 0.00086
O16 0.00317 -0.00864 0.01085
O17 0.08903 0.14229 0.25584
O18 -0.00629 0.00313 -0.00366
O19 -0.02065 0.00562 -0.00596
O20 0.00741 -0.01013 0.01525
O21 -0.00084 0.00358 0.00036
O22 0.00003 -0.01468 -0.01523
O23 0.00074 0.00151 0.00140
O24 0.00221 0.00165 -0.00087
Al1 0.00043 0.00052 0.01159
Al2 -0.01921 -0.03247 -0.04407
Al3 0.00058 0.00261 0.00194
Al4 -0.00225 -0.00676 -0.04086
Al5 -0.00079 0.00561 -0.00219
Al6 -0.01541 -0.01788 -0.02766
Al7 -0.00504 -0.05183 -0.09122
Al8 0.00306 -0.00059 -0.00354
Al9 -0.00075 0.00457 -0.00009
Al10 -0.00743 0.00126 0.02018
P1 -0.00259 -0.00077 0.00945
P2 0.01862 0.00441 0.03257
P3 -0.00400 0.00291 0.01637
P4 -0.00023 0.00108 0.00246

O18 moved by 0.01500 0.00001 0.00003
N1 -0.04572 -0.16924 0.19032
N2 0.00627 0.00743 0.00189
N3 -0.00109 0.00515 0.00170
N4 0.00238 -0.00420 -0.00029
N5 -0.00884 -0.00680 -0.00168
N6 0.03976 0.16933 -0.18584
O1 0.00707 0.00869 -0.00444
O2 -0.00384 0.00081 0.00810
O3 0.00162 -0.00159 -0.00019
O4 0.00890 0.00525 -0.00683
O5 0.00577 -0.00290 -0.01081
O6 0.00178 0.00122 -0.00017
O7 0.08878 -0.00207 0.02832
O8 0.00534 -0.03106 0.01534
O9 0.00612 -0.01002 0.01112
O10 0.00359 0.00145 0.00163
O11 0.01256 -0.02059 -0.01562
O12 0.00778 -0.01206 0.00290
O13 0.00454 -0.00549 -0.00197
O14 -0.00115 -0.00795 0.00823
O15 -0.00655 0.00277 -0.00017
O16 0.00020 -0.00256 -0.00534
O17 0.01124 -0.00154 -0.00130
O18 -0.40865 0.13837 -0.22366
O19 -0.01577 0.00482 -0.00063
O20 0.05435 0.00877 0.02123
O21 -0.00249 0.00300 0.00498
O22 -0.00929 -0.00698 -0.00414
O23 0.00361 0.00110 0.00881
O24 0.00185 -0.00452 -0.00136
Al1 0.00299 -0.00205 -0.00553
Al2 -0.03207 -0.00480 0.02142
Al3 -0.00001 0.00081 -0.00625
Al4 0.11192 -0.05679 0.01442
Al5 -0.00299 0.01049 -0.01435
Al6 -0.00461 0.00433 0.00124
Al7 0.00559 0.00093 -0.00769
Al8 0.00543 0.01050 0.01211
Al9 0.00272 -0.01143 -0.01758
Al10 -0.00642 -0.00199 0.00603
P1 0.14485 -0.02989 0.14468
P2 0.00726 0.00484 0.00409
P3 0.00018 0.00400 0.00215
P4 -0.00496 0.00243 0.00509

O18 moved by -0.01500 -0.00001 -0.00003
N1 -0.04469 -0.16965 0.18843
N2 0.00556 0.00406 0.00479
N3 -0.00133 0.00414 0.00149
N4 0.00218 -0.00487 0.00003
N5 -0.00782 -0.00400 -0.00306
N6 0.04051 0.16996 -0.18397
O1 0.01142 0.01035 -0.00301
O2 0.00176 -0.00473 -0.00483
O3 0.00036 -0.00033 -0.00039
O4 -0.00353 0.01199 0.00559
O5 0.00601 -0.00426 -0.00898
O6 -0.00079 0.00117 -0.00143
O7 -0.07638 0.00370 -0.02458
O8 -0.00403 0.02635 -0.01470
O9 -0.00804 0.01217 -0.01094
O10 -0.00311 -0.00340 -0.00290
O11 -0.01053 0.02023 0.00894
O12 0.00029 -0.01324 0.00601
O13 -0.00376 0.01036 0.00170
O14 -0.00041 -0.00637 0.00179
O15 0.00386 -0.00225 -0.00087
O16 -0.00343 0.00753 -0.00128
O17 -0.00986 -0.00022 0.00315
O18 0.39567 -0.13178 0.21913
O19 -0.01349 0.00483 -0.00221
O20 -0.05496 -0.01029 -0.01729
O21 0.00177 0.00817 0.00165
O22 -0.00947 -0.00858 -0.00498
O23 -0.00087 0.00254 0.00001
O24 0.00069 0.00239 -0.00105
Al1 -0.00570 -0.00211 0.01207
Al2 0.03221 -0.00764 -0.02263
Al3 -0.00119 0.00499 0.00186
Al4 -0.10533 0.05852 -0.01142
Al5 0.00198 -0.00632 0.00462
Al6 0.00658 -0.00748 0.00029
Al7 0.02404 -0.00622 -0.01003
Al8 -0.00092 -0.01474 -0.01086
Al9 0.00035 0.01584 0.01539
Al10 -0.01115 -0.01021 -0.00915
P1 -0.15877 0.03136 -0.13436
P2 0.00725 0.00906 0.00401
P3 -0.00695 0.00100 0.00544
P4 0.00401 -0.00200 -0.00153

O18 moved by 0.00469 0.01425 0.00000
N1 -0.04517 -0.16957 0.18976
N2 0.00622 0.00609 0.00147
N3 -0.00179 0.00528 0.00202
N4 0.00331 -0.00398 -0.00096
N5 -0.00854 -0.00568 -0.00132
N6 0.03954 0.16945 -0.18496
O1 0.01022 0.01100 -0.00305
O2 -0.00138 -0.00625 0.00385
O3 0.00021 -0.00098 0.00054
O4 0.00135 0.00960 0.00092
O5 0.00585 -0.00338 -0.00887
O6 0.00021 0.00225 -0.00076
O7 0.02299 -0.01176 0.00870
O8 -0.02176 0.01008 -0.04196
O9 -0.00858 0.00475 -0.00756
O10 0.00143 0.00007 0.00064
O11 -0.01369 0.01059 0.00517
O12 0.00576 -0.01432 0.00469
O13 -0.00198 0.00894 0.00076
O14 -0.00055 -0.00651 0.00412
O15 -0.00120 0.00889 0.01213
O16 -0.00301 0.00626 -0.00411
O17 -0.00019 -0.00275 -0.00037
O18 -0.00363 -0.09668 -0.01068
O19 -0.01376 0.00462 -0.00215
O20 0.02491 -0.00569 0.01090
O21 0.00099 0.00826 0.00273
O22 -0.00941 -0.00671 -0.00384
O23 0.00162 0.00116 0.00518
O24 0.00132 0.00194 -0.00154
Al1 -0.00169 0.00111 0.00810
Al2 -0.00868 0.00058 0.00383
Al3 0.00054 0.00614 -0.00821
Al4 -0.02088 0.04576 -0.00124
Al5 -0.00033 -0.00148 0.00233
Al6 0.00400 -0.00651 0.00074
Al7 0.01898 -0.00700 -0.00795
Al8 0.01464 -0.01999 -0.00200
Al9 -0.00515 0.00213 -0.01187
Al10 -0.00962 -0.01033 -0.00635
P1 0.01597 0.05170 0.03437
P2 0.00629 0.00720 0.00373
P3 -0.00477 -0.00103 0.00288
P4 -0.00055 -0.00327 0.00016

O18 moved by -0.00469 -0.01425 0.00000
N1 -0.04522 -0.16934 0.18903
N2 0.00563 0.00537 0.00519
N3 -0.00059 0.00398 0.00116
N4 0.00120 -0.00513 0.00074
N5 -0.00813 -0.00510 -0.00343
N6 0.04072 0.16986 -0.18490
O1 0.00828 0.00804 -0.00440
O2 -0.00064 0.00228 -0.00060
O3 0.00174 -0.00095 -0.00112
O4 0.00394 0.00754 -0.00218
O5 0.00594 -0.00376 -0.01092
O6 0.00077 0.00017 -0.00085
O7 -0.00768 0.01333 -0.00357
O8 0.02223 -0.01418 0.04204
O9 0.00679 -0.00252 0.00771
O10 -0.00095 -0.00208 -0.00196
O11 0.01600 -0.01073 -0.01186
O12 0.00226 -0.01092 0.00416
O13 0.00273 -0.00401 -0.00103
O14 -0.00101 -0.00780 0.00589
O15 -0.00147 -0.00812 -0.01274
O16 -0.00025 -0.00121 -0.00250
O17 0.00155 0.00115 0.00219
O18 -0.00866 0.09776 -0.00621
O19 -0.01552 0.00504 -0.00067
O20 -0.02668 0.00365 -0.00757
O21 -0.00168 0.00293 0.00389
O22 -0.00938 -0.00883 -0.00529
O23 0.00109 0.00247 0.00363
O24 0.00122 -0.00408 -0.00087
Al1 -0.00108 -0.00527 -0.00156
Al2 0.00898 -0.01313 -0.00477
Al3 -0.00167 -0.00023 0.00371
Al4 0.01794 -0.03625 0.00233
Al5 -0.00069 0.00555 -0.01197
Al6 -0.00201 0.00328 0.00083
Al7 0.01069 0.00160 -0.00982
Al8 -0.00974 0.01545 0.00317
Al9 0.00797 0.00259 0.00983
Al10 -0.00796 -0.00190 0.00322
P1 -0.02252 -0.05288 -0.01050
P2 0.00826 0.00663 0.00438
P3 -0.00201 0.00602 0.00473
P4 -0.00036 0.00374 0.00344

O18 moved by 0.00467 0.00108 0.01421
N1 -0.04625 -0.16858 0.18935
N2 0.00578 0.00608 0.00402
N3 -0.00037 0.00437 0.00149
N4 0.00148 -0.00425 0.00018
N5 -0.00926 -0.00640 -0.00277
N6 0.03945 0.16831 -0.18522
O1 0.00843 0.00925 -0.00355
O2 -0.00064 0.00250 0.01694
O3 0.00132 -0.00140 0.00241
O4 0.00505 0.00787 -0.00522
O5 0.00409 -0.00275 -0.00514
O6 0.00182 0.00101 0.00107
O7 0.05762 -0.00089 -0.02619
O8 0.00606 -0.03742 -0.00833
O9 0.01545 -0.01724 0.01355
O10 0.00333 0.00099 0.00278
O11 -0.00113 -0.00098 -0.01222
O12 0.00459 -0.01390 0.00587
O13 0.00270 -0.00243 0.00023
O14 -0.00012 -0.00832 0.01198
O15 -0.00409 0.01274 0.00782
O16 -0.00036 -0.00171 -0.00917
O17 0.00880 -0.00254 -0.00508
O18 -0.31946 0.09566 -0.35810
O19 -0.01771 0.00373 0.00256
O20 0.05031 0.00570 0.00814
O21 -0.00269 0.00240 0.00563
O22 -0.00899 -0.00667 -0.00497
O23 0.00682 0.00017 0.01523
O24 0.00195 -0.00459 -0.00065
Al1 -0.00023 0.00243 -0.01678
Al2 -0.01854 -0.00401 0.01932
Al3 0.00009 -0.00180 -0.01721
Al4 0.02705 -0.00822 0.03221
Al5 -0.00307 0.01528 -0.01606
Al6 -0.00692 0.00574 0.00435
Al7 0.01217 -0.00021 -0.00358
Al8 0.01190 -0.01039 0.02193
Al9 -0.01048 -0.01375 -0.02078
Al10 -0.00753 -0.00567 -0.00097
P1 0.17475 -0.03191 0.33888
P2 0.01083 0.00693 -0.00426
P3 -0.00108 0.00401 0.00036
P4 -0.00289 0.00085 -0.00010

O18 moved by -0.00467 -0.00108 -0.01421
N1 -0.04411 -0.17033 0.18946
N2 0.00606 0.00534 0.00273
N3 -0.00204 0.00491 0.00171
N4 0.00309 -0.00481 -0.00044
N5 -0.00742 -0.00436 -0.00202
N6 0.04079 0.17100 -0.18464
O1 0.01013 0.00980 -0.00385
O2 -0.00135 -0.00641 -0.01350
O3 0.00061 -0.00051 -0.00300
O4 0.00027 0.00932 0.00398
O5 0.00770 -0.00442 -0.01460
O6 -0.00084 0.00140 -0.00270
O7 -0.04303 0.00233 0.03177
O8 -0.00499 0.03334 0.00936
O9 -0.01717 0.01925 -0.01347
O10 -0.00285 -0.00299 -0.00413
O11 0.00290 0.00128 0.00588
O12 0.00341 -0.01137 0.00300
O13 -0.00202 0.00750 -0.00043
O14 -0.00144 -0.00606 -0.00197
O15 0.00140 -0.01198 -0.00870
O16 -0.00294 0.00683 0.00258
O17 -0.00755 0.00088 0.00686
O18 0.33032 -0.10086 0.36987
O19 -0.01158 0.00591 -0.00539
O20 -0.05174 -0.00755 -0.00516
O21 0.00202 0.00881 0.00100
O22 -0.00980 -0.00889 -0.00412
O23 -0.00418 0.00358 -0.00650
O24 0.00058 0.00247 -0.00178
Al1 -0.00254 -0.00645 0.02332
Al2 0.01891 -0.00848 -0.02040
Al3 -0.00117 0.00761 0.01282
Al4 -0.02849 0.01612 -0.03119
Al5 0.00210 -0.01144 0.00644
Al6 0.00893 -0.00900 -0.00274
Al7 0.01767 -0.00525 -0.01416
Al8 -0.00731 0.00625 -0.02080
Al9 0.01316 0.01821 0.01876
Al10 -0.01010 -0.00665 -0.00239
P1 -0.20531 0.03813 -0.34477
P2 0.00373 0.00694 0.01238
P3 -0.00577 0.00102 0.00715
P4 0.00198 -0.00041 0.00373

O19 moved by 0.01500 0.00001 0.00003
N1 -0.04527 -0.16982 0.19078
N2 0.00593 0.00564 0.00331
N3 -0.00049 0.00468 0.00201
N4 0.00178 -0.00443 -0.00051
N5 -0.00842 -0.00526 -0.00233
N6 0.04138 0.17046 -0.18545
O1 0.02073 0.00822 -0.00054
O2 0.01101 0.02164 -0.00230
O3 -0.00091 -0.00210 -0.00093
O4 0.00163 0.00452 -0.00011
O5 0.05327 -0.01063 -0.05223
O6 0.07060 0.02137 0.02458
O7 0.00598 0.00035 0.00565
O8 -0.00044 -0.00230 0.00109
O9 0.02906 -0.00157 -0.01751
O10 0.00408 -0.00191 -0.00110
O11 0.00182 -0.00009 -0.00890
O12 0.04016 -0.05042 0.03889
O13 -0.00381 0.00561 -0.00240
O14 0.03732 -0.01726 0.03877
O15 -0.00421 0.00476 -0.00307
O16 -0.00116 0.00410 -0.00052
O17 0.00783 -0.00004 0.00490
O18 -0.00630 0.00234 -0.01026
O19 -0.92394 0.02083 0.00362
O20 0.00550 -0.00146 0.00213
O21 -0.00171 0.00065 0.00724
O22 -0.01243 -0.00847 0.00152
O23 0.00017 0.00492 0.00535
O24 0.00729 -0.00093 -0.00120
Al1 0.19985 0.07019 -0.01585
Al2 -0.00390 -0.00108 -0.02224
Al3 0.00674 -0.00739 -0.00371
Al4 -0.00705 0.00075 0.01076
Al5 0.00417 0.00198 -0.00725
Al6 -0.02664 0.00120 -0.01510
Al7 0.01931 -0.00260 -0.01172
Al8 0.00532 -0.00374 -0.00010
Al9 -0.00634 -0.00206 0.00531
Al10 -0.01372 -0.02132 0.02101
P1 -0.00134 -0.00052 0.01126
P2 0.49849 -0.06639 0.00562
P3 -0.00870 0.02165 -0.02261
P4 -0.00261 0.00593 0.00406

O19 moved by -0.01500 -0.00001 -0.00003
N1 -0.04510 -0.16908 0.18796
N2 0.00591 0.00582 0.00341
N3 -0.00192 0.00462 0.00116
N4 0.00277 -0.00464 0.00034
N5 -0.00827 -0.00552 -0.00244
N6 0.03888 0.16881 -0.18438
O1 -0.00222 0.01075 -0.00684
O2 -0.01317 -0.02556 0.00555
O3 0.00289 0.00016 0.00036
O4 0.00370 0.01267 -0.00114
O5 -0.04234 0.00396 0.03334
O6 -0.07155 -0.01970 -0.02681
O7 0.00916 0.00106 -0.00031
O8 0.00156 -0.00242 -0.00024
O9 -0.03075 0.00396 0.01730
O10 -0.00365 -0.00010 -0.00022
O11 0.00028 0.00000 0.00234
O12 -0.03236 0.02590 -0.03041
O13 0.00461 -0.00069 0.00207
O14 -0.03820 0.00292 -0.02821
O15 0.00158 -0.00418 0.00214
O16 -0.00209 0.00090 -0.00614
O17 -0.00647 -0.00157 -0.00313
O18 -0.00403 -0.00025 -0.00435
O19 0.93355 -0.03114 -0.00344
O20 -0.00754 -0.00045 0.00113
O21 0.00094 0.01050 -0.00063
O22 -0.00640 -0.00710 -0.01059
O23 0.00253 -0.00124 0.00341
O24 -0.00481 -0.00131 -0.00123
Al1 -0.18274 -0.06633 0.02024
Al2 0.00423 -0.01144 0.02116
Al3 -0.00789 0.01333 -0.00071
Al4 0.00398 0.00820 -0.00977
Al5 -0.00515 0.00197 -0.00234
Al6 0.02871 -0.00440 0.01682
Al7 0.01036 -0.00276 -0.00598
Al8 -0.00068 -0.00056 0.00127
Al9 0.00930 0.00668 -0.00731
Al10 -0.00398 0.00921 -0.02427
P1 -0.00687 -0.00058 0.00977
P2 -0.54053 0.09147 0.00150
P3 0.00207 -0.01648 0.03005
P4 0.00172 -0.00539 -0.00049

O19 moved by 0.00469 0.01425 0.00000
N1 -0.04547 -0.16922 0.19236
N2 0.00608 0.00582 0.00338
N3 -0.00079 0.00478 0.00091
N4 0.00195 -0.00413 0.00191
N5 -0.00846 -0.00546 -0.00241
N6 0.04041 0.17100 -0.18671
O1 0.01192 0.00821 -0.00241
O2 0.01434 0.01706 -0.00244
O3 -0.00069 0.00173 -0.00105
O4 0.00272 0.01073 -0.00054
O5 0.01206 -0.02142 -0.01684
O6 0.06433 0.00581 0.01875
O7 0.00800 0.00092 0.00243
O8 0.00030 -0.00043 0.00009
O9 0.00832 -0.00561 -0.00346
O10 0.00245 0.00234 -0.00089
O11 0.00101 -0.00164 -0.00489
O12 -0.02751 -0.01312 -0.00856
O13 0.00021 0.00295 -0.00333
O14 0.00828 -0.01653 0.01413
O15 -0.00257 0.00540 -0.00282
O16 -0.00120 0.00374 -0.00156
O17 0.00196 -0.00462 0.00201
O18 -0.00551 0.00124 -0.00932
O19 -0.28510 -0.12026 0.01303
O20 -0.00045 -0.00084 -0.00092
O21 -0.00271 0.00426 0.00211
O22 -0.00989 -0.00943 -0.00292
O23 0.00240 0.00744 0.00526
O24 0.00389 0.00415 -0.00111
Al1 0.12754 0.06362 -0.00970
Al2 0.00000 -0.00544 0.00414
Al3 0.00212 -0.01022 -0.00422
Al4 -0.00288 0.00657 0.00387
Al5 0.00020 -0.00283 -0.00210
Al6 -0.01263 0.00024 -0.01193
Al7 0.01594 0.00041 -0.00935
Al8 0.00279 -0.00575 0.00124
Al9 -0.00248 -0.00558 0.00484
Al10 -0.01208 -0.00671 0.00483
P1 -0.00384 -0.00196 0.01161
P2 0.08670 0.07863 0.00168
P3 -0.00178 0.01138 -0.00216
P4 0.00012 -0.00724 0.00301

O19 moved by -0.00469 -0.01425 0.00000
N1 -0.04491 -0.16966 0.18650
N2 0.00576 0.00564 0.00334
N3 -0.00162 0.00449 0.00228
N4 0.00260 -0.00493 -0.00217
N5 -0.00822 -0.00532 -0.00237
N6 0.03986 0.16834 -0.18313
O1 0.00665 0.01084 -0.00503
O2 -0.01594 -0.02059 0.00558
O3 0.00261 -0.00365 0.00044
O4 0.00258 0.00641 -0.00070
O5 0.00014 0.01440 -0.00319
O6 -0.06449 -0.00351 -0.02066
O7 0.00713 0.00049 0.00295
O8 0.00082 -0.00429 0.00077
O9 -0.01019 0.00785 0.00345
O10 -0.00194 -0.00434 -0.00044
O11 0.00106 0.00155 -0.00171
O12 0.03558 -0.01244 0.01751
O13 0.00051 0.00202 0.00309
O14 -0.00976 0.00208 -0.00405
O15 -0.00010 -0.00477 0.00184
O16 -0.00206 0.00131 -0.00505
O17 -0.00060 0.00300 -0.00014
O18 -0.00480 0.00084 -0.00532
O19 0.24569 0.12916 -0.01485
O20 -0.00151 -0.00112 0.00418
O21 0.00203 0.00692 0.00454
O22 -0.00890 -0.00615 -0.00617
O23 0.00028 -0.00374 0.00354
O24 -0.00135 -0.00627 -0.00132
Al1 -0.12293 -0.06724 0.01559
Al2 0.00031 -0.00701 -0.00544
Al3 -0.00317 0.01595 -0.00020
Al4 -0.00025 0.00245 -0.00289
Al5 -0.00122 0.00683 -0.00760
Al6 0.01454 -0.00348 0.01345
Al7 0.01376 -0.00579 -0.00844
Al8 0.00191 0.00140 -0.00006
Al9 0.00530 0.01016 -0.00671
Al10 -0.00551 -0.00565 -0.00782
P1 -0.00435 0.00086 0.00944
P2 -0.06917 -0.06443 0.00663
P3 -0.00506 -0.00633 0.00969
P4 -0.00104 0.00773 0.00063

O19 moved by 0.00467 0.00108 0.01421
N1 -0.04556 -0.17073 0.19280
N2 0.00579 0.00569 0.00333
N3 -0.00138 0.00585 0.00052
N4 0.00225 -0.00398 0.00458
N5 -0.00835 -0.00536 -0.00231
N6 0.04031 0.17239 -0.18694
O1 0.01237 0.00664 0.00032
O2 0.00257 0.00369 -0.00467
O3 -0.00102 -0.00073 -0.00267
O4 0.00171 0.00641 -0.00010
O5 -0.02151 -0.00114 -0.01180
O6 0.04124 0.01059 -0.00248
O7 0.00668 0.00021 0.00664
O8 0.00041 -0.00334 0.00261
O9 -0.00175 0.00060 -0.00275
O10 0.00146 -0.00163 -0.00178
O11 0.00144 0.00139 0.00089
O12 0.04173 -0.04222 0.01061
O13 -0.00092 0.00086 0.00390
O14 0.02606 -0.01411 0.01972
O15 -0.00188 0.00218 -0.00190
O16 -0.00137 0.00351 0.00035
O17 0.00281 0.00007 0.00662
O18 -0.00476 0.00044 -0.00450
O19 -0.29670 0.01526 -0.08960
O20 0.00191 -0.00199 0.00349
O21 -0.00081 0.00168 0.00547
O22 -0.01081 -0.00794 0.00105
O23 0.00079 0.00196 0.00292
O24 0.00336 0.00102 -0.00203
Al1 0.04697 0.01519 0.01870
Al2 -0.00277 -0.00216 -0.01604
Al3 0.00145 -0.00150 0.00211
Al4 -0.00265 0.00410 -0.00322
Al5 0.00093 0.00688 -0.00686
Al6 -0.00778 -0.00431 -0.00784
Al7 0.01562 -0.00364 -0.01766
Al8 0.00330 -0.00253 -0.00195
Al9 -0.00201 0.00123 0.00192
Al10 -0.00874 -0.00474 -0.00657
P1 -0.00376 0.00033 0.00708
P2 0.16769 -0.01229 0.08547
P3 -0.00459 0.01449 -0.01285
P4 0.00028 0.00167 0.00536

O19 moved by -0.00467 -0.00108 -0.01421
N1 -0.04482 -0.16816 0.18607
N2 0.00605 0.00576 0.00339
N3 -0.00102 0.00339 0.00269
N4 0.00231 -0.00514 -0.00500
N5 -0.00833 -0.00542 -0.00246
N6 0.03996 0.16700 -0.18289
O1 0.00619 0.01240 -0.00776
O2 -0.00462 -0.00766 0.00787
O3 0.00297 -0.00118 0.00207
O4 0.00361 0.01077 -0.00114
O5 0.03338 -0.00596 -0.00818
O6 -0.04091 -0.00851 0.00111
O7 0.00847 0.00121 -0.00129
O8 0.00071 -0.00139 -0.00175
O9 -0.00018 0.00170 0.00280
O10 -0.00100 -0.00037 0.00046
O11 0.00063 -0.00147 -0.00747
O12 -0.03426 0.01770 -0.00155
O13 0.00162 0.00406 -0.00412
O14 -0.02707 -0.00028 -0.00959
O15 -0.00077 -0.00161 0.00098
O16 -0.00188 0.00153 -0.00694
O17 -0.00150 -0.00172 -0.00475
O18 -0.00554 0.00163 -0.01011
O19 0.27034 -0.00629 0.08493
O20 -0.00395 0.00004 -0.00022
O21 0.00013 0.00949 0.00117
O22 -0.00798 -0.00763 -0.01016
O23 0.00189 0.00171 0.00584
O24 -0.00082 -0.00314 -0.00040
Al1 -0.05009 -0.01952 -0.01305
Al2 0.00315 -0.01034 0.01493
Al3 -0.00261 0.00737 -0.00647
Al4 -0.00045 0.00492 0.00414
Al5 -0.00193 -0.00285 -0.00280
Al6 0.00977 0.00105 0.00939
Al7 0.01408 -0.00174 -0.00016
Al8 0.00136 -0.00180 0.00310
Al9 0.00495 0.00342 -0.00391
Al10 -0.00884 -0.00759 0.00354
P1 -0.00446 -0.00143 0.01397
P2 -0.15511 0.02670 -0.07497
P3 -0.00225 -0.00944 0.02041
P4 -0.00119 -0.00122 -0.00176

O20 moved by 0.01500 0.00001 0.00003
N1 -0.04453 -0.17004 0.18890
N2 0.00607 0.00566 0.00442
N3 -0.00195 0.00440 0.00154
N4 0.00281 -0.00430 -0.00023
N5 -0.00886 -0.00485 -0.00394
N6 0.03983 0.17016 -0.18500
O1 0.00898 0.00962 -0.00380
O2 0.00803 -0.00216 -0.01355
O3 0.00538 -0.00082 0.00284
O4 0.02355 0.02540 0.00799
O5 0.00552 -0.00492 -0.00613
O6 0.00012 -0.00180 0.00088
O7 0.03664 -0.00098 -0.01063
O8 0.00412 -0.00535 0.00077
O9 -0.00470 0.01616 -0.00359
O10 -0.00389 0.00507 0.00767
O11 -0.00357 0.00269 -0.00241
O12 0.01584 -0.02561 0.02009
O13 0.00025 0.00204 -0.00022
O14 -0.00071 -0.00535 0.00299
O15 0.01134 -0.00795 -0.00620
O16 -0.00042 -0.00271 -0.00389
O17 0.00115 -0.03845 -0.00516
O18 0.04894 0.01002 0.02762
O19 -0.00809 0.00323 -0.00035
O20 -0.38795 0.07969 0.06053
O21 -0.00059 0.00547 0.00336
O22 -0.00801 -0.00834 -0.00643
O23 0.00128 0.00001 0.00289
O24 0.00093 0.00390 -0.00011
Al1 -0.00605 -0.00981 0.00890
Al2 0.14933 -0.06126 0.00593
Al3 -0.00762 0.00667 0.00372
Al4 0.05863 0.03624 0.00621
Al5 -0.00024 0.00409 -0.00523
Al6 0.00921 -0.00072 -0.00403
Al7 0.01715 0.00139 -0.00124
Al8 -0.01301 0.00109 0.00132
Al9 0.08254 -0.04784 -0.07889
Al10 -0.00860 -0.00612 -0.00355
P1 -0.02784 0.00418 -0.00114
P2 0.00385 0.01891 -0.00574
P3 -0.00377 0.00178 0.00554
P4 -0.00109 -0.00847 -0.01269

O20 moved by -0.01500 -0.00001 -0.00003
N1 -0.04585 -0.16887 0.18990
N2 0.00572 0.00575 0.00233
N3 -0.00046 0.00486 0.00165
N4 0.00174 -0.00478 -0.00001
N5 -0.00779 -0.00592 -0.00079
N6 0.04044 0.16916 -0.18485
O1 0.00952 0.00941 -0.00363
O2 -0.00999 -0.00181 0.01692
O3 -0.00346 -0.00109 -0.00338
O4 -0.01782 -0.00780 -0.00900
O5 0.00627 -0.00226 -0.01364
O6 0.00084 0.00418 -0.00252
O7 -0.02133 0.00234 0.01583
O8 -0.00298 0.00070 0.00008
O9 0.00292 -0.01379 0.00359
O10 0.00412 -0.00717 -0.00907
O11 0.00568 -0.00273 -0.00410
O12 -0.00769 0.00019 -0.01104
O13 0.00049 0.00290 -0.00003
O14 -0.00086 -0.00899 0.00699
O15 -0.01397 0.00863 0.00537
O16 -0.00284 0.00782 -0.00272
O17 -0.00007 0.03675 0.00706
O18 -0.06032 -0.00835 -0.04281
O19 -0.02113 0.00641 -0.00249
O20 0.37186 -0.07415 -0.05952
O21 -0.00010 0.00572 0.00326
O22 -0.01079 -0.00723 -0.00268
O23 0.00140 0.00367 0.00586
O24 0.00155 -0.00598 -0.00229
Al1 0.00323 0.00570 -0.00224
Al2 -0.13382 0.04218 -0.00668
Al3 0.00647 -0.00079 -0.00813
Al4 -0.06232 -0.03005 -0.00630
Al5 -0.00077 -0.00012 -0.00439
Al6 -0.00718 -0.00260 0.00563
Al7 0.01253 -0.00681 -0.01661
Al8 0.01762 -0.00550 -0.00014
Al9 -0.07954 0.05473 0.08002
Al10 -0.00900 -0.00610 0.00036
P1 0.01954 -0.00536 0.02219
P2 0.01068 -0.00496 0.01386
P3 -0.00303 0.00324 0.00204
P4 0.00047 0.00886 0.01606

O20 moved by 0.00469 0.01425 0.00000
N1 -0.04491 -0.17002 0.18960
N2 0.00785 0.00691 0.00197
N3 -0.00082 0.00615 0.00117
N4 0.00170 -0.00406 0.00011
N5 -0.00972 -0.00472 -0.00658
N6 0.03986 0.17017 -0.18492
O1 0.00958 0.01176 -0.00351
O2 0.00017 -0.01113 -0.00125
O3 0.00602 -0.00144 0.00350
O4 0.02371 0.02003 0.00351
O5 0.00600 -0.00418 -0.00915
O6 -0.00124 0.00252 -0.00354
O7 0.01409 -0.00416 0.00122
O8 0.00117 -0.00537 -0.00056
O9 0.00854 0.02201 -0.01270
O10 0.01370 0.01506 0.02213
O11 0.00402 0.00568 0.00460
O12 0.00212 -0.01844 0.00337
O13 -0.00023 0.00601 0.00163
O14 -0.00081 -0.00594 0.00299
O15 -0.00747 0.00112 0.00238
O16 -0.00096 0.01521 -0.00567
O17 -0.02667 0.05154 0.01205
O18 0.02087 -0.00370 0.00791
O19 -0.01310 0.00465 -0.00198
O20 -0.04198 -0.28765 -0.11632
O21 0.00000 0.00864 0.00453
O22 -0.01164 -0.00538 -0.00190
O23 0.00166 0.00198 0.00658
O24 0.00485 0.01109 -0.00297
Al1 -0.00670 0.00178 0.01260
Al2 -0.00301 0.03545 0.00458
Al3 -0.00334 0.00778 -0.00698
Al4 0.04568 0.10715 0.02108
Al5 -0.00042 -0.00068 -0.00703
Al6 0.00135 -0.02028 0.01019
Al7 0.01544 -0.01362 -0.01967
Al8 -0.00079 -0.00656 0.00973
Al9 -0.01888 0.06866 0.05704
Al10 -0.01030 -0.00994 -0.00536
P1 -0.01116 0.00458 0.00320
P2 0.00838 0.00906 0.00498
P3 -0.00309 -0.00273 0.00291
P4 -0.01952 -0.01497 -0.00550

O20 moved by -0.00469 -0.01425 0.00000
N1 -0.04547 -0.16889 0.18919
N2 0.00396 0.00452 0.00473
N3 -0.00158 0.00315 0.00202
N4 0.00284 -0.00499 -0.00035
N5 -0.00694 -0.00604 0.00176
N6 0.04040 0.16915 -0.18493
O1 0.00892 0.00727 -0.00394
O2 -0.00210 0.00719 0.00443
O3 -0.00405 -0.00050 -0.00408
O4 -0.01811 -0.00277 -0.00468
O5 0.00581 -0.00296 -0.01070
O6 0.00225 -0.00008 0.00193
O7 0.00092 0.00557 0.00422
O8 -0.00005 0.00063 0.00141
O9 -0.01064 -0.02020 0.01301
O10 -0.01319 -0.01700 -0.02306
O11 -0.00194 -0.00582 -0.01122
O12 0.00576 -0.00665 0.00533
O13 0.00099 -0.00110 -0.00190
O14 -0.00077 -0.00838 0.00699
O15 0.00482 -0.00056 -0.00328
O16 -0.00230 -0.01019 -0.00092
O17 0.02880 -0.05415 -0.01043
O18 -0.03136 0.00585 -0.02261
O19 -0.01623 0.00506 -0.00088
O20 0.04883 0.29761 0.12280
O21 -0.00070 0.00254 0.00210
O22 -0.00715 -0.01019 -0.00723
O23 0.00102 0.00168 0.00217
O24 -0.00231 -0.01324 0.00056
Al1 0.00400 -0.00604 -0.00606
Al2 0.00223 -0.04748 -0.00587
Al3 0.00218 -0.00187 0.00259
Al4 -0.05563 -0.10893 -0.02446
Al5 -0.00058 0.00471 -0.00262
Al6 0.00056 0.01709 -0.00864
Al7 0.01422 0.00826 0.00189
Al8 0.00546 0.00224 -0.00857
Al9 0.02037 -0.06446 -0.05787
Al10 -0.00729 -0.00227 0.00225
P1 0.00301 -0.00564 0.01782
P2 0.00616 0.00463 0.00328
P3 -0.00369 0.00775 0.00468
P4 0.01859 0.01549 0.00910

O20 moved by 0.00467 0.00108 0.01421
N1 -0.04523 -0.16932 0.18972
N2 0.00237 0.00053 0.00859
N3 -0.00147 0.00473 0.00107
N4 0.00244 -0.00447 0.00019
N5 -0.00570 -0.00574 0.00238
N6 0.03984 0.16890 -0.18542
O1 0.01061 0.00874 -0.00181
O2 -0.01336 -0.00216 0.00929
O3 0.00653 -0.00079 0.00279
O4 0.01571 0.01421 -0.00514
O5 0.00508 -0.00521 -0.00417
O6 -0.00065 -0.00087 -0.00190
O7 0.00846 0.00014 0.00214
O8 0.00203 -0.00671 0.00027
O9 -0.00235 -0.00186 -0.00711
O10 0.01595 0.02291 0.01833
O11 0.00117 0.00749 0.00061
O12 0.01754 -0.02665 0.01389
O13 -0.00050 0.00368 0.00207
O14 -0.00017 -0.00908 0.00852
O15 -0.00287 0.00123 -0.00676
O16 -0.00076 0.00661 -0.00652
O17 -0.00820 0.01520 -0.01309
O18 0.03052 0.00646 0.00445
O19 -0.01215 0.00165 0.00075
O20 -0.05322 -0.14002 -0.23251
O21 -0.00003 0.00560 0.00570
O22 -0.01003 -0.00688 -0.00297
O23 0.00116 0.00310 0.00909
O24 0.00540 0.00501 -0.00320
Al1 -0.00128 0.00392 0.00249
Al2 0.04569 -0.01444 0.03652
Al3 -0.00006 -0.00138 -0.00683
Al4 0.02630 0.03796 0.04283
Al5 -0.00026 0.00247 -0.01006
Al6 -0.00239 -0.00567 0.00858
Al7 0.01754 -0.00777 -0.01052
Al8 -0.00260 -0.00068 0.00986
Al9 -0.04958 0.07850 0.13121
Al10 -0.00928 -0.00693 -0.00842
P1 -0.01165 0.00502 -0.00098
P2 0.00836 0.01896 -0.00587
P3 -0.00467 0.00360 -0.00132
P4 -0.02424 -0.00997 0.00320

O20 moved by -0.00467 -0.00108 -0.01421
N1 -0.04516 -0.16959 0.18908
N2 0.00948 0.01106 -0.00208
N3 -0.00093 0.00454 0.00212
N4 0.00211 -0.00461 -0.00044
N5 -0.01094 -0.00494 -0.00728
N6 0.04041 0.17041 -0.18444
O1 0.00788 0.01030 -0.00563
O2 0.01119 -0.00178 -0.00604
O3 -0.00454 -0.00111 -0.00340
O4 -0.01032 0.00301 0.00381
O5 0.00672 -0.00197 -0.01563
O6 0.00160 0.00325 0.00024
O7 0.00662 0.00127 0.00325
O8 -0.00091 0.00200 0.00060
O9 0.00051 0.00427 0.00706
O10 -0.01531 -0.02433 -0.01923
O11 0.00092 -0.00768 -0.00716
O12 -0.00924 0.00121 -0.00492
O13 0.00127 0.00124 -0.00231
O14 -0.00140 -0.00526 0.00146
O15 0.00027 -0.00066 0.00576
O16 -0.00249 -0.00150 -0.00007
O17 0.00943 -0.01649 0.01515
O18 -0.04133 -0.00451 -0.01896
O19 -0.01708 0.00798 -0.00359
O20 0.05737 0.13609 0.23258
O21 -0.00066 0.00560 0.00093
O22 -0.00878 -0.00868 -0.00610
O23 0.00152 0.00057 -0.00033
O24 -0.00282 -0.00706 0.00073
Al1 -0.00151 -0.00801 0.00418
Al2 -0.04509 0.00173 -0.03843
Al3 -0.00108 0.00722 0.00248
Al4 -0.03085 -0.03183 -0.04213
Al5 -0.00074 0.00154 0.00039
Al6 0.00439 0.00236 -0.00693
Al7 0.01208 0.00237 -0.00739
Al8 0.00725 -0.00368 -0.00873
Al9 0.04780 -0.06972 -0.12940
Al10 -0.00831 -0.00527 0.00527
P1 0.00349 -0.00612 0.02202
P2 0.00619 -0.00501 0.01402
P3 -0.00210 0.00140 0.00888
P4 0.02312 0.01037 0.00053

O21 moved by 0.01500 0.00001 0.00003
N1 -0.04457 -0.16923 0.19059
N2 0.00697 0.00445 0.00466
N3 -0.00132 0.00486 0.00156
N4 0.00233 -0.00476 -0.00048
N5 -0.00854 -0.00423 -0.00331
N6 0.03982 0.17034 -0.18629
O1 0.07585 0.05607 0.02038
O2 -0.00154 0.00307 0.00093
O3 0.00319 -0.00219 -0.00077
O4 0.00316 0.00757 -0.00204
O5 0.01023 -0.00305 -0.01192
O6 0.00173 0.00083 -0.00150
O7 0.01042 0.00254 0.00137
O8 0.00255 0.01086 -0.01175
O9 -0.00107 0.00199 -0.00254
O10 -0.00158 -0.00082 0.00090
O11 0.00690 -0.00191 -0.00353
O12 0.00434 -0.01201 0.00363
O13 0.03672 -0.01725 -0.01654
O14 -0.00853 0.02302 -0.00656
O15 -0.00129 0.00093 0.00014
O16 -0.00179 0.00071 -0.00610
O17 0.00110 -0.00063 0.00127
O18 -0.00728 0.00314 -0.00925
O19 -0.01593 0.00278 -0.00133
O20 -0.00125 -0.00053 0.00201
O21 -0.40098 -0.28020 -0.00309
O22 -0.03072 -0.00776 -0.00246
O23 0.01937 0.01477 0.01176
O24 0.00142 -0.00360 -0.00425
Al1 0.00590 -0.00605 0.01359
Al2 -0.00099 -0.00730 0.00053
Al3 -0.00626 -0.00260 -0.00774
Al4 -0.00023 0.00266 0.00105
Al5 0.14256 0.04376 -0.04299
Al6 -0.00079 -0.00057 0.00365
Al7 0.02147 0.00563 -0.00284
Al8 0.00172 0.00001 0.00586
Al9 0.00193 0.00023 -0.00253
Al10 -0.03884 -0.00797 -0.00243
P1 -0.00423 -0.00961 0.01061
P2 0.00397 0.00774 0.00564
P3 0.17103 0.16845 0.04853
P4 0.00305 0.00588 0.00355

O21 moved by -0.01500 -0.00001 -0.00003
N1 -0.04584 -0.16968 0.18820
N2 0.00487 0.00698 0.00208
N3 -0.00108 0.00443 0.00163
N4 0.00222 -0.00432 0.00023
N5 -0.00811 -0.00653 -0.00145
N6 0.04046 0.16896 -0.18356
O1 -0.05583 -0.03587 -0.02694
O2 -0.00048 -0.00709 0.00230
O3 -0.00126 0.00027 0.00016
O4 0.00215 0.00962 0.00079
O5 0.00157 -0.00408 -0.00794
O6 -0.00077 0.00159 -0.00014
O7 0.00470 -0.00115 0.00399
O8 -0.00136 -0.01562 0.01269
O9 -0.00082 0.00030 0.00262
O10 0.00208 -0.00117 -0.00224
O11 -0.00479 0.00193 -0.00296
O12 0.00369 -0.01324 0.00521
O13 -0.03664 0.02256 0.01677
O14 0.00654 -0.03747 0.01666
O15 -0.00136 -0.00035 -0.00110
O16 -0.00143 0.00435 -0.00049
O17 0.00028 -0.00104 0.00054
O18 -0.00303 -0.00107 -0.00536
O19 -0.01328 0.00690 -0.00152
O20 -0.00077 -0.00143 0.00125
O21 0.41190 0.28822 0.00161
O22 0.01195 -0.00847 -0.00715
O23 -0.01701 -0.01134 -0.00308
O24 0.00110 0.00151 0.00183
Al1 -0.00877 0.00201 -0.00716
Al2 0.00134 -0.00518 -0.00159
Al3 0.00517 0.00855 0.00342
Al4 -0.00288 0.00635 -0.00015
Al5 -0.15679 -0.04600 0.03805
Al6 0.00280 -0.00268 -0.00208
Al7 0.00779 -0.01109 -0.01492
Al8 0.00294 -0.00436 -0.00470
Al9 0.00100 0.00442 0.00059
Al10 0.02133 -0.00433 -0.00069
P1 -0.00394 0.00855 0.01042
P2 0.01054 0.00611 0.00256
P3 -0.17619 -0.15453 -0.03850
P4 -0.00397 -0.00550 0.00005

O21 moved by 0.00469 0.01425 0.00000
N1 -0.04388 -0.16933 0.18979
N2 0.00562 0.00978 0.00202
N3 -0.00134 0.00452 0.00137
N4 0.00237 -0.00436 -0.00029
N5 -0.00947 -0.00685 -0.00261
N6 0.03952 0.17000 -0.18575
O1 0.05418 0.02716 0.01200
O2 -0.00165 0.00787 -0.00085
O3 0.00028 -0.00006 0.00206
O4 0.00265 0.00803 -0.00070
O5 0.00939 -0.00223 -0.01222
O6 0.00067 -0.00031 -0.00205
O7 0.01255 0.00591 0.00020
O8 0.00919 0.01641 -0.02112
O9 -0.00107 0.00201 -0.00499
O10 0.00002 0.00123 0.00475
O11 0.00371 0.00135 -0.00235
O12 0.00342 -0.00947 0.00224
O13 0.00861 -0.01384 -0.00524
O14 0.01427 0.04845 -0.01814
O15 -0.00179 0.00117 0.00018
O16 -0.00294 -0.00262 -0.00223
O17 -0.00048 0.00176 0.00327
O18 -0.00827 0.00517 -0.01059
O19 -0.01974 0.00437 -0.00379
O20 -0.00121 0.00226 0.00155
O21 -0.40677 -0.61157 -0.10812
O22 -0.01908 0.02314 0.03120
O23 0.02431 0.01418 0.01310
O24 -0.00049 -0.00708 0.00012
Al1 0.01086 -0.01201 0.02650
Al2 -0.00106 -0.01220 0.00129
Al3 -0.00320 -0.00702 -0.00884
Al4 0.00104 -0.00179 0.00176
Al5 0.07861 0.05153 -0.02428
Al6 0.00072 0.00343 0.00211
Al7 0.03391 0.00296 -0.01379
Al8 0.00164 0.00456 0.00781
Al9 -0.00079 -0.00267 -0.00246
Al10 -0.02885 -0.00973 -0.00224
P1 -0.00602 -0.01652 0.01165
P2 0.00820 0.00563 0.00845
P3 0.22707 0.46168 0.11537
P4 0.00530 0.00511 -0.00616

O21 moved by -0.00469 -0.01425 0.00000
N1 -0.04648 -0.16957 0.18899
N2 0.00621 0.00164 0.00472
N3 -0.00106 0.00475 0.00183
N4 0.00218 -0.00471 0.00004
N5 -0.00717 -0.00390 -0.00216
N6 0.04074 0.16929 -0.18409
O1 -0.03483 -0.00801 -0.01894
O2 -0.00040 -0.01174 0.00402
O3 0.00165 -0.00182 -0.00265
O4 0.00267 0.00918 -0.00053
O5 0.00245 -0.00496 -0.00756
O6 0.00031 0.00270 0.00041
O7 0.00259 -0.00448 0.00516
O8 -0.00816 -0.02105 0.02222
O9 -0.00082 0.00027 0.00497
O10 0.00046 -0.00322 -0.00612
O11 -0.00159 -0.00151 -0.00425
O12 0.00462 -0.01580 0.00662
O13 -0.00722 0.01852 0.00475
O14 -0.01522 -0.06084 0.02739
O15 -0.00087 -0.00057 -0.00112
O16 -0.00034 0.00764 -0.00439
O17 0.00178 -0.00342 -0.00142
O18 -0.00204 -0.00309 -0.00403
O19 -0.00957 0.00523 0.00095
O20 -0.00082 -0.00420 0.00170
O21 0.38663 0.57878 0.09693
O22 0.00012 -0.03823 -0.03937
O23 -0.02186 -0.01051 -0.00435
O24 0.00299 0.00497 -0.00249
Al1 -0.01341 0.00788 -0.01963
Al2 0.00142 -0.00033 -0.00236
Al3 0.00209 0.01283 0.00444
Al4 -0.00413 0.01080 -0.00078
Al5 -0.08672 -0.04912 0.01678
Al6 0.00127 -0.00659 -0.00052
Al7 -0.00411 -0.00817 -0.00387
Al8 0.00303 -0.00893 -0.00661
Al9 0.00370 0.00726 0.00052
Al10 0.01102 -0.00239 -0.00099
P1 -0.00218 0.01535 0.00936
P2 0.00630 0.00826 -0.00031
P3 -0.20897 -0.41348 -0.09301
P4 -0.00624 -0.00477 0.00973

O21 moved by 0.00467 0.00108 0.01421
N1 -0.04403 -0.16864 0.18890
N2 0.00729 0.00420 0.00427
N3 -0.00130 0.00458 0.00135
N4 0.00212 -0.00457 -0.00058
N5 -0.00872 -0.00466 -0.00257
N6 0.03919 0.16995 -0.18442
O1 0.04573 0.03430 -0.00533
O2 -0.00060 -0.00103 0.00249
O3 -0.00038 0.00054 0.00033
O4 0.00105 0.01025 0.00304
O5 0.00819 -0.00242 -0.01391
O6 0.00118 0.00051 -0.00036
O7 0.00724 0.00106 0.00361
O8 -0.00419 -0.00976 0.00261
O9 -0.00188 0.00053 0.00269
O10 0.00019 0.00223 0.00389
O11 0.00284 0.00075 -0.00213
O12 0.00510 -0.01276 0.00550
O13 0.00152 -0.00220 -0.00961
O14 -0.01248 -0.02440 -0.00507
O15 -0.00092 0.00012 0.00286
O16 -0.00398 0.00114 0.00061
O17 -0.00121 0.00056 0.00469
O18 -0.00443 0.00086 -0.00624
O19 -0.01167 0.00179 -0.00047
O20 -0.00106 0.00060 0.00401
O21 -0.15187 -0.22725 -0.15159
O22 -0.01688 0.03774 0.01119
O23 0.01488 0.01058 0.00470
O24 -0.00269 -0.00118 0.00454
Al1 -0.00044 0.00115 0.00028
Al2 0.00045 -0.00894 -0.00437
Al3 -0.00250 -0.00079 -0.00528
Al4 -0.00103 0.00333 -0.00254
Al5 0.00436 0.00587 0.01928
Al6 0.00358 0.00114 -0.00426
Al7 0.03012 -0.00137 -0.01382
Al8 0.00372 -0.00107 -0.00505
Al9 -0.00045 0.00022 -0.00554
Al10 -0.01986 -0.01029 0.00154
P1 -0.00581 0.00164 0.01122
P2 0.00159 0.00906 0.00626
P3 0.11246 0.18178 0.13896
P4 0.00559 -0.00517 -0.00574

O21 moved by -0.00467 -0.00108 -0.01421
N1 -0.04634 -0.17026 0.18987
N2 0.00457 0.00721 0.00246
N3 -0.00110 0.00469 0.00184
N4 0.00242 -0.00451 0.00032
N5 -0.00794 -0.00611 -0.00221
N6 0.04106 0.16935 -0.18542
O1 -0.02638 -0.01481 -0.00218
O2 -0.00142 -0.00295 0.00074
O3 0.00235 -0.00246 -0.00093
O4 0.00427 0.00693 -0.00429
O5 0.00361 -0.00474 -0.00589
O6 -0.00021 0.00190 -0.00126
O7 0.00791 0.00037 0.00174
O8 0.00527 0.00501 -0.00175
O9 -0.00002 0.00178 -0.00262
O10 0.00027 -0.00428 -0.00527
O11 -0.00075 -0.00087 -0.00444
O12 0.00292 -0.01250 0.00337
O13 -0.00057 0.00705 0.00930
O14 0.01082 0.00982 0.01515
O15 -0.00173 0.00046 -0.00379
O16 0.00073 0.00389 -0.00723
O17 0.00252 -0.00222 -0.00284
O18 -0.00588 0.00122 -0.00838
O19 -0.01760 0.00792 -0.00239
O20 -0.00097 -0.00255 -0.00075
O21 0.14589 0.22897 0.15931
O22 -0.00219 -0.05209 -0.01991
O23 -0.01230 -0.00697 0.00409
O24 0.00529 -0.00094 -0.00704
Al1 -0.00242 -0.00528 0.00619
Al2 -0.00008 -0.00356 0.00329
Al3 0.00135 0.00665 0.00088
Al4 -0.00206 0.00569 0.00348
Al5 -0.00421 -0.00164 -0.02925
Al6 -0.00158 -0.00439 0.00583
Al7 -0.00038 -0.00394 -0.00392
Al8 0.00094 -0.00326 0.00623
Al9 0.00340 0.00444 0.00356
Al10 0.00223 -0.00189 -0.00474
P1 -0.00242 -0.00277 0.00983
P2 0.01298 0.00480 0.00187
P3 -0.11569 -0.16880 -0.13226
P4 -0.00654 0.00566 0.00936

O22 moved by 0.01500 0.00001 0.00003
N1 -0.04819 -0.17053 0.19397
N2 0.00584 0.00566 0.00349
N3 -0.00059 0.00502 0.00193
N4 0.00394 -0.00589 0.00314
N5 -0.00839 -0.00461 -0.00279
N6 0.05042 0.15668 -0.18414
O1 0.08575 -0.01731 -0.04088
O2 -0.00219 0.00044 0.00145
O3 0.00160 -0.00180 -0.00050
O4 0.00361 0.00915 -0.00196
O5 0.01047 -0.00229 -0.01112
O6 -0.00001 0.00108 -0.00372
O7 0.00462 -0.00030 0.00407
O8 -0.00131 0.00169 0.00268
O9 0.00249 0.00151 -0.00577
O10 0.00055 -0.00141 -0.00115
O11 0.01176 -0.00116 -0.00224
O12 0.00295 -0.01205 0.00197
O13 0.04324 0.02255 0.01438
O14 -0.00904 -0.00169 -0.03120
O15 -0.00264 0.00116 -0.00140
O16 0.00531 0.00963 -0.01653
O17 0.00807 -0.00840 -0.01072
O18 -0.00507 0.00100 -0.00691
O19 -0.01760 0.00529 -0.00195
O20 0.00037 -0.00376 0.00075
O21 -0.02167 0.00294 0.00315
O22 -0.42005 0.10137 0.26991
O23 0.00054 0.00260 0.00594
O24 0.00311 -0.00147 -0.00404
Al1 0.00476 -0.00831 0.01256
Al2 0.00265 -0.00111 0.00168
Al3 -0.00046 0.00441 -0.00383
Al4 -0.00767 0.00651 0.00230
Al5 0.00945 -0.00754 -0.01184
Al6 -0.00325 -0.00056 0.01095
Al7 0.15008 0.00331 -0.05853
Al8 0.00443 -0.00912 0.00199
Al9 0.00158 0.00302 -0.00024
Al10 -0.04560 -0.01400 -0.00676
P1 -0.00153 -0.00263 0.00699
P2 0.00779 0.00603 0.00657
P3 0.17174 -0.07630 -0.14572
P4 -0.00181 0.00120 0.00403

O22 moved by -0.01500 -0.00001 -0.00003
N1 -0.04213 -0.16833 0.18470
N2 0.00599 0.00579 0.00323
N3 -0.00180 0.00425 0.00129
N4 0.00062 -0.00320 -0.00332
N5 -0.00828 -0.00617 -0.00198
N6 0.02968 0.18293 -0.18572
O1 -0.06549 0.03516 0.03240
O2 0.00019 -0.00442 0.00178
O3 0.00033 -0.00009 -0.00010
O4 0.00169 0.00805 0.00075
O5 0.00132 -0.00484 -0.00875
O6 0.00099 0.00132 0.00210
O7 0.01056 0.00171 0.00126
O8 0.00247 -0.00639 -0.00187
O9 -0.00442 0.00077 0.00592
O10 -0.00008 -0.00056 -0.00015
O11 -0.00979 0.00113 -0.00429
O12 0.00510 -0.01320 0.00690
O13 -0.04339 -0.01829 -0.01499
O14 0.00706 -0.01275 0.04147
O15 0.00001 -0.00059 0.00049
O16 -0.00860 -0.00473 0.01009
O17 -0.00686 0.00689 0.01282
O18 -0.00526 0.00109 -0.00771
O19 -0.01159 0.00435 -0.00088
O20 -0.00241 0.00187 0.00254
O21 0.02098 0.00892 0.00404
O22 0.41309 -0.11227 -0.27751
O23 0.00222 0.00106 0.00280
O24 -0.00061 -0.00064 0.00166
Al1 -0.00765 0.00429 -0.00617
Al2 -0.00233 -0.01149 -0.00278
Al3 -0.00069 0.00144 -0.00054
Al4 0.00466 0.00243 -0.00144
Al5 -0.01094 0.01156 0.00236
Al6 0.00532 -0.00264 -0.00951
Al7 -0.13380 -0.00828 0.04787
Al8 0.00019 0.00484 -0.00083
Al9 0.00134 0.00159 -0.00176
Al10 0.02811 0.00167 0.00365
P1 -0.00668 0.00152 0.01408
P2 0.00668 0.00785 0.00163
P3 -0.17674 0.07718 0.14493
P4 0.00095 -0.00080 -0.00049

O22 moved by 0.00469 0.01425 0.00000
N1 -0.04105 -0.16835 0.18567
N2 0.00656 0.00599 0.00357
N3 -0.00099 0.00313 0.00077
N4 0.00207 -0.00330 0.00120
N5 -0.00847 -0.00592 -0.00238
N6 0.02883 0.17834 -0.18538
O1 0.00699 -0.00663 -0.00378
O2 -0.00017 0.00033 -0.00012
O3 -0.00057 0.00072 -0.00063
O4 0.00274 0.01057 0.00007
O5 0.00576 -0.00582 -0.00877
O6 0.00031 -0.00021 -0.00077
O7 0.01001 0.00686 0.00439
O8 0.00131 0.00775 -0.00018
O9 -0.00139 0.00034 -0.00099
O10 0.00072 0.00047 0.00074
O11 0.00113 -0.00490 -0.00495
O12 0.00401 -0.01263 0.00543
O13 0.02706 0.00347 0.00544
O14 0.00335 -0.01823 -0.02342
O15 -0.00201 0.00173 -0.00096
O16 0.00425 0.00145 -0.01232
O17 -0.00461 -0.00152 0.00651
O18 -0.00436 0.00183 -0.00637
O19 -0.01621 0.00355 -0.00142
O20 -0.00111 0.00073 0.00224
O21 -0.00669 0.03480 0.04515
O22 -0.03798 -0.16959 -0.09493
O23 0.00511 0.00706 0.00623
O24 0.00124 -0.00093 -0.00123
Al1 0.00147 -0.00284 0.00743
Al2 0.00130 -0.00955 -0.00425
Al3 -0.00113 -0.00223 -0.00067
Al4 -0.00072 0.00413 0.00076
Al5 -0.01468 -0.01166 -0.00272
Al6 0.00060 0.00527 0.00233
Al7 0.06269 0.01975 -0.02304
Al8 0.00204 -0.00776 0.00290
Al9 0.00060 -0.00043 -0.00157
Al10 -0.01502 0.00337 -0.00119
P1 -0.00853 -0.00934 0.00860
P2 0.00809 0.00871 0.00284
P3 -0.02394 0.13423 0.09017
P4 0.00141 -0.00276 -0.00044

O22 moved by -0.00469 -0.01425 0.00000
N1 -0.04926 -0.17046 0.19299
N2 0.00528 0.00546 0.00316
N3 -0.00140 0.00612 0.00242
N4 0.00245 -0.00574 -0.00147
N5 -0.00821 -0.00486 -0.00239
N6 0.05120 0.16095 -0.18441
O1 0.01132 0.02575 -0.00352
O2 -0.00184 -0.00431 0.00334
O3 0.00252 -0.00262 0.00002
O4 0.00257 0.00663 -0.00129
O5 0.00601 -0.00137 -0.01102
O6 0.00066 0.00261 -0.00084
O7 0.00512 -0.00533 0.00104
O8 -0.00019 -0.01244 0.00105
O9 -0.00050 0.00194 0.00109
O10 -0.00025 -0.00246 -0.00208
O11 0.00094 0.00477 -0.00161
O12 0.00402 -0.01265 0.00345
O13 -0.02678 0.00151 -0.00586
O14 -0.00501 0.00378 0.03355
O15 -0.00064 -0.00115 0.00003
O16 -0.00758 0.00362 0.00580
O17 0.00589 -0.00012 -0.00462
O18 -0.00593 0.00023 -0.00822
O19 -0.01303 0.00611 -0.00141
O20 -0.00092 -0.00268 0.00103
O21 0.00618 -0.02449 -0.03979
O22 0.01885 0.15196 0.08695
O23 -0.00243 -0.00337 0.00254
O24 0.00130 -0.00117 -0.00120
Al1 -0.00432 -0.00121 -0.00096
Al2 -0.00092 -0.00293 0.00313
Al3 -0.00002 0.00807 -0.00369
Al4 -0.00239 0.00491 0.00017
Al5 0.01374 0.01562 -0.00691
Al6 0.00141 -0.00852 -0.00078
Al7 -0.03289 -0.02423 0.00553
Al8 0.00263 0.00340 -0.00177
Al9 0.00232 0.00507 -0.00041
Al10 -0.00246 -0.01548 -0.00195
P1 0.00030 0.00823 0.01240
P2 0.00645 0.00518 0.00528
P3 0.01818 -0.12753 -0.08286
P4 -0.00233 0.00319 0.00406

O22 moved by 0.00467 0.00108 0.01421
N1 -0.04517 -0.16756 0.18925
N2 0.00643 0.00617 0.00355
N3 -0.00069 0.00347 0.00183
N4 0.00661 -0.00503 0.00674
N5 -0.00861 -0.00569 -0.00238
N6 0.04345 0.16239 -0.18383
O1 0.00709 0.00730 -0.01803
O2 -0.00086 -0.00546 0.00510
O3 0.00125 -0.00099 0.00178
O4 0.00163 0.00835 0.00202
O5 0.00508 -0.00395 -0.00841
O6 0.00136 0.00229 0.00331
O7 0.00950 0.00531 0.00143
O8 0.00104 -0.00041 -0.00383
O9 -0.00361 0.00145 0.00907
O10 0.00045 -0.00081 0.00186
O11 -0.00108 -0.00164 -0.00786
O12 0.00540 -0.01364 0.00846
O13 0.01571 0.00730 -0.00596
O14 -0.02123 -0.01273 0.05331
O15 -0.00109 -0.00208 0.00326
O16 -0.01349 -0.00468 0.00669
O17 -0.01146 0.00790 0.01239
O18 -0.00468 0.00168 -0.00774
O19 -0.00992 0.00460 0.00217
O20 -0.00240 0.00159 0.00331
O21 -0.00471 0.04088 0.01847
O22 0.12177 -0.16059 -0.37750
O23 0.00380 0.00401 0.00568
O24 -0.00011 -0.00127 0.00340
Al1 -0.01041 0.00510 -0.01571
Al2 -0.00055 -0.01263 -0.00491
Al3 -0.00138 0.00397 -0.00573
Al4 0.00275 0.00261 -0.00016
Al5 -0.01206 -0.00586 0.00418
Al6 0.00568 -0.00265 -0.01091
Al7 0.01915 -0.00070 0.01389
Al8 0.00308 0.00554 -0.00073
Al9 0.00189 0.00442 -0.00559
Al10 -0.00900 -0.00073 0.00306
P1 -0.00783 -0.00439 0.01271
P2 0.00391 0.00754 -0.00261
P3 -0.09703 0.11975 0.28966
P4 0.00037 -0.00015 -0.00474

O22 moved by -0.00467 -0.00108 -0.01421
N1 -0.04523 -0.17136 0.18957
N2 0.00540 0.00528 0.00318
N3 -0.00164 0.00568 0.00142
N4 -0.00190 -0.00402 -0.00672
N5 -0.00806 -0.00508 -0.00239
N6 0.03683 0.17694 -0.18600
O1 0.01122 0.01177 0.01091
O2 -0.00118 0.00155 -0.00188
O3 0.00072 -0.00093 -0.00236
O4 0.00369 0.00883 -0.00328
O5 0.00672 -0.00323 -0.01133
O6 -0.00038 0.00011 -0.00493
O7 0.00562 -0.00387 0.00391
O8 0.00007 -0.00430 0.00468
O9 0.00173 0.00084 -0.00910
O10 0.00003 -0.00119 -0.00319
O11 0.00320 0.00151 0.00125
O12 0.00262 -0.01161 0.00039
O13 -0.01491 -0.00236 0.00586
O14 0.02058 -0.00135 -0.04480
O15 -0.00158 0.00267 -0.00419
O16 0.01014 0.00966 -0.01330
O17 0.01269 -0.00947 -0.01046
O18 -0.00564 0.00041 -0.00691
O19 -0.01941 0.00506 -0.00500
O20 0.00038 -0.00354 -0.00007
O21 0.00421 -0.03082 -0.01211
O22 -0.15454 0.15477 0.38288
O23 -0.00114 -0.00032 0.00311
O24 0.00266 -0.00087 -0.00583
Al1 0.00777 -0.00932 0.02245
Al2 0.00091 0.00013 0.00386
Al3 0.00024 0.00188 0.00129
Al4 -0.00586 0.00640 0.00118
Al5 0.01118 0.00974 -0.01393
Al6 -0.00372 -0.00055 0.01254
Al7 0.01114 -0.00451 -0.03191
Al8 0.00159 -0.00990 0.00193
Al9 0.00104 0.00022 0.00363
Al10 -0.00863 -0.01134 -0.00625
P1 -0.00036 0.00327 0.00836
P2 0.01067 0.00631 0.01070
P3 0.10245 -0.12372 -0.29553
P4 -0.00131 0.00063 0.00835

O23 moved by 0.01500 0.00001 0.00003
N1 -0.03908 -0.15719 0.19165
N2 0.00507 0.00534 0.00364
N3 -0.00131 0.00469 0.00147
N4 0.00231 -0.00470 -0.00001
N5 -0.00685 -0.00489 -0.00386
N6 0.04035 0.16955 -0.18842
O1 0.01539 0.01027 -0.00320
O2 -0.00736 0.00005 0.00318
O3 0.02514 0.00062 0.01575
O4 0.00511 0.00902 0.00336
O5 0.00645 -0.00298 -0.01103
O6 -0.00001 -0.00089 -0.00019
O7 0.00214 0.00032 0.00519
O8 0.00221 -0.00525 0.01334
O9 -0.00055 0.00117 0.00049
O10 0.01345 -0.00217 -0.00599
O11 0.00200 0.00152 -0.00285
O12 0.00404 -0.01232 0.00494
O13 -0.00593 0.00738 0.00224
O14 0.00016 -0.00304 0.00273
O15 -0.00422 0.00188 0.00895
O16 -0.00180 0.00285 -0.00086
O17 0.00062 -0.00044 0.00156
O18 -0.00292 0.00058 -0.00219
O19 -0.01581 0.00633 -0.00174
O20 -0.00109 -0.00061 0.00145
O21 0.01795 0.02407 0.01035
O22 -0.01026 -0.00351 -0.00197
O23 -0.26890 -0.20178 -0.25526
O24 0.00448 -0.00332 0.00064
Al1 -0.00048 -0.00560 0.00429
Al2 0.00079 -0.00680 -0.00195
Al3 0.11632 0.08421 0.10860
Al4 -0.00384 0.00460 -0.00029
Al5 0.11777 0.08882 0.11163
Al6 0.00021 -0.00061 -0.00140
Al7 0.01518 -0.00627 -0.01044
Al8 0.00177 -0.00356 -0.00816
Al9 0.00662 0.00414 0.00313
Al10 -0.00780 -0.00568 0.00105
P1 -0.00052 0.00320 0.00481
P2 0.00965 0.00722 0.00552
P3 -0.01349 -0.01196 0.00005
P4 -0.02294 0.00572 -0.01027

O23 moved by -0.01500 -0.00001 -0.00003
N1 -0.05132 -0.18189 0.18706
N2 0.00674 0.00611 0.00310
N3 -0.00110 0.00459 0.00172
N4 0.00224 -0.00438 -0.00024
N5 -0.00985 -0.00589 -0.00091
N6 0.03989 0.16975 -0.18133
O1 0.00318 0.00880 -0.00422
O2 0.00538 -0.00381 0.00014
O3 -0.02349 -0.00265 -0.01658
O4 0.00023 0.00816 -0.00468
O5 0.00536 -0.00420 -0.00877
O6 0.00100 0.00328 -0.00143
O7 0.01300 0.00110 0.00015
O8 -0.00112 0.00053 -0.01242
O9 -0.00136 0.00115 -0.00044
O10 -0.01300 0.00014 0.00454
O11 0.00010 -0.00163 -0.00372
O12 0.00399 -0.01296 0.00391
O13 0.00661 -0.00263 -0.00262
O14 -0.00172 -0.01125 0.00723
O15 0.00166 -0.00129 -0.00978
O16 -0.00145 0.00218 -0.00576
O17 0.00071 -0.00121 0.00029
O18 -0.00740 0.00150 -0.01243
O19 -0.01345 0.00332 -0.00111
O20 -0.00096 -0.00133 0.00182
O21 -0.01843 -0.01263 -0.00360
O22 -0.00857 -0.01202 -0.00710
O23 0.27162 0.20565 0.26401
O24 -0.00194 0.00124 -0.00310
Al1 -0.00227 0.00138 0.00236
Al2 -0.00043 -0.00570 0.00088
Al3 -0.11969 -0.08316 -0.11935
Al4 0.00076 0.00441 0.00123
Al5 -0.11654 -0.08009 -0.11483
Al6 0.00177 -0.00263 0.00298
Al7 0.01454 0.00094 -0.00731
Al8 0.00283 -0.00077 0.00932
Al9 -0.00357 0.00047 -0.00519
Al10 -0.00988 -0.00649 -0.00423
P1 -0.00769 -0.00429 0.01623
P2 0.00487 0.00669 0.00262
P3 0.00667 0.01685 0.00750
P4 0.02210 -0.00533 0.01403

O23 moved by 0.00469 0.01425 0.00000
N1 -0.03243 -0.15188 0.19247
N2 0.00486 0.00536 0.00281
N3 -0.00149 0.00482 0.00177
N4 0.00246 -0.00491 -0.00018
N5 -0.00761 -0.00483 -0.00190
N6 0.03858 0.17003 -0.18968
O1 0.01029 0.01249 -0.00302
O2 -0.00209 0.01879 0.01843
O3 0.01471 -0.00476 0.00812
O4 0.00317 0.00782 0.00215
O5 0.00644 0.00064 -0.01186
O6 -0.00072 0.00430 -0.00275
O7 0.00553 -0.00058 0.00175
O8 0.00275 -0.01117 0.00834
O9 -0.00253 0.00485 0.00153
O10 0.00172 -0.00448 -0.00110
O11 -0.00024 0.00737 0.00026
O12 0.00414 -0.00956 0.00315
O13 0.00246 0.02822 0.02219
O14 -0.00084 0.00042 0.00009
O15 -0.00056 -0.00430 0.00772
O16 -0.00103 0.00168 0.00114
O17 0.00068 0.00165 0.00126
O18 -0.00515 0.00048 -0.00719
O19 -0.01209 0.00993 -0.00272
O20 -0.00277 -0.00012 0.00335
O21 0.01782 0.01960 0.00963
O22 -0.00892 -0.00148 -0.00219
O23 -0.27577 -0.29776 -0.31270
O24 0.00179 -0.00500 -0.00017
Al1 -0.00250 -0.01699 0.00592
Al2 0.00032 -0.00817 0.00024
Al3 0.11507 0.12647 0.13134
Al4 -0.00111 0.00097 -0.00258
Al5 0.11693 0.12793 0.13018
Al6 0.00396 -0.00263 0.00091
Al7 0.01104 -0.01329 -0.01666
Al8 0.00063 0.00077 -0.00605
Al9 0.00904 0.00771 -0.00961
Al10 -0.00076 -0.01874 -0.00200
P1 -0.00358 0.00810 0.01184
P2 0.00583 -0.00193 0.00702
P3 -0.00922 -0.01567 0.00351
P4 -0.00880 0.00785 -0.00478

O23 moved by -0.00469 -0.01425 0.00000
N1 -0.05841 -0.18755 0.18617
N2 0.00698 0.00610 0.00392
N3 -0.00091 0.00446 0.00143
N4 0.00209 -0.00417 -0.00007
N5 -0.00906 -0.00596 -0.00291
N6 0.04172 0.16920 -0.17994
O1 0.00825 0.00653 -0.00441
O2 0.00011 -0.02294 -0.01554
O3 -0.01278 0.00291 -0.00873
O4 0.00213 0.00936 -0.00339
O5 0.00533 -0.00780 -0.00796
O6 0.00167 -0.00193 0.00110
O7 0.00966 0.00202 0.00359
O8 -0.00167 0.00643 -0.00757
O9 0.00065 -0.00258 -0.00150
O10 -0.00135 0.00249 -0.00017
O11 0.00228 -0.00742 -0.00678
O12 0.00387 -0.01568 0.00568
O13 -0.00170 -0.02304 -0.02207
O14 -0.00071 -0.01477 0.00990
O15 -0.00206 0.00496 -0.00854
O16 -0.00221 0.00331 -0.00770
O17 0.00066 -0.00329 0.00060
O18 -0.00519 0.00163 -0.00747
O19 -0.01720 -0.00027 -0.00015
O20 0.00075 -0.00179 -0.00010
O21 -0.01832 -0.00839 -0.00292
O22 -0.00984 -0.01409 -0.00690
O23 0.27888 0.30214 0.32148
O24 0.00074 0.00284 -0.00225
Al1 -0.00028 0.01289 0.00073
Al2 0.00003 -0.00439 -0.00131
Al3 -0.12290 -0.12431 -0.14532
Al4 -0.00196 0.00798 0.00352
Al5 -0.11140 -0.12039 -0.13047
Al6 -0.00197 -0.00055 0.00064
Al7 0.01863 0.00795 -0.00120
Al8 0.00399 -0.00505 0.00721
Al9 -0.00613 -0.00322 0.00762
Al10 -0.01676 0.00652 -0.00118
P1 -0.00465 -0.00926 0.00928
P2 0.00878 0.01579 0.00121
P3 0.00236 0.02068 0.00406
P4 0.00794 -0.00734 0.00837

O23 moved by 0.00467 0.00108 0.01421
N1 -0.04277 -0.16514 0.18902
N2 0.00482 0.00419 0.00176
N3 -0.00138 0.00448 0.00178
N4 0.00239 -0.00452 -0.00053
N5 -0.00874 -0.00385 0.00145
N6 0.04060 0.17102 -0.18627
O1 0.01042 0.01144 -0.00455
O2 -0.00161 0.02245 0.00988
O3 0.02012 0.00051 0.00843
O4 0.00245 0.01020 0.00789
O5 0.00641 -0.00217 -0.01555
O6 0.00073 -0.00278 -0.00091
O7 0.00209 -0.00081 0.00829
O8 0.01059 -0.00800 0.02648
O9 -0.00191 0.00286 0.00336
O10 -0.00465 -0.00169 0.00171
O11 0.00051 0.00402 0.00069
O12 0.00401 -0.01176 0.00498
O13 0.00084 0.02676 0.01086
O14 -0.00087 -0.00126 -0.00125
O15 0.00537 0.00457 0.03260
O16 -0.00063 0.00158 0.00445
O17 0.00012 -0.00025 0.00426
O18 -0.00035 0.00024 0.00371
O19 -0.01386 0.00619 -0.00340
O20 -0.00257 0.00185 0.00668
O21 0.01328 0.01833 0.00327
O22 -0.00812 -0.00473 -0.00295
O23 -0.34285 -0.31510 -0.44729
O24 0.00169 -0.00542 0.00144
Al1 -0.00085 -0.01323 0.00742
Al2 0.00266 -0.00834 -0.00784
Al3 0.14259 0.12600 0.18750
Al4 -0.00450 0.00376 -0.00620
Al5 0.15589 0.14190 0.20149
Al6 0.00110 0.00069 -0.00455
Al7 0.01195 -0.00836 -0.01850
Al8 -0.00402 -0.00351 -0.02293
Al9 0.01402 -0.00722 -0.01684
Al10 -0.00242 -0.01319 0.00307
P1 -0.00373 0.01030 0.00073
P2 0.00728 0.00939 0.01104
P3 -0.00922 -0.00972 0.00632
P4 -0.00686 0.00830 -0.01103

O23 moved by -0.00467 -0.00108 -0.01421
N1 -0.04753 -0.17367 0.18989
N2 0.00701 0.00725 0.00495
N3 -0.00102 0.00480 0.00142
N4 0.00216 -0.00456 0.00028
N5 -0.00795 -0.00691 -0.00620
N6 0.03965 0.16829 -0.18365
O1 0.00810 0.00757 -0.00290
O2 -0.00040 -0.02662 -0.00660
O3 -0.01832 -0.00249 -0.00900
O4 0.00279 0.00698 -0.00910
O5 0.00539 -0.00499 -0.00424
O6 0.00027 0.00519 -0.00068
O7 0.01300 0.00219 -0.00294
O8 -0.00925 0.00320 -0.02525
O9 0.00001 -0.00058 -0.00330
O10 0.00506 -0.00030 -0.00296
O11 0.00158 -0.00410 -0.00727
O12 0.00402 -0.01352 0.00390
O13 -0.00013 -0.02167 -0.01120
O14 -0.00070 -0.01307 0.01125
O15 -0.00810 -0.00408 -0.03404
O16 -0.00265 0.00351 -0.01106
O17 0.00121 -0.00139 -0.00242
O18 -0.00995 0.00178 -0.01834
O19 -0.01541 0.00345 0.00058
O20 0.00057 -0.00381 -0.00342
O21 -0.01397 -0.00712 0.00329
O22 -0.01067 -0.01083 -0.00618
O23 0.34527 0.31864 0.45561
O24 0.00083 0.00330 -0.00385
Al1 -0.00188 0.00910 -0.00086
Al2 -0.00229 -0.00415 0.00675
Al3 -0.15616 -0.13259 -0.20433
Al4 0.00139 0.00527 0.00716
Al5 -0.14411 -0.12544 -0.19821
Al6 0.00090 -0.00395 0.00608
Al7 0.01772 0.00295 0.00078
Al8 0.00878 -0.00087 0.02407
Al9 -0.01130 0.01198 0.01491
Al10 -0.01517 0.00103 -0.00617
P1 -0.00447 -0.01117 0.02031
P2 0.00723 0.00451 -0.00295
P3 0.00240 0.01476 0.00126
P4 0.00608 -0.00786 0.01461

O24 moved by 0.01500 0.00001 0.00003
N1 -0.04453 -0.16956 0.18952
N2 0.00592 0.00572 0.00327
N3 0.00120 0.00435 0.00348
N4 0.00195 -0.00410 -0.00049
N5 -0.00834 -0.00543 -0.00238
N6 0.03976 0.16960 -0.18499
O1 0.00773 0.00910 -0.00334
O2 0.00344 -0.00058 0.00119
O3 -0.00938 -0.02675 0.01211
O4 -0.01489 0.00120 -0.00093
O5 0.00630 -0.00179 -0.00758
O6 0.01933 0.02123 0.00442
O7 0.00826 0.00076 0.00226
O8 0.00093 -0.00421 -0.00071
O9 -0.00612 -0.00321 0.00214
O10 0.02794 0.05428 -0.00296
O11 -0.00025 0.00062 -0.00318
O12 0.00389 -0.00807 0.00332
O13 0.00022 0.00200 -0.00231
O14 -0.00147 -0.00806 0.00396
O15 0.00555 -0.00289 0.00012
O16 0.00812 0.00718 -0.03071
O17 -0.00003 0.00361 -0.00020
O18 -0.00459 0.00091 -0.00677
O19 -0.00856 0.00562 -0.00126
O20 -0.00131 0.00292 0.00577
O21 -0.00018 0.00370 -0.00079
O22 -0.00754 -0.00843 -0.00658
O23 0.00454 0.00132 0.00382
O24 -0.15625 -0.13148 0.05372
Al1 -0.00215 -0.00035 0.00405
Al2 0.00252 -0.00835 -0.00075
Al3 -0.00952 0.00671 -0.00299
Al4 -0.00069 0.00229 -0.00106
Al5 -0.00329 0.00310 -0.00142
Al6 0.05535 0.03932 -0.03057
Al7 0.01451 -0.00799 -0.00361
Al8 -0.00034 0.00910 0.00479
Al9 -0.01518 -0.00367 -0.01042
Al10 -0.00761 -0.00594 -0.00337
P1 -0.00474 0.00019 0.01018
P2 -0.00084 -0.00361 -0.00027
P3 -0.00087 0.00626 0.00673
P4 0.09122 0.04337 -0.00524

O24 moved by -0.01500 -0.00001 -0.00003
N1 -0.04587 -0.16935 0.18926
N2 0.00592 0.00574 0.00345
N3 -0.00367 0.00493 -0.00035
N4 0.00257 -0.00497 0.00022
N5 -0.00834 -0.00535 -0.00239
N6 0.04051 0.16972 -0.18488
O1 0.01077 0.00993 -0.00410
O2 -0.00550 -0.00336 0.00205
O3 0.01097 0.02493 -0.01263
O4 0.02011 0.01633 -0.00020
O5 0.00550 -0.00534 -0.01218
O6 -0.01792 -0.01836 -0.00595
O7 0.00686 0.00070 0.00314
O8 0.00018 -0.00054 0.00157
O9 0.00420 0.00546 -0.00209
O10 -0.02795 -0.05738 0.00191
O11 0.00233 -0.00070 -0.00339
O12 0.00416 -0.01706 0.00549
O13 0.00052 0.00291 0.00205
O14 -0.00010 -0.00628 0.00604
O15 -0.00819 0.00340 -0.00104
O16 -0.01132 -0.00210 0.02361
O17 0.00136 -0.00522 0.00202
O18 -0.00574 0.00118 -0.00786
O19 -0.02067 0.00408 -0.00157
O20 -0.00069 -0.00484 -0.00252
O21 -0.00051 0.00747 0.00743
O22 -0.01125 -0.00713 -0.00255
O23 -0.00189 0.00233 0.00494
O24 0.15727 0.12223 -0.05386
Al1 -0.00062 -0.00384 0.00257
Al2 -0.00224 -0.00433 -0.00033
Al3 0.00859 -0.00080 -0.00144
Al4 -0.00238 0.00668 0.00199
Al5 0.00229 0.00094 -0.00823
Al6 -0.05243 -0.03950 0.03028
Al7 0.01517 0.00258 -0.01414
Al8 0.00512 -0.01324 -0.00360
Al9 0.01807 0.00831 0.00844
Al10 -0.00998 -0.00627 0.00018
P1 -0.00343 -0.00129 0.01085
P2 0.01534 0.01731 0.00838
P3 -0.00592 -0.00122 0.00086
P4 -0.09118 -0.03870 0.00852

O24 moved by 0.00469 0.01425 0.00000
N1 -0.04681 -0.16891 0.18826
N2 0.00586 0.00588 0.00303
N3 -0.00044 0.00503 0.00326
N4 0.00253 -0.00483 -0.00070
N5 -0.00841 -0.00540 -0.00206
N6 0.04111 0.16999 -0.18537
O1 0.00921 0.00784 -0.00222
O2 0.00055 0.00950 0.00325
O3 -0.03246 0.03387 -0.01914
O4 -0.01128 0.05036 0.02551
O5 0.00637 0.00142 -0.00663
O6 0.03119 0.02740 0.00699
O7 0.00562 0.00531 0.00706
O8 -0.00073 -0.00571 0.00165
O9 -0.01174 0.04951 -0.01530
O10 0.04678 0.05576 0.00026
O11 0.00068 0.00167 -0.00657
O12 0.00417 0.00261 -0.00037
O13 0.00002 0.00016 -0.00260
O14 -0.00282 -0.00511 0.01270
O15 -0.00168 -0.00340 0.00354
O16 0.01289 -0.00765 -0.02754
O17 0.00433 0.00762 -0.00397
O18 -0.00827 0.00509 -0.00993
O19 -0.01254 0.01022 0.00028
O20 0.00357 0.01085 0.00659
O21 -0.00270 -0.00024 0.00305
O22 -0.00922 -0.00776 -0.00526
O23 0.00019 -0.00151 0.00080
O24 -0.16947 -0.81445 0.13085
Al1 0.00703 -0.01990 -0.00623
Al2 -0.00663 -0.02981 -0.00380
Al3 0.01702 0.00348 -0.00133
Al4 -0.00290 -0.00936 0.01146
Al5 0.00001 0.00907 -0.00141
Al6 0.05561 0.07288 -0.04044
Al7 0.01445 -0.00774 -0.00105
Al8 0.01372 0.02022 -0.00921
Al9 -0.01943 -0.00933 -0.01454
Al10 -0.00943 -0.00593 -0.00312
P1 0.00005 -0.00066 0.01008
P2 0.00091 -0.02011 -0.00069
P3 -0.00014 0.01049 -0.00338
P4 0.07322 0.55156 -0.04583

O24 moved by -0.00469 -0.01425 0.00000
N1 -0.04357 -0.16999 0.19053
N2 0.00597 0.00557 0.00369
N3 -0.00192 0.00424 -0.00006
N4 0.00201 -0.00422 0.00046
N5 -0.00827 -0.00538 -0.00271
N6 0.03914 0.16931 -0.18448
O1 0.00928 0.01116 -0.00521
O2 -0.00265 -0.01345 -0.00001
O3 0.03493 -0.03603 0.01892
O4 0.01701 -0.03391 -0.02735
O5 0.00543 -0.00859 -0.01312
O6 -0.02974 -0.02484 -0.00859
O7 0.00953 -0.00391 -0.00175
O8 0.00187 0.00105 -0.00081
O9 0.00956 -0.04631 0.01499
O10 -0.04771 -0.05944 -0.00127
O11 0.00141 -0.00180 -0.00001
O12 0.00388 -0.02785 0.00924
O13 0.00076 0.00475 0.00238
O14 0.00122 -0.00925 -0.00259
O15 -0.00105 0.00408 -0.00451
O16 -0.01642 0.01242 0.02136
O17 -0.00297 -0.00934 0.00576
O18 -0.00207 -0.00300 -0.00473
O19 -0.01667 -0.00057 -0.00310
O20 -0.00559 -0.01281 -0.00341
O21 0.00204 0.01139 0.00348
O22 -0.00959 -0.00785 -0.00382
O23 0.00249 0.00523 0.00799
O24 0.16887 0.86773 -0.13331
Al1 -0.00972 0.01579 0.01277
Al2 0.00698 0.01735 0.00276
Al3 -0.01809 0.00229 -0.00304
Al4 -0.00019 0.01840 -0.01045
Al5 -0.00106 -0.00513 -0.00826
Al6 -0.04698 -0.06789 0.03593
Al7 0.01520 0.00254 -0.01679
Al8 -0.00901 -0.02487 0.01030
Al9 0.02254 0.01394 0.01271
Al10 -0.00816 -0.00623 -0.00008
P1 -0.00826 -0.00047 0.01099
P2 0.01359 0.03396 0.00879
P3 -0.00661 -0.00532 0.01093
P4 -0.07737 -0.61275 0.05539

O24 moved by 0.00467 0.00108 0.01421
N1 -0.04394 -0.16994 0.19027
N2 0.00598 0.00583 0.00322
N3 0.00175 0.00458 0.00318
N4 0.00172 -0.00418 -0.00017
N5 -0.00855 -0.00538 -0.00253
N6 0.03922 0.16948 -0.18508
O1 0.01002 0.01069 -0.00117
O2 0.00153 -0.00277 -0.00066
O3 0.01973 -0.05117 0.00585
O4 -0.00556 0.04721 0.00208
O5 0.00628 -0.00319 -0.00901
O6 0.01101 0.01180 -0.00255
O7 0.00663 0.00234 0.00603
O8 -0.00019 -0.00125 0.00374
O9 -0.00052 -0.00859 -0.00463
O10 -0.00331 0.00305 -0.01503
O11 0.00124 -0.00054 -0.00091
O12 0.00342 -0.00914 0.00008
O13 0.00067 0.00290 0.00335
O14 -0.00189 -0.00472 0.00719
O15 -0.00097 0.00090 -0.00572
O16 -0.02230 -0.00177 0.01772
O17 0.00005 -0.00327 0.00044
O18 -0.00537 0.00103 -0.00672
O19 -0.01273 0.00557 -0.00208
O20 0.00029 -0.00104 0.00108
O21 -0.00340 0.00685 0.00871
O22 -0.01156 -0.00708 0.00025
O23 0.00394 0.00188 0.00597
O24 -0.00607 0.01152 -0.12187
Al1 -0.00214 -0.00319 0.00896
Al2 -0.00272 -0.01331 0.00027
Al3 -0.01559 0.00511 0.00048
Al4 -0.00157 0.00566 -0.00124
Al5 0.00132 0.00245 -0.00962
Al6 -0.00861 -0.01790 0.03562
Al7 0.01517 0.00294 -0.01654
Al8 0.01184 -0.00706 0.00023
Al9 -0.00094 0.00085 0.00101
Al10 -0.01074 -0.00695 -0.00560
P1 -0.00278 -0.00120 0.00878
P2 0.00517 0.00197 0.00323
P3 -0.00183 -0.00247 -0.00522
P4 0.02631 0.02152 0.07855

O24 moved by -0.00467 -0.00108 -0.01421
N1 -0.04644 -0.16895 0.18851
N2 0.00585 0.00563 0.00350
N3 -0.00427 0.00469 -0.00005
N4 0.00281 -0.00489 -0.00009
N5 -0.00813 -0.00539 -0.00224
N6 0.04104 0.16983 -0.18477
O1 0.00849 0.00836 -0.00626
O2 -0.00353 -0.00116 0.00388
O3 -0.01758 0.04858 -0.00639
O4 0.01110 -0.03057 -0.00340
O5 0.00552 -0.00397 -0.01081
O6 -0.00996 -0.00936 0.00087
O7 0.00849 -0.00091 -0.00066
O8 0.00130 -0.00349 -0.00288
O9 -0.00138 0.01094 0.00470
O10 0.00384 -0.00491 0.01379
O11 0.00085 0.00047 -0.00565
O12 0.00459 -0.01608 0.00877
O13 0.00008 0.00202 -0.00361
O14 0.00031 -0.00957 0.00281
O15 -0.00168 -0.00033 0.00481
O16 0.01949 0.00683 -0.02462
O17 0.00128 0.00164 0.00141
O18 -0.00494 0.00106 -0.00790
O19 -0.01655 0.00410 -0.00077
O20 -0.00230 -0.00087 0.00221
O21 0.00264 0.00432 -0.00202
O22 -0.00724 -0.00847 -0.00936
O23 -0.00127 0.00178 0.00277
O24 0.00757 -0.01763 0.11938
Al1 -0.00060 -0.00102 -0.00233
Al2 0.00308 0.00072 -0.00137
Al3 0.01453 0.00075 -0.00486
Al4 -0.00153 0.00331 0.00216
Al5 -0.00230 0.00159 -0.00002
Al6 0.01055 0.01464 -0.03342
Al7 0.01452 -0.00834 -0.00124
Al8 -0.00713 0.00278 0.00086
Al9 0.00376 0.00375 -0.00306
Al10 -0.00688 -0.00528 0.00244
P1 -0.00541 0.00010 0.01226
P2 0.00939 0.01188 0.00495
P3 -0.00494 0.00746 0.01278
P4 -0.02700 -0.01607 -0.07515

Al1 moved by 0.01500 0.00001 0.00003
N1 -0.04548 -0.17263 0.18979
N2 0.00598 0.00586 0.00344
N3 -0.00097 0.00408 0.00288
N4 0.00211 -0.00351 -0.00101
N5 -0.00837 -0.00560 -0.00232
N6 0.03993 0.17128 -0.18932
O1 0.00209 0.01154 -0.00762
O2 0.03615 0.01377 -0.00436
O3 -0.00068 0.00284 -0.00191
O4 0.00217 0.01245 -0.00076
O5 -0.01804 -0.00226 0.00721
O6 -0.03041 -0.00819 -0.00889
O7 0.00858 0.00126 0.00126
O8 0.00141 -0.00240 -0.00008
O9 0.06967 -0.03520 -0.07659
O10 0.00033 -0.00040 -0.00097
O11 -0.00084 0.00042 0.00424
O12 -0.02035 0.00144 -0.00905
O13 0.00115 0.00128 0.00440
O14 0.05327 -0.03741 0.08214
O15 -0.00098 -0.00298 0.00091
O16 -0.00315 0.00431 -0.00311
O17 -0.00664 -0.00198 0.00149
O18 -0.00084 -0.00069 -0.00744
O19 0.16674 0.06999 -0.01713
O20 -0.00561 -0.00506 0.00360
O21 0.00698 0.01595 0.00116
O22 -0.00320 -0.00678 -0.01625
O23 0.00223 0.00039 0.00476
O24 0.00052 0.00796 -0.00245
Al1 -0.41596 -0.00763 0.04473
Al2 0.01065 -0.00860 0.00940
Al3 -0.00457 -0.00178 0.00019
Al4 -0.00038 0.01389 -0.02136
Al5 -0.00535 0.00409 -0.00752
Al6 0.03098 -0.02045 -0.00738
Al7 0.01232 -0.00284 -0.01235
Al8 0.00201 -0.00391 0.00155
Al9 0.00144 0.01590 -0.00321
Al10 0.00002 -0.00213 -0.01062
P1 -0.00613 -0.00109 0.01246
P2 0.12469 0.00408 0.00276
P3 -0.00483 -0.02021 0.03032
P4 0.00140 -0.00902 0.00296

Al1 moved by -0.01500 -0.00001 -0.00003
N1 -0.04489 -0.16628 0.18895
N2 0.00585 0.00559 0.00328
N3 -0.00143 0.00519 0.00031
N4 0.00244 -0.00554 0.00080
N5 -0.00831 -0.00518 -0.00245
N6 0.04035 0.16800 -0.18049
O1 0.01655 0.00746 0.00022
O2 -0.03865 -0.01936 0.00766
O3 0.00261 -0.00479 0.00132
O4 0.00313 0.00469 -0.00048
O5 0.02980 -0.00478 -0.02710
O6 0.03118 0.01063 0.00723
O7 0.00653 0.00015 0.00413
O8 -0.00030 -0.00233 0.00094
O9 -0.07099 0.03600 0.07286
O10 0.00016 -0.00162 -0.00035
O11 0.00295 -0.00050 -0.01087
O12 0.02850 -0.02672 0.01802
O13 -0.00042 0.00368 -0.00467
O14 -0.05548 0.02210 -0.06999
O15 -0.00171 0.00366 -0.00191
O16 -0.00010 0.00073 -0.00349
O17 0.00805 0.00039 0.00041
O18 -0.00951 0.00278 -0.00721
O19 -0.21585 -0.06811 0.01650
O20 0.00366 0.00311 -0.00032
O21 -0.00772 -0.00484 0.00549
O22 -0.01567 -0.00879 0.00725
O23 0.00044 0.00333 0.00404
O24 0.00205 -0.01011 0.00003
Al1 0.43461 0.01616 -0.03872
Al2 -0.01034 -0.00384 -0.01070
Al3 0.00359 0.00758 -0.00461
Al4 -0.00283 -0.00498 0.02237
Al5 0.00438 -0.00009 -0.00215
Al6 -0.02908 0.01699 0.00862
Al7 0.01738 -0.00255 -0.00544
Al8 0.00269 -0.00041 -0.00039
Al9 0.00128 -0.01126 0.00127
Al10 -0.01765 -0.01017 0.00760
P1 -0.00204 0.00000 0.00858
P2 -0.11090 0.00913 0.00563
P3 -0.00201 0.02535 -0.02285
P4 -0.00232 0.00957 0.00065

Al1 moved by 0.00469 0.01425 0.00000
N1 -0.04434 -0.17232 0.18776
N2 0.00548 0.00550 0.00341
N3 -0.00122 0.00483 0.00312
N4 0.00289 -0.00411 -0.00023
N5 -0.00812 -0.00514 -0.00245
N6 0.03866 0.17218 -0.18377
O1 0.01204 0.00607 -0.00049
O2 0.03030 0.20758 -0.00327
O3 0.00947 -0.00814 0.00228
O4 0.00339 0.00510 -0.00068
O5 -0.00697 0.00079 0.00057
O6 -0.00972 -0.00218 -0.00432
O7 0.00875 0.00154 0.00069
O8 0.00076 -0.00557 0.00173
O9 -0.01438 0.04545 0.02881
O10 -0.01130 -0.01082 0.00065
O11 0.00171 0.00272 -0.00289
O12 -0.00969 0.00430 -0.00696
O13 -0.00060 -0.00071 0.00188
O14 -0.01509 0.02592 -0.03243
O15 0.00448 -0.01870 0.01360
O16 -0.00018 -0.00130 -0.00312
O17 0.00245 0.00283 -0.00314
O18 -0.00378 0.00370 -0.00315
O19 0.10606 0.07011 -0.01353
O20 -0.00987 0.00413 0.01021
O21 -0.00192 0.00007 0.00775
O22 -0.01349 -0.00634 0.00096
O23 -0.00166 -0.01249 -0.00457
O24 0.00263 -0.01658 -0.00180
Al1 -0.14180 -0.40109 0.05139
Al2 0.00539 -0.01405 0.00431
Al3 -0.02245 0.04408 0.01026
Al4 0.00115 -0.01117 -0.00492
Al5 0.00647 0.01393 -0.00485
Al6 -0.00543 0.00221 0.01250
Al7 0.01695 -0.00474 -0.00988
Al8 -0.00426 0.00446 -0.00568
Al9 0.02739 0.03991 -0.02966
Al10 -0.01065 -0.00597 -0.00777
P1 -0.00715 0.00142 0.01074
P2 0.06268 -0.00806 0.00643
P3 -0.00729 0.01907 -0.02500
P4 0.00226 0.02156 -0.00453

Al1 moved by -0.00469 -0.01425 0.00000
N1 -0.04597 -0.16661 0.19091
N2 0.00635 0.00595 0.00331
N3 -0.00118 0.00440 0.00006
N4 0.00164 -0.00493 -0.00002
N5 -0.00856 -0.00564 -0.00232
N6 0.04159 0.16711 -0.18606
O1 0.00655 0.01284 -0.00685
O2 -0.03074 -0.19041 0.00566
O3 -0.00753 0.00625 -0.00289
O4 0.00190 0.01214 -0.00051
O5 0.01873 -0.00790 -0.02034
O6 0.01068 0.00451 0.00266
O7 0.00639 -0.00010 0.00467
O8 0.00036 0.00087 -0.00087
O9 0.01193 -0.04202 -0.02761
O10 0.01173 0.00882 -0.00196
O11 0.00038 -0.00281 -0.00371
O12 0.01772 -0.02951 0.01583
O13 0.00137 0.00560 -0.00215
O14 0.01332 -0.03915 0.04164
O15 -0.00717 0.01929 -0.01461
O16 -0.00309 0.00628 -0.00344
O17 -0.00104 -0.00444 0.00494
O18 -0.00654 -0.00156 -0.01150
O19 -0.14290 -0.06124 0.01145
O20 0.00781 -0.00598 -0.00686
O21 0.00114 0.01096 -0.00119
O22 -0.00538 -0.00928 -0.00993
O23 0.00435 0.01615 0.01331
O24 -0.00024 0.01455 -0.00055
Al1 0.14610 0.37327 -0.04509
Al2 -0.00499 0.00143 -0.00541
Al3 0.02131 -0.03790 -0.01464
Al4 -0.00433 0.01997 0.00599
Al5 -0.00749 -0.00990 -0.00473
Al6 0.00744 -0.00514 -0.01094
Al7 0.01275 -0.00058 -0.00791
Al8 0.00893 -0.00877 0.00677
Al9 -0.02443 -0.03481 0.02751
Al10 -0.00700 -0.00623 0.00459
P1 -0.00105 -0.00254 0.01033
P2 -0.04840 0.02188 0.00181
P3 0.00066 -0.01354 0.03250
P4 -0.00311 -0.02129 0.00811

Al1 moved by 0.00467 0.00108 0.01421
N1 -0.04691 -0.16517 0.18826
N2 0.00634 0.00600 0.00329
N3 -0.00020 0.00407 0.00259
N4 0.00194 -0.00307 0.00024
N5 -0.00843 -0.00587 -0.00233
N6 0.03854 0.16744 -0.17987
O1 -0.00793 0.01687 -0.01915
O2 0.00614 0.01760 0.02950
O3 0.00347 -0.00265 0.00400
O4 0.00308 0.00937 -0.00011
O5 -0.00723 -0.00226 0.00259
O6 0.00012 -0.00030 0.00383
O7 0.00722 0.00165 -0.00255
O8 0.00082 0.00098 -0.00556
O9 -0.04971 0.04295 0.13776
O10 -0.00009 -0.00148 0.00203
O11 0.00142 -0.00395 -0.01452
O12 -0.00090 -0.01169 0.00685
O13 0.00337 0.00148 -0.00249
O14 0.09410 -0.07801 0.20172
O15 -0.00091 -0.00279 0.00366
O16 0.00161 -0.00090 -0.00842
O17 0.01036 -0.00136 -0.01127
O18 -0.01211 0.00824 -0.02481
O19 0.03312 0.02273 0.01521
O20 0.00226 0.00580 -0.00036
O21 0.01150 0.02799 -0.00468
O22 0.00100 -0.00610 -0.02963
O23 0.00228 0.00263 0.00751
O24 0.00185 -0.00936 0.00453
Al1 -0.10196 0.00737 -0.43143
Al2 -0.00183 -0.01072 0.00434
Al3 -0.00169 0.00710 -0.01065
Al4 -0.01492 -0.00601 0.03929
Al5 -0.00973 -0.00364 -0.00111
Al6 -0.01963 0.01753 -0.00121
Al7 0.00382 0.00078 0.00663
Al8 0.00195 -0.00299 0.00383
Al9 0.00149 -0.00454 -0.00766
Al10 0.00410 0.00069 0.00280
P1 0.00165 -0.00344 0.02342
P2 0.03995 0.00514 -0.01116
P3 0.00132 -0.05126 0.07964
P4 -0.00067 0.00315 -0.00460

Al1 moved by -0.00467 -0.00108 -0.01421
N1 -0.04347 -0.17369 0.19048
N2 0.00549 0.00545 0.00343
N3 -0.00222 0.00519 0.00059
N4 0.00263 -0.00599 -0.00047
N5 -0.00825 -0.00490 -0.00244
N6 0.04169 0.17180 -0.18991
O1 0.02652 0.00208 0.01181
O2 -0.00836 -0.02328 -0.02636
O3 -0.00153 0.00075 -0.00458
O4 0.00224 0.00779 -0.00118
O5 0.01887 -0.00487 -0.02224
O6 0.00075 0.00267 -0.00550
O7 0.00800 -0.00024 0.00785
O8 0.00033 -0.00578 0.00639
O9 0.05356 -0.04396 -0.14429
O10 0.00060 -0.00049 -0.00337
O11 0.00062 0.00390 0.00795
O12 0.00888 -0.01348 0.00189
O13 -0.00259 0.00345 0.00227
O14 -0.08782 0.05492 -0.17516
O15 -0.00178 0.00344 -0.00472
O16 -0.00485 0.00591 0.00177
O17 -0.00891 -0.00024 0.01301
O18 0.00182 -0.00628 0.01039
O19 -0.06148 -0.01292 -0.01727
O20 -0.00429 -0.00775 0.00353
O21 -0.01215 -0.01670 0.01127
O22 -0.01979 -0.00941 0.02049
O23 0.00041 0.00106 0.00133
O24 0.00068 0.00721 -0.00697
Al1 0.08408 0.00267 0.42672
Al2 0.00210 -0.00180 -0.00532
Al3 0.00061 -0.00138 0.00613
Al4 0.01223 0.01497 -0.03851
Al5 0.00866 0.00767 -0.00860
Al6 0.02156 -0.02066 0.00286
Al7 0.02580 -0.00616 -0.02433
Al8 0.00270 -0.00129 -0.00259
Al9 0.00140 0.00904 0.00590
Al10 -0.02166 -0.01291 -0.00602
P1 -0.01000 0.00241 -0.00243
P2 -0.02511 0.00863 0.01941
P3 -0.00769 0.05583 -0.07148
P4 -0.00026 -0.00266 0.00824

Al2 moved by 0.01500 0.00001 0.00003
N1 -0.04574 -0.16880 0.19125
N2 0.00801 0.00707 0.00444
N3 -0.00109 0.00607 0.00160
N4 0.00207 -0.00443 -0.00013
N5 -0.01023 -0.00752 -0.00279
N6 0.03939 0.16897 -0.18621
O1 0.00880 0.00986 -0.00462
O2 -0.01170 -0.00124 0.00953
O3 0.00116 -0.00309 -0.00440
O4 0.02185 -0.00943 -0.01534
O5 0.00630 0.00051 -0.01794
O6 0.00563 0.00737 0.00348
O7 0.08835 0.01026 -0.09528
O8 -0.00552 -0.01511 0.00231
O9 -0.01070 -0.00752 0.00645
O10 0.01433 0.00773 0.00502
O11 -0.00597 -0.00406 -0.01091
O12 0.03648 -0.02057 0.05024
O13 0.00143 0.00014 -0.00181
O14 -0.00126 -0.00777 0.00659
O15 -0.01177 0.00259 0.00070
O16 -0.00247 -0.01186 -0.00351
O17 0.04183 0.01910 0.00656
O18 -0.03727 0.00229 -0.01641
O19 -0.01865 0.00601 -0.00332
O20 0.13298 -0.04725 0.00678
O21 -0.00151 0.00467 0.00404
O22 -0.00689 -0.00745 -0.00619
O23 0.00194 0.00178 0.00677
O24 0.00364 -0.00902 -0.00445
Al1 0.00912 -0.00009 -0.00230
Al2 -0.40498 0.00945 0.05756
Al3 0.00475 0.00171 -0.00383
Al4 0.06875 0.03950 0.02230
Al5 -0.00159 0.00640 -0.00954
Al6 0.00235 0.01664 -0.01163
Al7 0.01279 0.00860 0.00416
Al8 0.01651 0.01599 0.00298
Al9 0.03153 -0.02498 -0.03208
Al10 -0.00830 -0.00623 0.00395
P1 0.04335 0.00859 -0.01155
P2 0.00896 -0.01408 0.02054
P3 -0.00180 0.00250 0.00351
P4 -0.02485 0.00666 0.02345

Al2 moved by -0.01500 -0.00001 -0.00003
N1 -0.04463 -0.17010 0.18752
N2 0.00380 0.00435 0.00230
N3 -0.00133 0.00321 0.00160
N4 0.00248 -0.00464 -0.00012
N5 -0.00641 -0.00325 -0.00197
N6 0.04089 0.17034 -0.18361
O1 0.00970 0.00916 -0.00281
O2 0.00970 -0.00275 -0.00638
O3 0.00081 0.00119 0.00384
O4 -0.01616 0.02678 0.01408
O5 0.00548 -0.00774 -0.00172
O6 -0.00468 -0.00507 -0.00509
O7 -0.07094 -0.00828 0.09434
O8 0.00669 0.01039 -0.00141
O9 0.00878 0.00995 -0.00644
O10 -0.01399 -0.00978 -0.00641
O11 0.00799 0.00404 0.00439
O12 -0.02933 -0.00458 -0.04170
O13 -0.00068 0.00478 0.00157
O14 -0.00031 -0.00656 0.00337
O15 0.00914 -0.00203 -0.00162
O16 -0.00076 0.01685 -0.00310
O17 -0.04075 -0.02169 -0.00499
O18 0.02691 -0.00027 0.00214
O19 -0.01046 0.00362 0.00046
O20 -0.15017 0.05146 -0.00375
O21 0.00082 0.00652 0.00259
O22 -0.01188 -0.00813 -0.00293
O23 0.00075 0.00188 0.00198
O24 -0.00115 0.00694 0.00204
Al1 -0.01192 -0.00410 0.00905
Al2 0.42054 -0.02772 -0.05087
Al3 -0.00593 0.00420 -0.00050
Al4 -0.07287 -0.03119 -0.02176
Al5 0.00058 -0.00238 -0.00012
Al6 -0.00021 -0.01993 0.01317
Al7 0.01691 -0.01395 -0.02190
Al8 -0.01191 -0.02013 -0.00182
Al9 -0.02892 0.02990 0.03026
Al10 -0.00929 -0.00596 -0.00719
P1 -0.05171 -0.00964 0.03187
P2 0.00535 0.02815 -0.01251
P3 -0.00499 0.00252 0.00408
P4 0.02409 -0.00636 -0.01998

Al2 moved by 0.00469 0.01425 0.00000
N1 -0.04533 -0.16850 0.18926
N2 0.00579 0.00680 0.00225
N3 -0.00126 0.00381 0.00180
N4 0.00289 -0.00392 -0.00045
N5 -0.00919 -0.00603 -0.00219
N6 0.03981 0.16838 -0.18628
O1 0.00874 0.00605 -0.00481
O2 -0.00140 0.00543 0.00074
O3 -0.00567 -0.00013 -0.01607
O4 -0.00657 -0.02447 -0.02740
O5 0.00519 -0.00321 -0.00691
O6 0.00248 -0.00316 0.00879
O7 0.04241 0.02018 -0.04334
O8 -0.00234 -0.00526 0.00594
O9 -0.01748 0.00190 0.01164
O10 0.01258 -0.00160 -0.00806
O11 -0.01574 -0.00385 -0.01840
O12 0.00624 0.00690 -0.00934
O13 0.00124 -0.00443 -0.00197
O14 -0.00039 -0.00808 0.00538
O15 -0.01092 -0.00115 -0.00134
O16 -0.00517 -0.03034 0.00093
O17 0.02666 0.09088 0.01589
O18 -0.01383 0.00785 -0.00889
O19 -0.01093 0.00430 0.00056
O20 -0.00510 0.04080 0.00689
O21 -0.00171 -0.00030 0.00160
O22 -0.00369 -0.01261 -0.01267
O23 0.00100 0.00012 0.00332
O24 0.00013 -0.02654 -0.00692
Al1 -0.00038 -0.00841 -0.00166
Al2 -0.10889 -0.19867 0.06210
Al3 0.00703 -0.00083 0.00324
Al4 0.05774 -0.01833 0.00786
Al5 -0.00069 0.01082 -0.00694
Al6 0.02277 0.04443 -0.02449
Al7 0.01876 0.03017 0.01946
Al8 0.03399 0.02537 -0.01491
Al9 -0.00840 -0.00598 -0.00176
Al10 -0.00729 -0.00035 0.00159
P1 0.01200 -0.00247 0.00098
P2 -0.00228 0.01514 -0.02192
P3 -0.00412 0.01046 0.00933
P4 -0.01872 0.03887 0.06713

Al2 moved by -0.00469 -0.01425 0.00000
N1 -0.04506 -0.17040 0.18953
N2 0.00606 0.00466 0.00446
N3 -0.00113 0.00546 0.00140
N4 0.00163 -0.00514 0.00021
N5 -0.00750 -0.00477 -0.00255
N6 0.04046 0.17092 -0.18354
O1 0.00975 0.01298 -0.00262
O2 -0.00066 -0.00934 0.00251
O3 0.00754 -0.00176 0.01529
O4 0.01268 0.04362 0.02634
O5 0.00658 -0.00406 -0.01275
O6 -0.00161 0.00539 -0.01054
O7 -0.02797 -0.01970 0.04917
O8 0.00344 0.00070 -0.00500
O9 0.01574 0.00032 -0.01166
O10 -0.01192 -0.00031 0.00666
O11 0.01791 0.00379 0.01190
O12 0.00140 -0.03162 0.01654
O13 -0.00048 0.00935 0.00175
O14 -0.00118 -0.00628 0.00463
O15 0.00814 0.00178 0.00041
O16 0.00193 0.03524 -0.00747
O17 -0.03103 -0.10539 -0.01738
O18 0.00357 -0.00577 -0.00570
O19 -0.01822 0.00523 -0.00336
O20 0.00464 -0.04361 -0.00365
O21 0.00101 0.01149 0.00503
O22 -0.01515 -0.00295 0.00363
O23 0.00167 0.00358 0.00541
O24 0.00239 0.02435 0.00445
Al1 -0.00246 0.00433 0.00830
Al2 0.11405 0.19815 -0.05912
Al3 -0.00808 0.00661 -0.00757
Al4 -0.06138 0.02774 -0.00705
Al5 -0.00031 -0.00684 -0.00270
Al6 -0.02096 -0.04795 0.02613
Al7 0.01075 -0.03578 -0.03741
Al8 -0.02887 -0.02950 0.01590
Al9 0.01137 0.01029 -0.00035
Al10 -0.01030 -0.01181 -0.00482
P1 -0.02036 0.00109 0.02008
P2 0.01693 -0.00069 0.03000
P3 -0.00264 -0.00542 -0.00180
P4 0.01764 -0.03798 -0.06274

Al2 moved by 0.00467 0.00108 0.01421
N1 -0.04513 -0.16774 0.18956
N2 0.00786 0.00533 0.00449
N3 -0.00104 0.00502 0.00148
N4 0.00209 -0.00462 0.00011
N5 -0.00892 -0.00650 -0.00148
N6 0.04199 0.16927 -0.18176
O1 0.01079 0.01087 -0.00745
O2 -0.00491 -0.00364 0.00396
O3 -0.00429 -0.00587 -0.00640
O4 -0.00287 -0.00964 0.01360
O5 0.00846 0.00561 -0.03674
O6 0.00994 0.02320 0.00255
O7 -0.05072 -0.01219 0.11901
O8 0.00529 0.01248 0.00110
O9 -0.00703 -0.00188 0.01251
O10 0.00896 -0.00416 0.00063
O11 -0.00287 -0.00601 -0.00988
O12 0.05862 -0.04448 0.20383
O13 -0.00109 0.00349 -0.00476
O14 -0.00162 -0.00507 -0.00168
O15 -0.00698 0.00141 0.00445
O16 -0.00372 -0.00951 0.00264
O17 0.01764 0.02501 0.04528
O18 0.00573 -0.00065 0.00309
O19 -0.03610 0.01669 -0.01146
O20 0.04516 -0.00864 0.03910
O21 0.00022 0.00637 -0.00088
O22 -0.00612 -0.01242 -0.01040
O23 0.00015 0.00290 -0.00195
O24 0.00167 -0.00846 -0.00141
Al1 0.01129 -0.00027 0.00283
Al2 -0.07985 0.03058 -0.45764
Al3 0.00800 0.00441 0.00548
Al4 0.03380 0.02051 -0.00765
Al5 0.00008 -0.00278 0.00394
Al6 -0.00209 0.00629 -0.02458
Al7 0.01902 0.01598 0.00095
Al8 0.01431 -0.00067 -0.01906
Al9 -0.00672 -0.00245 -0.01861
Al10 -0.00925 -0.00889 0.01393
P1 -0.04000 -0.00975 0.02237
P2 0.02161 -0.06002 0.06972
P3 -0.00697 0.00153 0.01564
P4 -0.00436 0.02937 0.02149

Al2 moved by -0.00467 -0.00108 -0.01421
N1 -0.04525 -0.17114 0.18916
N2 0.00393 0.00611 0.00221
N3 -0.00136 0.00425 0.00171
N4 0.00246 -0.00445 -0.00035
N5 -0.00772 -0.00426 -0.00328
N6 0.03826 0.17003 -0.18806
O1 0.00771 0.00814 0.00001
O2 0.00282 -0.00032 -0.00067
O3 0.00625 0.00388 0.00589
O4 0.00834 0.02709 -0.01437
O5 0.00329 -0.01282 0.01704
O6 -0.00890 -0.02064 -0.00418
O7 0.07155 0.01441 -0.11867
O8 -0.00418 -0.01719 -0.00026
O9 0.00509 0.00414 -0.01240
O10 -0.00847 0.00211 -0.00188
O11 0.00496 0.00596 0.00325
O12 -0.04600 0.01371 -0.17604
O13 0.00184 0.00143 0.00449
O14 0.00004 -0.00927 0.01167
O15 0.00433 -0.00082 -0.00532
O16 0.00047 0.01447 -0.00925
O17 -0.01674 -0.02787 -0.04337
O18 -0.01616 0.00273 -0.01773
O19 0.00679 -0.00701 0.00855
O20 -0.04726 0.00679 -0.03525
O21 -0.00091 0.00481 0.00751
O22 -0.01267 -0.00313 0.00126
O23 0.00251 0.00077 0.01072
O24 0.00085 0.00639 -0.00094
Al1 -0.01395 -0.00388 0.00371
Al2 0.07026 -0.03720 0.44086
Al3 -0.00908 0.00149 -0.00994
Al4 -0.03710 -0.01159 0.00895
Al5 -0.00106 0.00677 -0.01355
Al6 0.00404 -0.00947 0.02599
Al7 0.01064 -0.02151 -0.01859
Al8 -0.00972 -0.00372 0.02025
Al9 0.00971 0.00699 0.01642
Al10 -0.00836 -0.00332 -0.01707
P1 0.03197 0.00861 -0.00150
P2 -0.00690 0.07366 -0.06078
P3 0.00018 0.00350 -0.00806
P4 0.00353 -0.02864 -0.01816

Al3 moved by 0.01500 0.00001 0.00003
N1 -0.03638 -0.17141 0.19240
N2 0.00713 0.00669 0.00422
N3 -0.00117 0.00460 0.00139
N4 0.00246 -0.00419 -0.00017
N5 -0.00930 -0.00654 -0.00462
N6 0.03401 0.17002 -0.18647
O1 0.00804 0.01065 -0.00371
O2 0.05591 -0.02987 -0.01056
O3 0.19107 -0.01593 -0.01150
O4 -0.00058 0.00558 -0.02383
O5 0.00545 -0.00659 -0.00782
O6 0.00315 0.00010 0.00009
O7 0.01218 -0.00019 -0.00142
O8 0.00031 -0.00173 -0.00400
O9 -0.00540 0.01068 0.00309
O10 -0.03817 -0.00718 -0.00570
O11 0.00024 -0.00130 -0.00283
O12 0.00188 -0.02049 0.00336
O13 -0.00026 -0.00512 -0.00492
O14 -0.00160 -0.00207 0.00144
O15 0.04374 -0.00417 0.00681
O16 0.00266 0.00188 -0.00678
O17 -0.00078 -0.00099 0.00019
O18 -0.00458 0.00199 -0.00695
O19 -0.00734 0.00519 -0.00172
O20 -0.00802 -0.00154 0.00453
O21 -0.00607 0.00465 0.00320
O22 -0.00926 -0.00843 -0.00541
O23 0.12041 0.09079 0.12001
O24 -0.00776 0.02032 -0.01571
Al1 -0.00544 -0.02368 0.00507
Al2 0.00549 -0.00010 0.00622
Al3 -0.50076 -0.00786 -0.07949
Al4 0.00181 0.00252 -0.00304
Al5 0.01712 0.01662 0.01359
Al6 -0.00233 -0.01184 0.00690
Al7 0.01564 -0.00017 -0.00698
Al8 -0.01542 -0.00375 0.01016
Al9 0.06054 -0.00707 -0.06734
Al10 -0.01101 -0.00289 -0.00299
P1 -0.00885 -0.00191 0.01464
P2 0.00195 0.01864 -0.00044
P3 -0.00081 0.00000 0.00576
P4 0.09014 -0.02393 0.06128

Al3 moved by -0.01500 -0.00001 -0.00003
N1 -0.05409 -0.16729 0.18614
N2 0.00469 0.00475 0.00248
N3 -0.00122 0.00468 0.00180
N4 0.00208 -0.00488 -0.00009
N5 -0.00735 -0.00423 -0.00014
N6 0.04627 0.16914 -0.18322
O1 0.01046 0.00837 -0.00373
O2 -0.05669 0.02332 0.01284
O3 -0.21088 0.01671 0.01049
O4 0.00586 0.01162 0.02284
O5 0.00634 -0.00054 -0.01202
O6 -0.00218 0.00234 -0.00173
O7 0.00296 0.00163 0.00682
O8 0.00082 -0.00300 0.00488
O9 0.00352 -0.00846 -0.00306
O10 0.03821 0.00511 0.00437
O11 0.00183 0.00122 -0.00372
O12 0.00616 -0.00464 0.00551
O13 0.00102 0.01010 0.00471
O14 0.00004 -0.01229 0.00855
O15 -0.04634 0.00473 -0.00768
O16 -0.00596 0.00315 0.00022
O17 0.00211 -0.00065 0.00169
O18 -0.00573 0.00006 -0.00769
O19 -0.02195 0.00447 -0.00115
O20 0.00605 -0.00036 -0.00124
O21 0.00539 0.00649 0.00339
O22 -0.00950 -0.00718 -0.00371
O23 -0.11560 -0.08266 -0.10521
O24 0.01034 -0.02262 0.01338
Al1 0.00269 0.01960 0.00154
Al2 -0.00515 -0.01251 -0.00740
Al3 0.51843 0.00942 0.07164
Al4 -0.00492 0.00648 0.00397
Al5 -0.01820 -0.01247 -0.02303
Al6 0.00440 0.00870 -0.00539
Al7 0.01403 -0.00517 -0.01086
Al8 0.02033 -0.00057 -0.00900
Al9 -0.05709 0.01114 0.06371
Al10 -0.00655 -0.00935 -0.00016
P1 0.00064 0.00084 0.00641
P2 0.01261 -0.00492 0.00867
P3 -0.00599 0.00508 0.00187
P4 -0.09187 0.02466 -0.05776

Al3 moved by 0.00469 0.01425 0.00000
N1 -0.04370 -0.16192 0.19576
N2 0.00680 0.00687 0.00442
N3 -0.00110 0.00418 0.00155
N4 0.00240 -0.00381 -0.00043
N5 -0.00931 -0.00663 -0.00354
N6 0.03813 0.16358 -0.18836
O1 0.01141 0.00577 -0.00335
O2 -0.01508 0.08220 0.01119
O3 0.05144 0.01441 0.00007
O4 0.00384 0.01163 -0.00439
O5 0.00303 -0.00921 -0.00928
O6 -0.00181 -0.01115 -0.00137
O7 0.01245 0.00287 0.00157
O8 -0.00095 0.00302 -0.00364
O9 0.00220 -0.00557 -0.00462
O10 -0.00598 0.00303 -0.00028
O11 -0.00054 -0.00401 -0.00314
O12 -0.00051 -0.01805 0.00293
O13 -0.00052 -0.00844 -0.00515
O14 0.00128 -0.01731 0.01209
O15 0.00880 0.03708 0.00135
O16 0.00093 -0.00205 -0.00219
O17 0.00115 -0.00371 0.00093
O18 -0.00695 0.00516 -0.01154
O19 -0.02219 -0.00489 -0.00197
O20 0.00036 0.00248 -0.00323
O21 -0.00742 -0.00285 0.00191
O22 -0.00795 -0.01359 -0.00382
O23 0.12072 0.13002 0.14010
O24 0.00201 0.00516 -0.00473
Al1 -0.00696 0.03357 0.00629
Al2 0.00064 -0.00759 0.00364
Al3 -0.17296 -0.25265 -0.16988
Al4 -0.00055 0.00455 0.00516
Al5 0.02027 0.02129 0.01955
Al6 -0.00603 0.00684 -0.00125
Al7 0.01662 0.00773 -0.01105
Al8 -0.01067 -0.00424 -0.00497
Al9 0.00509 -0.04548 0.00395
Al10 -0.00999 0.00404 -0.00163
P1 -0.00676 -0.00855 0.01449
P2 0.02100 0.02772 0.00644
P3 -0.00423 0.01698 -0.00027
P4 0.01159 -0.00845 0.01066

Al3 moved by -0.00469 -0.01425 0.00000
N1 -0.04678 -0.17745 0.18310
N2 0.00502 0.00457 0.00230
N3 -0.00129 0.00510 0.00163
N4 0.00214 -0.00525 0.00018
N5 -0.00735 -0.00414 -0.00125
N6 0.04209 0.17558 -0.18108
O1 0.00712 0.01328 -0.00410
O2 0.01621 -0.09018 -0.00958
O3 -0.04867 -0.01566 -0.00061
O4 0.00142 0.00552 0.00305
O5 0.00880 0.00204 -0.01060
O6 0.00284 0.01341 -0.00020
O7 0.00266 -0.00148 0.00379
O8 0.00208 -0.00775 0.00451
O9 -0.00408 0.00779 0.00464
O10 0.00627 -0.00501 -0.00108
O11 0.00264 0.00391 -0.00345
O12 0.00863 -0.00726 0.00602
O13 0.00125 0.01340 0.00484
O14 -0.00286 0.00297 -0.00211
O15 -0.01125 -0.03629 -0.00291
O16 -0.00420 0.00716 -0.00441
O17 0.00020 0.00205 0.00095
O18 -0.00336 -0.00311 -0.00306
O19 -0.00710 0.01457 -0.00086
O20 -0.00233 -0.00447 0.00647
O21 0.00673 0.01408 0.00470
O22 -0.01085 -0.00197 -0.00530
O23 -0.11149 -0.12265 -0.12203
O24 0.00054 -0.00711 0.00226
Al1 0.00455 -0.03781 0.00020
Al2 -0.00033 -0.00481 -0.00483
Al3 0.16107 0.25882 0.15710
Al4 -0.00257 0.00452 -0.00419
Al5 -0.02104 -0.01733 -0.02881
Al6 0.00788 -0.01010 0.00270
Al7 0.01306 -0.01310 -0.00670
Al8 0.01541 -0.00018 0.00623
Al9 -0.00270 0.05012 -0.00552
Al10 -0.00762 -0.01624 -0.00144
P1 -0.00144 0.00750 0.00651
P2 -0.00653 -0.01377 0.00179
P3 -0.00258 -0.01199 0.00786
P4 -0.01215 0.00875 -0.00679

Al3 moved by 0.00467 0.00108 0.01421
N1 -0.04149 -0.16658 0.20139
N2 0.00525 0.00588 0.00453
N3 0.00013 0.00485 0.00080
N4 0.00163 -0.00407 0.00036
N5 -0.00859 -0.00542 -0.00280
N6 0.03866 0.16969 -0.19148
O1 0.00962 0.00722 -0.00406
O2 0.00014 0.00858 0.03905
O3 0.05882 -0.00313 0.01904
O4 -0.00826 0.00717 -0.00531
O5 0.00652 -0.00397 -0.00232
O6 0.00249 0.00249 0.00399
O7 0.00670 -0.00103 -0.00585
O8 -0.00423 -0.00266 -0.01637
O9 -0.00090 0.00152 -0.00108
O10 -0.00484 -0.00108 0.00437
O11 0.00312 -0.00118 -0.00952
O12 0.00260 -0.01910 0.00747
O13 -0.00124 -0.00687 -0.00959
O14 -0.00127 -0.01006 0.01106
O15 0.01355 -0.00394 0.02089
O16 -0.00561 0.01093 -0.01332
O17 0.00136 -0.00069 -0.00379
O18 -0.00896 -0.00304 -0.02092
O19 -0.01455 0.00265 0.00333
O20 0.00271 -0.00750 -0.00394
O21 -0.00780 -0.00018 0.00223
O22 -0.01081 -0.00637 -0.00788
O23 0.15802 0.14504 0.20563
O24 -0.00202 0.00671 -0.00289
Al1 -0.00070 0.00613 -0.00597
Al2 0.00011 0.00130 0.00954
Al3 -0.23743 -0.16603 -0.34023
Al4 -0.00154 0.00856 0.00838
Al5 0.02582 0.02200 0.02835
Al6 0.00007 -0.01031 0.00198
Al7 0.01510 -0.00755 0.00624
Al8 0.02172 -0.00868 0.04574
Al9 -0.04920 0.02189 -0.00156
Al10 -0.01236 -0.00044 -0.00087
P1 0.00093 -0.00015 0.02370
P2 0.00575 0.01275 -0.01072
P3 -0.00130 0.00761 0.00122
P4 0.04230 -0.01294 0.01114

Al3 moved by -0.00467 -0.00108 -0.01421
N1 -0.04881 -0.17233 0.17790
N2 0.00654 0.00556 0.00219
N3 -0.00253 0.00440 0.00240
N4 0.00292 -0.00498 -0.00061
N5 -0.00805 -0.00534 -0.00198
N6 0.04148 0.16937 -0.17828
O1 0.00891 0.01181 -0.00335
O2 -0.00249 -0.01182 -0.03544
O3 -0.05698 0.00134 -0.01885
O4 0.01375 0.00993 0.00392
O5 0.00527 -0.00318 -0.01747
O6 -0.00151 -0.00005 -0.00563
O7 0.00842 0.00245 0.01119
O8 0.00533 -0.00212 0.01723
O9 -0.00098 0.00074 0.00107
O10 0.00522 -0.00090 -0.00579
O11 -0.00105 0.00112 0.00296
O12 0.00545 -0.00611 0.00133
O13 0.00198 0.01182 0.00938
O14 -0.00030 -0.00430 -0.00103
O15 -0.01530 0.00588 -0.02707
O16 0.00235 -0.00593 0.00673
O17 -0.00002 -0.00094 0.00561
O18 -0.00139 0.00514 0.00630
O19 -0.01476 0.00699 -0.00618
O20 -0.00471 0.00556 0.00714
O21 0.00713 0.01139 0.00443
O22 -0.00799 -0.00917 -0.00120
O23 -0.14287 -0.12909 -0.18431
O24 0.00456 -0.00877 0.00035
Al1 -0.00205 -0.01015 0.01261
Al2 0.00017 -0.01389 -0.01059
Al3 0.22302 0.15694 0.32626
Al4 -0.00152 0.00041 -0.00738
Al5 -0.02651 -0.01766 -0.03785
Al6 0.00189 0.00709 -0.00035
Al7 0.01458 0.00218 -0.02403
Al8 -0.01700 0.00457 -0.04507
Al9 0.05233 -0.01725 0.00011
Al10 -0.00523 -0.01178 -0.00233
P1 -0.00914 -0.00090 -0.00268
P2 0.00883 0.00105 0.01890
P3 -0.00550 -0.00262 0.00629
P4 -0.04344 0.01353 -0.00690

Al4 moved by 0.01500 0.00001 0.00003
N1 -0.04517 -0.17028 0.18867
N2 0.00458 0.00519 0.00180
N3 0.00067 0.00486 0.00122
N4 0.00040 -0.00476 0.00063
N5 -0.00686 -0.00409 -0.00142
N6 0.04166 0.17142 -0.18439
O1 0.00940 0.00980 -0.00346
O2 0.00292 0.00069 0.00294
O3 -0.00086 -0.00135 -0.00066
O4 -0.00233 0.00887 0.00134
O5 0.00601 -0.00362 -0.01327
O6 -0.00157 0.00287 -0.00912
O7 -0.02744 -0.00380 0.01720
O8 -0.00708 0.01593 -0.00371
O9 0.03959 0.00492 -0.01656
O10 -0.00289 -0.00513 -0.00484
O11 0.03548 -0.00182 -0.00101
O12 -0.00440 -0.01283 -0.00503
O13 0.00062 0.00309 -0.00011
O14 -0.00151 -0.00821 0.00716
O15 0.00126 0.00387 0.00265
O16 -0.00126 0.02216 -0.00125
O17 0.01020 0.01702 -0.00224
O18 0.09848 -0.05156 -0.01042
O19 -0.02016 0.00526 -0.00083
O20 0.05992 0.03357 0.00983
O21 0.00097 0.00788 0.00325
O22 -0.01558 -0.00485 0.00183
O23 -0.00095 0.00303 0.00193
O24 0.00212 -0.00278 -0.00138
Al1 -0.00005 0.00038 -0.01157
Al2 0.07154 0.03352 0.01085
Al3 0.00279 0.00289 -0.00329
Al4 -0.29957 0.02256 -0.02443
Al5 0.00058 -0.00503 0.00063
Al6 -0.01731 -0.03187 0.03259
Al7 0.01629 -0.03905 -0.04522
Al8 0.01015 -0.02011 -0.00670
Al9 -0.02122 0.00700 0.00800
Al10 -0.00922 -0.00392 0.00259
P1 0.05140 -0.01975 0.03914
P2 0.01596 0.00405 0.01422
P3 -0.00197 0.00158 0.00031
P4 0.00439 0.00242 0.00209

Al4 moved by -0.01500 -0.00001 -0.00003
N1 -0.04523 -0.16863 0.19011
N2 0.00723 0.00626 0.00492
N3 -0.00310 0.00441 0.00199
N4 0.00421 -0.00428 -0.00090
N5 -0.00981 -0.00669 -0.00334
N6 0.03861 0.16790 -0.18545
O1 0.00906 0.00922 -0.00398
O2 -0.00503 -0.00458 0.00032
O3 0.00283 -0.00058 0.00007
O4 0.00768 0.00829 -0.00261
O5 0.00580 -0.00354 -0.00663
O6 0.00256 -0.00046 0.00744
O7 0.04235 0.00508 -0.01184
O8 0.00820 -0.02065 0.00448
O9 -0.04101 -0.00202 0.01559
O10 0.00338 0.00316 0.00355
O11 -0.03334 0.00311 -0.00380
O12 0.01240 -0.01242 0.01379
O13 0.00019 0.00176 -0.00018
O14 -0.00007 -0.00614 0.00291
O15 -0.00393 -0.00328 -0.00360
O16 -0.00195 -0.01701 -0.00535
O17 -0.00391 -0.02013 0.00446
O18 -0.11883 0.06092 -0.00639
O19 -0.00915 0.00440 -0.00204
O20 -0.06103 -0.03335 -0.00585
O21 -0.00167 0.00331 0.00339
O22 -0.00324 -0.01068 -0.01087
O23 0.00364 0.00063 0.00684
O24 0.00044 0.00060 -0.00104
Al1 -0.00248 -0.00455 0.01813
Al2 -0.07012 -0.04526 -0.01143
Al3 -0.00393 0.00295 -0.00110
Al4 0.29976 -0.02395 0.02564
Al5 -0.00160 0.00909 -0.01030
Al6 0.01890 0.02848 -0.03084
Al7 0.01325 0.03327 0.02713
Al8 -0.00550 0.01578 0.00788
Al9 0.02421 -0.00261 -0.01012
Al10 -0.00831 -0.00823 -0.00565
P1 -0.05992 0.01914 -0.01815
P2 -0.00143 0.00977 -0.00594
P3 -0.00477 0.00343 0.00718
P4 -0.00534 -0.00194 0.00153

Al4 moved by 0.00469 0.01425 0.00000
N1 -0.04547 -0.16870 0.18620
N2 0.00429 0.00477 0.00317
N3 -0.00061 0.00538 0.00143
N4 0.00276 -0.00497 0.00014
N5 -0.00658 -0.00337 -0.00303
N6 0.04272 0.16948 -0.18470
O1 0.00449 0.00411 -0.00644
O2 0.00474 0.00777 -0.00593
O3 0.00020 -0.00292 -0.00149
O4 -0.00352 -0.00003 -0.00411
O5 0.00646 -0.00124 -0.01885
O6 0.00409 0.00172 -0.00093
O7 0.00781 0.00341 0.00652
O8 0.00133 -0.00654 0.00206
O9 0.01809 0.06460 -0.04893
O10 -0.00771 -0.01107 -0.00842
O11 0.01729 0.08896 0.07627
O12 -0.00184 -0.00151 -0.00484
O13 0.00500 -0.01045 -0.00544
O14 -0.00213 -0.00748 0.01016
O15 0.00435 -0.00589 -0.00409
O16 0.00451 -0.00536 -0.00066
O17 0.01751 0.04332 0.00346
O18 -0.02577 0.04219 -0.00661
O19 -0.01990 0.00818 -0.00073
O20 0.05265 0.11270 0.02356
O21 -0.00168 0.00058 0.00312
O22 -0.00937 -0.00792 -0.00502
O23 0.00071 -0.00132 0.00309
O24 -0.00056 -0.01479 0.00158
Al1 0.00805 -0.01983 -0.01345
Al2 0.05611 -0.02814 0.01066
Al3 -0.00141 0.00354 0.00214
Al4 -0.07706 -0.38470 -0.06431
Al5 -0.00168 0.01224 -0.00535
Al6 -0.03051 0.02504 -0.01731
Al7 -0.01694 0.00838 -0.00567
Al8 -0.00011 0.01076 -0.00277
Al9 -0.01372 0.03614 0.04127
Al10 -0.00464 0.00879 0.01977
P1 -0.00936 0.00251 0.00118
P2 0.00801 -0.00474 0.01301
P3 0.00136 0.00846 0.00445
P4 0.00805 0.01791 0.00581

Al4 moved by -0.00469 -0.01425 0.00000
N1 -0.04491 -0.17018 0.19256
N2 0.00750 0.00664 0.00356
N3 -0.00181 0.00382 0.00176
N4 0.00181 -0.00405 -0.00040
N5 -0.01005 -0.00736 -0.00174
N6 0.03753 0.16979 -0.18511
O1 0.01403 0.01488 -0.00096
O2 -0.00673 -0.01166 0.00912
O3 0.00175 0.00102 0.00089
O4 0.00884 0.01725 0.00288
O5 0.00534 -0.00593 -0.00098
O6 -0.00309 0.00066 -0.00068
O7 0.00717 -0.00198 -0.00114
O8 -0.00022 0.00193 -0.00122
O9 -0.02010 -0.06352 0.05250
O10 0.00817 0.00909 0.00713
O11 -0.01462 -0.09220 -0.08861
O12 0.00984 -0.02370 0.01369
O13 -0.00423 0.01529 0.00520
O14 0.00056 -0.00689 -0.00009
O15 -0.00695 0.00649 0.00313
O16 -0.00781 0.01037 -0.00593
O17 -0.01639 -0.04492 -0.00163
O18 0.01575 -0.04070 -0.00790
O19 -0.00938 0.00147 -0.00213
O20 -0.04807 -0.10358 -0.01589
O21 0.00099 0.01059 0.00351
O22 -0.00939 -0.00768 -0.00408
O23 0.00196 0.00500 0.00566
O24 0.00308 0.01267 -0.00404
Al1 -0.01072 0.01569 0.01997
Al2 -0.05532 0.01540 -0.01161
Al3 0.00027 0.00230 -0.00649
Al4 0.06564 0.38738 0.06239
Al5 0.00068 -0.00824 -0.00429
Al6 0.03289 -0.02819 0.01922
Al7 0.04678 -0.01354 -0.01219
Al8 0.00474 -0.01518 0.00389
Al9 0.01669 -0.03123 -0.04282
Al10 -0.01287 -0.02099 -0.02313
P1 0.00133 -0.00372 0.01994
P2 0.00648 0.01860 -0.00484
P3 -0.00819 -0.00337 0.00308
P4 -0.00896 -0.01750 -0.00220

Al4 moved by 0.00467 0.00108 0.01421
N1 -0.04655 -0.16874 0.18731
N2 0.00457 0.00648 0.00235
N3 -0.00117 0.00549 0.00127
N4 0.00196 -0.00588 -0.00018
N5 -0.00750 -0.00640 -0.00077
N6 0.04221 0.16978 -0.18335
O1 -0.00005 0.00667 -0.01029
O2 0.00827 -0.01428 -0.01050
O3 -0.00178 0.00096 -0.00428
O4 -0.00296 0.00907 0.00272
O5 0.00876 -0.00387 -0.02809
O6 -0.00546 0.00123 -0.00696
O7 -0.01026 -0.00067 0.01356
O8 -0.00209 0.00647 0.00192
O9 -0.01005 -0.04319 0.10930
O10 -0.00309 -0.00353 -0.00401
O11 0.02214 0.08056 0.13223
O12 -0.00110 -0.01079 -0.00117
O13 0.00844 -0.01206 -0.00920
O14 -0.00221 -0.00177 -0.00947
O15 0.00307 -0.00183 0.00369
O16 0.00010 0.00701 0.00648
O17 0.00171 0.01102 0.04202
O18 0.03620 -0.01742 0.02044
O19 -0.00689 0.00539 -0.00807
O20 0.02664 0.03874 0.04453
O21 0.00051 0.00695 -0.00001
O22 -0.00939 -0.00724 -0.00401
O23 -0.00008 -0.00088 -0.00266
O24 -0.00008 0.00881 -0.00313
Al1 -0.02120 -0.00144 0.04349
Al2 0.04576 0.00403 -0.01186
Al3 -0.00303 0.00878 0.00634
Al4 -0.11593 -0.06801 -0.39599
Al5 -0.00259 0.00431 0.00165
Al6 0.02688 -0.04433 0.00252
Al7 -0.02319 0.00605 -0.03204
Al8 0.00530 -0.00904 -0.01062
Al9 -0.00659 0.03536 0.01371
Al10 -0.00224 0.01338 0.03410
P1 0.03035 -0.01559 0.02319
P2 0.00464 0.00870 0.02346
P3 0.00300 -0.00423 0.01650
P4 0.00499 -0.00403 0.00382

Al4 moved by -0.00467 -0.00108 -0.01421
N1 -0.04381 -0.17014 0.19142
N2 0.00726 0.00492 0.00439
N3 -0.00122 0.00377 0.00192
N4 0.00261 -0.00316 -0.00006
N5 -0.00918 -0.00437 -0.00399
N6 0.03803 0.16950 -0.18644
O1 0.01856 0.01238 0.00285
O2 -0.01020 0.01019 0.01365
O3 0.00376 -0.00289 0.00371
O4 0.00828 0.00814 -0.00393
O5 0.00301 -0.00325 0.00832
O6 0.00643 0.00120 0.00537
O7 0.02535 0.00208 -0.00835
O8 0.00319 -0.01117 -0.00119
O9 0.00662 0.04054 -0.10204
O10 0.00355 0.00152 0.00274
O11 -0.01939 -0.08944 -0.14800
O12 0.00909 -0.01447 0.01007
O13 -0.00765 0.01692 0.00890
O14 0.00065 -0.01253 0.01947
O15 -0.00571 0.00240 -0.00455
O16 -0.00335 -0.00201 -0.01308
O17 0.00001 -0.01279 -0.03984
O18 -0.04744 0.02020 -0.03474
O19 -0.02239 0.00429 0.00524
O20 -0.02746 -0.03830 -0.04087
O21 -0.00120 0.00424 0.00662
O22 -0.00939 -0.00832 -0.00513
O23 0.00275 0.00452 0.01141
O24 0.00262 -0.01094 0.00072
Al1 0.01826 -0.00295 -0.03664
Al2 -0.04521 -0.01646 0.01046
Al3 0.00184 -0.00282 -0.01075
Al4 0.11300 0.08808 0.39798
Al5 0.00159 -0.00029 -0.01127
Al6 -0.02483 0.04076 -0.00109
Al7 0.05285 -0.01136 0.01446
Al8 -0.00063 0.00466 0.01177
Al9 0.00954 -0.03031 -0.01580
Al10 -0.01526 -0.02589 -0.03740
P1 -0.03873 0.01469 -0.00180
P2 0.00994 0.00513 -0.01534
P3 -0.00982 0.00924 -0.00890
P4 -0.00591 0.00449 -0.00030

Al5 moved by 0.01500 0.00001 0.00003
N1 -0.04656 -0.16915 0.18667
N2 0.00611 0.00623 0.00151
N3 -0.00122 0.00453 0.00182
N4 0.00239 -0.00438 -0.00008
N5 -0.00766 -0.00633 0.00052
N6 0.04103 0.16924 -0.18267
O1 -0.01936 0.00234 -0.00926
O2 -0.00027 -0.01131 -0.00210
O3 -0.00721 0.00042 -0.00259
O4 0.00275 0.00898 -0.00166
O5 0.00293 -0.00048 -0.01336
O6 -0.00072 0.00295 -0.00252
O7 0.01410 0.00276 0.00036
O8 0.02862 -0.00279 0.01162
O9 -0.00110 -0.00015 0.00214
O10 0.00348 0.00135 0.00145
O11 -0.00514 0.00720 0.00218
O12 0.00461 -0.01186 0.00332
O13 0.07107 -0.06271 -0.01739
O14 -0.00715 -0.02796 0.01501
O15 -0.00309 -0.00089 -0.00896
O16 0.00199 0.00112 0.00035
O17 0.00237 -0.00047 0.00062
O18 -0.00762 0.00202 -0.00928
O19 -0.00998 0.00405 -0.00139
O20 -0.00074 -0.00097 0.00177
O21 0.15623 0.04675 -0.04653
O22 0.00085 -0.02619 -0.01882
O23 0.11735 0.08152 0.11521
O24 -0.00152 0.00043 0.00150
Al1 -0.00625 0.00691 -0.00550
Al2 -0.00090 -0.00611 0.00043
Al3 0.01713 0.01884 0.01836
Al4 -0.00047 0.00290 -0.00196
Al5 -0.41464 -0.07132 -0.07236
Al6 0.00451 -0.00146 -0.00068
Al7 -0.00766 -0.00884 -0.01848
Al8 -0.00039 0.00099 0.00766
Al9 -0.00390 0.00371 0.00390
Al10 0.01993 -0.02498 -0.00262
P1 -0.00798 -0.01054 0.01323
P2 0.00371 0.00371 0.00871
P3 0.05395 0.07660 0.02170
P4 0.00646 -0.00668 -0.00189

Al5 moved by -0.01500 -0.00001 -0.00003
N1 -0.04381 -0.16971 0.19204
N2 0.00567 0.00525 0.00522
N3 -0.00119 0.00475 0.00136
N4 0.00216 -0.00470 -0.00016
N5 -0.00890 -0.00442 -0.00537
N6 0.03924 0.17002 -0.18711
O1 0.03796 0.01662 0.00191
O2 -0.00176 0.00729 0.00530
O3 0.00913 -0.00232 0.00205
O4 0.00253 0.00822 0.00046
O5 0.00884 -0.00667 -0.00646
O6 0.00168 -0.00056 0.00091
O7 0.00094 -0.00135 0.00501
O8 -0.02763 -0.00189 -0.01099
O9 -0.00079 0.00243 -0.00208
O10 -0.00297 -0.00333 -0.00275
O11 0.00715 -0.00720 -0.00868
O12 0.00341 -0.01340 0.00554
O13 -0.07042 0.07054 0.01795
O14 0.00555 0.01360 -0.00496
O15 0.00043 0.00148 0.00800
O16 -0.00526 0.00396 -0.00691
O17 -0.00102 -0.00116 0.00122
O18 -0.00263 -0.00001 -0.00529
O19 -0.01929 0.00562 -0.00147
O20 -0.00127 -0.00094 0.00146
O21 -0.14316 -0.02898 0.04853
O22 -0.01958 0.01046 0.00961
O23 -0.11694 -0.08231 -0.11264
O24 0.00405 -0.00256 -0.00390
Al1 0.00347 -0.01100 0.01207
Al2 0.00128 -0.00643 -0.00149
Al3 -0.01818 -0.01314 -0.02298
Al4 -0.00267 0.00608 0.00290
Al5 0.40177 0.06963 0.07361
Al6 -0.00249 -0.00176 0.00221
Al7 0.03719 0.00335 0.00063
Al8 0.00508 -0.00535 -0.00662
Al9 0.00675 0.00093 -0.00580
Al10 -0.03738 0.01307 -0.00048
P1 -0.00019 0.00972 0.00774
P2 0.01087 0.01015 -0.00054
P3 -0.06022 -0.07109 -0.01448
P4 -0.00739 0.00711 0.00540

Al5 moved by 0.00469 0.01425 0.00000
N1 -0.04563 -0.16870 0.18816
N2 0.00659 0.00420 0.00232
N3 -0.00082 0.00440 0.00157
N4 0.00187 -0.00419 0.00034
N5 -0.00786 -0.00416 -0.00063
N6 0.04135 0.16944 -0.18335
O1 0.00047 0.00496 -0.00580
O2 -0.00191 -0.01377 -0.00043
O3 -0.00644 0.00009 -0.00311
O4 0.00101 0.01195 0.00214
O5 0.00730 -0.01113 -0.00186
O6 0.00163 0.00290 0.00125
O7 -0.00031 -0.00306 0.01078
O8 0.00469 0.03341 -0.01523
O9 0.00016 -0.00248 0.00161
O10 0.00451 0.00184 -0.00245
O11 0.00588 -0.01684 -0.01227
O12 0.00524 -0.01794 0.00961
O13 -0.04869 0.14073 0.03666
O14 -0.00441 -0.02218 0.01564
O15 -0.00265 0.00128 -0.00565
O16 -0.00349 0.01006 -0.01410
O17 -0.00049 -0.00661 -0.00176
O18 0.00202 -0.00484 0.00321
O19 -0.01317 -0.00026 0.00386
O20 0.00107 -0.00434 0.00174
O21 0.09203 0.05445 -0.02550
O22 -0.01531 -0.02418 -0.01300
O23 0.11465 0.12344 0.13551
O24 0.00142 0.00618 -0.00079
Al1 -0.00089 0.01201 -0.00664
Al2 0.00400 0.00127 -0.00694
Al3 0.01864 0.02273 0.01835
Al4 -0.00790 0.01644 0.00328
Al5 -0.19190 -0.42526 -0.14163
Al6 -0.00023 -0.00146 0.00242
Al7 0.01334 0.02806 0.02427
Al8 0.00698 -0.02123 -0.00756
Al9 -0.00359 0.00585 0.00423
Al10 -0.02754 0.01711 -0.00300
P1 -0.00424 0.02375 -0.01148
P2 0.00236 0.01268 -0.00896
P3 0.05019 0.05757 0.00364
P4 0.00007 -0.01415 0.00152

Al5 moved by -0.00469 -0.01425 0.00000
N1 -0.04473 -0.17014 0.19053
N2 0.00520 0.00725 0.00440
N3 -0.00159 0.00488 0.00163
N4 0.00268 -0.00488 -0.00059
N5 -0.00877 -0.00661 -0.00417
N6 0.03889 0.16978 -0.18642
O1 0.01806 0.01417 -0.00155
O2 -0.00011 0.00975 0.00366
O3 0.00835 -0.00203 0.00249
O4 0.00428 0.00521 -0.00339
O5 0.00450 0.00399 -0.01795
O6 -0.00064 -0.00045 -0.00287
O7 0.01548 0.00440 -0.00554
O8 -0.00317 -0.03863 0.01745
O9 -0.00207 0.00479 -0.00157
O10 -0.00406 -0.00386 0.00112
O11 -0.00385 0.01689 0.00577
O12 0.00280 -0.00732 -0.00075
O13 0.04419 -0.12865 -0.03403
O14 0.00280 0.00794 -0.00562
O15 0.00000 -0.00072 0.00466
O16 0.00025 -0.00496 0.00747
O17 0.00186 0.00498 0.00358
O18 -0.01235 0.00680 -0.01802
O19 -0.01607 0.00989 -0.00665
O20 -0.00310 0.00238 0.00151
O21 -0.08665 -0.04181 0.03020
O22 -0.00360 0.00860 0.00396
O23 -0.11848 -0.12328 -0.13594
O24 0.00112 -0.00828 -0.00165
Al1 -0.00184 -0.01612 0.01321
Al2 -0.00367 -0.01375 0.00592
Al3 -0.01994 -0.01679 -0.02299
Al4 0.00485 -0.00746 -0.00233
Al5 0.19589 0.42424 0.13893
Al6 0.00223 -0.00181 -0.00084
Al7 0.01609 -0.03324 -0.04176
Al8 -0.00231 0.01686 0.00859
Al9 0.00650 -0.00114 -0.00617
Al10 0.00991 -0.02936 -0.00010
P1 -0.00392 -0.02452 0.03295
P2 0.01209 0.00115 0.01707
P3 -0.05611 -0.05271 0.00358
P4 -0.00099 0.01459 0.00214

Al5 moved by 0.00467 0.00108 0.01421
N1 -0.04715 -0.17061 0.18422
N2 0.00603 0.00690 0.00380
N3 -0.00129 0.00475 0.00156
N4 0.00246 -0.00442 0.00028
N5 -0.00752 -0.00594 -0.00269
N6 0.04018 0.16818 -0.18112
O1 0.01109 0.01243 -0.00030
O2 -0.00114 -0.01181 -0.00647
O3 -0.00691 -0.00146 -0.00788
O4 0.00912 0.00673 -0.01484
O5 0.00514 -0.00459 -0.00539
O6 -0.00245 0.00404 -0.00461
O7 0.02100 0.01015 -0.00353
O8 0.01714 0.00293 0.07580
O9 -0.00001 0.00074 -0.00461
O10 0.00729 -0.00186 -0.00826
O11 -0.00051 0.00016 -0.00241
O12 0.00305 -0.01082 0.00065
O13 -0.00248 0.03807 0.04164
O14 -0.00046 -0.01078 0.01014
O15 -0.00658 -0.00030 -0.02049
O16 0.00166 -0.00610 -0.01484
O17 0.00198 -0.00280 -0.00218
O18 -0.01429 0.01093 -0.01612
O19 -0.01552 0.00770 -0.00256
O20 -0.00116 -0.00329 -0.00324
O21 0.01034 0.01194 0.02516
O22 -0.01366 -0.00998 0.00175
O23 0.14445 0.12336 0.19829
O24 0.00371 0.00227 -0.00646
Al1 -0.00527 0.00236 0.00459
Al2 -0.00433 -0.00629 0.00951
Al3 0.02307 0.02722 0.03124
Al4 0.00344 0.00271 0.00488
Al5 -0.19471 -0.15826 -0.36960
Al6 0.00032 0.00036 0.01206
Al7 0.01066 0.01956 -0.00490
Al8 0.00337 -0.00043 0.04654
Al9 0.00156 0.00808 0.01597
Al10 -0.00991 -0.00904 -0.01028
P1 -0.00662 -0.05578 0.01149
P2 0.01270 -0.00050 0.00409
P3 0.01031 0.00647 -0.01023
P4 -0.00809 -0.00297 0.01929

Al5 moved by -0.00467 -0.00108 -0.01421
N1 -0.04319 -0.16818 0.19440
N2 0.00575 0.00454 0.00291
N3 -0.00111 0.00452 0.00163
N4 0.00208 -0.00465 -0.00053
N5 -0.00910 -0.00482 -0.00209
N6 0.04007 0.17104 -0.18857
O1 0.00747 0.00667 -0.00709
O2 -0.00087 0.00788 0.00963
O3 0.00881 -0.00043 0.00722
O4 -0.00382 0.01048 0.01357
O5 0.00666 -0.00256 -0.01451
O6 0.00344 -0.00171 0.00297
O7 -0.00582 -0.00870 0.00887
O8 -0.01453 -0.01150 -0.06812
O9 -0.00187 0.00153 0.00466
O10 -0.00692 -0.00010 0.00698
O11 0.00256 -0.00016 -0.00404
O12 0.00497 -0.01444 0.00819
O13 0.00340 -0.03415 -0.04284
O14 -0.00110 -0.00343 -0.00023
O15 0.00395 0.00095 0.01956
O16 -0.00485 0.01099 0.00816
O17 -0.00063 0.00111 0.00406
O18 0.00400 -0.00894 0.00154
O19 -0.01377 0.00190 -0.00031
O20 -0.00085 0.00137 0.00653
O21 -0.01252 -0.00144 -0.01822
O22 -0.00516 -0.00556 -0.01067
O23 -0.15461 -0.13206 -0.20262
O24 -0.00117 -0.00439 0.00400
Al1 0.00256 -0.00649 0.00210
Al2 0.00467 -0.00624 -0.01060
Al3 -0.02457 -0.02180 -0.03579
Al4 -0.00655 0.00628 -0.00400
Al5 0.20679 0.18105 0.36683
Al6 0.00163 -0.00349 -0.01045
Al7 0.01889 -0.02463 -0.01311
Al8 0.00129 -0.00415 -0.04498
Al9 0.00135 -0.00355 -0.01798
Al10 -0.00758 -0.00328 0.00719
P1 -0.00160 0.05443 0.00962
P2 0.00182 0.01449 0.00418
P3 -0.01727 -0.00177 0.01752
P4 0.00731 0.00343 -0.01561

Al6 moved by 0.01500 0.00001 0.00003
N1 -0.04515 -0.16940 0.18982
N2 0.00592 0.00581 0.00342
N3 0.00040 0.00577 0.00146
N4 0.00333 -0.00563 0.00073
N5 -0.00833 -0.00538 -0.00261
N6 0.04065 0.16960 -0.18426
O1 0.01228 0.00994 -0.00368
O2 -0.00609 0.00851 0.00597
O3 0.01064 -0.01461 0.00659
O4 0.00706 -0.00383 -0.00948
O5 0.00304 -0.01424 -0.02859
O6 0.12896 0.00785 0.10217
O7 0.00375 -0.00187 0.00452
O8 -0.00090 0.00173 0.00143
O9 0.09026 -0.04443 -0.00662
O10 -0.00779 -0.00998 -0.00084
O11 0.01030 0.00142 -0.01114
O12 -0.00085 -0.03208 0.00734
O13 0.00071 0.00250 0.00110
O14 -0.00182 -0.00873 0.01688
O15 -0.00424 0.00780 -0.00265
O16 0.03782 -0.01807 -0.02920
O17 0.03716 -0.00810 0.00660
O18 -0.01073 0.00603 -0.01421
O19 -0.04228 -0.00038 -0.00123
O20 0.00717 -0.00324 -0.00445
O21 -0.00214 0.00590 0.00659
O22 -0.01365 -0.00679 0.00171
O23 0.00056 0.00522 0.00447
O24 0.05454 0.03369 -0.03085
Al1 0.02866 -0.01855 -0.02699
Al2 0.00140 0.01634 -0.00600
Al3 -0.00394 -0.00329 -0.00157
Al4 -0.01955 -0.02287 0.03576
Al5 0.00300 -0.00044 -0.00644
Al6 -0.37300 0.02720 -0.05166
Al7 0.00331 -0.00198 -0.03242
Al8 -0.00231 -0.01990 0.00083
Al9 0.00579 -0.00248 0.00227
Al10 -0.01174 -0.00668 0.01113
P1 0.00081 -0.00214 0.01303
P2 0.05886 0.05873 0.03936
P3 -0.00337 0.00390 -0.00767
P4 0.00154 0.04714 -0.00072

Al6 moved by -0.01500 -0.00001 -0.00003
N1 -0.04523 -0.16951 0.18897
N2 0.00591 0.00564 0.00330
N3 -0.00276 0.00345 0.00172
N4 0.00117 -0.00338 -0.00096
N5 -0.00835 -0.00540 -0.00217
N6 0.03961 0.16971 -0.18560
O1 0.00623 0.00910 -0.00374
O2 0.00405 -0.01242 -0.00273
O3 -0.00865 0.01268 -0.00719
O4 -0.00176 0.02097 0.00824
O5 0.00872 0.00713 0.00879
O6 -0.12030 -0.00380 -0.09503
O7 0.01143 0.00330 0.00082
O8 0.00205 -0.00652 -0.00061
O9 -0.09882 0.05317 0.00727
O10 0.00814 0.00790 -0.00050
O11 -0.00830 -0.00152 0.00465
O12 0.00890 0.00675 0.00154
O13 0.00002 0.00244 -0.00139
O14 0.00023 -0.00561 -0.00694
O15 0.00163 -0.00716 0.00173
O16 -0.04146 0.02297 0.02247
O17 -0.03542 0.00686 -0.00506
O18 0.00043 -0.00396 -0.00041
O19 0.01312 0.01003 -0.00167
O20 -0.00923 0.00132 0.00772
O21 0.00145 0.00529 0.00003
O22 -0.00510 -0.00877 -0.01082
O23 0.00213 -0.00154 0.00428
O24 -0.05325 -0.03868 0.03023
Al1 -0.03148 0.01472 0.03369
Al2 -0.00113 -0.02884 0.00483
Al3 0.00278 0.00913 -0.00280
Al4 0.01667 0.03200 -0.03484
Al5 -0.00401 0.00445 -0.00317
Al6 0.37537 -0.03639 0.04160
Al7 0.02615 -0.00345 0.01496
Al8 0.00681 0.01568 0.00030
Al9 -0.00284 0.00704 -0.00421
Al10 -0.00583 -0.00556 -0.01434
P1 -0.00904 0.00107 0.00799
P2 -0.04416 -0.04475 -0.03064
P3 -0.00342 0.00110 0.01526
P4 -0.00246 -0.04667 0.00440

Al6 moved by 0.00469 0.01425 0.00000
N1 -0.04435 -0.17034 0.18946
N2 0.00546 0.00542 0.00353
N3 -0.00149 0.00658 0.00155
N4 0.00348 -0.00693 0.00039
N5 -0.00802 -0.00510 -0.00274
N6 0.03972 0.17018 -0.18331
O1 0.01075 0.01302 -0.00398
O2 0.00058 -0.01375 0.00083
O3 0.01317 -0.02131 0.01079
O4 0.00181 -0.01802 -0.00997
O5 0.00539 -0.00558 -0.01894
O6 0.05107 0.02335 0.04137
O7 -0.00044 -0.00771 0.00757
O8 0.00103 -0.01318 -0.00422
O9 -0.01981 0.05138 0.00115
O10 -0.01789 -0.02089 -0.00118
O11 0.01008 0.00996 0.00661
O12 -0.00374 -0.02474 0.00031
O13 -0.00340 0.00823 -0.00651
O14 -0.00025 -0.00166 -0.00132
O15 0.00787 -0.00787 0.00170
O16 -0.00753 0.07918 0.03339
O17 0.01090 0.02298 0.01606
O18 -0.00130 -0.00412 -0.00341
O19 -0.02059 0.00425 -0.00499
O20 0.00250 -0.02068 -0.00313
O21 0.00008 0.01035 0.00643
O22 -0.00976 -0.00089 -0.00446
O23 0.00205 0.00153 0.00652
O24 0.05262 0.06435 -0.04116
Al1 -0.00979 0.00219 0.01806
Al2 0.01798 0.04141 -0.00327
Al3 -0.01133 0.01266 -0.00838
Al4 -0.03605 0.03194 -0.02458
Al5 0.00073 0.00138 -0.00346
Al6 -0.08332 -0.32316 -0.05727
Al7 0.01157 -0.05168 -0.01921
Al8 -0.01413 0.03189 0.01754
Al9 0.00266 0.01949 0.00548
Al10 -0.00872 -0.01517 0.00267
P1 -0.00183 0.00732 0.00644
P2 0.04182 0.02944 0.03621
P3 -0.00595 -0.00845 0.00414
P4 0.01642 0.09273 -0.01273

Al6 moved by -0.00469 -0.01425 0.00000
N1 -0.04603 -0.16856 0.18933
N2 0.00638 0.00603 0.00319
N3 -0.00088 0.00267 0.00166
N4 0.00105 -0.00211 -0.00064
N5 -0.00866 -0.00568 -0.00202
N6 0.04054 0.16911 -0.18654
O1 0.00775 0.00600 -0.00344
O2 -0.00260 0.00986 0.00239
O3 -0.01121 0.01945 -0.01144
O4 0.00350 0.03531 0.00875
O5 0.00641 -0.00145 -0.00082
O6 -0.04962 -0.02177 -0.04233
O7 0.01558 0.00915 -0.00217
O8 0.00008 0.00840 0.00508
O9 0.01691 -0.04886 -0.00114
O10 0.01830 0.01879 -0.00019
O11 -0.00794 -0.01000 -0.01317
O12 0.01161 -0.00037 0.00838
O13 0.00415 -0.00331 0.00624
O14 -0.00133 -0.01268 0.01136
O15 -0.01059 0.00846 -0.00262
O16 0.00549 -0.07562 -0.04249
O17 -0.00819 -0.02159 -0.01654
O18 -0.00901 0.00623 -0.01122
O19 -0.00861 0.00553 0.00215
O20 -0.00446 0.01872 0.00643
O21 -0.00078 0.00081 0.00019
O22 -0.00904 -0.01466 -0.00463
O23 0.00062 0.00212 0.00223
O24 -0.05610 -0.07442 0.04416
Al1 0.00706 -0.00646 -0.01152
Al2 -0.01749 -0.05368 0.00187
Al3 0.01028 -0.00682 0.00404
Al4 0.03253 -0.02300 0.02530
Al5 -0.00174 0.00266 -0.00617
Al6 0.08975 0.32796 0.05728
Al7 0.01795 0.04614 0.00173
Al8 0.01909 -0.03636 -0.01672
Al9 0.00021 -0.01486 -0.00741
Al10 -0.00886 0.00296 -0.00587
P1 -0.00635 -0.00841 0.01459
P2 -0.02707 -0.01623 -0.02761
P3 -0.00081 0.01352 0.00340
P4 -0.01786 -0.09301 0.01690

Al6 moved by 0.00467 0.00108 0.01421
N1 -0.04541 -0.16806 0.18841
N2 0.00582 0.00570 0.00337
N3 -0.00100 0.00614 0.00139
N4 0.00358 -0.00604 -0.00005
N5 -0.00822 -0.00561 -0.00224
N6 0.04110 0.16882 -0.18386
O1 0.00972 0.00917 -0.01092
O2 -0.00282 -0.00260 0.00511
O3 0.00071 0.00138 -0.00004
O4 -0.00272 0.00824 0.01115
O5 0.00249 -0.01286 -0.03375
O6 0.13821 0.01059 0.13615
O7 0.01141 0.00355 0.00084
O8 0.00151 -0.00962 -0.00561
O9 0.01869 -0.00885 0.04116
O10 0.00517 0.00428 0.00070
O11 -0.00561 0.00456 -0.02058
O12 0.00188 -0.03456 0.01950
O13 -0.00187 0.00063 -0.01368
O14 0.00285 -0.00569 -0.00557
O15 0.00085 -0.00150 0.00983
O16 -0.01225 0.04776 0.08858
O17 0.01352 0.01879 0.03023
O18 -0.00602 0.00188 -0.00561
O19 -0.03815 -0.00436 -0.00467
O20 -0.00298 0.00779 0.00793
O21 0.00190 0.00648 -0.00147
O22 -0.00093 -0.00862 -0.01755
O23 -0.00090 0.00362 -0.00011
O24 -0.00786 -0.01372 0.03264
Al1 -0.00094 0.00765 -0.00508
Al2 -0.00984 -0.01755 -0.02212
Al3 0.00346 -0.00203 -0.00298
Al4 0.02068 -0.02915 0.00297
Al5 -0.00078 0.00330 0.00636
Al6 -0.16594 -0.05926 -0.39040
Al7 -0.00598 -0.01236 0.06106
Al8 -0.00275 0.02760 -0.01067
Al9 -0.00044 0.00093 -0.00803
Al10 -0.00332 -0.00567 0.02609
P1 -0.00519 0.00215 0.01154
P2 0.06110 0.07301 0.04015
P3 -0.01115 -0.00015 0.02537
P4 -0.00157 -0.01582 -0.00561

Al6 moved by -0.00467 -0.00108 -0.01421
N1 -0.04496 -0.17085 0.19040
N2 0.00602 0.00575 0.00335
N3 -0.00139 0.00311 0.00180
N4 0.00094 -0.00300 -0.00019
N5 -0.00846 -0.00516 -0.00253
N6 0.03914 0.17047 -0.18599
O1 0.00886 0.00988 0.00346
O2 0.00077 -0.00130 -0.00182
O3 0.00133 -0.00339 -0.00047
O4 0.00805 0.00885 -0.01246
O5 0.00918 0.00571 0.01402
O6 -0.12407 -0.00602 -0.12798
O7 0.00377 -0.00213 0.00447
O8 -0.00039 0.00484 0.00639
O9 -0.01990 0.01074 -0.04092
O10 -0.00480 -0.00640 -0.00202
O11 0.00771 -0.00484 0.01423
O12 0.00610 0.00916 -0.01056
O13 0.00255 0.00438 0.01347
O14 -0.00431 -0.00868 0.01554
O15 -0.00349 0.00209 -0.01075
O16 0.01169 -0.04744 -0.10006
O17 -0.01190 -0.01982 -0.02940
O18 -0.00428 0.00018 -0.00906
O19 0.00891 0.01409 0.00187
O20 0.00097 -0.00970 -0.00470
O21 -0.00257 0.00475 0.00810
O22 -0.01784 -0.00694 0.00840
O23 0.00357 0.00010 0.00890
O24 0.01061 0.01196 -0.03565
Al1 -0.00180 -0.01179 0.01138
Al2 0.01012 0.00500 0.02099
Al3 -0.00462 0.00785 -0.00148
Al4 -0.02383 0.03868 -0.00169
Al5 -0.00020 0.00064 -0.01599
Al6 0.14947 0.05759 0.38900
Al7 0.03647 0.00708 -0.07992
Al8 0.00742 -0.03184 0.01191
Al9 0.00339 0.00368 0.00607
Al10 -0.01429 -0.00663 -0.02936
P1 -0.00304 -0.00322 0.00953
P2 -0.04578 -0.05906 -0.03177
P3 0.00423 0.00511 -0.01771
P4 0.00067 0.01655 0.00917

Al7 moved by 0.01500 0.00001 0.00003
N1 -0.04980 -0.16858 0.19009
N2 0.00536 0.00607 0.00296
N3 -0.00029 0.00532 0.00229
N4 0.00308 -0.00563 0.00040
N5 -0.00775 -0.00618 -0.00195
N6 0.04504 0.16902 -0.18621
O1 -0.02320 0.00979 -0.00287
O2 -0.00150 -0.00316 0.00361
O3 0.00062 -0.00071 -0.00004
O4 0.00271 0.00908 -0.00038
O5 0.00550 -0.00264 -0.02237
O6 0.00042 -0.00020 -0.00311
O7 0.00307 -0.00310 0.00341
O8 0.00266 -0.00254 0.00022
O9 0.00109 0.00267 0.00967
O10 0.00031 -0.00016 -0.00006
O11 0.03840 0.00367 0.00446
O12 0.00504 -0.01194 0.00297
O13 0.05087 0.00498 0.01398
O14 -0.00812 -0.01158 0.02888
O15 0.00020 -0.00024 0.00019
O16 0.02883 0.00225 -0.00847
O17 0.03816 0.00617 0.00857
O18 -0.01437 0.00843 -0.00772
O19 -0.01015 0.00450 -0.00208
O20 0.00128 -0.00109 0.00376
O21 0.00649 0.02343 0.01587
O22 0.13949 -0.00442 -0.05093
O23 0.00168 -0.00229 0.00152
O24 0.00091 -0.00134 -0.00073
Al1 -0.00392 0.00100 -0.00767
Al2 -0.00192 -0.00132 0.00420
Al3 0.00023 0.00454 -0.00227
Al4 0.00002 -0.02932 -0.03748
Al5 -0.02303 0.00807 -0.00216
Al6 -0.01026 -0.00126 -0.01789
Al7 -0.33993 0.00401 0.02890
Al8 -0.00101 -0.00426 0.00226
Al9 0.00139 0.00072 -0.00197
Al10 0.04935 0.01126 0.05909
P1 0.00721 -0.00013 0.01299
P2 0.00265 0.00918 0.01355
P3 0.05260 -0.03086 -0.05755
P4 0.00062 -0.00118 0.00005

Al7 moved by -0.01500 -0.00001 -0.00003
N1 -0.04057 -0.17025 0.18860
N2 0.00648 0.00538 0.00376
N3 -0.00208 0.00393 0.00092
N4 0.00144 -0.00342 -0.00066
N5 -0.00894 -0.00460 -0.00282
N6 0.03519 0.17017 -0.18353
O1 0.04184 0.00916 -0.00453
O2 -0.00051 -0.00082 -0.00040
O3 0.00132 -0.00119 -0.00056
O4 0.00257 0.00807 -0.00084
O5 0.00627 -0.00451 0.00265
O6 0.00059 0.00262 0.00155
O7 0.01211 0.00448 0.00193
O8 -0.00151 -0.00225 0.00059
O9 -0.00308 -0.00041 -0.00966
O10 0.00015 -0.00182 -0.00126
O11 -0.04316 -0.00069 -0.01186
O12 0.00302 -0.01331 0.00594
O13 -0.05039 -0.00043 -0.01496
O14 0.00650 -0.00280 -0.01880
O15 -0.00280 0.00080 -0.00111
O16 -0.03194 0.00369 0.00083
O17 -0.03711 -0.00851 -0.00761
O18 0.00408 -0.00637 -0.00687
O19 -0.01909 0.00514 -0.00078
O20 -0.00337 -0.00078 -0.00048
O21 -0.00715 -0.01210 -0.00912
O22 -0.14438 -0.01173 0.03451
O23 0.00103 0.00595 0.00723
O24 0.00156 -0.00078 -0.00165
Al1 0.00112 -0.00508 0.01426
Al2 0.00216 -0.01126 -0.00529
Al3 -0.00138 0.00130 -0.00209
Al4 -0.00302 0.03872 0.03866
Al5 0.02189 -0.00399 -0.00738
Al6 0.01260 -0.00196 0.01918
Al7 0.36288 -0.01210 -0.03452
Al8 0.00560 0.00006 -0.00112
Al9 0.00153 0.00388 0.00001
Al10 -0.06770 -0.02350 -0.06348
P1 -0.01540 -0.00093 0.00803
P2 0.01186 0.00468 -0.00544
P3 -0.05872 0.03589 0.06462
P4 -0.00149 0.00161 0.00352

Al7 moved by 0.00469 0.01425 0.00000
N1 -0.04788 -0.17404 0.19400
N2 0.00458 0.00502 0.00265
N3 -0.00138 0.00596 0.00207
N4 0.00251 -0.00641 -0.00055
N5 -0.00743 -0.00506 -0.00196
N6 0.04255 0.16905 -0.18355
O1 -0.00323 0.01374 -0.00140
O2 -0.00183 -0.00675 0.00391
O3 0.00305 -0.00469 0.00303
O4 -0.00134 0.00031 0.00227
O5 0.00541 0.00402 -0.01399
O6 0.00070 0.00916 -0.00322
O7 -0.00698 -0.00950 0.00811
O8 0.00266 -0.02740 -0.00247
O9 0.00857 0.00536 -0.00688
O10 -0.00201 -0.00410 -0.00103
O11 0.00920 0.04317 0.00747
O12 0.00120 -0.01329 -0.00356
O13 0.02024 0.05983 0.02580
O14 -0.00335 -0.00387 0.00672
O15 0.00453 -0.00706 0.00468
O16 0.00804 0.09392 -0.05707
O17 0.02434 0.07559 0.04245
O18 -0.00470 -0.00202 -0.00566
O19 -0.01316 0.00781 -0.00283
O20 0.00362 -0.01321 -0.00317
O21 0.00968 0.01403 0.00566
O22 0.04034 0.01315 -0.01934
O23 -0.00198 -0.00900 -0.00032
O24 -0.00388 -0.00466 0.00652
Al1 -0.00229 -0.00319 0.00355
Al2 0.01015 0.02476 0.01417
Al3 0.00206 0.01310 -0.00867
Al4 -0.03552 0.01601 0.00692
Al5 -0.01335 0.03638 0.01737
Al6 -0.00178 -0.05060 -0.01148
Al7 -0.08624 -0.28054 -0.03634
Al8 -0.00356 0.03626 -0.01260
Al9 -0.00220 0.01033 0.00201
Al10 0.02382 -0.04123 0.00835
P1 0.00735 0.01640 0.00574
P2 0.00676 -0.00098 0.01379
P3 0.00074 -0.01501 -0.00663
P4 0.00199 0.00923 -0.00458

Al7 moved by -0.00469 -0.01425 0.00000
N1 -0.04254 -0.16489 0.18476
N2 0.00725 0.00643 0.00407
N3 -0.00103 0.00332 0.00112
N4 0.00203 -0.00266 0.00030
N5 -0.00924 -0.00571 -0.00281
N6 0.03776 0.17014 -0.18601
O1 0.02188 0.00521 -0.00609
O2 -0.00023 0.00282 -0.00065
O3 -0.00107 0.00275 -0.00360
O4 0.00665 0.01682 -0.00356
O5 0.00642 -0.01115 -0.00583
O6 0.00028 -0.00676 0.00161
O7 0.02196 0.01084 -0.00278
O8 -0.00160 0.02282 0.00334
O9 -0.01049 -0.00304 0.00694
O10 0.00249 0.00209 -0.00029
O11 -0.00686 -0.04338 -0.01390
O12 0.00687 -0.01192 0.01244
O13 -0.02164 -0.05821 -0.03036
O14 0.00180 -0.01042 0.00314
O15 -0.00715 0.00761 -0.00560
O16 -0.01119 -0.09336 0.05624
O17 -0.02282 -0.07363 -0.03576
O18 -0.00573 0.00418 -0.00902
O19 -0.01611 0.00186 -0.00001
O20 -0.00566 0.01133 0.00638
O21 -0.01045 -0.00298 0.00093
O22 -0.05931 -0.02948 0.01019
O23 0.00464 0.01257 0.00910
O24 0.00639 0.00249 -0.00892
Al1 -0.00042 -0.00103 0.00306
Al2 -0.00989 -0.03723 -0.01488
Al3 -0.00319 -0.00719 0.00418
Al4 0.03228 -0.00725 -0.00594
Al5 0.01238 -0.03249 -0.02744
Al6 0.00387 0.04747 0.01266
Al7 0.11763 0.28038 0.01181
Al8 0.00831 -0.04069 0.01413
Al9 0.00513 -0.00568 -0.00398
Al10 -0.04120 0.02929 -0.01137
P1 -0.01535 -0.01760 0.01529
P2 0.00775 0.01481 -0.00565
P3 -0.00767 0.02025 0.01455
P4 -0.00293 -0.00871 0.00818

Al7 moved by 0.00467 0.00108 0.01421
N1 -0.04535 -0.16985 0.18427
N2 0.00502 0.00590 0.00266
N3 0.00002 0.00481 0.00197
N4 0.00183 -0.00515 -0.00016
N5 -0.00807 -0.00580 -0.00153
N6 0.04020 0.17404 -0.18143
O1 0.00183 0.00941 -0.00590
O2 0.00172 -0.00184 -0.00545
O3 -0.00311 0.00159 -0.00667
O4 0.00544 0.01411 -0.00497
O5 0.00363 0.00049 -0.02976
O6 -0.00699 -0.00357 -0.01795
O7 -0.00243 -0.00475 0.01422
O8 0.00192 -0.00497 0.01272
O9 0.01369 -0.00205 -0.00862
O10 0.00150 -0.00044 -0.00418
O11 0.01952 0.01544 0.04909
O12 -0.00057 -0.01174 -0.00961
O13 0.03157 0.02683 0.06569
O14 -0.00104 -0.00411 -0.00041
O15 -0.00500 0.00581 -0.00789
O16 0.00236 -0.04468 0.08664
O17 0.02456 0.04090 0.08250
O18 -0.00668 0.00351 -0.00241
O19 -0.01596 0.00539 -0.00959
O20 0.00730 -0.01510 -0.00109
O21 0.00807 0.00447 0.00073
O22 -0.01587 -0.00279 0.02168
O23 -0.00028 -0.00741 -0.00542
O24 0.00578 0.00481 -0.01025
Al1 -0.00544 -0.00117 0.01673
Al2 0.01265 0.02190 0.00582
Al3 0.00168 0.00140 0.01204
Al4 -0.03794 0.01007 -0.02321
Al5 -0.01701 0.04216 0.00196
Al6 -0.02540 -0.00837 0.07320
Al7 -0.05939 -0.05327 -0.40009
Al8 0.00623 -0.03137 -0.00269
Al9 -0.00068 0.00199 0.00543
Al10 0.06122 -0.02040 0.02932
P1 0.00312 0.00148 0.00570
P2 0.01458 0.01027 0.03650
P3 -0.01703 -0.00152 0.01652
P4 -0.00119 -0.00648 0.01384

Al7 moved by -0.00467 -0.00108 -0.01421
N1 -0.04499 -0.16897 0.19449
N2 0.00681 0.00555 0.00406
N3 -0.00240 0.00447 0.00122
N4 0.00269 -0.00393 -0.00010
N5 -0.00861 -0.00497 -0.00324
N6 0.03999 0.16505 -0.18842
O1 0.01684 0.00957 -0.00161
O2 -0.00376 -0.00213 0.00867
O3 0.00506 -0.00351 0.00608
O4 -0.00015 0.00305 0.00375
O5 0.00822 -0.00768 0.01002
O6 0.00795 0.00595 0.01626
O7 0.01751 0.00613 -0.00881
O8 -0.00082 0.00026 -0.01187
O9 -0.01553 0.00432 0.00864
O10 -0.00103 -0.00156 0.00285
O11 -0.01786 -0.01548 -0.05585
O12 0.00864 -0.01356 0.01854
O13 -0.03448 -0.02746 -0.07227
O14 -0.00052 -0.01019 0.01024
O15 0.00238 -0.00523 0.00698
O16 -0.00627 0.04521 -0.08935
O17 -0.02290 -0.03673 -0.07457
O18 -0.00365 -0.00141 -0.01218
O19 -0.01335 0.00424 0.00677
O20 -0.00932 0.01314 0.00433
O21 -0.00885 0.00662 0.00580
O22 -0.00432 -0.01276 -0.03008
O23 0.00296 0.01104 0.01415
O24 -0.00325 -0.00690 0.00784
Al1 0.00275 -0.00296 -0.01008
Al2 -0.01232 -0.03425 -0.00684
Al3 -0.00280 0.00447 -0.01642
Al4 0.03480 -0.00116 0.02390
Al5 0.01603 -0.03833 -0.01164
Al6 0.02676 0.00492 -0.07051
Al7 0.09687 0.05275 0.37747
Al8 -0.00160 0.02702 0.00384
Al9 0.00360 0.00264 -0.00741
Al10 -0.08031 0.00808 -0.03282
P1 -0.01129 -0.00260 0.01531
P2 0.00000 0.00368 -0.02842
P3 0.01024 0.00665 -0.00853
P4 0.00029 0.00693 -0.01026

Al8 moved by 0.01500 0.00001 0.00003
N1 -0.04470 -0.16968 0.18940
N2 0.00495 0.00500 0.00397
N3 -0.00249 0.00312 0.00108
N4 0.00418 -0.00205 0.00010
N5 -0.00680 -0.00483 -0.00374
N6 0.03994 0.16984 -0.18500
O1 0.00775 0.00941 -0.00306
O2 -0.00445 0.01278 -0.00652
O3 0.01726 -0.00165 0.01538
O4 0.09857 0.04591 -0.02635
O5 0.00566 -0.00425 -0.00835
O6 0.00312 -0.00100 0.00038
O7 0.01882 -0.00521 -0.00968
O8 0.02945 -0.00469 -0.00835
O9 -0.00414 0.00575 -0.00035
O10 -0.02243 -0.00310 0.00587
O11 -0.00161 0.00233 -0.00277
O12 0.00402 -0.02176 0.01040
O13 0.00097 0.00291 -0.00375
O14 -0.00122 -0.00574 0.00518
O15 0.10353 -0.00804 0.06861
O16 0.03767 -0.04824 0.00008
O17 -0.00113 0.00352 0.00044
O18 -0.00189 0.01284 0.00097
O19 -0.01163 0.00430 -0.00135
O20 -0.01634 0.00084 0.00133
O21 -0.00092 0.00509 0.00500
O22 -0.00725 -0.00879 -0.00439
O23 0.00079 0.00024 -0.00211
O24 -0.00151 0.01176 0.00868
Al1 -0.00171 -0.00889 0.00355
Al2 0.01438 0.02205 0.00529
Al3 -0.01841 -0.00490 0.02474
Al4 0.00625 -0.00065 0.00138
Al5 -0.00322 0.00772 -0.00311
Al6 -0.00345 -0.01757 -0.00194
Al7 0.01153 -0.00791 -0.00325
Al8 -0.29856 0.02899 -0.02393
Al9 0.04423 -0.01464 0.01525
Al10 -0.00662 -0.00736 -0.00171
P1 -0.02708 -0.00653 0.00769
P2 0.00404 0.01320 0.00072
P3 -0.00213 0.00328 0.00053
P4 0.03260 -0.01340 -0.07635

Al8 moved by -0.01500 -0.00001 -0.00003
N1 -0.04568 -0.16923 0.18939
N2 0.00688 0.00645 0.00274
N3 0.00006 0.00609 0.00209
N4 0.00037 -0.00696 -0.00034
N5 -0.00986 -0.00594 -0.00100
N6 0.04033 0.16947 -0.18485
O1 0.01076 0.00960 -0.00435
O2 0.00243 -0.01683 0.00974
O3 -0.01535 -0.00025 -0.01605
O4 -0.10185 -0.03324 0.03021
O5 0.00613 -0.00291 -0.01145
O6 -0.00212 0.00342 -0.00198
O7 -0.00382 0.00668 0.01513
O8 -0.02862 0.00011 0.01020
O9 0.00222 -0.00347 0.00039
O10 0.02282 0.00117 -0.00716
O11 0.00366 -0.00240 -0.00380
O12 0.00401 -0.00347 -0.00155
O13 -0.00028 0.00204 0.00346
O14 -0.00034 -0.00862 0.00482
O15 -0.10161 0.00765 -0.06267
O16 -0.04002 0.05243 -0.00652
O17 0.00246 -0.00501 0.00141
O18 -0.00826 -0.01069 -0.01549
O19 -0.01763 0.00535 -0.00150
O20 0.01428 -0.00268 0.00189
O21 0.00028 0.00612 0.00161
O22 -0.01149 -0.00678 -0.00473
O23 0.00186 0.00344 0.01090
O24 0.00398 -0.01397 -0.01117
Al1 -0.00104 0.00479 0.00307
Al2 -0.01401 -0.03476 -0.00633
Al3 0.01740 0.01081 -0.02924
Al4 -0.00936 0.00959 -0.00047
Al5 0.00224 -0.00380 -0.00640
Al6 0.00566 0.01427 0.00338
Al7 0.01815 0.00239 -0.01442
Al8 0.30665 -0.02703 0.01091
Al9 -0.04125 0.01914 -0.01678
Al10 -0.01093 -0.00482 -0.00147
P1 0.01888 0.00586 0.01338
P2 0.01047 0.00064 0.00745
P3 -0.00471 0.00176 0.00702
P4 -0.03374 0.01357 0.08048

Al8 moved by 0.00469 0.01425 0.00000
N1 -0.04519 -0.16950 0.18987
N2 0.00589 0.00474 0.00306
N3 0.00007 0.00264 0.00069
N4 0.00219 -0.00125 0.00059
N5 -0.00775 -0.00454 -0.00227
N6 0.04052 0.16990 -0.18474
O1 0.00890 0.01053 -0.00222
O2 -0.00124 0.00175 0.00013
O3 0.00540 0.00381 0.00993
O4 0.06966 0.07208 -0.01819
O5 0.00557 -0.00773 -0.00939
O6 -0.00374 -0.00891 -0.00850
O7 0.00344 -0.01126 -0.00554
O8 0.00448 0.04431 0.03524
O9 0.00347 -0.00588 -0.00130
O10 -0.01005 0.00267 0.00651
O11 0.00742 -0.01062 -0.00072
O12 0.00216 -0.02375 0.01091
O13 0.00358 0.00528 0.01079
O14 -0.00097 -0.00808 0.00760
O15 0.01810 0.02592 0.00767
O16 -0.03637 0.21946 -0.02812
O17 -0.00117 -0.02269 0.00135
O18 0.00771 -0.01684 -0.01526
O19 -0.01521 0.00158 -0.00104
O20 -0.00267 -0.00590 0.00239
O21 0.00156 0.01153 0.00381
O22 -0.01540 -0.01149 0.00574
O23 -0.00016 0.00469 0.00123
O24 0.01104 0.02208 -0.00801
Al1 -0.00314 0.00298 0.00254
Al2 0.02158 0.02439 -0.00439
Al3 -0.00766 -0.00097 0.00008
Al4 -0.01607 0.02146 -0.00188
Al5 0.00166 -0.01631 -0.00184
Al6 -0.01755 0.03321 0.03233
Al7 0.01166 0.03496 -0.03876
Al8 -0.05925 -0.38736 0.00455
Al9 0.00675 -0.00328 -0.00291
Al10 -0.01188 -0.00235 -0.00407
P1 -0.00939 0.02333 0.04693
P2 0.01122 0.02344 0.00202
P3 -0.00045 -0.00234 -0.00641
P4 0.01129 -0.04569 -0.04046

Al8 moved by -0.00469 -0.01425 0.00000
N1 -0.04520 -0.16942 0.18893
N2 0.00594 0.00670 0.00366
N3 -0.00246 0.00658 0.00249
N4 0.00235 -0.00777 -0.00083
N5 -0.00893 -0.00623 -0.00250
N6 0.03974 0.16941 -0.18512
O1 0.00960 0.00853 -0.00520
O2 -0.00080 -0.00587 0.00313
O3 -0.00347 -0.00575 -0.01048
O4 -0.06943 -0.05612 0.01977
O5 0.00623 0.00056 -0.01044
O6 0.00471 0.01127 0.00682
O7 0.01169 0.01285 0.01117
O8 -0.00313 -0.04861 -0.03511
O9 -0.00539 0.00820 0.00132
O10 0.01044 -0.00464 -0.00774
O11 -0.00539 0.01062 -0.00583
O12 0.00590 -0.00151 -0.00209
O13 -0.00282 -0.00027 -0.01100
O14 -0.00060 -0.00625 0.00242
O15 -0.02173 -0.02532 -0.00944
O16 0.02750 -0.19711 0.01929
O17 0.00263 0.02118 0.00049
O18 -0.01831 0.01913 0.00088
O19 -0.01408 0.00807 -0.00181
O20 0.00064 0.00386 0.00080
O21 -0.00221 -0.00026 0.00283
O22 -0.00343 -0.00407 -0.01472
O23 0.00283 -0.00101 0.00757
O24 -0.00846 -0.02407 0.00552
Al1 0.00041 -0.00707 0.00409
Al2 -0.02159 -0.03696 0.00350
Al3 0.00655 0.00700 -0.00470
Al4 0.01314 -0.01250 0.00289
Al5 -0.00267 0.02014 -0.00764
Al6 0.01926 -0.03622 -0.03071
Al7 0.01779 -0.04011 0.02090
Al8 0.07591 0.36541 -0.00213
Al9 -0.00394 0.00811 0.00093
Al10 -0.00570 -0.00990 0.00090
P1 0.00149 -0.02423 -0.02664
P2 0.00335 -0.00955 0.00618
P3 -0.00630 0.00724 0.01386
P4 -0.01205 0.04596 0.04372

Al8 moved by 0.00467 0.00108 0.01421
N1 -0.04508 -0.16957 0.18872
N2 0.00526 0.00372 0.00211
N3 -0.00193 0.00409 0.00220
N4 0.00300 -0.00431 -0.00088
N5 -0.00775 -0.00390 -0.00165
N6 0.04085 0.17058 -0.18435
O1 0.00935 0.01035 -0.00520
O2 -0.00484 0.01712 -0.00993
O3 0.00919 0.00074 -0.00570
O4 0.00477 0.01473 0.03293
O5 0.00649 -0.00293 -0.01645
O6 -0.00001 -0.00380 -0.00221
O7 -0.00499 -0.00993 0.01311
O8 0.00125 0.00476 0.12532
O9 -0.00162 0.00084 0.00435
O10 -0.00601 0.00038 -0.00257
O11 0.00216 0.00055 -0.00081
O12 0.00400 -0.01118 0.00515
O13 -0.00390 0.01184 -0.00542
O14 -0.00100 -0.00291 -0.00172
O15 0.10119 -0.00806 0.13187
O16 0.01027 -0.02046 0.03306
O17 -0.00172 0.00201 0.00527
O18 0.00758 -0.00309 0.01265
O19 -0.01446 0.00528 -0.00374
O20 -0.00490 0.00807 0.00999
O21 0.00461 0.01141 -0.00386
O22 -0.00790 -0.00647 -0.00568
O23 -0.00718 -0.00229 -0.01820
O24 0.00524 -0.00663 0.00041
Al1 -0.00069 -0.01018 0.00670
Al2 0.00824 -0.01182 -0.01829
Al3 0.00287 -0.00829 0.04901
Al4 -0.00729 0.00326 -0.00828
Al5 0.00563 -0.00801 0.03995
Al6 -0.00146 0.01342 -0.01038
Al7 0.01530 -0.01517 -0.01215
Al8 -0.11323 -0.00949 -0.39301
Al9 0.03284 -0.02144 0.00334
Al10 -0.00567 -0.00950 0.00324
P1 -0.01037 0.06369 0.00735
P2 0.00782 0.01006 0.01247
P3 -0.00834 -0.00376 0.01077
P4 -0.02755 -0.00374 0.01045

Al8 moved by -0.00467 -0.00108 -0.01421
N1 -0.04530 -0.16933 0.19006
N2 0.00657 0.00774 0.00461
N3 -0.00050 0.00515 0.00100
N4 0.00155 -0.00475 0.00063
N5 -0.00893 -0.00688 -0.00312
N6 0.03941 0.16872 -0.18550
O1 0.00917 0.00866 -0.00225
O2 0.00274 -0.02107 0.01314
O3 -0.00705 -0.00265 0.00520
O4 0.00141 0.00275 -0.03471
O5 0.00531 -0.00425 -0.00332
O6 0.00099 0.00616 0.00062
O7 0.02014 0.01148 -0.00784
O8 0.00153 -0.01405 -0.13740
O9 -0.00029 0.00147 -0.00427
O10 0.00644 -0.00235 0.00136
O11 -0.00007 -0.00066 -0.00582
O12 0.00403 -0.01414 0.00378
O13 0.00468 -0.00708 0.00517
O14 -0.00057 -0.01144 0.01171
O15 -0.09263 0.00660 -0.12162
O16 -0.01291 0.02348 -0.03915
O17 0.00307 -0.00353 -0.00343
O18 -0.01793 0.00517 -0.02738
O19 -0.01481 0.00436 0.00091
O20 0.00283 -0.01001 -0.00674
O21 -0.00535 -0.00027 0.01050
O22 -0.01088 -0.00911 -0.00350
O23 0.00983 0.00600 0.02700
O24 -0.00262 0.00455 -0.00271
Al1 -0.00206 0.00601 -0.00013
Al2 -0.00784 -0.00058 0.01733
Al3 -0.00377 0.01396 -0.05303
Al4 0.00421 0.00574 0.00923
Al5 -0.00651 0.01196 -0.05007
Al6 0.00343 -0.01668 0.01170
Al7 0.01444 0.00981 -0.00537
Al8 0.10297 0.01430 0.39619
Al9 -0.02972 0.02604 -0.00521
Al10 -0.01199 -0.00263 -0.00638
P1 0.00238 -0.06542 0.01367
P2 0.00672 0.00386 -0.00437
P3 0.00156 0.00886 -0.00315
P4 0.02630 0.00403 -0.00742

Al9 moved by 0.01500 0.00001 0.00003
N1 -0.04596 -0.16813 0.18921
N2 0.00523 0.00518 0.00264
N3 -0.00012 0.00404 0.00397
N4 0.00166 -0.00573 -0.00120
N5 -0.00795 -0.00500 -0.00151
N6 0.04073 0.16823 -0.18446
O1 0.00999 0.00854 -0.00302
O2 0.06108 0.02363 -0.03748
O3 -0.03069 0.00230 -0.00447
O4 -0.02804 0.00750 0.01125
O5 0.00518 -0.00151 -0.01207
O6 -0.00125 0.00506 -0.00148
O7 -0.00066 0.00124 0.00876
O8 -0.00326 -0.00209 -0.00393
O9 0.00639 -0.00323 -0.00484
O10 0.11521 0.05748 0.07512
O11 0.00285 0.00120 -0.00203
O12 -0.00476 -0.00241 -0.00053
O13 -0.00009 0.00437 0.00010
O14 0.00030 -0.01370 0.00889
O15 0.11092 -0.06510 0.00973
O16 -0.00960 0.01019 -0.00459
O17 -0.00152 0.00905 0.00321
O18 -0.00398 -0.00619 -0.01954
O19 -0.02248 0.00331 -0.00242
O20 0.08018 -0.04918 -0.07398
O21 0.00011 0.00306 0.00131
O22 -0.00928 -0.00873 -0.00408
O23 0.00640 0.00814 0.01556
O24 -0.01536 -0.01771 0.00302
Al1 -0.00127 0.02517 0.00125
Al2 0.03038 -0.02678 -0.01779
Al3 0.05800 -0.01219 -0.07329
Al4 -0.02414 -0.00384 0.00019
Al5 -0.00582 -0.00153 -0.00269
Al6 0.00531 -0.00171 -0.00268
Al7 0.01477 -0.00649 -0.01082
Al8 0.04498 -0.01045 0.02011
Al9 -0.49248 0.04050 0.08249
Al10 -0.00822 -0.00697 -0.00135
P1 0.00662 0.00040 0.01356
P2 0.01410 -0.00523 0.01154
P3 -0.00321 0.00779 0.00238
P4 0.09972 0.02753 0.00593

Al9 moved by -0.01500 -0.00001 -0.00003
N1 -0.04442 -0.17073 0.18957
N2 0.00662 0.00628 0.00408
N3 -0.00225 0.00519 -0.00077
N4 0.00287 -0.00333 0.00096
N5 -0.00874 -0.00579 -0.00327
N6 0.03953 0.17105 -0.18538
O1 0.00853 0.01050 -0.00442
O2 -0.06463 -0.02973 0.04338
O3 0.03278 -0.00430 0.00384
O4 0.03325 0.00958 -0.01252
O5 0.00662 -0.00563 -0.00777
O6 0.00224 -0.00262 -0.00014
O7 0.01586 0.00020 -0.00340
O8 0.00439 -0.00268 0.00482
O9 -0.00831 0.00548 0.00489
O10 -0.10614 -0.05382 -0.06982
O11 -0.00080 -0.00129 -0.00454
O12 0.01273 -0.02268 0.00934
O13 0.00084 0.00055 -0.00034
O14 -0.00187 -0.00066 0.00111
O15 -0.12363 0.07331 -0.01190
O16 0.00633 -0.00518 -0.00204
O17 0.00291 -0.01078 -0.00135
O18 -0.00632 0.00842 0.00516
O19 -0.00686 0.00636 -0.00044
O20 -0.08188 0.04515 0.07421
O21 -0.00082 0.00811 0.00532
O22 -0.00952 -0.00684 -0.00503
O23 -0.00376 -0.00446 -0.00679
O24 0.01793 0.01559 -0.00551
Al1 -0.00141 -0.02929 0.00538
Al2 -0.03001 0.01392 0.01637
Al3 -0.05966 0.01836 0.07020
Al4 0.02124 0.01303 0.00092
Al5 0.00482 0.00556 -0.00702
Al6 -0.00333 -0.00149 0.00422
Al7 0.01491 0.00115 -0.00696
Al8 -0.04048 0.00645 -0.01910
Al9 0.49807 -0.04596 -0.09122
Al10 -0.00938 -0.00525 -0.00180
P1 -0.01491 -0.00147 0.00741
P2 0.00047 0.01893 -0.00327
P3 -0.00357 -0.00277 0.00520
P4 -0.10022 -0.02645 -0.00165

Al9 moved by 0.00469 0.01425 0.00000
N1 -0.04721 -0.16647 0.19183
N2 0.00642 0.00628 0.00243
N3 -0.00289 0.00253 0.00633
N4 0.00356 -0.00427 -0.00298
N5 -0.00864 -0.00558 -0.00257
N6 0.04104 0.16734 -0.18550
O1 0.00955 0.00705 -0.00183
O2 0.04214 0.08749 -0.05101
O3 -0.01892 0.00422 -0.00795
O4 -0.00598 0.01606 0.01232
O5 0.00540 -0.00510 -0.00950
O6 -0.00043 -0.00449 -0.00220
O7 0.00718 0.00285 0.00307
O8 -0.00012 0.00495 0.00322
O9 0.00240 -0.01793 -0.00436
O10 0.09314 0.06717 0.06492
O11 0.00077 -0.00466 -0.00566
O12 0.00576 -0.01213 0.00620
O13 0.00112 -0.00017 -0.00018
O14 -0.00012 -0.01684 0.01333
O15 -0.02871 0.05609 -0.00838
O16 -0.00087 -0.00374 0.00029
O17 0.00373 -0.00722 -0.00110
O18 -0.01764 0.00273 -0.02310
O19 -0.02121 -0.00219 -0.00099
O20 -0.02394 0.06706 0.06188
O21 -0.00218 0.00051 0.00155
O22 -0.00867 -0.01106 -0.00228
O23 0.00472 0.00873 -0.00267
O24 -0.00963 -0.01593 0.00124
Al1 0.01140 0.03950 -0.01067
Al2 -0.01653 -0.01207 -0.00206
Al3 0.00945 -0.04683 0.00098
Al4 -0.00403 0.03400 0.02902
Al5 -0.00086 0.00393 0.00101
Al6 -0.00210 0.01695 -0.00161
Al7 0.01331 0.00462 -0.00998
Al8 -0.00024 -0.00528 -0.01171
Al9 -0.11371 -0.29306 -0.07051
Al10 -0.00822 -0.00169 -0.00214
P1 0.00381 -0.00943 0.01650
P2 0.01176 0.01414 0.00468
P3 -0.00206 0.01314 -0.00244
P4 0.06826 0.01877 0.00254

Al9 moved by -0.00469 -0.01425 0.00000
N1 -0.04317 -0.17236 0.18694
N2 0.00542 0.00517 0.00430
N3 0.00045 0.00654 -0.00294
N4 0.00100 -0.00474 0.00268
N5 -0.00805 -0.00521 -0.00220
N6 0.03921 0.17191 -0.18433
O1 0.00895 0.01199 -0.00558
O2 -0.04891 -0.09593 0.06028
O3 0.02096 -0.00613 0.00739
O4 0.01122 0.00115 -0.01361
O5 0.00640 -0.00209 -0.01030
O6 0.00139 0.00687 0.00056
O7 0.00805 -0.00145 0.00224
O8 0.00123 -0.00970 -0.00241
O9 -0.00440 0.02041 0.00446
O10 -0.08624 -0.06722 -0.06185
O11 0.00127 0.00455 -0.00086
O12 0.00229 -0.01321 0.00270
O13 -0.00037 0.00511 -0.00006
O14 -0.00144 0.00248 -0.00337
O15 0.02561 -0.05610 0.00750
O16 -0.00242 0.00885 -0.00691
O17 -0.00243 0.00546 0.00299
O18 0.00747 -0.00076 0.00876
O19 -0.00803 0.01177 -0.00190
O20 0.02314 -0.06863 -0.05975
O21 0.00149 0.01071 0.00507
O22 -0.01010 -0.00452 -0.00681
O23 -0.00198 -0.00499 0.01147
O24 0.01214 0.01400 -0.00374
Al1 -0.01444 -0.04376 0.01775
Al2 0.01669 -0.00023 0.00101
Al3 -0.01006 0.05263 -0.00592
Al4 0.00120 -0.02510 -0.02871
Al5 -0.00015 0.00003 -0.01066
Al6 0.00427 -0.02030 0.00315
Al7 0.01636 -0.00998 -0.00781
Al8 0.00506 0.00084 0.01304
Al9 0.11330 0.30097 0.05896
Al10 -0.00935 -0.01052 -0.00105
P1 -0.01214 0.00841 0.00451
P2 0.00274 -0.00016 0.00348
P3 -0.00474 -0.00815 0.01000
P4 -0.06891 -0.01861 0.00149

Al9 moved by 0.00467 0.00108 0.01421
N1 -0.04531 -0.16952 0.18933
N2 0.00739 0.00643 0.00407
N3 0.00140 0.00590 0.00183
N4 0.00044 -0.00387 -0.00036
N5 -0.00989 -0.00651 -0.00197
N6 0.04052 0.17053 -0.18481
O1 0.00751 0.00972 -0.00673
O2 -0.01649 -0.02859 0.06440
O3 -0.01631 -0.00211 -0.00011
O4 -0.01297 0.01531 0.01938
O5 0.00581 -0.00200 -0.01163
O6 0.00128 0.00205 0.00195
O7 0.00642 0.00077 0.00093
O8 -0.00398 0.00214 -0.00586
O9 -0.00343 -0.00302 0.01085
O10 0.11332 0.06317 0.09682
O11 0.00211 -0.00476 -0.00806
O12 0.00554 -0.01103 0.01232
O13 0.00050 0.00000 -0.00453
O14 -0.00135 -0.00381 0.00057
O15 0.04262 -0.02886 0.05017
O16 -0.00527 0.00240 -0.00172
O17 0.00416 -0.01254 0.00037
O18 -0.02121 -0.00649 -0.02611
O19 -0.01144 0.00763 -0.00100
O20 -0.05261 0.07056 0.13168
O21 -0.00184 0.00345 -0.00138
O22 -0.00858 -0.00913 -0.00904
O23 0.00713 -0.00578 -0.00941
O24 -0.01327 -0.01760 0.00597
Al1 -0.00247 -0.01880 -0.00239
Al2 -0.02205 -0.00350 -0.01401
Al3 -0.04516 0.01983 -0.00524
Al4 0.00044 0.04327 0.01159
Al5 0.00254 0.00489 0.01146
Al6 0.00508 0.00518 -0.00886
Al7 0.01376 0.00007 -0.00300
Al8 0.02951 -0.01163 0.00526
Al9 -0.07282 -0.09983 -0.34197
Al10 -0.00894 -0.00488 0.00483
P1 0.00751 -0.00406 0.02495
P2 0.00442 0.00400 0.00230
P3 -0.00136 0.00356 0.01280
P4 0.06736 0.01746 -0.01569

Al9 moved by -0.00467 -0.00108 -0.01421
N1 -0.04508 -0.16935 0.18948
N2 0.00443 0.00502 0.00266
N3 -0.00383 0.00331 0.00133
N4 0.00412 -0.00520 0.00014
N5 -0.00677 -0.00426 -0.00282
N6 0.03974 0.16875 -0.18504
O1 0.01100 0.00929 -0.00069
O2 0.01316 0.02343 -0.06062
O3 0.01830 0.00018 -0.00039
O4 0.01819 0.00184 -0.02064
O5 0.00596 -0.00515 -0.00812
O6 -0.00030 0.00037 -0.00355
O7 0.00893 0.00064 0.00430
O8 0.00517 -0.00696 0.00668
O9 0.00152 0.00527 -0.01086
O10 -0.10356 -0.06005 -0.09412
O11 -0.00008 0.00470 0.00147
O12 0.00249 -0.01422 -0.00342
O13 0.00025 0.00487 0.00425
O14 -0.00020 -0.01058 0.00949
O15 -0.04600 0.03014 -0.05066
O16 0.00199 0.00265 -0.00498
O17 -0.00278 0.01076 0.00143
O18 0.01119 0.00883 0.01182
O19 -0.01789 0.00198 -0.00182
O20 0.05553 -0.07688 -0.13252
O21 0.00111 0.00767 0.00801
O22 -0.01020 -0.00645 -0.00009
O23 -0.00426 0.00934 0.01807
O24 0.01582 0.01553 -0.00842
Al1 -0.00029 0.01485 0.00890
Al2 0.02210 -0.00893 0.01303
Al3 0.04368 -0.01414 0.00021
Al4 -0.00317 -0.03457 -0.01050
Al5 -0.00348 -0.00072 -0.02104
Al6 -0.00308 -0.00841 0.01042
Al7 0.01593 -0.00542 -0.01468
Al8 -0.02502 0.00752 -0.00377
Al9 0.06335 0.10408 0.33920
Al10 -0.00866 -0.00732 -0.00801
P1 -0.01603 0.00304 -0.00405
P2 0.01017 0.00983 0.00577
P3 -0.00541 0.00155 -0.00526
P4 -0.06802 -0.01685 0.01937

Al10 moved by 0.01500 0.00001 0.00003
N1 -0.04333 -0.16860 0.19049
N2 0.00657 0.00545 0.00399
N3 -0.00136 0.00563 0.00108
N4 0.00249 -0.00542 -0.00073
N5 -0.00877 -0.00390 -0.00357
N6 0.04116 0.17122 -0.18630
O1 0.19402 0.11591 -0.01229
O2 -0.00233 0.00105 0.00113
O3 0.00220 -0.00245 -0.00054
O4 0.00343 0.00826 -0.00176
O5 0.02951 0.01013 -0.02953
O6 0.00327 0.00415 0.00076
O7 0.00612 0.00093 0.00467
O8 -0.00408 0.00882 0.00115
O9 -0.00007 0.00139 -0.00597
O10 -0.00009 -0.00169 -0.00087
O11 0.04149 0.01767 0.02798
O12 0.00280 -0.01399 0.00716
O13 0.14639 -0.08840 0.02071
O14 -0.02063 0.00404 -0.01334
O15 -0.00236 0.00106 -0.00042
O16 -0.00546 0.00415 -0.01344
O17 -0.00051 -0.00252 -0.00006
O18 -0.00280 -0.00062 -0.00663
O19 -0.01937 0.00296 0.00036
O20 -0.00081 -0.00262 0.00117
O21 -0.03051 -0.00548 0.00233
O22 -0.04628 -0.00219 0.00695
O23 0.00238 0.00991 0.01018
O24 0.00245 -0.00213 -0.00356
Al1 0.00740 -0.00687 0.01428
Al2 0.00068 -0.00483 -0.00123
Al3 -0.00281 0.00244 -0.00520
Al4 -0.00200 0.00902 0.00721
Al5 0.02823 -0.02721 -0.01325
Al6 -0.00193 -0.00056 0.00751
Al7 0.07371 0.01224 0.04612
Al8 0.00448 -0.00613 0.00352
Al9 0.00205 0.00272 -0.00135
Al10 -0.52306 -0.06929 -0.06475
P1 -0.00378 -0.00596 0.00319
P2 0.00879 0.00947 -0.01526
P3 0.11379 0.00895 0.01405
P4 -0.00105 0.00330 0.00401

Al10 moved by -0.01500 -0.00001 -0.00003
N1 -0.04704 -0.17027 0.18830
N2 0.00524 0.00599 0.00272
N3 -0.00105 0.00364 0.00211
N4 0.00206 -0.00366 0.00048
N5 -0.00789 -0.00683 -0.00121
N6 0.03909 0.16805 -0.18357
O1 -0.19165 -0.10807 0.00546
O2 0.00030 -0.00502 0.00212
O3 -0.00024 0.00054 -0.00005
O4 0.00188 0.00894 0.00051
O5 -0.01828 -0.01826 0.01105
O6 -0.00233 -0.00182 -0.00252
O7 0.00902 0.00048 0.00064
O8 0.00522 -0.01363 -0.00032
O9 -0.00185 0.00091 0.00610
O10 0.00055 -0.00030 -0.00046
O11 -0.04023 -0.01840 -0.03528
O12 0.00527 -0.01120 0.00154
O13 -0.13511 0.08426 -0.01859
O14 0.01926 -0.01836 0.02351
O15 -0.00029 -0.00049 -0.00051
O16 0.00222 0.00088 0.00679
O17 0.00190 0.00088 0.00187
O18 -0.00756 0.00272 -0.00803
O19 -0.00969 0.00667 -0.00320
O20 -0.00122 0.00070 0.00210
O21 0.02965 0.01670 0.00417
O22 0.02752 -0.01326 -0.01610
O23 0.00032 -0.00623 -0.00139
O24 0.00008 0.00000 0.00114
Al1 -0.01021 0.00279 -0.00788
Al2 -0.00033 -0.00769 0.00021
Al3 0.00165 0.00346 0.00078
Al4 -0.00108 -0.00006 -0.00631
Al5 -0.02912 0.03105 0.00366
Al6 0.00397 -0.00265 -0.00594
Al7 -0.04337 -0.01763 -0.06260
Al8 0.00017 0.00180 -0.00235
Al9 0.00090 0.00191 -0.00064
Al10 0.51238 0.08005 0.05676
P1 -0.00441 0.00485 0.01795
P2 0.00536 0.00439 0.02370
P3 -0.12123 -0.00495 -0.00638
P4 0.00015 -0.00286 -0.00041

Al10 moved by 0.00469 0.01425 0.00000
N1 -0.04259 -0.16898 0.18846
N2 0.00536 0.00568 0.00263
N3 -0.00160 0.00539 0.00150
N4 0.00277 -0.00560 -0.00095
N5 -0.00756 -0.00377 -0.00241
N6 0.04078 0.17139 -0.18327
O1 0.16845 0.12516 -0.01152
O2 -0.00167 -0.00440 0.00050
O3 0.00051 -0.00439 -0.00128
O4 0.00261 0.00563 -0.00091
O5 0.02674 0.09193 -0.10994
O6 0.00532 0.01651 0.00944
O7 0.00893 -0.00154 0.00143
O8 0.00154 -0.01349 0.00170
O9 -0.00037 0.00165 -0.00779
O10 0.00002 -0.00324 -0.00138
O11 0.03102 0.10234 0.10426
O12 0.00216 -0.01718 0.01504
O13 -0.04067 0.07572 -0.00121
O14 -0.01240 0.01162 -0.01689
O15 -0.00162 -0.00116 -0.00143
O16 -0.00348 0.00791 0.00169
O17 -0.00741 -0.00097 -0.00419
O18 -0.00052 -0.00497 -0.00748
O19 -0.03064 0.00850 0.00500
O20 -0.00096 -0.00530 0.00094
O21 -0.01149 -0.00104 -0.00043
O22 -0.02837 0.00587 0.00591
O23 0.00202 -0.00840 -0.00009
O24 0.00180 -0.00132 -0.00283
Al1 0.00519 -0.00473 0.01241
Al2 0.00021 -0.00008 -0.00393
Al3 0.00179 0.01189 0.00080
Al4 0.00031 0.02008 0.02058
Al5 -0.00954 0.02220 -0.00661
Al6 -0.00046 -0.01016 0.00419
Al7 0.04954 -0.03888 -0.00857
Al8 0.00180 0.00080 -0.00187
Al9 0.00082 0.00712 0.00003
Al10 -0.23581 -0.38864 -0.00191
P1 -0.00780 0.00855 0.01271
P2 0.02177 -0.00776 -0.03944
P3 0.06356 -0.01506 0.02294
P4 -0.00005 0.00511 0.00409

Al10 moved by -0.00469 -0.01425 0.00000
N1 -0.04773 -0.16986 0.19027
N2 0.00646 0.00572 0.00409
N3 -0.00080 0.00389 0.00168
N4 0.00178 -0.00347 0.00071
N5 -0.00913 -0.00698 -0.00238
N6 0.03948 0.16786 -0.18655
O1 -0.16317 -0.11117 0.00446
O2 -0.00038 0.00049 0.00275
O3 0.00148 0.00247 0.00074
O4 0.00270 0.01156 -0.00033
O5 -0.01452 -0.09674 0.08387
O6 -0.00435 -0.01414 -0.01104
O7 0.00622 0.00297 0.00386
O8 -0.00041 0.00868 -0.00087
O9 -0.00154 0.00066 0.00788
O10 0.00045 0.00124 0.00006
O11 -0.02770 -0.09990 -0.10414
O12 0.00588 -0.00799 -0.00634
O13 0.04224 -0.07036 0.00107
O14 0.01086 -0.02599 0.02694
O15 -0.00102 0.00173 0.00052
O16 0.00024 -0.00292 -0.00821
O17 0.00884 -0.00063 0.00606
O18 -0.00983 0.00708 -0.00717
O19 0.00142 0.00117 -0.00786
O20 -0.00108 0.00340 0.00231
O21 0.01076 0.01211 0.00697
O22 0.00962 -0.02134 -0.01502
O23 0.00057 0.01207 0.00887
O24 0.00074 -0.00085 0.00043
Al1 -0.00794 0.00054 -0.00581
Al2 0.00015 -0.01250 0.00291
Al3 -0.00292 -0.00607 -0.00530
Al4 -0.00339 -0.01119 -0.01950
Al5 0.00871 -0.01795 -0.00299
Al6 0.00245 0.00697 -0.00267
Al7 -0.02015 0.03318 -0.00931
Al8 0.00286 -0.00507 0.00302
Al9 0.00211 -0.00250 -0.00201
Al10 0.22930 0.37643 -0.00234
P1 -0.00037 -0.00964 0.00842
P2 -0.00733 0.02165 0.04771
P3 -0.07064 0.02001 -0.01529
P4 -0.00090 -0.00461 -0.00055

Al10 moved by 0.00467 0.00108 0.01421
N1 -0.04339 -0.17244 0.19286
N2 0.00661 0.00517 0.00368
N3 -0.00116 0.00344 0.00220
N4 0.00156 -0.00332 0.00005
N5 -0.00904 -0.00446 -0.00316
N6 0.03639 0.17181 -0.18836
O1 0.06943 0.04639 0.01419
O2 -0.00029 0.00117 -0.00104
O3 0.00116 -0.00055 -0.00186
O4 0.00390 0.00944 -0.00500
O5 -0.00104 -0.08150 0.11268
O6 -0.00498 -0.00566 -0.02442
O7 0.00898 0.00044 0.00171
O8 -0.00042 -0.00127 0.00139
O9 0.00009 0.00062 -0.01662
O10 -0.00081 -0.00084 -0.00285
O11 0.04397 0.10828 0.17975
O12 0.00295 -0.00309 -0.01653
O13 0.05674 -0.02339 0.04400
O14 -0.01029 -0.00841 0.00549
O15 -0.00150 0.00082 -0.00493
O16 -0.00827 0.00852 -0.01264
O17 -0.01237 -0.00458 -0.01724
O18 0.00309 -0.00706 -0.00821
O19 0.00422 0.00379 -0.01249
O20 -0.00279 -0.00497 -0.00454
O21 -0.01071 0.00153 0.00616
O22 -0.02646 -0.00312 0.00571
O23 0.00417 0.00215 0.00957
O24 -0.00001 -0.00231 -0.00541
Al1 -0.00701 -0.00695 0.01469
Al2 0.00559 -0.00389 0.01264
Al3 -0.00237 0.00379 -0.00166
Al4 0.00233 0.02726 0.03698
Al5 0.00606 -0.00593 -0.01569
Al6 0.01202 -0.00167 0.02668
Al7 0.09307 -0.01038 0.01962
Al8 0.00279 -0.00556 0.00624
Al9 0.00179 0.00217 0.00539
Al10 -0.23652 -0.04676 -0.44849
P1 -0.01011 0.00112 0.00544
P2 -0.02100 -0.00162 0.08421
P3 0.04310 0.01150 -0.00828
P4 0.00059 0.00031 0.00805

Al10 moved by -0.00467 -0.00108 -0.01421
N1 -0.04700 -0.16645 0.18590
N2 0.00521 0.00627 0.00303
N3 -0.00124 0.00582 0.00099
N4 0.00298 -0.00573 -0.00030
N5 -0.00763 -0.00630 -0.00161
N6 0.04379 0.16742 -0.18143
O1 -0.05064 -0.02731 -0.02053
O2 -0.00172 -0.00514 0.00424
O3 0.00079 -0.00133 0.00124
O4 0.00141 0.00778 0.00377
O5 0.01525 0.08102 -0.13991
O6 0.00589 0.00790 0.02296
O7 0.00614 0.00098 0.00368
O8 0.00155 -0.00347 -0.00048
O9 -0.00196 0.00163 0.01667
O10 0.00129 -0.00114 0.00152
O11 -0.03784 -0.09724 -0.17187
O12 0.00506 -0.02217 0.02518
O13 -0.05554 0.02795 -0.04479
O14 0.00881 -0.00582 0.00432
O15 -0.00116 -0.00021 0.00399
O16 0.00495 -0.00342 0.00607
O17 0.01374 0.00282 0.01912
O18 -0.01337 0.00909 -0.00637
O19 -0.03349 0.00580 0.00960
O20 0.00077 0.00302 0.00782
O21 0.00995 0.00961 0.00037
O22 0.00754 -0.01237 -0.01475
O23 -0.00152 0.00152 -0.00087
O24 0.00258 0.00026 0.00298
Al1 0.00420 0.00286 -0.00807
Al2 -0.00521 -0.00859 -0.01374
Al3 0.00124 0.00203 -0.00268
Al4 -0.00534 -0.01796 -0.03583
Al5 -0.00707 0.01004 0.00608
Al6 -0.01010 -0.00156 -0.02519
Al7 -0.06194 0.00502 -0.03709
Al8 0.00188 0.00115 -0.00513
Al9 0.00115 0.00244 -0.00736
Al10 0.21004 0.01632 0.43715
P1 0.00188 -0.00221 0.01551
P2 0.03595 0.01631 -0.07618
P3 -0.04973 -0.00669 0.01637
P4 -0.00150 0.00005 -0.00441

P1 moved by 0.01500 0.00001 0.00003
N1 -0.04438 -0.16827 0.18819
N2 0.00790 0.00540 0.00576
N3 -0.00213 0.00422 0.00160
N4 0.00340 -0.00406 -0.00028
N5 -0.00819 -0.00403 -0.00396
N6 0.04415 0.17024 -0.18141
O1 0.01138 0.01018 -0.00348
O2 -0.00033 -0.00278 -0.00353
O3 0.00216 -0.00008 0.00171
O4 0.00192 0.02086 0.01283
O5 0.00491 -0.00486 -0.00629
O6 0.00021 -0.00032 0.00046
O7 0.35696 0.02771 -0.16062
O8 0.04585 -0.00847 -0.00426
O9 -0.01038 0.00791 -0.00478
O10 -0.00375 -0.00169 0.00029
O11 -0.01194 0.00991 0.00101
O12 0.00298 -0.01661 0.01405
O13 -0.00095 0.00301 0.00190
O14 0.00046 -0.00580 0.00317
O15 0.00056 -0.00512 -0.00744
O16 -0.00115 -0.00091 -0.00499
O17 -0.01864 -0.01309 0.00665
O18 0.14933 -0.02995 0.15157
O19 -0.01188 0.00419 -0.00190
O20 -0.02468 -0.00063 0.00134
O21 -0.00046 0.00365 0.00170
O22 -0.00681 -0.01327 -0.00892
O23 0.00490 0.00124 0.00358
O24 0.00061 0.00351 0.00004
Al1 -0.00344 -0.00459 0.01029
Al2 0.04753 -0.00497 -0.05394
Al3 -0.00530 0.00171 0.00478
Al4 0.05420 -0.01960 0.02072
Al5 -0.00437 0.00299 -0.00611
Al6 0.00593 -0.00089 -0.00203
Al7 0.02615 0.00546 -0.00563
Al8 -0.02057 -0.00036 0.00105
Al9 0.01215 0.00718 0.00756
Al10 -0.00844 -0.01018 -0.00774
P1 -0.59712 0.01686 0.02677
P2 0.00488 0.01328 -0.00166
P3 -0.00840 0.00452 0.00977
P4 0.00482 -0.00351 -0.00786

P1 moved by -0.01500 -0.00001 -0.00003
N1 -0.04602 -0.17056 0.19045
N2 0.00392 0.00608 0.00095
N3 -0.00027 0.00505 0.00159
N4 0.00114 -0.00502 0.00004
N5 -0.00840 -0.00676 -0.00078
N6 0.03604 0.16898 -0.18827
O1 0.00716 0.00888 -0.00395
O2 -0.00168 -0.00118 0.00680
O3 -0.00023 -0.00184 -0.00230
O4 0.00334 -0.00378 -0.01415
O5 0.00684 -0.00227 -0.01347
O6 0.00077 0.00275 -0.00207
O7 -0.37635 -0.03146 0.18435
O8 -0.04469 0.00342 0.00498
O9 0.00857 -0.00569 0.00487
O10 0.00422 -0.00033 -0.00161
O11 0.01397 -0.00991 -0.00759
O12 0.00502 -0.00862 -0.00519
O13 0.00161 0.00207 -0.00219
O14 -0.00200 -0.00851 0.00684
O15 -0.00319 0.00570 0.00660
O16 -0.00217 0.00609 -0.00151
O17 0.02000 0.01149 -0.00484
O18 -0.15425 0.02940 -0.15496
O19 -0.01742 0.00547 -0.00092
O20 0.02274 -0.00129 0.00183
O21 -0.00016 0.00761 0.00488
O22 -0.01198 -0.00225 -0.00018
O23 -0.00226 0.00245 0.00508
O24 0.00192 -0.00567 -0.00246
Al1 0.00067 0.00048 -0.00378
Al2 -0.04766 -0.00770 0.05348
Al3 0.00421 0.00417 -0.00921
Al4 -0.05716 0.02835 -0.01926
Al5 0.00342 0.00082 -0.00313
Al6 -0.00394 -0.00239 0.00359
Al7 0.00356 -0.01101 -0.01214
Al8 0.02541 -0.00422 -0.00041
Al9 -0.00935 -0.00254 -0.00953
Al10 -0.00906 -0.00218 0.00453
P1 0.61822 -0.00903 -0.03609
P2 0.00971 0.00053 0.00976
P3 0.00152 0.00040 -0.00220
P4 -0.00574 0.00401 0.01148

P1 moved by 0.00469 0.01425 0.00000
N1 -0.04425 -0.16919 0.19004
N2 0.00771 0.00895 0.00546
N3 -0.00109 0.00376 0.00086
N4 0.00219 -0.00356 0.00069
N5 -0.00756 -0.00639 -0.00371
N6 0.04320 0.17032 -0.18361
O1 0.00877 0.00592 -0.00467
O2 -0.00125 0.00198 0.00075
O3 0.00144 0.00053 -0.00081
O4 0.00848 0.01791 -0.00199
O5 0.00626 -0.00697 -0.00833
O6 -0.00041 -0.00203 -0.00104
O7 0.14864 0.05851 -0.05577
O8 0.01099 0.08977 0.05217
O9 -0.00266 0.00061 0.00065
O10 0.00084 0.00043 -0.00074
O11 0.00224 -0.00565 -0.00511
O12 0.00309 -0.01490 0.01076
O13 0.00686 -0.01414 0.00372
O14 -0.00102 -0.01193 0.00633
O15 -0.00399 0.00342 -0.00912
O16 0.00231 -0.01337 -0.01138
O17 -0.00687 -0.01026 0.00383
O18 0.01217 0.05388 0.00898
O19 -0.01374 0.00320 -0.00058
O20 -0.00386 0.00278 0.00543
O21 -0.00904 -0.00814 0.00889
O22 -0.01055 -0.01764 -0.00847
O23 0.00598 0.00921 0.01318
O24 0.00177 0.00006 -0.00168
Al1 -0.00255 -0.00069 0.00250
Al2 0.02374 -0.01036 -0.02907
Al3 -0.00337 -0.00507 0.00137
Al4 -0.00269 0.00636 -0.00311
Al5 -0.01131 0.02973 -0.05976
Al6 0.00099 0.00702 0.00248
Al7 0.01869 0.01680 -0.00721
Al8 -0.01098 0.02431 0.06598
Al9 0.00573 -0.00544 -0.00152
Al10 -0.01383 0.00344 -0.00096
P1 -0.17808 -0.24822 0.00129
P2 0.00691 0.01379 0.00064
P3 0.00083 0.02154 0.00983
P4 -0.00072 -0.00027 0.00275

P1 moved by -0.00469 -0.01425 0.00000
N1 -0.04617 -0.16968 0.18870
N2 0.00416 0.00255 0.00126
N3 -0.00132 0.00552 0.00234
N4 0.00235 -0.00551 -0.00094
N5 -0.00905 -0.00438 -0.00104
N6 0.03708 0.16899 -0.18621
O1 0.00969 0.01313 -0.00276
O2 -0.00078 -0.00591 0.00254
O3 0.00052 -0.00244 0.00023
O4 -0.00314 -0.00062 0.00076
O5 0.00551 -0.00020 -0.01141
O6 0.00139 0.00442 -0.00057
O7 -0.13745 -0.05516 0.06290
O8 -0.01012 -0.08182 -0.04968
O9 0.00082 0.00159 -0.00054
O10 -0.00036 -0.00241 -0.00057
O11 -0.00012 0.00544 -0.00155
O12 0.00493 -0.01042 -0.00181
O13 -0.00607 0.01899 -0.00395
O14 -0.00056 -0.00243 0.00373
O15 0.00133 -0.00276 0.00815
O16 -0.00554 0.01834 0.00472
O17 0.00823 0.00851 -0.00202
O18 -0.02455 -0.05128 -0.02633
O19 -0.01553 0.00644 -0.00224
O20 0.00190 -0.00467 -0.00207
O21 0.00830 0.01928 -0.00220
O22 -0.00825 0.00208 -0.00058
O23 -0.00334 -0.00544 -0.00441
O24 0.00077 -0.00216 -0.00075
Al1 -0.00023 -0.00340 0.00397
Al2 -0.02339 -0.00193 0.02792
Al3 0.00221 0.01090 -0.00576
Al4 -0.00058 0.00294 0.00400
Al5 0.01022 -0.02554 0.04951
Al6 0.00097 -0.01019 -0.00087
Al7 0.01089 -0.02210 -0.01052
Al8 0.01543 -0.02835 -0.06392
Al9 -0.00279 0.00995 -0.00054
Al10 -0.00374 -0.01564 -0.00220
P1 0.17644 0.23107 0.01878
P2 0.00764 0.00014 0.00741
P3 -0.00752 -0.01654 -0.00235
P4 -0.00020 0.00068 0.00083

P1 moved by 0.00467 0.00108 0.01421
N1 -0.04280 -0.17137 0.19301
N2 0.00667 0.00593 0.00460
N3 -0.00222 0.00523 0.00186
N4 0.00341 -0.00470 -0.00077
N5 -0.00710 -0.00446 -0.00292
N6 0.04270 0.17269 -0.18622
O1 0.01068 0.00795 -0.00318
O2 -0.00128 -0.00314 -0.00702
O3 0.00001 -0.00040 -0.00412
O4 0.00483 0.00767 -0.00152
O5 0.00869 -0.00563 -0.01492
O6 -0.00041 0.00121 -0.00339
O7 -0.02671 0.01017 0.10007
O8 0.01154 0.02965 0.08837
O9 -0.00738 0.00801 -0.00903
O10 -0.00044 -0.00188 -0.00483
O11 -0.00369 0.01054 0.01070
O12 0.00447 -0.01062 0.00085
O13 -0.00060 0.00431 0.00272
O14 -0.00198 -0.00883 0.00017
O15 -0.00143 -0.00544 -0.00958
O16 -0.00338 0.00596 0.00132
O17 -0.00378 0.00155 0.00280
O18 0.18244 -0.02789 0.35240
O19 -0.01304 0.00538 -0.00525
O20 -0.01922 -0.00423 -0.00573
O21 -0.00095 0.00512 0.00381
O22 -0.01210 -0.01090 -0.00281
O23 -0.00265 0.00521 -0.00341
O24 0.00079 -0.00001 -0.00248
Al1 -0.00024 -0.00315 0.01764
Al2 -0.00494 -0.00897 0.00062
Al3 0.00166 0.00467 0.01177
Al4 0.04199 -0.02082 0.01099
Al5 0.00024 -0.01852 -0.00731
Al6 0.00484 -0.00561 0.00063
Al7 0.02077 -0.00441 -0.01295
Al8 -0.00813 0.03821 0.00038
Al9 0.00785 0.00821 0.01462
Al10 -0.01610 -0.00210 -0.00633
P1 -0.17419 -0.03068 -0.55555
P2 0.00455 0.00590 0.01446
P3 -0.00318 0.00870 0.00601
P4 -0.00016 0.00148 0.00947

P1 moved by -0.00467 -0.00108 -0.01421
N1 -0.04764 -0.16750 0.18570
N2 0.00514 0.00551 0.00206
N3 -0.00019 0.00404 0.00133
N4 0.00114 -0.00437 0.00053
N5 -0.00953 -0.00629 -0.00181
N6 0.03749 0.16656 -0.18358
O1 0.00781 0.01108 -0.00431
O2 -0.00075 -0.00080 0.01023
O3 0.00199 -0.00153 0.00357
O4 0.00046 0.00957 0.00045
O5 0.00310 -0.00150 -0.00490
O6 0.00141 0.00120 0.00180
O7 0.04466 -0.00829 -0.09667
O8 -0.01047 -0.03404 -0.08770
O9 0.00540 -0.00566 0.00910
O10 0.00084 -0.00014 0.00353
O11 0.00576 -0.01053 -0.01713
O12 0.00357 -0.01464 0.00808
O13 0.00128 0.00071 -0.00306
O14 0.00042 -0.00540 0.00975
O15 -0.00119 0.00590 0.00868
O16 0.00009 -0.00082 -0.00778
O17 0.00496 -0.00326 -0.00087
O18 -0.17141 0.02345 -0.33843
O19 -0.01619 0.00429 0.00239
O20 0.01691 0.00233 0.00902
O21 0.00027 0.00611 0.00272
O22 -0.00669 -0.00466 -0.00638
O23 0.00537 -0.00166 0.01217
O24 0.00173 -0.00212 0.00009
Al1 -0.00252 -0.00111 -0.01099
Al2 0.00527 -0.00361 -0.00196
Al3 -0.00293 0.00119 -0.01620
Al4 -0.04417 0.02930 -0.00991
Al5 -0.00111 0.02268 -0.00183
Al6 -0.00278 0.00235 0.00082
Al7 0.00896 -0.00103 -0.00477
Al8 0.01253 -0.04202 0.00038
Al9 -0.00474 -0.00347 -0.01655
Al10 -0.00153 -0.01012 0.00325
P1 0.14168 0.03512 0.54967
P2 0.00994 0.00795 -0.00632
P3 -0.00363 -0.00382 0.00175
P4 -0.00070 -0.00099 -0.00596

P2 moved by 0.01500 0.00001 0.00003
N1 -0.04323 -0.16545 0.18791
N2 0.00579 0.00574 0.00337
N3 -0.00219 0.00583 -0.00029
N4 0.00311 -0.00602 0.00164
N5 -0.00816 -0.00541 -0.00248
N6 0.03982 0.16819 -0.18128
O1 -0.00311 0.00866 -0.00259
O2 -0.01891 -0.02208 0.00631
O3 0.00410 -0.00237 0.00151
O4 0.00234 0.01202 -0.00104
O5 0.13912 -0.03573 -0.14420
O6 0.18516 0.17615 0.07134
O7 0.00918 0.00116 -0.00095
O8 0.00152 -0.00286 -0.00065
O9 -0.03152 0.00616 0.00772
O10 -0.00414 -0.00078 -0.00042
O11 -0.00040 -0.00034 0.00290
O12 0.10355 -0.07041 0.04561
O13 0.00842 -0.00284 -0.00148
O14 -0.02682 -0.00109 -0.00900
O15 0.00297 -0.00558 0.00173
O16 -0.00337 -0.00247 -0.01103
O17 -0.00483 0.00341 -0.00971
O18 -0.00515 0.00000 -0.00348
O19 0.53410 -0.08984 0.00585
O20 -0.00446 0.00132 0.00373
O21 -0.00361 0.00770 -0.00180
O22 -0.00881 -0.00710 -0.00841
O23 0.00375 -0.00053 0.00381
O24 -0.00686 -0.00505 -0.00046
Al1 0.11699 0.01760 -0.00264
Al2 0.00207 -0.01704 0.01476
Al3 -0.00595 0.01927 -0.00332
Al4 0.00719 0.00246 -0.00508
Al5 -0.00412 -0.00196 0.00240
Al6 0.05256 0.01751 0.03863
Al7 0.01021 -0.00168 0.00032
Al8 -0.00091 0.00306 0.00185
Al9 0.00831 0.00488 -0.00651
Al10 -0.00695 0.00853 -0.03314
P1 -0.00655 -0.00013 0.00847
P2 -1.05763 -0.01853 0.00200
P3 0.01416 -0.00463 0.01968
P4 0.00332 0.00028 -0.00165

P2 moved by -0.01500 -0.00001 -0.00003
N1 -0.04712 -0.17342 0.19077
N2 0.00605 0.00571 0.00336
N3 -0.00019 0.00336 0.00346
N4 0.00142 -0.00294 -0.00182
N5 -0.00852 -0.00537 -0.00230
N6 0.04039 0.17107 -0.18848
O1 0.02154 0.01038 -0.00490
O2 0.01686 0.01797 -0.00305
O3 -0.00213 0.00049 -0.00210
O4 0.00298 0.00526 -0.00021
O5 -0.12566 0.02929 0.12713
O6 -0.18629 -0.18418 -0.07699
O7 0.00598 0.00027 0.00623
O8 -0.00039 -0.00188 0.00149
O9 0.02966 -0.00383 -0.00754
O10 0.00457 -0.00122 -0.00090
O11 0.00246 0.00026 -0.00934
O12 -0.09346 0.04251 -0.03452
O13 -0.00760 0.00770 0.00128
O14 0.02535 -0.01312 0.01887
O15 -0.00558 0.00609 -0.00265
O16 0.00008 0.00749 0.00436
O17 0.00606 -0.00506 0.01151
O18 -0.00514 0.00207 -0.01111
O19 -0.50497 0.08778 -0.00775
O20 0.00239 -0.00327 -0.00043
O21 0.00294 0.00353 0.00838
O22 -0.00994 -0.00846 -0.00078
O23 -0.00104 0.00415 0.00495
O24 0.00935 0.00301 -0.00194
Al1 -0.11859 -0.02179 0.00918
Al2 -0.00153 0.00445 -0.01593
Al3 0.00473 -0.01326 -0.00107
Al4 -0.01025 0.00657 0.00586
Al5 0.00305 0.00597 -0.01203
Al6 -0.05050 -0.02122 -0.03757
Al7 0.01942 -0.00370 -0.01807
Al8 0.00554 -0.00736 -0.00067
Al9 -0.00535 -0.00013 0.00445
Al10 -0.01040 -0.02081 0.03004
P1 -0.00171 -0.00096 0.01259
P2 1.01065 0.05702 0.00477
P3 -0.02095 0.00948 -0.01184
P4 -0.00416 0.00006 0.00524

P2 moved by 0.00469 0.01425 0.00000
N1 -0.04315 -0.16709 0.18847
N2 0.00568 0.00558 0.00311
N3 -0.00251 0.00507 0.00239
N4 0.00285 -0.00464 0.00028
N5 -0.00824 -0.00515 -0.00221
N6 0.04138 0.16894 -0.18037
O1 0.00832 0.01246 -0.00217
O2 -0.00487 -0.00474 0.00252
O3 -0.00079 -0.01619 0.00055
O4 0.00014 -0.00758 -0.00002
O5 0.01901 0.08994 0.02201
O6 0.20799 0.41243 0.12831
O7 0.00382 -0.00110 0.01268
O8 0.00039 -0.00866 0.00078
O9 -0.01594 0.01250 -0.00626
O10 0.00060 -0.01265 0.00038
O11 0.00072 0.00303 -0.00435
O12 -0.02216 0.33193 -0.18368
O13 0.00074 0.00573 0.00132
O14 -0.00710 -0.00426 0.00548
O15 -0.00067 -0.00975 -0.00095
O16 -0.00621 -0.00447 -0.01649
O17 0.00643 0.02716 -0.00424
O18 -0.00717 0.00168 -0.00553
O19 0.07068 0.07307 -0.00172
O20 0.00920 -0.00174 0.01067
O21 -0.00061 0.00464 0.00372
O22 -0.01010 -0.00552 -0.00499
O23 0.00232 -0.00782 0.00721
O24 -0.01119 -0.02613 -0.00085
Al1 0.03308 -0.01023 0.00157
Al2 -0.01932 0.00494 -0.05752
Al3 0.00901 0.02507 -0.00166
Al4 -0.00155 -0.00694 0.00227
Al5 -0.00465 0.00758 -0.00955
Al6 0.06582 0.01100 0.06195
Al7 0.01553 -0.01098 -0.00280
Al8 0.00728 0.01401 0.00098
Al9 -0.00786 0.01399 -0.00270
Al10 -0.00578 -0.01692 -0.02011
P1 0.00120 0.00440 0.00649
P2 -0.33343 -0.94621 0.04384
P3 0.00177 0.00137 0.00218
P4 -0.00062 0.04223 -0.00102

P2 moved by -0.00469 -0.01425 0.00000
N1 -0.04721 -0.17179 0.19032
N2 0.00616 0.00588 0.00361
N3 0.00013 0.00414 0.00080
N4 0.00166 -0.00438 -0.00053
N5 -0.00844 -0.00562 -0.00256
N6 0.03890 0.17036 -0.18942
O1 0.01016 0.00648 -0.00524
O2 0.00278 0.00090 0.00072
O3 0.00277 0.01413 -0.00107
O4 0.00521 0.02478 -0.00114
O5 -0.00618 -0.09858 -0.04615
O6 -0.23286 -0.44963 -0.14928
O7 0.01131 0.00253 -0.00737
O8 0.00073 0.00394 0.00008
O9 0.01410 -0.01022 0.00623
O10 -0.00009 0.01064 -0.00166
O11 0.00141 -0.00310 -0.00211
O12 0.02364 -0.33713 0.17396
O13 0.00004 -0.00094 -0.00152
O14 0.00559 -0.01012 0.00461
O15 -0.00201 0.01037 0.00008
O16 0.00295 0.00945 0.00987
O17 -0.00502 -0.02883 0.00619
O18 -0.00316 0.00043 -0.00909
O19 -0.10395 -0.06382 -0.00136
O20 -0.01130 -0.00015 -0.00745
O21 -0.00011 0.00648 0.00290
O22 -0.00871 -0.01005 -0.00410
O23 0.00031 0.01153 0.00148
O24 0.01371 0.02392 -0.00151
Al1 -0.03578 0.00582 0.00502
Al2 0.01947 -0.01735 0.05600
Al3 -0.01000 -0.01922 -0.00274
Al4 -0.00157 0.01590 -0.00131
Al5 0.00370 -0.00348 -0.00002
Al6 -0.06446 -0.01446 -0.06097
Al7 0.01414 0.00559 -0.01504
Al8 -0.00261 -0.01831 0.00011
Al9 0.01082 -0.00944 0.00068
Al10 -0.01174 0.00488 0.01691
P1 -0.00940 -0.00552 0.01456
P2 0.38391 0.98181 0.00771
P3 -0.00856 0.00377 0.00532
P4 -0.00044 -0.04160 0.00444

P2 moved by 0.00467 0.00108 0.01421
N1 -0.04351 -0.16464 0.18729
N2 0.00655 0.00556 0.00339
N3 -0.00208 0.00366 0.00166
N4 0.00291 -0.00323 0.00062
N5 -0.00856 -0.00519 -0.00260
N6 0.04240 0.16753 -0.17826
O1 0.02382 0.01877 -0.01054
O2 -0.00733 -0.00980 0.01018
O3 0.00629 -0.00060 0.00868
O4 0.00480 0.01716 -0.00348
O5 -0.09577 0.08511 0.40339
O6 0.14134 0.20070 0.16699
O7 0.01445 0.00308 -0.01358
O8 0.00090 -0.00040 -0.00648
O9 -0.02132 0.00439 0.00250
O10 -0.00409 0.00162 0.00280
O11 -0.00604 -0.00602 -0.02925
O12 0.06889 -0.19569 0.22176
O13 -0.00985 0.01751 -0.01882
O14 0.00126 -0.00456 0.00798
O15 0.00105 -0.00419 0.00096
O16 -0.00393 -0.00233 -0.01727
O17 -0.01499 -0.00474 -0.02562
O18 -0.00526 0.00045 -0.01441
O19 0.14346 -0.01890 0.07932
O20 -0.01049 0.00348 -0.00432
O21 0.00012 0.01001 0.00332
O22 -0.00697 -0.00939 -0.01293
O23 0.00347 0.00288 0.01083
O24 -0.00614 -0.00751 -0.00025
Al1 0.03387 0.00578 -0.01367
Al2 0.01480 -0.03915 0.06193
Al3 -0.00569 0.01303 -0.01620
Al4 0.01039 0.00886 0.01490
Al5 0.00257 -0.01321 -0.00354
Al6 0.05351 0.02556 0.03994
Al7 0.02253 0.00367 0.02320
Al8 -0.00144 -0.00050 0.01057
Al9 0.00975 0.00222 -0.00655
Al10 -0.02701 -0.04018 0.07736
P1 -0.00980 -0.00165 0.02190
P2 -0.30516 -0.06294 -0.98184
P3 -0.01368 -0.00103 0.00756
P4 -0.00001 -0.00519 -0.00946

P2 moved by -0.00467 -0.00108 -0.01421
N1 -0.04681 -0.17413 0.19141
N2 0.00528 0.00589 0.00333
N3 -0.00030 0.00559 0.00153
N4 0.00160 -0.00582 -0.00086
N5 -0.00811 -0.00559 -0.00218
N6 0.03781 0.17168 -0.19148
O1 -0.00534 0.00022 0.00318
O2 0.00535 0.00592 -0.00694
O3 -0.00431 -0.00130 -0.00922
O4 0.00056 0.00016 0.00213
O5 0.09251 -0.08479 -0.39252
O6 -0.14660 -0.21064 -0.16971
O7 0.00062 -0.00172 0.01894
O8 0.00022 -0.00429 0.00732
O9 0.01959 -0.00210 -0.00261
O10 0.00451 -0.00358 -0.00413
O11 0.00826 0.00592 0.02271
O12 -0.06228 0.18410 -0.21863
O13 0.01058 -0.01244 0.01848
O14 -0.00292 -0.00980 0.00212
O15 -0.00368 0.00478 -0.00195
O16 0.00069 0.00750 0.01061
O17 0.01650 0.00307 0.02757
O18 -0.00506 0.00162 -0.00026
O19 -0.17178 0.02786 -0.08419
O20 0.00847 -0.00552 0.00749
O21 -0.00086 0.00118 0.00335
O22 -0.01190 -0.00614 0.00388
O23 -0.00077 0.00079 -0.00200
O24 0.00861 0.00535 -0.00222
Al1 -0.03647 -0.00983 0.02009
Al2 -0.01442 0.02740 -0.06321
Al3 0.00453 -0.00715 0.01171
Al4 -0.01366 0.00025 -0.01388
Al5 -0.00352 0.01708 -0.00620
Al6 -0.05218 -0.02936 -0.03824
Al7 0.00719 -0.00914 -0.04100
Al8 0.00608 -0.00391 -0.00930
Al9 -0.00681 0.00242 0.00468
Al10 0.00871 0.02772 -0.07985
P1 0.00165 0.00055 -0.00088
P2 0.34240 0.06858 0.96795
P3 0.00701 0.00604 -0.00011
P4 -0.00092 0.00556 0.01305

P3 moved by 0.01500 0.00001 0.00003
N1 -0.04238 -0.16989 0.18601
N2 0.00480 0.00441 0.00327
N3 -0.00052 0.00233 0.00151
N4 0.00182 -0.00224 0.00111
N5 -0.00701 -0.00561 -0.00130
N6 0.03798 0.16768 -0.18089
O1 0.50613 -0.08337 0.11422
O2 -0.00063 -0.00458 0.00145
O3 0.00233 -0.00021 0.00046
O4 0.00194 0.00838 0.00041
O5 -0.01197 -0.01288 0.00769
O6 -0.00154 0.00109 0.00582
O7 0.00756 0.00260 0.00354
O8 -0.00213 -0.01401 0.00597
O9 -0.00185 0.00050 0.00014
O10 0.00078 -0.00252 -0.00339
O11 -0.02079 -0.00829 -0.01343
O12 0.00258 -0.01504 0.00955
O13 -0.04310 0.00678 -0.00023
O14 0.08532 0.00279 -0.00529
O15 -0.00082 -0.00006 0.00014
O16 -0.00799 0.00230 0.00397
O17 -0.00696 0.00186 0.00388
O18 -0.00158 -0.00160 -0.00581
O19 -0.02011 0.00832 -0.00113
O20 -0.00138 -0.00054 0.00035
O21 0.17270 0.17362 0.05259
O22 0.16434 -0.08492 -0.15620
O23 -0.00877 -0.00090 0.00179
O24 0.00382 0.00151 -0.00063
Al1 -0.00268 -0.00584 0.00885
Al2 0.00178 -0.00754 -0.00475
Al3 0.00202 0.00119 -0.00071
Al4 -0.00017 0.00912 0.00650
Al5 0.05664 0.03876 -0.01191
Al6 0.00098 -0.00433 -0.00710
Al7 0.07045 -0.01644 -0.04014
Al8 0.00363 0.00045 -0.00526
Al9 0.00164 0.00367 0.00101
Al10 0.10932 0.02605 0.00652
P1 -0.00907 0.00547 0.01192
P2 0.02489 0.00659 -0.01275
P3 -1.06543 -0.03469 0.00770
P4 -0.00654 0.00004 0.00448

P3 moved by -0.01500 -0.00001 -0.00003
N1 -0.04797 -0.16895 0.19272
N2 0.00686 0.00693 0.00341
N3 -0.00185 0.00687 0.00166
N4 0.00269 -0.00676 -0.00136
N5 -0.00956 -0.00496 -0.00348
N6 0.04225 0.17157 -0.18887
O1 -0.43769 0.09139 -0.10623
O2 -0.00142 0.00069 0.00173
O3 -0.00035 -0.00172 -0.00106
O4 0.00337 0.00880 -0.00166
O5 0.02367 0.00564 -0.02729
O6 0.00254 0.00133 -0.00736
O7 0.00758 -0.00116 0.00182
O8 0.00320 0.00933 -0.00508
O9 -0.00004 0.00180 -0.00018
O10 -0.00031 0.00050 0.00203
O11 0.02285 0.00810 0.00673
O12 0.00546 -0.01028 -0.00061
O13 0.04409 -0.00178 -0.00019
O14 -0.08699 -0.02039 0.01939
O15 -0.00184 0.00065 -0.00106
O16 0.00468 0.00274 -0.01062
O17 0.00821 -0.00350 -0.00201
O18 -0.00871 0.00366 -0.00880
O19 -0.00927 0.00130 -0.00164
O20 -0.00064 -0.00141 0.00291
O21 -0.17448 -0.17144 -0.04858
O22 -0.18418 0.07362 0.15533
O23 0.01141 0.00467 0.00701
O24 -0.00124 -0.00363 -0.00182
Al1 0.00008 0.00171 -0.00233
Al2 -0.00142 -0.00496 0.00361
Al3 -0.00316 0.00462 -0.00371
Al4 -0.00293 -0.00004 -0.00546
Al5 -0.05766 -0.03562 0.00226
Al6 0.00094 0.00111 0.00866
Al7 -0.04073 0.01135 0.02303
Al8 0.00105 -0.00481 0.00642
Al9 0.00129 0.00096 -0.00297
Al10 -0.12567 -0.03792 -0.00931
P1 0.00084 -0.00663 0.00910
P2 -0.01032 0.00730 0.02060
P3 1.00982 0.05883 -0.02592
P4 0.00557 0.00046 -0.00083

P3 moved by 0.00469 0.01425 0.00000
N1 -0.04635 -0.16761 0.18706
N2 0.00422 0.00546 0.00265
N3 -0.00139 0.00506 0.00170
N4 0.00232 -0.00539 -0.00015
N5 -0.00905 -0.00230 -0.00341
N6 0.03824 0.16941 -0.18220
O1 0.08242 0.08034 0.00737
O2 -0.00048 -0.01804 0.00698
O3 0.00463 -0.00483 -0.00384
O4 0.00312 0.00718 -0.00212
O5 -0.00052 -0.00225 -0.00907
O6 0.00054 0.00506 0.00215
O7 0.00414 -0.00473 0.00359
O8 -0.00549 -0.02732 0.01289
O9 -0.00245 0.00056 0.01629
O10 -0.00144 -0.00562 -0.00647
O11 -0.00148 0.00470 -0.00128
O12 0.00516 -0.01750 0.00816
O13 -0.01988 0.02522 0.01336
O14 0.04180 0.25314 -0.21518
O15 -0.00029 -0.00246 0.00008
O16 0.00196 0.00952 -0.00493
O17 0.00006 -0.00267 0.00109
O18 -0.00265 -0.00376 -0.00557
O19 0.00175 0.00884 0.00449
O20 -0.00182 -0.00583 0.00294
O21 0.19448 0.42419 0.10769
O22 -0.02822 0.12131 0.08065
O23 -0.01549 -0.01275 -0.00316
O24 0.00561 0.00644 -0.00768
Al1 -0.02345 0.02016 -0.04358
Al2 0.00064 0.00126 -0.00340
Al3 -0.00220 0.01769 0.00302
Al4 -0.00195 0.01209 -0.00458
Al5 0.08699 0.04540 -0.02848
Al6 0.00234 -0.01387 -0.00387
Al7 0.00052 -0.01424 -0.01189
Al8 0.00346 -0.00633 -0.00738
Al9 0.00654 0.01175 -0.00169
Al10 0.03457 -0.01595 0.00933
P1 -0.00374 0.01970 0.01529
P2 0.00608 0.00778 -0.00257
P3 -0.35639 -0.93265 0.04857
P4 -0.00684 0.00383 0.01714

P3 moved by -0.00469 -0.01425 0.00000
N1 -0.04403 -0.17124 0.19165
N2 0.00747 0.00598 0.00402
N3 -0.00101 0.00421 0.00150
N4 0.00223 -0.00369 -0.00011
N5 -0.00751 -0.00844 -0.00132
N6 0.04198 0.16988 -0.18758
O1 -0.06802 -0.06167 -0.01582
O2 -0.00154 0.01413 -0.00373
O3 -0.00268 0.00291 0.00328
O4 0.00220 0.00998 0.00085
O5 0.01230 -0.00483 -0.01072
O6 0.00045 -0.00264 -0.00378
O7 0.01107 0.00616 0.00167
O8 0.00669 0.02259 -0.01215
O9 0.00055 0.00177 -0.01638
O10 0.00190 0.00360 0.00515
O11 0.00357 -0.00471 -0.00528
O12 0.00286 -0.00772 0.00067
O13 0.02084 -0.02045 -0.01367
O14 -0.04352 -0.25670 0.20713
O15 -0.00236 0.00302 -0.00103
O16 -0.00526 -0.00455 -0.00163
O17 0.00127 0.00109 0.00078
O18 -0.00772 0.00587 -0.00917
O19 -0.03106 0.00085 -0.00733
O20 -0.00021 0.00392 0.00031
O21 -0.22061 -0.45791 -0.11636
O22 0.00911 -0.13887 -0.09007
O23 0.01813 0.01635 0.01195
O24 -0.00308 -0.00863 0.00526
Al1 0.02056 -0.02433 0.04969
Al2 -0.00033 -0.01382 0.00239
Al3 0.00106 -0.01181 -0.00743
Al4 -0.00108 -0.00318 0.00556
Al5 -0.08902 -0.04195 0.01867
Al6 -0.00036 0.01068 0.00548
Al7 0.02913 0.00885 -0.00588
Al8 0.00118 0.00209 0.00864
Al9 -0.00359 -0.00710 -0.00028
Al10 -0.05208 0.00347 -0.01252
P1 -0.00450 -0.02087 0.00593
P2 0.00848 0.00599 0.01070
P3 0.38065 0.97506 -0.00554
P4 0.00591 -0.00331 -0.01356

P3 moved by 0.00467 0.00108 0.01421
N1 -0.04919 -0.17321 0.19659
N2 0.00476 0.00386 0.00306
N3 -0.00033 0.00309 0.00308
N4 0.00261 -0.00281 0.00216
N5 -0.00654 -0.00514 -0.00213
N6 0.04544 0.16862 -0.19205
O1 0.26199 -0.03653 0.13596
O2 -0.00373 0.01220 -0.00584
O3 0.00367 -0.00321 -0.00015
O4 0.00452 0.00594 -0.00649
O5 0.00056 -0.01009 0.00603
O6 -0.00040 0.00006 -0.00385
O7 0.00492 -0.00375 0.00162
O8 -0.00267 -0.00828 0.00922
O9 0.00283 0.00245 -0.02250
O10 -0.00075 -0.00285 -0.00461
O11 -0.00534 -0.00638 -0.00926
O12 -0.00033 -0.00946 -0.00023
O13 -0.00597 0.01834 0.01377
O14 0.00984 -0.18353 0.29893
O15 -0.00171 0.00473 -0.00733
O16 0.00619 0.00783 -0.01693
O17 0.00569 -0.00645 -0.01263
O18 -0.00547 -0.00051 -0.00957
O19 -0.03977 0.00838 -0.00950
O20 0.00049 -0.00264 -0.00417
O21 0.10469 0.17480 0.14182
O22 -0.10505 0.11584 0.29190
O23 -0.00637 0.00083 0.00665
O24 0.00509 -0.00773 -0.01080
Al1 0.02169 -0.03801 0.07133
Al2 0.00038 -0.00041 0.00953
Al3 0.00191 -0.00114 -0.00411
Al4 -0.00445 0.00819 0.01542
Al5 0.03973 0.01035 -0.02763
Al6 -0.00976 0.00066 0.02296
Al7 -0.02835 0.00100 0.01270
Al8 -0.00029 -0.01086 0.00693
Al9 0.00052 -0.00238 0.00947
Al10 0.03814 0.01827 -0.01536
P1 0.00016 0.00694 0.01120
P2 0.02704 0.00046 -0.00173
P3 -0.31212 -0.07018 -0.91500
P4 -0.00428 0.01273 0.01151

P3 moved by -0.00467 -0.00108 -0.01421
N1 -0.04111 -0.16559 0.18203
N2 0.00698 0.00755 0.00363
N3 -0.00204 0.00610 0.00014
N4 0.00191 -0.00618 -0.00239
N5 -0.01008 -0.00557 -0.00264
N6 0.03478 0.17051 -0.17759
O1 -0.23076 0.05247 -0.14329
O2 0.00166 -0.01605 0.00894
O3 -0.00178 0.00135 -0.00052
O4 0.00078 0.01130 0.00528
O5 0.01136 0.00296 -0.02596
O6 0.00140 0.00232 0.00217
O7 0.01021 0.00516 0.00378
O8 0.00377 0.00350 -0.00825
O9 -0.00478 -0.00025 0.02256
O10 0.00124 0.00092 0.00327
O11 0.00733 0.00627 0.00278
O12 0.00840 -0.01582 0.00908
O13 0.00682 -0.01337 -0.01399
O14 -0.00836 0.18676 -0.30469
O15 -0.00093 -0.00409 0.00635
O16 -0.00944 -0.00280 0.01039
O17 -0.00439 0.00480 0.01457
O18 -0.00481 0.00256 -0.00499
O19 0.01071 0.00115 0.00666
O20 -0.00251 0.00071 0.00744
O21 -0.10847 -0.17146 -0.13466
O22 0.07431 -0.12186 -0.28711
O23 0.00905 0.00286 0.00205
O24 -0.00263 0.00575 0.00844
Al1 -0.02432 0.03466 -0.06500
Al2 -0.00003 -0.01210 -0.01065
Al3 -0.00303 0.00693 -0.00019
Al4 0.00138 0.00087 -0.01453
Al5 -0.04084 -0.00644 0.01819
Al6 0.01184 -0.00381 -0.02142
Al7 0.05763 -0.00624 -0.03048
Al8 0.00495 0.00645 -0.00582
Al9 0.00236 0.00692 -0.01139
Al10 -0.05542 -0.03040 0.01186
P1 -0.00838 -0.00802 0.00979
P2 -0.01278 0.01349 0.01004
P3 0.30459 0.05824 0.92393
P4 0.00343 -0.01253 -0.00784

P4 moved by 0.01500 0.00001 0.00003
N1 -0.04849 -0.16990 0.18935
N2 0.00591 0.00584 0.00314
N3 -0.00158 0.00458 -0.00214
N4 0.00279 -0.00425 0.00257
N5 -0.00837 -0.00533 -0.00159
N6 0.04283 0.17018 -0.18515
O1 0.01182 0.00890 -0.00456
O2 -0.02568 -0.00542 0.00568
O3 0.26024 -0.09917 0.20854
O4 0.11788 -0.00484 -0.05919
O5 0.00662 -0.00341 -0.01006
O6 -0.00027 0.00023 -0.00066
O7 0.00326 0.00486 0.00779
O8 -0.00136 -0.00140 0.00372
O9 -0.00015 -0.00449 0.00120
O10 0.48410 0.11765 -0.08159
O11 0.00199 -0.00060 -0.00476
O12 0.01233 -0.01078 0.00375
O13 -0.00029 0.00255 0.00120
O14 -0.00008 -0.00707 0.00541
O15 -0.04154 0.00441 0.00406
O16 -0.00363 -0.00493 0.00036
O17 0.00290 -0.00617 0.00038
O18 -0.00962 0.00242 -0.00849
O19 -0.01679 0.00613 -0.00003
O20 -0.00178 -0.02072 -0.02157
O21 0.00313 0.01048 0.00816
O22 -0.01077 -0.00538 -0.00340
O23 -0.02119 0.00045 0.00499
O24 0.09168 0.04592 -0.00628
Al1 0.00048 0.00012 0.00231
Al2 -0.02415 -0.01715 0.00426
Al3 0.09082 -0.01479 0.01482
Al4 0.00329 0.01183 0.00405
Al5 0.00645 0.00029 -0.01502
Al6 0.00296 0.01585 -0.00247
Al7 0.01589 -0.00043 -0.01018
Al8 0.03534 -0.00084 -0.03918
Al9 0.10093 0.04124 0.03458
Al10 -0.00940 -0.00544 -0.00033
P1 0.00111 -0.00256 0.00924
P2 0.01100 0.00569 0.00341
P3 -0.00942 -0.00217 0.00207
P4 -1.08118 -0.06241 -0.06839

P4 moved by -0.01500 -0.00001 -0.00003
N1 -0.04180 -0.16893 0.18935
N2 0.00591 0.00560 0.00358
N3 -0.00079 0.00457 0.00539
N4 0.00173 -0.00474 -0.00283
N5 -0.00829 -0.00544 -0.00318
N6 0.03737 0.16906 -0.18462
O1 0.00669 0.01013 -0.00287
O2 0.02356 0.00154 -0.00253
O3 -0.24750 0.08886 -0.19179
O4 -0.11359 0.02138 0.05734
O5 0.00517 -0.00378 -0.00974
O6 0.00126 0.00211 -0.00098
O7 0.01194 -0.00350 -0.00252
O8 0.00254 -0.00332 -0.00288
O9 -0.00179 0.00687 -0.00118
O10 -0.53696 -0.13766 0.09090
O11 0.00008 0.00050 -0.00178
O12 -0.00431 -0.01450 0.00515
O13 0.00105 0.00235 -0.00146
O14 -0.00150 -0.00726 0.00459
O15 0.03870 -0.00364 -0.00488
O16 0.00053 0.00997 -0.00701
O17 -0.00159 0.00455 0.00147
O18 -0.00066 -0.00031 -0.00608
O19 -0.01246 0.00349 -0.00282
O20 -0.00026 0.01895 0.02490
O21 -0.00388 0.00066 -0.00155
O22 -0.00801 -0.01021 -0.00570
O23 0.02389 0.00325 0.00365
O24 -0.09071 -0.05329 0.00465
Al1 -0.00322 -0.00432 0.00432
Al2 0.02469 0.00475 -0.00526
Al3 -0.09132 0.02016 -0.01848
Al4 -0.00641 -0.00293 -0.00314
Al5 -0.00742 0.00376 0.00546
Al6 -0.00108 -0.01899 0.00393
Al7 0.01379 -0.00491 -0.00762
Al8 -0.03083 -0.00341 0.03957
Al9 -0.09889 -0.03742 -0.03659
Al10 -0.00820 -0.00675 -0.00285
P1 -0.00941 0.00146 0.01180
P2 0.00353 0.00828 0.00476
P3 0.00267 0.00722 0.00547
P4 1.12582 0.09582 0.04400

P4 moved by 0.00469 0.01425 0.00000
N1 -0.04754 -0.16921 0.18893
N2 0.00600 0.00545 0.00383
N3 -0.00073 0.00464 -0.00155
N4 0.00071 -0.00279 0.00063
N5 -0.00816 -0.00537 -0.00248
N6 0.04062 0.17010 -0.18532
O1 0.00747 0.00897 -0.00622
O2 -0.00702 -0.01245 0.00271
O3 -0.01005 0.09899 -0.04579
O4 0.02761 0.14051 0.06309
O5 0.00524 -0.01173 -0.00821
O6 -0.02092 -0.02400 -0.00648
O7 0.00834 -0.00106 0.00050
O8 0.00363 0.00290 -0.00446
O9 0.00297 -0.02591 0.00619
O10 0.27790 0.15120 -0.05092
O11 0.00098 -0.00446 -0.00120
O12 0.00874 -0.03935 0.01272
O13 0.00230 0.00415 0.00325
O14 0.00124 -0.01320 -0.00019
O15 -0.01000 0.00972 -0.00484
O16 -0.01804 0.00823 0.02493
O17 -0.00241 -0.01436 0.00207
O18 -0.00443 -0.00275 -0.00743
O19 -0.01001 -0.00398 -0.00063
O20 -0.00940 -0.01972 -0.01214
O21 0.00618 0.01032 -0.00263
O22 -0.00888 -0.01031 -0.00465
O23 -0.00046 0.00729 0.01057
O24 0.07022 0.61546 -0.04325
Al1 -0.00962 0.02297 0.00695
Al2 -0.00136 0.02661 0.02492
Al3 0.00481 -0.00347 -0.00267
Al4 0.00199 0.02383 -0.00467
Al5 -0.00487 -0.01080 -0.00818
Al6 0.04621 0.08248 -0.03722
Al7 0.01385 0.00743 -0.01634
Al8 -0.00016 -0.04352 -0.00816
Al9 0.05802 0.02504 0.01809
Al10 -0.00607 -0.00204 -0.00227
P1 -0.00603 -0.00044 0.01249
P2 0.00861 0.04821 -0.00451
P3 -0.00552 0.00465 0.01575
P4 -0.41197 -1.05825 0.07470

P4 moved by -0.00469 -0.01425 0.00000
N1 -0.04281 -0.16969 0.18984
N2 0.00583 0.00600 0.00290
N3 -0.00158 0.00452 0.00477
N4 0.00378 -0.00618 -0.00087
N5 -0.00851 -0.00541 -0.00230
N6 0.03962 0.16919 -0.18449
O1 0.01105 0.01009 -0.00125
O2 0.00505 0.00837 0.00051
O3 0.00958 -0.09825 0.04264
O4 -0.02154 -0.12286 -0.06621
O5 0.00656 0.00463 -0.01174
O6 0.02185 0.02641 0.00482
O7 0.00675 0.00241 0.00488
O8 -0.00246 -0.00764 0.00522
O9 -0.00488 0.02833 -0.00618
O10 -0.29415 -0.15378 0.05283
O11 0.00113 0.00437 -0.00536
O12 -0.00087 0.01460 -0.00393
O13 -0.00156 0.00083 -0.00350
O14 -0.00280 -0.00112 0.01015
O15 0.00736 -0.00909 0.00381
O16 0.01472 -0.00317 -0.03137
O17 0.00379 0.01273 -0.00015
O18 -0.00585 0.00479 -0.00719
O19 -0.01942 0.01370 -0.00227
O20 0.00748 0.01773 0.01547
O21 -0.00683 0.00093 0.00923
O22 -0.00992 -0.00525 -0.00446
O23 0.00316 -0.00357 -0.00171
O24 -0.06407 -0.55427 0.03474
Al1 0.00693 -0.02708 -0.00036
Al2 0.00171 -0.03929 -0.02664
Al3 -0.00599 0.00945 -0.00187
Al4 -0.00518 -0.01483 0.00557
Al5 0.00386 0.01471 -0.00151
Al6 -0.04415 -0.08481 0.03841
Al7 0.01583 -0.01278 -0.00153
Al8 0.00467 0.03888 0.00952
Al9 -0.05566 -0.02006 -0.02016
Al10 -0.01154 -0.01024 -0.00080
P1 -0.00217 -0.00059 0.00857
P2 0.00611 -0.03475 0.01312
P3 -0.00129 0.00031 -0.00810
P4 0.42642 0.99173 -0.06311

P4 moved by 0.00467 0.00108 0.01421
N1 -0.04817 -0.16943 0.18783
N2 0.00571 0.00503 0.00369
N3 -0.00243 0.00327 0.00099
N4 0.00347 -0.00411 0.00089
N5 -0.00736 -0.00485 -0.00187
N6 0.04387 0.17045 -0.18449
O1 0.00768 0.00604 -0.00742
O2 -0.01512 0.00136 0.00997
O3 0.25944 -0.12900 0.35579
O4 -0.00606 0.08482 0.22441
O5 0.00585 -0.00202 -0.00662
O6 0.00193 -0.00078 0.00333
O7 0.01316 -0.00740 -0.01424
O8 0.00579 -0.00162 -0.01477
O9 -0.00167 -0.00175 0.00408
O10 0.10241 0.02696 0.06552
O11 0.00143 -0.00087 -0.00833
O12 0.00780 -0.02307 0.02422
O13 0.00064 0.00135 -0.00599
O14 -0.00096 -0.00888 0.00615
O15 -0.00142 0.00134 0.02738
O16 0.00288 0.01785 -0.00531
O17 0.00005 -0.00219 0.00046
O18 -0.00324 -0.00152 -0.01043
O19 -0.01275 0.00501 0.00186
O20 -0.01545 -0.01085 -0.00014
O21 0.00287 -0.00118 -0.00322
O22 -0.00758 -0.01026 -0.01127
O23 -0.01680 -0.00090 -0.00375
O24 0.02573 0.00642 0.07721
Al1 -0.00037 -0.00618 -0.00300
Al2 0.01358 0.05086 0.01144
Al3 0.08284 -0.01266 -0.00620
Al4 0.00036 0.01197 0.00281
Al5 -0.00236 0.00135 0.01049
Al6 0.00263 -0.00427 -0.00847
Al7 0.01340 -0.00706 0.00321
Al8 -0.06244 -0.02245 0.02330
Al9 0.03809 0.01463 -0.00777
Al10 -0.00666 -0.00394 0.00413
P1 -0.01192 0.00284 0.02075
P2 0.00521 0.00807 -0.00687
P3 -0.00280 0.01593 0.01195
P4 -0.42124 0.00168 -0.77174

P4 moved by -0.00467 -0.00108 -0.01421
N1 -0.04212 -0.16937 0.19088
N2 0.00611 0.00640 0.00297
N3 0.00006 0.00599 0.00220
N4 0.00105 -0.00495 -0.00113
N5 -0.00928 -0.00591 -0.00285
N6 0.03633 0.16873 -0.18524
O1 0.01082 0.01293 -0.00002
O2 0.01310 -0.00540 -0.00676
O3 -0.23043 0.11145 -0.33108
O4 0.01905 -0.07784 -0.24371
O5 0.00593 -0.00516 -0.01313
O6 -0.00091 0.00320 -0.00493
O7 0.00195 0.00876 0.01949
O8 -0.00465 -0.00304 0.01554
O9 -0.00024 0.00411 -0.00410
O10 -0.09841 -0.02801 -0.06605
O11 0.00063 0.00076 0.00176
O12 0.00023 -0.00212 -0.01540
O13 0.00011 0.00355 0.00574
O14 -0.00060 -0.00553 0.00393
O15 -0.00130 -0.00070 -0.02836
O16 -0.00614 -0.01288 -0.00141
O17 0.00128 0.00054 0.00135
O18 -0.00705 0.00359 -0.00423
O19 -0.01651 0.00463 -0.00469
O20 0.01351 0.00898 0.00328
O21 -0.00349 0.01223 0.00980
O22 -0.01118 -0.00537 0.00213
O23 0.01942 0.00463 0.01259
O24 -0.02367 -0.01421 -0.07907
Al1 -0.00241 0.00209 0.00957
Al2 -0.01313 -0.06380 -0.01253
Al3 -0.08317 0.01810 0.00183
Al4 -0.00349 -0.00302 -0.00184
Al5 0.00128 0.00262 -0.02015
Al6 -0.00057 0.00098 0.01016
Al7 0.01627 0.00175 -0.02099
Al8 0.06749 0.01808 -0.02208
Al9 -0.03526 -0.01010 0.00617
Al10 -0.01089 -0.00819 -0.00733
P1 0.00370 -0.00396 0.00034
P2 0.00936 0.00584 0.01496
P3 -0.00397 -0.01067 -0.00438
P4 0.38121 0.03026 0.76672
```

### The stretched cell

Its vectors, as rows in Å, are:

```
 7.4386  -0.0050  -0.0070
 2.7795   8.5298  -0.0037
 2.8573   0.6698   8.7967
```

It returned this stress in GPa, positive in tension:

```
 0.7743   0.0112  -0.0215
 0.0112   0.7759  -0.0407
-0.0215  -0.0407   0.8129
```

So its pressure is -0.7882 GPa from the relaxed cell's 0.0005, at a volume +1.20% from it. The largest force left on an atom is 259.1 meV/Å. Its displaced cells returned these forces in eV/Å, with the shifts in Å:

```
at rest
N1 -0.05604 -0.14404 0.20798
N2 0.00648 0.00352 0.00232
N3 -0.00122 0.00444 0.00151
N4 0.00225 -0.00437 -0.00013
N5 -0.00884 -0.00317 -0.00149
N6 0.05150 0.14215 -0.20395
O1 0.00932 0.00799 -0.00419
O2 -0.00105 -0.00177 0.00165
O3 0.00064 -0.00072 -0.00034
O4 0.00253 0.00754 -0.00101
O5 0.00488 -0.00289 -0.00976
O6 0.00025 0.00137 -0.00090
O7 0.00672 0.00061 0.00201
O8 0.00056 -0.00206 0.00047
O9 -0.00097 0.00114 0.00000
O10 0.00016 -0.00102 -0.00062
O11 0.00048 0.00028 -0.00275
O12 0.00461 -0.01253 0.00395
O13 0.00085 0.00393 -0.00061
O14 -0.00071 -0.00636 0.00533
O15 -0.00137 0.00027 -0.00054
O16 -0.00188 0.00257 -0.00333
O17 0.00060 -0.00059 0.00075
O18 -0.00612 0.00129 -0.00747
O19 -0.01453 0.00432 -0.00030
O20 -0.00088 -0.00104 0.00174
O21 -0.00088 0.00521 0.00249
O22 -0.00819 -0.00967 -0.00290
O23 0.00106 0.00173 0.00430
O24 0.00137 -0.00066 -0.00116
Al1 -0.00133 -0.00203 0.00342
Al2 0.00041 -0.00519 -0.00031
Al3 -0.00047 0.00297 -0.00194
Al4 -0.00185 0.00429 0.00047
Al5 0.00004 0.00228 -0.00497
Al6 0.00105 -0.00166 0.00084
Al7 0.01496 -0.00103 -0.00983
Al8 0.00235 -0.00211 0.00056
Al9 0.00144 0.00226 -0.00104
Al10 -0.00881 -0.00473 -0.00132
P1 -0.00285 -0.00121 0.01104
P2 0.00745 0.00625 0.00397
P3 -0.00341 0.00248 0.00398
P4 -0.00054 -0.00007 0.00202

N1 moved by 0.01500 -0.00001 -0.00001
N1 -0.22596 -0.41713 0.60787
N2 0.00739 0.00139 0.00096
N3 -0.00121 0.00445 0.00157
N4 0.00224 -0.00438 -0.00016
N5 -0.00871 -0.00402 -0.00203
N6 0.18747 0.41885 -0.59940
O1 0.00779 0.00811 -0.00396
O2 0.00820 -0.00265 -0.01562
O3 0.01119 -0.01140 0.01265
O4 0.00284 0.00794 -0.00018
O5 0.00645 -0.00149 -0.00890
O6 -0.00018 0.00111 -0.00103
O7 0.00624 -0.00037 0.00296
O8 0.00047 -0.00250 0.00044
O9 -0.00047 0.00018 -0.00007
O10 0.00154 -0.00036 -0.00038
O11 -0.00041 -0.00135 -0.00093
O12 0.00444 -0.01248 0.00324
O13 0.00157 0.00370 -0.00025
O14 0.00001 -0.00759 0.00637
O15 -0.00202 0.00088 -0.00077
O16 -0.00169 0.00245 -0.00331
O17 0.00146 -0.00064 0.00002
O18 -0.00688 0.00151 -0.00841
O19 -0.01468 0.00400 -0.00070
O20 -0.00015 -0.00105 0.00131
O21 -0.00042 0.00621 0.00326
O22 -0.01064 -0.00548 -0.00196
O23 0.00677 0.01323 0.00411
O24 0.00205 -0.00254 0.00004
Al1 -0.00168 -0.00046 0.00208
Al2 -0.00035 -0.00505 0.00039
Al3 0.00863 0.00181 -0.00216
Al4 -0.00189 0.00424 -0.00056
Al5 -0.00088 0.00263 -0.00603
Al6 0.00108 -0.00087 0.00065
Al7 0.01134 -0.00260 -0.00872
Al8 0.00290 -0.00214 0.00061
Al9 0.00048 0.00009 -0.00057
Al10 -0.00726 -0.00289 -0.00063
P1 -0.00143 -0.00047 0.01269
P2 0.00926 0.00785 0.00525
P3 -0.00110 0.00073 -0.00003
P4 -0.00382 -0.00154 0.00020

N1 moved by -0.01500 0.00001 0.00001
N1 0.09815 0.12083 -0.18039
N2 0.00556 0.00571 0.00373
N3 -0.00124 0.00442 0.00146
N4 0.00226 -0.00436 -0.00011
N5 -0.00898 -0.00231 -0.00096
N6 -0.06856 -0.12725 0.18110
O1 0.01086 0.00788 -0.00441
O2 -0.01032 -0.00089 0.01865
O3 -0.01002 0.01032 -0.01372
O4 0.00222 0.00712 -0.00187
O5 0.00318 -0.00438 -0.01064
O6 0.00067 0.00160 -0.00077
O7 0.00732 0.00161 0.00115
O8 0.00066 -0.00163 0.00046
O9 -0.00147 0.00213 0.00006
O10 -0.00127 -0.00169 -0.00085
O11 0.00144 0.00197 -0.00464
O12 0.00475 -0.01258 0.00465
O13 0.00012 0.00413 -0.00098
O14 -0.00138 -0.00520 0.00429
O15 -0.00069 -0.00035 -0.00027
O16 -0.00207 0.00269 -0.00337
O17 -0.00028 -0.00055 0.00147
O18 -0.00533 0.00105 -0.00654
O19 -0.01441 0.00461 0.00005
O20 -0.00164 -0.00102 0.00218
O21 -0.00139 0.00418 0.00171
O22 -0.00573 -0.01392 -0.00381
O23 -0.00476 -0.00970 0.00442
O24 0.00066 0.00127 -0.00239
Al1 -0.00109 -0.00367 0.00485
Al2 0.00120 -0.00531 -0.00103
Al3 -0.00961 0.00460 -0.00231
Al4 -0.00180 0.00438 0.00152
Al5 0.00101 0.00201 -0.00379
Al6 0.00101 -0.00247 0.00106
Al7 0.01865 0.00050 -0.01094
Al8 0.00176 -0.00207 0.00053
Al9 0.00245 0.00446 -0.00157
Al10 -0.01038 -0.00659 -0.00207
P1 -0.00444 -0.00193 0.00946
P2 0.00574 0.00470 0.00269
P3 -0.00573 0.00429 0.00796
P4 0.00291 0.00141 0.00388

N1 moved by 0.00465 0.01426 -0.00001
N1 -0.35776 -0.92775 1.23765
N2 0.00515 0.00674 0.00434
N3 -0.00121 0.00441 0.00158
N4 0.00223 -0.00434 -0.00018
N5 -0.01075 -0.00110 0.00020
N6 0.34977 0.89009 -1.23522
O1 0.00935 0.00804 -0.00341
O2 -0.00292 -0.00560 0.00271
O3 -0.00601 0.00396 -0.00787
O4 0.00268 0.00718 -0.00175
O5 0.00539 -0.00239 -0.00893
O6 -0.00050 0.00108 -0.00164
O7 0.00404 -0.00112 0.00307
O8 0.00032 -0.00264 0.00109
O9 -0.00056 0.00147 -0.00071
O10 -0.00063 -0.00136 -0.00101
O11 0.00207 0.00216 -0.00196
O12 0.00401 -0.01207 0.00256
O13 0.00074 0.00400 0.00055
O14 0.00010 -0.00738 0.00558
O15 -0.00098 -0.00036 -0.00072
O16 -0.00185 0.00300 -0.00334
O17 0.00092 0.00022 -0.00092
O18 -0.00643 0.00131 -0.00702
O19 -0.01468 0.00488 -0.00127
O20 -0.00114 -0.00139 0.00178
O21 -0.00051 0.00557 0.00335
O22 -0.00941 -0.00751 -0.00096
O23 0.01520 0.02013 0.00398
O24 0.00142 -0.00056 -0.00138
Al1 -0.00350 -0.00384 0.00710
Al2 0.00068 -0.00463 0.00169
Al3 -0.00014 0.01018 0.00195
Al4 -0.00287 0.00441 0.00102
Al5 0.00005 0.00319 -0.00668
Al6 0.00101 -0.00227 0.00197
Al7 0.01460 -0.00434 -0.01090
Al8 0.00230 -0.00193 0.00055
Al9 0.00230 0.00413 -0.00152
Al10 -0.00767 -0.00410 -0.00347
P1 -0.00092 -0.00084 0.00918
P2 0.01092 0.00770 0.00719
P3 -0.00315 0.00364 -0.00022
P4 -0.00168 0.00004 0.00188

N1 moved by -0.00465 -0.01426 0.00001
N1 0.25380 0.65375 -0.89317
N2 0.00777 0.00036 0.00034
N3 -0.00124 0.00446 0.00145
N4 0.00226 -0.00440 -0.00008
N5 -0.00701 -0.00519 -0.00313
N6 -0.25532 -0.62125 0.89938
O1 0.00928 0.00794 -0.00495
O2 0.00081 0.00222 0.00073
O3 0.00737 -0.00536 0.00723
O4 0.00239 0.00793 -0.00022
O5 0.00428 -0.00346 -0.01054
O6 0.00096 0.00161 -0.00015
O7 0.00961 0.00239 0.00105
O8 0.00078 -0.00141 -0.00019
O9 -0.00139 0.00082 0.00072
O10 0.00094 -0.00065 -0.00020
O11 -0.00105 -0.00162 -0.00364
O12 0.00516 -0.01301 0.00533
O13 0.00095 0.00382 -0.00180
O14 -0.00149 -0.00544 0.00514
O15 -0.00174 0.00093 -0.00029
O16 -0.00192 0.00213 -0.00334
O17 0.00025 -0.00146 0.00245
O18 -0.00576 0.00125 -0.00790
O19 -0.01447 0.00358 0.00057
O20 -0.00066 -0.00066 0.00175
O21 -0.00131 0.00482 0.00163
O22 -0.00704 -0.01179 -0.00483
O23 -0.01270 -0.01618 0.00460
O24 0.00133 -0.00080 -0.00091
Al1 0.00062 -0.00012 -0.00004
Al2 0.00014 -0.00578 -0.00240
Al3 -0.00073 -0.00373 -0.00700
Al4 -0.00077 0.00426 -0.00012
Al5 0.00021 0.00150 -0.00303
Al6 0.00111 -0.00099 -0.00030
Al7 0.01535 0.00231 -0.00863
Al8 0.00238 -0.00230 0.00055
Al9 0.00062 0.00037 -0.00063
Al10 -0.01001 -0.00533 0.00079
P1 -0.00494 -0.00165 0.01292
P2 0.00420 0.00493 0.00068
P3 -0.00360 0.00140 0.00804
P4 0.00053 -0.00022 0.00206

N1 moved by 0.00462 0.00108 0.01423
N1 0.26670 0.69208 -1.02553
N2 0.00571 0.00456 0.00248
N3 -0.00128 0.00454 0.00145
N4 0.00229 -0.00451 -0.00009
N5 -0.00958 -0.00185 -0.00073
N6 -0.28139 -0.69674 0.98487
O1 0.00991 0.00788 -0.00530
O2 -0.01530 -0.00174 0.01574
O3 0.01270 -0.01490 0.01205
O4 0.00241 0.00787 -0.00016
O5 0.00804 0.00088 -0.00961
O6 0.00034 0.00191 -0.00045
O7 0.00904 0.00164 0.00458
O8 0.00101 -0.00297 0.00072
O9 -0.00131 0.00183 0.00129
O10 0.00096 -0.00130 -0.00055
O11 -0.00326 -0.00133 0.00056
O12 0.00455 -0.01249 0.00411
O13 0.00082 0.00394 -0.00036
O14 -0.00152 -0.00357 0.00403
O15 -0.00147 -0.00058 -0.00043
O16 -0.00187 0.00194 -0.00244
O17 0.00086 0.00004 0.00210
O18 -0.00559 0.00153 -0.00819
O19 -0.01340 0.00640 0.00168
O20 -0.00130 -0.00051 0.00232
O21 0.00034 0.00554 0.00201
O22 -0.00501 -0.01295 -0.00409
O23 0.00586 0.00895 0.00325
O24 0.00169 -0.00245 0.00010
Al1 -0.00124 -0.00400 0.00229
Al2 0.00171 -0.00619 -0.00069
Al3 0.00472 0.00790 0.00998
Al4 -0.00199 0.00125 -0.00206
Al5 -0.00244 0.00191 -0.01007
Al6 0.00156 -0.00130 -0.00036
Al7 0.01410 0.00280 -0.01372
Al8 0.00246 -0.00160 -0.00009
Al9 0.00134 0.00441 -0.00149
Al10 -0.00744 -0.00480 0.00217
P1 -0.00346 -0.00016 0.01549
P2 0.00691 0.00602 0.00290
P3 -0.00563 0.00087 0.01023
P4 -0.00155 -0.00080 -0.00007

N1 moved by -0.00462 -0.00108 -0.01423
N1 -0.34255 -0.91643 1.39078
N2 0.00725 0.00248 0.00217
N3 -0.00117 0.00434 0.00157
N4 0.00221 -0.00424 -0.00018
N5 -0.00813 -0.00448 -0.00226
N6 0.34795 0.91612 -1.34096
O1 0.00870 0.00810 -0.00306
O2 0.01344 -0.00185 -0.01257
O3 -0.01160 0.01382 -0.01284
O4 0.00267 0.00719 -0.00184
O5 0.00158 -0.00679 -0.01007
O6 0.00015 0.00079 -0.00142
O7 0.00427 -0.00044 -0.00052
O8 0.00009 -0.00117 0.00026
O9 -0.00063 0.00047 -0.00130
O10 -0.00062 -0.00074 -0.00069
O11 0.00417 0.00190 -0.00595
O12 0.00466 -0.01253 0.00373
O13 0.00088 0.00386 -0.00082
O14 0.00012 -0.00923 0.00664
O15 -0.00127 0.00110 -0.00064
O16 -0.00188 0.00320 -0.00421
O17 0.00038 -0.00118 -0.00062
O18 -0.00670 0.00107 -0.00671
O19 -0.01565 0.00217 -0.00240
O20 -0.00046 -0.00157 0.00117
O21 -0.00212 0.00488 0.00298
O22 -0.01136 -0.00635 -0.00163
O23 -0.00369 -0.00532 0.00508
O24 0.00107 0.00109 -0.00241
Al1 -0.00146 -0.00013 0.00473
Al2 -0.00094 -0.00420 0.00018
Al3 -0.00527 -0.00124 -0.01431
Al4 -0.00172 0.00732 0.00295
Al5 0.00248 0.00267 0.00014
Al6 0.00056 -0.00202 0.00206
Al7 0.01577 -0.00482 -0.00613
Al8 0.00225 -0.00259 0.00118
Al9 0.00159 0.00016 -0.00060
Al10 -0.01009 -0.00457 -0.00491
P1 -0.00202 -0.00223 0.00644
P2 0.00793 0.00648 0.00529
P3 -0.00115 0.00415 -0.00242
P4 0.00030 0.00071 0.00404

N2 moved by 0.01500 -0.00001 -0.00001
N1 -0.05512 -0.14576 0.20700
N2 -1.78600 -0.84872 -0.49413
N3 -0.00174 0.00429 0.00085
N4 0.00251 -0.00460 0.00009
N5 1.77679 0.85442 0.50038
N6 0.05221 0.14071 -0.20462
O1 0.00804 0.00587 -0.00395
O2 -0.00098 -0.00186 0.00148
O3 0.00144 -0.00062 0.00011
O4 0.00248 0.00725 -0.00040
O5 0.00493 -0.00291 -0.01016
O6 0.00021 0.00138 -0.00103
O7 0.00586 0.00046 0.00212
O8 0.00429 -0.00336 -0.00018
O9 -0.00084 0.00147 -0.00009
O10 -0.00008 -0.00126 -0.00107
O11 0.00064 0.00062 -0.00233
O12 0.00439 -0.01236 0.00359
O13 0.00152 0.00520 -0.00104
O14 -0.00065 -0.00568 0.00481
O15 -0.00104 0.00015 -0.00068
O16 -0.00155 0.00285 -0.00291
O17 0.00057 0.00023 0.00086
O18 -0.00590 0.00142 -0.00762
O19 -0.01451 0.00447 -0.00044
O20 -0.00058 0.00094 -0.00170
O21 0.00024 0.00475 0.00350
O22 -0.00810 -0.00899 -0.00247
O23 0.00013 0.00093 0.00356
O24 0.00137 -0.00071 -0.00106
Al1 -0.00129 -0.00244 0.00380
Al2 0.00230 -0.00602 0.00097
Al3 0.00061 0.00341 -0.00290
Al4 -0.00311 0.00323 -0.00047
Al5 0.00028 0.00305 -0.00469
Al6 0.00106 -0.00211 0.00071
Al7 0.01436 -0.00224 -0.01060
Al8 0.00142 -0.00186 0.00008
Al9 0.00077 0.00287 0.00062
Al10 -0.00780 -0.00543 -0.00067
P1 -0.00094 -0.00014 0.01096
P2 0.00734 0.00608 0.00463
P3 -0.00503 0.00102 0.00329
P4 -0.00056 -0.00002 0.00172

N2 moved by -0.01500 0.00001 0.00001
N1 -0.05696 -0.14239 0.20897
N2 1.65655 0.76283 0.44439
N3 -0.00071 0.00459 0.00220
N4 0.00199 -0.00413 -0.00037
N5 -1.65195 -0.76776 -0.44898
N6 0.05082 0.14357 -0.20335
O1 0.01057 0.01006 -0.00446
O2 -0.00110 -0.00167 0.00181
O3 -0.00016 -0.00080 -0.00085
O4 0.00260 0.00781 -0.00163
O5 0.00481 -0.00288 -0.00938
O6 0.00029 0.00135 -0.00076
O7 0.00757 0.00080 0.00186
O8 -0.00330 -0.00072 0.00115
O9 -0.00111 0.00082 0.00010
O10 0.00039 -0.00077 -0.00015
O11 0.00030 -0.00008 -0.00318
O12 0.00483 -0.01271 0.00430
O13 0.00022 0.00263 -0.00021
O14 -0.00078 -0.00709 0.00588
O15 -0.00169 0.00040 -0.00039
O16 -0.00219 0.00228 -0.00377
O17 0.00065 -0.00142 0.00064
O18 -0.00639 0.00118 -0.00733
O19 -0.01454 0.00417 -0.00016
O20 -0.00117 -0.00301 0.00519
O21 -0.00203 0.00559 0.00146
O22 -0.00827 -0.01039 -0.00337
O23 0.00197 0.00254 0.00512
O24 0.00138 -0.00060 -0.00126
Al1 -0.00139 -0.00162 0.00302
Al2 -0.00155 -0.00435 -0.00154
Al3 -0.00165 0.00246 -0.00102
Al4 -0.00053 0.00539 0.00135
Al5 -0.00028 0.00157 -0.00522
Al6 0.00102 -0.00122 0.00097
Al7 0.01553 0.00020 -0.00903
Al8 0.00325 -0.00232 0.00111
Al9 0.00213 0.00164 -0.00275
Al10 -0.00983 -0.00403 -0.00194
P1 -0.00479 -0.00234 0.01113
P2 0.00755 0.00644 0.00331
P3 -0.00167 0.00406 0.00474
P4 -0.00047 -0.00014 0.00234

N2 moved by 0.00465 0.01426 -0.00001
N1 -0.05778 -0.14073 0.20906
N2 -1.33701 -0.63445 -0.36752
N3 -0.00144 0.00475 0.00142
N4 0.00234 -0.00448 0.00010
N5 1.33943 0.61842 0.37365
N6 0.04879 0.14493 -0.20108
O1 0.00928 0.01132 -0.00489
O2 -0.00100 -0.00205 0.00150
O3 0.00115 -0.00070 0.00036
O4 0.00237 0.00758 0.00013
O5 0.00494 -0.00281 -0.00979
O6 0.00026 0.00145 -0.00088
O7 0.00731 -0.00081 0.00207
O8 0.00021 -0.00354 0.00094
O9 -0.00091 0.00138 -0.00016
O10 -0.00008 -0.00124 -0.00093
O11 0.00047 0.00072 -0.00267
O12 0.00439 -0.01252 0.00392
O13 0.00022 0.00500 -0.00068
O14 -0.00058 -0.00552 0.00477
O15 -0.00100 0.00018 -0.00059
O16 -0.00182 0.00319 -0.00303
O17 0.00033 -0.00017 0.00083
O18 -0.00446 0.00121 -0.00768
O19 -0.01462 0.00447 -0.00035
O20 -0.00085 0.00082 -0.00379
O21 -0.00184 0.00971 0.00130
O22 -0.00817 -0.00913 -0.00233
O23 0.00038 0.00124 0.00276
O24 0.00136 -0.00051 -0.00104
Al1 -0.00119 -0.00240 0.00377
Al2 0.00212 -0.00482 -0.00077
Al3 0.00074 0.00393 -0.00245
Al4 -0.00261 0.00335 0.00098
Al5 0.00079 0.00084 -0.00370
Al6 0.00113 -0.00209 0.00075
Al7 0.01511 -0.00205 -0.00996
Al8 0.00147 -0.00281 -0.00130
Al9 0.00078 0.00308 0.00017
Al10 -0.00847 -0.00451 -0.00155
P1 -0.00284 0.00237 0.01110
P2 0.00744 0.00607 0.00397
P3 -0.00574 0.00170 0.00230
P4 -0.00044 -0.00039 0.00119

N2 moved by -0.00465 -0.01426 0.00001
N1 -0.05425 -0.14739 0.20685
N2 1.26034 0.63155 0.34401
N3 -0.00100 0.00413 0.00160
N4 0.00215 -0.00426 -0.00035
N5 -1.26743 -0.61482 -0.34836
N6 0.05429 0.13929 -0.20686
O1 0.00947 0.00469 -0.00347
O2 -0.00110 -0.00149 0.00180
O3 0.00013 -0.00074 -0.00106
O4 0.00271 0.00750 -0.00214
O5 0.00480 -0.00297 -0.00971
O6 0.00024 0.00129 -0.00092
O7 0.00622 0.00199 0.00193
O8 0.00093 -0.00062 -0.00002
O9 -0.00103 0.00091 0.00016
O10 0.00040 -0.00080 -0.00030
O11 0.00047 -0.00017 -0.00286
O12 0.00483 -0.01255 0.00399
O13 0.00140 0.00283 -0.00052
O14 -0.00080 -0.00719 0.00592
O15 -0.00174 0.00037 -0.00047
O16 -0.00195 0.00195 -0.00365
O17 0.00087 -0.00102 0.00067
O18 -0.00778 0.00135 -0.00723
O19 -0.01446 0.00417 -0.00025
O20 -0.00094 -0.00291 0.00735
O21 -0.00006 0.00093 0.00359
O22 -0.00819 -0.01019 -0.00347
O23 0.00171 0.00223 0.00585
O24 0.00138 -0.00080 -0.00129
Al1 -0.00147 -0.00167 0.00307
Al2 -0.00132 -0.00550 0.00010
Al3 -0.00172 0.00199 -0.00145
Al4 -0.00107 0.00525 -0.00002
Al5 -0.00058 0.00373 -0.00624
Al6 0.00096 -0.00124 0.00093
Al7 0.01485 -0.00001 -0.00967
Al8 0.00325 -0.00141 0.00242
Al9 0.00211 0.00144 -0.00227
Al10 -0.00911 -0.00488 -0.00111
P1 -0.00301 -0.00477 0.01102
P2 0.00747 0.00644 0.00393
P3 -0.00135 0.00306 0.00557
P4 -0.00062 0.00024 0.00286

N2 moved by 0.00462 0.00108 0.01423
N1 -0.05722 -0.14184 0.20818
N2 -1.04888 -0.49531 -0.28546
N3 -0.00129 0.00483 0.00145
N4 0.00228 -0.00457 0.00007
N5 1.04972 0.49904 0.27797
N6 0.05042 0.14316 -0.20278
O1 0.00855 0.00597 -0.00392
O2 -0.00105 -0.00188 0.00156
O3 0.00016 -0.00074 0.00119
O4 0.00198 0.00751 -0.00101
O5 0.00487 -0.00266 -0.01005
O6 0.00024 0.00144 -0.00100
O7 0.00499 0.00052 0.00268
O8 -0.00068 -0.00258 0.00081
O9 -0.00083 0.00106 0.00005
O10 0.00021 -0.00108 -0.00096
O11 0.00061 0.00049 -0.00249
O12 0.00451 -0.01233 0.00382
O13 0.00159 0.00565 -0.00060
O14 -0.00074 -0.00596 0.00503
O15 -0.00113 0.00031 -0.00075
O16 -0.00189 0.00277 -0.00281
O17 0.00060 -0.00012 0.00080
O18 -0.00721 -0.00011 -0.00644
O19 -0.01457 0.00441 -0.00037
O20 0.00018 -0.00182 0.00455
O21 0.00061 0.00371 0.00321
O22 -0.00798 -0.00930 -0.00266
O23 0.00102 0.00083 0.00240
O24 0.00127 -0.00097 -0.00120
Al1 -0.00125 -0.00216 0.00347
Al2 0.00193 -0.00672 0.00077
Al3 0.00076 0.00388 -0.00150
Al4 -0.00365 0.00421 -0.00026
Al5 -0.00174 0.00199 -0.00362
Al6 0.00114 -0.00165 0.00076
Al7 0.01444 -0.00202 -0.01071
Al8 0.00271 -0.00257 -0.00117
Al9 0.00046 0.00183 0.00043
Al10 -0.00781 -0.00589 -0.00099
P1 0.00000 0.00083 0.01144
P2 0.00742 0.00594 0.00426
P3 -0.00418 0.00145 0.00357
P4 -0.00064 0.00043 0.00223

N2 moved by -0.00462 -0.00108 -0.01423
N1 -0.05485 -0.14625 0.20778
N2 1.01673 0.47875 0.30529
N3 -0.00114 0.00406 0.00158
N4 0.00221 -0.00418 -0.00033
N5 -1.02244 -0.48173 -0.29629
N6 0.05258 0.14113 -0.20511
O1 0.01004 0.01006 -0.00446
O2 -0.00104 -0.00167 0.00174
O3 0.00111 -0.00070 -0.00195
O4 0.00308 0.00757 -0.00103
O5 0.00488 -0.00311 -0.00948
O6 0.00026 0.00129 -0.00080
O7 0.00843 0.00073 0.00130
O8 0.00179 -0.00155 0.00008
O9 -0.00111 0.00122 -0.00004
O10 0.00013 -0.00095 -0.00027
O11 0.00034 0.00007 -0.00303
O12 0.00471 -0.01273 0.00409
O13 0.00013 0.00221 -0.00060
O14 -0.00070 -0.00679 0.00565
O15 -0.00162 0.00024 -0.00031
O16 -0.00188 0.00236 -0.00386
O17 0.00061 -0.00107 0.00070
O18 -0.00512 0.00264 -0.00852
O19 -0.01449 0.00423 -0.00023
O20 -0.00185 -0.00034 -0.00084
O21 -0.00239 0.00669 0.00174
O22 -0.00841 -0.01005 -0.00315
O23 0.00117 0.00262 0.00616
O24 0.00147 -0.00036 -0.00111
Al1 -0.00142 -0.00190 0.00336
Al2 -0.00116 -0.00368 -0.00136
Al3 -0.00168 0.00208 -0.00235
Al4 -0.00006 0.00446 0.00115
Al5 0.00168 0.00254 -0.00633
Al6 0.00096 -0.00165 0.00092
Al7 0.01547 -0.00003 -0.00895
Al8 0.00207 -0.00164 0.00231
Al9 0.00240 0.00267 -0.00253
Al10 -0.00983 -0.00361 -0.00165
P1 -0.00561 -0.00322 0.01073
P2 0.00748 0.00656 0.00367
P3 -0.00253 0.00357 0.00446
P4 -0.00045 -0.00056 0.00182

N3 moved by 0.01500 -0.00001 -0.00001
N1 -0.05603 -0.14404 0.20791
N2 0.00595 0.00345 0.00241
N3 -0.23691 0.65577 0.03738
N4 0.22684 -0.65854 -0.03565
N5 -0.00821 -0.00360 -0.00229
N6 0.05152 0.14214 -0.20393
O1 0.00912 0.00801 -0.00520
O2 -0.00129 -0.00142 0.00133
O3 0.00125 -0.00094 -0.00032
O4 0.00332 0.00703 -0.00060
O5 0.00508 -0.00269 -0.00977
O6 0.00010 0.00196 -0.00035
O7 0.00717 0.00052 0.00188
O8 0.00089 -0.00263 0.00062
O9 -0.00184 0.00247 0.00000
O10 0.00002 -0.00177 0.00015
O11 0.00051 0.00105 -0.00284
O12 0.00474 -0.01231 0.00386
O13 0.00083 0.00390 -0.00070
O14 -0.00086 -0.00610 0.00503
O15 0.00462 0.00346 -0.00534
O16 -0.00197 0.00235 -0.00333
O17 -0.00020 0.00029 0.00084
O18 -0.00604 0.00062 -0.00660
O19 -0.01384 0.00452 -0.00081
O20 -0.00153 -0.00040 0.00166
O21 -0.00102 0.00506 0.00242
O22 -0.00777 -0.00952 -0.00292
O23 0.00096 0.00145 0.00417
O24 0.00361 -0.00078 0.00110
Al1 -0.00100 -0.00220 0.00432
Al2 0.00040 -0.00538 -0.00016
Al3 -0.00046 0.00307 -0.00059
Al4 0.00001 0.00415 -0.00003
Al5 0.00003 0.00275 -0.00510
Al6 0.00246 -0.00241 0.00057
Al7 0.01589 -0.00149 -0.00886
Al8 0.00116 -0.00030 0.00012
Al9 0.00243 0.00032 0.00122
Al10 -0.00899 -0.00509 -0.00113
P1 -0.00375 -0.00073 0.01025
P2 0.00640 0.00519 0.00355
P3 -0.00278 0.00214 0.00478
P4 -0.00084 0.00066 0.00090

N3 moved by -0.01500 0.00001 0.00001
N1 -0.05606 -0.14405 0.20804
N2 0.00698 0.00358 0.00222
N3 0.21631 -0.64799 -0.03486
N4 -0.20405 0.65103 0.03554
N5 -0.00948 -0.00272 -0.00068
N6 0.05149 0.14215 -0.20397
O1 0.00951 0.00797 -0.00321
O2 -0.00078 -0.00215 0.00198
O3 -0.00003 -0.00049 -0.00036
O4 0.00171 0.00804 -0.00140
O5 0.00468 -0.00308 -0.00978
O6 0.00042 0.00077 -0.00146
O7 0.00624 0.00069 0.00215
O8 0.00021 -0.00150 0.00030
O9 0.00001 -0.00009 0.00008
O10 0.00024 -0.00022 -0.00146
O11 0.00051 -0.00045 -0.00270
O12 0.00447 -0.01275 0.00402
O13 0.00087 0.00395 -0.00052
O14 -0.00058 -0.00663 0.00565
O15 -0.00758 -0.00315 0.00454
O16 -0.00183 0.00281 -0.00332
O17 0.00146 -0.00146 0.00067
O18 -0.00620 0.00195 -0.00834
O19 -0.01525 0.00412 0.00019
O20 -0.00020 -0.00162 0.00181
O21 -0.00075 0.00537 0.00255
O22 -0.00863 -0.00978 -0.00286
O23 0.00115 0.00200 0.00445
O24 -0.00081 -0.00056 -0.00332
Al1 -0.00162 -0.00188 0.00247
Al2 0.00042 -0.00498 -0.00045
Al3 -0.00046 0.00288 -0.00338
Al4 -0.00378 0.00436 0.00097
Al5 0.00005 0.00181 -0.00483
Al6 -0.00042 -0.00088 0.00110
Al7 0.01397 -0.00059 -0.01081
Al8 0.00367 -0.00390 0.00102
Al9 0.00026 0.00413 -0.00324
Al10 -0.00865 -0.00437 -0.00146
P1 -0.00192 -0.00165 0.01182
P2 0.00849 0.00731 0.00443
P3 -0.00399 0.00279 0.00319
P4 -0.00006 -0.00081 0.00316

N3 moved by 0.00465 0.01426 -0.00001
N1 -0.05602 -0.14407 0.20806
N2 0.00617 0.00384 0.00274
N3 0.58493 -1.77474 -0.09636
N4 -0.59069 1.76821 0.09962
N5 -0.00886 -0.00261 -0.00074
N6 0.05148 0.14214 -0.20403
O1 0.00954 0.00809 -0.00284
O2 -0.00110 -0.00133 0.00153
O3 0.00095 -0.00075 -0.00032
O4 0.00307 0.00754 -0.00059
O5 0.00461 -0.00296 -0.00909
O6 -0.00008 0.00124 -0.00041
O7 0.00704 0.00111 0.00141
O8 0.00080 -0.00158 0.00053
O9 -0.00065 0.00104 0.00007
O10 -0.00095 -0.00021 -0.00200
O11 -0.00063 -0.00050 -0.00245
O12 0.00435 -0.01236 0.00430
O13 0.00070 0.00404 -0.00049
O14 -0.00042 -0.00664 0.00552
O15 0.00442 0.00467 -0.00500
O16 -0.00055 0.00214 -0.00353
O17 -0.00119 -0.00027 0.00028
O18 -0.00563 0.00145 -0.00760
O19 -0.01422 0.00448 0.00070
O20 -0.00131 0.00018 0.00178
O21 -0.00070 0.00506 0.00241
O22 -0.00766 -0.01105 -0.00383
O23 0.00108 0.00181 0.00411
O24 0.00207 -0.00025 -0.00032
Al1 -0.00176 -0.00158 0.00345
Al2 0.00166 -0.00647 -0.00027
Al3 -0.00055 0.00261 -0.00129
Al4 -0.00079 0.00524 0.00097
Al5 -0.00012 0.00216 -0.00487
Al6 0.00257 -0.00063 0.00171
Al7 0.01588 -0.00010 -0.00952
Al8 0.00053 -0.00301 0.00057
Al9 0.00146 0.00031 0.00091
Al10 -0.00788 -0.00449 -0.00275
P1 -0.00361 -0.00180 0.01155
P2 0.00815 0.00605 0.00248
P3 -0.00533 0.00347 0.00321
P4 -0.00077 0.00050 0.00033

N3 moved by -0.00465 -0.01426 0.00001
N1 -0.05606 -0.14402 0.20790
N2 0.00677 0.00318 0.00188
N3 -0.51481 1.65494 0.08961
N4 0.52269 -1.64817 -0.09022
N5 -0.00880 -0.00372 -0.00225
N6 0.05153 0.14215 -0.20388
O1 0.00907 0.00792 -0.00557
O2 -0.00100 -0.00218 0.00173
O3 0.00035 -0.00073 -0.00036
O4 0.00202 0.00749 -0.00142
O5 0.00515 -0.00281 -0.01044
O6 0.00058 0.00153 -0.00135
O7 0.00641 0.00012 0.00259
O8 0.00034 -0.00257 0.00042
O9 -0.00140 0.00124 -0.00010
O10 0.00123 -0.00187 0.00079
O11 0.00156 0.00111 -0.00304
O12 0.00487 -0.01269 0.00361
O13 0.00100 0.00383 -0.00075
O14 -0.00102 -0.00605 0.00511
O15 -0.00723 -0.00419 0.00401
O16 -0.00321 0.00298 -0.00314
O17 0.00235 -0.00087 0.00123
O18 -0.00660 0.00111 -0.00730
O19 -0.01479 0.00416 -0.00132
O20 -0.00048 -0.00227 0.00171
O21 -0.00108 0.00537 0.00256
O22 -0.00871 -0.00826 -0.00197
O23 0.00103 0.00162 0.00447
O24 0.00077 -0.00114 -0.00190
Al1 -0.00092 -0.00250 0.00347
Al2 -0.00084 -0.00393 -0.00034
Al3 -0.00043 0.00334 -0.00249
Al4 -0.00284 0.00338 -0.00009
Al5 0.00019 0.00243 -0.00506
Al6 -0.00043 -0.00283 -0.00008
Al7 0.01407 -0.00203 -0.01006
Al8 0.00407 -0.00109 0.00047
Al9 0.00150 0.00417 -0.00299
Al10 -0.00976 -0.00503 0.00013
P1 -0.00212 -0.00059 0.01050
P2 0.00669 0.00641 0.00542
P3 -0.00143 0.00144 0.00478
P4 -0.00029 -0.00041 0.00363

N3 moved by 0.00462 0.00108 0.01423
N1 -0.05598 -0.14400 0.20788
N2 0.00568 0.00363 0.00250
N3 0.00556 -0.02986 -0.01431
N4 -0.00764 0.02952 0.00565
N5 -0.00888 -0.00140 0.00033
N6 0.05149 0.14206 -0.20382
O1 0.00950 0.00748 -0.00254
O2 -0.00136 -0.00209 0.00167
O3 0.00149 -0.00070 -0.00003
O4 0.00301 0.00750 -0.00126
O5 0.00524 -0.00296 -0.01013
O6 0.00084 0.00140 -0.00082
O7 0.00675 0.00089 0.00181
O8 0.00073 -0.00177 0.00051
O9 -0.00140 0.00155 0.00047
O10 0.00288 -0.00348 0.00260
O11 0.00067 0.00032 -0.00278
O12 0.00498 -0.01308 0.00427
O13 0.00073 0.00375 -0.00076
O14 -0.00082 -0.00623 0.00480
O15 -0.00292 -0.00046 -0.00117
O16 -0.00160 0.00237 -0.00322
O17 0.00001 -0.00038 0.00105
O18 -0.00596 0.00149 -0.00736
O19 -0.01392 0.00358 -0.00152
O20 -0.00114 -0.00106 0.00130
O21 -0.00094 0.00489 0.00224
O22 -0.00810 -0.01040 -0.00337
O23 0.00092 0.00185 0.00443
O24 0.00385 0.00030 0.00047
Al1 -0.00006 -0.00101 0.00420
Al2 0.00051 -0.00515 -0.00046
Al3 -0.00066 0.00299 -0.00219
Al4 -0.00160 0.00424 0.00013
Al5 0.00024 0.00235 -0.00509
Al6 0.00138 -0.00186 0.00067
Al7 0.01606 -0.00082 -0.00948
Al8 0.00141 -0.00235 0.00120
Al9 0.00364 0.00493 -0.00075
Al10 -0.00926 -0.00472 -0.00062
P1 -0.00319 -0.00184 0.01114
P2 0.00546 0.00721 0.00433
P3 -0.00366 0.00277 0.00578
P4 -0.00400 -0.00146 0.00217

N3 moved by -0.00462 -0.00108 -0.01423
N1 -0.05610 -0.14409 0.20807
N2 0.00730 0.00338 0.00211
N3 -0.01724 0.06756 0.02013
N4 0.02113 -0.06702 -0.00869
N5 -0.00881 -0.00499 -0.00336
N6 0.05152 0.14224 -0.20408
O1 0.00916 0.00853 -0.00596
O2 -0.00074 -0.00145 0.00161
O3 -0.00019 -0.00074 -0.00066
O4 0.00204 0.00757 -0.00079
O5 0.00451 -0.00282 -0.00940
O6 -0.00033 0.00135 -0.00099
O7 0.00667 0.00033 0.00222
O8 0.00038 -0.00237 0.00044
O9 -0.00050 0.00080 -0.00046
O10 -0.00248 0.00132 -0.00376
O11 0.00030 0.00027 -0.00273
O12 0.00423 -0.01197 0.00361
O13 0.00095 0.00410 -0.00046
O14 -0.00061 -0.00649 0.00585
O15 0.00025 0.00101 0.00002
O16 -0.00220 0.00277 -0.00343
O17 0.00122 -0.00078 0.00046
O18 -0.00628 0.00107 -0.00755
O19 -0.01516 0.00509 0.00091
O20 -0.00062 -0.00095 0.00216
O21 -0.00083 0.00553 0.00274
O22 -0.00835 -0.00889 -0.00254
O23 0.00119 0.00160 0.00417
O24 -0.00097 -0.00164 -0.00271
Al1 -0.00260 -0.00308 0.00266
Al2 0.00030 -0.00522 -0.00015
Al3 -0.00028 0.00296 -0.00167
Al4 -0.00212 0.00430 0.00079
Al5 -0.00016 0.00222 -0.00485
Al6 0.00070 -0.00149 0.00101
Al7 0.01388 -0.00128 -0.01019
Al8 0.00333 -0.00181 -0.00010
Al9 -0.00078 -0.00047 -0.00117
Al10 -0.00838 -0.00475 -0.00202
P1 -0.00251 -0.00054 0.01090
P2 0.00944 0.00527 0.00364
P3 -0.00319 0.00220 0.00221
P4 0.00287 0.00133 0.00195

N4 moved by 0.01500 -0.00001 -0.00001
N1 -0.05606 -0.14405 0.20802
N2 0.00673 0.00353 0.00227
N3 0.20508 -0.65163 -0.03388
N4 -0.21473 0.64814 0.03022
N5 -0.00910 -0.00326 -0.00146
N6 0.05151 0.14218 -0.20398
O1 0.00984 0.00797 -0.00397
O2 -0.00096 -0.00202 0.00186
O3 0.00022 -0.00045 -0.00046
O4 0.00212 0.00809 -0.00104
O5 0.00469 -0.00302 -0.00967
O6 0.00098 0.00101 -0.00194
O7 0.00613 0.00056 0.00234
O8 0.00014 -0.00161 0.00025
O9 0.00431 0.00186 0.00236
O10 0.00077 -0.00055 -0.00053
O11 0.00127 -0.00025 -0.00273
O12 0.00453 -0.01262 0.00392
O13 0.00057 0.00401 -0.00039
O14 -0.00070 -0.00655 0.00542
O15 -0.00277 0.00040 0.00079
O16 -0.00142 0.00320 -0.00320
O17 0.00225 -0.00155 0.00086
O18 -0.00601 0.00238 -0.00847
O19 -0.01507 0.00414 -0.00010
O20 -0.00035 -0.00179 0.00177
O21 -0.00081 0.00535 0.00235
O22 -0.00691 -0.01028 0.00034
O23 0.00110 0.00192 0.00442
O24 0.00101 -0.00018 -0.00173
Al1 -0.00155 -0.00132 0.00299
Al2 0.00027 -0.00434 -0.00044
Al3 -0.00027 0.00304 -0.00278
Al4 -0.00387 0.00546 0.00065
Al5 0.00013 0.00175 -0.00479
Al6 0.00203 -0.00077 0.00186
Al7 0.01559 -0.00102 -0.01061
Al8 0.00427 -0.00292 0.00082
Al9 0.00077 0.00376 -0.00273
Al10 -0.00856 -0.00426 -0.00219
P1 -0.00166 -0.00171 0.01189
P2 0.00835 0.00667 0.00429
P3 -0.00380 0.00260 0.00421
P4 -0.00011 -0.00192 0.00311

N4 moved by -0.01500 0.00001 0.00001
N1 -0.05603 -0.14403 0.20793
N2 0.00621 0.00350 0.00237
N3 -0.22580 0.65920 0.03684
N4 0.23744 -0.65571 -0.03057
N5 -0.00859 -0.00307 -0.00151
N6 0.05150 0.14212 -0.20393
O1 0.00878 0.00802 -0.00444
O2 -0.00114 -0.00153 0.00145
O3 0.00104 -0.00098 -0.00023
O4 0.00292 0.00698 -0.00098
O5 0.00508 -0.00276 -0.00988
O6 -0.00048 0.00173 0.00018
O7 0.00729 0.00064 0.00169
O8 0.00096 -0.00252 0.00068
O9 -0.00594 0.00057 -0.00216
O10 -0.00045 -0.00148 -0.00072
O11 -0.00023 0.00083 -0.00284
O12 0.00470 -0.01245 0.00398
O13 0.00113 0.00385 -0.00083
O14 -0.00074 -0.00619 0.00528
O15 -0.00004 0.00006 -0.00179
O16 -0.00242 0.00194 -0.00347
O17 -0.00106 0.00040 0.00062
O18 -0.00626 0.00020 -0.00648
O19 -0.01401 0.00447 -0.00059
O20 -0.00139 -0.00026 0.00170
O21 -0.00096 0.00509 0.00264
O22 -0.00948 -0.00901 -0.00616
O23 0.00102 0.00153 0.00420
O24 0.00174 -0.00118 -0.00057
Al1 -0.00103 -0.00276 0.00378
Al2 0.00049 -0.00602 -0.00017
Al3 -0.00066 0.00291 -0.00115
Al4 0.00010 0.00304 0.00032
Al5 -0.00006 0.00281 -0.00515
Al6 0.00001 -0.00250 -0.00017
Al7 0.01426 -0.00104 -0.00904
Al8 0.00054 -0.00127 0.00031
Al9 0.00203 0.00076 0.00066
Al10 -0.00908 -0.00519 -0.00041
P1 -0.00400 -0.00067 0.01017
P2 0.00647 0.00584 0.00369
P3 -0.00295 0.00231 0.00373
P4 -0.00092 0.00179 0.00096

N4 moved by 0.00465 0.01426 -0.00001
N1 -0.05605 -0.14402 0.20785
N2 0.00633 0.00348 0.00218
N3 -0.52110 1.64804 0.09080
N4 0.51607 -1.65513 -0.09256
N5 -0.00891 -0.00277 -0.00104
N6 0.05157 0.14217 -0.20386
O1 0.00903 0.00814 -0.00601
O2 -0.00109 -0.00202 0.00157
O3 0.00042 -0.00084 -0.00045
O4 0.00200 0.00736 -0.00115
O5 0.00517 -0.00277 -0.01051
O6 0.00096 0.00175 -0.00155
O7 0.00616 0.00029 0.00256
O8 0.00017 -0.00281 0.00024
O9 0.00252 0.00371 0.00212
O10 0.00007 -0.00116 -0.00114
O11 0.00207 0.00154 -0.00309
O12 0.00483 -0.01267 0.00363
O13 0.00094 0.00396 -0.00080
O14 -0.00109 -0.00592 0.00489
O15 -0.00122 -0.00051 -0.00017
O16 -0.00295 0.00356 -0.00308
O17 0.00202 -0.00055 0.00130
O18 -0.00580 0.00210 -0.00763
O19 -0.01461 0.00466 0.00029
O20 -0.00051 -0.00089 0.00172
O21 -0.00110 0.00546 0.00242
O22 -0.00881 -0.00834 -0.00191
O23 0.00091 0.00147 0.00439
O24 0.00147 -0.00098 -0.00117
Al1 -0.00047 -0.00183 0.00428
Al2 0.00043 -0.00438 -0.00050
Al3 -0.00009 0.00356 -0.00183
Al4 -0.00278 0.00411 -0.00064
Al5 0.00026 0.00247 -0.00487
Al6 0.00033 -0.00323 0.00016
Al7 0.01413 -0.00254 -0.01023
Al8 0.00520 0.00015 -0.00016
Al9 0.00020 0.00297 -0.00058
Al10 -0.00962 -0.00530 -0.00007
P1 -0.00206 -0.00057 0.01091
P2 0.00637 0.00659 0.00575
P3 -0.00136 0.00094 0.00518
P4 -0.00004 0.00073 0.00266

N4 moved by -0.00465 -0.01426 0.00001
N1 -0.05603 -0.14407 0.20810
N2 0.00661 0.00355 0.00246
N3 0.59109 -1.76794 -0.09743
N4 -0.58408 1.77506 0.10195
N5 -0.00877 -0.00357 -0.00195
N6 0.05144 0.14212 -0.20404
O1 0.00960 0.00783 -0.00239
O2 -0.00100 -0.00152 0.00169
O3 0.00088 -0.00060 -0.00023
O4 0.00309 0.00768 -0.00084
O5 0.00461 -0.00299 -0.00902
O6 -0.00049 0.00105 -0.00019
O7 0.00728 0.00093 0.00145
O8 0.00097 -0.00134 0.00071
O9 -0.00447 -0.00138 -0.00209
O10 0.00022 -0.00090 -0.00008
O11 -0.00110 -0.00092 -0.00242
O12 0.00440 -0.01237 0.00426
O13 0.00075 0.00390 -0.00044
O14 -0.00033 -0.00678 0.00573
O15 -0.00143 0.00108 -0.00095
O16 -0.00087 0.00152 -0.00359
O17 -0.00086 -0.00058 0.00023
O18 -0.00641 0.00050 -0.00728
O19 -0.01440 0.00399 -0.00091
O20 -0.00128 -0.00118 0.00177
O21 -0.00068 0.00496 0.00255
O22 -0.00757 -0.01097 -0.00397
O23 0.00120 0.00197 0.00420
O24 0.00129 -0.00034 -0.00111
Al1 -0.00221 -0.00223 0.00267
Al2 0.00038 -0.00599 -0.00012
Al3 -0.00088 0.00240 -0.00199
Al4 -0.00087 0.00450 0.00148
Al5 -0.00018 0.00212 -0.00507
Al6 0.00188 -0.00022 0.00147
Al7 0.01588 0.00041 -0.00936
Al8 -0.00061 -0.00427 0.00124
Al9 0.00274 0.00151 -0.00146
Al10 -0.00803 -0.00420 -0.00254
P1 -0.00366 -0.00181 0.01114
P2 0.00841 0.00581 0.00214
P3 -0.00547 0.00403 0.00287
P4 -0.00105 -0.00079 0.00131

N4 moved by 0.00462 0.00108 0.01423
N1 -0.05607 -0.14409 0.20804
N2 0.00676 0.00367 0.00241
N3 -0.02023 0.06767 0.01010
N4 0.01287 -0.06997 -0.02324
N5 -0.00902 -0.00350 -0.00177
N6 0.05149 0.14223 -0.20405
O1 0.00938 0.00820 -0.00355
O2 -0.00079 -0.00155 0.00153
O3 0.00006 -0.00053 -0.00067
O4 0.00214 0.00779 -0.00068
O5 0.00453 -0.00283 -0.00972
O6 -0.00032 0.00114 -0.00078
O7 0.00664 0.00028 0.00231
O8 0.00032 -0.00260 0.00048
O9 0.00260 0.00224 0.00137
O10 -0.00072 -0.00008 -0.00138
O11 0.00031 0.00049 -0.00215
O12 0.00435 -0.01227 0.00367
O13 0.00098 0.00398 -0.00064
O14 -0.00080 -0.00630 0.00507
O15 -0.00105 0.00017 -0.00004
O16 -0.00203 0.00276 -0.00281
O17 0.00124 -0.00070 0.00082
O18 -0.00622 0.00091 -0.00739
O19 -0.01513 0.00651 0.00447
O20 -0.00080 -0.00102 0.00203
O21 -0.00118 0.00527 0.00214
O22 -0.00557 -0.00939 0.00268
O23 0.00116 0.00168 0.00394
O24 0.00088 -0.00096 -0.00126
Al1 -0.00226 -0.00168 0.00388
Al2 0.00037 -0.00520 -0.00002
Al3 -0.00042 0.00274 -0.00167
Al4 -0.00182 0.00461 0.00018
Al5 0.00010 0.00256 -0.00460
Al6 0.00203 -0.00126 0.00091
Al7 0.01535 -0.00171 -0.01022
Al8 0.00331 -0.00157 -0.00025
Al9 0.00028 0.00051 -0.00127
Al10 -0.00932 -0.00522 -0.00107
P1 -0.00256 -0.00042 0.01065
P2 0.00941 0.00622 0.00432
P3 -0.00222 0.00183 0.00566
P4 0.00195 -0.00065 0.00252

N4 moved by -0.00462 -0.00108 -0.01423
N1 -0.05602 -0.14400 0.20792
N2 0.00619 0.00336 0.00223
N3 0.00889 -0.03024 -0.00424
N4 0.00061 0.03246 0.02026
N5 -0.00867 -0.00283 -0.00121
N6 0.05152 0.14206 -0.20386
O1 0.00926 0.00779 -0.00492
O2 -0.00129 -0.00200 0.00175
O3 0.00122 -0.00091 -0.00001
O4 0.00292 0.00727 -0.00135
O5 0.00521 -0.00294 -0.00981
O6 0.00082 0.00161 -0.00104
O7 0.00679 0.00092 0.00173
O8 0.00080 -0.00155 0.00047
O9 -0.00442 0.00013 -0.00135
O10 0.00104 -0.00198 0.00013
O11 0.00067 0.00011 -0.00334
O12 0.00486 -0.01278 0.00419
O13 0.00071 0.00387 -0.00057
O14 -0.00062 -0.00641 0.00558
O15 -0.00168 0.00034 -0.00104
O16 -0.00175 0.00239 -0.00386
O17 0.00002 -0.00047 0.00070
O18 -0.00602 0.00162 -0.00750
O19 -0.01400 0.00229 -0.00485
O20 -0.00096 -0.00104 0.00144
O21 -0.00059 0.00514 0.00284
O22 -0.01102 -0.00993 -0.00883
O23 0.00096 0.00177 0.00467
O24 0.00192 -0.00039 -0.00103
Al1 -0.00043 -0.00240 0.00300
Al2 0.00042 -0.00513 -0.00057
Al3 -0.00052 0.00321 -0.00221
Al4 -0.00186 0.00396 0.00074
Al5 -0.00002 0.00202 -0.00536
Al6 0.00004 -0.00211 0.00077
Al7 0.01456 -0.00039 -0.00946
Al8 0.00143 -0.00259 0.00138
Al9 0.00257 0.00400 -0.00074
Al10 -0.00832 -0.00426 -0.00156
P1 -0.00315 -0.00195 0.01137
P2 0.00557 0.00626 0.00370
P3 -0.00462 0.00313 0.00229
P4 -0.00302 0.00058 0.00153

N5 moved by 0.01500 -0.00001 -0.00001
N1 -0.05592 -0.14606 0.20733
N2 1.64956 0.77006 0.44956
N3 -0.00059 0.00420 0.00131
N4 0.00200 -0.00435 -0.00024
N5 -1.65910 -0.76453 -0.44845
N6 0.05200 0.14109 -0.20535
O1 0.01113 0.00853 -0.00353
O2 -0.00109 -0.00166 0.00183
O3 0.00016 -0.00085 -0.00095
O4 0.00254 0.00748 -0.00169
O5 0.00483 -0.00281 -0.00962
O6 0.00027 0.00135 -0.00084
O7 0.00863 -0.00034 0.00182
O8 0.00145 -0.00275 0.00008
O9 -0.00110 0.00091 0.00000
O10 0.00040 -0.00085 -0.00039
O11 0.00025 0.00001 -0.00291
O12 0.00477 -0.01254 0.00402
O13 0.00112 0.00468 -0.00087
O14 -0.00077 -0.00665 0.00549
O15 -0.00181 0.00033 -0.00014
O16 -0.00234 0.00227 -0.00362
O17 0.00076 -0.00109 0.00068
O18 -0.00656 0.00134 -0.00827
O19 -0.01460 0.00423 -0.00028
O20 -0.00139 -0.00241 0.00444
O21 -0.00121 0.00387 0.00230
O22 -0.00836 -0.00984 -0.00313
O23 0.00244 0.00202 0.00364
O24 0.00137 -0.00074 -0.00139
Al1 -0.00136 -0.00184 0.00337
Al2 -0.00139 -0.00532 -0.00036
Al3 -0.00143 0.00231 -0.00186
Al4 -0.00045 0.00542 0.00085
Al5 0.00044 0.00247 -0.00452
Al6 0.00105 -0.00133 0.00099
Al7 0.01557 -0.00025 -0.00972
Al8 0.00387 -0.00197 0.00081
Al9 0.00183 0.00192 -0.00276
Al10 -0.00953 -0.00373 -0.00207
P1 -0.00301 -0.00068 0.01214
P2 0.00761 0.00629 0.00372
P3 -0.00153 0.00165 0.00543
P4 -0.00055 0.00015 0.00308

N5 moved by -0.01500 0.00001 0.00001
N1 -0.05619 -0.14203 0.20864
N2 -1.77917 -0.85602 -0.49927
N3 -0.00187 0.00468 0.00177
N4 0.00250 -0.00437 -0.00004
N5 1.78398 0.85106 0.49988
N6 0.05099 0.14321 -0.20258
O1 0.00739 0.00757 -0.00495
O2 -0.00100 -0.00185 0.00146
O3 0.00113 -0.00058 0.00025
O4 0.00255 0.00757 -0.00034
O5 0.00493 -0.00298 -0.00992
O6 0.00023 0.00138 -0.00097
O7 0.00480 0.00158 0.00219
O8 -0.00025 -0.00135 0.00086
O9 -0.00084 0.00139 0.00001
O10 -0.00009 -0.00119 -0.00083
O11 0.00072 0.00055 -0.00259
O12 0.00444 -0.01252 0.00387
O13 0.00062 0.00316 -0.00037
O14 -0.00070 -0.00607 0.00514
O15 -0.00093 0.00021 -0.00091
O16 -0.00141 0.00285 -0.00305
O17 0.00046 -0.00009 0.00083
O18 -0.00573 0.00125 -0.00669
O19 -0.01446 0.00441 -0.00032
O20 -0.00042 0.00033 -0.00100
O21 -0.00059 0.00644 0.00268
O22 -0.00807 -0.00952 -0.00268
O23 -0.00031 0.00145 0.00500
O24 0.00138 -0.00060 -0.00092
Al1 -0.00131 -0.00225 0.00348
Al2 0.00214 -0.00504 -0.00024
Al3 0.00039 0.00356 -0.00207
Al4 -0.00322 0.00317 0.00006
Al5 -0.00033 0.00214 -0.00539
Al6 0.00104 -0.00198 0.00070
Al7 0.01435 -0.00177 -0.00992
Al8 0.00083 -0.00221 0.00037
Al9 0.00108 0.00261 0.00064
Al10 -0.00821 -0.00576 -0.00055
P1 -0.00260 -0.00177 0.00991
P2 0.00729 0.00622 0.00424
P3 -0.00504 0.00341 0.00259
P4 -0.00053 -0.00027 0.00096

N5 moved by 0.00465 0.01426 -0.00001
N1 -0.05680 -0.14237 0.20917
N2 1.26313 0.61570 0.34863
N3 -0.00144 0.00505 0.00334
N4 0.00208 -0.00393 -0.00051
N5 -1.26466 -0.63558 -0.34434
N6 0.05083 0.14375 -0.20332
O1 0.00684 0.01801 -0.00771
O2 -0.00098 -0.00158 0.00174
O3 0.00021 -0.00059 -0.00114
O4 0.00266 0.00740 -0.00202
O5 0.00471 -0.00302 -0.00991
O6 0.00023 0.00123 -0.00086
O7 0.00615 0.00290 0.00076
O8 0.00100 -0.00173 -0.00039
O9 -0.00109 0.00098 0.00022
O10 0.00033 -0.00083 -0.00036
O11 0.00007 -0.00036 -0.00273
O12 0.00478 -0.01252 0.00392
O13 0.00309 0.00555 -0.00167
O14 -0.00090 -0.00722 0.00577
O15 -0.00173 0.00036 -0.00030
O16 -0.00191 0.00200 -0.00349
O17 0.00092 -0.00109 0.00087
O18 -0.00753 0.00150 -0.00827
O19 -0.01443 0.00420 -0.00031
O20 -0.00065 -0.00105 0.00211
O21 0.00006 0.00283 0.00294
O22 -0.00755 -0.01042 -0.00343
O23 0.00192 0.00220 0.00547
O24 0.00134 -0.00071 -0.00123
Al1 -0.00151 -0.00173 0.00302
Al2 -0.00191 -0.00522 -0.00066
Al3 -0.00179 0.00197 -0.00164
Al4 -0.00038 0.00595 -0.00072
Al5 -0.00071 0.00411 -0.00537
Al6 0.00105 -0.00130 0.00069
Al7 0.01443 -0.00042 -0.01016
Al8 0.00334 -0.00133 0.00197
Al9 0.00191 0.00190 -0.00271
Al10 -0.00773 -0.00364 -0.00120
P1 -0.00173 -0.00274 0.01196
P2 0.00746 0.00646 0.00414
P3 -0.00261 0.00524 0.00472
P4 -0.00051 0.00007 0.00294

N5 moved by -0.00465 -0.01426 0.00001
N1 -0.05526 -0.14575 0.20677
N2 -1.34002 -0.61875 -0.37228
N3 -0.00100 0.00382 -0.00028
N4 0.00241 -0.00480 0.00024
N5 1.33668 0.63914 0.36975
N6 0.05220 0.14050 -0.20462
O1 0.01184 -0.00181 -0.00074
O2 -0.00111 -0.00197 0.00156
O3 0.00107 -0.00085 0.00045
O4 0.00241 0.00769 0.00001
O5 0.00503 -0.00277 -0.00959
O6 0.00028 0.00150 -0.00093
O7 0.00749 -0.00180 0.00326
O8 0.00007 -0.00236 0.00133
O9 -0.00085 0.00130 -0.00021
O10 -0.00002 -0.00121 -0.00087
O11 0.00087 0.00091 -0.00281
O12 0.00443 -0.01256 0.00400
O13 -0.00136 0.00238 0.00042
O14 -0.00047 -0.00554 0.00496
O15 -0.00100 0.00019 -0.00075
O16 -0.00187 0.00315 -0.00319
O17 0.00027 -0.00011 0.00063
O18 -0.00464 0.00107 -0.00666
O19 -0.01464 0.00443 -0.00028
O20 -0.00118 -0.00108 0.00141
O21 -0.00181 0.00770 0.00202
O22 -0.00878 -0.00893 -0.00239
O23 0.00020 0.00130 0.00316
O24 0.00141 -0.00059 -0.00108
Al1 -0.00116 -0.00232 0.00379
Al2 0.00275 -0.00507 -0.00008
Al3 0.00080 0.00396 -0.00225
Al4 -0.00333 0.00266 0.00171
Al5 0.00090 0.00040 -0.00456
Al6 0.00104 -0.00202 0.00100
Al7 0.01552 -0.00163 -0.00947
Al8 0.00139 -0.00292 -0.00085
Al9 0.00097 0.00262 0.00060
Al10 -0.00979 -0.00570 -0.00148
P1 -0.00413 0.00032 0.01017
P2 0.00744 0.00606 0.00375
P3 -0.00448 -0.00036 0.00319
P4 -0.00056 -0.00023 0.00110

N5 moved by 0.00462 0.00108 0.01423
N1 -0.05656 -0.14267 0.20867
N2 1.02019 0.48317 0.29699
N3 -0.00183 0.00544 0.00362
N4 0.00219 -0.00388 -0.00052
N5 -1.02409 -0.47904 -0.30817
N6 0.05110 0.14273 -0.20403
O1 0.01118 0.00674 -0.00396
O2 -0.00110 -0.00147 0.00178
O3 0.00085 -0.00074 -0.00082
O4 0.00321 0.00719 -0.00038
O5 0.00492 -0.00305 -0.00949
O6 0.00032 0.00136 -0.00086
O7 0.00881 -0.00011 0.00134
O8 0.00185 -0.00234 -0.00016
O9 -0.00116 0.00112 -0.00014
O10 -0.00026 -0.00099 -0.00057
O11 0.00043 0.00017 -0.00295
O12 0.00476 -0.01272 0.00398
O13 0.00002 0.00235 -0.00089
O14 -0.00080 -0.00640 0.00547
O15 -0.00127 0.00025 -0.00062
O16 -0.00181 0.00242 -0.00385
O17 0.00072 -0.00082 0.00049
O18 -0.00575 0.00215 -0.00836
O19 -0.01450 0.00425 -0.00024
O20 -0.00227 -0.00464 0.00708
O21 -0.00179 0.00472 0.00261
O22 -0.00865 -0.00969 -0.00288
O23 0.00041 0.00280 0.00792
O24 0.00139 -0.00037 -0.00139
Al1 -0.00130 -0.00203 0.00341
Al2 -0.00068 -0.00489 0.00049
Al3 -0.00274 0.00227 -0.00172
Al4 -0.00044 0.00398 0.00169
Al5 0.00301 0.00318 -0.00629
Al6 0.00083 -0.00182 0.00110
Al7 0.01553 -0.00036 -0.00896
Al8 0.00155 -0.00152 0.00188
Al9 0.00238 0.00174 -0.00146
Al10 -0.01019 -0.00386 -0.00195
P1 -0.00431 -0.00207 0.01145
P2 0.00743 0.00647 0.00366
P3 -0.00179 0.00128 0.00441
P4 0.00017 -0.00034 0.00256

N5 moved by -0.00462 -0.00108 -0.01423
N1 -0.05551 -0.14544 0.20728
N2 -1.05218 -0.49973 -0.27702
N3 -0.00063 0.00348 -0.00055
N4 0.00231 -0.00485 0.00025
N5 1.05125 0.49638 0.28969
N6 0.05190 0.14157 -0.20386
O1 0.00738 0.00935 -0.00442
O2 -0.00100 -0.00209 0.00151
O3 0.00040 -0.00069 0.00014
O4 0.00189 0.00787 -0.00160
O5 0.00483 -0.00272 -0.01003
O6 0.00018 0.00138 -0.00094
O7 0.00460 0.00136 0.00266
O8 -0.00078 -0.00176 0.00109
O9 -0.00078 0.00116 0.00015
O10 0.00061 -0.00104 -0.00067
O11 0.00053 0.00038 -0.00256
O12 0.00445 -0.01233 0.00392
O13 0.00166 0.00547 -0.00027
O14 -0.00065 -0.00633 0.00518
O15 -0.00148 0.00029 -0.00047
O16 -0.00196 0.00270 -0.00282
O17 0.00050 -0.00037 0.00101
O18 -0.00654 0.00041 -0.00659
O19 -0.01457 0.00439 -0.00036
O20 0.00053 0.00246 -0.00341
O21 0.00002 0.00565 0.00237
O22 -0.00777 -0.00965 -0.00292
O23 0.00186 0.00062 0.00055
O24 0.00136 -0.00096 -0.00093
Al1 -0.00136 -0.00203 0.00342
Al2 0.00144 -0.00551 -0.00107
Al3 0.00187 0.00372 -0.00210
Al4 -0.00325 0.00465 -0.00078
Al5 -0.00303 0.00133 -0.00376
Al6 0.00126 -0.00149 0.00060
Al7 0.01441 -0.00168 -0.01069
Al8 0.00322 -0.00269 -0.00071
Al9 0.00048 0.00277 -0.00062
Al10 -0.00750 -0.00564 -0.00071
P1 -0.00130 -0.00035 0.01064
P2 0.00747 0.00602 0.00427
P3 -0.00491 0.00372 0.00360
P4 -0.00127 0.00020 0.00148

N6 moved by 0.01500 -0.00001 -0.00001
N1 0.06395 0.12888 -0.18085
N2 0.00717 0.00043 0.00121
N3 -0.00121 0.00441 0.00149
N4 0.00226 -0.00431 -0.00015
N5 -0.00834 -0.00405 -0.00201
N6 -0.09722 -0.13374 0.18607
O1 0.01103 0.00833 -0.00423
O2 -0.00122 -0.00240 0.00353
O3 -0.00285 0.00189 -0.00453
O4 0.00249 0.00715 -0.00231
O5 0.00847 -0.00039 -0.00781
O6 0.00012 0.00122 -0.00117
O7 0.01120 0.00405 0.00677
O8 0.00053 -0.00273 0.00033
O9 -0.00130 0.00141 -0.00064
O10 -0.00079 -0.00127 -0.00105
O11 0.01114 0.00892 -0.01050
O12 0.00452 -0.01263 0.00319
O13 0.00028 0.00403 -0.00006
O14 -0.00052 -0.00575 0.00463
O15 -0.00098 -0.00001 -0.00090
O16 -0.00216 0.00279 -0.00364
O17 0.00008 -0.00062 0.00106
O18 -0.00622 0.00082 -0.00792
O19 -0.01345 0.00425 -0.00043
O20 -0.00115 -0.00120 0.00155
O21 -0.00102 0.00489 0.00187
O22 -0.00008 -0.02165 -0.00258
O23 0.00153 0.00036 0.00484
O24 0.00100 0.00057 -0.00208
Al1 -0.00143 -0.00344 0.00197
Al2 -0.00001 -0.00529 0.00129
Al3 -0.00658 0.00283 -0.00113
Al4 -0.00074 0.00617 0.00202
Al5 0.00063 0.00289 -0.00559
Al6 0.00145 -0.00221 0.00167
Al7 0.01868 0.00050 -0.01137
Al8 0.00209 -0.00192 0.00131
Al9 0.00203 0.00308 -0.00090
Al10 -0.00806 -0.00471 -0.00498
P1 0.00043 0.00035 0.01297
P2 0.00719 0.00733 0.00541
P3 -0.00519 0.00119 0.00859
P4 0.00223 -0.00045 0.00501

N6 moved by -0.01500 0.00001 0.00001
N1 -0.19208 -0.42454 0.60757
N2 0.00578 0.00667 0.00346
N3 -0.00124 0.00447 0.00153
N4 0.00224 -0.00444 -0.00011
N5 -0.00935 -0.00227 -0.00097
N6 0.21648 0.42629 -0.60548
O1 0.00764 0.00767 -0.00416
O2 -0.00090 -0.00112 -0.00018
O3 0.00412 -0.00325 0.00378
O4 0.00258 0.00794 0.00030
O5 0.00114 -0.00549 -0.01172
O6 0.00038 0.00153 -0.00061
O7 0.00248 -0.00264 -0.00242
O8 0.00059 -0.00138 0.00059
O9 -0.00062 0.00089 0.00063
O10 0.00109 -0.00078 -0.00019
O11 -0.01033 -0.00862 0.00523
O12 0.00467 -0.01245 0.00472
O13 0.00140 0.00384 -0.00117
O14 -0.00086 -0.00700 0.00601
O15 -0.00174 0.00055 -0.00016
O16 -0.00160 0.00238 -0.00302
O17 0.00114 -0.00051 0.00033
O18 -0.00598 0.00173 -0.00702
O19 -0.01567 0.00437 -0.00019
O20 -0.00062 -0.00089 0.00193
O21 -0.00078 0.00551 0.00308
O22 -0.01623 0.00189 -0.00312
O23 0.00054 0.00303 0.00373
O24 0.00175 -0.00187 -0.00025
Al1 -0.00129 -0.00062 0.00496
Al2 0.00089 -0.00502 -0.00193
Al3 0.00552 0.00321 -0.00291
Al4 -0.00303 0.00244 -0.00104
Al5 -0.00051 0.00168 -0.00429
Al6 0.00060 -0.00117 0.00004
Al7 0.01134 -0.00288 -0.00814
Al8 0.00260 -0.00231 -0.00019
Al9 0.00086 0.00146 -0.00118
Al10 -0.00964 -0.00485 0.00236
P1 -0.00622 -0.00274 0.00920
P2 0.00784 0.00521 0.00244
P3 -0.00171 0.00378 -0.00055
P4 -0.00326 0.00029 -0.00095

N6 moved by 0.00465 0.01426 -0.00001
N1 0.24744 0.62058 -0.89377
N2 0.00532 0.00586 0.00319
N3 -0.00122 0.00443 0.00142
N4 0.00228 -0.00433 -0.00006
N5 -0.00971 -0.00147 -0.00088
N6 -0.26758 -0.64348 0.90178
O1 0.00941 0.00793 -0.00403
O2 0.00242 -0.00150 -0.00204
O3 -0.00126 0.00046 -0.00142
O4 0.00247 0.00758 -0.00125
O5 0.00963 0.00055 -0.00736
O6 0.00048 0.00154 -0.00042
O7 0.01389 0.00442 0.00559
O8 0.00076 -0.00199 -0.00013
O9 -0.00125 0.00070 -0.00022
O10 0.00037 -0.00085 -0.00060
O11 0.00975 0.00304 -0.01001
O12 0.00480 -0.01277 0.00431
O13 0.00056 0.00355 -0.00073
O14 -0.00139 -0.00482 0.00542
O15 -0.00158 0.00084 -0.00121
O16 -0.00199 0.00220 -0.00353
O17 0.00041 -0.00121 0.00165
O18 -0.00599 0.00088 -0.00869
O19 -0.01377 0.00477 0.00114
O20 -0.00063 -0.00069 0.00120
O21 -0.00038 0.00511 0.00236
O22 -0.01606 -0.00188 -0.00588
O23 0.00032 0.00097 0.00556
O24 0.00125 -0.00011 -0.00147
Al1 -0.00038 -0.00036 0.00096
Al2 -0.00027 -0.00599 -0.00082
Al3 -0.00103 -0.00237 -0.00370
Al4 0.00047 0.00548 0.00037
Al5 0.00008 0.00274 -0.00590
Al6 0.00124 -0.00135 0.00046
Al7 0.01620 -0.00159 -0.00701
Al8 0.00241 -0.00205 0.00145
Al9 0.00050 0.00064 0.00011
Al10 -0.00730 -0.00390 -0.00175
P1 -0.00223 -0.00073 0.01480
P2 0.00669 0.00643 0.00299
P3 -0.00555 0.00266 0.00509
P4 0.00040 0.00006 0.00296

N6 moved by -0.00465 -0.01426 0.00001
N1 -0.35070 -0.89303 1.23841
N2 0.00761 0.00126 0.00147
N3 -0.00122 0.00445 0.00161
N4 0.00222 -0.00440 -0.00020
N5 -0.00801 -0.00482 -0.00208
N6 0.36169 0.91216 -1.23870
O1 0.00921 0.00807 -0.00432
O2 -0.00443 -0.00200 0.00527
O3 0.00255 -0.00183 0.00076
O4 0.00259 0.00753 -0.00073
O5 -0.00002 -0.00640 -0.01211
O6 0.00001 0.00119 -0.00136
O7 0.00006 -0.00307 -0.00127
O8 0.00037 -0.00204 0.00103
O9 -0.00067 0.00157 0.00020
O10 -0.00005 -0.00117 -0.00063
O11 -0.00897 -0.00246 0.00463
O12 0.00438 -0.01233 0.00362
O13 0.00113 0.00432 -0.00048
O14 0.00001 -0.00801 0.00533
O15 -0.00116 -0.00027 0.00015
O16 -0.00177 0.00297 -0.00317
O17 0.00078 -0.00003 -0.00022
O18 -0.00614 0.00165 -0.00624
O19 -0.01538 0.00379 -0.00179
O20 -0.00115 -0.00139 0.00232
O21 -0.00140 0.00535 0.00266
O22 -0.00019 -0.01744 0.00021
O23 0.00173 0.00243 0.00305
O24 0.00150 -0.00119 -0.00084
Al1 -0.00240 -0.00360 0.00600
Al2 0.00114 -0.00432 0.00003
Al3 0.00000 0.00816 -0.00042
Al4 -0.00418 0.00327 0.00058
Al5 0.00003 0.00178 -0.00395
Al6 0.00083 -0.00197 0.00125
Al7 0.01369 -0.00059 -0.01254
Al8 0.00227 -0.00224 -0.00033
Al9 0.00240 0.00384 -0.00222
Al10 -0.01040 -0.00562 -0.00094
P1 -0.00376 -0.00175 0.00743
P2 0.00840 0.00615 0.00481
P3 -0.00112 0.00227 0.00256
P4 -0.00148 -0.00026 0.00105

N6 moved by 0.00462 0.00108 0.01423
N1 -0.34906 -0.91941 1.34389
N2 0.00599 0.00589 0.00319
N3 -0.00120 0.00435 0.00163
N4 0.00223 -0.00425 -0.00023
N5 -0.01008 -0.00222 -0.00134
N6 0.34027 0.91603 -1.35328
O1 0.00834 0.00796 -0.00302
O2 -0.00004 0.00030 0.00109
O3 0.00123 0.00064 -0.00092
O4 0.00278 0.00718 -0.00205
O5 0.00560 -0.00411 -0.00795
O6 -0.00057 0.00004 -0.00197
O7 0.01221 0.00369 0.00998
O8 0.00001 -0.00241 0.00035
O9 -0.00097 0.00111 -0.00115
O10 -0.00032 -0.00074 -0.00079
O11 -0.00041 -0.00042 -0.00491
O12 0.00393 -0.01203 0.00172
O13 0.00136 0.00352 -0.00017
O14 0.00017 -0.00912 0.00746
O15 -0.00125 0.00059 -0.00047
O16 -0.00179 0.00254 -0.00418
O17 0.00009 -0.00195 0.00221
O18 -0.00693 0.00123 -0.00740
O19 -0.01462 0.00263 -0.00223
O20 -0.00096 -0.00122 0.00115
O21 -0.00203 0.00492 0.00326
O22 -0.00724 -0.01177 -0.00126
O23 -0.00188 -0.00229 0.00403
O24 0.00122 -0.00060 -0.00158
Al1 -0.00527 0.00000 0.00850
Al2 -0.00101 -0.00587 0.00391
Al3 -0.00401 0.00037 -0.00709
Al4 -0.00108 0.00548 0.00258
Al5 0.00186 0.00342 -0.00186
Al6 0.00179 -0.00077 0.00199
Al7 0.01487 -0.00185 -0.00650
Al8 0.00223 -0.00187 0.00128
Al9 0.00194 0.00178 -0.00081
Al10 -0.00927 -0.00313 -0.00603
P1 0.00168 -0.00026 0.00887
P2 0.01059 0.00993 0.00962
P3 -0.00044 0.00338 -0.00319
P4 0.00002 -0.00069 0.00359

N6 moved by -0.00462 -0.00108 -0.01423
N1 0.27329 0.69606 -0.97988
N2 0.00697 0.00115 0.00145
N3 -0.00125 0.00453 0.00140
N4 0.00227 -0.00449 -0.00004
N5 -0.00762 -0.00411 -0.00165
N6 -0.27376 -0.69679 0.99718
O1 0.01023 0.00804 -0.00531
O2 -0.00205 -0.00386 0.00212
O3 0.00003 -0.00207 0.00020
O4 0.00231 0.00784 -0.00005
O5 0.00392 -0.00181 -0.01189
O6 0.00105 0.00266 0.00009
O7 0.00123 -0.00239 -0.00575
O8 0.00109 -0.00181 0.00064
O9 -0.00097 0.00117 0.00111
O10 0.00065 -0.00129 -0.00047
O11 0.00148 0.00110 -0.00057
O12 0.00528 -0.01298 0.00607
O13 0.00034 0.00429 -0.00098
O14 -0.00158 -0.00368 0.00327
O15 -0.00150 -0.00004 -0.00065
O16 -0.00196 0.00260 -0.00250
O17 0.00114 0.00074 -0.00060
O18 -0.00544 0.00136 -0.00753
O19 -0.01443 0.00598 0.00155
O20 -0.00079 -0.00087 0.00230
O21 0.00027 0.00554 0.00178
O22 -0.00921 -0.00741 -0.00441
O23 0.00415 0.00598 0.00451
O24 0.00152 -0.00074 -0.00076
Al1 0.00255 -0.00403 -0.00155
Al2 0.00164 -0.00453 -0.00422
Al3 0.00311 0.00547 0.00362
Al4 -0.00258 0.00314 -0.00161
Al5 -0.00187 0.00117 -0.00812
Al6 0.00034 -0.00254 -0.00024
Al7 0.01497 -0.00029 -0.01328
Al8 0.00249 -0.00229 -0.00011
Al9 0.00093 0.00274 -0.00121
Al10 -0.00818 -0.00622 0.00318
P1 -0.00694 -0.00204 0.01290
P2 0.00425 0.00257 -0.00142
P3 -0.00630 0.00159 0.01083
P4 -0.00111 0.00054 0.00053

O1 moved by 0.01500 -0.00001 -0.00001
N1 -0.05757 -0.14350 0.20905
N2 0.00516 0.00385 0.00190
N3 -0.00141 0.00473 0.00171
N4 0.00278 -0.00483 -0.00022
N5 -0.00694 -0.00637 0.00016
N6 0.05319 0.14169 -0.20544
O1 -0.81423 -0.02314 -0.14138
O2 -0.00091 -0.00503 0.00412
O3 0.00012 -0.00047 -0.00046
O4 0.00257 0.00824 -0.00045
O5 0.01904 0.00874 -0.03113
O6 0.00003 0.00025 -0.00545
O7 0.00656 -0.00002 0.00145
O8 0.00262 -0.00024 -0.00173
O9 -0.00171 0.00126 0.00584
O10 -0.00018 -0.00017 0.00052
O11 0.01833 0.01561 0.01190
O12 0.00563 -0.01080 -0.00061
O13 0.04241 0.00000 0.00355
O14 0.01979 -0.03677 0.04916
O15 -0.00094 -0.00054 0.00016
O16 0.00169 0.00212 -0.00323
O17 0.00620 -0.00126 0.00110
O18 -0.00843 0.00312 -0.00784
O19 -0.00267 0.00336 -0.00091
O20 -0.00118 -0.00056 0.00316
O21 0.06360 0.03173 0.01641
O22 0.06673 -0.03526 -0.02664
O23 0.00696 0.00122 0.00377
O24 -0.00005 -0.00029 0.00001
Al1 -0.00819 0.00358 -0.01319
Al2 -0.00012 -0.00563 0.00159
Al3 -0.00180 0.00540 -0.00176
Al4 -0.00168 -0.00117 -0.00927
Al5 -0.02828 0.00172 0.00671
Al6 0.00397 -0.00111 0.00016
Al7 -0.01785 -0.00445 -0.00515
Al8 0.00087 -0.00181 0.00109
Al9 0.00230 0.00233 -0.00319
Al10 0.19494 0.09980 -0.01296
P1 -0.00059 -0.00238 0.01202
P2 -0.00468 0.00920 0.02413
P3 0.43207 -0.05977 0.11131
P4 0.00180 -0.00239 -0.00005

O1 moved by -0.01500 0.00001 0.00001
N1 -0.05450 -0.14458 0.20685
N2 0.00769 0.00323 0.00270
N3 -0.00102 0.00412 0.00128
N4 0.00171 -0.00389 -0.00006
N5 -0.01068 0.00012 -0.00313
N6 0.04980 0.14258 -0.20241
O1 0.86499 0.01809 0.15016
O2 -0.00118 0.00147 -0.00084
O3 0.00115 -0.00095 -0.00022
O4 0.00250 0.00683 -0.00156
O5 -0.00937 -0.01443 0.01164
O6 0.00047 0.00249 0.00366
O7 0.00688 0.00125 0.00255
O8 -0.00149 -0.00396 0.00270
O9 -0.00024 0.00103 -0.00582
O10 0.00051 -0.00187 -0.00177
O11 -0.01745 -0.01485 -0.01735
O12 0.00359 -0.01427 0.00852
O13 -0.04025 0.00789 -0.00471
O14 -0.02084 0.02421 -0.03864
O15 -0.00179 0.00109 -0.00124
O16 -0.00546 0.00300 -0.00337
O17 -0.00502 0.00010 0.00044
O18 -0.00380 -0.00056 -0.00709
O19 -0.02636 0.00528 0.00033
O20 -0.00058 -0.00150 0.00032
O21 -0.06689 -0.02202 -0.01226
O22 -0.08472 0.01697 0.02134
O23 -0.00492 0.00216 0.00479
O24 0.00280 -0.00102 -0.00231
Al1 0.00551 -0.00759 0.01993
Al2 0.00093 -0.00475 -0.00223
Al3 0.00088 0.00055 -0.00209
Al4 -0.00200 0.00976 0.01020
Al5 0.02843 0.00299 -0.01670
Al6 -0.00187 -0.00222 0.00146
Al7 0.04783 0.00232 -0.01463
Al8 0.00382 -0.00238 0.00000
Al9 0.00057 0.00219 0.00113
Al10 -0.19498 -0.09851 0.00949
P1 -0.00514 0.00002 0.01008
P2 0.01958 0.00328 -0.01624
P3 -0.48623 0.07407 -0.11910
P4 -0.00289 0.00223 0.00409

O1 moved by 0.00465 0.01426 -0.00001
N1 -0.05641 -0.14386 0.20817
N2 0.00413 0.00746 0.00053
N3 -0.00126 0.00461 0.00103
N4 0.00239 -0.00435 0.00005
N5 -0.00779 0.00543 -0.00313
N6 0.05235 0.14183 -0.20456
O1 -0.27733 -0.17376 -0.00455
O2 -0.00105 0.00046 0.00180
O3 0.00053 0.00043 0.00114
O4 0.00236 0.00828 -0.00040
O5 0.01722 0.00229 -0.02589
O6 -0.00090 -0.00154 -0.00357
O7 0.00636 0.00181 0.00190
O8 0.00165 0.00256 -0.00099
O9 -0.00102 0.00121 0.00067
O10 0.00050 0.00000 0.00041
O11 0.01636 0.00701 0.00725
O12 0.00457 -0.01031 0.00018
O13 0.01158 -0.00519 -0.00283
O14 -0.02357 -0.01265 -0.01236
O15 -0.00128 0.00061 -0.00022
O16 -0.00094 0.00028 -0.00281
O17 0.00406 0.00023 0.00302
O18 -0.00761 0.00355 -0.00769
O19 -0.01204 0.00328 -0.00293
O20 -0.00090 0.00127 0.00137
O21 0.06223 0.01741 0.01655
O22 -0.00959 -0.02558 -0.00400
O23 0.00386 0.00442 0.00568
O24 0.00056 -0.00196 0.00051
Al1 -0.00186 -0.00442 0.00486
Al2 0.00048 -0.00872 0.00160
Al3 0.00002 -0.00015 -0.00402
Al4 -0.00155 -0.00262 -0.00521
Al5 -0.01574 -0.00119 0.00386
Al6 0.00231 0.00188 -0.00014
Al7 0.00499 0.00296 -0.00898
Al8 0.00175 -0.00114 0.00154
Al9 0.00087 0.00012 -0.00105
Al10 0.15202 0.09774 -0.00997
P1 -0.00159 -0.00548 0.00977
P2 0.00336 0.01010 0.01900
P3 0.06621 0.07682 0.01587
P4 -0.00033 -0.00117 -0.00154

O1 moved by -0.00465 -0.01426 0.00001
N1 -0.05569 -0.14422 0.20779
N2 0.00890 -0.00066 0.00420
N3 -0.00118 0.00427 0.00198
N4 0.00211 -0.00439 -0.00031
N5 -0.00987 -0.01210 0.00025
N6 0.05067 0.14246 -0.20336
O1 0.28195 0.18743 -0.00403
O2 -0.00105 -0.00405 0.00152
O3 0.00075 -0.00186 -0.00183
O4 0.00271 0.00680 -0.00160
O5 -0.00720 -0.00796 0.00605
O6 0.00139 0.00425 0.00174
O7 0.00706 -0.00059 0.00212
O8 -0.00053 -0.00665 0.00194
O9 -0.00093 0.00108 -0.00059
O10 -0.00018 -0.00203 -0.00164
O11 -0.01504 -0.00630 -0.01253
O12 0.00465 -0.01475 0.00768
O13 -0.00972 0.01299 0.00162
O14 0.02234 -0.00051 0.02330
O15 -0.00145 -0.00007 -0.00085
O16 -0.00279 0.00486 -0.00386
O17 -0.00279 -0.00142 -0.00150
O18 -0.00464 -0.00097 -0.00723
O19 -0.01689 0.00534 0.00231
O20 -0.00086 -0.00334 0.00213
O21 -0.06508 -0.00720 -0.01210
O22 -0.00621 0.00614 -0.00197
O23 -0.00176 -0.00098 0.00291
O24 0.00218 0.00065 -0.00282
Al1 -0.00089 0.00042 0.00175
Al2 0.00033 -0.00166 -0.00221
Al3 -0.00097 0.00610 0.00014
Al4 -0.00217 0.01116 0.00603
Al5 0.01573 0.00572 -0.01377
Al6 -0.00020 -0.00520 0.00179
Al7 0.02464 -0.00501 -0.01058
Al8 0.00295 -0.00309 -0.00043
Al9 0.00202 0.00440 -0.00104
Al10 -0.15858 -0.10403 0.00691
P1 -0.00408 0.00306 0.01228
P2 0.01145 0.00247 -0.01087
P3 -0.07035 -0.07159 -0.00695
P4 -0.00075 0.00100 0.00558

O1 moved by 0.00462 0.00108 0.01423
N1 -0.05630 -0.14318 0.20707
N2 0.00615 0.00312 0.00230
N3 -0.00224 0.00622 0.00348
N4 0.00263 -0.00639 0.00066
N5 -0.00754 -0.00711 -0.00086
N6 0.05203 0.14214 -0.20329
O1 -0.38126 0.03116 -0.18568
O2 -0.00097 -0.00620 0.00468
O3 0.00050 -0.00011 0.00040
O4 0.00225 0.00812 0.00089
O5 0.00226 -0.00392 -0.01405
O6 0.00017 0.00108 0.00096
O7 0.00676 0.00089 0.00211
O8 0.00136 -0.00047 -0.00135
O9 -0.00171 0.00127 0.00776
O10 0.00063 -0.00062 0.00084
O11 0.01831 0.01299 0.00527
O12 0.00580 -0.01369 0.00582
O13 0.01772 -0.00132 -0.00477
O14 0.04755 -0.04851 0.04761
O15 -0.00153 -0.00112 0.00189
O16 -0.00105 0.00134 -0.00108
O17 0.00345 0.00014 0.00540
O18 -0.00757 0.00291 -0.00730
O19 -0.00768 0.00425 0.00261
O20 -0.00104 -0.00048 0.00399
O21 0.04333 0.02169 -0.00216
O22 -0.01824 -0.00819 -0.01527
O23 0.00349 0.00226 0.00331
O24 0.00122 0.00067 0.00153
Al1 -0.00672 0.00418 -0.01624
Al2 -0.00047 -0.00641 -0.00300
Al3 -0.00091 0.00405 -0.00245
Al4 -0.00169 -0.00071 -0.00919
Al5 -0.01449 0.00118 0.00398
Al6 0.00208 -0.00163 -0.00639
Al7 0.00511 0.00084 -0.01119
Al8 0.00253 -0.00068 -0.00090
Al9 0.00229 0.00381 -0.00496
Al10 0.04764 0.02531 0.01558
P1 -0.00177 -0.00295 0.01176
P2 0.00412 0.00840 0.00344
P3 0.23432 -0.03153 0.14863
P4 -0.00057 -0.00283 -0.00190

O1 moved by -0.00462 -0.00108 -0.01423
N1 -0.05579 -0.14491 0.20890
N2 0.00674 0.00390 0.00232
N3 -0.00024 0.00268 -0.00035
N4 0.00186 -0.00237 -0.00083
N5 -0.01010 0.00080 -0.00214
N6 0.05099 0.14214 -0.20462
O1 0.41512 -0.01905 0.17930
O2 -0.00112 0.00270 -0.00141
O3 0.00079 -0.00133 -0.00107
O4 0.00282 0.00694 -0.00291
O5 0.00739 -0.00191 -0.00534
O6 0.00033 0.00167 -0.00273
O7 0.00667 0.00032 0.00189
O8 -0.00024 -0.00365 0.00230
O9 -0.00022 0.00102 -0.00778
O10 -0.00030 -0.00143 -0.00208
O11 -0.01714 -0.01225 -0.01076
O12 0.00340 -0.01138 0.00211
O13 -0.01591 0.00922 0.00352
O14 -0.05025 0.03724 -0.03788
O15 -0.00121 0.00167 -0.00297
O16 -0.00270 0.00381 -0.00561
O17 -0.00223 -0.00133 -0.00392
O18 -0.00467 -0.00034 -0.00765
O19 -0.02148 0.00439 -0.00321
O20 -0.00071 -0.00160 -0.00051
O21 -0.04592 -0.01164 0.00722
O22 0.00241 -0.01124 0.00936
O23 -0.00139 0.00120 0.00530
O24 0.00154 -0.00200 -0.00385
Al1 0.00409 -0.00824 0.02315
Al2 0.00128 -0.00395 0.00239
Al3 -0.00003 0.00187 -0.00145
Al4 -0.00204 0.00930 0.01014
Al5 0.01458 0.00334 -0.01392
Al6 -0.00003 -0.00169 0.00808
Al7 0.02468 -0.00292 -0.00837
Al8 0.00218 -0.00355 0.00204
Al9 0.00058 0.00070 0.00289
Al10 -0.06510 -0.03478 -0.01931
P1 -0.00391 0.00054 0.01034
P2 0.01086 0.00407 0.00433
P3 -0.25506 0.03926 -0.14089
P4 -0.00052 0.00271 0.00593

O2 moved by 0.01500 -0.00001 -0.00001
N1 -0.04682 -0.14894 0.19032
N2 0.00654 0.00355 0.00229
N3 -0.00148 0.00447 0.00127
N4 0.00234 -0.00445 0.00011
N5 -0.00889 -0.00308 -0.00154
N6 0.05134 0.14575 -0.20310
O1 0.00944 0.00795 -0.00416
O2 -0.16745 -0.01529 0.08255
O3 0.01566 -0.00958 0.00395
O4 0.00761 0.00724 -0.00105
O5 0.00845 -0.00327 -0.01103
O6 0.00487 0.00220 0.00085
O7 0.00721 0.00035 0.00101
O8 0.00063 -0.00163 0.00075
O9 -0.00347 -0.01030 -0.00717
O10 0.02279 0.01310 -0.00273
O11 0.00098 -0.00003 -0.00506
O12 0.01151 -0.01469 0.00625
O13 0.00099 0.00422 -0.00116
O14 -0.00459 -0.00969 0.00925
O15 -0.01318 -0.01599 0.01223
O16 -0.00071 0.00125 -0.00351
O17 0.00262 -0.00322 -0.00029
O18 -0.00891 0.00182 -0.00636
O19 -0.00149 0.01628 -0.00153
O20 0.00798 -0.00307 -0.01411
O21 -0.00137 0.00483 0.00307
O22 -0.00923 -0.00845 -0.00256
O23 -0.00509 0.00226 0.00537
O24 0.00577 -0.00028 -0.00002
Al1 0.03732 0.01907 -0.00255
Al2 -0.01019 -0.00208 -0.00087
Al3 0.05277 -0.02565 -0.01441
Al4 0.00219 0.00901 0.00814
Al5 0.00075 0.00134 -0.00508
Al6 -0.00374 0.00154 0.00029
Al7 0.01446 -0.00133 -0.00713
Al8 -0.00120 -0.00116 -0.00232
Al9 0.06465 0.02967 -0.04024
Al10 -0.00989 -0.00490 -0.00009
P1 -0.00233 -0.00166 0.01064
P2 -0.01095 0.00888 0.00291
P3 -0.00304 0.00263 0.00140
P4 -0.02486 0.00126 -0.00467

O2 moved by -0.01500 0.00001 0.00001
N1 -0.06532 -0.13898 0.22590
N2 0.00642 0.00348 0.00235
N3 -0.00097 0.00440 0.00176
N4 0.00216 -0.00429 -0.00037
N5 -0.00880 -0.00325 -0.00145
N6 0.05165 0.13842 -0.20476
O1 0.00917 0.00804 -0.00424
O2 0.16422 0.00468 -0.07736
O3 -0.01448 0.00830 -0.00463
O4 -0.00248 0.00784 -0.00102
O5 0.00129 -0.00254 -0.00847
O6 -0.00438 0.00050 -0.00266
O7 0.00625 0.00087 0.00298
O8 0.00050 -0.00248 0.00019
O9 0.00138 0.01267 0.00721
O10 -0.02223 -0.01486 0.00141
O11 -0.00004 0.00058 -0.00043
O12 -0.00229 -0.01043 0.00164
O13 0.00071 0.00362 -0.00006
O14 0.00315 -0.00289 0.00129
O15 0.01074 0.01624 -0.01310
O16 -0.00302 0.00386 -0.00315
O17 -0.00144 0.00200 0.00179
O18 -0.00330 0.00075 -0.00854
O19 -0.02759 -0.00786 0.00093
O20 -0.00974 0.00101 0.01736
O21 -0.00039 0.00563 0.00190
O22 -0.00713 -0.01090 -0.00327
O23 0.00720 0.00109 0.00316
O24 -0.00299 -0.00093 -0.00234
Al1 -0.03957 -0.02190 0.00939
Al2 0.01099 -0.00827 0.00033
Al3 -0.05474 0.03449 0.01155
Al4 -0.00584 -0.00037 -0.00726
Al5 -0.00064 0.00323 -0.00484
Al6 0.00587 -0.00490 0.00142
Al7 0.01546 -0.00071 -0.01253
Al8 0.00576 -0.00309 0.00339
Al9 -0.06022 -0.02234 0.03510
Al10 -0.00772 -0.00454 -0.00258
P1 -0.00342 -0.00076 0.01144
P2 0.02586 0.00375 0.00498
P3 -0.00380 0.00227 0.00666
P4 0.02373 -0.00150 0.00884

O2 moved by 0.00465 0.01426 -0.00001
N1 -0.05392 -0.14920 0.20294
N2 0.00640 0.00327 0.00226
N3 -0.00096 0.00476 0.00098
N4 0.00205 -0.00456 0.00026
N5 -0.00876 -0.00297 -0.00124
N6 0.05084 0.14373 -0.20144
O1 0.00628 0.01123 -0.00786
O2 -0.06191 -0.47477 0.08713
O3 -0.00168 -0.00143 0.00051
O4 0.00188 0.00620 -0.00340
O5 0.00804 -0.00307 -0.01310
O6 0.00475 0.00609 0.00166
O7 0.00611 -0.00130 0.00246
O8 0.00044 -0.00471 -0.00191
O9 -0.01585 0.02499 0.01996
O10 0.02231 0.00909 -0.00370
O11 -0.00015 0.00104 -0.00125
O12 0.00926 -0.01773 0.00790
O13 0.00093 0.00940 0.00024
O14 -0.00386 0.01455 -0.01572
O15 -0.02926 0.04915 -0.05347
O16 -0.00583 0.01055 -0.00615
O17 -0.00218 -0.00196 0.00382
O18 -0.00422 -0.00358 -0.00293
O19 0.01216 0.01911 -0.00334
O20 0.00135 -0.01084 -0.00218
O21 0.00387 0.01338 0.00119
O22 -0.00609 -0.00786 -0.00720
O23 0.00067 0.02118 0.02648
O24 0.00407 0.01054 -0.00287
Al1 0.02621 0.17786 0.00377
Al2 -0.00197 0.00279 -0.00310
Al3 -0.00646 0.08370 0.00411
Al4 0.00192 0.01429 -0.01090
Al5 -0.00821 -0.00677 -0.01131
Al6 0.00933 -0.01574 -0.00213
Al7 0.01374 -0.00570 -0.00814
Al8 0.01559 -0.00311 0.01403
Al9 0.04755 0.09465 -0.05518
Al10 -0.00624 -0.00824 0.00154
P1 -0.00356 0.00302 0.00960
P2 -0.01711 0.01025 0.00256
P3 -0.00607 -0.01222 0.02002
P4 -0.01147 -0.00910 0.00501

O2 moved by -0.00465 -0.01426 0.00001
N1 -0.05798 -0.13884 0.21275
N2 0.00655 0.00375 0.00238
N3 -0.00149 0.00411 0.00205
N4 0.00245 -0.00417 -0.00052
N5 -0.00892 -0.00336 -0.00174
N6 0.05215 0.14057 -0.20646
O1 0.01239 0.00473 -0.00048
O2 0.06044 0.48374 -0.07951
O3 0.00312 -0.00011 -0.00116
O4 0.00320 0.00884 0.00138
O5 0.00168 -0.00268 -0.00639
O6 -0.00429 -0.00337 -0.00348
O7 0.00732 0.00253 0.00154
O8 0.00068 0.00055 0.00284
O9 0.01409 -0.02299 -0.02024
O10 -0.02174 -0.01105 0.00240
O11 0.00111 -0.00044 -0.00427
O12 -0.00010 -0.00725 -0.00005
O13 0.00076 -0.00154 -0.00144
O14 0.00251 -0.02749 0.02658
O15 0.02593 -0.04796 0.05138
O16 0.00206 -0.00541 -0.00052
O17 0.00340 0.00085 -0.00235
O18 -0.00797 0.00617 -0.01194
O19 -0.04159 -0.01076 0.00278
O20 -0.00333 0.00879 0.00586
O21 -0.00566 -0.00300 0.00380
O22 -0.01032 -0.01146 0.00143
O23 0.00132 -0.01758 -0.01765
O24 -0.00131 -0.01192 0.00058
Al1 -0.03049 -0.20205 0.00379
Al2 0.00287 -0.01324 0.00253
Al3 0.00259 -0.07408 -0.00641
Al4 -0.00566 -0.00589 0.01185
Al5 0.00831 0.01138 0.00137
Al6 -0.00727 0.01244 0.00384
Al7 0.01619 0.00360 -0.01151
Al8 -0.01092 -0.00103 -0.01298
Al9 -0.04035 -0.08621 0.04746
Al10 -0.01140 -0.00123 -0.00421
P1 -0.00217 -0.00538 0.01247
P2 0.03226 0.00212 0.00540
P3 -0.00074 0.01725 -0.01217
P4 0.01029 0.00905 -0.00107

O2 moved by 0.00462 0.00108 0.01423
N1 -0.06963 -0.13950 0.22154
N2 0.00633 0.00341 0.00228
N3 -0.00158 0.00447 0.00153
N4 0.00245 -0.00453 -0.00020
N5 -0.00867 -0.00310 -0.00141
N6 0.05318 0.13904 -0.20425
O1 0.01148 0.00760 -0.00214
O2 0.02202 0.01579 -0.15472
O3 -0.00056 0.00001 -0.00501
O4 0.00487 0.00667 -0.00319
O5 0.00596 -0.00377 -0.01256
O6 -0.00042 0.00089 -0.00296
O7 0.00727 0.00092 0.00482
O8 0.00168 -0.00291 0.00496
O9 -0.00915 0.01588 0.00220
O10 0.00435 0.00218 -0.00578
O11 -0.00030 0.00161 0.00109
O12 0.00518 -0.01142 0.00113
O13 0.00090 0.00598 0.00228
O14 -0.00035 -0.02025 0.01162
O15 0.00616 -0.04037 0.01272
O16 -0.00050 0.00101 -0.00056
O17 -0.00130 0.00079 0.00308
O18 -0.00082 0.00119 0.00566
O19 -0.01242 0.00625 -0.00564
O20 -0.01240 -0.00019 0.00909
O21 -0.00132 0.00357 0.00398
O22 -0.00868 -0.01067 0.00049
O23 0.00054 0.01927 0.01282
O24 0.00237 0.00199 -0.00316
Al1 0.00629 0.01784 0.03254
Al2 0.00474 -0.00708 -0.00031
Al3 0.00509 0.01147 0.03401
Al4 0.00061 -0.00134 -0.00951
Al5 -0.00361 0.00030 -0.01250
Al6 0.00432 -0.00398 0.00280
Al7 0.01649 -0.00030 -0.01615
Al8 -0.00537 -0.00086 -0.00807
Al9 -0.01484 -0.02454 0.06292
Al10 -0.00961 -0.00600 -0.00320
P1 -0.00753 -0.00022 0.00390
P2 0.00465 0.00684 0.01027
P3 -0.00357 0.00654 -0.00376
P4 -0.00430 -0.00051 0.00728

O2 moved by -0.00462 -0.00108 -0.01423
N1 -0.04273 -0.14846 0.19450
N2 0.00662 0.00362 0.00236
N3 -0.00087 0.00441 0.00150
N4 0.00204 -0.00421 -0.00006
N5 -0.00901 -0.00324 -0.00157
N6 0.04985 0.14516 -0.20358
O1 0.00716 0.00838 -0.00626
O2 -0.02571 -0.02230 0.15854
O3 0.00186 -0.00146 0.00433
O4 0.00020 0.00842 0.00121
O5 0.00380 -0.00202 -0.00699
O6 0.00093 0.00184 0.00116
O7 0.00615 0.00031 -0.00080
O8 -0.00056 -0.00117 -0.00401
O9 0.00729 -0.01375 -0.00218
O10 -0.00408 -0.00423 0.00455
O11 0.00126 -0.00106 -0.00660
O12 0.00404 -0.01365 0.00679
O13 0.00080 0.00187 -0.00349
O14 -0.00107 0.00744 -0.00099
O15 -0.00887 0.04149 -0.01370
O16 -0.00325 0.00412 -0.00609
O17 0.00250 -0.00198 -0.00156
O18 -0.01146 0.00138 -0.02076
O19 -0.01659 0.00241 0.00505
O20 0.01080 -0.00185 -0.00567
O21 -0.00044 0.00685 0.00099
O22 -0.00769 -0.00868 -0.00630
O23 0.00152 -0.01563 -0.00421
O24 0.00037 -0.00333 0.00086
Al1 -0.00874 -0.02069 -0.02556
Al2 -0.00392 -0.00329 -0.00034
Al3 -0.00608 -0.00562 -0.03816
Al4 -0.00437 0.01000 0.01046
Al5 0.00369 0.00425 0.00257
Al6 -0.00222 0.00066 -0.00114
Al7 0.01343 -0.00174 -0.00352
Al8 0.01003 -0.00337 0.00913
Al9 0.01924 0.03029 -0.06546
Al10 -0.00801 -0.00345 0.00057
P1 0.00187 -0.00223 0.01817
P2 0.01018 0.00569 -0.00233
P3 -0.00326 -0.00160 0.01177
P4 0.00326 0.00038 -0.00329

O3 moved by 0.01500 -0.00001 -0.00001
N1 -0.04533 -0.15463 0.21819
N2 0.00728 0.00379 0.00153
N3 -0.00057 0.00454 0.00218
N4 0.00183 -0.00448 -0.00060
N5 -0.00933 -0.00346 -0.00107
N6 0.04797 0.14126 -0.20208
O1 0.00881 0.00804 -0.00418
O2 0.01407 -0.00930 -0.00398
O3 -0.54528 0.14456 -0.24668
O4 -0.01319 0.00817 0.02263
O5 0.00409 -0.00243 -0.01182
O6 -0.00215 0.00179 -0.00267
O7 0.00566 0.00202 0.00573
O8 -0.00034 -0.00172 0.00326
O9 0.00082 -0.00471 -0.00022
O10 0.07252 0.00222 0.03844
O11 -0.00013 -0.00008 -0.00092
O12 0.00228 -0.00613 0.00328
O13 0.00148 0.00585 0.00149
O14 -0.00021 -0.00854 0.00491
O15 0.02048 0.00060 -0.02270
O16 -0.00647 0.00242 0.00073
O17 0.00038 -0.00055 0.00233
O18 -0.00539 0.00024 -0.00710
O19 -0.01660 0.00320 -0.00166
O20 0.00355 0.00280 0.00569
O21 0.00139 0.00438 0.00082
O22 -0.00753 -0.01142 -0.00258
O23 0.02540 0.00826 0.01697
O24 -0.00772 -0.03397 0.02502
Al1 -0.00291 0.00743 0.00598
Al2 0.00061 -0.01207 -0.00535
Al3 0.19633 -0.01300 -0.00410
Al4 -0.00369 0.00424 -0.00197
Al5 -0.00769 -0.00321 -0.01101
Al6 0.01105 0.00855 -0.00353
Al7 0.01462 0.00095 -0.01407
Al8 0.01926 -0.00297 0.00377
Al9 -0.03045 -0.00842 -0.00787
Al10 -0.00766 -0.00567 -0.00152
P1 -0.00148 -0.00115 0.00941
P2 0.01088 0.00324 0.00893
P3 -0.00270 0.00545 0.00598
P4 0.24604 -0.08615 0.17033

O3 moved by -0.01500 0.00001 0.00001
N1 -0.06655 -0.13367 0.19788
N2 0.00568 0.00324 0.00310
N3 -0.00186 0.00433 0.00084
N4 0.00266 -0.00426 0.00034
N5 -0.00836 -0.00288 -0.00191
N6 0.05493 0.14300 -0.20573
O1 0.00984 0.00794 -0.00420
O2 -0.01605 0.00558 0.00721
O3 0.53756 -0.15121 0.26282
O4 0.01867 0.00699 -0.02392
O5 0.00566 -0.00334 -0.00775
O6 0.00263 0.00097 0.00085
O7 0.00774 -0.00075 -0.00164
O8 0.00144 -0.00239 -0.00227
O9 -0.00274 0.00689 0.00023
O10 -0.07421 -0.00410 -0.04080
O11 0.00108 0.00064 -0.00458
O12 0.00699 -0.01881 0.00464
O13 0.00021 0.00204 -0.00267
O14 -0.00121 -0.00422 0.00575
O15 -0.02310 0.00000 0.02121
O16 0.00265 0.00269 -0.00734
O17 0.00084 -0.00065 -0.00080
O18 -0.00686 0.00232 -0.00784
O19 -0.01251 0.00544 0.00105
O20 -0.00524 -0.00493 -0.00228
O21 -0.00312 0.00607 0.00416
O22 -0.00885 -0.00792 -0.00322
O23 -0.02294 -0.00472 -0.00814
O24 0.01104 0.03240 -0.02721
Al1 0.00024 -0.01135 0.00089
Al2 0.00010 0.00156 0.00468
Al3 -0.17700 0.01632 0.00041
Al4 -0.00003 0.00439 0.00289
Al5 0.00771 0.00771 0.00096
Al6 -0.00881 -0.01169 0.00512
Al7 0.01530 -0.00299 -0.00563
Al8 -0.01424 -0.00121 -0.00269
Al9 0.03329 0.01300 0.00593
Al10 -0.00995 -0.00380 -0.00111
P1 -0.00417 -0.00126 0.01263
P2 0.00408 0.00917 -0.00092
P3 -0.00416 -0.00048 0.00199
P4 -0.25843 0.09392 -0.18299

O3 moved by 0.00465 0.01426 -0.00001
N1 -0.06304 -0.13927 0.19949
N2 0.00681 0.00360 0.00202
N3 -0.00124 0.00453 0.00180
N4 0.00237 -0.00461 -0.00016
N5 -0.00912 -0.00308 -0.00136
N6 0.05285 0.14222 -0.20283
O1 0.00939 0.00908 -0.00373
O2 -0.00484 -0.00196 0.00324
O3 -0.02656 -0.11593 0.04687
O4 -0.00040 -0.00879 0.01735
O5 0.00553 0.00029 -0.01099
O6 0.00402 0.00829 -0.00006
O7 0.00578 0.00043 0.00258
O8 0.00008 -0.00353 0.00132
O9 -0.00169 0.00698 -0.00082
O10 0.02148 -0.01284 0.01187
O11 0.00099 0.00153 -0.00355
O12 0.00817 0.00124 0.00842
O13 0.00054 0.00525 -0.00054
O14 -0.00134 -0.00454 0.00532
O15 0.00647 -0.00543 -0.00613
O16 -0.00022 0.00238 -0.00684
O17 0.00179 0.00177 0.00113
O18 -0.00650 0.00123 -0.00764
O19 -0.01602 0.00700 -0.00033
O20 0.00058 -0.00027 0.00316
O21 -0.00117 0.00600 0.00349
O22 -0.00879 -0.00831 -0.00277
O23 0.00998 -0.00076 0.00947
O24 -0.02686 0.03214 -0.03809
Al1 0.00165 -0.00740 0.00197
Al2 -0.00143 -0.00618 -0.00596
Al3 0.04033 0.01948 -0.00136
Al4 -0.00279 0.00232 0.00190
Al5 -0.00122 0.00132 -0.00770
Al6 -0.00864 -0.01473 0.00734
Al7 0.01506 -0.00394 -0.00855
Al8 0.00683 0.00272 0.00305
Al9 -0.00523 0.00290 -0.00566
Al10 -0.00978 -0.00783 -0.00042
P1 -0.00161 -0.00004 0.01074
P2 0.00703 -0.00886 0.00700
P3 -0.00228 -0.00039 0.00262
P4 -0.00701 0.09596 -0.03673

O3 moved by -0.00465 -0.01426 0.00001
N1 -0.04894 -0.14882 0.21650
N2 0.00615 0.00344 0.00261
N3 -0.00121 0.00434 0.00123
N4 0.00212 -0.00413 -0.00011
N5 -0.00857 -0.00325 -0.00162
N6 0.05012 0.14206 -0.20503
O1 0.00924 0.00691 -0.00464
O2 0.00282 -0.00157 0.00003
O3 0.02763 0.11658 -0.04946
O4 0.00563 0.02393 -0.01912
O5 0.00422 -0.00608 -0.00852
O6 -0.00353 -0.00558 -0.00174
O7 0.00764 0.00084 0.00147
O8 0.00103 -0.00058 -0.00034
O9 -0.00025 -0.00469 0.00082
O10 -0.02123 0.01094 -0.01305
O11 -0.00004 -0.00096 -0.00195
O12 0.00093 -0.02658 -0.00071
O13 0.00115 0.00260 -0.00066
O14 -0.00009 -0.00819 0.00535
O15 -0.00918 0.00593 0.00499
O16 -0.00355 0.00271 0.00019
O17 -0.00059 -0.00295 0.00036
O18 -0.00574 0.00136 -0.00729
O19 -0.01302 0.00164 -0.00027
O20 -0.00232 -0.00176 0.00033
O21 -0.00060 0.00442 0.00148
O22 -0.00759 -0.01103 -0.00303
O23 -0.00776 0.00419 -0.00081
O24 0.02883 -0.03270 0.03507
Al1 -0.00434 0.00333 0.00488
Al2 0.00223 -0.00434 0.00539
Al3 -0.04211 -0.01420 -0.00239
Al4 -0.00092 0.00624 -0.00097
Al5 0.00128 0.00325 -0.00226
Al6 0.01077 0.01144 -0.00564
Al7 0.01486 0.00189 -0.01113
Al8 -0.00201 -0.00686 -0.00197
Al9 0.00801 0.00152 0.00357
Al10 -0.00785 -0.00163 -0.00225
P1 -0.00408 -0.00239 0.01132
P2 0.00784 0.02142 0.00089
P3 -0.00452 0.00535 0.00533
P4 0.00751 -0.09806 0.04311

O3 moved by 0.00462 0.00108 0.01423
N1 -0.04086 -0.15841 0.21951
N2 0.00718 0.00416 0.00348
N3 -0.00102 0.00449 0.00204
N4 0.00203 -0.00450 -0.00055
N5 -0.00956 -0.00385 -0.00160
N6 0.04661 0.14206 -0.20255
O1 0.00906 0.00961 -0.00350
O2 0.00694 -0.00436 -0.00578
O3 -0.38448 0.15217 -0.42321
O4 0.01607 0.00743 0.06683
O5 0.00452 -0.00367 -0.01339
O6 -0.00221 0.00122 -0.00399
O7 0.00443 0.00429 0.00946
O8 -0.00113 -0.00173 0.00751
O9 0.00029 -0.00365 0.00001
O10 0.03336 -0.00011 0.00651
O11 -0.00015 0.00000 0.00067
O12 0.00411 -0.00437 -0.00033
O13 0.00151 0.00560 0.00264
O14 -0.00043 -0.00664 0.00312
O15 -0.00628 0.00108 -0.00671
O16 -0.00522 -0.00175 0.00190
O17 0.00051 -0.00076 0.00289
O18 -0.00579 0.00170 -0.00489
O19 -0.01584 0.00363 -0.00271
O20 0.00326 0.00295 0.00474
O21 -0.00044 0.00731 0.00266
O22 -0.00816 -0.01044 -0.00077
O23 0.02405 0.00682 0.01219
O24 0.00834 -0.03013 0.00722
Al1 -0.00308 0.00320 0.00850
Al2 -0.00331 -0.02089 -0.00551
Al3 0.04707 0.00367 0.01991
Al4 -0.00276 0.00309 -0.00383
Al5 -0.00451 -0.00161 -0.01400
Al6 0.00961 0.00921 -0.00232
Al7 0.01505 0.00230 -0.01736
Al8 0.02261 0.00347 -0.00915
Al9 -0.01195 -0.00714 -0.00132
Al10 -0.00884 -0.00620 -0.00278
P1 -0.00042 -0.00234 0.00617
P2 0.01028 0.00456 0.01343
P3 -0.00261 -0.00032 0.00483
P4 0.24215 -0.11119 0.31995

O3 moved by -0.00462 -0.00108 -0.01423
N1 -0.07086 -0.12995 0.19650
N2 0.00576 0.00287 0.00121
N3 -0.00143 0.00439 0.00099
N4 0.00247 -0.00425 0.00029
N5 -0.00811 -0.00248 -0.00136
N6 0.05628 0.14215 -0.20518
O1 0.00958 0.00638 -0.00489
O2 -0.00917 0.00088 0.00906
O3 0.41191 -0.16809 0.44890
O4 -0.01153 0.00753 -0.07181
O5 0.00524 -0.00210 -0.00617
O6 0.00273 0.00151 0.00220
O7 0.00905 -0.00311 -0.00552
O8 0.00230 -0.00238 -0.00661
O9 -0.00224 0.00595 0.00001
O10 -0.03385 -0.00183 -0.00780
O11 0.00110 0.00056 -0.00618
O12 0.00515 -0.02069 0.00832
O13 0.00018 0.00226 -0.00387
O14 -0.00099 -0.00607 0.00752
O15 0.00328 -0.00051 0.00594
O16 0.00150 0.00693 -0.00855
O17 0.00069 -0.00043 -0.00136
O18 -0.00643 0.00088 -0.01001
O19 -0.01323 0.00502 0.00210
O20 -0.00510 -0.00505 -0.00126
O21 -0.00132 0.00311 0.00231
O22 -0.00821 -0.00891 -0.00504
O23 -0.02181 -0.00336 -0.00365
O24 -0.00561 0.02924 -0.00934
Al1 0.00043 -0.00733 -0.00165
Al2 0.00417 0.01075 0.00484
Al3 -0.04661 0.00191 -0.02443
Al4 -0.00094 0.00552 0.00474
Al5 0.00460 0.00618 0.00412
Al6 -0.00753 -0.01252 0.00397
Al7 0.01487 -0.00435 -0.00230
Al8 -0.01829 -0.00777 0.01014
Al9 0.01505 0.01165 -0.00073
Al10 -0.00878 -0.00327 0.00017
P1 -0.00535 -0.00005 0.01592
P2 0.00462 0.00788 -0.00547
P3 -0.00422 0.00527 0.00316
P4 -0.26937 0.12567 -0.33933

O4 moved by 0.01500 -0.00001 -0.00001
N1 -0.05574 -0.14399 0.20774
N2 0.00642 0.00335 0.00177
N3 -0.00042 0.00473 0.00174
N4 0.00184 -0.00481 -0.00038
N5 -0.00885 -0.00303 -0.00081
N6 0.05147 0.14209 -0.20368
O1 0.00935 0.00780 -0.00450
O2 0.00398 -0.00414 0.00268
O3 -0.01548 0.00124 0.01896
O4 -0.27762 -0.01440 0.15174
O5 0.00495 -0.00212 -0.01129
O6 -0.00002 0.00282 -0.00040
O7 0.00043 -0.00414 -0.00018
O8 0.00399 -0.00395 -0.01197
O9 -0.00039 0.00154 0.00051
O10 0.04558 -0.00904 -0.04557
O11 0.00056 0.00086 -0.00267
O12 0.00031 -0.00529 0.00022
O13 -0.00010 0.00474 -0.00232
O14 -0.00057 -0.00640 0.00421
O15 0.03654 0.00152 0.01121
O16 -0.00168 0.01788 -0.00724
O17 -0.00030 0.00480 0.00237
O18 -0.00043 -0.00186 -0.00650
O19 -0.01566 0.00469 -0.00089
O20 0.01740 0.01282 0.00707
O21 -0.00027 0.00518 0.00071
O22 -0.00729 -0.00988 -0.00427
O23 0.00327 0.00148 0.00334
O24 -0.01605 -0.01100 -0.00413
Al1 -0.00182 -0.00099 0.00392
Al2 0.01612 -0.02467 -0.01119
Al3 -0.00358 0.00530 -0.01276
Al4 -0.00654 -0.00021 -0.00329
Al5 0.00027 0.00032 0.00180
Al6 0.00572 -0.00360 -0.00640
Al7 0.01520 -0.00525 -0.00653
Al8 0.10881 0.04141 -0.03738
Al9 -0.02934 0.00277 -0.00784
Al10 -0.00806 -0.00510 -0.00019
P1 -0.00357 0.00548 0.01289
P2 0.00774 0.00348 0.00662
P3 -0.00422 0.00311 0.00616
P4 0.11802 -0.01557 -0.05334

O4 moved by -0.01500 0.00001 0.00001
N1 -0.05636 -0.14409 0.20822
N2 0.00653 0.00368 0.00287
N3 -0.00203 0.00415 0.00128
N4 0.00264 -0.00392 0.00012
N5 -0.00884 -0.00330 -0.00217
N6 0.05155 0.14220 -0.20422
O1 0.00928 0.00819 -0.00390
O2 -0.00610 0.00052 0.00067
O3 0.01639 -0.00280 -0.02004
O4 0.27443 0.02470 -0.15029
O5 0.00480 -0.00364 -0.00828
O6 0.00050 -0.00007 -0.00139
O7 0.01285 0.00539 0.00430
O8 -0.00279 -0.00020 0.01264
O9 -0.00153 0.00067 -0.00046
O10 -0.04626 0.00720 0.04580
O11 0.00040 -0.00030 -0.00286
O12 0.00895 -0.01960 0.00759
O13 0.00178 0.00313 0.00109
O14 -0.00085 -0.00634 0.00644
O15 -0.03836 -0.00079 -0.01199
O16 -0.00218 -0.01261 0.00057
O17 0.00152 -0.00599 -0.00085
O18 -0.01180 0.00438 -0.00850
O19 -0.01343 0.00395 0.00029
O20 -0.01946 -0.01518 -0.00368
O21 -0.00147 0.00526 0.00424
O22 -0.00909 -0.00946 -0.00156
O23 -0.00122 0.00198 0.00528
O24 0.01887 0.00933 0.00160
Al1 -0.00085 -0.00301 0.00291
Al2 -0.01552 0.01392 0.01045
Al3 0.00295 0.00063 0.00865
Al4 0.00280 0.00887 0.00422
Al5 -0.00019 0.00419 -0.01167
Al6 -0.00350 0.00040 0.00791
Al7 0.01471 0.00316 -0.01311
Al8 -0.09595 -0.04096 0.03360
Al9 0.03208 0.00185 0.00573
Al10 -0.00955 -0.00436 -0.00242
P1 -0.00207 -0.00777 0.00926
P2 0.00722 0.00897 0.00136
P3 -0.00262 0.00184 0.00185
P4 -0.11826 0.01585 0.05838

O4 moved by 0.00465 0.01426 -0.00001
N1 -0.05556 -0.14453 0.20815
N2 0.00619 0.00359 0.00219
N3 -0.00145 0.00471 0.00169
N4 0.00265 -0.00484 -0.00010
N5 -0.00888 -0.00326 -0.00159
N6 0.05112 0.14228 -0.20408
O1 0.00999 0.00845 -0.00395
O2 0.00023 -0.00369 0.00128
O3 -0.00383 -0.01672 0.00646
O4 -0.10289 -0.21479 -0.05518
O5 0.00525 0.00037 -0.01386
O6 0.00570 0.01164 0.00099
O7 -0.00575 0.01504 0.02803
O8 0.00011 -0.01178 -0.00187
O9 -0.00175 0.00915 -0.00270
O10 0.01350 -0.01921 -0.01619
O11 -0.00006 0.00342 -0.00312
O12 0.00551 0.01981 -0.01845
O13 -0.00027 0.00444 -0.00294
O14 -0.00125 -0.00472 0.00601
O15 0.01380 -0.00661 0.00211
O16 0.01041 0.02659 -0.01772
O17 0.00283 0.01089 0.00182
O18 -0.00743 0.00239 -0.00726
O19 -0.01836 0.00764 -0.00142
O20 0.01921 0.00939 0.00332
O21 -0.00160 0.00487 0.00371
O22 -0.00744 -0.00798 -0.00389
O23 0.00215 0.00069 0.00542
O24 -0.01200 0.04029 0.03590
Al1 0.00192 -0.00636 0.00355
Al2 -0.01453 -0.04791 -0.01508
Al3 -0.00408 0.00751 -0.00572
Al4 -0.00293 -0.00570 0.00033
Al5 0.00030 0.00508 -0.00502
Al6 -0.00888 -0.02486 0.00383
Al7 0.01571 -0.01051 -0.00263
Al8 0.07446 0.06324 -0.02291
Al9 -0.00909 0.00964 0.00296
Al10 -0.00891 -0.00752 0.00013
P1 0.00876 0.00628 0.00632
P2 0.01109 -0.01134 0.01257
P3 -0.00373 0.00151 0.00233
P4 0.01974 0.13340 0.06652

O4 moved by -0.00465 -0.01426 0.00001
N1 -0.05654 -0.14355 0.20780
N2 0.00676 0.00344 0.00244
N3 -0.00099 0.00417 0.00134
N4 0.00184 -0.00391 -0.00017
N5 -0.00880 -0.00308 -0.00138
N6 0.05190 0.14201 -0.20382
O1 0.00864 0.00752 -0.00443
O2 -0.00232 0.00022 0.00204
O3 0.00494 0.01512 -0.00767
O4 0.10576 0.23106 0.05422
O5 0.00450 -0.00617 -0.00558
O6 -0.00522 -0.00900 -0.00278
O7 0.01933 -0.01401 -0.02447
O8 0.00100 0.00770 0.00280
O9 -0.00021 -0.00687 0.00273
O10 -0.01302 0.01734 0.01483
O11 0.00101 -0.00286 -0.00241
O12 0.00361 -0.04563 0.02693
O13 0.00195 0.00338 0.00170
O14 -0.00017 -0.00801 0.00466
O15 -0.01656 0.00710 -0.00314
O16 -0.01388 -0.02096 0.01079
O17 -0.00165 -0.01209 -0.00034
O18 -0.00481 0.00018 -0.00771
O19 -0.01064 0.00098 0.00084
O20 -0.02143 -0.01155 0.00013
O21 -0.00017 0.00552 0.00125
O22 -0.00893 -0.01136 -0.00195
O23 -0.00007 0.00274 0.00313
O24 0.01419 -0.04060 -0.03728
Al1 -0.00460 0.00224 0.00327
Al2 0.01482 0.03621 0.01434
Al3 0.00335 -0.00164 0.00183
Al4 -0.00074 0.01433 0.00062
Al5 -0.00022 -0.00048 -0.00486
Al6 0.01104 0.02160 -0.00220
Al7 0.01422 0.00844 -0.01695
Al8 -0.06520 -0.06665 0.02142
Al9 0.01189 -0.00534 -0.00521
Al10 -0.00871 -0.00191 -0.00278
P1 -0.01453 -0.00872 0.01584
P2 0.00374 0.02395 -0.00473
P3 -0.00308 0.00349 0.00565
P4 -0.02203 -0.13438 -0.06081

O4 moved by 0.00462 0.00108 0.01423
N1 -0.05511 -0.14509 0.20857
N2 0.00701 0.00441 0.00191
N3 -0.00064 0.00483 0.00121
N4 0.00214 -0.00468 0.00016
N5 -0.00949 -0.00393 -0.00046
N6 0.05021 0.14229 -0.20448
O1 0.00991 0.00841 -0.00256
O2 0.00047 -0.00496 -0.00013
O3 0.01826 0.00980 0.06861
O4 0.06345 -0.12136 -0.39910
O5 0.00467 -0.00317 -0.00829
O6 0.00168 0.00303 -0.00150
O7 -0.00415 0.02265 0.02554
O8 -0.00926 -0.00400 0.01531
O9 -0.00080 0.00563 -0.00436
O10 -0.02298 -0.00100 -0.00134
O11 0.00022 0.00122 -0.00157
O12 0.00291 -0.01639 -0.00020
O13 0.00123 0.00311 0.00211
O14 -0.00080 -0.00649 0.00784
O15 0.00922 -0.00060 -0.00941
O16 -0.00564 -0.00727 -0.00899
O17 0.00226 0.00110 -0.00115
O18 -0.01027 0.00381 -0.01017
O19 -0.01468 0.00455 -0.00031
O20 0.01310 0.00479 -0.00349
O21 -0.00208 0.00534 0.00591
O22 -0.00911 -0.00863 -0.00048
O23 0.00588 0.00319 0.01131
O24 -0.00515 0.02573 0.00077
Al1 -0.00136 -0.00184 0.00419
Al2 -0.00982 -0.03616 0.01386
Al3 -0.02412 0.00781 -0.00271
Al4 -0.00143 -0.00159 0.00238
Al5 -0.00109 0.00500 -0.01713
Al6 -0.00680 -0.01038 0.01387
Al7 0.01522 0.00011 -0.01290
Al8 0.00839 0.00309 0.03281
Al9 0.00331 0.01215 0.01265
Al10 -0.00971 -0.00486 -0.00486
P1 0.01010 -0.00477 0.00650
P2 0.00731 0.00494 0.00279
P3 -0.00256 0.00103 -0.00132
P4 -0.02996 0.09918 0.25857

O4 moved by -0.00462 -0.00108 -0.01423
N1 -0.05696 -0.14299 0.20736
N2 0.00592 0.00261 0.00274
N3 -0.00182 0.00405 0.00181
N4 0.00236 -0.00406 -0.00042
N5 -0.00820 -0.00239 -0.00258
N6 0.05278 0.14200 -0.20340
O1 0.00873 0.00759 -0.00582
O2 -0.00255 0.00142 0.00338
O3 -0.01632 -0.01096 -0.06619
O4 -0.04943 0.12660 0.37684
O5 0.00508 -0.00260 -0.01128
O6 -0.00117 -0.00026 -0.00032
O7 0.01771 -0.02178 -0.02179
O8 0.01054 -0.00015 -0.01450
O9 -0.00114 -0.00332 0.00435
O10 0.02285 -0.00102 0.00003
O11 0.00074 -0.00065 -0.00392
O12 0.00629 -0.00851 0.00791
O13 0.00047 0.00477 -0.00330
O14 -0.00062 -0.00623 0.00282
O15 -0.01204 0.00114 0.00816
O16 0.00183 0.01218 0.00247
O17 -0.00104 -0.00231 0.00266
O18 -0.00198 -0.00122 -0.00474
O19 -0.01441 0.00410 -0.00031
O20 -0.01492 -0.00690 0.00702
O21 0.00031 0.00510 -0.00092
O22 -0.00729 -0.01070 -0.00529
O23 -0.00368 0.00028 -0.00269
O24 0.00764 -0.02647 -0.00315
Al1 -0.00129 -0.00223 0.00268
Al2 0.01037 0.02529 -0.01477
Al3 0.02285 -0.00181 -0.00096
Al4 -0.00229 0.01016 -0.00145
Al5 0.00115 -0.00045 0.00715
Al6 0.00882 0.00707 -0.01209
Al7 0.01469 -0.00213 -0.00686
Al8 -0.00426 -0.00766 -0.03129
Al9 -0.00038 -0.00765 -0.01468
Al10 -0.00793 -0.00463 0.00221
P1 -0.01577 0.00237 0.01552
P2 0.00764 0.00750 0.00524
P3 -0.00424 0.00388 0.00926
P4 0.02095 -0.08907 -0.23696

O5 moved by 0.01500 -0.00001 -0.00001
N1 -0.05436 -0.14396 0.21088
N2 0.00654 0.00357 0.00229
N3 -0.00102 0.00409 0.00186
N4 0.00205 -0.00401 -0.00046
N5 -0.00890 -0.00332 -0.00142
N6 0.05523 0.14609 -0.20453
O1 0.02349 0.01613 -0.01205
O2 0.00254 0.00043 0.00145
O3 -0.00015 0.00023 -0.00054
O4 0.00261 0.00790 -0.00128
O5 -0.15767 -0.00128 0.18767
O6 -0.01610 0.01098 0.01469
O7 0.00832 0.00079 0.00055
O8 0.00108 -0.00347 -0.00041
O9 0.00370 0.00065 -0.00147
O10 0.00028 -0.00098 -0.00032
O11 -0.00443 0.00061 -0.00724
O12 -0.00866 -0.01115 -0.00070
O13 -0.00008 -0.00261 0.00597
O14 0.01129 -0.00598 0.00889
O15 -0.00167 0.00070 -0.00105
O16 -0.00145 0.00291 -0.00273
O17 -0.00001 -0.00181 -0.00091
O18 -0.00624 0.00132 -0.00923
O19 0.03237 -0.00294 -0.04628
O20 -0.00120 -0.00084 0.00095
O21 0.00336 0.00733 0.00335
O22 -0.00370 -0.01135 -0.00486
O23 0.00164 0.00225 0.00468
O24 0.00179 -0.00028 -0.00095
Al1 -0.02520 -0.00721 -0.00208
Al2 0.00054 -0.00583 0.00201
Al3 -0.00087 0.00010 -0.00097
Al4 -0.00187 0.00498 0.00351
Al5 -0.00275 0.00426 -0.00507
Al6 -0.00200 -0.00119 -0.00170
Al7 0.01478 -0.00156 -0.01175
Al8 0.00220 -0.00246 0.00127
Al9 0.00072 0.00186 -0.00075
Al10 0.01694 0.01143 -0.02241
P1 -0.00361 -0.00063 0.01402
P2 0.13209 -0.01717 -0.12795
P3 -0.02167 0.00241 0.00301
P4 0.00005 -0.00101 0.00197

O5 moved by -0.01500 0.00001 0.00001
N1 -0.05764 -0.14406 0.20514
N2 0.00641 0.00347 0.00235
N3 -0.00142 0.00478 0.00116
N4 0.00244 -0.00473 0.00019
N5 -0.00879 -0.00302 -0.00157
N6 0.04790 0.13833 -0.20332
O1 -0.00495 -0.00031 0.00383
O2 -0.00462 -0.00393 0.00182
O3 0.00142 -0.00165 -0.00016
O4 0.00245 0.00715 -0.00074
O5 0.16729 -0.00464 -0.20342
O6 0.01677 -0.00809 -0.01602
O7 0.00510 0.00044 0.00350
O8 0.00004 -0.00062 0.00137
O9 -0.00556 0.00162 0.00143
O10 0.00006 -0.00105 -0.00093
O11 0.00544 -0.00006 0.00172
O12 0.01773 -0.01395 0.00884
O13 0.00170 0.01046 -0.00719
O14 -0.01288 -0.00682 0.00182
O15 -0.00108 -0.00013 -0.00003
O16 -0.00230 0.00225 -0.00391
O17 0.00125 0.00062 0.00246
O18 -0.00599 0.00126 -0.00570
O19 -0.06020 0.01116 0.04427
O20 -0.00054 -0.00124 0.00252
O21 -0.00516 0.00306 0.00164
O22 -0.01273 -0.00798 -0.00090
O23 0.00047 0.00123 0.00392
O24 0.00099 -0.00103 -0.00138
Al1 0.02247 0.00309 0.00897
Al2 0.00024 -0.00450 -0.00273
Al3 -0.00006 0.00579 -0.00289
Al4 -0.00188 0.00362 -0.00256
Al5 0.00287 0.00026 -0.00490
Al6 0.00389 -0.00212 0.00330
Al7 0.01519 -0.00048 -0.00792
Al8 0.00252 -0.00179 -0.00015
Al9 0.00214 0.00264 -0.00130
Al10 -0.03399 -0.02023 0.01911
P1 -0.00208 -0.00179 0.00802
P2 -0.11871 0.02949 0.13332
P3 0.01492 0.00261 0.00485
P4 -0.00114 0.00087 0.00209

O5 moved by 0.00465 0.01426 -0.00001
N1 -0.05409 -0.14391 0.21230
N2 0.00648 0.00362 0.00253
N3 -0.00097 0.00419 0.00150
N4 0.00206 -0.00411 -0.00014
N5 -0.00878 -0.00337 -0.00165
N6 0.05512 0.14606 -0.20626
O1 0.02460 0.01203 -0.01126
O2 -0.00029 -0.00120 0.00082
O3 0.00083 0.00262 -0.00157
O4 0.00328 0.01068 -0.00184
O5 -0.04323 -0.18580 0.06361
O6 0.00361 0.01237 0.05140
O7 0.00780 0.00129 0.00081
O8 0.00023 0.00194 -0.00004
O9 0.00113 -0.00060 0.00014
O10 0.00010 0.00117 -0.00128
O11 -0.00046 -0.00544 -0.00293
O12 0.00423 -0.01029 -0.04397
O13 -0.00780 0.00984 -0.01145
O14 0.00406 -0.00957 0.00890
O15 -0.00157 0.00205 -0.00114
O16 -0.00119 0.00381 -0.00347
O17 -0.00057 -0.00591 0.00051
O18 -0.00558 0.00120 -0.00748
O19 -0.00505 -0.01387 -0.00976
O20 -0.00236 -0.00112 0.00020
O21 0.00076 0.00693 0.00365
O22 -0.00567 -0.01280 -0.00394
O23 0.00185 0.00599 0.00545
O24 0.00312 0.00376 -0.00155
Al1 -0.00799 -0.00012 0.00232
Al2 0.00401 -0.00600 0.00874
Al3 -0.00332 -0.00257 -0.00073
Al4 -0.00178 0.00696 0.00114
Al5 0.00234 -0.00573 -0.00647
Al6 -0.00972 -0.00032 -0.00575
Al7 0.01596 0.00599 -0.00685
Al8 0.00174 -0.00604 0.00207
Al9 0.00316 -0.00002 0.00009
Al10 0.01448 0.08302 -0.09148
P1 -0.00442 -0.00396 0.01068
P2 0.02153 0.09878 0.04076
P3 -0.01737 0.00665 -0.00060
P4 -0.00028 -0.00824 0.00394

O5 moved by -0.00465 -0.01426 0.00001
N1 -0.05786 -0.14411 0.20373
N2 0.00647 0.00342 0.00211
N3 -0.00147 0.00469 0.00152
N4 0.00243 -0.00464 -0.00011
N5 -0.00891 -0.00297 -0.00134
N6 0.04801 0.13829 -0.20160
O1 -0.00625 0.00386 0.00306
O2 -0.00182 -0.00239 0.00246
O3 0.00044 -0.00405 0.00086
O4 0.00178 0.00437 -0.00017
O5 0.05455 0.18054 -0.09196
O6 -0.00307 -0.00980 -0.05405
O7 0.00563 -0.00007 0.00323
O8 0.00089 -0.00607 0.00100
O9 -0.00310 0.00289 -0.00009
O10 0.00022 -0.00321 0.00004
O11 0.00144 0.00604 -0.00248
O12 0.00489 -0.01482 0.05159
O13 0.00964 -0.00204 0.01041
O14 -0.00555 -0.00311 0.00167
O15 -0.00116 -0.00150 0.00007
O16 -0.00256 0.00134 -0.00315
O17 0.00179 0.00474 0.00105
O18 -0.00665 0.00137 -0.00743
O19 -0.02437 0.02239 0.00942
O20 0.00061 -0.00096 0.00330
O21 -0.00255 0.00349 0.00130
O22 -0.01074 -0.00651 -0.00185
O23 0.00027 -0.00255 0.00312
O24 -0.00037 -0.00506 -0.00077
Al1 0.00552 -0.00387 0.00458
Al2 -0.00324 -0.00434 -0.00953
Al3 0.00236 0.00851 -0.00310
Al4 -0.00194 0.00163 -0.00028
Al5 -0.00229 0.01034 -0.00347
Al6 0.01173 -0.00304 0.00733
Al7 0.01394 -0.00808 -0.01288
Al8 0.00297 0.00183 -0.00097
Al9 -0.00029 0.00455 -0.00217
Al10 -0.03258 -0.09420 0.09462
P1 -0.00128 0.00155 0.01136
P2 -0.00754 -0.08482 -0.02934
P3 0.01073 -0.00178 0.00870
P4 -0.00078 0.00809 0.00014

O5 moved by 0.00462 0.00108 0.01423
N1 -0.05458 -0.14344 0.20900
N2 0.00612 0.00362 0.00215
N3 -0.00114 0.00499 0.00119
N4 0.00228 -0.00502 -0.00014
N5 -0.00871 -0.00343 -0.00124
N6 0.05470 0.14531 -0.20303
O1 -0.00570 0.00132 -0.00412
O2 -0.00119 -0.00408 -0.00062
O3 -0.00150 -0.00080 -0.00341
O4 0.00119 0.00425 0.00109
O5 0.13379 0.00742 -0.67157
O6 0.00785 0.04255 0.05738
O7 0.00322 -0.00024 0.00972
O8 0.00101 -0.00362 0.00403
O9 0.00030 0.00047 0.00640
O10 0.00127 -0.00173 -0.00123
O11 0.00541 0.00288 0.03376
O12 -0.00434 -0.03393 0.06713
O13 0.01321 -0.01799 0.01181
O14 -0.00287 -0.00260 -0.00441
O15 -0.00180 0.00120 0.00060
O16 0.00064 0.00345 0.00714
O17 0.00825 0.00185 0.01482
O18 -0.00691 0.00258 -0.00335
O19 -0.04334 0.00633 0.00022
O20 0.00255 -0.00143 0.00617
O21 -0.00134 0.00425 -0.00051
O22 -0.00773 -0.00877 -0.00210
O23 0.00024 0.00039 -0.00080
O24 0.00377 0.00244 -0.00102
Al1 0.00865 0.00164 0.00869
Al2 -0.00603 -0.00055 -0.02376
Al3 0.00112 0.00204 0.00522
Al4 -0.00504 -0.00340 -0.01560
Al5 -0.00427 0.01195 -0.00010
Al6 -0.01847 -0.00506 -0.01854
Al7 0.00268 -0.00099 -0.02689
Al8 0.00361 -0.00245 -0.00616
Al9 -0.00082 0.00333 -0.00219
Al10 -0.02372 -0.08104 0.12405
P1 0.00024 -0.00057 0.00608
P2 -0.06925 0.06850 0.39355
P3 0.00688 -0.00222 0.01560
P4 -0.00026 0.00055 0.00493

O5 moved by -0.00462 -0.00108 -0.01423
N1 -0.05744 -0.14456 0.20688
N2 0.00683 0.00342 0.00249
N3 -0.00131 0.00388 0.00183
N4 0.00222 -0.00372 -0.00011
N5 -0.00898 -0.00290 -0.00174
N6 0.04836 0.13898 -0.20478
O1 0.02445 0.01467 -0.00441
O2 -0.00091 0.00049 0.00394
O3 0.00278 -0.00063 0.00276
O4 0.00388 0.01088 -0.00310
O5 -0.13663 0.00039 0.67890
O6 -0.00722 -0.04132 -0.06051
O7 0.01024 0.00148 -0.00577
O8 0.00012 -0.00048 -0.00310
O9 -0.00231 0.00184 -0.00632
O10 -0.00097 -0.00030 0.00001
O11 -0.00444 -0.00239 -0.03871
O12 0.01403 0.00960 -0.06085
O13 -0.01152 0.02563 -0.01308
O14 0.00152 -0.01010 0.01506
O15 -0.00092 -0.00067 -0.00166
O16 -0.00441 0.00166 -0.01387
O17 -0.00705 -0.00305 -0.01334
O18 -0.00533 0.00000 -0.01160
O19 0.01399 0.00229 -0.00024
O20 -0.00435 -0.00062 -0.00270
O21 -0.00040 0.00621 0.00548
O22 -0.00861 -0.01060 -0.00376
O23 0.00188 0.00308 0.00940
O24 -0.00105 -0.00377 -0.00127
Al1 -0.01117 -0.00562 -0.00191
Al2 0.00689 -0.00985 0.02325
Al3 -0.00208 0.00391 -0.00913
Al4 0.00135 0.01197 0.01649
Al5 0.00434 -0.00745 -0.00981
Al6 0.02067 0.00174 0.02025
Al7 0.02717 -0.00100 0.00728
Al8 0.00108 -0.00176 0.00731
Al9 0.00371 0.00119 0.00008
Al10 0.00332 0.06501 -0.11922
P1 -0.00596 -0.00185 0.01602
P2 0.09884 -0.06211 -0.41797
P3 -0.01384 0.00714 -0.00756
P4 -0.00080 -0.00071 -0.00096

O6 moved by 0.01500 -0.00001 -0.00001
N1 -0.05647 -0.14468 0.20826
N2 0.00644 0.00354 0.00232
N3 -0.00138 0.00414 0.00220
N4 0.00299 -0.00384 -0.00102
N5 -0.00882 -0.00320 -0.00142
N6 0.05138 0.14243 -0.20478
O1 0.00914 0.00687 -0.00412
O2 0.00359 0.00152 -0.00081
O3 -0.00174 0.00400 -0.00252
O4 0.00228 0.01330 0.00013
O5 -0.01175 0.00578 0.00249
O6 -0.36204 -0.25724 -0.22549
O7 0.00594 0.00073 0.00246
O8 0.00046 -0.00092 0.00196
O9 0.01812 -0.00852 0.00610
O10 0.00447 0.00414 -0.00153
O11 0.00193 0.00073 0.00176
O12 -0.01036 0.00235 -0.00141
O13 0.00175 0.00313 0.00323
O14 0.00651 -0.00889 0.00597
O15 -0.00335 0.00118 -0.00184
O16 -0.00308 0.00724 0.00636
O17 -0.00168 -0.00813 0.01154
O18 -0.00484 0.00052 -0.00642
O19 0.05638 0.04945 0.01509
O20 -0.00122 -0.00277 0.00075
O21 0.00021 0.00498 0.00289
O22 -0.00874 -0.00968 -0.00168
O23 0.00058 0.00076 0.00477
O24 0.01872 0.02461 0.00178
Al1 -0.03229 -0.00209 0.01294
Al2 0.00536 -0.00450 0.00755
Al3 0.00220 -0.00030 -0.00047
Al4 -0.00392 0.00869 -0.00548
Al5 -0.00102 0.00372 -0.00772
Al6 0.11944 0.01079 0.09011
Al7 0.01479 -0.00092 -0.01754
Al8 0.00503 -0.00723 -0.00042
Al9 -0.00035 0.00171 0.00048
Al10 -0.00611 -0.00037 -0.00837
P1 -0.00315 -0.00204 0.01024
P2 0.19096 0.17754 0.08278
P3 -0.00520 0.00325 0.00336
P4 -0.00118 -0.02179 0.00545

O6 moved by -0.01500 0.00001 0.00001
N1 -0.05562 -0.14342 0.20769
N2 0.00652 0.00349 0.00232
N3 -0.00106 0.00473 0.00083
N4 0.00153 -0.00489 0.00074
N5 -0.00887 -0.00313 -0.00157
N6 0.05163 0.14186 -0.20312
O1 0.00957 0.00913 -0.00425
O2 -0.00566 -0.00496 0.00410
O3 0.00304 -0.00549 0.00185
O4 0.00280 0.00166 -0.00216
O5 0.02113 -0.01185 -0.02256
O6 0.36692 0.25158 0.22828
O7 0.00747 0.00049 0.00157
O8 0.00065 -0.00320 -0.00102
O9 -0.02032 0.01095 -0.00636
O10 -0.00418 -0.00624 0.00031
O11 -0.00094 -0.00015 -0.00733
O12 0.01925 -0.02781 0.00945
O13 -0.00009 0.00476 -0.00447
O14 -0.00792 -0.00386 0.00483
O15 0.00061 -0.00062 0.00076
O16 -0.00062 -0.00208 -0.01307
O17 0.00305 0.00691 -0.00993
O18 -0.00742 0.00207 -0.00855
O19 -0.08353 -0.03948 -0.01507
O20 -0.00050 0.00068 0.00272
O21 -0.00199 0.00543 0.00212
O22 -0.00766 -0.00965 -0.00409
O23 0.00152 0.00271 0.00383
O24 -0.01636 -0.02640 -0.00420
Al1 0.02964 -0.00207 -0.00615
Al2 -0.00460 -0.00579 -0.00834
Al3 -0.00313 0.00621 -0.00344
Al4 0.00012 -0.00014 0.00656
Al5 0.00113 0.00084 -0.00224
Al6 -0.12469 -0.01578 -0.09720
Al7 0.01515 -0.00119 -0.00212
Al8 -0.00033 0.00303 0.00157
Al9 0.00321 0.00280 -0.00253
Al10 -0.01159 -0.00924 0.00592
P1 -0.00252 -0.00036 0.01185
P2 -0.17379 -0.15520 -0.07062
P3 -0.00165 0.00176 0.00446
P4 0.00009 0.02191 -0.00144

O6 moved by 0.00465 0.01426 -0.00001
N1 -0.05641 -0.14443 0.20872
N2 0.00647 0.00360 0.00239
N3 -0.00070 0.00402 0.00159
N4 0.00213 -0.00375 -0.00056
N5 -0.00885 -0.00331 -0.00146
N6 0.05131 0.14246 -0.20549
O1 0.00818 0.00509 -0.00392
O2 0.00121 0.00370 -0.00020
O3 0.00030 0.00758 -0.00181
O4 0.00385 0.01926 -0.00023
O5 0.00884 0.00800 0.03302
O6 -0.36768 -0.56173 -0.25785
O7 0.00794 0.00190 -0.00041
O8 0.00053 0.00177 0.00208
O9 0.00631 -0.00671 0.00118
O10 0.00371 0.00732 -0.00134
O11 0.00079 -0.00147 0.00204
O12 0.01735 0.04632 -0.01089
O13 0.00285 -0.00030 0.00312
O14 0.00341 -0.00981 0.00742
O15 -0.00391 0.00743 0.00032
O16 0.00258 0.00702 0.01568
O17 -0.00313 -0.00921 -0.00238
O18 -0.00579 0.00194 -0.00743
O19 0.02826 0.01709 0.00777
O20 -0.00392 0.00056 -0.00011
O21 -0.00098 0.00371 0.00218
O22 -0.00849 -0.01102 -0.00128
O23 -0.00090 0.00509 0.00103
O24 0.02484 0.02729 0.00273
Al1 -0.02029 -0.00232 0.00795
Al2 0.00747 -0.01047 0.02347
Al3 -0.00049 -0.00960 0.00088
Al4 -0.00092 0.00590 -0.00192
Al5 0.00127 0.00373 -0.00361
Al6 0.04466 0.02411 0.03462
Al7 0.01342 0.00738 -0.01741
Al8 0.00133 -0.01311 -0.00316
Al9 0.00450 -0.00478 -0.00035
Al10 -0.00481 0.01064 -0.01241
P1 -0.00446 -0.00421 0.01156
P2 0.24386 0.44870 0.15871
P3 -0.00386 0.00651 0.00236
P4 -0.00181 -0.03191 0.00332

O6 moved by -0.00465 -0.01426 0.00001
N1 -0.05568 -0.14366 0.20724
N2 0.00648 0.00343 0.00226
N3 -0.00173 0.00486 0.00143
N4 0.00235 -0.00499 0.00031
N5 -0.00884 -0.00303 -0.00152
N6 0.05169 0.14183 -0.20242
O1 0.01044 0.01089 -0.00445
O2 -0.00327 -0.00725 0.00348
O3 0.00099 -0.00897 0.00113
O4 0.00125 -0.00410 -0.00183
O5 0.00082 -0.01372 -0.05165
O6 0.34353 0.52376 0.23765
O7 0.00548 -0.00069 0.00439
O8 0.00060 -0.00587 -0.00113
O9 -0.00799 0.00890 -0.00110
O10 -0.00342 -0.00933 0.00011
O11 0.00021 0.00206 -0.00746
O12 -0.00773 -0.06893 0.01834
O13 -0.00115 0.00816 -0.00431
O14 -0.00476 -0.00293 0.00324
O15 0.00121 -0.00691 -0.00144
O16 -0.00637 -0.00180 -0.02249
O17 0.00441 0.00776 0.00424
O18 -0.00642 0.00061 -0.00750
O19 -0.05629 -0.00826 -0.00810
O20 0.00213 -0.00270 0.00352
O21 -0.00078 0.00674 0.00280
O22 -0.00790 -0.00830 -0.00450
O23 0.00303 -0.00162 0.00759
O24 -0.02252 -0.02873 -0.00515
Al1 0.01739 -0.00171 -0.00101
Al2 -0.00647 0.00027 -0.02372
Al3 -0.00051 0.01554 -0.00480
Al4 -0.00288 0.00282 0.00277
Al5 -0.00120 0.00081 -0.00633
Al6 -0.04394 -0.02689 -0.03452
Al7 0.01648 -0.00954 -0.00238
Al8 0.00335 0.00883 0.00434
Al9 -0.00160 0.00929 -0.00169
Al10 -0.01279 -0.02004 0.00971
P1 -0.00126 0.00179 0.01052
P2 -0.20415 -0.39845 -0.13196
P3 -0.00296 -0.00159 0.00559
P4 0.00075 0.03162 0.00072

O6 moved by 0.00462 0.00108 0.01423
N1 -0.05631 -0.14495 0.20869
N2 0.00633 0.00359 0.00226
N3 -0.00071 0.00462 0.00161
N4 0.00145 -0.00453 0.00007
N5 -0.00878 -0.00318 -0.00145
N6 0.05118 0.14280 -0.20529
O1 0.00484 0.00621 -0.00082
O2 0.00210 0.00158 -0.00195
O3 -0.00174 0.00262 -0.00374
O4 0.00302 0.01176 -0.00148
O5 0.01516 0.04922 0.04829
O6 -0.34287 -0.29494 -0.35847
O7 0.00400 -0.00032 0.00490
O8 0.00037 -0.00012 0.00396
O9 0.01394 -0.00622 -0.00079
O10 0.00283 0.00246 -0.00233
O11 0.00556 0.00195 0.00958
O12 -0.00296 -0.01540 -0.01661
O13 0.00462 0.00096 0.00782
O14 0.00000 -0.00797 0.00675
O15 -0.00327 0.00375 -0.00292
O16 0.00302 0.01337 0.01547
O17 0.00926 -0.01892 0.02890
O18 -0.00511 0.00091 -0.00554
O19 0.03130 0.02899 -0.00692
O20 0.00034 -0.00466 -0.00003
O21 -0.00120 0.00408 0.00333
O22 -0.01102 -0.00885 0.00241
O23 0.00131 -0.00027 0.00395
O24 0.01293 0.01501 -0.00363
Al1 -0.01916 -0.00275 0.01348
Al2 0.00646 0.00304 0.00535
Al3 0.00110 0.00016 0.00319
Al4 -0.01018 0.00816 -0.00532
Al5 -0.00178 0.00542 -0.00901
Al6 0.12385 0.01504 0.12401
Al7 0.01233 -0.00214 -0.02871
Al8 0.00412 -0.01231 -0.00112
Al9 0.00044 0.00046 0.00235
Al10 -0.00547 0.00771 -0.02927
P1 -0.00194 -0.00223 0.00802
P2 0.14905 0.20663 0.17464
P3 0.00205 0.00368 -0.00110
P4 -0.00049 -0.01445 0.00740

O6 moved by -0.00462 -0.00108 -0.01423
N1 -0.05576 -0.14313 0.20726
N2 0.00662 0.00344 0.00238
N3 -0.00174 0.00425 0.00141
N4 0.00306 -0.00422 -0.00033
N5 -0.00891 -0.00316 -0.00154
N6 0.05181 0.14148 -0.20262
O1 0.01378 0.00977 -0.00759
O2 -0.00420 -0.00514 0.00525
O3 0.00302 -0.00411 0.00305
O4 0.00202 0.00321 -0.00050
O5 -0.00539 -0.05321 -0.06642
O6 0.35009 0.28625 0.36436
O7 0.00944 0.00155 -0.00085
O8 0.00076 -0.00403 -0.00303
O9 -0.01594 0.00855 0.00087
O10 -0.00251 -0.00455 0.00111
O11 -0.00463 -0.00138 -0.01508
O12 0.01198 -0.01048 0.02465
O13 -0.00293 0.00688 -0.00907
O14 -0.00143 -0.00473 0.00386
O15 0.00056 -0.00324 0.00187
O16 -0.00692 -0.00846 -0.02250
O17 -0.00821 0.01823 -0.02800
O18 -0.00713 0.00167 -0.00938
O19 -0.06010 -0.02010 0.00594
O20 -0.00208 0.00262 0.00357
O21 -0.00056 0.00635 0.00163
O22 -0.00533 -0.01049 -0.00826
O23 0.00079 0.00372 0.00463
O24 -0.01036 -0.01644 0.00137
Al1 0.01662 -0.00129 -0.00669
Al2 -0.00578 -0.01343 -0.00634
Al3 -0.00203 0.00578 -0.00707
Al4 0.00654 0.00038 0.00621
Al5 0.00185 -0.00083 -0.00089
Al6 -0.13457 -0.02060 -0.13150
Al7 0.01757 0.00006 0.00917
Al8 0.00058 0.00824 0.00223
Al9 0.00240 0.00408 -0.00445
Al10 -0.01211 -0.01710 0.02661
P1 -0.00376 -0.00017 0.01403
P2 -0.12768 -0.18201 -0.16519
P3 -0.00889 0.00125 0.00915
P4 -0.00058 0.01450 -0.00337

O7 moved by 0.01500 -0.00001 -0.00001
N1 -0.05655 -0.14673 0.21080
N2 0.00561 0.00437 0.00071
N3 -0.00075 0.00462 0.00139
N4 0.00167 -0.00477 0.00001
N5 -0.00692 -0.00449 0.00021
N6 0.05583 0.14790 -0.20002
O1 0.00915 0.00768 -0.00407
O2 -0.00058 -0.00256 0.00215
O3 -0.00042 -0.00135 -0.00242
O4 -0.00361 -0.00381 -0.00984
O5 0.00648 -0.00227 -0.01407
O6 -0.00051 0.00292 -0.00363
O7 -0.57030 -0.09255 0.29291
O8 0.00777 0.04279 -0.00353
O9 0.00683 -0.00163 -0.00058
O10 0.00157 -0.00161 -0.00257
O11 0.01054 -0.00334 -0.00048
O12 0.00267 -0.00902 -0.00507
O13 -0.00074 0.00731 -0.00149
O14 -0.00150 -0.00594 0.00445
O15 -0.00108 0.00184 0.00349
O16 -0.00439 0.01217 0.00094
O17 0.02677 0.02989 -0.01330
O18 0.08094 -0.01134 0.01676
O19 -0.01646 0.00526 -0.00080
O20 0.02869 -0.00351 -0.00636
O21 0.00184 0.00971 0.00089
O22 -0.01119 -0.00605 0.00014
O23 -0.00422 0.00131 0.00009
O24 0.00210 -0.00308 -0.00225
Al1 -0.00038 -0.00101 0.00270
Al2 0.08539 0.00842 -0.09289
Al3 0.00421 0.00647 -0.00426
Al4 -0.03684 0.01645 -0.00841
Al5 0.00644 -0.00802 0.00766
Al6 -0.00271 -0.00862 0.00653
Al7 0.01060 -0.01417 -0.01822
Al8 0.01344 -0.00984 -0.01596
Al9 -0.00696 0.00469 0.00035
Al10 -0.01009 -0.00323 0.00062
P1 0.36585 0.03315 -0.16506
P2 0.00965 0.00115 0.01136
P3 -0.00297 -0.00147 0.00152
P4 -0.00487 0.00226 0.00954

O7 moved by -0.01500 0.00001 0.00001
N1 -0.05547 -0.14122 0.20501
N2 0.00731 0.00267 0.00392
N3 -0.00169 0.00427 0.00164
N4 0.00283 -0.00397 -0.00027
N5 -0.01075 -0.00184 -0.00319
N6 0.04710 0.13621 -0.20784
O1 0.00946 0.00832 -0.00432
O2 -0.00154 -0.00098 0.00117
O3 0.00167 -0.00008 0.00169
O4 0.00882 0.01860 0.00753
O5 0.00326 -0.00350 -0.00552
O6 0.00103 -0.00016 0.00184
O7 0.55144 0.08891 -0.27832
O8 -0.00658 -0.04634 0.00429
O9 -0.00876 0.00387 0.00064
O10 -0.00118 -0.00041 0.00134
O11 -0.00957 0.00385 -0.00505
O12 0.00662 -0.01597 0.01284
O13 0.00244 0.00056 0.00026
O14 0.00007 -0.00679 0.00623
O15 -0.00169 -0.00126 -0.00453
O16 0.00063 -0.00705 -0.00758
O17 -0.02562 -0.03150 0.01507
O18 -0.09024 0.01384 -0.03141
O19 -0.01264 0.00338 0.00018
O20 -0.03059 0.00150 0.01011
O21 -0.00360 0.00075 0.00409
O22 -0.00517 -0.01321 -0.00589
O23 0.00634 0.00215 0.00851
O24 0.00065 0.00170 -0.00009
Al1 -0.00225 -0.00303 0.00411
Al2 -0.08777 -0.01949 0.09945
Al3 -0.00513 -0.00056 0.00040
Al4 0.03315 -0.00769 0.00934
Al5 -0.00637 0.01259 -0.01757
Al6 0.00478 0.00532 -0.00487
Al7 0.01924 0.01210 -0.00144
Al8 -0.00855 0.00576 0.01705
Al9 0.00981 -0.00026 -0.00254
Al10 -0.00751 -0.00623 -0.00323
P1 -0.33919 -0.03005 0.16915
P2 0.00528 0.01124 -0.00332
P3 -0.00381 0.00635 0.00638
P4 0.00372 -0.00236 -0.00532

O7 moved by 0.00465 0.01426 -0.00001
N1 -0.05713 -0.14630 0.21029
N2 0.00604 0.00243 0.00188
N3 -0.00116 0.00502 0.00174
N4 0.00203 -0.00481 -0.00037
N5 -0.00917 -0.00092 -0.00161
N6 0.05599 0.14664 -0.20093
O1 0.00868 0.00929 -0.00378
O2 -0.00114 -0.00385 0.00231
O3 0.00163 -0.00155 0.00235
O4 -0.00396 0.02010 0.01895
O5 0.00554 -0.00207 -0.01206
O6 0.00013 0.00311 -0.00281
O7 -0.25574 -0.12632 0.13472
O8 0.03756 0.03793 -0.02749
O9 0.00403 0.00006 -0.00263
O10 -0.00180 -0.00173 0.00002
O11 0.00606 0.00017 0.00017
O12 0.00484 -0.01224 -0.00265
O13 -0.00026 0.00859 -0.00112
O14 -0.00127 -0.00527 0.00525
O15 0.00045 0.00068 0.00216
O16 -0.00276 0.01238 -0.00179
O17 0.02922 0.02338 -0.01299
O18 0.01717 -0.01421 0.00097
O19 -0.01551 0.00489 -0.00098
O20 0.00696 -0.00627 -0.00064
O21 0.00171 0.01136 0.00133
O22 -0.01003 -0.00251 0.00255
O23 -0.00096 0.00047 0.00177
O24 0.00157 0.00333 -0.00020
Al1 -0.00046 -0.00092 0.00411
Al2 0.03831 0.01681 -0.05020
Al3 0.00009 0.00637 -0.00423
Al4 -0.01703 0.01203 -0.00267
Al5 0.00414 -0.00531 0.00807
Al6 -0.00258 -0.01148 0.00687
Al7 0.01021 -0.01398 -0.01620
Al8 0.00035 -0.01485 -0.01243
Al9 -0.00081 0.00511 -0.00076
Al10 -0.00898 -0.00655 -0.00089
P1 0.13871 0.05544 -0.04919
P2 0.00860 0.00258 0.00901
P3 -0.00150 -0.00478 -0.00116
P4 0.00220 -0.00228 -0.00478

O7 moved by -0.00465 -0.01426 0.00001
N1 -0.05491 -0.14171 0.20559
N2 0.00691 0.00459 0.00276
N3 -0.00129 0.00385 0.00128
N4 0.00247 -0.00394 0.00011
N5 -0.00854 -0.00539 -0.00138
N6 0.04693 0.13759 -0.20697
O1 0.00998 0.00670 -0.00461
O2 -0.00094 0.00031 0.00096
O3 -0.00036 0.00011 -0.00304
O4 0.00890 -0.00495 -0.02069
O5 0.00421 -0.00369 -0.00748
O6 0.00038 -0.00037 0.00103
O7 0.26403 0.12735 -0.12803
O8 -0.03491 -0.04047 0.02750
O9 -0.00602 0.00227 0.00266
O10 0.00211 -0.00033 -0.00125
O11 -0.00514 0.00044 -0.00569
O12 0.00438 -0.01275 0.01052
O13 0.00191 -0.00070 -0.00011
O14 -0.00014 -0.00743 0.00538
O15 -0.00318 -0.00016 -0.00322
O16 -0.00101 -0.00727 -0.00485
O17 -0.02864 -0.02500 0.01485
O18 -0.02963 0.01661 -0.01603
O19 -0.01357 0.00376 0.00038
O20 -0.00873 0.00423 0.00408
O21 -0.00345 -0.00093 0.00359
O22 -0.00635 -0.01697 -0.00845
O23 0.00308 0.00295 0.00682
O24 0.00118 -0.00468 -0.00212
Al1 -0.00220 -0.00318 0.00276
Al2 -0.03737 -0.02613 0.04982
Al3 -0.00105 -0.00043 0.00036
Al4 0.01348 -0.00363 0.00365
Al5 -0.00399 0.00992 -0.01790
Al6 0.00469 0.00818 -0.00523
Al7 0.01977 0.01193 -0.00344
Al8 0.00439 0.01062 0.01341
Al9 0.00367 -0.00054 -0.00127
Al10 -0.00864 -0.00295 -0.00175
P1 -0.14004 -0.05957 0.06891
P2 0.00632 0.00985 -0.00106
P3 -0.00540 0.00971 0.00920
P4 -0.00330 0.00220 0.00890

O7 moved by 0.00462 0.00108 0.01423
N1 -0.05548 -0.14428 0.21108
N2 0.00632 0.00372 0.00248
N3 -0.00122 0.00398 0.00138
N4 0.00238 -0.00407 0.00005
N5 -0.00851 -0.00456 -0.00153
N6 0.05732 0.14607 -0.19647
O1 0.00870 0.00806 -0.00385
O2 -0.00184 -0.00138 0.00489
O3 0.00392 -0.00154 0.00569
O4 -0.00187 0.03247 0.02049
O5 0.00399 -0.00342 -0.00286
O6 0.00044 -0.00061 0.00110
O7 0.10187 0.00869 -0.21329
O8 0.00114 -0.01367 -0.02000
O9 -0.00259 0.00149 0.00128
O10 -0.00273 -0.00089 0.00248
O11 -0.00152 -0.00004 -0.00797
O12 0.00212 -0.02018 0.01831
O13 0.00145 0.00254 -0.00098
O14 -0.00043 -0.00613 0.00797
O15 0.00021 0.00034 0.00010
O16 -0.00040 0.00066 -0.00685
O17 -0.00853 -0.00781 -0.00308
O18 0.04055 -0.00438 -0.03915
O19 -0.01208 0.00337 0.00257
O20 -0.00539 0.00042 0.00249
O21 -0.00124 0.00465 0.00354
O22 -0.00777 -0.00689 -0.00338
O23 0.00201 -0.00018 0.00803
O24 0.00111 0.00366 0.00176
Al1 -0.00263 -0.00316 -0.00128
Al2 -0.06756 -0.02023 0.11580
Al3 -0.00313 0.00423 -0.01005
Al4 0.00161 0.00696 0.00426
Al5 -0.00046 0.00806 -0.00701
Al6 0.00150 -0.00019 0.00044
Al7 0.01407 -0.00023 -0.00209
Al8 -0.00641 -0.00937 0.01056
Al9 0.00487 0.00164 -0.00384
Al10 -0.00725 -0.00596 -0.00235
P1 -0.06192 0.00342 0.12218
P2 0.00422 0.01629 -0.00968
P3 -0.00233 0.00178 0.00137
P4 0.00344 -0.00336 -0.01462

O7 moved by -0.00462 -0.00108 -0.01423
N1 -0.05673 -0.14381 0.20464
N2 0.00662 0.00333 0.00217
N3 -0.00123 0.00489 0.00165
N4 0.00213 -0.00468 -0.00031
N5 -0.00919 -0.00176 -0.00146
N6 0.04541 0.13805 -0.21176
O1 0.00993 0.00792 -0.00453
O2 -0.00023 -0.00215 -0.00161
O3 -0.00264 0.00012 -0.00635
O4 0.00682 -0.01684 -0.02219
O5 0.00575 -0.00239 -0.01659
O6 0.00005 0.00330 -0.00291
O7 -0.08055 -0.00612 0.21182
O8 -0.00024 0.00902 0.02106
O9 0.00064 0.00082 -0.00132
O10 0.00301 -0.00115 -0.00369
O11 0.00244 0.00062 0.00248
O12 0.00698 -0.00499 -0.01016
O13 0.00027 0.00527 -0.00021
O14 -0.00098 -0.00661 0.00273
O15 -0.00293 0.00020 -0.00122
O16 -0.00333 0.00445 0.00013
O17 0.00976 0.00663 0.00447
O18 -0.05257 0.00694 0.02393
O19 -0.01695 0.00524 -0.00315
O20 0.00344 -0.00250 0.00098
O21 -0.00056 0.00573 0.00147
O22 -0.00861 -0.01250 -0.00242
O23 0.00017 0.00366 0.00063
O24 0.00163 -0.00490 -0.00405
Al1 -0.00009 -0.00089 0.00812
Al2 0.06302 0.00896 -0.11237
Al3 0.00211 0.00164 0.00620
Al4 -0.00513 0.00153 -0.00328
Al5 0.00045 -0.00340 -0.00312
Al6 0.00060 -0.00315 0.00130
Al7 0.01585 -0.00180 -0.01757
Al8 0.01099 0.00514 -0.00916
Al9 -0.00194 0.00288 0.00182
Al10 -0.01037 -0.00348 -0.00034
P1 0.05447 -0.00600 -0.09850
P2 0.01066 -0.00361 0.01749
P3 -0.00447 0.00321 0.00658
P4 -0.00446 0.00319 0.01855

O8 moved by 0.01500 -0.00001 -0.00001
N1 -0.05614 -0.14426 0.20851
N2 0.01033 0.00185 -0.00014
N3 -0.00088 0.00457 0.00158
N4 0.00184 -0.00466 -0.00023
N5 -0.00801 -0.00292 -0.00038
N6 0.05147 0.14237 -0.20453
O1 0.01137 0.00848 -0.00406
O2 -0.00098 -0.00192 0.00281
O3 -0.00026 -0.00093 -0.00185
O4 0.00591 0.00595 -0.01237
O5 0.00539 -0.00340 -0.00942
O6 0.00016 0.00136 -0.00108
O7 0.01386 0.03602 -0.00221
O8 -0.10794 0.00198 0.00378
O9 0.00068 0.00000 0.00053
O10 0.00235 -0.00103 -0.00124
O11 0.00303 -0.00234 -0.00432
O12 0.00465 -0.01187 0.00312
O13 0.00192 -0.00647 0.00257
O14 -0.00034 -0.00499 0.00472
O15 -0.00244 0.00069 0.00888
O16 -0.00633 -0.00034 -0.00629
O17 0.00320 0.00008 -0.00017
O18 -0.00116 -0.02270 -0.00262
O19 -0.01553 0.00437 -0.00014
O20 0.00259 -0.00157 0.00214
O21 0.00067 0.01328 -0.00322
O22 -0.01004 -0.00843 -0.00184
O23 0.00240 0.00350 0.01345
O24 0.00172 -0.00217 -0.00189
Al1 -0.00054 -0.00204 0.00338
Al2 -0.00579 -0.00624 0.00643
Al3 -0.00050 0.00157 -0.00683
Al4 -0.00921 0.00757 -0.00006
Al5 0.02823 -0.00200 0.00128
Al6 -0.00033 -0.00072 0.00205
Al7 0.01710 0.00063 -0.00901
Al8 0.03208 -0.00750 -0.00816
Al9 -0.00255 0.00299 -0.00455
Al10 -0.01336 -0.00221 -0.00109
P1 0.04119 -0.00313 0.00865
P2 0.00849 0.00571 0.00391
P3 -0.00579 -0.00291 0.00201
P4 -0.00255 0.00374 0.00782

O8 moved by -0.01500 0.00001 0.00001
N1 -0.05595 -0.14384 0.20745
N2 0.00276 0.00508 0.00468
N3 -0.00157 0.00431 0.00145
N4 0.00266 -0.00409 -0.00004
N5 -0.00971 -0.00334 -0.00257
N6 0.05153 0.14194 -0.20338
O1 0.00726 0.00754 -0.00433
O2 -0.00111 -0.00164 0.00048
O3 0.00153 -0.00051 0.00116
O4 -0.00087 0.00909 0.01048
O5 0.00435 -0.00237 -0.01010
O6 0.00035 0.00138 -0.00072
O7 -0.00047 -0.03551 0.00639
O8 0.10851 -0.00534 -0.00226
O9 -0.00262 0.00229 -0.00053
O10 -0.00204 -0.00101 0.00001
O11 -0.00211 0.00295 -0.00118
O12 0.00456 -0.01319 0.00477
O13 -0.00025 0.01448 -0.00382
O14 -0.00108 -0.00770 0.00594
O15 -0.00031 -0.00016 -0.00990
O16 0.00259 0.00549 -0.00037
O17 -0.00199 -0.00126 0.00165
O18 -0.01121 0.02487 -0.01226
O19 -0.01353 0.00427 -0.00047
O20 -0.00436 -0.00053 0.00133
O21 -0.00241 -0.00278 0.00812
O22 -0.00633 -0.01088 -0.00396
O23 -0.00029 -0.00006 -0.00496
O24 0.00103 0.00085 -0.00044
Al1 -0.00213 -0.00203 0.00346
Al2 0.00655 -0.00412 -0.00697
Al3 -0.00045 0.00440 0.00296
Al4 0.00558 0.00101 0.00103
Al5 -0.02788 0.00649 -0.01106
Al6 0.00242 -0.00262 -0.00035
Al7 0.01283 -0.00275 -0.01068
Al8 -0.02705 0.00291 0.00810
Al9 0.00543 0.00156 0.00246
Al10 -0.00424 -0.00733 -0.00156
P1 -0.04687 0.00144 0.01369
P2 0.00642 0.00678 0.00401
P3 -0.00104 0.00779 0.00597
P4 0.00149 -0.00390 -0.00377

O8 moved by 0.00465 0.01426 -0.00001
N1 -0.05648 -0.14459 0.20740
N2 0.00638 0.00197 0.00156
N3 -0.00165 0.00514 0.00196
N4 0.00255 -0.00533 -0.00076
N5 -0.00924 -0.00258 -0.00127
N6 0.05085 0.14244 -0.20423
O1 0.01173 0.01216 -0.00344
O2 -0.00062 -0.00455 0.00122
O3 0.00068 -0.00236 -0.00047
O4 0.00182 -0.00211 -0.00526
O5 0.00368 0.00140 -0.01113
O6 0.00131 0.00483 0.00039
O7 0.05074 0.03622 -0.02612
O8 -0.02888 -0.22198 0.00291
O9 -0.00310 0.00547 -0.00306
O10 -0.00022 -0.00312 -0.00147
O11 -0.00600 0.01193 0.00077
O12 0.00495 -0.00996 -0.00023
O13 -0.01397 0.02738 -0.01014
O14 0.00100 0.00148 0.00201
O15 0.00046 -0.00641 0.00543
O16 -0.01328 0.03185 0.02027
O17 0.00572 0.01248 -0.00200
O18 -0.03177 0.01268 -0.03319
O19 -0.01467 0.00617 -0.00138
O20 -0.00264 -0.00320 -0.00147
O21 0.01199 0.02298 -0.01183
O22 -0.00514 -0.00062 -0.00235
O23 -0.00113 -0.00566 0.00302
O24 -0.00029 -0.00399 0.00060
Al1 -0.00106 -0.00523 0.00712
Al2 -0.01415 -0.00504 0.02036
Al3 0.00009 0.00778 -0.00445
Al4 0.01319 -0.00510 0.00429
Al5 0.00910 0.03574 0.00556
Al6 0.00479 -0.01339 -0.00639
Al7 0.01555 -0.02532 -0.01023
Al8 0.00940 0.04372 0.00394
Al9 0.00047 0.00979 0.00180
Al10 0.00009 -0.01848 -0.00222
P1 0.00572 0.07051 0.03972
P2 0.00711 -0.00002 0.00666
P3 -0.01494 -0.02096 0.00246
P4 -0.00019 0.00588 0.00356

O8 moved by -0.00465 -0.01426 0.00001
N1 -0.05560 -0.14349 0.20854
N2 0.00654 0.00508 0.00310
N3 -0.00079 0.00373 0.00106
N4 0.00194 -0.00341 0.00050
N5 -0.00843 -0.00377 -0.00172
N6 0.05215 0.14183 -0.20365
O1 0.00691 0.00381 -0.00496
O2 -0.00147 0.00106 0.00208
O3 0.00060 0.00093 -0.00022
O4 0.00329 0.01719 0.00312
O5 0.00607 -0.00718 -0.00840
O6 -0.00080 -0.00210 -0.00218
O7 -0.03847 -0.03672 0.03069
O8 0.03150 0.23123 -0.00195
O9 0.00116 -0.00319 0.00310
O10 0.00055 0.00108 0.00024
O11 0.00698 -0.01139 -0.00630
O12 0.00426 -0.01510 0.00815
O13 0.01548 -0.01947 0.00878
O14 -0.00243 -0.01421 0.00864
O15 -0.00322 0.00698 -0.00654
O16 0.00933 -0.02646 -0.02662
O17 -0.00458 -0.01371 0.00353
O18 0.01986 -0.01070 0.01839
O19 -0.01439 0.00247 0.00078
O20 0.00087 0.00118 0.00497
O21 -0.01372 -0.01259 0.01657
O22 -0.01125 -0.01872 -0.00350
O23 0.00330 0.00915 0.00572
O24 0.00303 0.00262 -0.00290
Al1 -0.00160 0.00113 -0.00030
Al2 0.01502 -0.00548 -0.02110
Al3 -0.00108 -0.00191 0.00055
Al4 -0.01689 0.01365 -0.00333
Al5 -0.00927 -0.03079 -0.01673
Al6 -0.00271 0.01012 0.00806
Al7 0.01444 0.02321 -0.00939
Al8 -0.00482 -0.04837 -0.00226
Al9 0.00243 -0.00532 -0.00390
Al10 -0.01777 0.00907 -0.00041
P1 -0.01146 -0.08404 -0.01768
P2 0.00778 0.01253 0.00126
P3 0.00810 0.02595 0.00560
P4 -0.00092 -0.00591 0.00055

O8 moved by 0.00462 0.00108 0.01423
N1 -0.05611 -0.14350 0.20827
N2 0.00690 0.00364 0.00210
N3 -0.00101 0.00454 0.00155
N4 0.00195 -0.00470 -0.00012
N5 -0.00901 -0.00380 -0.00161
N6 0.05132 0.14169 -0.20420
O1 0.00799 0.00768 -0.00518
O2 -0.00072 -0.00454 0.00654
O3 0.00299 -0.00094 0.00544
O4 -0.00830 0.00780 0.01403
O5 0.00409 -0.00294 -0.00590
O6 0.00172 0.00279 0.00210
O7 0.00869 -0.01241 -0.01893
O8 -0.02852 -0.02147 -0.30394
O9 -0.00078 0.00113 0.00221
O10 -0.00223 -0.00100 0.00336
O11 -0.00010 -0.00160 -0.00859
O12 0.00506 -0.01447 0.00631
O13 0.00389 -0.00712 -0.00353
O14 -0.00079 -0.00893 0.00863
O15 0.00500 -0.00193 0.02197
O16 -0.00886 0.02179 0.00134
O17 0.00142 0.00266 -0.00081
O18 0.00562 -0.04744 -0.01973
O19 -0.01420 0.00397 0.00160
O20 0.00008 -0.00258 0.00132
O21 -0.01028 -0.00844 0.00652
O22 -0.00636 -0.00998 -0.00721
O23 0.01283 0.00572 0.02798
O24 0.00034 0.00045 0.00218
Al1 -0.00153 -0.00078 -0.00206
Al2 -0.00066 -0.00072 0.00262
Al3 -0.00454 0.00042 -0.01911
Al4 -0.00587 0.00713 0.00310
Al5 0.01692 -0.00985 0.05690
Al6 0.00199 -0.00733 -0.00508
Al7 0.01562 -0.00513 0.00302
Al8 0.00320 0.03847 0.13119
Al9 -0.00399 0.00770 -0.00665
Al10 -0.00883 -0.00382 -0.00082
P1 0.00637 0.05657 0.09891
P2 0.00663 0.00627 -0.00238
P3 -0.00001 0.00963 0.00860
P4 0.00203 -0.00463 -0.01202

O8 moved by -0.00462 -0.00108 -0.01423
N1 -0.05598 -0.14459 0.20768
N2 0.00601 0.00342 0.00256
N3 -0.00144 0.00435 0.00148
N4 0.00254 -0.00405 -0.00014
N5 -0.00869 -0.00254 -0.00138
N6 0.05168 0.14261 -0.20370
O1 0.01066 0.00833 -0.00320
O2 -0.00136 0.00088 -0.00323
O3 -0.00176 -0.00051 -0.00611
O4 0.01320 0.00721 -0.01599
O5 0.00565 -0.00282 -0.01360
O6 -0.00121 -0.00001 -0.00390
O7 0.00531 0.01413 0.02249
O8 0.03246 0.00805 0.29880
O9 -0.00117 0.00119 -0.00225
O10 0.00256 -0.00105 -0.00458
O11 0.00103 0.00224 0.00309
O12 0.00415 -0.01059 0.00155
O13 -0.00221 0.01507 0.00235
O14 -0.00063 -0.00377 0.00204
O15 -0.00763 0.00246 -0.02269
O16 0.00501 -0.01643 -0.00798
O17 -0.00014 -0.00373 0.00226
O18 -0.01790 0.04962 0.00457
O19 -0.01487 0.00468 -0.00220
O20 -0.00184 0.00044 0.00209
O21 0.00861 0.01899 -0.00153
O22 -0.01002 -0.00929 0.00142
O23 -0.01097 -0.00225 -0.01981
O24 0.00240 -0.00175 -0.00449
Al1 -0.00114 -0.00327 0.00890
Al2 0.00131 -0.00959 -0.00292
Al3 0.00367 0.00568 0.01515
Al4 0.00233 0.00137 -0.00211
Al5 -0.01820 0.01818 -0.07287
Al6 0.00011 0.00389 0.00678
Al7 0.01430 0.00290 -0.02265
Al8 -0.00009 -0.03767 -0.11796
Al9 0.00675 -0.00301 0.00462
Al10 -0.00878 -0.00572 -0.00185
P1 -0.01209 -0.05895 -0.07642
P2 0.00827 0.00618 0.01029
P3 -0.00684 -0.00478 -0.00065
P4 -0.00309 0.00447 0.01604

O9 moved by 0.01500 -0.00001 -0.00001
N1 -0.05554 -0.14377 0.20743
N2 0.00661 0.00354 0.00242
N3 -0.00214 0.00510 0.00128
N4 0.00730 -0.00238 0.00172
N5 -0.00897 -0.00325 -0.00164
N6 0.05116 0.14196 -0.20384
O1 0.00858 0.00818 -0.00476
O2 -0.00338 -0.01680 -0.00511
O3 0.00242 -0.00205 0.00051
O4 0.00309 0.00654 -0.00093
O5 0.00948 -0.00217 -0.00990
O6 0.01957 0.00259 0.00856
O7 0.01453 0.00338 -0.00246
O8 0.00222 -0.00484 0.00035
O9 -0.26815 0.10100 0.14810
O10 -0.00211 -0.00180 0.00005
O11 -0.00709 0.00010 -0.00581
O12 0.01178 -0.01219 0.00866
O13 0.00072 0.00301 -0.00228
O14 -0.00391 -0.00437 0.00002
O15 0.00032 -0.00215 0.00106
O16 0.00054 -0.00632 -0.00631
O17 0.04913 0.00571 -0.04474
O18 0.00084 -0.00899 0.00773
O19 0.01559 0.00414 -0.01077
O20 -0.00471 0.01020 0.00071
O21 -0.00089 0.00514 0.00151
O22 -0.00464 -0.01125 -0.00709
O23 0.00147 -0.00004 0.00333
O24 -0.00353 -0.01001 0.00161
Al1 0.06697 -0.03754 -0.06361
Al2 -0.00933 -0.01961 -0.00237
Al3 -0.00489 0.00774 -0.00084
Al4 0.03908 0.01014 -0.02131
Al5 -0.00020 0.00357 -0.00407
Al6 0.09062 -0.04890 -0.00563
Al7 0.01708 0.00846 0.00398
Al8 -0.00075 0.00344 0.00052
Al9 0.00876 0.00351 -0.00618
Al10 -0.00775 -0.00438 -0.00055
P1 -0.01245 0.00031 0.00783
P2 -0.02306 0.00004 -0.00677
P3 -0.00459 0.00108 0.00881
P4 0.00018 0.00389 0.00071

O9 moved by -0.01500 0.00001 0.00001
N1 -0.05654 -0.14432 0.20852
N2 0.00634 0.00350 0.00222
N3 -0.00029 0.00370 0.00174
N4 -0.00294 -0.00638 -0.00205
N5 -0.00871 -0.00308 -0.00134
N6 0.05184 0.14234 -0.20408
O1 0.01006 0.00780 -0.00363
O2 0.00148 0.01318 0.00837
O3 -0.00115 0.00064 -0.00121
O4 0.00196 0.00854 -0.00108
O5 0.00022 -0.00359 -0.00953
O6 -0.01888 0.00006 -0.01027
O7 -0.00107 -0.00212 0.00645
O8 -0.00109 0.00072 0.00059
O9 0.26019 -0.09352 -0.15119
O10 0.00243 -0.00025 -0.00129
O11 0.00798 0.00052 0.00046
O12 -0.00258 -0.01280 -0.00079
O13 0.00096 0.00486 0.00108
O14 0.00252 -0.00831 0.01058
O15 -0.00305 0.00266 -0.00212
O16 -0.00431 0.01142 -0.00037
O17 -0.04678 -0.00674 0.04499
O18 -0.01298 0.01160 -0.02268
O19 -0.04498 0.00453 0.01046
O20 0.00279 -0.01235 0.00280
O21 -0.00088 0.00528 0.00347
O22 -0.01172 -0.00810 0.00123
O23 0.00064 0.00347 0.00527
O24 0.00622 0.00889 -0.00399
Al1 -0.07030 0.03496 0.07441
Al2 0.01024 0.00912 0.00180
Al3 0.00392 -0.00176 -0.00304
Al4 -0.04320 -0.00197 0.02272
Al5 0.00028 0.00101 -0.00588
Al6 -0.08247 0.03922 0.00694
Al7 0.01292 -0.01051 -0.02359
Al8 0.00546 -0.00762 0.00059
Al9 -0.00590 0.00112 0.00414
Al10 -0.00989 -0.00510 -0.00218
P1 0.00669 -0.00272 0.01421
P2 0.03806 0.01232 0.01463
P3 -0.00223 0.00384 -0.00080
P4 -0.00127 -0.00409 0.00332

O9 moved by 0.00465 0.01426 -0.00001
N1 -0.05681 -0.14334 0.20875
N2 0.00683 0.00366 0.00217
N3 -0.00032 0.00414 0.00144
N4 0.00442 -0.00143 0.00111
N5 -0.00912 -0.00328 -0.00148
N6 0.05165 0.14157 -0.20398
O1 0.00919 0.00810 -0.00429
O2 -0.01280 0.02130 0.01602
O3 -0.00430 0.00647 -0.00366
O4 0.00314 0.01509 0.00275
O5 0.00586 -0.00428 -0.01025
O6 -0.00309 -0.00303 -0.00203
O7 0.00651 0.00120 0.00183
O8 -0.00001 0.00176 0.00039
O9 0.00839 -0.19773 0.05594
O10 0.00693 0.00620 0.00057
O11 -0.00199 -0.00420 0.00011
O12 0.00831 -0.01552 0.00727
O13 0.00098 0.00450 0.00000
O14 -0.00082 -0.01048 0.00064
O15 -0.00393 0.00552 -0.00257
O16 -0.00653 0.00401 0.00086
O17 0.01495 -0.01482 -0.01334
O18 -0.01450 0.00521 -0.01788
O19 -0.00846 -0.00158 -0.00260
O20 0.01237 0.01878 -0.00765
O21 -0.00012 0.00582 0.00136
O22 -0.00677 -0.01101 -0.00395
O23 0.00115 0.00483 0.00545
O24 -0.00394 0.04335 -0.01149
Al1 -0.01308 0.04258 0.02993
Al2 -0.01080 -0.00548 -0.00136
Al3 0.00715 -0.00522 -0.00353
Al4 0.01350 0.06695 -0.05048
Al5 -0.00113 -0.00061 -0.00449
Al6 -0.01100 0.04527 -0.00117
Al7 0.01707 0.00518 -0.00958
Al8 0.00568 -0.00866 -0.00051
Al9 -0.00049 -0.01496 -0.00403
Al10 -0.00832 -0.00428 -0.00181
P1 0.00094 -0.00357 0.01451
P2 0.00305 0.01438 0.00169
P3 -0.00447 0.00161 0.00690
P4 -0.00531 -0.02402 0.00233

O9 moved by -0.00465 -0.01426 0.00001
N1 -0.05528 -0.14475 0.20721
N2 0.00613 0.00338 0.00248
N3 -0.00218 0.00470 0.00155
N4 0.00002 -0.00736 -0.00141
N5 -0.00857 -0.00305 -0.00151
N6 0.05136 0.14272 -0.20392
O1 0.00943 0.00792 -0.00411
O2 0.01049 -0.02451 -0.01239
O3 0.00562 -0.00796 0.00302
O4 0.00195 -0.00005 -0.00479
O5 0.00391 -0.00152 -0.00930
O6 0.00353 0.00578 0.00020
O7 0.00690 0.00000 0.00218
O8 0.00113 -0.00588 0.00054
O9 -0.01245 0.20060 -0.05152
O10 -0.00662 -0.00825 -0.00178
O11 0.00295 0.00480 -0.00555
O12 0.00094 -0.00961 0.00065
O13 0.00070 0.00338 -0.00122
O14 -0.00059 -0.00217 0.00989
O15 0.00119 -0.00496 0.00149
O16 0.00281 0.00116 -0.00755
O17 -0.01387 0.01343 0.01493
O18 0.00221 -0.00265 0.00287
O19 -0.02050 0.01021 0.00196
O20 -0.01380 -0.02035 0.01078
O21 -0.00163 0.00464 0.00361
O22 -0.00961 -0.00831 -0.00187
O23 0.00097 -0.00135 0.00318
O24 0.00694 -0.04546 0.00948
Al1 0.01071 -0.04749 -0.02395
Al2 0.01154 -0.00469 0.00077
Al3 -0.00811 0.01115 -0.00038
Al4 -0.01711 -0.05734 0.04791
Al5 0.00119 0.00513 -0.00546
Al6 0.01469 -0.04914 0.00266
Al7 0.01284 -0.00734 -0.01010
Al8 -0.00098 0.00443 0.00168
Al9 0.00340 0.01938 0.00190
Al10 -0.00931 -0.00522 -0.00083
P1 -0.00664 0.00116 0.00756
P2 0.01180 -0.00174 0.00623
P3 -0.00235 0.00323 0.00114
P4 0.00425 0.02391 0.00170

O9 moved by 0.00462 0.00108 0.01423
N1 -0.05602 -0.14461 0.20924
N2 0.00645 0.00340 0.00242
N3 -0.00145 0.00469 0.00191
N4 0.00596 -0.00218 0.00106
N5 -0.00890 -0.00298 -0.00169
N6 0.05082 0.14204 -0.20485
O1 0.01464 0.00686 0.00171
O2 -0.00946 0.01802 0.00348
O3 0.00054 -0.00127 -0.00024
O4 0.00319 0.00497 -0.00498
O5 0.00492 -0.00223 -0.00313
O6 0.01141 0.00058 -0.00102
O7 0.00831 -0.00102 0.00242
O8 0.00148 -0.00578 0.00275
O9 0.06869 0.01653 -0.32147
O10 -0.00059 -0.00180 -0.00235
O11 -0.00545 0.00494 0.02240
O12 0.00495 -0.00950 -0.00132
O13 -0.00100 0.00768 0.00354
O14 -0.00461 -0.01630 0.03964
O15 -0.00175 0.00263 -0.00618
O16 -0.00447 0.00719 -0.00577
O17 -0.02795 -0.00516 0.00269
O18 0.00576 -0.01238 0.00690
O19 -0.02168 0.00579 -0.00115
O20 -0.00440 -0.00822 -0.00435
O21 -0.00333 0.00107 0.00601
O22 -0.01293 -0.00928 0.00688
O23 0.00156 0.00279 0.00716
O24 0.00145 -0.01440 -0.00545
Al1 -0.05111 0.04187 0.13883
Al2 0.00291 0.00035 0.00908
Al3 0.00179 -0.00194 -0.00333
Al4 -0.00283 -0.02678 0.09399
Al5 0.00195 0.00334 -0.00998
Al6 0.01822 -0.00733 0.04244
Al7 0.02474 -0.00800 -0.01658
Al8 0.00147 -0.00238 0.00488
Al9 -0.00128 -0.00143 0.00985
Al10 -0.01430 -0.01040 -0.01526
P1 -0.01022 0.00134 0.00289
P2 0.00553 -0.00302 0.00084
P3 -0.00333 0.01759 -0.01886
P4 0.00027 0.00471 0.00486

O9 moved by -0.00462 -0.00108 -0.01423
N1 -0.05607 -0.14349 0.20670
N2 0.00650 0.00364 0.00221
N3 -0.00099 0.00414 0.00111
N4 -0.00157 -0.00658 -0.00133
N5 -0.00878 -0.00335 -0.00129
N6 0.05220 0.14226 -0.20305
O1 0.00401 0.00909 -0.01008
O2 0.00730 -0.02150 -0.00025
O3 0.00070 -0.00011 -0.00047
O4 0.00186 0.01011 0.00298
O5 0.00488 -0.00355 -0.01648
O6 -0.01083 0.00210 -0.00083
O7 0.00506 0.00223 0.00163
O8 -0.00038 0.00169 -0.00180
O9 -0.06603 -0.02305 0.32290
O10 0.00093 -0.00022 0.00110
O11 0.00659 -0.00437 -0.02837
O12 0.00427 -0.01555 0.00918
O13 0.00271 0.00014 -0.00476
O14 0.00304 0.00352 -0.02843
O15 -0.00099 -0.00208 0.00511
O16 0.00071 -0.00202 -0.00084
O17 0.02913 0.00404 -0.00078
O18 -0.01808 0.01516 -0.02195
O19 -0.00726 0.00283 0.00046
O20 0.00258 0.00598 0.00791
O21 0.00154 0.00930 -0.00102
O22 -0.00351 -0.01005 -0.01258
O23 0.00055 0.00065 0.00142
O24 0.00126 0.01330 0.00300
Al1 0.04297 -0.04273 -0.12611
Al2 -0.00199 -0.01066 -0.00968
Al3 -0.00273 0.00789 -0.00054
Al4 0.00076 0.04035 -0.10017
Al5 -0.00186 0.00124 0.00005
Al6 -0.01667 0.00434 -0.04107
Al7 0.00509 0.00589 -0.00320
Al8 0.00326 -0.00185 -0.00380
Al9 0.00411 0.00598 -0.01187
Al10 -0.00334 0.00097 0.01268
P1 0.00458 -0.00376 0.01920
P2 0.00926 0.01555 0.00715
P3 -0.00346 -0.01251 0.02669
P4 -0.00136 -0.00498 -0.00082

O10 moved by 0.01500 -0.00001 -0.00001
N1 -0.05463 -0.14533 0.20846
N2 0.00624 0.00334 0.00245
N3 -0.00132 0.00332 0.00447
N4 0.00286 -0.00465 -0.00124
N5 -0.00860 -0.00306 -0.00204
N6 0.05056 0.14267 -0.20420
O1 0.00897 0.00846 -0.00362
O2 0.02136 0.01388 -0.00242
O3 0.07497 -0.00211 0.01163
O4 0.04873 0.00650 -0.04047
O5 0.00498 -0.00298 -0.00862
O6 0.00458 0.00372 0.00033
O7 0.00809 -0.00190 -0.00128
O8 0.00276 -0.00318 -0.00271
O9 -0.00323 0.00901 -0.00068
O10 -0.78523 -0.24898 0.02378
O11 0.00026 0.00126 -0.00219
O12 0.00358 -0.01737 0.00441
O13 0.00041 0.00325 -0.00187
O14 -0.00124 -0.00374 0.00443
O15 0.03275 -0.00221 0.00766
O16 0.00355 0.00528 -0.00843
O17 -0.00105 0.00416 0.00026
O18 -0.00272 0.00144 -0.00519
O19 -0.01063 0.00550 -0.00046
O20 -0.00464 0.01506 0.01831
O21 -0.00247 0.00542 0.00277
O22 -0.00789 -0.00934 -0.00294
O23 0.01332 -0.00083 -0.00397
O24 0.02879 0.04065 -0.01708
Al1 -0.00146 -0.01407 0.00392
Al2 0.01452 0.00238 0.00328
Al3 -0.03873 0.00968 0.00507
Al4 -0.00511 -0.00318 -0.00145
Al5 0.00276 0.00537 0.00080
Al6 -0.00685 -0.01833 0.00989
Al7 0.01508 -0.00356 -0.00832
Al8 -0.02074 -0.00535 0.00176
Al9 0.10234 0.05477 0.06319
Al10 -0.00904 -0.00497 -0.00232
P1 -0.00695 0.00087 0.01148
P2 0.00300 0.00747 0.00102
P3 -0.00281 0.00084 0.00326
P4 0.52088 0.14084 -0.07122

O10 moved by -0.01500 0.00001 0.00001
N1 -0.05744 -0.14276 0.20750
N2 0.00671 0.00369 0.00219
N3 -0.00110 0.00553 -0.00141
N4 0.00163 -0.00409 0.00097
N5 -0.00909 -0.00327 -0.00095
N6 0.05244 0.14161 -0.20370
O1 0.00966 0.00753 -0.00476
O2 -0.02365 -0.01777 0.00571
O3 -0.07170 0.00075 -0.01180
O4 -0.04312 0.00851 0.03752
O5 0.00476 -0.00278 -0.01093
O6 -0.00407 -0.00095 -0.00213
O7 0.00535 0.00311 0.00529
O8 -0.00162 -0.00095 0.00360
O9 0.00130 -0.00670 0.00065
O10 0.74154 0.23478 -0.00804
O11 0.00070 -0.00067 -0.00330
O12 0.00553 -0.00759 0.00348
O13 0.00128 0.00463 0.00065
O14 -0.00018 -0.00900 0.00625
O15 -0.03579 0.00276 -0.00897
O16 -0.00731 -0.00008 0.00174
O17 0.00224 -0.00527 0.00125
O18 -0.00946 0.00111 -0.00974
O19 -0.01848 0.00313 -0.00016
O20 0.00313 -0.01679 -0.01450
O21 0.00069 0.00496 0.00217
O22 -0.00849 -0.01001 -0.00287
O23 -0.01117 0.00436 0.01277
O24 -0.02602 -0.04146 0.01453
Al1 -0.00122 0.01009 0.00293
Al2 -0.01349 -0.01279 -0.00400
Al3 0.03776 -0.00370 -0.00904
Al4 0.00131 0.01166 0.00237
Al5 -0.00276 -0.00083 -0.01071
Al6 0.00892 0.01497 -0.00822
Al7 0.01484 0.00147 -0.01134
Al8 0.02544 0.00111 -0.00057
Al9 -0.10826 -0.05638 -0.07200
Al10 -0.00859 -0.00451 -0.00033
P1 0.00123 -0.00324 0.01060
P2 0.01194 0.00494 0.00698
P3 -0.00398 0.00416 0.00470
P4 -0.47141 -0.12329 0.06555

O10 moved by 0.00465 0.01426 -0.00001
N1 -0.05498 -0.14500 0.20768
N2 0.00617 0.00332 0.00238
N3 -0.00200 0.00516 0.00019
N4 0.00288 -0.00473 0.00035
N5 -0.00861 -0.00299 -0.00170
N6 0.05098 0.14255 -0.20370
O1 0.01002 0.00888 -0.00392
O2 0.01903 0.00880 -0.00114
O3 0.02623 -0.01416 0.00413
O4 0.00872 -0.00864 -0.00919
O5 0.00495 -0.00074 -0.01029
O6 0.00656 0.00882 0.00088
O7 0.00657 -0.00066 0.00135
O8 0.00122 -0.00449 -0.00030
O9 -0.00241 0.01106 -0.00134
O10 -0.47172 -0.26199 -0.02010
O11 0.00078 0.00245 -0.00234
O12 -0.00152 -0.00320 0.00301
O13 -0.00006 0.00414 -0.00143
O14 -0.00111 -0.00278 0.00437
O15 0.01195 -0.00513 0.00272
O16 0.00280 0.00376 -0.01020
O17 -0.00022 0.00614 0.00078
O18 -0.00272 0.00167 -0.00550
O19 -0.01424 0.00828 -0.00100
O20 0.00364 0.01843 0.02678
O21 -0.00137 0.00704 0.00509
O22 -0.00850 -0.00808 -0.00275
O23 0.00401 -0.00204 0.00152
O24 0.06374 0.05420 -0.02281
Al1 -0.00080 -0.01556 0.00361
Al2 0.01300 -0.00652 -0.00478
Al3 -0.01838 0.01096 0.00165
Al4 -0.00683 -0.00678 -0.00066
Al5 0.00288 0.00527 -0.00475
Al6 -0.01004 -0.02422 0.01310
Al7 0.01576 -0.00514 -0.00876
Al8 -0.00701 0.00115 0.00264
Al9 0.08194 0.06857 0.05614
Al10 -0.00955 -0.00675 -0.00112
P1 -0.00477 0.00106 0.01036
P2 0.00632 -0.00515 0.00670
P3 -0.00436 -0.00185 0.00277
P4 0.28102 0.15490 -0.04047

O10 moved by -0.00465 -0.01426 0.00001
N1 -0.05711 -0.14308 0.20828
N2 0.00679 0.00372 0.00226
N3 -0.00045 0.00371 0.00285
N4 0.00162 -0.00402 -0.00062
N5 -0.00908 -0.00334 -0.00128
N6 0.05203 0.14174 -0.20421
O1 0.00862 0.00709 -0.00445
O2 -0.02151 -0.01249 0.00446
O3 -0.02518 0.01246 -0.00487
O4 -0.00429 0.02350 0.00754
O5 0.00481 -0.00503 -0.00922
O6 -0.00600 -0.00606 -0.00267
O7 0.00686 0.00192 0.00268
O8 -0.00012 0.00039 0.00128
O9 0.00045 -0.00874 0.00132
O10 0.46081 0.25996 0.02669
O11 0.00017 -0.00188 -0.00318
O12 0.01083 -0.02192 0.00486
O13 0.00175 0.00370 0.00022
O14 -0.00032 -0.00997 0.00634
O15 -0.01474 0.00574 -0.00383
O16 -0.00653 0.00132 0.00346
O17 0.00144 -0.00732 0.00071
O18 -0.00955 0.00093 -0.00946
O19 -0.01482 0.00034 0.00041
O20 -0.00544 -0.02058 -0.02375
O21 -0.00041 0.00336 -0.00010
O22 -0.00789 -0.01126 -0.00305
O23 -0.00190 0.00552 0.00709
O24 -0.05909 -0.05382 0.01994
Al1 -0.00183 0.01153 0.00321
Al2 -0.01229 -0.00397 0.00419
Al3 0.01765 -0.00514 -0.00555
Al4 0.00314 0.01537 0.00163
Al5 -0.00281 -0.00068 -0.00518
Al6 0.01207 0.02084 -0.01133
Al7 0.01415 0.00308 -0.01088
Al8 0.01184 -0.00522 -0.00157
Al9 -0.08551 -0.06597 -0.06251
Al10 -0.00808 -0.00270 -0.00154
P1 -0.00091 -0.00350 0.01172
P2 0.00857 0.01764 0.00122
P3 -0.00244 0.00685 0.00515
P4 -0.26532 -0.15406 0.04170

O10 moved by 0.00462 0.00108 0.01423
N1 -0.05534 -0.14496 0.20813
N2 0.00595 0.00328 0.00217
N3 -0.00056 0.00257 0.00525
N4 0.00256 -0.00502 -0.00114
N5 -0.00855 -0.00294 -0.00169
N6 0.05079 0.14248 -0.20404
O1 0.01036 0.00886 -0.00296
O2 0.00491 0.00110 -0.00405
O3 0.06143 -0.00199 -0.00174
O4 -0.02730 0.00464 0.00089
O5 0.00520 -0.00351 -0.01014
O6 0.00106 0.00215 -0.00182
O7 0.00524 0.00106 0.00463
O8 0.00063 -0.00321 0.00374
O9 -0.00108 0.00506 -0.00228
O10 -0.23221 -0.11480 -0.15992
O11 0.00056 0.00179 -0.00058
O12 0.00345 -0.01242 -0.00044
O13 0.00030 0.00488 0.00090
O14 -0.00070 -0.00478 0.00466
O15 0.01251 -0.00083 -0.00374
O16 0.00010 0.00179 -0.00489
O17 -0.00104 0.00439 0.00080
O18 -0.00275 0.00187 -0.00413
O19 -0.01381 0.00483 -0.00128
O20 0.00595 0.02437 0.02180
O21 -0.00021 0.00959 0.00592
O22 -0.00863 -0.00804 -0.00059
O23 0.00049 0.00183 0.00547
O24 0.01155 0.01656 -0.02124
Al1 -0.00166 -0.00504 0.00616
Al2 0.01065 -0.01208 0.00086
Al3 -0.01745 0.00752 0.00664
Al4 -0.00702 -0.00496 -0.00172
Al5 0.00277 0.00117 -0.01108
Al6 -0.00223 -0.00852 0.00579
Al7 0.01555 -0.00259 -0.01283
Al8 0.00133 0.00239 -0.00331
Al9 0.09717 0.05924 0.08705
Al10 -0.00915 -0.00555 -0.00360
P1 -0.00330 -0.00082 0.00681
P2 0.00640 0.00669 0.00633
P3 -0.00556 -0.00289 0.00116
P4 0.08159 0.02482 0.07402

O10 moved by -0.00462 -0.00108 -0.01423
N1 -0.05675 -0.14313 0.20783
N2 0.00701 0.00376 0.00247
N3 -0.00191 0.00637 -0.00233
N4 0.00193 -0.00370 0.00090
N5 -0.00914 -0.00340 -0.00129
N6 0.05222 0.14181 -0.20386
O1 0.00828 0.00713 -0.00544
O2 -0.00704 -0.00472 0.00739
O3 -0.05938 0.00048 0.00103
O4 0.03223 0.01037 -0.00264
O5 0.00455 -0.00227 -0.00941
O6 -0.00060 0.00056 0.00001
O7 0.00818 0.00020 -0.00059
O8 0.00046 -0.00089 -0.00277
O9 -0.00085 -0.00285 0.00231
O10 0.24320 0.11894 0.16288
O11 0.00040 -0.00124 -0.00494
O12 0.00574 -0.01257 0.00834
O13 0.00140 0.00298 -0.00211
O14 -0.00072 -0.00796 0.00599
O15 -0.01554 0.00140 0.00261
O16 -0.00392 0.00331 -0.00171
O17 0.00227 -0.00564 0.00071
O18 -0.00954 0.00070 -0.01083
O19 -0.01529 0.00380 0.00067
O20 -0.00783 -0.02708 -0.01881
O21 -0.00155 0.00087 -0.00091
O22 -0.00776 -0.01130 -0.00521
O23 0.00161 0.00164 0.00316
O24 -0.00921 -0.01817 0.01885
Al1 -0.00100 0.00103 0.00068
Al2 -0.01002 0.00163 -0.00156
Al3 0.01672 -0.00161 -0.01059
Al4 0.00336 0.01365 0.00265
Al5 -0.00268 0.00338 0.00112
Al6 0.00441 0.00540 -0.00424
Al7 0.01437 0.00056 -0.00684
Al8 0.00362 -0.00657 0.00440
Al9 -0.10240 -0.05941 -0.09232
Al10 -0.00848 -0.00391 0.00098
P1 -0.00236 -0.00161 0.01527
P2 0.00853 0.00580 0.00166
P3 -0.00127 0.00782 0.00682
P4 -0.08527 -0.02561 -0.07045

O11 moved by 0.01500 -0.00001 -0.00001
N1 -0.05697 -0.14209 0.20417
N2 0.00665 0.00346 0.00241
N3 -0.00123 0.00329 0.00180
N4 0.00299 -0.00295 -0.00066
N5 -0.00908 -0.00351 -0.00144
N6 0.06236 0.14861 -0.20900
O1 0.02717 0.01856 0.00777
O2 -0.00053 -0.00261 0.00070
O3 0.00003 0.00002 -0.00087
O4 0.00261 0.00694 -0.00127
O5 -0.00005 -0.00227 -0.00301
O6 0.00169 0.00120 0.00402
O7 0.01678 0.00323 -0.00354
O8 0.00313 -0.00972 -0.00036
O9 -0.00851 0.00099 -0.00399
O10 -0.00006 -0.00063 -0.00050
O11 -0.19524 0.00823 -0.07763
O12 0.00687 -0.01131 0.00945
O13 0.00222 -0.02657 -0.01625
O14 0.00257 -0.00824 0.00674
O15 -0.00062 -0.00098 -0.00155
O16 0.00062 -0.00805 0.00088
O17 0.04430 0.01508 0.05715
O18 0.00555 -0.01791 -0.01141
O19 -0.01359 0.00402 0.00002
O20 -0.00550 0.00353 0.00298
O21 0.00507 0.00611 0.00228
O22 0.00324 -0.01343 -0.00935
O23 0.00200 0.00017 0.00351
O24 0.00009 -0.00064 -0.00053
Al1 -0.00311 -0.00078 0.00425
Al2 -0.00642 -0.02060 -0.00110
Al3 -0.00122 0.00188 0.00036
Al4 0.03370 0.00881 0.00964
Al5 -0.00614 0.00891 -0.00485
Al6 0.01044 0.00468 -0.00959
Al7 0.06783 -0.01227 -0.00200
Al8 -0.00014 0.00513 0.00187
Al9 0.00328 0.00152 -0.00052
Al10 0.03334 0.01198 0.02637
P1 -0.01596 0.00438 0.00928
P2 0.00546 0.00650 -0.00313
P3 -0.02599 0.00769 0.00474
P4 0.00035 -0.00043 0.00207

O11 moved by -0.01500 0.00001 0.00001
N1 -0.05512 -0.14596 0.21170
N2 0.00631 0.00357 0.00223
N3 -0.00122 0.00558 0.00123
N4 0.00149 -0.00579 0.00041
N5 -0.00861 -0.00282 -0.00155
N6 0.04089 0.13591 -0.19907
O1 -0.00861 -0.00279 -0.01632
O2 -0.00155 -0.00095 0.00257
O3 0.00124 -0.00145 0.00018
O4 0.00245 0.00813 -0.00075
O5 0.00980 -0.00350 -0.01642
O6 -0.00118 0.00153 -0.00578
O7 -0.00332 -0.00199 0.00755
O8 -0.00201 0.00563 0.00131
O9 0.00657 0.00128 0.00383
O10 0.00038 -0.00141 -0.00074
O11 0.18718 -0.00314 0.07114
O12 0.00234 -0.01374 -0.00150
O13 -0.00077 0.03438 0.01505
O14 -0.00400 -0.00447 0.00387
O15 -0.00212 0.00152 0.00048
O16 -0.00441 0.01316 -0.00752
O17 -0.04229 -0.01602 -0.05429
O18 -0.01770 0.02062 -0.00341
O19 -0.01547 0.00462 -0.00062
O20 0.00370 -0.00564 0.00046
O21 -0.00689 0.00428 0.00269
O22 -0.01957 -0.00595 0.00349
O23 0.00011 0.00330 0.00510
O24 0.00266 -0.00067 -0.00179
Al1 0.00041 -0.00327 0.00266
Al2 0.00725 0.01018 0.00050
Al3 0.00027 0.00405 -0.00423
Al4 -0.03733 -0.00106 -0.00971
Al5 0.00627 -0.00442 -0.00511
Al6 -0.00825 -0.00802 0.01130
Al7 -0.03072 0.00623 -0.01677
Al8 0.00485 -0.00935 -0.00075
Al9 -0.00042 0.00302 -0.00154
Al10 -0.05012 -0.02140 -0.02896
P1 0.01020 -0.00681 0.01270
P2 0.00946 0.00600 0.01098
P3 0.01922 -0.00268 0.00334
P4 -0.00141 0.00029 0.00197

O11 moved by 0.00465 0.01426 -0.00001
N1 -0.05792 -0.14100 0.20550
N2 0.00686 0.00384 0.00243
N3 -0.00052 0.00305 0.00147
N4 0.00197 -0.00254 -0.00004
N5 -0.00917 -0.00383 -0.00145
N6 0.06328 0.14412 -0.20902
O1 0.02926 0.01322 0.00725
O2 -0.00118 -0.00121 0.00272
O3 0.00011 0.00087 -0.00079
O4 0.00312 0.01031 -0.00056
O5 0.00366 -0.00854 -0.00461
O6 0.00111 -0.00058 0.00230
O7 0.00640 0.00239 0.00101
O8 -0.00115 0.00805 -0.00184
O9 -0.00349 -0.00336 0.00380
O10 0.00102 0.00097 0.00051
O11 -0.05307 -0.27081 -0.26085
O12 0.00616 -0.01373 0.00939
O13 -0.03188 0.04867 0.03115
O14 0.00176 -0.01111 0.01059
O15 -0.00213 0.00298 -0.00010
O16 -0.00897 0.00465 -0.01104
O17 0.03009 -0.01198 0.03378
O18 -0.02233 0.01261 -0.00510
O19 -0.01432 0.00277 0.00128
O20 0.00019 0.00525 0.00841
O21 -0.00115 0.00721 0.00375
O22 -0.00601 -0.01528 -0.00553
O23 0.00280 0.00825 0.00740
O24 0.00159 0.00083 -0.00182
Al1 -0.00142 0.00083 -0.00074
Al2 -0.00553 -0.01245 -0.00513
Al3 -0.00201 -0.00104 -0.00173
Al4 0.00575 0.09298 0.07726
Al5 0.00557 -0.01475 -0.00595
Al6 0.00518 0.00979 0.00105
Al7 0.02791 0.04117 0.00357
Al8 0.00372 -0.01071 0.00188
Al9 0.00319 -0.00291 -0.00555
Al10 0.01992 0.09319 0.08913
P1 0.00302 -0.00850 0.01907
P2 0.00674 0.00931 -0.00439
P3 -0.01735 0.01124 -0.00039
P4 -0.00079 -0.00425 0.00186

O11 moved by -0.00465 -0.01426 0.00001
N1 -0.05419 -0.14701 0.21042
N2 0.00609 0.00320 0.00221
N3 -0.00194 0.00583 0.00156
N4 0.00252 -0.00622 -0.00021
N5 -0.00851 -0.00251 -0.00153
N6 0.03995 0.14013 -0.19901
O1 -0.01081 0.00272 -0.01581
O2 -0.00092 -0.00236 0.00057
O3 0.00116 -0.00230 0.00009
O4 0.00196 0.00477 -0.00145
O5 0.00608 0.00277 -0.01472
O6 -0.00061 0.00334 -0.00409
O7 0.00700 -0.00119 0.00303
O8 0.00227 -0.01214 0.00279
O9 0.00158 0.00560 -0.00390
O10 -0.00068 -0.00300 -0.00173
O11 0.05543 0.27151 0.25685
O12 0.00304 -0.01137 -0.00148
O13 0.03418 -0.04117 -0.03295
O14 -0.00320 -0.00159 0.00005
O15 -0.00061 -0.00242 -0.00097
O16 0.00524 0.00054 0.00437
O17 -0.02886 0.01031 -0.03218
O18 0.00993 -0.00997 -0.00973
O19 -0.01477 0.00587 -0.00187
O20 -0.00191 -0.00730 -0.00481
O21 -0.00062 0.00322 0.00122
O22 -0.01044 -0.00403 -0.00022
O23 -0.00068 -0.00479 0.00119
O24 0.00117 -0.00213 -0.00051
Al1 -0.00126 -0.00486 0.00761
Al2 0.00631 0.00222 0.00447
Al3 0.00105 0.00697 -0.00214
Al4 -0.01029 -0.08145 -0.07065
Al5 -0.00545 0.01925 -0.00402
Al6 -0.00309 -0.01319 0.00071
Al7 0.00218 -0.04318 -0.02324
Al8 0.00099 0.00644 -0.00075
Al9 -0.00029 0.00741 0.00344
Al10 -0.03887 -0.10492 -0.09846
P1 -0.00868 0.00607 0.00301
P2 0.00822 0.00318 0.01225
P3 0.01060 -0.00635 0.00833
P4 -0.00029 0.00409 0.00218

O11 moved by 0.00462 0.00108 0.01423
N1 -0.05468 -0.14302 0.20941
N2 0.00696 0.00349 0.00250
N3 -0.00123 0.00431 0.00156
N4 0.00250 -0.00417 0.00033
N5 -0.00909 -0.00322 -0.00163
N6 0.04791 0.13920 -0.20508
O1 0.02973 0.01668 0.00319
O2 -0.00311 0.00028 0.00586
O3 0.00217 -0.00175 0.00245
O4 0.00270 0.00720 0.00012
O5 -0.00080 -0.00201 0.02972
O6 0.00504 0.00447 0.01138
O7 0.01174 0.00372 -0.00576
O8 -0.00033 0.00055 -0.00559
O9 -0.00627 0.00460 0.02541
O10 0.00069 -0.00051 0.00149
O11 -0.12802 -0.25283 -0.44768
O12 0.00735 -0.01426 0.01798
O13 -0.02218 0.04230 0.00599
O14 0.00190 -0.00995 0.01259
O15 -0.00128 -0.00002 0.00171
O16 0.00387 -0.01121 -0.00445
O17 0.07060 0.01773 0.05320
O18 -0.01540 0.00864 -0.01483
O19 -0.01955 0.00419 0.00583
O20 -0.00142 0.00836 0.00557
O21 0.00055 0.00663 0.00376
O22 -0.00411 -0.01308 -0.00927
O23 0.00181 0.00518 0.00799
O24 0.00113 -0.00382 0.00147
Al1 0.00531 -0.00347 -0.00985
Al2 -0.00915 -0.02323 -0.00426
Al3 -0.00045 0.00219 -0.00751
Al4 0.00916 0.09063 0.13788
Al5 0.00417 -0.00791 -0.00530
Al6 -0.00322 0.01338 -0.01806
Al7 0.03944 0.00645 0.04350
Al8 0.00220 0.00188 0.00326
Al9 0.00326 -0.00117 -0.00597
Al10 0.03205 0.09094 0.15709
P1 -0.00205 -0.00346 0.02333
P2 0.01205 0.00421 -0.02664
P3 -0.02026 0.00979 -0.00027
P4 -0.00172 0.00206 -0.00248

O11 moved by -0.00462 -0.00108 -0.01423
N1 -0.05739 -0.14511 0.20659
N2 0.00600 0.00354 0.00214
N3 -0.00121 0.00455 0.00146
N4 0.00201 -0.00456 -0.00059
N5 -0.00860 -0.00310 -0.00136
N6 0.05495 0.14503 -0.20273
O1 -0.01127 -0.00089 -0.01162
O2 0.00100 -0.00378 -0.00255
O3 -0.00088 0.00031 -0.00312
O4 0.00238 0.00788 -0.00215
O5 0.01061 -0.00383 -0.04992
O6 -0.00456 -0.00181 -0.01325
O7 0.00173 -0.00247 0.00974
O8 0.00145 -0.00465 0.00656
O9 0.00429 -0.00223 -0.02506
O10 -0.00037 -0.00153 -0.00272
O11 0.13127 0.25625 0.44659
O12 0.00186 -0.01073 -0.01013
O13 0.02392 -0.03432 -0.00678
O14 -0.00336 -0.00279 -0.00189
O15 -0.00146 0.00057 -0.00281
O16 -0.00764 0.01634 -0.00230
O17 -0.06743 -0.01850 -0.05068
O18 0.00335 -0.00624 -0.00018
O19 -0.00945 0.00444 -0.00646
O20 -0.00035 -0.01042 -0.00214
O21 -0.00239 0.00376 0.00123
O22 -0.01241 -0.00621 0.00354
O23 0.00030 -0.00170 0.00064
O24 0.00162 0.00247 -0.00380
Al1 -0.00796 -0.00065 0.01666
Al2 0.00999 0.01278 0.00373
Al3 -0.00050 0.00375 0.00359
Al4 -0.01395 -0.07351 -0.12834
Al5 -0.00401 0.01237 -0.00468
Al6 0.00527 -0.01659 0.01977
Al7 -0.00853 -0.00906 -0.06333
Al8 0.00249 -0.00610 -0.00210
Al9 -0.00037 0.00566 0.00392
Al10 -0.05376 -0.11133 -0.17358
P1 -0.00374 0.00104 -0.00139
P2 0.00275 0.00834 0.03473
P3 0.01366 -0.00483 0.00816
P4 0.00064 -0.00219 0.00653

O12 moved by 0.01500 -0.00001 -0.00001
N1 -0.05620 -0.14460 0.20801
N2 0.00625 0.00336 0.00230
N3 -0.00109 0.00412 0.00189
N4 0.00216 -0.00412 -0.00039
N5 -0.00868 -0.00304 -0.00139
N6 0.05143 0.14239 -0.20466
O1 0.01036 0.00763 -0.00324
O2 0.00585 0.00091 -0.00019
O3 -0.00173 0.00385 -0.00047
O4 -0.00177 0.00994 -0.00156
O5 -0.00832 0.00119 -0.01561
O6 -0.01446 0.01944 -0.00536
O7 0.00474 0.00150 0.00001
O8 0.00060 -0.00170 0.00091
O9 0.00619 0.00265 -0.00210
O10 -0.00081 -0.00714 -0.00103
O11 0.00275 0.00118 -0.00069
O12 -0.12798 0.08686 -0.12484
O13 0.00016 0.00467 0.00041
O14 0.00394 -0.00691 0.00860
O15 -0.00034 0.00072 -0.00148
O16 -0.00199 0.00498 -0.00278
O17 0.00285 0.01057 0.01562
O18 -0.00239 0.00177 -0.00755
O19 0.02630 -0.04220 0.03026
O20 0.01100 -0.00702 0.01334
O21 -0.00069 0.00446 0.00354
O22 -0.00930 -0.00935 -0.00105
O23 0.00113 0.00180 0.00425
O24 0.00109 -0.00055 -0.00169
Al1 -0.02642 -0.00902 0.00709
Al2 0.03143 -0.01148 0.03833
Al3 -0.00269 -0.00066 -0.00215
Al4 -0.00988 0.00060 -0.00216
Al5 0.00066 0.00328 -0.00615
Al6 -0.00332 -0.00811 0.00075
Al7 0.01592 -0.00426 -0.01449
Al8 0.00219 -0.00389 0.00064
Al9 -0.00735 0.00750 0.00288
Al10 -0.01013 -0.00596 -0.00224
P1 -0.00436 -0.00179 0.01165
P2 0.10952 -0.05996 0.05027
P3 -0.00456 0.00424 -0.00040
P4 0.00793 0.00209 0.00284

O12 moved by -0.01500 0.00001 0.00001
N1 -0.05589 -0.14349 0.20795
N2 0.00670 0.00368 0.00234
N3 -0.00135 0.00476 0.00114
N4 0.00233 -0.00463 0.00013
N5 -0.00901 -0.00330 -0.00159
N6 0.05158 0.14190 -0.20325
O1 0.00832 0.00837 -0.00515
O2 -0.00795 -0.00443 0.00350
O3 0.00298 -0.00526 -0.00020
O4 0.00687 0.00513 -0.00046
O5 0.01807 -0.00680 -0.00413
O6 0.01514 -0.01653 0.00347
O7 0.00868 -0.00028 0.00401
O8 0.00051 -0.00240 0.00003
O9 -0.00815 -0.00042 0.00206
O10 0.00114 0.00522 -0.00020
O11 -0.00178 -0.00063 -0.00484
O12 0.13725 -0.11243 0.13289
O13 0.00151 0.00322 -0.00165
O14 -0.00534 -0.00584 0.00211
O15 -0.00241 -0.00014 0.00040
O16 -0.00177 0.00018 -0.00387
O17 -0.00154 -0.01187 -0.01425
O18 -0.00986 0.00081 -0.00743
O19 -0.05441 0.04950 -0.03007
O20 -0.01295 0.00508 -0.01016
O21 -0.00108 0.00597 0.00145
O22 -0.00708 -0.00999 -0.00475
O23 0.00098 0.00167 0.00437
O24 0.00171 -0.00073 -0.00063
Al1 0.02376 0.00498 -0.00029
Al2 -0.02984 0.00121 -0.03853
Al3 0.00175 0.00652 -0.00177
Al4 0.00616 0.00805 0.00317
Al5 -0.00057 0.00126 -0.00380
Al6 0.00524 0.00485 0.00084
Al7 0.01403 0.00219 -0.00518
Al8 0.00253 -0.00036 0.00050
Al9 0.01028 -0.00308 -0.00493
Al10 -0.00753 -0.00356 -0.00028
P1 -0.00130 -0.00063 0.01044
P2 -0.09637 0.07383 -0.04298
P3 -0.00230 0.00073 0.00833
P4 -0.00909 -0.00233 0.00123

O12 moved by 0.00465 0.01426 -0.00001
N1 -0.05604 -0.14376 0.20796
N2 0.00657 0.00342 0.00247
N3 -0.00097 0.00444 0.00099
N4 0.00214 -0.00442 0.00009
N5 -0.00880 -0.00311 -0.00166
N6 0.05139 0.14203 -0.20365
O1 0.01128 0.00957 -0.00571
O2 -0.00091 -0.00554 0.00320
O3 0.00600 0.01279 0.00500
O4 0.00805 0.03907 -0.00984
O5 0.00215 0.00026 -0.03374
O6 0.00986 0.05856 -0.01316
O7 0.00938 0.00004 -0.00721
O8 0.00120 0.00040 -0.00173
O9 0.00154 -0.00140 0.00251
O10 -0.00485 0.00798 0.00001
O11 0.00235 -0.00098 -0.00411
O12 0.05475 -0.43863 0.24123
O13 -0.00066 0.00691 -0.00273
O14 -0.00145 -0.00598 0.00287
O15 0.00035 0.00302 -0.00010
O16 -0.00008 0.00903 -0.00239
O17 0.00598 -0.00056 0.01643
O18 -0.00464 -0.00048 -0.00853
O19 -0.03916 0.00048 -0.00811
O20 -0.00994 -0.00486 -0.00529
O21 -0.00017 0.00786 0.00224
O22 -0.00801 -0.00977 -0.00347
O23 0.00137 0.00465 0.00490
O24 0.00553 0.01308 -0.00041
Al1 0.00430 0.00807 0.00040
Al2 0.00442 0.01404 -0.01159
Al3 -0.00828 -0.00085 -0.00567
Al4 -0.00442 0.01453 0.00069
Al5 0.00094 -0.00285 -0.00348
Al6 -0.01874 -0.01002 -0.01454
Al7 0.01589 -0.00307 -0.01063
Al8 -0.00579 -0.01071 0.00537
Al9 0.00885 0.00109 -0.00110
Al10 -0.01083 -0.00929 0.00874
P1 -0.00716 -0.00247 0.01433
P2 -0.02026 0.32469 -0.16177
P3 -0.00605 -0.00094 0.00685
P4 0.00290 -0.02633 -0.00572

O12 moved by -0.00465 -0.01426 0.00001
N1 -0.05604 -0.14433 0.20800
N2 0.00637 0.00361 0.00218
N3 -0.00147 0.00444 0.00203
N4 0.00235 -0.00433 -0.00034
N5 -0.00889 -0.00323 -0.00133
N6 0.05161 0.14226 -0.20426
O1 0.00734 0.00643 -0.00266
O2 -0.00113 0.00197 0.00009
O3 -0.00463 -0.01392 -0.00555
O4 -0.00291 -0.02343 0.00748
O5 0.00770 -0.00588 0.01459
O6 -0.00971 -0.05850 0.01190
O7 0.00400 0.00113 0.01128
O8 -0.00008 -0.00455 0.00266
O9 -0.00348 0.00374 -0.00254
O10 0.00504 -0.00993 -0.00124
O11 -0.00136 0.00157 -0.00134
O12 -0.05279 0.43375 -0.25224
O13 0.00235 0.00095 0.00153
O14 0.00000 -0.00674 0.00779
O15 -0.00305 -0.00251 -0.00100
O16 -0.00369 -0.00385 -0.00434
O17 -0.00472 -0.00046 -0.01497
O18 -0.00759 0.00304 -0.00641
O19 0.01023 0.00854 0.00745
O20 0.00824 0.00266 0.00882
O21 -0.00160 0.00257 0.00275
O22 -0.00838 -0.00955 -0.00232
O23 0.00076 -0.00122 0.00373
O24 -0.00285 -0.01443 -0.00193
Al1 -0.00690 -0.01211 0.00646
Al2 -0.00358 -0.02464 0.01170
Al3 0.00727 0.00686 0.00177
Al4 0.00062 -0.00598 0.00021
Al5 -0.00088 0.00741 -0.00650
Al6 0.02104 0.00653 0.01654
Al7 0.01403 0.00091 -0.00908
Al8 0.01048 0.00653 -0.00419
Al9 -0.00602 0.00353 -0.00091
Al10 -0.00681 -0.00019 -0.01143
P1 0.00152 0.00010 0.00772
P2 0.04223 -0.33098 0.18694
P3 -0.00074 0.00587 0.00110
P4 -0.00391 0.02628 0.00980

O12 moved by 0.00462 0.00108 0.01423
N1 -0.05676 -0.14534 0.20847
N2 0.00608 0.00354 0.00230
N3 -0.00124 0.00472 0.00190
N4 0.00219 -0.00461 -0.00042
N5 -0.00872 -0.00319 -0.00147
N6 0.05074 0.14278 -0.20612
O1 0.00541 0.00567 -0.00061
O2 0.00310 0.00194 -0.00254
O3 -0.00028 0.00638 -0.00446
O4 -0.00175 -0.01075 -0.00307
O5 -0.00377 -0.04828 0.05649
O6 -0.00831 -0.00152 -0.02118
O7 -0.00207 -0.00295 0.01790
O8 -0.00015 -0.00567 0.00335
O9 0.00574 0.00321 -0.00719
O10 -0.00005 -0.00317 -0.00512
O11 0.00645 0.00417 0.00980
O12 -0.15040 0.27320 -0.48934
O13 0.00400 0.00019 0.00579
O14 0.00089 -0.00767 0.00910
O15 -0.00159 -0.00033 -0.00413
O16 -0.00258 0.00559 -0.00290
O17 0.02054 0.02536 0.02866
O18 -0.00602 0.00218 -0.00607
O19 0.02786 -0.03134 0.00193
O20 0.01734 -0.00920 0.01056
O21 -0.00156 0.00332 0.00415
O22 -0.01081 -0.00786 0.00217
O23 0.00157 0.00061 0.00474
O24 0.00063 -0.00393 -0.00467
Al1 -0.02045 -0.01001 0.01115
Al2 0.04474 -0.02628 0.17728
Al3 -0.00259 0.00044 0.00122
Al4 -0.01344 -0.00260 -0.00272
Al5 -0.00087 0.00762 -0.00885
Al6 0.00105 -0.00903 0.01388
Al7 0.01385 -0.00969 -0.02405
Al8 0.00698 0.00109 -0.00051
Al9 -0.00543 0.00721 0.00946
Al10 -0.00581 0.00410 -0.02363
P1 0.00549 0.00189 0.00489
P2 0.07751 -0.17335 0.21712
P3 0.00088 0.00469 -0.00309
P4 0.00159 0.00686 0.01975

O12 moved by -0.00462 -0.00108 -0.01423
N1 -0.05533 -0.14274 0.20746
N2 0.00687 0.00350 0.00234
N3 -0.00120 0.00416 0.00112
N4 0.00231 -0.00414 0.00016
N5 -0.00897 -0.00315 -0.00152
N6 0.05226 0.14150 -0.20178
O1 0.01319 0.01029 -0.00779
O2 -0.00522 -0.00551 0.00585
O3 0.00155 -0.00779 0.00378
O4 0.00690 0.02612 0.00112
O5 0.01316 0.04138 -0.07455
O6 0.00899 0.00514 0.01918
O7 0.01562 0.00422 -0.01412
O8 0.00129 0.00160 -0.00242
O9 -0.00768 -0.00095 0.00730
O10 0.00039 0.00112 0.00393
O11 -0.00554 -0.00362 -0.01533
O12 0.16209 -0.28899 0.51050
O13 -0.00228 0.00764 -0.00702
O14 -0.00235 -0.00503 0.00150
O15 -0.00114 0.00090 0.00311
O16 -0.00116 -0.00048 -0.00370
O17 -0.01977 -0.02715 -0.02779
O18 -0.00621 0.00038 -0.00886
O19 -0.05673 0.03945 -0.00296
O20 -0.01943 0.00729 -0.00724
O21 -0.00021 0.00711 0.00080
O22 -0.00555 -0.01149 -0.00802
O23 0.00053 0.00286 0.00383
O24 0.00216 0.00270 0.00239
Al1 0.01791 0.00599 -0.00434
Al2 -0.04764 0.02047 -0.19622
Al3 0.00166 0.00547 -0.00508
Al4 0.00984 0.01125 0.00361
Al5 0.00094 -0.00307 -0.00104
Al6 0.00081 0.00572 -0.01258
Al7 0.01606 0.00770 0.00444
Al8 -0.00232 -0.00535 0.00160
Al9 0.00835 -0.00273 -0.01166
Al10 -0.01183 -0.01355 0.02108
P1 -0.01131 -0.00433 0.01724
P2 -0.06068 0.17293 -0.20364
P3 -0.00769 0.00023 0.01116
P4 -0.00266 -0.00708 -0.01590

O13 moved by 0.01500 -0.00001 -0.00001
N1 -0.05532 -0.14439 0.20774
N2 0.00712 0.00269 0.00294
N3 -0.00124 0.00429 0.00141
N4 0.00197 -0.00418 0.00008
N5 -0.00860 -0.00093 -0.00260
N6 0.05094 0.14203 -0.20323
O1 0.05039 0.00580 0.00027
O2 -0.00091 -0.00172 0.00165
O3 0.00127 -0.00125 0.00019
O4 0.00160 0.00668 -0.00024
O5 0.00404 -0.01175 0.00425
O6 0.00118 0.00317 0.00263
O7 0.00513 -0.00001 0.00319
O8 0.00161 -0.01790 0.00455
O9 -0.00109 0.00133 -0.00195
O10 -0.00028 -0.00183 -0.00100
O11 0.00210 -0.03495 -0.02489
O12 0.00393 -0.01389 0.00758
O13 -0.32256 0.19599 -0.01705
O14 0.00445 -0.00392 0.00211
O15 -0.00060 -0.00028 0.00068
O16 -0.00627 0.00499 0.01053
O17 -0.00342 0.00154 0.00051
O18 -0.00186 -0.00256 -0.00594
O19 -0.01848 0.00528 0.00005
O20 -0.00095 -0.00159 0.00091
O21 0.03658 0.00285 -0.00895
O22 0.03286 0.00540 -0.00345
O23 -0.00532 0.00513 0.00602
O24 0.00109 -0.00103 -0.00063
Al1 -0.00041 -0.00319 0.00633
Al2 0.00156 -0.00465 -0.00226
Al3 -0.00088 0.00245 -0.00334
Al4 -0.00182 0.00909 0.00845
Al5 0.07297 -0.06992 -0.02736
Al6 0.00164 -0.00590 -0.00142
Al7 0.06452 0.00253 0.00511
Al8 0.00291 0.00116 -0.00461
Al9 0.00086 0.00320 -0.00075
Al10 0.11632 -0.08646 0.01857
P1 -0.00407 0.00628 0.00971
P2 0.01460 0.00415 -0.00896
P3 -0.04647 -0.00575 0.01099
P4 -0.00113 0.00202 0.00210

O13 moved by -0.01500 0.00001 0.00001
N1 -0.05676 -0.14369 0.20822
N2 0.00582 0.00435 0.00169
N3 -0.00120 0.00459 0.00161
N4 0.00253 -0.00457 -0.00035
N5 -0.00909 -0.00544 -0.00037
N6 0.05207 0.14226 -0.20468
O1 -0.03227 0.01031 -0.00870
O2 -0.00119 -0.00179 0.00165
O3 0.00002 -0.00019 -0.00088
O4 0.00348 0.00840 -0.00179
O5 0.00582 0.00599 -0.02375
O6 -0.00067 -0.00043 -0.00444
O7 0.00831 0.00124 0.00082
O8 -0.00056 0.01378 -0.00361
O9 -0.00085 0.00096 0.00193
O10 0.00060 -0.00021 -0.00024
O11 -0.00086 0.03563 0.01936
O12 0.00527 -0.01117 0.00032
O13 0.33216 -0.19539 0.01841
O14 -0.00593 -0.00872 0.00844
O15 -0.00214 0.00084 -0.00176
O16 0.00237 0.00017 -0.01737
O17 0.00461 -0.00275 0.00099
O18 -0.01036 0.00513 -0.00899
O19 -0.01060 0.00335 -0.00065
O20 -0.00081 -0.00049 0.00257
O21 -0.03774 0.00727 0.01353
O22 -0.04863 -0.02420 -0.00215
O23 0.00750 -0.00154 0.00268
O24 0.00167 -0.00030 -0.00171
Al1 -0.00223 -0.00091 0.00056
Al2 -0.00075 -0.00572 0.00164
Al3 -0.00012 0.00347 -0.00057
Al4 -0.00188 -0.00044 -0.00744
Al5 -0.07272 0.07121 0.01636
Al6 0.00041 0.00262 0.00317
Al7 -0.03441 -0.00358 -0.02360
Al8 0.00182 -0.00543 0.00575
Al9 0.00203 0.00131 -0.00133
Al10 -0.14330 0.08599 -0.02361
P1 -0.00166 -0.00873 0.01236
P2 0.00030 0.00834 0.01685
P3 0.03987 0.01059 -0.00295
P4 0.00005 -0.00214 0.00197

O13 moved by 0.00465 0.01426 -0.00001
N1 -0.05602 -0.14399 0.20799
N2 0.00789 0.00394 0.00378
N3 -0.00125 0.00450 0.00130
N4 0.00224 -0.00430 -0.00003
N5 -0.00807 -0.00115 -0.00371
N6 0.05142 0.14170 -0.20409
O1 0.01848 -0.00059 -0.00626
O2 -0.00071 0.00360 0.00319
O3 0.00263 -0.00014 0.00085
O4 0.00301 0.00756 -0.00187
O5 -0.00168 0.00229 -0.02590
O6 -0.00024 -0.00206 -0.00221
O7 0.00943 0.00401 -0.00030
O8 -0.00897 0.01962 -0.00813
O9 -0.00188 0.00204 0.00341
O10 -0.00062 -0.00083 0.00039
O11 -0.02835 0.04394 0.03435
O12 0.00509 -0.01021 0.00092
O13 0.08211 -0.32373 -0.10510
O14 0.00042 -0.00825 0.00388
O15 -0.00105 0.00041 0.00155
O16 -0.00209 -0.00726 -0.00224
O17 0.00384 0.00196 0.00628
O18 -0.01271 0.00920 -0.01025
O19 -0.01267 0.00426 -0.00249
O20 -0.00134 0.00262 0.00254
O21 -0.00801 -0.00655 0.00149
O22 0.02574 -0.00934 -0.00481
O23 0.00295 0.02527 0.02530
O24 0.00087 -0.00311 -0.00023
Al1 -0.00194 -0.00545 0.00380
Al2 -0.00158 -0.01131 0.00137
Al3 -0.00751 -0.00537 -0.00895
Al4 -0.00117 -0.00784 -0.01126
Al5 -0.03674 0.12333 0.03147
Al6 0.00127 0.00277 -0.00235
Al7 0.03125 0.05739 0.01335
Al8 0.00302 0.00204 0.00821
Al9 0.00308 -0.00064 -0.00357
Al10 -0.04809 0.07064 -0.00266
P1 -0.00253 -0.01571 0.01385
P2 0.00444 0.01007 0.01645
P3 -0.01308 0.02212 0.01976
P4 -0.00088 0.00254 0.00085

O13 moved by -0.00465 -0.01426 0.00001
N1 -0.05606 -0.14409 0.20794
N2 0.00504 0.00308 0.00083
N3 -0.00120 0.00437 0.00172
N4 0.00226 -0.00444 -0.00023
N5 -0.00967 -0.00525 0.00079
N6 0.05158 0.14260 -0.20378
O1 0.00039 0.01654 -0.00211
O2 -0.00138 -0.00718 0.00008
O3 -0.00138 -0.00128 -0.00154
O4 0.00206 0.00753 -0.00014
O5 0.01132 -0.00813 0.00633
O6 0.00075 0.00478 0.00042
O7 0.00400 -0.00280 0.00433
O8 0.01027 -0.02390 0.00919
O9 -0.00005 0.00023 -0.00339
O10 0.00096 -0.00120 -0.00163
O11 0.02855 -0.04292 -0.03926
O12 0.00413 -0.01487 0.00701
O13 -0.08642 0.33506 0.10221
O14 -0.00183 -0.00453 0.00681
O15 -0.00170 0.00016 -0.00264
O16 -0.00176 0.01241 -0.00469
O17 -0.00264 -0.00316 -0.00476
O18 0.00048 -0.00663 -0.00466
O19 -0.01642 0.00436 0.00190
O20 -0.00041 -0.00469 0.00095
O21 0.00609 0.01702 0.00350
O22 -0.04157 -0.01004 -0.00090
O23 -0.00077 -0.02209 -0.01703
O24 0.00189 0.00182 -0.00210
Al1 -0.00072 0.00142 0.00302
Al2 0.00239 0.00095 -0.00202
Al3 0.00659 0.01131 0.00510
Al4 -0.00256 0.01646 0.01222
Al5 0.04215 -0.12509 -0.04430
Al6 0.00078 -0.00603 0.00405
Al7 0.00090 -0.05643 -0.02864
Al8 0.00170 -0.00637 -0.00713
Al9 -0.00022 0.00515 0.00150
Al10 0.02916 -0.08025 -0.00010
P1 -0.00316 0.01334 0.00822
P2 0.01049 0.00248 -0.00862
P3 0.00616 -0.01698 -0.01172
P4 -0.00019 -0.00274 0.00320

O13 moved by 0.00462 0.00108 0.01423
N1 -0.05549 -0.14307 0.20795
N2 0.00638 0.00337 0.00274
N3 -0.00132 0.00456 0.00134
N4 0.00238 -0.00456 -0.00014
N5 -0.00894 -0.00333 -0.00215
N6 0.05186 0.14178 -0.20349
O1 0.02567 0.00320 -0.00818
O2 -0.00150 -0.00034 0.00474
O3 0.00295 -0.00141 0.00257
O4 0.00068 0.00549 0.00251
O5 0.01033 -0.01782 0.00439
O6 0.00414 0.00415 0.00707
O7 0.00565 0.00047 0.00206
O8 0.00315 -0.01536 -0.00219
O9 -0.00268 0.00241 0.00428
O10 -0.00122 -0.00167 0.00128
O11 -0.01616 0.03038 0.00202
O12 0.00543 -0.01517 0.01102
O13 -0.10417 -0.06721 -0.19113
O14 0.00068 -0.00699 0.00308
O15 0.00117 -0.00185 0.00510
O16 0.00732 0.00133 0.03756
O17 0.00188 0.00558 0.00546
O18 -0.00714 0.00226 -0.00657
O19 -0.01764 0.00277 0.00372
O20 -0.00104 0.00085 0.00359
O21 -0.00681 0.00335 -0.00486
O22 0.01844 -0.00454 -0.01411
O23 0.00118 0.02520 0.01553
O24 -0.00078 -0.00281 0.00334
Al1 0.00264 -0.00226 0.00043
Al2 -0.00095 -0.00687 -0.00469
Al3 -0.00572 -0.00143 -0.01082
Al4 -0.00165 -0.00052 -0.00661
Al5 0.00006 0.03209 0.03845
Al6 0.00266 -0.00936 -0.01341
Al7 0.04213 0.02545 0.05426
Al8 -0.00100 0.01132 -0.00536
Al9 0.00161 0.00221 -0.00546
Al10 0.04425 -0.03128 0.04502
P1 -0.00125 0.00306 0.01288
P2 0.00894 0.00733 -0.01740
P3 -0.01657 0.01550 0.01867
P4 0.00042 0.00374 -0.00459

O13 moved by -0.00462 -0.00108 -0.01423
N1 -0.05660 -0.14501 0.20800
N2 0.00658 0.00367 0.00191
N3 -0.00113 0.00432 0.00169
N4 0.00212 -0.00419 -0.00012
N5 -0.00874 -0.00299 -0.00085
N6 0.05114 0.14250 -0.20440
O1 -0.00704 0.01278 -0.00012
O2 -0.00059 -0.00320 -0.00145
O3 -0.00166 -0.00003 -0.00324
O4 0.00437 0.00956 -0.00453
O5 -0.00066 0.01231 -0.02394
O6 -0.00363 -0.00138 -0.00887
O7 0.00780 0.00077 0.00193
O8 -0.00204 0.01119 0.00307
O9 0.00072 -0.00010 -0.00430
O10 0.00154 -0.00037 -0.00251
O11 0.01697 -0.02979 -0.00780
O12 0.00378 -0.00987 -0.00313
O13 0.10338 0.06758 0.18186
O14 -0.00210 -0.00578 0.00762
O15 -0.00387 0.00236 -0.00616
O16 -0.01080 0.00375 -0.04315
O17 -0.00070 -0.00670 -0.00399
O18 -0.00509 0.00031 -0.00838
O19 -0.01139 0.00589 -0.00434
O20 -0.00073 -0.00292 -0.00013
O21 0.00485 0.00706 0.00989
O22 -0.03472 -0.01472 0.00817
O23 0.00099 -0.02198 -0.00690
O24 0.00349 0.00146 -0.00562
Al1 -0.00533 -0.00181 0.00638
Al2 0.00176 -0.00352 0.00411
Al3 0.00475 0.00737 0.00689
Al4 -0.00201 0.00914 0.00764
Al5 -0.00005 -0.02684 -0.04745
Al6 -0.00049 0.00595 0.01504
Al7 -0.00883 -0.02207 -0.06836
Al8 0.00569 -0.01537 0.00655
Al9 0.00126 0.00232 0.00340
Al10 -0.06279 0.02298 -0.04695
P1 -0.00447 -0.00551 0.00920
P2 0.00593 0.00508 0.02538
P3 0.00981 -0.01039 -0.01071
P4 -0.00148 -0.00384 0.00860

O14 moved by 0.01500 -0.00001 -0.00001
N1 -0.05537 -0.14343 0.20686
N2 0.00654 0.00361 0.00227
N3 -0.00136 0.00479 0.00142
N4 0.00227 -0.00477 -0.00020
N5 -0.00888 -0.00338 -0.00154
N6 0.05167 0.14137 -0.20304
O1 0.02974 -0.02305 0.04348
O2 -0.00491 -0.00382 0.00343
O3 0.00114 -0.00153 -0.00014
O4 0.00268 0.00692 -0.00111
O5 0.01703 -0.00177 -0.01606
O6 0.00745 0.00329 -0.00266
O7 0.00593 0.00028 0.00257
O8 0.00094 -0.00036 0.00013
O9 -0.00418 0.00206 -0.00310
O10 -0.00037 -0.00126 -0.00041
O11 0.00376 0.00181 -0.00117
O12 0.00921 -0.01477 0.00429
O13 0.00606 0.00341 -0.00078
O14 -0.14877 0.01980 -0.07718
O15 -0.00104 -0.00012 -0.00006
O16 -0.00077 0.00278 -0.00409
O17 0.00199 -0.00067 0.00060
O18 -0.00653 0.00168 -0.00684
O19 0.02236 0.00124 0.01559
O20 -0.00073 -0.00108 0.00226
O21 -0.00801 0.02261 -0.00913
O22 -0.01458 -0.00278 -0.02473
O23 0.00197 0.00151 0.00406
O24 0.00082 -0.00260 -0.00197
Al1 0.04841 -0.03327 0.07649
Al2 -0.00012 -0.00458 -0.00104
Al3 -0.00114 0.00504 -0.00249
Al4 -0.00267 0.00299 -0.00048
Al5 -0.00634 0.00051 -0.00254
Al6 -0.00030 -0.00068 0.00493
Al7 0.00710 -0.00135 -0.00757
Al8 0.00196 -0.00216 0.00060
Al9 0.00237 0.00247 -0.00185
Al10 -0.02846 -0.00976 -0.00399
P1 -0.00167 -0.00189 0.00953
P2 -0.01852 0.00733 0.01466
P3 0.08323 0.02159 -0.02057
P4 0.00005 0.00195 0.00152

O14 moved by -0.01500 0.00001 0.00001
N1 -0.05675 -0.14465 0.20914
N2 0.00641 0.00342 0.00237
N3 -0.00108 0.00408 0.00161
N4 0.00223 -0.00396 -0.00007
N5 -0.00881 -0.00295 -0.00144
N6 0.05132 0.14296 -0.20489
O1 -0.01091 0.03840 -0.05106
O2 0.00283 0.00034 -0.00016
O3 0.00014 0.00011 -0.00054
O4 0.00239 0.00816 -0.00092
O5 -0.00712 -0.00400 -0.00343
O6 -0.00698 -0.00060 0.00082
O7 0.00751 0.00096 0.00143
O8 0.00020 -0.00371 0.00079
O9 0.00225 0.00021 0.00308
O10 0.00069 -0.00077 -0.00082
O11 -0.00281 -0.00126 -0.00433
O12 -0.00006 -0.01022 0.00355
O13 -0.00432 0.00442 -0.00042
O14 0.14564 -0.03543 0.09243
O15 -0.00169 0.00067 -0.00103
O16 -0.00298 0.00236 -0.00260
O17 -0.00078 -0.00052 0.00087
O18 -0.00570 0.00090 -0.00811
O19 -0.05218 0.00745 -0.01678
O20 -0.00103 -0.00099 0.00120
O21 0.00653 -0.01226 0.01403
O22 -0.00155 -0.01650 0.01903
O23 0.00017 0.00196 0.00457
O24 0.00192 0.00127 -0.00035
Al1 -0.05020 0.03011 -0.07152
Al2 0.00094 -0.00581 0.00048
Al3 0.00019 0.00087 -0.00140
Al4 -0.00103 0.00561 0.00142
Al5 0.00628 0.00400 -0.00740
Al6 0.00242 -0.00261 -0.00317
Al7 0.02270 -0.00069 -0.01204
Al8 0.00274 -0.00206 0.00055
Al9 0.00050 0.00203 -0.00021
Al10 0.01087 0.00041 0.00123
P1 -0.00403 -0.00055 0.01256
P2 0.03356 0.00514 -0.00671
P3 -0.08931 -0.01419 0.02566
P4 -0.00112 -0.00211 0.00251

O14 moved by 0.00465 0.01426 -0.00001
N1 -0.05697 -0.14444 0.21087
N2 0.00716 0.00416 0.00246
N3 -0.00101 0.00417 0.00156
N4 0.00208 -0.00401 -0.00008
N5 -0.00912 -0.00398 -0.00140
N6 0.05214 0.14331 -0.20669
O1 -0.01332 0.00202 -0.02333
O2 -0.00553 0.01977 -0.01243
O3 -0.00126 0.00152 -0.00010
O4 0.00255 0.00900 -0.00128
O5 0.00906 -0.00592 -0.00786
O6 0.00011 -0.00069 -0.00208
O7 0.00686 0.00145 0.00223
O8 0.00195 0.00587 -0.00316
O9 -0.00012 -0.00338 -0.01109
O10 0.00251 0.00169 0.00000
O11 -0.00030 -0.00341 -0.00494
O12 0.00556 -0.01272 0.00288
O13 0.00471 0.00120 -0.00180
O14 -0.01981 -0.31947 0.32934
O15 -0.00314 0.00532 -0.00441
O16 -0.00159 0.00245 -0.00570
O17 0.00229 -0.00211 -0.00213
O18 -0.00697 0.00219 -0.00834
O19 -0.01339 -0.00282 0.00122
O20 0.00085 -0.00051 -0.00063
O21 0.02514 0.05358 -0.03186
O22 -0.00554 -0.02051 -0.01458
O23 0.00522 0.00800 0.00848
O24 0.00037 0.00100 0.00091
Al1 -0.01335 0.03185 -0.03550
Al2 -0.00038 -0.00555 0.00191
Al3 0.00403 -0.00802 -0.00569
Al4 -0.00299 0.00413 0.00589
Al5 -0.02131 -0.00750 -0.00109
Al6 -0.00080 0.00442 0.00354
Al7 0.00882 0.00286 -0.00451
Al8 0.00359 -0.00343 0.00456
Al9 -0.00441 -0.00510 0.00482
Al10 -0.00387 0.00792 -0.00815
P1 -0.00136 -0.00647 0.00900
P2 0.00556 0.00773 0.00705
P3 0.03627 0.23971 -0.19895
P4 -0.00033 -0.00528 0.00098

O14 moved by -0.00465 -0.01426 0.00001
N1 -0.05513 -0.14363 0.20508
N2 0.00577 0.00287 0.00218
N3 -0.00143 0.00471 0.00146
N4 0.00241 -0.00473 -0.00018
N5 -0.00855 -0.00234 -0.00158
N6 0.05085 0.14100 -0.20121
O1 0.03216 0.01431 0.01499
O2 0.00334 -0.02310 0.01548
O3 0.00253 -0.00295 -0.00060
O4 0.00251 0.00608 -0.00073
O5 0.00078 0.00011 -0.01172
O6 0.00042 0.00343 0.00029
O7 0.00654 -0.00024 0.00181
O8 -0.00086 -0.01002 0.00419
O9 -0.00186 0.00558 0.01119
O10 -0.00217 -0.00372 -0.00126
O11 0.00126 0.00398 -0.00055
O12 0.00370 -0.01240 0.00505
O13 -0.00307 0.00672 0.00061
O14 0.01863 0.31753 -0.33646
O15 0.00040 -0.00475 0.00332
O16 -0.00216 0.00272 -0.00097
O17 -0.00109 0.00092 0.00365
O18 -0.00524 0.00036 -0.00655
O19 -0.01534 0.01145 -0.00172
O20 -0.00261 -0.00159 0.00411
O21 -0.02770 -0.04522 0.03805
O22 -0.01065 0.00148 0.00857
O23 -0.00317 -0.00456 0.00009
O24 0.00239 -0.00228 -0.00325
Al1 0.01048 -0.03664 0.04213
Al2 0.00120 -0.00479 -0.00256
Al3 -0.00495 0.01396 0.00184
Al4 -0.00073 0.00452 -0.00501
Al5 0.02163 0.01207 -0.00891
Al6 0.00292 -0.00778 -0.00191
Al7 0.02100 -0.00494 -0.01515
Al8 0.00112 -0.00083 -0.00347
Al9 0.00727 0.00961 -0.00687
Al10 -0.01370 -0.01735 0.00552
P1 -0.00433 0.00410 0.01302
P2 0.00913 0.00486 0.00095
P3 -0.04297 -0.24362 0.22385
P4 -0.00077 0.00509 0.00311

O14 moved by 0.00462 0.00108 0.01423
N1 -0.05492 -0.14399 0.20624
N2 0.00603 0.00318 0.00220
N3 -0.00154 0.00481 0.00103
N4 0.00230 -0.00489 -0.00039
N5 -0.00871 -0.00294 -0.00144
N6 0.05094 0.14225 -0.20159
O1 0.05559 -0.03330 0.03984
O2 0.00125 -0.02294 0.00787
O3 0.00024 -0.00067 -0.00233
O4 0.00153 0.00849 0.00172
O5 0.01193 -0.00029 -0.02239
O6 0.00283 0.00366 -0.00035
O7 0.00568 0.00080 0.00504
O8 0.00021 -0.00406 0.00378
O9 -0.00676 -0.00189 0.03388
O10 -0.00067 -0.00158 -0.00083
O11 0.00273 0.00525 0.00393
O12 0.00906 -0.01663 0.00703
O13 -0.00035 0.00307 -0.00203
O14 -0.11958 0.34075 -0.62464
O15 0.00018 -0.00382 0.00385
O16 -0.00529 0.00177 0.00461
O17 -0.00470 0.00202 0.00979
O18 -0.00320 -0.00046 -0.00131
O19 0.02909 0.00128 0.00892
O20 -0.00262 -0.00230 0.00602
O21 -0.01290 -0.00656 -0.00699
O22 -0.04605 -0.02378 0.05250
O23 -0.00065 -0.00221 -0.00085
O24 0.00005 0.00650 0.00063
Al1 0.07395 -0.06614 0.18015
Al2 0.00179 -0.00524 -0.00773
Al3 -0.00367 0.01108 0.00417
Al4 -0.00011 0.00806 -0.01516
Al5 0.00642 0.00920 -0.00268
Al6 0.01178 -0.01090 -0.01113
Al7 0.03439 -0.00520 -0.02244
Al8 0.00236 0.00022 -0.00608
Al9 0.00496 0.00879 -0.00717
Al10 -0.03244 -0.02123 0.00558
P1 -0.00423 0.00014 0.00617
P2 -0.01426 0.01090 0.01547
P3 0.00709 -0.18618 0.32417
P4 0.00025 -0.00503 0.00288

O14 moved by -0.00462 -0.00108 -0.01423
N1 -0.05715 -0.14407 0.20968
N2 0.00691 0.00385 0.00243
N3 -0.00090 0.00405 0.00199
N4 0.00219 -0.00383 0.00013
N5 -0.00897 -0.00339 -0.00155
N6 0.05205 0.14201 -0.20628
O1 -0.03587 0.04785 -0.04736
O2 -0.00341 0.01964 -0.00459
O3 0.00104 -0.00076 0.00167
O4 0.00355 0.00658 -0.00374
O5 -0.00227 -0.00549 0.00294
O6 -0.00235 -0.00095 -0.00142
O7 0.00778 0.00044 -0.00107
O8 0.00094 0.00001 -0.00292
O9 0.00489 0.00423 -0.03444
O10 0.00100 -0.00045 -0.00038
O11 -0.00177 -0.00469 -0.00949
O12 0.00012 -0.00840 0.00086
O13 0.00211 0.00474 0.00076
O14 0.12879 -0.34342 0.63254
O15 -0.00293 0.00439 -0.00494
O16 0.00153 0.00333 -0.01128
O17 0.00595 -0.00319 -0.00833
O18 -0.00908 0.00306 -0.01370
O19 -0.05873 0.00742 -0.00961
O20 0.00087 0.00026 -0.00257
O21 0.01148 0.01773 0.01140
O22 0.02883 0.00405 -0.05719
O23 0.00282 0.00570 0.00950
O24 0.00270 -0.00787 -0.00293
Al1 -0.08372 0.07087 -0.18890
Al2 -0.00100 -0.00516 0.00715
Al3 0.00274 -0.00520 -0.00813
Al4 -0.00360 0.00046 0.01621
Al5 -0.00665 -0.00471 -0.00719
Al6 -0.00980 0.00769 0.01283
Al7 -0.00449 0.00315 0.00287
Al8 0.00234 -0.00441 0.00725
Al9 -0.00211 -0.00434 0.00512
Al10 0.01482 0.01172 -0.00814
P1 -0.00147 -0.00260 0.01598
P2 0.02927 0.00161 -0.00766
P3 -0.01717 0.17316 -0.29869
P4 -0.00132 0.00490 0.00111

O15 moved by 0.01500 -0.00001 -0.00001
N1 -0.05670 -0.14343 0.20804
N2 0.00680 0.00380 0.00245
N3 0.00494 0.00860 -0.00251
N4 0.00086 -0.00378 0.00062
N5 -0.00929 -0.00341 -0.00122
N6 0.05188 0.14180 -0.20392
O1 0.00974 0.00794 -0.00450
O2 -0.01320 -0.02664 0.01523
O3 0.02242 0.00038 -0.01238
O4 0.03962 0.01121 -0.00233
O5 0.00458 -0.00301 -0.01012
O6 -0.00172 -0.00070 -0.00212
O7 0.00705 0.00242 0.00340
O8 -0.00048 0.00022 0.00729
O9 0.00070 -0.00207 -0.00068
O10 0.03462 0.00182 0.00292
O11 0.00123 -0.00076 -0.00283
O12 0.00565 -0.01111 0.00329
O13 0.00162 0.00401 0.00178
O14 -0.00039 -0.00830 0.00700
O15 -0.31648 0.11232 -0.10634
O16 0.00401 -0.01356 0.00878
O17 0.00170 -0.00679 0.00005
O18 -0.01120 0.00301 -0.00898
O19 -0.01740 0.00390 0.00012
O20 0.01138 -0.01190 -0.00330
O21 -0.00097 0.00472 0.00304
O22 -0.00944 -0.00993 -0.00208
O23 -0.00190 0.00348 0.01170
O24 0.00793 -0.00318 -0.00283
Al1 -0.00080 0.00397 0.00335
Al2 -0.00993 -0.01113 -0.00205
Al3 0.04437 -0.00186 -0.00020
Al4 0.00076 0.00937 0.00385
Al5 -0.00152 0.00166 -0.00988
Al6 -0.00193 0.00857 0.00338
Al7 0.01622 0.00455 -0.01459
Al8 0.10046 -0.01534 0.06190
Al9 0.11751 -0.06467 0.01226
Al10 -0.00989 -0.00462 -0.00119
P1 -0.00085 -0.00488 0.01058
P2 0.01161 0.00583 0.00491
P3 -0.00280 0.00331 0.00306
P4 -0.04080 0.00419 0.01499

O15 moved by -0.01500 0.00001 0.00001
N1 -0.05538 -0.14466 0.20791
N2 0.00615 0.00324 0.00219
N3 -0.00726 0.00033 0.00543
N4 0.00359 -0.00489 -0.00086
N5 -0.00840 -0.00293 -0.00177
N6 0.05112 0.14249 -0.20399
O1 0.00889 0.00805 -0.00390
O2 0.01073 0.02355 -0.01223
O3 -0.02118 -0.00188 0.01202
O4 -0.03526 0.00369 0.00012
O5 0.00517 -0.00278 -0.00940
O6 0.00224 0.00340 0.00032
O7 0.00644 -0.00120 0.00055
O8 0.00165 -0.00435 -0.00633
O9 -0.00266 0.00441 0.00072
O10 -0.03393 -0.00392 -0.00396
O11 -0.00027 0.00133 -0.00269
O12 0.00358 -0.01400 0.00465
O13 0.00007 0.00383 -0.00301
O14 -0.00104 -0.00437 0.00364
O15 0.30894 -0.10515 0.11045
O16 -0.00768 0.01875 -0.01557
O17 -0.00049 0.00558 0.00145
O18 -0.00104 -0.00035 -0.00589
O19 -0.01164 0.00475 -0.00071
O20 -0.01313 0.00964 0.00671
O21 -0.00081 0.00571 0.00194
O22 -0.00694 -0.00940 -0.00374
O23 0.00393 -0.00005 -0.00322
O24 -0.00517 0.00196 0.00053
Al1 -0.00191 -0.00822 0.00345
Al2 0.01071 0.00089 0.00147
Al3 -0.04519 0.00772 -0.00337
Al4 -0.00439 -0.00075 -0.00290
Al5 0.00164 0.00295 -0.00005
Al6 0.00398 -0.01196 -0.00167
Al7 0.01371 -0.00661 -0.00505
Al8 -0.10018 0.01226 -0.06735
Al9 -0.10481 0.06137 -0.01283
Al10 -0.00775 -0.00484 -0.00145
P1 -0.00493 0.00246 0.01151
P2 0.00328 0.00673 0.00299
P3 -0.00402 0.00162 0.00493
P4 0.03958 -0.00441 -0.01114

O15 moved by 0.00465 0.01426 -0.00001
N1 -0.05566 -0.14469 0.20703
N2 0.00646 0.00355 0.00244
N3 0.00387 0.00916 -0.00178
N4 0.00200 -0.00501 0.00001
N5 -0.00893 -0.00317 -0.00145
N6 0.05136 0.14268 -0.20359
O1 0.00868 0.00857 -0.00548
O2 -0.01980 0.04362 -0.03377
O3 0.00769 -0.00612 -0.00296
O4 0.01516 0.00152 -0.00206
O5 0.00518 -0.00128 -0.00919
O6 0.00049 0.00764 0.00143
O7 0.00828 0.00111 0.00204
O8 0.00062 -0.00817 0.00076
O9 -0.00273 0.00613 0.00243
O10 0.00840 -0.00481 0.00046
O11 -0.00047 0.00304 -0.00293
O12 0.00534 -0.00944 0.00279
O13 0.00055 0.00425 -0.00183
O14 -0.00099 -0.00183 0.00147
O15 0.00413 -0.15264 0.03625
O16 -0.01312 0.01151 -0.01205
O17 0.00002 0.00368 0.00076
O18 -0.00532 0.00884 0.00232
O19 -0.01115 0.00786 -0.00002
O20 -0.00500 -0.00071 0.00353
O21 -0.00026 0.00581 0.00219
O22 -0.00774 -0.00861 -0.00530
O23 0.00155 -0.00270 0.01064
O24 0.00064 -0.00417 0.00009
Al1 -0.00456 -0.01814 0.00265
Al2 -0.00045 -0.00926 -0.00033
Al3 0.00872 0.03943 -0.00628
Al4 0.00209 -0.00143 -0.00120
Al5 -0.00155 0.00341 -0.00683
Al6 0.00703 -0.00870 -0.00187
Al7 0.01503 -0.00630 -0.00515
Al8 0.02504 0.02293 0.01308
Al9 -0.02581 0.05922 -0.01055
Al10 -0.00841 -0.00638 -0.00079
P1 -0.00727 0.00232 0.00671
P2 0.00346 -0.00176 0.00244
P3 -0.00361 0.00010 0.00855
P4 -0.00899 0.00894 0.00523

O15 moved by -0.00465 -0.01426 0.00001
N1 -0.05642 -0.14340 0.20892
N2 0.00650 0.00349 0.00220
N3 -0.00620 -0.00022 0.00472
N4 0.00252 -0.00366 -0.00030
N5 -0.00876 -0.00316 -0.00153
N6 0.05165 0.14161 -0.20432
O1 0.00996 0.00741 -0.00291
O2 0.01828 -0.04794 0.03798
O3 -0.00639 0.00473 0.00230
O4 -0.01022 0.01361 0.00005
O5 0.00458 -0.00450 -0.01033
O6 0.00000 -0.00486 -0.00321
O7 0.00515 0.00012 0.00196
O8 0.00049 0.00407 0.00017
O9 0.00080 -0.00384 -0.00243
O10 -0.00810 0.00275 -0.00168
O11 0.00144 -0.00248 -0.00259
O12 0.00387 -0.01560 0.00510
O13 0.00114 0.00359 0.00061
O14 -0.00044 -0.01093 0.00921
O15 -0.00869 0.15315 -0.03941
O16 0.00926 -0.00634 0.00533
O17 0.00118 -0.00485 0.00074
O18 -0.00691 -0.00634 -0.01739
O19 -0.01792 0.00079 -0.00058
O20 0.00324 -0.00132 -0.00004
O21 -0.00152 0.00460 0.00279
O22 -0.00865 -0.01073 -0.00051
O23 0.00054 0.00613 -0.00210
O24 0.00210 0.00281 -0.00239
Al1 0.00190 0.01408 0.00420
Al2 0.00129 -0.00114 -0.00028
Al3 -0.00979 -0.03352 0.00318
Al4 -0.00582 0.00999 0.00213
Al5 0.00165 0.00119 -0.00310
Al6 -0.00492 0.00539 0.00357
Al7 0.01489 0.00424 -0.01451
Al8 -0.01964 -0.02696 -0.01135
Al9 0.02943 -0.05425 0.00855
Al10 -0.00923 -0.00308 -0.00186
P1 0.00158 -0.00476 0.01539
P2 0.01144 0.01423 0.00547
P3 -0.00320 0.00487 -0.00059
P4 0.00791 -0.00900 -0.00125

O15 moved by 0.00462 0.00108 0.01423
N1 -0.05643 -0.14406 0.20810
N2 0.00642 0.00358 0.00219
N3 -0.00382 0.00298 0.00132
N4 0.00307 -0.00428 0.00019
N5 -0.00861 -0.00313 -0.00161
N6 0.05125 0.14153 -0.20366
O1 0.01006 0.00812 -0.00217
O2 0.00605 -0.06191 0.01629
O3 -0.01341 0.00042 -0.00371
O4 0.02508 0.00717 -0.01367
O5 0.00434 -0.00324 -0.00851
O6 -0.00152 0.00254 -0.00317
O7 0.01070 0.00260 0.00174
O8 0.00913 0.00112 0.02147
O9 0.00088 -0.00191 -0.00595
O10 0.01845 0.00019 -0.00537
O11 -0.00034 0.00095 -0.00026
O12 0.00406 -0.01114 0.00028
O13 0.00220 0.00572 0.00511
O14 -0.00018 -0.01057 0.01005
O15 -0.18706 0.09091 -0.25220
O16 0.01084 -0.01545 0.00220
O17 0.00087 -0.00338 -0.00068
O18 -0.00726 0.01366 -0.00071
O19 -0.01770 0.00289 -0.00064
O20 -0.00310 0.00062 -0.00437
O21 -0.00029 0.00547 0.00570
O22 -0.00937 -0.00981 0.00097
O23 0.00841 0.00720 0.03602
O24 0.00377 0.00219 -0.00723
Al1 0.00020 0.01224 0.00609
Al2 -0.00153 -0.00837 0.00395
Al3 0.02009 0.00483 0.01796
Al4 0.00196 0.00071 0.00475
Al5 -0.00814 -0.00013 -0.02373
Al6 -0.00151 0.00337 0.01172
Al7 0.01574 0.00472 -0.01844
Al8 0.08441 -0.01501 0.11588
Al9 0.04100 -0.02260 0.05012
Al10 -0.00907 -0.00570 -0.00553
P1 -0.00909 -0.00871 0.00468
P2 0.01056 0.00445 0.00483
P3 -0.00281 0.00301 -0.00289
P4 -0.00833 -0.00381 0.03281

O15 moved by -0.00462 -0.00108 -0.01423
N1 -0.05564 -0.14403 0.20783
N2 0.00652 0.00344 0.00244
N3 0.00132 0.00585 0.00176
N4 0.00144 -0.00448 -0.00046
N5 -0.00907 -0.00320 -0.00137
N6 0.05176 0.14276 -0.20423
O1 0.00858 0.00787 -0.00622
O2 -0.00823 0.05784 -0.01326
O3 0.01477 -0.00188 0.00295
O4 -0.02014 0.00789 0.01176
O5 0.00542 -0.00253 -0.01104
O6 0.00203 0.00020 0.00136
O7 0.00268 -0.00140 0.00230
O8 -0.00814 -0.00538 -0.02086
O9 -0.00282 0.00422 0.00596
O10 -0.01808 -0.00227 0.00410
O11 0.00129 -0.00036 -0.00523
O12 0.00514 -0.01391 0.00762
O13 -0.00052 0.00219 -0.00632
O14 -0.00125 -0.00213 0.00058
O15 0.19595 -0.09011 0.25670
O16 -0.01473 0.02077 -0.00883
O17 0.00033 0.00227 0.00220
O18 -0.00490 -0.01121 -0.01420
O19 -0.01136 0.00575 0.00003
O20 0.00121 -0.00256 0.00792
O21 -0.00144 0.00499 -0.00074
O22 -0.00700 -0.00951 -0.00678
O23 -0.00628 -0.00374 -0.02701
O24 -0.00104 -0.00353 0.00493
Al1 -0.00289 -0.01646 0.00076
Al2 0.00244 -0.00202 -0.00459
Al3 -0.02208 -0.00029 -0.01684
Al4 -0.00572 0.00782 -0.00388
Al5 0.00820 0.00461 0.01386
Al6 0.00361 -0.00672 -0.01009
Al7 0.01418 -0.00684 -0.00122
Al8 -0.09035 0.01306 -0.12477
Al9 -0.03762 0.02661 -0.05261
Al10 -0.00854 -0.00378 0.00290
P1 0.00338 0.00652 0.01740
P2 0.00433 0.00803 0.00314
P3 -0.00404 0.00190 0.01088
P4 0.00726 0.00372 -0.02889

O16 moved by 0.01500 -0.00001 -0.00001
N1 -0.05585 -0.14407 0.20792
N2 0.00679 0.00348 0.00222
N3 -0.00127 0.00587 0.00175
N4 0.00278 -0.00564 -0.00034
N5 -0.00931 -0.00304 -0.00127
N6 0.05122 0.14213 -0.20377
O1 0.01289 0.00780 -0.00447
O2 0.00011 -0.00631 0.00307
O3 -0.00392 0.00251 -0.00266
O4 0.00280 0.02018 -0.00597
O5 0.00530 -0.00231 -0.00730
O6 -0.00101 0.00645 0.00432
O7 0.00419 0.00050 0.00439
O8 -0.00395 -0.01252 -0.00460
O9 0.00147 -0.00453 -0.00306
O10 0.00560 0.00211 -0.00051
O11 0.00300 -0.00794 0.00310
O12 0.00449 -0.01060 0.00308
O13 -0.00343 0.00516 0.01022
O14 0.00039 -0.00642 0.00137
O15 0.00448 -0.01347 0.01217
O16 -0.10510 0.07030 0.03306
O17 -0.01450 0.00124 0.00036
O18 -0.00426 -0.00070 -0.00651
O19 -0.01420 0.00465 -0.00018
O20 0.00045 -0.00099 0.00213
O21 -0.00111 0.00405 0.00038
O22 -0.00283 -0.00602 -0.01630
O23 0.00083 0.00245 0.00538
O24 0.01138 0.01189 -0.02706
Al1 -0.00289 -0.00002 0.00697
Al2 -0.00012 -0.00807 -0.00174
Al3 0.00381 0.00420 -0.00768
Al4 -0.00193 0.01053 0.00168
Al5 0.00385 -0.00100 -0.00251
Al6 0.04131 -0.02006 -0.02100
Al7 0.04576 -0.00438 -0.01247
Al8 0.04039 -0.04373 0.00245
Al9 -0.00656 0.00573 -0.00250
Al10 -0.01277 -0.00531 -0.00670
P1 -0.00231 0.00276 0.00862
P2 0.00609 0.00215 0.00242
P3 -0.00966 0.00785 0.01303
P4 -0.00239 -0.01687 0.00844

O16 moved by -0.01500 0.00001 0.00001
N1 -0.05624 -0.14402 0.20803
N2 0.00616 0.00355 0.00243
N3 -0.00113 0.00303 0.00128
N4 0.00178 -0.00312 0.00008
N5 -0.00838 -0.00330 -0.00171
N6 0.05179 0.14217 -0.20414
O1 0.00575 0.00819 -0.00392
O2 -0.00220 0.00276 0.00023
O3 0.00521 -0.00396 0.00197
O4 0.00231 -0.00519 0.00396
O5 0.00445 -0.00347 -0.01224
O6 0.00146 -0.00374 -0.00613
O7 0.00922 0.00072 -0.00036
O8 0.00499 0.00844 0.00555
O9 -0.00339 0.00689 0.00311
O10 -0.00527 -0.00416 -0.00074
O11 -0.00204 0.00864 -0.00868
O12 0.00471 -0.01446 0.00480
O13 0.00520 0.00268 -0.01141
O14 -0.00181 -0.00630 0.00929
O15 -0.00722 0.01386 -0.01309
O16 0.10191 -0.06492 -0.04152
O17 0.01569 -0.00287 0.00115
O18 -0.00799 0.00329 -0.00844
O19 -0.01489 0.00399 -0.00042
O20 -0.00217 -0.00114 0.00132
O21 -0.00067 0.00637 0.00459
O22 -0.01353 -0.01322 0.01037
O23 0.00128 0.00101 0.00324
O24 -0.00867 -0.01331 0.02516
Al1 0.00024 -0.00406 -0.00015
Al2 0.00099 -0.00222 0.00116
Al3 -0.00475 0.00174 0.00377
Al4 -0.00188 -0.00198 -0.00074
Al5 -0.00374 0.00555 -0.00745
Al6 -0.03889 0.01718 0.02321
Al7 -0.01590 0.00150 -0.00639
Al8 -0.03654 0.04016 -0.00139
Al9 0.00941 -0.00117 0.00042
Al10 -0.00490 -0.00414 0.00410
P1 -0.00338 -0.00520 0.01348
P2 0.00886 0.01037 0.00553
P3 0.00284 -0.00290 -0.00504
P4 0.00129 0.01678 -0.00433

O16 moved by 0.00465 0.01426 -0.00001
N1 -0.05610 -0.14358 0.20733
N2 0.00685 0.00403 0.00237
N3 -0.00146 0.00452 0.00148
N4 0.00300 -0.00393 -0.00027
N5 -0.00926 -0.00361 -0.00144
N6 0.05161 0.14169 -0.20396
O1 0.01001 0.00578 -0.00522
O2 -0.00193 0.00520 0.00030
O3 -0.00092 0.00020 -0.00533
O4 0.01693 0.03023 -0.01824
O5 0.00533 -0.00160 -0.00828
O6 0.00428 0.00584 0.00998
O7 0.01508 0.00742 -0.00266
O8 -0.00349 0.02456 0.01648
O9 -0.00864 0.00350 0.00609
O10 0.00440 0.00039 -0.00218
O11 -0.00884 0.00300 -0.01188
O12 0.00686 -0.00628 0.00560
O13 0.00184 -0.00624 0.00177
O14 -0.00017 -0.00659 0.00328
O15 -0.01487 0.00998 -0.01080
O16 0.02846 -0.48629 0.05507
O17 0.00081 0.09482 0.00283
O18 -0.01043 0.00583 -0.01044
O19 -0.01282 0.00521 0.00016
O20 -0.00556 0.01352 0.00653
O21 -0.00268 0.00018 0.00148
O22 0.00013 -0.01164 -0.01627
O23 0.00127 0.00106 0.00362
O24 0.00890 -0.00835 -0.01396
Al1 -0.00019 -0.00598 0.00097
Al2 -0.01342 -0.03414 -0.00611
Al3 0.00030 -0.00099 0.00522
Al4 0.01693 -0.00761 0.00046
Al5 -0.00017 0.00897 -0.01273
Al6 -0.00567 0.07180 0.03544
Al7 0.02084 0.09357 -0.06624
Al8 -0.02726 0.19146 -0.01845
Al9 0.00630 -0.00553 -0.00342
Al10 -0.00856 0.00016 0.00200
P1 -0.00573 -0.01459 0.01632
P2 0.00227 -0.00052 0.00040
P3 -0.00593 0.01153 0.01159
P4 -0.00832 0.00298 0.02103

O16 moved by -0.00465 -0.01426 0.00001
N1 -0.05599 -0.14450 0.20863
N2 0.00611 0.00299 0.00228
N3 -0.00098 0.00434 0.00154
N4 0.00149 -0.00479 0.00001
N5 -0.00842 -0.00272 -0.00155
N6 0.05140 0.14259 -0.20395
O1 0.00864 0.01021 -0.00316
O2 -0.00017 -0.00876 0.00301
O3 0.00218 -0.00156 0.00470
O4 -0.01222 -0.01573 0.01667
O5 0.00442 -0.00423 -0.01123
O6 -0.00384 -0.00324 -0.01180
O7 -0.00163 -0.00621 0.00663
O8 0.00475 -0.02906 -0.01589
O9 0.00670 -0.00130 -0.00607
O10 -0.00407 -0.00234 0.00100
O11 0.00978 -0.00254 0.00634
O12 0.00236 -0.01887 0.00240
O13 -0.00004 0.01415 -0.00263
O14 -0.00126 -0.00615 0.00740
O15 0.01225 -0.00941 0.00982
O16 -0.03561 0.50096 -0.06078
O17 0.00032 -0.09338 -0.00132
O18 -0.00177 -0.00330 -0.00448
O19 -0.01626 0.00339 -0.00075
O20 0.00372 -0.01552 -0.00302
O21 0.00091 0.01028 0.00349
O22 -0.01656 -0.00775 0.01049
O23 0.00084 0.00243 0.00498
O24 -0.00599 0.00744 0.01140
Al1 -0.00248 0.00195 0.00586
Al2 0.01423 0.02386 0.00546
Al3 -0.00125 0.00693 -0.00914
Al4 -0.02053 0.01630 0.00049
Al5 0.00029 -0.00460 0.00287
Al6 0.00620 -0.07373 -0.03088
Al7 0.00859 -0.09157 0.04062
Al8 0.03725 -0.21229 0.02156
Al9 -0.00341 0.01004 0.00130
Al10 -0.00915 -0.00954 -0.00466
P1 0.00000 0.01227 0.00575
P2 0.01267 0.01318 0.00747
P3 -0.00086 -0.00661 -0.00369
P4 0.00733 -0.00363 -0.01727

O16 moved by 0.00462 0.00108 0.01423
N1 -0.05596 -0.14403 0.20879
N2 0.00700 0.00372 0.00267
N3 -0.00126 0.00466 0.00170
N4 0.00257 -0.00448 0.00027
N5 -0.00928 -0.00323 -0.00185
N6 0.05114 0.14202 -0.20464
O1 0.01043 0.00827 -0.00214
O2 -0.00095 -0.00527 0.00497
O3 0.00304 -0.00449 0.00295
O4 0.00003 -0.00006 -0.00739
O5 0.00560 -0.00293 0.00141
O6 0.00951 0.01938 0.01636
O7 0.01066 0.00131 -0.00248
O8 -0.00378 0.02125 0.00401
O9 -0.00367 0.00482 -0.00237
O10 -0.00279 -0.00528 -0.00034
O11 0.00445 -0.01079 -0.00344
O12 0.00526 -0.01066 0.00395
O13 0.01281 0.00046 0.03840
O14 -0.00106 -0.00852 0.01240
O15 0.01088 -0.01540 0.00496
O16 0.00774 0.02449 -0.27989
O17 -0.00353 0.00808 -0.01352
O18 -0.00792 0.00096 -0.01249
O19 -0.01157 0.00547 0.00225
O20 -0.00137 -0.00219 -0.00067
O21 -0.00376 0.00631 0.00627
O22 -0.01752 -0.01350 0.00627
O23 0.00323 0.00552 0.01128
O24 -0.02124 -0.01378 0.02071
Al1 -0.00165 -0.00152 -0.00078
Al2 -0.00100 -0.00399 0.00447
Al3 -0.00259 0.00514 -0.01192
Al4 0.00140 0.00720 0.00964
Al5 0.00455 -0.00996 -0.01642
Al6 -0.01218 0.03924 0.08932
Al7 0.02225 -0.04713 0.07849
Al8 0.01276 -0.01985 0.03685
Al9 -0.00149 0.00667 0.00018
Al10 -0.01915 0.00385 -0.00946
P1 -0.00448 -0.00862 0.01644
P2 -0.00060 -0.00639 -0.00753
P3 0.00198 0.00089 -0.00822
P4 0.00146 0.02234 0.00047

O16 moved by -0.00462 -0.00108 -0.01423
N1 -0.05612 -0.14406 0.20716
N2 0.00594 0.00331 0.00196
N3 -0.00117 0.00421 0.00133
N4 0.00192 -0.00425 -0.00053
N5 -0.00841 -0.00311 -0.00114
N6 0.05187 0.14227 -0.20327
O1 0.00817 0.00771 -0.00623
O2 -0.00113 0.00174 -0.00169
O3 -0.00178 0.00305 -0.00367
O4 0.00511 0.01525 0.00517
O5 0.00415 -0.00277 -0.02091
O6 -0.00889 -0.01630 -0.01781
O7 0.00275 -0.00009 0.00651
O8 0.00497 -0.02549 -0.00301
O9 0.00175 -0.00252 0.00233
O10 0.00312 0.00321 -0.00092
O11 -0.00352 0.01148 -0.00204
O12 0.00394 -0.01432 0.00387
O13 -0.01142 0.00748 -0.04068
O14 -0.00037 -0.00420 -0.00172
O15 -0.01347 0.01576 -0.00608
O16 -0.00858 -0.03117 0.27443
O17 0.00472 -0.00975 0.01493
O18 -0.00433 0.00162 -0.00245
O19 -0.01745 0.00320 -0.00286
O20 -0.00035 0.00007 0.00412
O21 0.00201 0.00411 -0.00128
O22 0.00116 -0.00578 -0.01203
O23 -0.00112 -0.00212 -0.00269
O24 0.02355 0.01240 -0.02284
Al1 -0.00104 -0.00257 0.00764
Al2 0.00186 -0.00634 -0.00502
Al3 0.00165 0.00083 0.00806
Al4 -0.00520 0.00137 -0.00874
Al5 -0.00454 0.01468 0.00646
Al6 0.01167 -0.03811 -0.08343
Al7 0.00825 0.05059 -0.10241
Al8 -0.00853 0.01755 -0.03617
Al9 0.00436 -0.00216 -0.00222
Al10 0.00162 -0.01339 0.00676
P1 -0.00120 0.00617 0.00564
P2 0.01541 0.01872 0.01552
P3 -0.00878 0.00403 0.01616
P4 -0.00256 -0.02235 0.00374

O17 moved by 0.01500 -0.00001 -0.00001
N1 -0.05517 -0.14397 0.20794
N2 0.00644 0.00325 0.00234
N3 -0.00206 0.00283 0.00126
N4 0.00394 -0.00339 -0.00010
N5 -0.00869 -0.00287 -0.00145
N6 0.05097 0.14212 -0.20433
O1 0.01492 0.00975 -0.00316
O2 0.00098 -0.00534 -0.00075
O3 0.00041 0.00061 -0.00047
O4 0.00163 0.01020 0.00081
O5 0.00425 -0.00393 -0.00146
O6 -0.00216 -0.00183 0.00925
O7 0.03299 0.02269 -0.01793
O8 0.00316 0.00255 0.00012
O9 0.04641 0.00066 -0.04504
O10 -0.00149 -0.00137 -0.00181
O11 0.04339 0.01707 0.05394
O12 0.00675 -0.00759 0.02411
O13 -0.00315 0.00863 0.00170
O14 0.00066 -0.00504 -0.00081
O15 -0.00028 -0.00069 -0.00054
O16 -0.01689 0.00797 -0.00316
O17 -0.21194 -0.06223 -0.01667
O18 0.00459 -0.00335 -0.00198
O19 -0.00737 0.00342 -0.00032
O20 -0.00076 -0.02912 -0.00519
O21 -0.00041 0.00387 0.00066
O22 -0.00099 -0.01731 -0.01744
O23 0.00099 0.00177 0.00379
O24 0.00065 0.00336 -0.00182
Al1 -0.00882 0.00244 0.01558
Al2 0.04185 0.01230 0.00348
Al3 -0.00188 0.00399 -0.00086
Al4 0.00541 0.02004 -0.00227
Al5 0.00179 0.00042 -0.00405
Al6 0.03696 -0.00408 0.00292
Al7 0.05325 0.01100 0.00161
Al8 0.00053 -0.00352 -0.00123
Al9 -0.00063 0.00613 0.00290
Al10 -0.01022 -0.01296 -0.01399
P1 -0.02205 -0.00278 0.01339
P2 0.00163 0.01351 -0.01111
P3 -0.01124 0.00471 0.01123
P4 0.00164 -0.00395 0.00087

O17 moved by -0.01500 0.00001 0.00001
N1 -0.05691 -0.14412 0.20801
N2 0.00651 0.00378 0.00230
N3 -0.00039 0.00601 0.00176
N4 0.00062 -0.00534 -0.00016
N5 -0.00899 -0.00346 -0.00153
N6 0.05204 0.14217 -0.20357
O1 0.00369 0.00621 -0.00522
O2 -0.00307 0.00185 0.00404
O3 0.00087 -0.00204 -0.00022
O4 0.00345 0.00491 -0.00285
O5 0.00550 -0.00187 -0.01811
O6 0.00257 0.00453 -0.01116
O7 -0.01939 -0.02107 0.02168
O8 -0.00203 -0.00657 0.00085
O9 -0.04950 0.00158 0.04623
O10 0.00181 -0.00068 0.00056
O11 -0.04320 -0.01671 -0.06072
O12 0.00236 -0.01739 -0.01611
O13 0.00487 -0.00078 -0.00289
O14 -0.00209 -0.00770 0.01153
O15 -0.00247 0.00125 -0.00055
O16 0.01329 -0.00223 -0.00350
O17 0.21962 0.05700 0.01768
O18 -0.01681 0.00596 -0.01297
O19 -0.02178 0.00521 -0.00026
O20 -0.00072 0.02696 0.00854
O21 -0.00137 0.00654 0.00432
O22 -0.01542 -0.00206 0.01159
O23 0.00111 0.00169 0.00481
O24 0.00212 -0.00470 -0.00052
Al1 0.00617 -0.00655 -0.00879
Al2 -0.04085 -0.02101 -0.00361
Al3 0.00095 0.00193 -0.00301
Al4 -0.01414 -0.00962 0.00281
Al5 -0.00171 0.00413 -0.00590
Al6 -0.03521 0.00027 -0.00064
Al7 -0.02318 -0.01266 -0.02091
Al8 0.00423 -0.00083 0.00235
Al9 0.00347 -0.00161 -0.00490
Al10 -0.00744 0.00352 0.01133
P1 0.01631 0.00031 0.00870
P2 0.01337 -0.00093 0.01907
P3 0.00446 0.00025 -0.00333
P4 -0.00271 0.00382 0.00320

O17 moved by 0.00465 0.01426 -0.00001
N1 -0.05582 -0.14317 0.20853
N2 0.00725 0.00360 0.00254
N3 -0.00064 0.00397 0.00137
N4 0.00183 -0.00376 0.00004
N5 -0.00927 -0.00341 -0.00152
N6 0.05129 0.14156 -0.20536
O1 0.01042 0.00959 -0.00299
O2 -0.00291 -0.00352 0.00316
O3 0.00062 0.00204 -0.00073
O4 0.00737 0.01817 -0.00111
O5 0.00353 -0.00817 -0.00395
O6 -0.00768 -0.00573 -0.01362
O7 0.04432 0.02226 -0.02216
O8 0.00203 0.01224 0.00232
O9 0.02001 -0.01496 -0.01957
O10 0.00415 0.00415 0.00220
O11 0.02883 -0.01018 0.02962
O12 0.01602 -0.01457 0.03342
O13 0.00163 0.00733 0.00545
O14 -0.00036 -0.00744 0.00617
O15 -0.00690 0.00614 -0.00189
O16 -0.00446 0.09628 -0.00217
O17 -0.12560 -0.38452 -0.09339
O18 -0.00337 -0.00207 -0.00728
O19 -0.01139 -0.00001 0.00062
O20 -0.03602 0.05447 0.02226
O21 -0.00058 0.00728 0.00297
O22 -0.01294 -0.01064 0.00337
O23 0.00140 0.00412 0.00449
O24 0.00531 0.00780 -0.00573
Al1 -0.00472 0.00343 0.00668
Al2 0.03523 0.09884 0.01642
Al3 -0.00105 0.00044 -0.00120
Al4 0.01854 0.04797 0.00316
Al5 0.00098 -0.00423 -0.00624
Al6 0.00425 0.02031 0.02259
Al7 0.03326 0.06822 0.01679
Al8 0.00561 -0.02574 0.00310
Al9 0.01025 -0.00616 -0.01398
Al10 -0.01085 -0.00719 -0.00869
P1 -0.02029 -0.00736 0.01897
P2 0.00893 0.03539 -0.00800
P3 -0.00324 0.00033 0.00023
P4 -0.00500 -0.01316 0.00304

O17 moved by -0.00465 -0.01426 0.00001
N1 -0.05628 -0.14492 0.20744
N2 0.00571 0.00343 0.00210
N3 -0.00180 0.00491 0.00166
N4 0.00266 -0.00499 -0.00030
N5 -0.00842 -0.00292 -0.00146
N6 0.05173 0.14273 -0.20255
O1 0.00823 0.00644 -0.00536
O2 0.00080 -0.00010 0.00016
O3 0.00067 -0.00348 0.00008
O4 -0.00234 -0.00311 -0.00084
O5 0.00622 0.00236 -0.01553
O6 0.00813 0.00855 0.01171
O7 -0.03028 -0.02066 0.02579
O8 -0.00088 -0.01636 -0.00147
O9 -0.02153 0.01743 0.01933
O10 -0.00381 -0.00617 -0.00340
O11 -0.02755 0.01127 -0.03502
O12 -0.00671 -0.01055 -0.02526
O13 0.00003 0.00062 -0.00668
O14 -0.00107 -0.00529 0.00450
O15 0.00418 -0.00562 0.00089
O16 0.00086 -0.09382 -0.00462
O17 0.12233 0.37688 0.09338
O18 -0.00877 0.00455 -0.00761
O19 -0.01764 0.00861 -0.00122
O20 0.03346 -0.05551 -0.01849
O21 -0.00117 0.00321 0.00203
O22 -0.00356 -0.00856 -0.00902
O23 0.00071 -0.00065 0.00412
O24 -0.00259 -0.00907 0.00345
Al1 0.00201 -0.00738 0.00026
Al2 -0.02900 -0.09649 -0.01356
Al3 0.00010 0.00552 -0.00274
Al4 -0.02238 -0.03895 -0.00215
Al5 -0.00091 0.00872 -0.00365
Al6 -0.00348 -0.02654 -0.01840
Al7 -0.00347 -0.07381 -0.04096
Al8 -0.00092 0.02153 -0.00198
Al9 -0.00737 0.01070 0.01185
Al10 -0.00677 -0.00236 0.00592
P1 0.01448 0.00498 0.00311
P2 0.00600 -0.02272 0.01592
P3 -0.00358 0.00455 0.00766
P4 0.00393 0.01297 0.00090

O17 moved by 0.00462 0.00108 0.01423
N1 -0.05646 -0.14540 0.20969
N2 0.00663 0.00349 0.00235
N3 -0.00133 0.00345 0.00174
N4 0.00281 -0.00355 -0.00013
N5 -0.00891 -0.00296 -0.00173
N6 0.05166 0.14291 -0.20299
O1 0.01129 0.01074 0.00057
O2 -0.00157 0.00047 0.00343
O3 0.00205 -0.00021 0.00123
O4 0.00417 0.00969 -0.00297
O5 0.00301 -0.00333 0.00764
O6 0.00926 -0.00687 0.02698
O7 0.00344 -0.00108 -0.00406
O8 0.00054 -0.00215 -0.00052
O9 -0.02818 -0.00048 0.00085
O10 -0.00049 -0.00054 -0.00058
O11 0.06685 0.01975 0.04902
O12 0.02051 0.00002 0.03504
O13 -0.00043 0.01107 0.00489
O14 -0.00042 -0.00890 0.01293
O15 -0.00213 0.00067 -0.00190
O16 -0.00673 0.01375 -0.01742
O17 -0.08577 -0.13151 -0.24243
O18 -0.00478 -0.00087 -0.01077
O19 -0.00832 0.00364 0.00393
O20 -0.00879 0.00740 -0.01189
O21 -0.00038 0.00747 0.00543
O22 -0.01821 -0.00258 0.00880
O23 0.00168 0.00215 0.00723
O24 0.00047 -0.00335 -0.00161
Al1 -0.00329 -0.00449 -0.00460
Al2 0.02064 0.02338 0.04367
Al3 -0.00158 0.00314 -0.00576
Al4 -0.00143 0.01586 0.04167
Al5 0.00029 -0.00145 -0.00753
Al6 0.01702 0.01367 0.03016
Al7 0.03445 0.03461 0.05935
Al8 0.00168 -0.00394 0.00449
Al9 0.00364 -0.00001 -0.00167
Al10 -0.01017 -0.01216 -0.02317
P1 -0.00475 -0.00105 0.01183
P2 -0.00467 0.00863 -0.02413
P3 -0.00242 0.00170 -0.00877
P4 -0.00088 -0.00085 0.00164

O17 moved by -0.00462 -0.00108 -0.01423
N1 -0.05561 -0.14266 0.20623
N2 0.00632 0.00354 0.00229
N3 -0.00112 0.00542 0.00129
N4 0.00170 -0.00519 -0.00014
N5 -0.00878 -0.00338 -0.00125
N6 0.05130 0.14137 -0.20502
O1 0.00728 0.00519 -0.00898
O2 -0.00048 -0.00402 -0.00020
O3 -0.00079 -0.00119 -0.00194
O4 0.00090 0.00540 0.00091
O5 0.00674 -0.00245 -0.02714
O6 -0.00861 0.00927 -0.02819
O7 0.00979 0.00220 0.00822
O8 0.00057 -0.00196 0.00152
O9 0.02647 0.00272 -0.00137
O10 0.00078 -0.00151 -0.00070
O11 -0.06793 -0.01961 -0.05568
O12 -0.01088 -0.02457 -0.02643
O13 0.00216 -0.00328 -0.00609
O14 -0.00101 -0.00381 -0.00232
O15 -0.00059 -0.00013 0.00078
O16 0.00303 -0.00801 0.01085
O17 0.08902 0.13618 0.24951
O18 -0.00743 0.00347 -0.00413
O19 -0.02061 0.00498 -0.00455
O20 0.00727 -0.01007 0.01508
O21 -0.00140 0.00293 -0.00046
O22 0.00189 -0.01681 -0.01461
O23 0.00044 0.00129 0.00136
O24 0.00227 0.00204 -0.00075
Al1 0.00054 0.00044 0.01158
Al2 -0.01916 -0.03231 -0.04440
Al3 0.00061 0.00279 0.00194
Al4 -0.00319 -0.00708 -0.04105
Al5 -0.00024 0.00607 -0.00245
Al6 -0.01531 -0.01804 -0.02748
Al7 -0.00487 -0.04271 -0.08466
Al8 0.00305 -0.00037 -0.00335
Al9 -0.00081 0.00458 -0.00026
Al10 -0.00747 0.00277 0.02057
P1 -0.00087 -0.00139 0.01019
P2 0.01947 0.00394 0.03202
P3 -0.00433 0.00324 0.01678
P4 -0.00015 0.00069 0.00247

O18 moved by 0.01500 -0.00001 -0.00001
N1 -0.05683 -0.14413 0.20879
N2 0.00672 0.00520 0.00100
N3 -0.00115 0.00493 0.00162
N4 0.00238 -0.00409 -0.00030
N5 -0.00925 -0.00456 -0.00083
N6 0.05139 0.14225 -0.20468
O1 0.00699 0.00719 -0.00491
O2 -0.00387 0.00113 0.00794
O3 0.00139 -0.00135 -0.00019
O4 0.00825 0.00433 -0.00697
O5 0.00474 -0.00229 -0.01060
O6 0.00155 0.00127 -0.00024
O7 0.09089 -0.00252 0.02284
O8 0.00567 -0.03080 0.01335
O9 0.00592 -0.00994 0.01122
O10 0.00354 0.00149 0.00170
O11 0.01206 -0.02061 -0.01489
O12 0.00837 -0.01221 0.00284
O13 0.00510 -0.00442 -0.00244
O14 -0.00112 -0.00713 0.00864
O15 -0.00646 0.00271 -0.00039
O16 -0.00001 -0.00262 -0.00544
O17 0.01132 -0.00129 -0.00126
O18 -0.42075 0.14402 -0.22640
O19 -0.01553 0.00430 0.00044
O20 0.05530 0.00917 0.02222
O21 -0.00303 0.00252 0.00412
O22 -0.00789 -0.00883 -0.00258
O23 0.00336 0.00086 0.00885
O24 0.00201 -0.00412 -0.00133
Al1 0.00314 -0.00224 -0.00549
Al2 -0.03211 -0.00405 0.02208
Al3 -0.00003 0.00080 -0.00613
Al4 0.10871 -0.05732 0.01525
Al5 -0.00258 0.01125 -0.01458
Al6 -0.00459 0.00444 0.00131
Al7 0.00561 0.00309 -0.00879
Al8 0.00531 0.00941 0.01236
Al9 0.00298 -0.01153 -0.01756
Al10 -0.00626 -0.00037 0.00635
P1 0.15644 -0.03442 0.15173
P2 0.00732 0.00445 0.00378
P3 0.00019 0.00392 0.00233
P4 -0.00521 0.00211 0.00518

O18 moved by -0.01500 0.00001 0.00001
N1 -0.05528 -0.14393 0.20710
N2 0.00623 0.00187 0.00361
N3 -0.00131 0.00396 0.00141
N4 0.00213 -0.00465 0.00003
N5 -0.00842 -0.00180 -0.00214
N6 0.05162 0.14202 -0.20317
O1 0.01163 0.00880 -0.00348
O2 0.00172 -0.00464 -0.00461
O3 -0.00008 -0.00008 -0.00048
O4 -0.00312 0.01078 0.00496
O5 0.00500 -0.00349 -0.00892
O6 -0.00103 0.00145 -0.00154
O7 -0.08031 0.00400 -0.02032
O8 -0.00440 0.02672 -0.01264
O9 -0.00789 0.01210 -0.01109
O10 -0.00321 -0.00349 -0.00288
O11 -0.01117 0.02092 0.00926
O12 0.00090 -0.01288 0.00512
O13 -0.00339 0.01223 0.00121
O14 -0.00030 -0.00558 0.00206
O15 0.00369 -0.00223 -0.00079
O16 -0.00373 0.00770 -0.00125
O17 -0.01007 0.00000 0.00278
O18 0.40757 -0.13756 0.22235
O19 -0.01352 0.00433 -0.00104
O20 -0.05566 -0.01081 -0.01803
O21 0.00125 0.00789 0.00085
O22 -0.00846 -0.01050 -0.00324
O23 -0.00120 0.00256 -0.00019
O24 0.00074 0.00279 -0.00098
Al1 -0.00576 -0.00186 0.01227
Al2 0.03270 -0.00625 -0.02285
Al3 -0.00097 0.00509 0.00225
Al4 -0.10300 0.05862 -0.01214
Al5 0.00265 -0.00653 0.00458
Al6 0.00666 -0.00769 0.00035
Al7 0.02427 -0.00508 -0.01081
Al8 -0.00075 -0.01353 -0.01115
Al9 0.00006 0.01584 0.01529
Al10 -0.01134 -0.00908 -0.00896
P1 -0.16914 0.03514 -0.14144
P2 0.00755 0.00809 0.00411
P3 -0.00700 0.00100 0.00563
P4 0.00410 -0.00226 -0.00118

O18 moved by 0.00465 0.01426 -0.00001
N1 -0.05607 -0.14412 0.20840
N2 0.00667 0.00393 0.00048
N3 -0.00182 0.00496 0.00193
N4 0.00330 -0.00384 -0.00090
N5 -0.00892 -0.00339 -0.00044
N6 0.05103 0.14194 -0.20409
O1 0.01035 0.00944 -0.00349
O2 -0.00140 -0.00593 0.00372
O3 -0.00013 -0.00066 0.00042
O4 0.00132 0.00859 0.00046
O5 0.00486 -0.00279 -0.00873
O6 -0.00008 0.00225 -0.00091
O7 0.02134 -0.01182 0.00767
O8 -0.02085 0.00837 -0.03861
O9 -0.00857 0.00482 -0.00765
O10 0.00136 0.00007 0.00060
O11 -0.01410 0.01108 0.00553
O12 0.00622 -0.01433 0.00449
O13 -0.00149 0.01046 0.00029
O14 -0.00047 -0.00579 0.00441
O15 -0.00133 0.00819 0.01108
O16 -0.00320 0.00616 -0.00410
O17 -0.00050 -0.00264 -0.00048
O18 -0.00174 -0.09503 -0.00901
O19 -0.01354 0.00405 -0.00111
O20 0.02460 -0.00589 0.01116
O21 0.00039 0.00788 0.00192
O22 -0.00830 -0.00870 -0.00215
O23 0.00130 0.00116 0.00501
O24 0.00144 0.00241 -0.00152
Al1 -0.00169 0.00129 0.00841
Al2 -0.00791 0.00132 0.00366
Al3 0.00057 0.00593 -0.00756
Al4 -0.02220 0.04647 -0.00216
Al5 0.00027 -0.00129 0.00201
Al6 0.00411 -0.00651 0.00080
Al7 0.01918 -0.00531 -0.00887
Al8 0.01330 -0.01829 -0.00207
Al9 -0.00494 0.00195 -0.01173
Al10 -0.00971 -0.00897 -0.00617
P1 0.01642 0.05026 0.03198
P2 0.00637 0.00687 0.00358
P3 -0.00483 -0.00094 0.00308
P4 -0.00067 -0.00363 0.00057

O18 moved by -0.00465 -0.01426 0.00001
N1 -0.05603 -0.14397 0.20755
N2 0.00629 0.00312 0.00410
N3 -0.00060 0.00390 0.00109
N4 0.00115 -0.00494 0.00066
N5 -0.00875 -0.00294 -0.00252
N6 0.05197 0.14235 -0.20381
O1 0.00828 0.00656 -0.00491
O2 -0.00068 0.00237 -0.00041
O3 0.00140 -0.00078 -0.00109
O4 0.00372 0.00644 -0.00250
O5 0.00488 -0.00297 -0.01079
O6 0.00059 0.00050 -0.00088
O7 -0.00772 0.01321 -0.00389
O8 0.02134 -0.01192 0.03884
O9 0.00674 -0.00259 0.00776
O10 -0.00104 -0.00212 -0.00183
O11 0.01530 -0.01058 -0.01117
O12 0.00299 -0.01072 0.00340
O13 0.00318 -0.00260 -0.00152
O14 -0.00095 -0.00691 0.00627
O15 -0.00142 -0.00748 -0.01186
O16 -0.00057 -0.00101 -0.00258
O17 0.00174 0.00150 0.00196
O18 -0.01273 0.09680 -0.00823
O19 -0.01554 0.00459 0.00053
O20 -0.02612 0.00371 -0.00762
O21 -0.00216 0.00255 0.00306
O22 -0.00808 -0.01061 -0.00367
O23 0.00084 0.00225 0.00363
O24 0.00131 -0.00375 -0.00079
Al1 -0.00098 -0.00538 -0.00164
Al2 0.00867 -0.01173 -0.00414
Al3 -0.00152 0.00006 0.00357
Al4 0.01876 -0.03742 0.00325
Al5 -0.00021 0.00591 -0.01193
Al6 -0.00204 0.00318 0.00089
Al7 0.01073 0.00322 -0.01078
Al8 -0.00839 0.01389 0.00320
Al9 0.00771 0.00265 0.00957
Al10 -0.00791 -0.00051 0.00356
P1 -0.02034 -0.05283 -0.00709
P2 0.00855 0.00560 0.00432
P3 -0.00198 0.00585 0.00491
P4 -0.00040 0.00351 0.00347

O18 moved by 0.00462 0.00108 0.01423
N1 -0.05715 -0.14335 0.20775
N2 0.00643 0.00383 0.00293
N3 -0.00042 0.00419 0.00143
N4 0.00143 -0.00411 0.00011
N5 -0.00972 -0.00413 -0.00184
N6 0.05100 0.14108 -0.20390
O1 0.00841 0.00777 -0.00402
O2 -0.00080 0.00292 0.01625
O3 0.00113 -0.00118 0.00223
O4 0.00500 0.00662 -0.00561
O5 0.00316 -0.00219 -0.00526
O6 0.00161 0.00112 0.00090
O7 0.05477 -0.00023 -0.03032
O8 0.00491 -0.03640 -0.01024
O9 0.01492 -0.01689 0.01350
O10 0.00338 0.00104 0.00267
O11 -0.00129 -0.00106 -0.01182
O12 0.00572 -0.01362 0.00517
O13 0.00329 -0.00113 -0.00035
O14 -0.00020 -0.00765 0.01230
O15 -0.00428 0.01197 0.00685
O16 -0.00056 -0.00185 -0.00906
O17 0.00873 -0.00247 -0.00484
O18 -0.32612 0.09925 -0.34607
O19 -0.01772 0.00322 0.00361
O20 0.05075 0.00597 0.00918
O21 -0.00320 0.00197 0.00476
O22 -0.00769 -0.00849 -0.00328
O23 0.00627 -0.00001 0.01498
O24 0.00214 -0.00423 -0.00070
Al1 0.00004 0.00220 -0.01649
Al2 -0.01911 -0.00309 0.01843
Al3 0.00016 -0.00180 -0.01655
Al4 0.02676 -0.00953 0.03185
Al5 -0.00254 0.01563 -0.01585
Al6 -0.00694 0.00593 0.00429
Al7 0.01220 0.00187 -0.00467
Al8 0.01111 -0.00903 0.02128
Al9 -0.00983 -0.01376 -0.02037
Al10 -0.00758 -0.00394 -0.00057
P1 0.18511 -0.03717 0.33420
P2 0.01104 0.00601 -0.00380
P3 -0.00103 0.00397 0.00027
P4 -0.00334 0.00073 0.00061

O18 moved by -0.00462 -0.00108 -0.01423
N1 -0.05493 -0.14474 0.20822
N2 0.00653 0.00318 0.00175
N3 -0.00203 0.00468 0.00160
N4 0.00308 -0.00462 -0.00038
N5 -0.00797 -0.00219 -0.00117
N6 0.05199 0.14321 -0.20402
O1 0.01028 0.00823 -0.00432
O2 -0.00126 -0.00642 -0.01276
O3 0.00013 -0.00025 -0.00291
O4 0.00007 0.00847 0.00360
O5 0.00658 -0.00359 -0.01420
O6 -0.00110 0.00162 -0.00270
O7 -0.04176 0.00146 0.03460
O8 -0.00382 0.03287 0.01137
O9 -0.01669 0.01891 -0.01345
O10 -0.00305 -0.00308 -0.00392
O11 0.00193 0.00202 0.00652
O12 0.00347 -0.01145 0.00275
O13 -0.00167 0.00914 -0.00081
O14 -0.00121 -0.00511 -0.00161
O15 0.00151 -0.01126 -0.00788
O16 -0.00323 0.00708 0.00239
O17 -0.00760 0.00128 0.00628
O18 0.33530 -0.10423 0.35556
O19 -0.01138 0.00541 -0.00420
O20 -0.05189 -0.00796 -0.00597
O21 0.00146 0.00848 0.00022
O22 -0.00870 -0.01084 -0.00250
O23 -0.00421 0.00353 -0.00641
O24 0.00060 0.00292 -0.00162
Al1 -0.00272 -0.00614 0.02326
Al2 0.01994 -0.00726 -0.01902
Al3 -0.00105 0.00770 0.01266
Al4 -0.02875 0.01693 -0.03079
Al5 0.00264 -0.01124 0.00594
Al6 0.00903 -0.00929 -0.00256
Al7 0.01789 -0.00404 -0.01494
Al8 -0.00646 0.00496 -0.02017
Al9 0.01247 0.01811 0.01825
Al10 -0.01009 -0.00565 -0.00228
P1 -0.21367 0.04254 -0.33723
P2 0.00389 0.00650 0.01169
P3 -0.00584 0.00098 0.00761
P4 0.00228 -0.00088 0.00344

O19 moved by 0.01500 -0.00001 -0.00001
N1 -0.05617 -0.14411 0.20918
N2 0.00649 0.00343 0.00228
N3 -0.00052 0.00452 0.00192
N4 0.00172 -0.00431 -0.00052
N5 -0.00891 -0.00303 -0.00144
N6 0.05261 0.14261 -0.20444
O1 0.02117 0.00666 -0.00064
O2 0.01195 0.02225 -0.00220
O3 -0.00139 -0.00164 -0.00097
O4 0.00142 0.00384 -0.00051
O5 0.05077 -0.00760 -0.05420
O6 0.06927 0.02267 0.02265
O7 0.00481 0.00021 0.00521
O8 -0.00044 -0.00188 0.00113
O9 0.02942 -0.00235 -0.01729
O10 0.00407 -0.00200 -0.00103
O11 0.00142 0.00021 -0.00838
O12 0.04477 -0.05121 0.03822
O13 -0.00308 0.00718 -0.00290
O14 0.03690 -0.01747 0.04065
O15 -0.00424 0.00476 -0.00328
O16 -0.00153 0.00425 -0.00051
O17 0.00783 0.00037 0.00477
O18 -0.00713 0.00266 -0.01059
O19 -0.92283 0.01404 0.01943
O20 0.00601 -0.00164 0.00259
O21 -0.00261 0.00027 0.00632
O22 -0.01146 -0.01031 0.00338
O23 -0.00009 0.00482 0.00536
O24 0.00718 -0.00031 -0.00102
Al1 0.19566 0.06462 -0.01252
Al2 -0.00305 -0.00019 -0.02321
Al3 0.00691 -0.00765 -0.00368
Al4 -0.00774 0.00057 0.01077
Al5 0.00456 0.00202 -0.00723
Al6 -0.02670 0.00100 -0.01539
Al7 0.01941 -0.00097 -0.01251
Al8 0.00544 -0.00382 -0.00002
Al9 -0.00707 -0.00199 0.00554
Al10 -0.01431 -0.01970 0.02136
P1 0.00018 -0.00132 0.01169
P2 0.49938 -0.05611 -0.00854
P3 -0.00775 0.02151 -0.02363
P4 -0.00233 0.00515 0.00412

O19 moved by -0.01500 0.00001 0.00001
N1 -0.05590 -0.14397 0.20672
N2 0.00646 0.00360 0.00236
N3 -0.00193 0.00438 0.00108
N4 0.00278 -0.00443 0.00034
N5 -0.00877 -0.00330 -0.00154
N6 0.05039 0.14165 -0.20344
O1 -0.00253 0.00927 -0.00769
O2 -0.01416 -0.02574 0.00553
O3 0.00270 0.00018 0.00031
O4 0.00366 0.01123 -0.00151
O5 -0.04180 0.00223 0.03559
O6 -0.07061 -0.02068 -0.02496
O7 0.00863 0.00101 -0.00122
O8 0.00156 -0.00223 -0.00020
O9 -0.03113 0.00472 0.01704
O10 -0.00378 -0.00005 -0.00019
O11 -0.00045 0.00035 0.00287
O12 -0.03594 0.02700 -0.03074
O13 0.00481 0.00066 0.00163
O14 -0.03766 0.00473 -0.02939
O15 0.00152 -0.00422 0.00221
O16 -0.00223 0.00086 -0.00621
O17 -0.00659 -0.00151 -0.00334
O18 -0.00512 -0.00009 -0.00434
O19 0.93335 -0.02324 -0.01968
O20 -0.00778 -0.00040 0.00088
O21 0.00077 0.01013 -0.00136
O22 -0.00496 -0.00902 -0.00916
O23 0.00221 -0.00136 0.00324
O24 -0.00449 -0.00112 -0.00130
Al1 -0.17836 -0.06118 0.01742
Al2 0.00383 -0.01019 0.02261
Al3 -0.00786 0.01366 -0.00024
Al4 0.00405 0.00797 -0.00978
Al5 -0.00448 0.00250 -0.00265
Al6 0.02885 -0.00429 0.01722
Al7 0.01050 -0.00108 -0.00707
Al8 -0.00076 -0.00036 0.00116
Al9 0.00997 0.00649 -0.00764
Al10 -0.00340 0.01033 -0.02408
P1 -0.00588 -0.00109 0.01037
P2 -0.54187 0.07820 0.01773
P3 0.00110 -0.01642 0.03147
P4 0.00128 -0.00520 -0.00011

O19 moved by 0.00465 0.01426 -0.00001
N1 -0.05637 -0.14330 0.21054
N2 0.00662 0.00359 0.00234
N3 -0.00082 0.00455 0.00081
N4 0.00193 -0.00396 0.00187
N5 -0.00895 -0.00321 -0.00151
N6 0.05180 0.14281 -0.20580
O1 0.01211 0.00687 -0.00283
O2 0.01470 0.01707 -0.00224
O3 -0.00108 0.00203 -0.00113
O4 0.00253 0.00958 -0.00099
O5 0.01271 -0.02027 -0.01838
O6 0.06362 0.00691 0.01729
O7 0.00701 0.00076 0.00177
O8 0.00030 -0.00017 0.00017
O9 0.00824 -0.00581 -0.00336
O10 0.00253 0.00228 -0.00088
O11 0.00048 -0.00120 -0.00444
O12 -0.02646 -0.01463 -0.00740
O13 0.00053 0.00461 -0.00315
O14 0.00791 -0.01603 0.01457
O15 -0.00268 0.00536 -0.00299
O16 -0.00146 0.00391 -0.00148
O17 0.00200 -0.00432 0.00194
O18 -0.00644 0.00145 -0.00952
O19 -0.28870 -0.11400 0.01483
O20 -0.00021 -0.00104 -0.00086
O21 -0.00301 0.00390 0.00149
O22 -0.00871 -0.01121 -0.00128
O23 0.00202 0.00713 0.00526
O24 0.00402 0.00471 -0.00104
Al1 0.11993 0.05856 -0.00699
Al2 0.00019 -0.00394 0.00403
Al3 0.00224 -0.01020 -0.00400
Al4 -0.00331 0.00656 0.00384
Al5 0.00063 -0.00223 -0.00267
Al6 -0.01284 -0.00013 -0.01220
Al7 0.01595 0.00162 -0.01029
Al8 0.00290 -0.00574 0.00126
Al9 -0.00262 -0.00546 0.00499
Al10 -0.01190 -0.00609 0.00556
P1 -0.00246 -0.00260 0.01212
P2 0.09696 0.07797 -0.00053
P3 -0.00185 0.01080 -0.00215
P4 -0.00003 -0.00753 0.00335

O19 moved by -0.00465 -0.01426 0.00001
N1 -0.05571 -0.14474 0.20546
N2 0.00633 0.00344 0.00230
N3 -0.00163 0.00432 0.00220
N4 0.00257 -0.00477 -0.00213
N5 -0.00874 -0.00312 -0.00147
N6 0.05122 0.14149 -0.20210
O1 0.00659 0.00914 -0.00556
O2 -0.01636 -0.02020 0.00547
O3 0.00232 -0.00346 0.00043
O4 0.00252 0.00545 -0.00103
O5 -0.00257 0.01467 -0.00139
O6 -0.06430 -0.00432 -0.01936
O7 0.00641 0.00046 0.00227
O8 0.00082 -0.00394 0.00077
O9 -0.01015 0.00805 0.00331
O10 -0.00216 -0.00432 -0.00037
O11 0.00047 0.00176 -0.00110
O12 0.03576 -0.01075 0.01541
O13 0.00114 0.00329 0.00193
O14 -0.00927 0.00320 -0.00383
O15 -0.00008 -0.00476 0.00187
O16 -0.00231 0.00124 -0.00519
O17 -0.00076 0.00317 -0.00041
O18 -0.00579 0.00113 -0.00544
O19 0.25058 0.12182 -0.01449
O20 -0.00149 -0.00105 0.00434
O21 0.00126 0.00652 0.00351
O22 -0.00767 -0.00813 -0.00452
O23 0.00010 -0.00365 0.00337
O24 -0.00127 -0.00604 -0.00128
Al1 -0.11584 -0.06236 0.01327
Al2 0.00059 -0.00638 -0.00487
Al3 -0.00311 0.01600 0.00009
Al4 -0.00044 0.00204 -0.00287
Al5 -0.00057 0.00678 -0.00732
Al6 0.01485 -0.00322 0.01384
Al7 0.01399 -0.00369 -0.00937
Al8 0.00183 0.00152 -0.00012
Al9 0.00539 0.00993 -0.00696
Al10 -0.00573 -0.00352 -0.00802
P1 -0.00322 0.00019 0.00996
P2 -0.07955 -0.06480 0.00852
P3 -0.00502 -0.00583 0.01007
P4 -0.00105 0.00743 0.00072

O19 moved by 0.00462 0.00108 0.01423
N1 -0.05646 -0.14480 0.21076
N2 0.00636 0.00349 0.00229
N3 -0.00146 0.00561 0.00044
N4 0.00231 -0.00382 0.00436
N5 -0.00886 -0.00315 -0.00142
N6 0.05173 0.14386 -0.20619
O1 0.01234 0.00512 0.00020
O2 0.00267 0.00379 -0.00452
O3 -0.00136 -0.00038 -0.00260
O4 0.00165 0.00569 -0.00060
O5 -0.02431 -0.00116 -0.00943
O6 0.03904 0.01106 -0.00392
O7 0.00573 -0.00002 0.00596
O8 0.00041 -0.00299 0.00258
O9 -0.00173 0.00062 -0.00275
O10 0.00131 -0.00170 -0.00164
O11 0.00105 0.00163 0.00144
O12 0.04207 -0.04056 0.00747
O13 0.00002 0.00261 0.00266
O14 0.02619 -0.01383 0.02063
O15 -0.00190 0.00208 -0.00197
O16 -0.00163 0.00357 0.00011
O17 0.00273 0.00032 0.00619
O18 -0.00572 0.00065 -0.00475
O19 -0.27960 0.00901 -0.08184
O20 0.00196 -0.00207 0.00362
O21 -0.00167 0.00132 0.00460
O22 -0.00981 -0.00980 0.00274
O23 0.00058 0.00190 0.00296
O24 0.00328 0.00143 -0.00190
Al1 0.04801 0.01469 0.01968
Al2 -0.00249 -0.00118 -0.01530
Al3 0.00139 -0.00136 0.00220
Al4 -0.00287 0.00385 -0.00320
Al5 0.00154 0.00668 -0.00699
Al6 -0.00739 -0.00438 -0.00746
Al7 0.01578 -0.00191 -0.01809
Al8 0.00325 -0.00253 -0.00176
Al9 -0.00210 0.00139 0.00176
Al10 -0.00931 -0.00277 -0.00704
P1 -0.00246 -0.00026 0.00762
P2 0.15319 -0.00701 0.08088
P3 -0.00392 0.01423 -0.01310
P4 0.00041 0.00105 0.00528

O19 moved by -0.00462 -0.00108 -0.01423
N1 -0.05563 -0.14327 0.20525
N2 0.00659 0.00355 0.00236
N3 -0.00098 0.00323 0.00260
N4 0.00219 -0.00497 -0.00478
N5 -0.00883 -0.00318 -0.00156
N6 0.05129 0.14049 -0.20170
O1 0.00635 0.01088 -0.00858
O2 -0.00478 -0.00735 0.00779
O3 0.00264 -0.00106 0.00191
O4 0.00342 0.00937 -0.00141
O5 0.03407 -0.00455 -0.01027
O6 -0.03909 -0.00864 0.00239
O7 0.00770 0.00124 -0.00194
O8 0.00071 -0.00113 -0.00163
O9 -0.00022 0.00167 0.00275
O10 -0.00099 -0.00034 0.00040
O11 -0.00010 -0.00105 -0.00697
O12 -0.03337 0.01617 0.00068
O13 0.00164 0.00525 -0.00386
O14 -0.02704 0.00103 -0.00980
O15 -0.00084 -0.00154 0.00091
O16 -0.00213 0.00157 -0.00677
O17 -0.00153 -0.00150 -0.00466
O18 -0.00650 0.00193 -0.01018
O19 0.25200 -0.00077 0.07965
O20 -0.00372 -0.00001 -0.00014
O21 -0.00009 0.00909 0.00038
O22 -0.00657 -0.00954 -0.00854
O23 0.00154 0.00155 0.00563
O24 -0.00053 -0.00275 -0.00042
Al1 -0.05092 -0.01890 -0.01384
Al2 0.00333 -0.00918 0.01463
Al3 -0.00235 0.00730 -0.00606
Al4 -0.00084 0.00474 0.00412
Al5 -0.00146 -0.00210 -0.00295
Al6 0.00946 0.00103 0.00912
Al7 0.01416 -0.00016 -0.00160
Al8 0.00145 -0.00168 0.00288
Al9 0.00499 0.00315 -0.00385
Al10 -0.00831 -0.00680 0.00453
P1 -0.00325 -0.00215 0.01446
P2 -0.13903 0.01978 -0.07081
P3 -0.00295 -0.00924 0.02103
P4 -0.00148 -0.00119 -0.00124

O20 moved by 0.01500 -0.00001 -0.00001
N1 -0.05529 -0.14454 0.20733
N2 0.00675 0.00345 0.00330
N3 -0.00189 0.00422 0.00147
N4 0.00277 -0.00414 -0.00023
N5 -0.00932 -0.00273 -0.00283
N6 0.05124 0.14251 -0.20398
O1 0.00902 0.00807 -0.00427
O2 0.00785 -0.00220 -0.01337
O3 0.00502 -0.00062 0.00265
O4 0.02114 0.02309 0.00671
O5 0.00455 -0.00435 -0.00590
O6 -0.00012 -0.00170 0.00072
O7 0.03645 -0.00081 -0.01225
O8 0.00404 -0.00499 0.00058
O9 -0.00467 0.01616 -0.00360
O10 -0.00385 0.00494 0.00738
O11 -0.00411 0.00290 -0.00201
O12 0.01664 -0.02606 0.02056
O13 0.00077 0.00347 -0.00071
O14 -0.00056 -0.00459 0.00330
O15 0.01089 -0.00801 -0.00610
O16 -0.00058 -0.00272 -0.00389
O17 0.00045 -0.03720 -0.00489
O18 0.04885 0.00969 0.02766
O19 -0.00762 0.00274 0.00057
O20 -0.38267 0.08522 0.05532
O21 -0.00110 0.00501 0.00246
O22 -0.00680 -0.01024 -0.00483
O23 0.00106 -0.00008 0.00282
O24 0.00100 0.00408 -0.00011
Al1 -0.00620 -0.00978 0.00901
Al2 0.15085 -0.06287 0.00691
Al3 -0.00741 0.00679 0.00396
Al4 0.05620 0.03257 0.00517
Al5 0.00023 0.00439 -0.00528
Al6 0.00928 -0.00077 -0.00389
Al7 0.01725 0.00311 -0.00238
Al8 -0.01235 0.00103 0.00111
Al9 0.07991 -0.04624 -0.07495
Al10 -0.00854 -0.00467 -0.00331
P1 -0.02748 0.00373 0.00103
P2 0.00347 0.01850 -0.00549
P3 -0.00386 0.00191 0.00583
P4 -0.00131 -0.00832 -0.01169

O20 moved by -0.01500 0.00001 0.00001
N1 -0.05679 -0.14354 0.20862
N2 0.00616 0.00354 0.00136
N3 -0.00056 0.00465 0.00155
N4 0.00173 -0.00461 -0.00003
N5 -0.00834 -0.00360 -0.00012
N6 0.05177 0.14178 -0.20392
O1 0.00962 0.00792 -0.00411
O2 -0.00988 -0.00136 0.01680
O3 -0.00377 -0.00080 -0.00329
O4 -0.01572 -0.00764 -0.00852
O5 0.00520 -0.00144 -0.01360
O6 0.00060 0.00442 -0.00253
O7 -0.02282 0.00198 0.01611
O8 -0.00291 0.00095 0.00036
O9 0.00284 -0.01380 0.00357
O10 0.00395 -0.00707 -0.00868
O11 0.00509 -0.00229 -0.00345
O12 -0.00731 0.00083 -0.01245
O13 0.00091 0.00440 -0.00050
O14 -0.00086 -0.00813 0.00735
O15 -0.01361 0.00865 0.00512
O16 -0.00318 0.00793 -0.00279
O17 0.00050 0.03597 0.00645
O18 -0.06214 -0.00752 -0.04318
O19 -0.02140 0.00588 -0.00117
O20 0.36691 -0.07965 -0.05408
O21 -0.00066 0.00542 0.00251
O22 -0.00959 -0.00910 -0.00097
O23 0.00106 0.00353 0.00577
O24 0.00170 -0.00536 -0.00218
Al1 0.00348 0.00574 -0.00212
Al2 -0.13497 0.04569 -0.00706
Al3 0.00645 -0.00084 -0.00786
Al4 -0.06047 -0.02664 -0.00523
Al5 -0.00016 0.00014 -0.00463
Al6 -0.00715 -0.00265 0.00561
Al7 0.01267 -0.00524 -0.01733
Al8 0.01700 -0.00532 0.00004
Al9 -0.07693 0.05294 0.07581
Al10 -0.00909 -0.00479 0.00063
P1 0.02167 -0.00622 0.02104
P2 0.01142 -0.00591 0.01340
P3 -0.00297 0.00303 0.00214
P4 0.00052 0.00812 0.01550

O20 moved by 0.00465 0.01426 -0.00001
N1 -0.05582 -0.14456 0.20833
N2 0.00843 0.00475 0.00116
N3 -0.00085 0.00541 0.00118
N4 0.00168 -0.00391 0.00006
N5 -0.01029 -0.00258 -0.00510
N6 0.05127 0.14266 -0.20412
O1 0.00967 0.01018 -0.00398
O2 -0.00019 -0.01108 -0.00089
O3 0.00569 -0.00116 0.00343
O4 0.02168 0.01846 0.00245
O5 0.00497 -0.00347 -0.00906
O6 -0.00149 0.00261 -0.00367
O7 0.01345 -0.00429 0.00023
O8 0.00114 -0.00502 -0.00070
O9 0.00849 0.02162 -0.01280
O10 0.01416 0.01545 0.02181
O11 0.00343 0.00592 0.00506
O12 0.00248 -0.01849 0.00273
O13 0.00031 0.00760 0.00111
O14 -0.00071 -0.00525 0.00339
O15 -0.00781 0.00132 0.00238
O16 -0.00140 0.01540 -0.00576
O17 -0.02562 0.05127 0.01144
O18 0.02048 -0.00390 0.00796
O19 -0.01302 0.00405 -0.00089
O20 -0.03473 -0.28137 -0.11326
O21 -0.00054 0.00824 0.00357
O22 -0.01041 -0.00736 -0.00012
O23 0.00142 0.00193 0.00657
O24 0.00501 0.01162 -0.00303
Al1 -0.00664 0.00232 0.01263
Al2 -0.00488 0.03797 0.00470
Al3 -0.00314 0.00771 -0.00690
Al4 0.04048 0.10025 0.01906
Al5 0.00002 -0.00043 -0.00705
Al6 0.00133 -0.02035 0.01033
Al7 0.01545 -0.01222 -0.02049
Al8 -0.00047 -0.00684 0.00965
Al9 -0.01788 0.06979 0.05591
Al10 -0.01032 -0.00861 -0.00507
P1 -0.01034 0.00413 0.00418
P2 0.00850 0.00835 0.00496
P3 -0.00305 -0.00273 0.00312
P4 -0.01997 -0.01546 -0.00463

O20 moved by -0.00465 -0.01426 0.00001
N1 -0.05626 -0.14353 0.20761
N2 0.00449 0.00227 0.00345
N3 -0.00159 0.00348 0.00184
N4 0.00282 -0.00482 -0.00032
N5 -0.00738 -0.00373 0.00207
N6 0.05173 0.14163 -0.20378
O1 0.00896 0.00581 -0.00442
O2 -0.00180 0.00754 0.00413
O3 -0.00439 -0.00031 -0.00410
O4 -0.01637 -0.00333 -0.00440
O5 0.00479 -0.00228 -0.01052
O6 0.00202 0.00017 0.00188
O7 -0.00015 0.00552 0.00387
O8 -0.00002 0.00088 0.00163
O9 -0.01063 -0.01980 0.01307
O10 -0.01378 -0.01742 -0.02265
O11 -0.00247 -0.00540 -0.01063
O12 0.00658 -0.00638 0.00500
O13 0.00139 0.00024 -0.00235
O14 -0.00072 -0.00746 0.00728
O15 0.00507 -0.00080 -0.00342
O16 -0.00237 -0.01028 -0.00090
O17 0.02763 -0.05342 -0.01017
O18 -0.03289 0.00655 -0.02297
O19 -0.01611 0.00464 0.00028
O20 0.04163 0.29049 0.11963
O21 -0.00123 0.00218 0.00140
O22 -0.00597 -0.01198 -0.00570
O23 0.00069 0.00151 0.00203
O24 -0.00225 -0.01297 0.00072
Al1 0.00403 -0.00651 -0.00586
Al2 0.00456 -0.04782 -0.00554
Al3 0.00217 -0.00172 0.00302
Al4 -0.05066 -0.10192 -0.02226
Al5 0.00006 0.00501 -0.00289
Al6 0.00067 0.01706 -0.00866
Al7 0.01445 0.01017 0.00084
Al8 0.00518 0.00265 -0.00853
Al9 0.01922 -0.06554 -0.05666
Al10 -0.00730 -0.00085 0.00248
P1 0.00470 -0.00650 0.01786
P2 0.00641 0.00397 0.00308
P3 -0.00377 0.00767 0.00486
P4 0.01888 0.01538 0.00866

O20 moved by 0.00462 0.00108 0.01423
N1 -0.05623 -0.14407 0.20852
N2 0.00345 -0.00084 0.00652
N3 -0.00146 0.00451 0.00107
N4 0.00239 -0.00431 0.00014
N5 -0.00649 -0.00345 0.00224
N6 0.05123 0.14179 -0.20445
O1 0.01060 0.00736 -0.00232
O2 -0.01345 -0.00174 0.00934
O3 0.00608 -0.00054 0.00254
O4 0.01436 0.01268 -0.00553
O5 0.00405 -0.00466 -0.00383
O6 -0.00093 -0.00093 -0.00204
O7 0.00782 0.00003 0.00113
O8 0.00197 -0.00646 0.00016
O9 -0.00228 -0.00183 -0.00718
O10 0.01579 0.02235 0.01727
O11 0.00060 0.00761 0.00105
O12 0.01915 -0.02759 0.01473
O13 0.00000 0.00513 0.00154
O14 -0.00017 -0.00830 0.00893
O15 -0.00310 0.00131 -0.00680
O16 -0.00108 0.00671 -0.00654
O17 -0.00799 0.01561 -0.01301
O18 0.03054 0.00642 0.00497
O19 -0.01163 0.00098 0.00174
O20 -0.05575 -0.13348 -0.22746
O21 -0.00068 0.00513 0.00474
O22 -0.00897 -0.00871 -0.00124
O23 0.00099 0.00298 0.00896
O24 0.00543 0.00538 -0.00321
Al1 -0.00124 0.00409 0.00277
Al2 0.04671 -0.01435 0.03740
Al3 0.00006 -0.00138 -0.00657
Al4 0.02339 0.03397 0.04204
Al5 0.00022 0.00276 -0.01005
Al6 -0.00223 -0.00574 0.00873
Al7 0.01760 -0.00619 -0.01135
Al8 -0.00218 -0.00085 0.00969
Al9 -0.04631 0.07698 0.12729
Al10 -0.00936 -0.00552 -0.00816
P1 -0.01093 0.00478 -0.00037
P2 0.00814 0.01891 -0.00609
P3 -0.00436 0.00349 -0.00123
P4 -0.02380 -0.01007 0.00383

O20 moved by -0.00462 -0.00108 -0.01423
N1 -0.05586 -0.14401 0.20744
N2 0.00952 0.00799 -0.00205
N3 -0.00099 0.00437 0.00196
N4 0.00211 -0.00444 -0.00040
N5 -0.01116 -0.00280 -0.00533
N6 0.05178 0.14250 -0.20345
O1 0.00802 0.00863 -0.00606
O2 0.01122 -0.00179 -0.00602
O3 -0.00476 -0.00088 -0.00324
O4 -0.00922 0.00242 0.00343
O5 0.00570 -0.00114 -0.01569
O6 0.00141 0.00365 0.00021
O7 0.00554 0.00120 0.00292
O8 -0.00085 0.00235 0.00079
O9 0.00040 0.00424 0.00709
O10 -0.01530 -0.02384 -0.01811
O11 0.00037 -0.00714 -0.00654
O12 -0.00965 0.00233 -0.00669
O13 0.00170 0.00273 -0.00275
O14 -0.00126 -0.00442 0.00172
O15 0.00041 -0.00077 0.00566
O16 -0.00267 -0.00150 -0.00012
O17 0.00911 -0.01644 0.01473
O18 -0.04329 -0.00398 -0.01981
O19 -0.01740 0.00763 -0.00234
O20 0.05995 0.12943 0.22780
O21 -0.00109 0.00531 0.00024
O22 -0.00743 -0.01061 -0.00454
O23 0.00113 0.00048 -0.00036
O24 -0.00264 -0.00664 0.00086
Al1 -0.00145 -0.00811 0.00413
Al2 -0.04564 0.00377 -0.03887
Al3 -0.00102 0.00729 0.00273
Al4 -0.02851 -0.02815 -0.04139
Al5 -0.00014 0.00180 0.00009
Al6 0.00433 0.00232 -0.00696
Al7 0.01227 0.00409 -0.00843
Al8 0.00686 -0.00338 -0.00859
Al9 0.04464 -0.06830 -0.12564
Al10 -0.00826 -0.00393 0.00552
P1 0.00528 -0.00718 0.02244
P2 0.00677 -0.00633 0.01402
P3 -0.00245 0.00143 0.00918
P4 0.02253 0.00988 0.00033

O21 moved by 0.01500 -0.00001 -0.00001
N1 -0.05556 -0.14378 0.20909
N2 0.00761 0.00219 0.00364
N3 -0.00136 0.00469 0.00148
N4 0.00232 -0.00462 -0.00045
N5 -0.00913 -0.00208 -0.00243
N6 0.05139 0.14272 -0.20516
O1 0.07531 0.05426 0.01859
O2 -0.00153 0.00335 0.00095
O3 0.00288 -0.00175 -0.00055
O4 0.00313 0.00659 -0.00240
O5 0.00914 -0.00252 -0.01170
O6 0.00135 0.00091 -0.00157
O7 0.00942 0.00243 0.00063
O8 0.00212 0.01093 -0.01092
O9 -0.00097 0.00194 -0.00260
O10 -0.00141 -0.00101 0.00059
O11 0.00648 -0.00190 -0.00294
O12 0.00480 -0.01185 0.00311
O13 0.03764 -0.01540 -0.01708
O14 -0.00818 0.02373 -0.00738
O15 -0.00144 0.00095 0.00003
O16 -0.00208 0.00077 -0.00617
O17 0.00111 -0.00045 0.00110
O18 -0.00826 0.00332 -0.00938
O19 -0.01620 0.00263 -0.00046
O20 -0.00110 -0.00061 0.00200
O21 -0.38631 -0.27797 0.00162
O22 -0.02965 -0.01087 -0.00152
O23 0.01855 0.01513 0.01209
O24 0.00159 -0.00309 -0.00368
Al1 0.00548 -0.00632 0.01395
Al2 -0.00076 -0.00626 0.00086
Al3 -0.00587 -0.00275 -0.00768
Al4 -0.00066 0.00240 0.00111
Al5 0.13418 0.04420 -0.03968
Al6 -0.00075 -0.00045 0.00367
Al7 0.02129 0.00784 -0.00389
Al8 0.00186 -0.00004 0.00573
Al9 0.00199 0.00026 -0.00236
Al10 -0.03972 -0.00495 -0.00220
P1 -0.00288 -0.01008 0.01117
P2 0.00490 0.00703 0.00548
P3 0.16717 0.16520 0.04155
P4 0.00205 0.00525 0.00368

O21 moved by -0.01500 0.00001 0.00001
N1 -0.05654 -0.14431 0.20686
N2 0.00534 0.00481 0.00101
N3 -0.00109 0.00420 0.00155
N4 0.00217 -0.00413 0.00019
N5 -0.00852 -0.00425 -0.00055
N6 0.05163 0.14157 -0.20273
O1 -0.05523 -0.03709 -0.02614
O2 -0.00056 -0.00697 0.00235
O3 -0.00163 0.00032 -0.00016
O4 0.00194 0.00848 0.00038
O5 0.00062 -0.00322 -0.00789
O6 -0.00085 0.00184 -0.00025
O7 0.00399 -0.00123 0.00339
O8 -0.00095 -0.01509 0.01195
O9 -0.00096 0.00034 0.00265
O10 0.00175 -0.00102 -0.00184
O11 -0.00548 0.00257 -0.00249
O12 0.00441 -0.01322 0.00478
O13 -0.03665 0.02364 0.01636
O14 0.00634 -0.03656 0.01816
O15 -0.00129 -0.00042 -0.00113
O16 -0.00164 0.00440 -0.00049
O17 0.00014 -0.00075 0.00037
O18 -0.00398 -0.00076 -0.00555
O19 -0.01281 0.00602 -0.00015
O20 -0.00066 -0.00148 0.00148
O21 0.39549 0.28572 -0.00396
O22 0.01330 -0.00915 -0.00478
O23 -0.01676 -0.01194 -0.00358
O24 0.00115 0.00180 0.00136
Al1 -0.00826 0.00235 -0.00730
Al2 0.00157 -0.00408 -0.00146
Al3 0.00497 0.00878 0.00387
Al4 -0.00307 0.00619 -0.00022
Al5 -0.14642 -0.04600 0.03406
Al6 0.00285 -0.00290 -0.00198
Al7 0.00822 -0.01001 -0.01572
Al8 0.00283 -0.00420 -0.00461
Al9 0.00088 0.00429 0.00031
Al10 0.02217 -0.00461 -0.00039
P1 -0.00279 0.00772 0.01089
P2 0.00997 0.00546 0.00250
P3 -0.17252 -0.15169 -0.03154
P4 -0.00313 -0.00545 0.00036

O21 moved by 0.00465 0.01426 -0.00001
N1 -0.05492 -0.14389 0.20832
N2 0.00642 0.00762 0.00103
N3 -0.00141 0.00440 0.00124
N4 0.00239 -0.00423 -0.00022
N5 -0.01015 -0.00486 -0.00170
N6 0.05117 0.14229 -0.20453
O1 0.05553 0.02619 0.01108
O2 -0.00158 0.00818 -0.00075
O3 0.00052 0.00003 0.00188
O4 0.00268 0.00694 -0.00127
O5 0.00824 -0.00174 -0.01207
O6 0.00038 -0.00023 -0.00207
O7 0.01182 0.00594 -0.00071
O8 0.00862 0.01730 -0.02034
O9 -0.00104 0.00199 -0.00499
O10 -0.00009 0.00076 0.00391
O11 0.00323 0.00126 -0.00182
O12 0.00395 -0.00944 0.00180
O13 0.01057 -0.01334 -0.00624
O14 0.01393 0.04790 -0.01994
O15 -0.00187 0.00126 -0.00003
O16 -0.00307 -0.00269 -0.00241
O17 -0.00052 0.00190 0.00337
O18 -0.00933 0.00541 -0.01076
O19 -0.01977 0.00398 -0.00273
O20 -0.00114 0.00220 0.00155
O21 -0.40032 -0.62079 -0.09567
O22 -0.01896 0.02412 0.03372
O23 0.02436 0.01514 0.01384
O24 -0.00018 -0.00638 0.00012
Al1 0.01031 -0.01233 0.02675
Al2 -0.00094 -0.01117 0.00154
Al3 -0.00340 -0.00733 -0.00895
Al4 0.00079 -0.00207 0.00170
Al5 0.07573 0.05286 -0.02305
Al6 0.00070 0.00353 0.00211
Al7 0.03449 0.00653 -0.01565
Al8 0.00157 0.00459 0.00801
Al9 -0.00048 -0.00273 -0.00222
Al10 -0.02987 -0.00700 -0.00187
P1 -0.00472 -0.01747 0.01227
P2 0.00884 0.00512 0.00817
P3 0.22319 0.46545 0.10247
P4 0.00430 0.00475 -0.00497

O21 moved by -0.00465 -0.01426 0.00001
N1 -0.05715 -0.14418 0.20761
N2 0.00652 -0.00062 0.00363
N3 -0.00103 0.00447 0.00179
N4 0.00210 -0.00450 -0.00005
N5 -0.00751 -0.00145 -0.00129
N6 0.05183 0.14199 -0.20334
O1 -0.03603 -0.01006 -0.01898
O2 -0.00053 -0.01165 0.00399
O3 0.00073 -0.00143 -0.00257
O4 0.00239 0.00816 -0.00073
O5 0.00155 -0.00407 -0.00744
O6 0.00013 0.00295 0.00026
O7 0.00161 -0.00470 0.00472
O8 -0.00759 -0.02136 0.02152
O9 -0.00089 0.00028 0.00493
O10 0.00044 -0.00278 -0.00517
O11 -0.00223 -0.00077 -0.00373
O12 0.00527 -0.01562 0.00610
O13 -0.00823 0.02096 0.00478
O14 -0.01477 -0.05878 0.02982
O15 -0.00088 -0.00069 -0.00106
O16 -0.00071 0.00782 -0.00428
O17 0.00171 -0.00309 -0.00186
O18 -0.00290 -0.00284 -0.00418
O19 -0.00934 0.00460 0.00213
O20 -0.00061 -0.00426 0.00191
O21 0.37944 0.58632 0.08429
O22 0.00238 -0.04287 -0.03854
O23 -0.02249 -0.01170 -0.00526
O24 0.00290 0.00506 -0.00239
Al1 -0.01278 0.00826 -0.01966
Al2 0.00175 0.00078 -0.00215
Al3 0.00248 0.01321 0.00505
Al4 -0.00450 0.01066 -0.00073
Al5 -0.08301 -0.05029 0.01531
Al6 0.00138 -0.00678 -0.00040
Al7 -0.00444 -0.00841 -0.00388
Al8 0.00314 -0.00884 -0.00685
Al9 0.00334 0.00721 0.00018
Al10 0.01200 -0.00236 -0.00083
P1 -0.00097 0.01500 0.00977
P2 0.00602 0.00741 -0.00025
P3 -0.20515 -0.41606 -0.08124
P4 -0.00539 -0.00499 0.00897

O21 moved by 0.00462 0.00108 0.01423
N1 -0.05508 -0.14333 0.20754
N2 0.00777 0.00198 0.00313
N3 -0.00134 0.00445 0.00125
N4 0.00214 -0.00445 -0.00053
N5 -0.00921 -0.00246 -0.00164
N6 0.05086 0.14235 -0.20341
O1 0.04537 0.03245 -0.00659
O2 -0.00066 -0.00105 0.00270
O3 -0.00030 0.00056 0.00035
O4 0.00105 0.00899 0.00239
O5 0.00715 -0.00179 -0.01381
O6 0.00094 0.00069 -0.00041
O7 0.00637 0.00091 0.00298
O8 -0.00379 -0.00932 0.00235
O9 -0.00190 0.00062 0.00277
O10 -0.00002 0.00159 0.00319
O11 0.00220 0.00104 -0.00152
O12 0.00560 -0.01268 0.00495
O13 0.00155 -0.00049 -0.00991
O14 -0.01273 -0.02512 -0.00338
O15 -0.00090 0.00007 0.00275
O16 -0.00403 0.00130 0.00037
O17 -0.00108 0.00068 0.00448
O18 -0.00542 0.00111 -0.00642
O19 -0.01176 0.00164 0.00056
O20 -0.00099 0.00042 0.00397
O21 -0.14152 -0.21533 -0.13969
O22 -0.01629 0.03506 0.01024
O23 0.01440 0.01090 0.00490
O24 -0.00193 -0.00078 0.00363
Al1 -0.00086 0.00106 -0.00029
Al2 0.00070 -0.00767 -0.00399
Al3 -0.00261 -0.00071 -0.00522
Al4 -0.00137 0.00313 -0.00258
Al5 0.00520 0.00606 0.01940
Al6 0.00344 0.00072 -0.00407
Al7 0.02934 0.00088 -0.01543
Al8 0.00359 -0.00097 -0.00489
Al9 -0.00013 0.00034 -0.00536
Al10 -0.02003 -0.00821 0.00196
P1 -0.00445 0.00102 0.01165
P2 0.00212 0.00842 0.00621
P3 0.10373 0.17060 0.13022
P4 0.00481 -0.00471 -0.00487

O21 moved by -0.00462 -0.00108 -0.01423
N1 -0.05700 -0.14475 0.20839
N2 0.00520 0.00501 0.00152
N3 -0.00111 0.00443 0.00177
N4 0.00235 -0.00429 0.00027
N5 -0.00847 -0.00386 -0.00135
N6 0.05213 0.14193 -0.20447
O1 -0.02593 -0.01601 -0.00188
O2 -0.00142 -0.00253 0.00061
O3 0.00159 -0.00200 -0.00103
O4 0.00403 0.00607 -0.00442
O5 0.00260 -0.00398 -0.00572
O6 -0.00044 0.00205 -0.00138
O7 0.00708 0.00032 0.00103
O8 0.00487 0.00517 -0.00140
O9 -0.00004 0.00168 -0.00274
O10 0.00033 -0.00367 -0.00446
O11 -0.00123 -0.00049 -0.00400
O12 0.00360 -0.01238 0.00295
O13 0.00032 0.00828 0.00863
O14 0.01125 0.01219 0.01415
O15 -0.00183 0.00047 -0.00382
O16 0.00027 0.00384 -0.00706
O17 0.00228 -0.00186 -0.00298
O18 -0.00682 0.00147 -0.00852
O19 -0.01729 0.00704 -0.00117
O20 -0.00078 -0.00250 -0.00049
O21 0.13534 0.21769 0.14618
O22 -0.00038 -0.05327 -0.01578
O23 -0.01240 -0.00752 0.00372
O24 0.00472 -0.00054 -0.00600
Al1 -0.00191 -0.00512 0.00698
Al2 0.00011 -0.00270 0.00338
Al3 0.00165 0.00666 0.00133
Al4 -0.00234 0.00546 0.00352
Al5 -0.00404 -0.00126 -0.02962
Al6 -0.00134 -0.00406 0.00576
Al7 0.00062 -0.00289 -0.00418
Al8 0.00111 -0.00323 0.00604
Al9 0.00302 0.00420 0.00329
Al10 0.00238 -0.00121 -0.00464
P1 -0.00127 -0.00346 0.01043
P2 0.01281 0.00408 0.00171
P3 -0.10775 -0.15907 -0.12356
P4 -0.00592 0.00461 0.00893

O22 moved by 0.01500 -0.00001 -0.00001
N1 -0.05847 -0.14448 0.21211
N2 0.00656 0.00350 0.00252
N3 -0.00079 0.00485 0.00148
N4 0.00354 -0.00545 0.00242
N5 -0.00898 -0.00248 -0.00196
N6 0.05952 0.13128 -0.20467
O1 0.08593 -0.01905 -0.03813
O2 -0.00209 0.00078 0.00127
O3 0.00129 -0.00156 -0.00047
O4 0.00343 0.00803 -0.00229
O5 0.00939 -0.00167 -0.01090
O6 -0.00029 0.00123 -0.00371
O7 0.00372 -0.00035 0.00348
O8 -0.00127 0.00177 0.00270
O9 0.00255 0.00149 -0.00610
O10 0.00046 -0.00143 -0.00113
O11 0.01183 -0.00107 -0.00195
O12 0.00350 -0.01197 0.00150
O13 0.04121 0.02570 0.01235
O14 -0.00745 -0.00159 -0.03232
O15 -0.00261 0.00115 -0.00144
O16 0.00348 0.00955 -0.01540
O17 0.00777 -0.00783 -0.01152
O18 -0.00584 0.00109 -0.00702
O19 -0.01775 0.00482 -0.00099
O20 0.00051 -0.00381 0.00070
O21 -0.02238 0.00129 0.00163
O22 -0.41522 0.09659 0.27905
O23 -0.00008 0.00246 0.00587
O24 0.00316 -0.00114 -0.00385
Al1 0.00479 -0.00867 0.01348
Al2 0.00303 0.00006 0.00208
Al3 -0.00019 0.00413 -0.00362
Al4 -0.00806 0.00659 0.00288
Al5 0.01106 -0.00659 -0.01190
Al6 -0.00325 -0.00098 0.01078
Al7 0.14584 0.01069 -0.06438
Al8 0.00441 -0.00858 0.00177
Al9 0.00139 0.00285 -0.00010
Al10 -0.04612 -0.01187 -0.00706
P1 -0.00048 -0.00307 0.00734
P2 0.00842 0.00533 0.00634
P3 0.17645 -0.08262 -0.14508
P4 -0.00190 0.00101 0.00415

O22 moved by -0.01500 0.00001 0.00001
N1 -0.05356 -0.14359 0.20373
N2 0.00638 0.00354 0.00212
N3 -0.00164 0.00402 0.00156
N4 0.00097 -0.00330 -0.00264
N5 -0.00870 -0.00386 -0.00102
N6 0.04337 0.15324 -0.20318
O1 -0.06552 0.03386 0.02878
O2 0.00001 -0.00436 0.00203
O3 -0.00003 0.00014 -0.00022
O4 0.00163 0.00705 0.00029
O5 0.00036 -0.00407 -0.00870
O6 0.00080 0.00150 0.00192
O7 0.00975 0.00157 0.00050
O8 0.00243 -0.00586 -0.00180
O9 -0.00453 0.00080 0.00620
O10 -0.00014 -0.00059 -0.00007
O11 -0.01100 0.00169 -0.00351
O12 0.00573 -0.01308 0.00642
O13 -0.04031 -0.01854 -0.01386
O14 0.00561 -0.01123 0.04318
O15 -0.00011 -0.00061 0.00038
O16 -0.00723 -0.00453 0.00886
O17 -0.00666 0.00677 0.01328
O18 -0.00642 0.00151 -0.00792
O19 -0.01124 0.00380 0.00039
O20 -0.00228 0.00178 0.00281
O21 0.02058 0.00985 0.00388
O22 0.40890 -0.10961 -0.28318
O23 0.00227 0.00099 0.00272
O24 -0.00044 -0.00018 0.00157
Al1 -0.00758 0.00471 -0.00685
Al2 -0.00226 -0.01051 -0.00272
Al3 -0.00077 0.00179 -0.00025
Al4 0.00443 0.00193 -0.00205
Al5 -0.01145 0.01114 0.00213
Al6 0.00541 -0.00230 -0.00921
Al7 -0.12845 -0.01319 0.05230
Al8 0.00026 0.00441 -0.00064
Al9 0.00148 0.00165 -0.00201
Al10 0.02859 0.00232 0.00449
P1 -0.00521 0.00065 0.01476
P2 0.00642 0.00719 0.00164
P3 -0.18074 0.08268 0.14398
P4 0.00087 -0.00119 -0.00017

O22 moved by 0.00465 0.01426 -0.00001
N1 -0.05277 -0.14330 0.20453
N2 0.00717 0.00382 0.00252
N3 -0.00096 0.00311 0.00081
N4 0.00203 -0.00318 0.00100
N5 -0.00904 -0.00365 -0.00155
N6 0.04272 0.15019 -0.20357
O1 0.00785 -0.00793 -0.00431
O2 -0.00020 0.00043 0.00004
O3 -0.00082 0.00093 -0.00076
O4 0.00262 0.00945 -0.00043
O5 0.00466 -0.00515 -0.00846
O6 0.00007 -0.00003 -0.00084
O7 0.00919 0.00648 0.00374
O8 0.00115 0.00781 -0.00021
O9 -0.00137 0.00038 -0.00094
O10 0.00057 0.00033 0.00063
O11 0.00045 -0.00462 -0.00446
O12 0.00457 -0.01258 0.00494
O13 0.02729 0.00655 0.00423
O14 0.00372 -0.01804 -0.02135
O15 -0.00200 0.00169 -0.00097
O16 0.00317 0.00171 -0.01180
O17 -0.00442 -0.00152 0.00632
O18 -0.00522 0.00191 -0.00645
O19 -0.01614 0.00314 -0.00033
O20 -0.00099 0.00058 0.00235
O21 -0.00819 0.03716 0.04345
O22 -0.03827 -0.18299 -0.08989
O23 0.00491 0.00713 0.00633
O24 0.00141 -0.00044 -0.00130
Al1 0.00114 -0.00289 0.00745
Al2 0.00160 -0.00825 -0.00399
Al3 -0.00129 -0.00221 -0.00045
Al4 -0.00106 0.00414 0.00073
Al5 -0.01364 -0.01181 -0.00244
Al6 0.00053 0.00496 0.00233
Al7 0.06791 0.02447 -0.02942
Al8 0.00223 -0.00746 0.00267
Al9 0.00065 -0.00042 -0.00160
Al10 -0.01490 0.00487 -0.00131
P1 -0.00722 -0.00969 0.00910
P2 0.00845 0.00806 0.00265
P3 -0.02880 0.13967 0.09078
P4 0.00124 -0.00285 0.00015

O22 moved by -0.00465 -0.01426 0.00001
N1 -0.05927 -0.14469 0.21128
N2 0.00578 0.00321 0.00212
N3 -0.00147 0.00574 0.00221
N4 0.00244 -0.00554 -0.00127
N5 -0.00864 -0.00268 -0.00143
N6 0.06009 0.13413 -0.20427
O1 0.01058 0.02400 -0.00395
O2 -0.00188 -0.00401 0.00325
O3 0.00209 -0.00235 0.00007
O4 0.00245 0.00563 -0.00157
O5 0.00507 -0.00065 -0.01106
O6 0.00044 0.00277 -0.00095
O7 0.00424 -0.00516 0.00034
O8 -0.00004 -0.01189 0.00117
O9 -0.00057 0.00190 0.00099
O10 -0.00025 -0.00237 -0.00187
O11 0.00050 0.00516 -0.00105
O12 0.00465 -0.01250 0.00298
O13 -0.02611 0.00131 -0.00561
O14 -0.00524 0.00522 0.03218
O15 -0.00073 -0.00114 -0.00009
O16 -0.00699 0.00346 0.00521
O17 0.00559 0.00036 -0.00477
O18 -0.00699 0.00065 -0.00846
O19 -0.01289 0.00550 -0.00025
O20 -0.00077 -0.00266 0.00113
O21 0.00664 -0.02772 -0.03975
O22 0.02162 0.16174 0.08545
O23 -0.00281 -0.00366 0.00227
O24 0.00134 -0.00086 -0.00102
Al1 -0.00389 -0.00108 -0.00075
Al2 -0.00076 -0.00210 0.00334
Al3 0.00033 0.00813 -0.00340
Al4 -0.00266 0.00448 0.00019
Al5 0.01377 0.01632 -0.00749
Al6 0.00156 -0.00830 -0.00067
Al7 -0.03828 -0.02553 0.01026
Al8 0.00248 0.00323 -0.00158
Al9 0.00223 0.00494 -0.00048
Al10 -0.00261 -0.01425 -0.00131
P1 0.00150 0.00727 0.01293
P2 0.00644 0.00447 0.00525
P3 0.02333 -0.13318 -0.08352
P4 -0.00231 0.00270 0.00390

O22 moved by 0.00462 0.00108 0.01423
N1 -0.05562 -0.14247 0.20728
N2 0.00697 0.00396 0.00247
N3 -0.00108 0.00348 0.00113
N4 0.00575 -0.00455 0.00554
N5 -0.00911 -0.00345 -0.00151
N6 0.05340 0.13652 -0.20240
O1 0.00789 0.00568 -0.01898
O2 -0.00095 -0.00526 0.00504
O3 0.00103 -0.00081 0.00163
O4 0.00152 0.00727 0.00153
O5 0.00427 -0.00316 -0.00847
O6 0.00124 0.00245 0.00318
O7 0.00891 0.00535 0.00080
O8 0.00107 0.00003 -0.00361
O9 -0.00392 0.00144 0.00914
O10 0.00025 -0.00088 0.00164
O11 -0.00235 -0.00117 -0.00707
O12 0.00604 -0.01352 0.00794
O13 0.01389 0.00869 -0.00724
O14 -0.02247 -0.01056 0.05377
O15 -0.00099 -0.00201 0.00299
O16 -0.01267 -0.00475 0.00654
O17 -0.01153 0.00798 0.01306
O18 -0.00566 0.00193 -0.00782
O19 -0.00966 0.00406 0.00323
O20 -0.00232 0.00167 0.00346
O21 -0.00588 0.04149 0.01506
O22 0.13212 -0.16337 -0.35525
O23 0.00350 0.00381 0.00556
O24 -0.00005 -0.00085 0.00321
Al1 -0.00993 0.00558 -0.01587
Al2 -0.00036 -0.01178 -0.00490
Al3 -0.00136 0.00398 -0.00532
Al4 0.00271 0.00227 -0.00039
Al5 -0.01142 -0.00532 0.00378
Al6 0.00583 -0.00255 -0.01081
Al7 0.01191 -0.00001 0.01624
Al8 0.00278 0.00544 -0.00058
Al9 0.00193 0.00406 -0.00538
Al10 -0.00862 0.00011 0.00323
P1 -0.00666 -0.00510 0.01331
P2 0.00362 0.00690 -0.00238
P3 -0.09427 0.11770 0.27111
P4 0.00024 -0.00030 -0.00395

O22 moved by -0.00462 -0.00108 -0.01423
N1 -0.05647 -0.14561 0.20869
N2 0.00597 0.00307 0.00217
N3 -0.00131 0.00529 0.00193
N4 -0.00113 -0.00417 -0.00558
N5 -0.00857 -0.00288 -0.00148
N6 0.04962 0.14778 -0.20549
O1 0.01053 0.01036 0.01090
O2 -0.00116 0.00176 -0.00175
O3 0.00026 -0.00063 -0.00230
O4 0.00356 0.00779 -0.00355
O5 0.00548 -0.00264 -0.01099
O6 -0.00073 0.00028 -0.00497
O7 0.00452 -0.00409 0.00320
O8 0.00003 -0.00413 0.00454
O9 0.00200 0.00086 -0.00921
O10 0.00008 -0.00116 -0.00287
O11 0.00335 0.00170 0.00150
O12 0.00316 -0.01154 -0.00004
O13 -0.01211 -0.00080 0.00616
O14 0.02199 -0.00197 -0.04457
O15 -0.00176 0.00256 -0.00406
O16 0.00881 0.00983 -0.01320
O17 0.01262 -0.00908 -0.01146
O18 -0.00658 0.00065 -0.00714
O19 -0.01946 0.00459 -0.00383
O20 0.00056 -0.00375 0.00000
O21 0.00432 -0.03212 -0.01023
O22 -0.16131 0.15318 0.36188
O23 -0.00140 -0.00034 0.00307
O24 0.00281 -0.00048 -0.00553
Al1 0.00737 -0.00973 0.02284
Al2 0.00117 0.00141 0.00432
Al3 0.00042 0.00195 0.00139
Al4 -0.00643 0.00633 0.00139
Al5 0.01160 0.00975 -0.01381
Al6 -0.00377 -0.00075 0.01255
Al7 0.01832 -0.00190 -0.03623
Al8 0.00194 -0.00967 0.00174
Al9 0.00095 0.00047 0.00331
Al10 -0.00903 -0.00943 -0.00591
P1 0.00097 0.00267 0.00879
P2 0.01132 0.00558 0.01025
P3 0.09882 -0.12121 -0.27452
P4 -0.00134 0.00018 0.00799

O23 moved by 0.01500 -0.00001 -0.00001
N1 -0.05028 -0.13135 0.21012
N2 0.00555 0.00312 0.00258
N3 -0.00132 0.00450 0.00140
N4 0.00229 -0.00454 -0.00003
N5 -0.00748 -0.00271 -0.00274
N6 0.05198 0.14124 -0.20717
O1 0.01529 0.00902 -0.00362
O2 -0.00717 -0.00006 0.00302
O3 0.02466 0.00069 0.01574
O4 0.00480 0.00797 0.00322
O5 0.00546 -0.00226 -0.01086
O6 -0.00021 -0.00055 -0.00032
O7 0.00144 0.00021 0.00472
O8 0.00189 -0.00481 0.01279
O9 -0.00056 0.00111 0.00040
O10 0.01240 -0.00191 -0.00518
O11 0.00143 0.00178 -0.00239
O12 0.00468 -0.01225 0.00445
O13 -0.00560 0.00786 0.00118
O14 0.00019 -0.00223 0.00289
O15 -0.00425 0.00176 0.00805
O16 -0.00210 0.00287 -0.00101
O17 0.00054 -0.00021 0.00139
O18 -0.00384 0.00079 -0.00266
O19 -0.01569 0.00570 -0.00054
O20 -0.00089 -0.00066 0.00163
O21 0.01687 0.02421 0.00950
O22 -0.00938 -0.00521 -0.00026
O23 -0.24626 -0.18565 -0.23784
O24 0.00445 -0.00304 0.00074
Al1 -0.00037 -0.00538 0.00442
Al2 0.00101 -0.00579 -0.00166
Al3 0.10843 0.07778 0.10140
Al4 -0.00409 0.00438 -0.00020
Al5 0.10567 0.08018 0.10176
Al6 0.00034 -0.00059 -0.00127
Al7 0.01555 -0.00410 -0.01150
Al8 0.00195 -0.00343 -0.00784
Al9 0.00600 0.00396 0.00293
Al10 -0.00831 -0.00434 0.00128
P1 0.00047 0.00234 0.00542
P2 0.00959 0.00648 0.00523
P3 -0.01287 -0.01238 0.00077
P4 -0.02229 0.00546 -0.01002

O23 moved by -0.01500 0.00001 0.00001
N1 -0.06181 -0.15691 0.20574
N2 0.00739 0.00391 0.00207
N3 -0.00113 0.00438 0.00163
N4 0.00221 -0.00421 -0.00024
N5 -0.01022 -0.00362 -0.00024
N6 0.05100 0.14304 -0.20063
O1 0.00340 0.00700 -0.00475
O2 0.00512 -0.00331 0.00036
O3 -0.02369 -0.00224 -0.01666
O4 0.00029 0.00710 -0.00531
O5 0.00430 -0.00353 -0.00867
O6 0.00073 0.00327 -0.00148
O7 0.01200 0.00101 -0.00071
O8 -0.00080 0.00070 -0.01179
O9 -0.00139 0.00121 -0.00040
O10 -0.01210 -0.00016 0.00383
O11 -0.00046 -0.00124 -0.00313
O12 0.00453 -0.01283 0.00345
O13 0.00722 -0.00016 -0.00252
O14 -0.00161 -0.01045 0.00774
O15 0.00159 -0.00121 -0.00903
O16 -0.00165 0.00226 -0.00568
O17 0.00066 -0.00097 0.00011
O18 -0.00840 0.00179 -0.01228
O19 -0.01337 0.00294 -0.00007
O20 -0.00089 -0.00142 0.00185
O21 -0.01844 -0.01353 -0.00440
O22 -0.00704 -0.01409 -0.00550
O23 0.24876 0.18951 0.24672
O24 -0.00170 0.00176 -0.00309
Al1 -0.00229 0.00123 0.00246
Al2 -0.00019 -0.00457 0.00106
Al3 -0.11122 -0.07617 -0.11109
Al4 0.00040 0.00421 0.00112
Al5 -0.10407 -0.07161 -0.10609
Al6 0.00173 -0.00276 0.00297
Al7 0.01442 0.00207 -0.00812
Al8 0.00269 -0.00078 0.00897
Al9 -0.00301 0.00055 -0.00509
Al10 -0.00940 -0.00509 -0.00394
P1 -0.00618 -0.00473 0.01665
P2 0.00530 0.00606 0.00269
P3 0.00602 0.01722 0.00717
P4 0.02129 -0.00565 0.01420

O23 moved by 0.00465 0.01426 -0.00001
N1 -0.04356 -0.12575 0.21107
N2 0.00542 0.00315 0.00177
N3 -0.00151 0.00464 0.00167
N4 0.00245 -0.00474 -0.00018
N5 -0.00814 -0.00267 -0.00092
N6 0.05039 0.14152 -0.20855
O1 0.01074 0.01115 -0.00355
O2 -0.00234 0.01784 0.01775
O3 0.01429 -0.00471 0.00811
O4 0.00299 0.00673 0.00192
O5 0.00553 0.00142 -0.01193
O6 -0.00083 0.00441 -0.00271
O7 0.00471 -0.00061 0.00112
O8 0.00264 -0.01088 0.00828
O9 -0.00250 0.00475 0.00145
O10 0.00144 -0.00427 -0.00086
O11 -0.00073 0.00777 0.00077
O12 0.00468 -0.00952 0.00272
O13 0.00206 0.02793 0.02102
O14 -0.00064 0.00126 0.00021
O15 -0.00058 -0.00420 0.00746
O16 -0.00125 0.00173 0.00108
O17 0.00063 0.00190 0.00120
O18 -0.00623 0.00086 -0.00749
O19 -0.01196 0.00918 -0.00150
O20 -0.00259 -0.00014 0.00345
O21 0.01757 0.02031 0.00904
O22 -0.00784 -0.00312 -0.00062
O23 -0.25409 -0.28689 -0.30045
O24 0.00186 -0.00468 -0.00007
Al1 -0.00242 -0.01669 0.00598
Al2 0.00057 -0.00719 0.00045
Al3 0.10657 0.12180 0.12501
Al4 -0.00149 0.00064 -0.00248
Al5 0.10552 0.12359 0.12473
Al6 0.00398 -0.00264 0.00091
Al7 0.01123 -0.01115 -0.01786
Al8 0.00067 0.00087 -0.00603
Al9 0.00862 0.00739 -0.00939
Al10 -0.00125 -0.01719 -0.00145
P1 -0.00239 0.00743 0.01235
P2 0.00575 -0.00241 0.00697
P3 -0.00943 -0.01642 0.00412
P4 -0.00856 0.00754 -0.00464

O23 moved by -0.00465 -0.01426 0.00001
N1 -0.06897 -0.16288 0.20471
N2 0.00753 0.00389 0.00288
N3 -0.00093 0.00424 0.00135
N4 0.00205 -0.00401 -0.00008
N5 -0.00953 -0.00368 -0.00210
N6 0.05263 0.14271 -0.19910
O1 0.00794 0.00483 -0.00482
O2 0.00030 -0.02156 -0.01476
O3 -0.01303 0.00334 -0.00881
O4 0.00207 0.00835 -0.00393
O5 0.00420 -0.00720 -0.00762
O6 0.00131 -0.00171 0.00089
O7 0.00878 0.00186 0.00286
O8 -0.00157 0.00674 -0.00743
O9 0.00057 -0.00248 -0.00147
O10 -0.00121 0.00223 -0.00032
O11 0.00165 -0.00718 -0.00625
O12 0.00451 -0.01552 0.00516
O13 -0.00038 -0.01986 -0.02190
O14 -0.00077 -0.01399 0.01046
O15 -0.00212 0.00481 -0.00844
O16 -0.00249 0.00336 -0.00771
O17 0.00058 -0.00308 0.00032
O18 -0.00602 0.00174 -0.00749
O19 -0.01713 -0.00054 0.00088
O20 0.00083 -0.00191 0.00002
O21 -0.01913 -0.00984 -0.00396
O22 -0.00852 -0.01621 -0.00516
O23 0.25683 0.29102 0.30900
O24 0.00087 0.00333 -0.00225
Al1 -0.00027 0.01266 0.00090
Al2 0.00024 -0.00323 -0.00105
Al3 -0.11371 -0.11942 -0.13811
Al4 -0.00219 0.00791 0.00341
Al5 -0.09962 -0.11566 -0.12561
Al6 -0.00189 -0.00064 0.00077
Al7 0.01868 0.00911 -0.00186
Al8 0.00399 -0.00503 0.00717
Al9 -0.00576 -0.00301 0.00730
Al10 -0.01631 0.00773 -0.00120
P1 -0.00334 -0.00990 0.00980
P2 0.00922 0.01491 0.00104
P3 0.00255 0.02135 0.00382
P4 0.00754 -0.00761 0.00866

O23 moved by 0.00462 0.00108 0.01423
N1 -0.05355 -0.13921 0.20805
N2 0.00539 0.00207 0.00080
N3 -0.00140 0.00433 0.00168
N4 0.00238 -0.00438 -0.00051
N5 -0.00904 -0.00163 0.00200
N6 0.05209 0.14293 -0.20577
O1 0.01064 0.01006 -0.00494
O2 -0.00182 0.02176 0.00981
O3 0.02039 0.00061 0.00888
O4 0.00226 0.00904 0.00764
O5 0.00545 -0.00134 -0.01553
O6 0.00049 -0.00236 -0.00108
O7 0.00105 -0.00083 0.00780
O8 0.00995 -0.00774 0.02612
O9 -0.00188 0.00283 0.00329
O10 -0.00422 -0.00170 0.00186
O11 -0.00009 0.00463 0.00127
O12 0.00458 -0.01162 0.00444
O13 0.00070 0.02757 0.01064
O14 -0.00070 -0.00035 -0.00117
O15 0.00494 0.00436 0.03118
O16 -0.00089 0.00161 0.00440
O17 0.00011 0.00005 0.00403
O18 -0.00117 0.00037 0.00325
O19 -0.01366 0.00569 -0.00215
O20 -0.00240 0.00185 0.00674
O21 0.01298 0.01885 0.00256
O22 -0.00700 -0.00637 -0.00135
O23 -0.31946 -0.30320 -0.43990
O24 0.00173 -0.00519 0.00163
Al1 -0.00091 -0.01324 0.00743
Al2 0.00292 -0.00729 -0.00731
Al3 0.13299 0.11963 0.18229
Al4 -0.00488 0.00346 -0.00613
Al5 0.14336 0.13726 0.19964
Al6 0.00129 0.00065 -0.00442
Al7 0.01194 -0.00672 -0.01965
Al8 -0.00405 -0.00320 -0.02265
Al9 0.01334 -0.00694 -0.01623
Al10 -0.00267 -0.01202 0.00345
P1 -0.00226 0.00936 0.00123
P2 0.00726 0.00847 0.01094
P3 -0.00925 -0.01031 0.00693
P4 -0.00693 0.00814 -0.01125

O23 moved by -0.00462 -0.00108 -0.01423
N1 -0.05846 -0.14878 0.20801
N2 0.00755 0.00495 0.00382
N3 -0.00104 0.00455 0.00134
N4 0.00211 -0.00436 0.00025
N5 -0.00865 -0.00469 -0.00496
N6 0.05092 0.14137 -0.20220
O1 0.00801 0.00592 -0.00345
O2 -0.00026 -0.02552 -0.00647
O3 -0.01927 -0.00211 -0.00954
O4 0.00274 0.00603 -0.00962
O5 0.00430 -0.00444 -0.00398
O6 0.00004 0.00510 -0.00069
O7 0.01234 0.00203 -0.00379
O8 -0.00864 0.00355 -0.02482
O9 -0.00005 -0.00055 -0.00328
O10 0.00449 -0.00033 -0.00303
O11 0.00105 -0.00406 -0.00680
O12 0.00464 -0.01346 0.00349
O13 0.00094 -0.01955 -0.01194
O14 -0.00073 -0.01237 0.01184
O15 -0.00774 -0.00391 -0.03271
O16 -0.00289 0.00358 -0.01107
O17 0.00110 -0.00122 -0.00253
O18 -0.01105 0.00214 -0.01820
O19 -0.01541 0.00293 0.00157
O20 0.00066 -0.00394 -0.00327
O21 -0.01473 -0.00839 0.00234
O22 -0.00938 -0.01296 -0.00447
O23 0.32149 0.30626 0.44760
O24 0.00100 0.00388 -0.00393
Al1 -0.00173 0.00918 -0.00064
Al2 -0.00209 -0.00306 0.00668
Al3 -0.14574 -0.12581 -0.19859
Al4 0.00115 0.00515 0.00708
Al5 -0.13129 -0.12036 -0.19625
Al6 0.00080 -0.00401 0.00608
Al7 0.01798 0.00461 0.00005
Al8 0.00886 -0.00107 0.02376
Al9 -0.01065 0.01158 0.01419
Al10 -0.01495 0.00260 -0.00604
P1 -0.00344 -0.01154 0.02084
P2 0.00762 0.00407 -0.00307
P3 0.00241 0.01527 0.00103
P4 0.00598 -0.00830 0.01527

O24 moved by 0.01500 -0.00001 -0.00001
N1 -0.05536 -0.14422 0.20808
N2 0.00647 0.00351 0.00221
N3 0.00096 0.00440 0.00331
N4 0.00187 -0.00415 -0.00058
N5 -0.00885 -0.00320 -0.00148
N6 0.05113 0.14214 -0.20399
O1 0.00789 0.00760 -0.00387
O2 0.00332 -0.00037 0.00118
O3 -0.00893 -0.02689 0.01211
O4 -0.01498 -0.00045 -0.00143
O5 0.00528 -0.00117 -0.00747
O6 0.01799 0.02076 0.00426
O7 0.00743 0.00060 0.00152
O8 0.00090 -0.00393 -0.00058
O9 -0.00585 -0.00302 0.00202
O10 0.02737 0.05408 -0.00269
O11 -0.00081 0.00093 -0.00264
O12 0.00430 -0.00798 0.00289
O13 0.00055 0.00348 -0.00274
O14 -0.00126 -0.00725 0.00418
O15 0.00518 -0.00266 0.00010
O16 0.00818 0.00717 -0.03082
O17 -0.00014 0.00383 -0.00030
O18 -0.00548 0.00115 -0.00686
O19 -0.00867 0.00522 -0.00025
O20 -0.00122 0.00290 0.00580
O21 -0.00066 0.00351 -0.00096
O22 -0.00639 -0.01021 -0.00496
O23 0.00411 0.00124 0.00372
O24 -0.15402 -0.12106 0.05147
Al1 -0.00223 -0.00042 0.00415
Al2 0.00282 -0.00714 -0.00049
Al3 -0.00946 0.00652 -0.00246
Al4 -0.00098 0.00215 -0.00111
Al5 -0.00252 0.00332 -0.00180
Al6 0.05503 0.03922 -0.02943
Al7 0.01497 -0.00636 -0.00454
Al8 -0.00045 0.00903 0.00452
Al9 -0.01492 -0.00395 -0.01021
Al10 -0.00756 -0.00459 -0.00309
P1 -0.00356 -0.00046 0.01069
P2 -0.00037 -0.00411 -0.00015
P3 -0.00147 0.00593 0.00704
P4 0.09033 0.03487 -0.00442

O24 moved by -0.01500 0.00001 0.00001
N1 -0.05675 -0.14386 0.20786
N2 0.00648 0.00353 0.00243
N3 -0.00346 0.00447 -0.00034
N4 0.00260 -0.00458 0.00031
N5 -0.00884 -0.00313 -0.00151
N6 0.05188 0.14216 -0.20392
O1 0.01074 0.00838 -0.00451
O2 -0.00544 -0.00316 0.00213
O3 0.00985 0.02551 -0.01271
O4 0.01994 0.01584 -0.00049
O5 0.00447 -0.00458 -0.01202
O6 -0.01708 -0.01758 -0.00597
O7 0.00598 0.00067 0.00254
O8 0.00021 -0.00021 0.00153
O9 0.00388 0.00529 -0.00201
O10 -0.02750 -0.05718 0.00171
O11 0.00176 -0.00035 -0.00287
O12 0.00492 -0.01696 0.00497
O13 0.00113 0.00437 0.00151
O14 -0.00016 -0.00548 0.00649
O15 -0.00792 0.00314 -0.00116
O16 -0.01186 -0.00198 0.02363
O17 0.00134 -0.00496 0.00178
O18 -0.00677 0.00143 -0.00808
O19 -0.02035 0.00346 -0.00034
O20 -0.00052 -0.00495 -0.00233
O21 -0.00110 0.00689 0.00595
O22 -0.00999 -0.00912 -0.00086
O23 -0.00203 0.00219 0.00488
O24 0.15549 0.11269 -0.05161
Al1 -0.00045 -0.00370 0.00270
Al2 -0.00208 -0.00340 -0.00013
Al3 0.00872 -0.00053 -0.00146
Al4 -0.00272 0.00639 0.00203
Al5 0.00260 0.00127 -0.00814
Al6 -0.05207 -0.03954 0.02935
Al7 0.01495 0.00426 -0.01508
Al8 0.00528 -0.01305 -0.00337
Al9 0.01776 0.00847 0.00811
Al10 -0.01007 -0.00487 0.00042
P1 -0.00211 -0.00195 0.01138
P2 0.01523 0.01646 0.00804
P3 -0.00534 -0.00096 0.00092
P4 -0.09064 -0.03080 0.00816

O24 moved by 0.00465 0.01426 -0.00001
N1 -0.05764 -0.14338 0.20677
N2 0.00642 0.00367 0.00198
N3 -0.00062 0.00490 0.00305
N4 0.00261 -0.00477 -0.00067
N5 -0.00891 -0.00322 -0.00117
N6 0.05254 0.14230 -0.20428
O1 0.00922 0.00644 -0.00276
O2 0.00060 0.00979 0.00322
O3 -0.03357 0.03375 -0.01908
O4 -0.01228 0.04825 0.02453
O5 0.00536 0.00193 -0.00636
O6 0.03019 0.02750 0.00705
O7 0.00469 0.00534 0.00649
O8 -0.00077 -0.00544 0.00192
O9 -0.01158 0.04761 -0.01411
O10 0.04705 0.05665 0.00043
O11 0.00009 0.00194 -0.00599
O12 0.00461 0.00259 -0.00076
O13 0.00042 0.00143 -0.00310
O14 -0.00273 -0.00441 0.01266
O15 -0.00182 -0.00328 0.00351
O16 0.01306 -0.00794 -0.02768
O17 0.00422 0.00792 -0.00409
O18 -0.00922 0.00540 -0.01013
O19 -0.01230 0.00983 0.00129
O20 0.00351 0.01100 0.00670
O21 -0.00313 -0.00028 0.00240
O22 -0.00810 -0.00950 -0.00358
O23 -0.00028 -0.00166 0.00058
O24 -0.16017 -0.79705 0.12494
Al1 0.00671 -0.01963 -0.00602
Al2 -0.00612 -0.02839 -0.00324
Al3 0.01716 0.00315 -0.00075
Al4 -0.00326 -0.00962 0.01138
Al5 0.00063 0.00941 -0.00170
Al6 0.05501 0.07361 -0.03910
Al7 0.01479 -0.00587 -0.00199
Al8 0.01387 0.02073 -0.00956
Al9 -0.01960 -0.00995 -0.01440
Al10 -0.00936 -0.00441 -0.00285
P1 0.00144 -0.00143 0.01050
P2 0.00125 -0.02069 -0.00092
P3 -0.00030 0.00993 -0.00293
P4 0.06630 0.53580 -0.04225

O24 moved by -0.00465 -0.01426 0.00001
N1 -0.05445 -0.14470 0.20918
N2 0.00653 0.00336 0.00266
N3 -0.00178 0.00397 -0.00001
N4 0.00188 -0.00395 0.00041
N5 -0.00878 -0.00312 -0.00182
N6 0.05046 0.14198 -0.20362
O1 0.00941 0.00952 -0.00562
O2 -0.00276 -0.01333 0.00009
O3 0.03536 -0.03541 0.01876
O4 0.01777 -0.03388 -0.02712
O5 0.00439 -0.00771 -0.01312
O6 -0.02923 -0.02460 -0.00882
O7 0.00876 -0.00412 -0.00252
O8 0.00190 0.00139 -0.00099
O9 0.00937 -0.04448 0.01380
O10 -0.04813 -0.06040 -0.00135
O11 0.00087 -0.00141 0.00047
O12 0.00462 -0.02764 0.00867
O13 0.00130 0.00642 0.00192
O14 0.00128 -0.00834 -0.00188
O15 -0.00099 0.00391 -0.00462
O16 -0.01708 0.01282 0.02142
O17 -0.00299 -0.00917 0.00554
O18 -0.00304 -0.00281 -0.00484
O19 -0.01670 -0.00120 -0.00187
O20 -0.00527 -0.01310 -0.00330
O21 0.00139 0.01068 0.00251
O22 -0.00830 -0.00988 -0.00218
O23 0.00239 0.00516 0.00805
O24 0.15901 0.84949 -0.12700
Al1 -0.00931 0.01560 0.01279
Al2 0.00692 0.01807 0.00266
Al3 -0.01804 0.00270 -0.00312
Al4 -0.00045 0.01824 -0.01037
Al5 -0.00060 -0.00492 -0.00825
Al6 -0.04629 -0.06855 0.03478
Al7 0.01510 0.00395 -0.01773
Al8 -0.00912 -0.02525 0.01061
Al9 0.02266 0.01445 0.01246
Al10 -0.00826 -0.00500 0.00017
P1 -0.00714 -0.00101 0.01160
P2 0.01362 0.03318 0.00880
P3 -0.00648 -0.00485 0.01086
P4 -0.06982 -0.59606 0.05187

O24 moved by 0.00462 0.00108 0.01423
N1 -0.05481 -0.14465 0.20884
N2 0.00656 0.00362 0.00218
N3 0.00150 0.00456 0.00302
N4 0.00162 -0.00419 -0.00025
N5 -0.00907 -0.00318 -0.00162
N6 0.05061 0.14212 -0.20411
O1 0.01001 0.00907 -0.00175
O2 0.00144 -0.00256 -0.00058
O3 0.02020 -0.05044 0.00541
O4 -0.00616 0.04547 0.00079
O5 0.00523 -0.00249 -0.00877
O6 0.01037 0.01184 -0.00252
O7 0.00574 0.00226 0.00535
O8 -0.00013 -0.00089 0.00369
O9 -0.00051 -0.00782 -0.00470
O10 -0.00340 0.00289 -0.01506
O11 0.00069 -0.00025 -0.00046
O12 0.00400 -0.00916 -0.00015
O13 0.00125 0.00437 0.00285
O14 -0.00180 -0.00412 0.00742
O15 -0.00114 0.00093 -0.00573
O16 -0.02241 -0.00149 0.01709
O17 0.00005 -0.00306 0.00020
O18 -0.00633 0.00125 -0.00696
O19 -0.01258 0.00507 -0.00096
O20 0.00033 -0.00117 0.00110
O21 -0.00340 0.00634 0.00696
O22 -0.01024 -0.00910 0.00161
O23 0.00364 0.00182 0.00600
O24 -0.00645 0.01113 -0.12014
Al1 -0.00221 -0.00299 0.00888
Al2 -0.00235 -0.01183 0.00073
Al3 -0.01537 0.00511 0.00067
Al4 -0.00185 0.00547 -0.00112
Al5 0.00155 0.00258 -0.00981
Al6 -0.00793 -0.01770 0.03546
Al7 0.01506 0.00452 -0.01736
Al8 0.01173 -0.00691 0.00033
Al9 -0.00077 0.00087 0.00091
Al10 -0.01072 -0.00550 -0.00538
P1 -0.00151 -0.00188 0.00934
P2 0.00543 0.00117 0.00298
P3 -0.00166 -0.00202 -0.00449
P4 0.02575 0.02089 0.08004

O24 moved by -0.00462 -0.00108 -0.01423
N1 -0.05728 -0.14343 0.20710
N2 0.00639 0.00341 0.00246
N3 -0.00404 0.00431 -0.00005
N4 0.00287 -0.00454 -0.00001
N5 -0.00862 -0.00315 -0.00136
N6 0.05240 0.14217 -0.20379
O1 0.00863 0.00692 -0.00662
O2 -0.00351 -0.00096 0.00387
O3 -0.01872 0.04834 -0.00604
O4 0.01146 -0.03093 -0.00287
O5 0.00452 -0.00328 -0.01077
O6 -0.00980 -0.00906 0.00067
O7 0.00768 -0.00102 -0.00132
O8 0.00124 -0.00325 -0.00274
O9 -0.00143 0.01017 0.00473
O10 0.00379 -0.00479 0.01391
O11 0.00028 0.00083 -0.00505
O12 0.00519 -0.01586 0.00804
O13 0.00044 0.00348 -0.00407
O14 0.00036 -0.00856 0.00326
O15 -0.00160 -0.00039 0.00468
O16 0.01910 0.00664 -0.02403
O17 0.00115 0.00190 0.00131
O18 -0.00590 0.00133 -0.00798
O19 -0.01650 0.00358 0.00036
O20 -0.00208 -0.00087 0.00240
O21 0.00159 0.00408 -0.00193
O22 -0.00615 -0.01022 -0.00742
O23 -0.00154 0.00162 0.00258
O24 0.00824 -0.01627 0.11772
Al1 -0.00044 -0.00114 -0.00202
Al2 0.00316 0.00139 -0.00136
Al3 0.01450 0.00083 -0.00455
Al4 -0.00187 0.00308 0.00204
Al5 -0.00145 0.00201 -0.00012
Al6 0.00993 0.01432 -0.03315
Al7 0.01488 -0.00661 -0.00229
Al8 -0.00697 0.00275 0.00073
Al9 0.00353 0.00361 -0.00306
Al10 -0.00693 -0.00399 0.00274
P1 -0.00418 -0.00052 0.01274
P2 0.00949 0.01131 0.00497
P3 -0.00513 0.00694 0.01242
P4 -0.02668 -0.01620 -0.07617

Al1 moved by 0.01500 -0.00001 -0.00001
N1 -0.05633 -0.14612 0.20832
N2 0.00652 0.00365 0.00238
N3 -0.00091 0.00389 0.00279
N4 0.00199 -0.00336 -0.00107
N5 -0.00887 -0.00334 -0.00144
N6 0.05144 0.14322 -0.20812
O1 0.00254 0.00970 -0.00776
O2 0.03715 0.01462 -0.00424
O3 -0.00095 0.00294 -0.00197
O4 0.00205 0.01110 -0.00116
O5 -0.01895 -0.00217 0.00832
O6 -0.03083 -0.00834 -0.00898
O7 0.00764 0.00121 0.00035
O8 0.00135 -0.00204 0.00002
O9 0.06801 -0.03462 -0.07121
O10 0.00006 -0.00044 -0.00097
O11 -0.00126 0.00078 0.00475
O12 -0.02044 0.00151 -0.00914
O13 0.00175 0.00300 0.00336
O14 0.04818 -0.03530 0.07518
O15 -0.00084 -0.00325 0.00113
O16 -0.00345 0.00429 -0.00326
O17 -0.00686 -0.00166 0.00129
O18 -0.00168 -0.00054 -0.00732
O19 0.16252 0.06382 -0.01271
O20 -0.00568 -0.00509 0.00373
O21 0.00596 0.01506 0.00008
O22 -0.00205 -0.00904 -0.01401
O23 0.00201 0.00031 0.00455
O24 0.00050 0.00806 -0.00247
Al1 -0.40515 -0.00604 0.04373
Al2 0.01116 -0.00743 0.00967
Al3 -0.00502 -0.00114 0.00071
Al4 -0.00044 0.01368 -0.02167
Al5 -0.00441 0.00389 -0.00742
Al6 0.03084 -0.02020 -0.00626
Al7 0.01284 -0.00163 -0.01281
Al8 0.00194 -0.00375 0.00141
Al9 0.00198 0.01603 -0.00354
Al10 -0.00073 -0.00072 -0.01071
P1 -0.00498 -0.00185 0.01287
P2 0.12493 0.00396 0.00096
P3 -0.00497 -0.01786 0.02932
P4 0.00144 -0.00884 0.00322

Al1 moved by -0.01500 0.00001 0.00001
N1 -0.05574 -0.14197 0.20758
N2 0.00643 0.00339 0.00226
N3 -0.00153 0.00498 0.00023
N4 0.00251 -0.00536 0.00084
N5 -0.00882 -0.00299 -0.00155
N6 0.05158 0.14105 -0.19974
O1 0.01622 0.00626 -0.00058
O2 -0.03974 -0.01965 0.00759
O3 0.00221 -0.00440 0.00129
O4 0.00301 0.00393 -0.00085
O5 0.02867 -0.00349 -0.02794
O6 0.03114 0.01111 0.00715
O7 0.00577 0.00000 0.00370
O8 -0.00024 -0.00208 0.00093
O9 -0.06926 0.03535 0.06748
O10 0.00029 -0.00162 -0.00026
O11 0.00225 -0.00021 -0.01033
O12 0.02974 -0.02660 0.01715
O13 -0.00008 0.00488 -0.00460
O14 -0.05042 0.02182 -0.06290
O15 -0.00194 0.00389 -0.00228
O16 -0.00030 0.00085 -0.00339
O17 0.00816 0.00053 0.00026
O18 -0.01059 0.00312 -0.00765
O19 -0.21151 -0.06248 0.01404
O20 0.00400 0.00300 -0.00024
O21 -0.00778 -0.00471 0.00493
O22 -0.01440 -0.01030 0.00831
O23 0.00009 0.00318 0.00409
O24 0.00228 -0.00941 0.00016
Al1 0.42410 0.01381 -0.03668
Al2 -0.01039 -0.00289 -0.01051
Al3 0.00424 0.00702 -0.00462
Al4 -0.00340 -0.00518 0.02266
Al5 0.00452 0.00066 -0.00253
Al6 -0.02885 0.01665 0.00764
Al7 0.01710 -0.00045 -0.00686
Al8 0.00280 -0.00046 -0.00028
Al9 0.00068 -0.01149 0.00149
Al10 -0.01694 -0.00882 0.00821
P1 -0.00068 -0.00055 0.00920
P2 -0.11081 0.00792 0.00718
P3 -0.00190 0.02291 -0.02149
P4 -0.00252 0.00880 0.00082

Al1 moved by 0.00465 0.01426 -0.00001
N1 -0.05458 -0.14706 0.20578
N2 0.00610 0.00332 0.00235
N3 -0.00128 0.00476 0.00295
N4 0.00285 -0.00407 -0.00028
N5 -0.00866 -0.00299 -0.00155
N6 0.05013 0.14453 -0.20294
O1 0.01256 0.00432 -0.00043
O2 0.03142 0.19741 -0.00156
O3 0.00907 -0.00784 0.00215
O4 0.00333 0.00405 -0.00080
O5 -0.00741 0.00081 0.00083
O6 -0.00937 -0.00198 -0.00412
O7 0.00796 0.00163 -0.00002
O8 0.00080 -0.00523 0.00182
O9 -0.01430 0.04710 0.02825
O10 -0.01139 -0.01064 0.00072
O11 0.00113 0.00290 -0.00242
O12 -0.00983 0.00411 -0.00691
O13 0.00005 0.00054 0.00098
O14 -0.01561 0.02937 -0.03565
O15 0.00458 -0.01883 0.01383
O16 -0.00045 -0.00151 -0.00304
O17 0.00259 0.00310 -0.00328
O18 -0.00492 0.00414 -0.00345
O19 0.09967 0.06459 -0.00983
O20 -0.00977 0.00458 0.01038
O21 -0.00292 -0.00075 0.00683
O22 -0.01268 -0.00832 0.00336
O23 -0.00181 -0.01238 -0.00481
O24 0.00258 -0.01604 -0.00158
Al1 -0.13645 -0.39093 0.05142
Al2 0.00551 -0.01347 0.00456
Al3 -0.02223 0.04432 0.01075
Al4 0.00063 -0.01190 -0.00411
Al5 0.00685 0.01408 -0.00456
Al6 -0.00539 0.00305 0.01231
Al7 0.01730 -0.00233 -0.01119
Al8 -0.00431 0.00472 -0.00591
Al9 0.02783 0.03917 -0.03016
Al10 -0.01102 -0.00445 -0.00726
P1 -0.00593 0.00061 0.01133
P2 0.06152 -0.00727 0.00504
P3 -0.00620 0.01999 -0.02562
P4 0.00199 0.02076 -0.00422

Al1 moved by -0.00465 -0.01426 0.00001
N1 -0.05744 -0.14105 0.21005
N2 0.00685 0.00371 0.00229
N3 -0.00116 0.00407 0.00006
N4 0.00164 -0.00464 0.00003
N5 -0.00903 -0.00335 -0.00143
N6 0.05286 0.13974 -0.20494
O1 0.00617 0.01156 -0.00785
O2 -0.03165 -0.18043 0.00417
O3 -0.00780 0.00643 -0.00285
O4 0.00171 0.01106 -0.00117
O5 0.01713 -0.00655 -0.02033
O6 0.00985 0.00465 0.00229
O7 0.00547 -0.00038 0.00403
O8 0.00032 0.00112 -0.00088
O9 0.01190 -0.04375 -0.02727
O10 0.01167 0.00860 -0.00193
O11 -0.00016 -0.00233 -0.00313
O12 0.01903 -0.02911 0.01481
O13 0.00166 0.00728 -0.00222
O14 0.01416 -0.04105 0.04582
O15 -0.00736 0.01938 -0.01498
O16 -0.00332 0.00660 -0.00359
O17 -0.00130 -0.00424 0.00473
O18 -0.00733 -0.00151 -0.01151
O19 -0.13563 -0.05648 0.00983
O20 0.00797 -0.00656 -0.00682
O21 0.00107 0.01103 -0.00191
O22 -0.00379 -0.01106 -0.00902
O23 0.00392 0.01582 0.01340
O24 0.00004 0.01480 -0.00066
Al1 0.13959 0.36367 -0.04500
Al2 -0.00466 0.00300 -0.00519
Al3 0.02129 -0.03806 -0.01461
Al4 -0.00442 0.02029 0.00517
Al5 -0.00678 -0.00950 -0.00531
Al6 0.00749 -0.00609 -0.01064
Al7 0.01264 0.00031 -0.00847
Al8 0.00901 -0.00891 0.00697
Al9 -0.02490 -0.03418 0.02791
Al10 -0.00666 -0.00499 0.00461
P1 0.00023 -0.00304 0.01076
P2 -0.04688 0.01974 0.00297
P3 -0.00046 -0.01458 0.03351
P4 -0.00300 -0.02106 0.00824

Al1 moved by 0.00462 0.00108 0.01423
N1 -0.05733 -0.14086 0.20680
N2 0.00683 0.00377 0.00226
N3 -0.00027 0.00400 0.00249
N4 0.00186 -0.00313 0.00008
N5 -0.00889 -0.00357 -0.00144
N6 0.04995 0.14056 -0.19939
O1 -0.00807 0.01484 -0.01998
O2 0.00656 0.01852 0.03045
O3 0.00325 -0.00245 0.00385
O4 0.00295 0.00826 -0.00046
O5 -0.00815 -0.00182 0.00324
O6 -0.00028 -0.00015 0.00356
O7 0.00645 0.00175 -0.00320
O8 0.00077 0.00138 -0.00532
O9 -0.04508 0.04129 0.12936
O10 -0.00026 -0.00153 0.00196
O11 0.00075 -0.00377 -0.01375
O12 -0.00015 -0.01138 0.00625
O13 0.00379 0.00290 -0.00317
O14 0.08616 -0.07793 0.19638
O15 -0.00082 -0.00292 0.00372
O16 0.00117 -0.00080 -0.00835
O17 0.01022 -0.00116 -0.01126
O18 -0.01318 0.00868 -0.02476
O19 0.03378 0.02143 0.01734
O20 0.00235 0.00574 -0.00005
O21 0.01103 0.02749 -0.00632
O22 0.00285 -0.00841 -0.02819
O23 0.00206 0.00248 0.00728
O24 0.00190 -0.00897 0.00438
Al1 -0.09895 0.00925 -0.41878
Al2 -0.00151 -0.00963 0.00421
Al3 -0.00173 0.00737 -0.01015
Al4 -0.01533 -0.00577 0.03880
Al5 -0.00915 -0.00366 -0.00105
Al6 -0.01921 0.01744 -0.00110
Al7 0.00409 0.00251 0.00565
Al8 0.00193 -0.00280 0.00364
Al9 0.00156 -0.00456 -0.00783
Al10 0.00413 0.00205 0.00281
P1 0.00316 -0.00460 0.02359
P2 0.03950 0.00440 -0.01096
P3 0.00015 -0.04925 0.08144
P4 -0.00084 0.00296 -0.00409

Al1 moved by -0.00462 -0.00108 -0.01423
N1 -0.05475 -0.14720 0.20910
N2 0.00612 0.00326 0.00238
N3 -0.00219 0.00486 0.00052
N4 0.00266 -0.00560 -0.00033
N5 -0.00880 -0.00276 -0.00155
N6 0.05302 0.14368 -0.20844
O1 0.02679 0.00107 0.01170
O2 -0.00885 -0.02365 -0.02725
O3 -0.00198 0.00103 -0.00452
O4 0.00214 0.00678 -0.00160
O5 0.01775 -0.00393 -0.02261
O6 0.00068 0.00284 -0.00541
O7 0.00707 -0.00053 0.00716
O8 0.00037 -0.00558 0.00624
O9 0.04856 -0.04225 -0.13551
O10 0.00062 -0.00049 -0.00320
O11 0.00017 0.00437 0.00823
O12 0.00931 -0.01359 0.00154
O13 -0.00207 0.00496 0.00197
O14 -0.08050 0.05640 -0.16956
O15 -0.00195 0.00353 -0.00493
O16 -0.00490 0.00592 0.00164
O17 -0.00889 0.00003 0.01265
O18 0.00097 -0.00622 0.01001
O19 -0.06207 -0.01269 -0.01714
O20 -0.00412 -0.00782 0.00344
O21 -0.01276 -0.01697 0.01126
O22 -0.01923 -0.01087 0.02234
O23 0.00007 0.00099 0.00140
O24 0.00084 0.00763 -0.00672
Al1 0.08247 0.00080 0.41430
Al2 0.00223 -0.00075 -0.00472
Al3 0.00084 -0.00157 0.00614
Al4 0.01203 0.01430 -0.03802
Al5 0.00916 0.00823 -0.00895
Al6 0.02123 -0.02068 0.00286
Al7 0.02577 -0.00459 -0.02522
Al8 0.00276 -0.00136 -0.00242
Al9 0.00127 0.00895 0.00596
Al10 -0.02173 -0.01153 -0.00551
P1 -0.00901 0.00226 -0.00157
P2 -0.02431 0.00802 0.01896
P3 -0.00658 0.05372 -0.07289
P4 -0.00025 -0.00306 0.00817

Al2 moved by 0.01500 -0.00001 -0.00001
N1 -0.05682 -0.14350 0.20957
N2 0.00839 0.00469 0.00324
N3 -0.00124 0.00576 0.00153
N4 0.00214 -0.00431 -0.00013
N5 -0.01059 -0.00504 -0.00189
N6 0.05106 0.14155 -0.20514
O1 0.00879 0.00824 -0.00495
O2 -0.01162 -0.00089 0.00956
O3 0.00090 -0.00271 -0.00419
O4 0.01854 -0.01298 -0.01524
O5 0.00502 0.00082 -0.01681
O6 0.00522 0.00701 0.00350
O7 0.09472 0.01260 -0.09938
O8 -0.00560 -0.01540 0.00247
O9 -0.01075 -0.00735 0.00638
O10 0.01411 0.00770 0.00504
O11 -0.00639 -0.00368 -0.01028
O12 0.03483 -0.01819 0.04257
O13 0.00200 0.00147 -0.00222
O14 -0.00124 -0.00702 0.00702
O15 -0.01168 0.00271 0.00054
O16 -0.00243 -0.01179 -0.00358
O17 0.04184 0.01907 0.00656
O18 -0.03856 0.00309 -0.01751
O19 -0.01788 0.00520 -0.00232
O20 0.13450 -0.04946 0.00778
O21 -0.00205 0.00418 0.00326
O22 -0.00555 -0.00929 -0.00459
O23 0.00166 0.00170 0.00675
O24 0.00379 -0.00828 -0.00427
Al1 0.00941 -0.00022 -0.00212
Al2 -0.40934 0.01107 0.06700
Al3 0.00466 0.00165 -0.00377
Al4 0.06907 0.03930 0.02299
Al5 -0.00122 0.00679 -0.00977
Al6 0.00236 0.01655 -0.01132
Al7 0.01302 0.01045 0.00303
Al8 0.01571 0.01486 0.00331
Al9 0.03110 -0.02532 -0.03189
Al10 -0.00825 -0.00465 0.00401
P1 0.04584 0.00832 -0.01105
P2 0.00879 -0.01349 0.01980
P3 -0.00187 0.00258 0.00347
P4 -0.02443 0.00616 0.02296

Al2 moved by -0.01500 0.00001 0.00001
N1 -0.05526 -0.14457 0.20635
N2 0.00454 0.00232 0.00141
N3 -0.00122 0.00313 0.00150
N4 0.00236 -0.00443 -0.00013
N5 -0.00706 -0.00129 -0.00108
N6 0.05196 0.14274 -0.20272
O1 0.00984 0.00774 -0.00343
O2 0.00956 -0.00270 -0.00632
O3 0.00039 0.00129 0.00353
O4 -0.01310 0.02814 0.01318
O5 0.00473 -0.00668 -0.00257
O6 -0.00474 -0.00438 -0.00528
O7 -0.07842 -0.01059 0.09649
O8 0.00676 0.01129 -0.00149
O9 0.00880 0.00977 -0.00641
O10 -0.01391 -0.00979 -0.00633
O11 0.00728 0.00431 0.00481
O12 -0.02644 -0.00667 -0.03534
O13 -0.00031 0.00639 0.00101
O14 -0.00019 -0.00570 0.00362
O15 0.00895 -0.00219 -0.00160
O16 -0.00131 0.01688 -0.00310
O17 -0.04087 -0.02119 -0.00534
O18 0.02631 -0.00058 0.00290
O19 -0.01103 0.00340 0.00170
O20 -0.15133 0.05376 -0.00466
O21 0.00028 0.00624 0.00171
O22 -0.01082 -0.01006 -0.00122
O23 0.00046 0.00174 0.00184
O24 -0.00109 0.00700 0.00196
Al1 -0.01211 -0.00390 0.00910
Al2 0.42461 -0.02764 -0.05867
Al3 -0.00565 0.00434 -0.00006
Al4 -0.07385 -0.03141 -0.02250
Al5 0.00129 -0.00222 -0.00017
Al6 -0.00012 -0.01992 0.01298
Al7 0.01692 -0.01250 -0.02264
Al8 -0.01106 -0.01890 -0.00219
Al9 -0.02853 0.03013 0.02995
Al10 -0.00937 -0.00480 -0.00672
P1 -0.05166 -0.01066 0.03240
P2 0.00584 0.02621 -0.01200
P3 -0.00495 0.00237 0.00451
P4 0.02349 -0.00644 -0.01903

Al2 moved by 0.00465 0.01426 -0.00001
N1 -0.05617 -0.14333 0.20740
N2 0.00628 0.00449 0.00129
N3 -0.00141 0.00364 0.00171
N4 0.00300 -0.00381 -0.00046
N5 -0.00953 -0.00379 -0.00125
N6 0.05124 0.14116 -0.20488
O1 0.00873 0.00467 -0.00526
O2 -0.00140 0.00559 0.00073
O3 -0.00582 -0.00014 -0.01548
O4 -0.01074 -0.03443 -0.02754
O5 0.00428 -0.00241 -0.00698
O6 0.00236 -0.00254 0.00887
O7 0.04655 0.02083 -0.04849
O8 -0.00237 -0.00556 0.00586
O9 -0.01757 0.00251 0.01160
O10 0.01181 -0.00190 -0.00783
O11 -0.01624 -0.00351 -0.01816
O12 0.00788 0.00721 -0.00782
O13 0.00171 -0.00314 -0.00246
O14 -0.00029 -0.00715 0.00568
O15 -0.01035 -0.00114 -0.00136
O16 -0.00484 -0.03004 0.00085
O17 0.02655 0.09173 0.01664
O18 -0.01509 0.00803 -0.00934
O19 -0.01077 0.00421 0.00159
O20 -0.00739 0.04222 0.00675
O21 -0.00229 -0.00074 0.00100
O22 -0.00238 -0.01426 -0.01127
O23 0.00066 -0.00006 0.00325
O24 0.00033 -0.02573 -0.00647
Al1 -0.00021 -0.00897 -0.00148
Al2 -0.10805 -0.18992 0.06590
Al3 0.00687 -0.00055 0.00334
Al4 0.05756 -0.01971 0.00825
Al5 -0.00011 0.01120 -0.00721
Al6 0.02267 0.04422 -0.02449
Al7 0.01892 0.03204 0.01815
Al8 0.03212 0.02444 -0.01442
Al9 -0.00899 -0.00536 -0.00111
Al10 -0.00727 0.00105 0.00196
P1 0.01426 -0.00222 0.00120
P2 -0.00222 0.01306 -0.02165
P3 -0.00428 0.01043 0.00925
P4 -0.01803 0.03762 0.06410

Al2 moved by -0.00465 -0.01426 0.00001
N1 -0.05593 -0.14474 0.20855
N2 0.00668 0.00256 0.00334
N3 -0.00102 0.00523 0.00132
N4 0.00147 -0.00493 0.00020
N5 -0.00816 -0.00256 -0.00171
N6 0.05178 0.14312 -0.20299
O1 0.00990 0.01130 -0.00311
O2 -0.00073 -0.00909 0.00260
O3 0.00700 -0.00127 0.01459
O4 0.01622 0.05047 0.02542
O5 0.00544 -0.00349 -0.01240
O6 -0.00197 0.00509 -0.01080
O7 -0.03362 -0.02064 0.05264
O8 0.00347 0.00162 -0.00483
O9 0.01579 -0.00030 -0.01165
O10 -0.01128 -0.00006 0.00652
O11 0.01729 0.00411 0.01271
O12 0.00099 -0.03184 0.01409
O13 -0.00001 0.01098 0.00127
O14 -0.00113 -0.00560 0.00500
O15 0.00748 0.00174 0.00029
O16 0.00110 0.03503 -0.00745
O17 -0.03107 -0.10578 -0.01858
O18 0.00291 -0.00547 -0.00556
O19 -0.01817 0.00430 -0.00215
O20 0.00713 -0.04522 -0.00329
O21 0.00052 0.01117 0.00397
O22 -0.01404 -0.00507 0.00554
O23 0.00144 0.00353 0.00532
O24 0.00241 0.02431 0.00409
Al1 -0.00254 0.00496 0.00835
Al2 0.11395 0.19284 -0.06172
Al3 -0.00772 0.00641 -0.00716
Al4 -0.06180 0.02871 -0.00746
Al5 0.00019 -0.00667 -0.00272
Al6 -0.02076 -0.04783 0.02624
Al7 0.01083 -0.03433 -0.03796
Al8 -0.02695 -0.02847 0.01535
Al9 0.01190 0.00954 -0.00111
Al10 -0.01036 -0.01046 -0.00466
P1 -0.02010 -0.00048 0.02087
P2 0.01722 0.00005 0.02951
P3 -0.00251 -0.00546 -0.00133
P4 0.01675 -0.03733 -0.05922

Al2 moved by 0.00462 0.00108 0.01423
N1 -0.05560 -0.14201 0.20756
N2 0.00818 0.00311 0.00323
N3 -0.00110 0.00474 0.00133
N4 0.00215 -0.00446 0.00018
N5 -0.00944 -0.00401 -0.00077
N6 0.05288 0.14098 -0.20071
O1 0.01093 0.00912 -0.00788
O2 -0.00469 -0.00358 0.00427
O3 -0.00454 -0.00539 -0.00586
O4 -0.00419 -0.01280 0.01166
O5 0.00709 0.00657 -0.03640
O6 0.00942 0.02386 0.00289
O7 -0.05399 -0.01424 0.11334
O8 0.00495 0.01250 0.00072
O9 -0.00702 -0.00162 0.01280
O10 0.00849 -0.00422 0.00101
O11 -0.00351 -0.00567 -0.00951
O12 0.05221 -0.03874 0.20038
O13 -0.00061 0.00498 -0.00520
O14 -0.00156 -0.00415 -0.00155
O15 -0.00665 0.00138 0.00451
O16 -0.00363 -0.00935 0.00251
O17 0.01773 0.02581 0.04570
O18 0.00524 -0.00073 0.00151
O19 -0.03700 0.01611 -0.00956
O20 0.04579 -0.00936 0.03995
O21 -0.00023 0.00595 -0.00156
O22 -0.00473 -0.01430 -0.00905
O23 -0.00011 0.00275 -0.00174
O24 0.00181 -0.00761 -0.00109
Al1 0.01145 -0.00030 0.00263
Al2 -0.07190 0.03281 -0.44876
Al3 0.00768 0.00438 0.00526
Al4 0.03434 0.02058 -0.00753
Al5 0.00073 -0.00230 0.00350
Al6 -0.00229 0.00583 -0.02489
Al7 0.01903 0.01733 0.00005
Al8 0.01356 -0.00098 -0.01807
Al9 -0.00698 -0.00224 -0.01901
Al10 -0.00937 -0.00752 0.01441
P1 -0.03708 -0.01037 0.02496
P2 0.02395 -0.06160 0.06933
P3 -0.00737 0.00165 0.01599
P4 -0.00407 0.02708 0.01935

Al2 moved by -0.00462 -0.00108 -0.01423
N1 -0.05649 -0.14607 0.20832
N2 0.00474 0.00392 0.00139
N3 -0.00134 0.00413 0.00169
N4 0.00235 -0.00428 -0.00043
N5 -0.00821 -0.00231 -0.00221
N6 0.05012 0.14332 -0.20715
O1 0.00770 0.00685 -0.00051
O2 0.00253 0.00003 -0.00090
O3 0.00583 0.00388 0.00526
O4 0.00938 0.02805 -0.01325
O5 0.00263 -0.01241 0.01699
O6 -0.00885 -0.02097 -0.00469
O7 0.07290 0.01637 -0.11373
O8 -0.00383 -0.01659 0.00020
O9 0.00503 0.00388 -0.01273
O10 -0.00814 0.00214 -0.00217
O11 0.00447 0.00627 0.00393
O12 -0.03909 0.00869 -0.17354
O13 0.00230 0.00287 0.00396
O14 0.00012 -0.00857 0.01222
O15 0.00391 -0.00083 -0.00552
O16 -0.00011 0.01441 -0.00918
O17 -0.01700 -0.02828 -0.04414
O18 -0.01758 0.00330 -0.01647
O19 0.00787 -0.00744 0.00888
O20 -0.04762 0.00738 -0.03587
O21 -0.00154 0.00448 0.00653
O22 -0.01166 -0.00501 0.00322
O23 0.00220 0.00070 0.01035
O24 0.00092 0.00633 -0.00116
Al1 -0.01402 -0.00377 0.00413
Al2 0.06380 -0.03776 0.43177
Al3 -0.00858 0.00160 -0.00921
Al4 -0.03828 -0.01208 0.00883
Al5 -0.00064 0.00685 -0.01340
Al6 0.00432 -0.00910 0.02642
Al7 0.01087 -0.01956 -0.01957
Al8 -0.00891 -0.00329 0.01922
Al9 0.00992 0.00666 0.01671
Al10 -0.00827 -0.00195 -0.01703
P1 0.03154 0.00793 -0.00304
P2 -0.00893 0.07388 -0.06060
P3 0.00056 0.00330 -0.00803
P4 0.00307 -0.02697 -0.01557

Al3 moved by 0.01500 -0.00001 -0.00001
N1 -0.04696 -0.14663 0.21034
N2 0.00760 0.00444 0.00316
N3 -0.00122 0.00438 0.00132
N4 0.00244 -0.00402 -0.00017
N5 -0.00974 -0.00423 -0.00354
N6 0.04545 0.14352 -0.20575
O1 0.00797 0.00895 -0.00429
O2 0.05332 -0.02533 -0.00873
O3 0.17696 -0.01670 -0.01048
O4 -0.00076 0.00469 -0.02436
O5 0.00447 -0.00573 -0.00775
O6 0.00291 0.00054 -0.00006
O7 0.01139 -0.00030 -0.00217
O8 0.00054 -0.00145 -0.00386
O9 -0.00536 0.01057 0.00309
O10 -0.03832 -0.00755 -0.00571
O11 -0.00027 -0.00108 -0.00237
O12 0.00239 -0.01991 0.00300
O13 0.00046 -0.00332 -0.00542
O14 -0.00137 -0.00143 0.00178
O15 0.04345 -0.00462 0.00754
O16 0.00238 0.00198 -0.00689
O17 -0.00081 -0.00073 0.00008
O18 -0.00564 0.00222 -0.00705
O19 -0.00715 0.00474 -0.00077
O20 -0.00779 -0.00155 0.00462
O21 -0.00629 0.00388 0.00210
O22 -0.00789 -0.01063 -0.00386
O23 0.11175 0.08358 0.11182
O24 -0.00769 0.02072 -0.01555
Al1 -0.00597 -0.02342 0.00521
Al2 0.00557 0.00076 0.00607
Al3 -0.47149 -0.00387 -0.07524
Al4 0.00145 0.00237 -0.00298
Al5 0.01625 0.01633 0.01315
Al6 -0.00218 -0.01201 0.00688
Al7 0.01581 0.00130 -0.00777
Al8 -0.01577 -0.00344 0.01026
Al9 0.05867 -0.00702 -0.06539
Al10 -0.01083 -0.00166 -0.00278
P1 -0.00776 -0.00253 0.01510
P2 0.00219 0.01718 -0.00018
P3 -0.00096 0.00074 0.00642
P4 0.08879 -0.02374 0.06112

Al3 moved by -0.01500 0.00001 0.00001
N1 -0.06521 -0.14129 0.20535
N2 0.00534 0.00258 0.00146
N3 -0.00122 0.00450 0.00170
N4 0.00205 -0.00472 -0.00009
N5 -0.00792 -0.00209 0.00057
N6 0.05756 0.14065 -0.20197
O1 0.01066 0.00703 -0.00410
O2 -0.05421 0.01933 0.01113
O3 -0.19637 0.01817 0.00922
O4 0.00580 0.01039 0.02259
O5 0.00527 -0.00002 -0.01181
O6 -0.00241 0.00224 -0.00175
O7 0.00205 0.00155 0.00623
O8 0.00059 -0.00269 0.00483
O9 0.00344 -0.00836 -0.00310
O10 0.03822 0.00543 0.00448
O11 0.00122 0.00165 -0.00313
O12 0.00684 -0.00503 0.00491
O13 0.00124 0.01123 0.00424
O14 -0.00004 -0.01132 0.00888
O15 -0.04612 0.00514 -0.00858
O16 -0.00618 0.00315 0.00026
O17 0.00202 -0.00044 0.00144
O18 -0.00659 0.00033 -0.00790
O19 -0.02194 0.00390 0.00015
O20 0.00608 -0.00049 -0.00111
O21 0.00454 0.00651 0.00285
O22 -0.00847 -0.00874 -0.00195
O23 -0.10790 -0.07613 -0.09773
O24 0.01049 -0.02221 0.01332
Al1 0.00332 0.01941 0.00163
Al2 -0.00478 -0.01122 -0.00678
Al3 0.48871 0.00562 0.06852
Al4 -0.00518 0.00621 0.00390
Al5 -0.01625 -0.01164 -0.02289
Al6 0.00434 0.00877 -0.00525
Al7 0.01410 -0.00334 -0.01193
Al8 0.02072 -0.00076 -0.00913
Al9 -0.05532 0.01098 0.06173
Al10 -0.00677 -0.00782 0.00015
P1 0.00206 0.00016 0.00698
P2 0.01274 -0.00481 0.00819
P3 -0.00586 0.00427 0.00158
P4 -0.09065 0.02390 -0.05717

Al3 moved by 0.00465 0.01426 -0.00001
N1 -0.05458 -0.13773 0.21325
N2 0.00727 0.00462 0.00328
N3 -0.00112 0.00403 0.00147
N4 0.00236 -0.00370 -0.00044
N5 -0.00971 -0.00429 -0.00261
N6 0.04941 0.13733 -0.20643
O1 0.01122 0.00442 -0.00359
O2 -0.01144 0.07753 0.00892
O3 0.04495 0.01553 0.00040
O4 0.00372 0.01048 -0.00453
O5 0.00206 -0.00844 -0.00887
O6 -0.00200 -0.01053 -0.00154
O7 0.01150 0.00263 0.00075
O8 -0.00079 0.00341 -0.00347
O9 0.00218 -0.00562 -0.00470
O10 -0.00541 0.00296 -0.00017
O11 -0.00078 -0.00381 -0.00282
O12 0.00054 -0.01761 0.00249
O13 0.00022 -0.00649 -0.00575
O14 0.00106 -0.01647 0.01263
O15 0.00807 0.03683 0.00284
O16 0.00062 -0.00193 -0.00233
O17 0.00115 -0.00350 0.00063
O18 -0.00801 0.00516 -0.01170
O19 -0.02239 -0.00534 -0.00074
O20 0.00062 0.00231 -0.00318
O21 -0.00805 -0.00366 0.00110
O22 -0.00699 -0.01549 -0.00213
O23 0.11146 0.12499 0.13295
O24 0.00192 0.00521 -0.00453
Al1 -0.00645 0.03372 0.00642
Al2 0.00071 -0.00635 0.00367
Al3 -0.15903 -0.24442 -0.16323
Al4 -0.00083 0.00457 0.00511
Al5 0.01980 0.02127 0.01950
Al6 -0.00582 0.00667 -0.00095
Al7 0.01670 0.00872 -0.01109
Al8 -0.01056 -0.00373 -0.00496
Al9 0.00386 -0.04481 0.00537
Al10 -0.01032 0.00516 -0.00159
P1 -0.00544 -0.00925 0.01498
P2 0.02121 0.02604 0.00601
P3 -0.00364 0.01706 -0.00051
P4 0.01072 -0.00752 0.01003

Al3 moved by -0.00465 -0.01426 0.00001
N1 -0.05761 -0.15086 0.20282
N2 0.00567 0.00240 0.00136
N3 -0.00131 0.00485 0.00155
N4 0.00213 -0.00504 0.00018
N5 -0.00796 -0.00203 -0.00039
N6 0.05353 0.14686 -0.20106
O1 0.00744 0.01157 -0.00481
O2 0.01232 -0.08505 -0.00718
O3 -0.04275 -0.01643 -0.00102
O4 0.00129 0.00455 0.00241
O5 0.00773 0.00265 -0.01073
O6 0.00256 0.01312 -0.00021
O7 0.00192 -0.00143 0.00327
O8 0.00192 -0.00754 0.00443
O9 -0.00411 0.00784 0.00469
O10 0.00556 -0.00498 -0.00110
O11 0.00175 0.00437 -0.00272
O12 0.00876 -0.00751 0.00549
O13 0.00145 0.01438 0.00448
O14 -0.00250 0.00375 -0.00197
O15 -0.01062 -0.03607 -0.00449
O16 -0.00438 0.00713 -0.00434
O17 0.00007 0.00231 0.00090
O18 -0.00422 -0.00262 -0.00322
O19 -0.00669 0.01400 0.00015
O20 -0.00233 -0.00443 0.00663
O21 0.00628 0.01412 0.00386
O22 -0.00940 -0.00384 -0.00369
O23 -0.10332 -0.11800 -0.11545
O24 0.00084 -0.00636 0.00216
Al1 0.00413 -0.03791 0.00030
Al2 0.00006 -0.00393 -0.00439
Al3 0.14798 0.25087 0.15123
Al4 -0.00290 0.00408 -0.00415
Al5 -0.01951 -0.01675 -0.02905
Al6 0.00777 -0.01002 0.00253
Al7 0.01322 -0.01079 -0.00854
Al8 0.01533 -0.00057 0.00619
Al9 -0.00150 0.04936 -0.00705
Al10 -0.00732 -0.01461 -0.00096
P1 -0.00025 0.00689 0.00705
P2 -0.00639 -0.01345 0.00200
P3 -0.00319 -0.01215 0.00848
P4 -0.01146 0.00723 -0.00574

Al3 moved by 0.00462 0.00108 0.01423
N1 -0.05322 -0.13988 0.22112
N2 0.00595 0.00365 0.00337
N3 0.00010 0.00455 0.00076
N4 0.00154 -0.00388 0.00034
N5 -0.00905 -0.00328 -0.00203
N6 0.05040 0.14015 -0.21011
O1 0.00925 0.00587 -0.00455
O2 0.00094 0.00763 0.03898
O3 0.05479 -0.00317 0.02004
O4 -0.00838 0.00645 -0.00556
O5 0.00546 -0.00323 -0.00230
O6 0.00225 0.00262 0.00377
O7 0.00619 -0.00106 -0.00658
O8 -0.00422 -0.00248 -0.01661
O9 -0.00093 0.00140 -0.00109
O10 -0.00449 -0.00115 0.00425
O11 0.00234 -0.00091 -0.00886
O12 0.00349 -0.01866 0.00702
O13 -0.00065 -0.00551 -0.01028
O14 -0.00128 -0.00932 0.01149
O15 0.01399 -0.00294 0.01682
O16 -0.00590 0.01097 -0.01317
O17 0.00127 -0.00041 -0.00368
O18 -0.01014 -0.00239 -0.02066
O19 -0.01468 0.00219 0.00430
O20 0.00287 -0.00770 -0.00380
O21 -0.00844 -0.00102 0.00119
O22 -0.00963 -0.00838 -0.00609
O23 0.14752 0.13819 0.20002
O24 -0.00165 0.00726 -0.00291
Al1 -0.00053 0.00649 -0.00569
Al2 0.00012 0.00220 0.00921
Al3 -0.22360 -0.15918 -0.33289
Al4 -0.00174 0.00822 0.00836
Al5 0.02522 0.02236 0.02915
Al6 -0.00004 -0.01010 0.00182
Al7 0.01549 -0.00511 0.00471
Al8 0.02218 -0.00928 0.04520
Al9 -0.04835 0.02251 -0.00104
Al10 -0.01219 0.00080 -0.00051
P1 0.00184 -0.00056 0.02408
P2 0.00601 0.01167 -0.01050
P3 -0.00062 0.00778 0.00121
P4 0.04050 -0.01337 0.01163

Al3 moved by -0.00462 -0.00108 -0.01423
N1 -0.05880 -0.14826 0.19533
N2 0.00696 0.00337 0.00128
N3 -0.00255 0.00431 0.00227
N4 0.00296 -0.00485 -0.00060
N5 -0.00860 -0.00304 -0.00097
N6 0.05248 0.14389 -0.19766
O1 0.00941 0.01012 -0.00381
O2 -0.00332 -0.01054 -0.03535
O3 -0.05369 0.00186 -0.02000
O4 0.01362 0.00853 0.00340
O5 0.00429 -0.00254 -0.01721
O6 -0.00175 0.00015 -0.00559
O7 0.00724 0.00230 0.01057
O8 0.00532 -0.00170 0.01756
O9 -0.00099 0.00086 0.00104
O10 0.00472 -0.00088 -0.00558
O11 -0.00139 0.00150 0.00336
O12 0.00574 -0.00635 0.00082
O13 0.00232 0.01338 0.00910
O14 -0.00014 -0.00342 -0.00078
O15 -0.01590 0.00474 -0.02296
O16 0.00215 -0.00587 0.00652
O17 -0.00005 -0.00076 0.00516
O18 -0.00214 0.00500 0.00572
O19 -0.01443 0.00643 -0.00491
O20 -0.00461 0.00564 0.00722
O21 0.00670 0.01148 0.00382
O22 -0.00677 -0.01093 0.00031
O23 -0.13359 -0.12280 -0.17889
O24 0.00439 -0.00851 0.00048
Al1 -0.00213 -0.01044 0.01256
Al2 0.00062 -0.01265 -0.00979
Al3 0.21015 0.15075 0.31937
Al4 -0.00193 0.00033 -0.00737
Al5 -0.02484 -0.01747 -0.03892
Al6 0.00210 0.00679 -0.00008
Al7 0.01444 0.00305 -0.02437
Al8 -0.01742 0.00529 -0.04455
Al9 0.05145 -0.01799 -0.00054
Al10 -0.00544 -0.01026 -0.00216
P1 -0.00754 -0.00180 -0.00202
P2 0.00893 0.00077 0.01846
P3 -0.00619 -0.00286 0.00668
P4 -0.04179 0.01337 -0.00697

Al4 moved by 0.01500 -0.00001 -0.00001
N1 -0.05609 -0.14514 0.20793
N2 0.00517 0.00313 0.00088
N3 0.00066 0.00490 0.00114
N4 0.00029 -0.00471 0.00055
N5 -0.00745 -0.00207 -0.00054
N6 0.05265 0.14423 -0.20368
O1 0.00947 0.00827 -0.00407
O2 0.00293 0.00095 0.00279
O3 -0.00118 -0.00111 -0.00067
O4 -0.00211 0.00790 0.00092
O5 0.00488 -0.00281 -0.01316
O6 -0.00176 0.00306 -0.00921
O7 -0.02838 -0.00410 0.01728
O8 -0.00683 0.01617 -0.00289
O9 0.04040 0.00410 -0.01596
O10 -0.00304 -0.00519 -0.00470
O11 0.03600 -0.00233 -0.00121
O12 -0.00343 -0.01257 -0.00575
O13 0.00090 0.00464 -0.00049
O14 -0.00154 -0.00730 0.00756
O15 0.00120 0.00361 0.00241
O16 -0.00188 0.02234 -0.00136
O17 0.01293 0.01693 -0.00270
O18 0.09485 -0.05121 -0.00943
O19 -0.02045 0.00473 0.00051
O20 0.05791 0.02871 0.00823
O21 0.00032 0.00761 0.00244
O22 -0.01444 -0.00677 0.00376
O23 -0.00119 0.00283 0.00178
O24 0.00225 -0.00246 -0.00130
Al1 0.00026 0.00013 -0.01170
Al2 0.07241 0.03470 0.01202
Al3 0.00284 0.00297 -0.00293
Al4 -0.30031 0.02816 -0.02384
Al5 0.00117 -0.00471 0.00049
Al6 -0.01770 -0.03098 0.03240
Al7 0.01612 -0.03762 -0.04575
Al8 0.00959 -0.01895 -0.00678
Al9 -0.02077 0.00709 0.00809
Al10 -0.00936 -0.00274 0.00272
P1 0.05327 -0.02097 0.03733
P2 0.01656 0.00312 0.01404
P3 -0.00149 0.00126 0.00057
P4 0.00433 0.00216 0.00221

Al4 moved by -0.01500 0.00001 0.00001
N1 -0.05601 -0.14295 0.20801
N2 0.00776 0.00390 0.00376
N3 -0.00313 0.00398 0.00189
N4 0.00426 -0.00400 -0.00083
N5 -0.01023 -0.00427 -0.00243
N6 0.05036 0.14007 -0.20420
O1 0.00912 0.00771 -0.00431
O2 -0.00509 -0.00443 0.00053
O3 0.00247 -0.00034 -0.00001
O4 0.00721 0.00715 -0.00296
O5 0.00488 -0.00296 -0.00645
O6 0.00228 -0.00031 0.00735
O7 0.04159 0.00519 -0.01325
O8 0.00795 -0.02029 0.00375
O9 -0.04189 -0.00128 0.01505
O10 0.00338 0.00318 0.00350
O11 -0.03501 0.00417 -0.00268
O12 0.01262 -0.01248 0.01355
O13 0.00086 0.00314 -0.00076
O14 0.00009 -0.00544 0.00318
O15 -0.00395 -0.00305 -0.00350
O16 -0.00184 -0.01709 -0.00530
O17 -0.00663 -0.01964 0.00462
O18 -0.11683 0.06104 -0.00781
O19 -0.00864 0.00392 -0.00114
O20 -0.05877 -0.02877 -0.00407
O21 -0.00209 0.00282 0.00255
O22 -0.00196 -0.01253 -0.00949
O23 0.00330 0.00061 0.00683
O24 0.00051 0.00107 -0.00102
Al1 -0.00270 -0.00423 0.01849
Al2 -0.07050 -0.04431 -0.01211
Al3 -0.00379 0.00296 -0.00096
Al4 0.29954 -0.02951 0.02514
Al5 -0.00111 0.00932 -0.01045
Al6 0.01939 0.02750 -0.03054
Al7 0.01366 0.03515 0.02579
Al8 -0.00490 0.01473 0.00793
Al9 0.02371 -0.00280 -0.01030
Al10 -0.00820 -0.00666 -0.00527
P1 -0.05926 0.01906 -0.01532
P2 -0.00167 0.00934 -0.00599
P3 -0.00528 0.00368 0.00731
P4 -0.00544 -0.00227 0.00185

Al4 moved by 0.00465 0.01426 -0.00001
N1 -0.05612 -0.14428 0.20492
N2 0.00503 0.00276 0.00213
N3 -0.00074 0.00551 0.00132
N4 0.00280 -0.00502 0.00008
N5 -0.00732 -0.00151 -0.00198
N6 0.05363 0.14330 -0.20329
O1 0.00418 0.00287 -0.00707
O2 0.00468 0.00773 -0.00581
O3 0.00000 -0.00277 -0.00149
O4 -0.00323 -0.00094 -0.00424
O5 0.00552 -0.00042 -0.01892
O6 0.00384 0.00205 -0.00094
O7 0.00728 0.00327 0.00543
O8 0.00139 -0.00675 0.00211
O9 0.01747 0.06168 -0.04324
O10 -0.00791 -0.01108 -0.00824
O11 0.01656 0.08344 0.06887
O12 -0.00144 -0.00111 -0.00571
O13 0.00538 -0.00951 -0.00583
O14 -0.00221 -0.00645 0.01025
O15 0.00426 -0.00596 -0.00421
O16 0.00403 -0.00523 -0.00066
O17 0.01767 0.04397 0.00354
O18 -0.02826 0.04353 -0.00764
O19 -0.01988 0.00785 0.00039
O20 0.04867 0.10511 0.02080
O21 -0.00231 0.00016 0.00233
O22 -0.00790 -0.00968 -0.00354
O23 0.00043 -0.00159 0.00292
O24 -0.00039 -0.01448 0.00165
Al1 0.00811 -0.02038 -0.01283
Al2 0.05636 -0.02823 0.01164
Al3 -0.00127 0.00380 0.00225
Al4 -0.07163 -0.36992 -0.05890
Al5 -0.00122 0.01280 -0.00551
Al6 -0.02980 0.02489 -0.01722
Al7 -0.01702 0.01128 -0.00684
Al8 0.00000 0.01090 -0.00269
Al9 -0.01349 0.03545 0.04046
Al10 -0.00438 0.01027 0.02015
P1 -0.00864 0.00274 0.00205
P2 0.00838 -0.00572 0.01281
P3 0.00168 0.00808 0.00487
P4 0.00782 0.01762 0.00577

Al4 moved by -0.00465 -0.01426 0.00001
N1 -0.05596 -0.14379 0.21100
N2 0.00788 0.00423 0.00252
N3 -0.00172 0.00329 0.00170
N4 0.00172 -0.00366 -0.00035
N5 -0.01032 -0.00478 -0.00100
N6 0.04937 0.14096 -0.20456
O1 0.01447 0.01309 -0.00128
O2 -0.00673 -0.01121 0.00907
O3 0.00128 0.00135 0.00080
O4 0.00831 0.01604 0.00223
O5 0.00423 -0.00536 -0.00064
O6 -0.00331 0.00066 -0.00085
O7 0.00600 -0.00204 -0.00139
O8 -0.00027 0.00275 -0.00118
O9 -0.01954 -0.06053 0.04653
O10 0.00822 0.00907 0.00704
O11 -0.01505 -0.08592 -0.07982
O12 0.01062 -0.02390 0.01359
O13 -0.00367 0.01728 0.00462
O14 0.00078 -0.00630 0.00049
O15 -0.00694 0.00652 0.00310
O16 -0.00783 0.01035 -0.00599
O17 -0.01669 -0.04510 -0.00206
O18 0.01620 -0.04150 -0.00720
O19 -0.00919 0.00078 -0.00100
O20 -0.04413 -0.09656 -0.01309
O21 0.00055 0.01024 0.00265
O22 -0.00845 -0.00968 -0.00227
O23 0.00167 0.00505 0.00567
O24 0.00312 0.01316 -0.00400
Al1 -0.01070 0.01630 0.01957
Al2 -0.05511 0.01762 -0.01212
Al3 0.00032 0.00212 -0.00610
Al4 0.06022 0.37261 0.05716
Al5 0.00130 -0.00825 -0.00442
Al6 0.03226 -0.02813 0.01924
Al7 0.04711 -0.01315 -0.01290
Al8 0.00468 -0.01520 0.00378
Al9 0.01641 -0.03065 -0.04213
Al10 -0.01316 -0.01971 -0.02298
P1 0.00310 -0.00525 0.02009
P2 0.00648 0.01821 -0.00486
P3 -0.00855 -0.00307 0.00304
P4 -0.00890 -0.01780 -0.00173

Al4 moved by 0.00462 0.00108 0.01423
N1 -0.05704 -0.14347 0.20545
N2 0.00513 0.00412 0.00142
N3 -0.00112 0.00533 0.00116
N4 0.00189 -0.00561 -0.00016
N5 -0.00796 -0.00406 -0.00004
N6 0.05343 0.14224 -0.20213
O1 -0.00026 0.00509 -0.01084
O2 0.00786 -0.01408 -0.00994
O3 -0.00223 0.00119 -0.00421
O4 -0.00278 0.00802 0.00231
O5 0.00778 -0.00289 -0.02836
O6 -0.00577 0.00143 -0.00712
O7 -0.01164 -0.00091 0.01308
O8 -0.00200 0.00675 0.00206
O9 -0.00944 -0.03805 0.10277
O10 -0.00318 -0.00354 -0.00389
O11 0.02142 0.07256 0.12349
O12 -0.00069 -0.01061 -0.00193
O13 0.00874 -0.01108 -0.00948
O14 -0.00197 -0.00088 -0.00950
O15 0.00299 -0.00196 0.00354
O16 -0.00027 0.00718 0.00628
O17 0.00250 0.01139 0.04197
O18 0.03479 -0.01796 0.02006
O19 -0.00688 0.00488 -0.00685
O20 0.02482 0.03492 0.04366
O21 -0.00001 0.00652 -0.00088
O22 -0.00760 -0.00934 -0.00269
O23 -0.00027 -0.00096 -0.00273
O24 0.00001 0.00912 -0.00293
Al1 -0.02128 -0.00070 0.04308
Al2 0.04665 0.00515 -0.01139
Al3 -0.00287 0.00877 0.00657
Al4 -0.11557 -0.06102 -0.37818
Al5 -0.00218 0.00481 0.00144
Al6 0.02679 -0.04392 0.00253
Al7 -0.02307 0.00813 -0.03358
Al8 0.00504 -0.00832 -0.01057
Al9 -0.00648 0.03410 0.01310
Al10 -0.00184 0.01463 0.03411
P1 0.03155 -0.01602 0.02397
P2 0.00517 0.00741 0.02391
P3 0.00281 -0.00409 0.01753
P4 0.00500 -0.00429 0.00383

Al4 moved by -0.00462 -0.00108 -0.01423
N1 -0.05503 -0.14460 0.21045
N2 0.00782 0.00288 0.00323
N3 -0.00132 0.00354 0.00186
N4 0.00262 -0.00310 -0.00010
N5 -0.00973 -0.00226 -0.00294
N6 0.04955 0.14203 -0.20571
O1 0.01891 0.01091 0.00246
O2 -0.00986 0.01041 0.01317
O3 0.00353 -0.00264 0.00356
O4 0.00787 0.00706 -0.00429
O5 0.00195 -0.00285 0.00886
O6 0.00627 0.00132 0.00535
O7 0.02501 0.00214 -0.00920
O8 0.00310 -0.01083 -0.00124
O9 0.00602 0.03570 -0.09576
O10 0.00350 0.00149 0.00272
O11 -0.01983 -0.08024 -0.13771
O12 0.00986 -0.01445 0.00988
O13 -0.00701 0.01887 0.00822
O14 0.00055 -0.01180 0.02018
O15 -0.00572 0.00249 -0.00454
O16 -0.00348 -0.00208 -0.01295
O17 -0.00089 -0.01270 -0.04014
O18 -0.04797 0.02129 -0.03470
O19 -0.02219 0.00378 0.00625
O20 -0.02540 -0.03469 -0.03974
O21 -0.00174 0.00391 0.00584
O22 -0.00877 -0.01000 -0.00314
O23 0.00237 0.00438 0.01131
O24 0.00275 -0.01045 0.00063
Al1 0.01842 -0.00361 -0.03600
Al2 -0.04563 -0.01544 0.01044
Al3 0.00187 -0.00273 -0.01048
Al4 0.11209 0.07991 0.37988
Al5 0.00226 -0.00024 -0.01134
Al6 -0.02464 0.04026 -0.00098
Al7 0.05297 -0.01014 0.01412
Al8 -0.00033 0.00407 0.01168
Al9 0.00938 -0.02919 -0.01529
Al10 -0.01570 -0.02439 -0.03689
P1 -0.03741 0.01379 -0.00156
P2 0.00976 0.00505 -0.01601
P3 -0.00967 0.00902 -0.00955
P4 -0.00608 0.00416 0.00013

Al5 moved by 0.01500 -0.00001 -0.00001
N1 -0.05698 -0.14380 0.20564
N2 0.00672 0.00416 0.00038
N3 -0.00123 0.00428 0.00173
N4 0.00234 -0.00417 -0.00011
N5 -0.00839 -0.00413 0.00159
N6 0.05207 0.14196 -0.20212
O1 -0.01902 0.00065 -0.00971
O2 -0.00036 -0.01071 -0.00175
O3 -0.00707 0.00048 -0.00270
O4 0.00274 0.00774 -0.00225
O5 0.00205 0.00047 -0.01366
O6 -0.00082 0.00301 -0.00258
O7 0.01307 0.00279 -0.00071
O8 0.02858 -0.00156 0.00969
O9 -0.00121 0.00000 0.00218
O10 0.00294 0.00108 0.00122
O11 -0.00575 0.00816 0.00301
O12 0.00522 -0.01177 0.00274
O13 0.07352 -0.05978 -0.01883
O14 -0.00704 -0.02689 0.01586
O15 -0.00296 -0.00089 -0.00854
O16 0.00191 0.00111 0.00038
O17 0.00236 -0.00016 0.00043
O18 -0.00870 0.00236 -0.00940
O19 -0.01001 0.00348 -0.00013
O20 -0.00068 -0.00111 0.00186
O21 0.14584 0.04636 -0.04325
O22 0.00308 -0.02782 -0.01736
O23 0.10514 0.07338 0.10634
O24 -0.00119 0.00081 0.00116
Al1 -0.00582 0.00660 -0.00545
Al2 -0.00083 -0.00495 0.00081
Al3 0.01583 0.01825 0.01785
Al4 -0.00074 0.00258 -0.00212
Al5 -0.39165 -0.06470 -0.06445
Al6 0.00435 -0.00171 -0.00057
Al7 -0.00795 -0.00842 -0.01920
Al8 -0.00048 0.00123 0.00777
Al9 -0.00330 0.00355 0.00335
Al10 0.02018 -0.02396 -0.00205
P1 -0.00606 -0.01143 0.01401
P2 0.00355 0.00333 0.00885
P3 0.05077 0.07642 0.02083
P4 0.00595 -0.00629 -0.00079

Al5 moved by -0.01500 0.00001 0.00001
N1 -0.05509 -0.14425 0.21023
N2 0.00617 0.00291 0.00427
N3 -0.00121 0.00460 0.00128
N4 0.00215 -0.00457 -0.00014
N5 -0.00917 -0.00219 -0.00467
N6 0.05093 0.14228 -0.20570
O1 0.03774 0.01527 0.00141
O2 -0.00173 0.00709 0.00501
O3 0.00832 -0.00190 0.00207
O4 0.00229 0.00734 0.00027
O5 0.00767 -0.00624 -0.00588
O6 0.00132 -0.00028 0.00079
O7 0.00028 -0.00157 0.00474
O8 -0.02755 -0.00254 -0.00890
O9 -0.00072 0.00228 -0.00217
O10 -0.00257 -0.00310 -0.00243
O11 0.00664 -0.00750 -0.00845
O12 0.00399 -0.01329 0.00516
O13 -0.07219 0.07085 0.01859
O14 0.00559 0.01415 -0.00514
O15 0.00022 0.00144 0.00743
O16 -0.00568 0.00407 -0.00700
O17 -0.00114 -0.00101 0.00107
O18 -0.00347 0.00016 -0.00548
O19 -0.01906 0.00516 -0.00048
O20 -0.00107 -0.00094 0.00158
O21 -0.13475 -0.02927 0.04397
O22 -0.01940 0.00833 0.01147
O23 -0.10458 -0.07366 -0.10306
O24 0.00393 -0.00214 -0.00345
Al1 0.00312 -0.01062 0.01225
Al2 0.00167 -0.00544 -0.00141
Al3 -0.01668 -0.01244 -0.02193
Al4 -0.00302 0.00599 0.00305
Al5 0.38026 0.06249 0.06390
Al6 -0.00225 -0.00160 0.00222
Al7 0.03773 0.00623 -0.00052
Al8 0.00521 -0.00547 -0.00677
Al9 0.00610 0.00098 -0.00535
Al10 -0.03766 0.01479 -0.00053
P1 0.00040 0.00929 0.00800
P2 0.01139 0.00917 -0.00090
P3 -0.05710 -0.07098 -0.01321
P4 -0.00704 0.00613 0.00474

Al5 moved by 0.00465 0.01426 -0.00001
N1 -0.05603 -0.14319 0.20668
N2 0.00724 0.00203 0.00133
N3 -0.00078 0.00411 0.00153
N4 0.00177 -0.00397 0.00028
N5 -0.00853 -0.00166 0.00021
N6 0.05224 0.14234 -0.20243
O1 -0.00007 0.00252 -0.00651
O2 -0.00174 -0.01334 -0.00041
O3 -0.00696 0.00037 -0.00336
O4 0.00076 0.01096 0.00167
O5 0.00592 -0.01050 -0.00121
O6 0.00130 0.00291 0.00119
O7 -0.00108 -0.00317 0.01037
O8 0.00541 0.03239 -0.01133
O9 0.00016 -0.00247 0.00159
O10 0.00396 0.00163 -0.00227
O11 0.00486 -0.01629 -0.01171
O12 0.00577 -0.01775 0.00904
O13 -0.04607 0.13296 0.03518
O14 -0.00435 -0.02192 0.01681
O15 -0.00247 0.00121 -0.00531
O16 -0.00382 0.00994 -0.01413
O17 -0.00061 -0.00636 -0.00210
O18 0.00152 -0.00478 0.00304
O19 -0.01335 -0.00038 0.00459
O20 0.00120 -0.00445 0.00186
O21 0.08858 0.05544 -0.02511
O22 -0.01321 -0.02659 -0.01129
O23 0.10300 0.11893 0.13052
O24 0.00156 0.00665 -0.00100
Al1 -0.00117 0.01193 -0.00666
Al2 0.00429 0.00244 -0.00649
Al3 0.01781 0.02244 0.01861
Al4 -0.00814 0.01645 0.00339
Al5 -0.17842 -0.41104 -0.14157
Al6 -0.00031 -0.00163 0.00258
Al7 0.01336 0.02870 0.02337
Al8 0.00694 -0.02153 -0.00739
Al9 -0.00353 0.00571 0.00368
Al10 -0.02617 0.01866 -0.00307
P1 -0.00305 0.02249 -0.01068
P2 0.00335 0.01190 -0.00912
P3 0.04833 0.05995 0.00341
P4 0.00051 -0.01410 0.00218

Al5 moved by -0.00465 -0.01426 0.00001
N1 -0.05603 -0.14483 0.20917
N2 0.00566 0.00500 0.00329
N3 -0.00166 0.00476 0.00150
N4 0.00272 -0.00477 -0.00055
N5 -0.00909 -0.00467 -0.00321
N6 0.05073 0.14187 -0.20538
O1 0.01873 0.01357 -0.00179
O2 -0.00035 0.00973 0.00371
O3 0.00819 -0.00182 0.00266
O4 0.00429 0.00409 -0.00369
O5 0.00385 0.00473 -0.01832
O6 -0.00078 -0.00014 -0.00299
O7 0.01455 0.00432 -0.00647
O8 -0.00392 -0.03706 0.01358
O9 -0.00211 0.00477 -0.00158
O10 -0.00364 -0.00369 0.00103
O11 -0.00394 0.01699 0.00626
O12 0.00346 -0.00732 -0.00114
O13 0.04281 -0.11871 -0.03362
O14 0.00288 0.00929 -0.00613
O15 -0.00026 -0.00069 0.00418
O16 0.00008 -0.00475 0.00744
O17 0.00184 0.00519 0.00358
O18 -0.01378 0.00724 -0.01816
O19 -0.01570 0.00900 -0.00515
O20 -0.00296 0.00235 0.00160
O21 -0.08401 -0.04319 0.02812
O22 -0.00328 0.00725 0.00555
O23 -0.10667 -0.11884 -0.13079
O24 0.00119 -0.00795 -0.00133
Al1 -0.00147 -0.01598 0.01346
Al2 -0.00351 -0.01279 0.00593
Al3 -0.01890 -0.01642 -0.02275
Al4 0.00447 -0.00789 -0.00245
Al5 0.18222 0.41079 0.13849
Al6 0.00240 -0.00173 -0.00088
Al7 0.01632 -0.03059 -0.04272
Al8 -0.00222 0.01728 0.00839
Al9 0.00639 -0.00111 -0.00572
Al10 0.00848 -0.02816 0.00050
P1 -0.00261 -0.02456 0.03318
P2 0.01147 0.00058 0.01701
P3 -0.05429 -0.05513 0.00420
P4 -0.00158 0.01395 0.00191

Al5 moved by 0.00462 0.00108 0.01423
N1 -0.05735 -0.14534 0.20249
N2 0.00684 0.00476 0.00287
N3 -0.00131 0.00450 0.00149
N4 0.00241 -0.00424 0.00023
N5 -0.00828 -0.00386 -0.00183
N6 0.05109 0.14130 -0.19985
O1 0.01167 0.01070 -0.00098
O2 -0.00101 -0.01147 -0.00652
O3 -0.00783 -0.00114 -0.00843
O4 0.00884 0.00570 -0.01523
O5 0.00408 -0.00398 -0.00527
O6 -0.00257 0.00412 -0.00461
O7 0.01994 0.01002 -0.00467
O8 0.01555 0.00815 0.06763
O9 -0.00010 0.00074 -0.00457
O10 0.00665 -0.00177 -0.00796
O11 -0.00084 0.00029 -0.00203
O12 0.00375 -0.01084 0.00030
O13 -0.00239 0.03902 0.04251
O14 -0.00047 -0.01018 0.01042
O15 -0.00657 -0.00030 -0.02042
O16 0.00142 -0.00591 -0.01470
O17 0.00189 -0.00251 -0.00224
O18 -0.01536 0.01102 -0.01590
O19 -0.01534 0.00672 -0.00144
O20 -0.00098 -0.00328 -0.00302
O21 0.00996 0.01162 0.02465
O22 -0.01203 -0.01139 0.00304
O23 0.13180 0.11845 0.19612
O24 0.00366 0.00260 -0.00650
Al1 -0.00489 0.00261 0.00479
Al2 -0.00420 -0.00530 0.00952
Al3 0.02251 0.02725 0.03226
Al4 0.00318 0.00249 0.00480
Al5 -0.17884 -0.15791 -0.36192
Al6 0.00028 0.00027 0.01193
Al7 0.01092 0.02055 -0.00560
Al8 0.00375 0.00000 0.04612
Al9 0.00140 0.00761 0.01523
Al10 -0.01001 -0.00720 -0.01002
P1 -0.00514 -0.05615 0.01217
P2 0.01242 -0.00082 0.00398
P3 0.00853 0.00624 -0.00860
P4 -0.00703 -0.00315 0.01970

Al5 moved by -0.00462 -0.00108 -0.01423
N1 -0.05467 -0.14263 0.21328
N2 0.00605 0.00225 0.00176
N3 -0.00113 0.00437 0.00154
N4 0.00209 -0.00450 -0.00049
N5 -0.00935 -0.00245 -0.00115
N6 0.05188 0.14291 -0.20788
O1 0.00702 0.00535 -0.00735
O2 -0.00106 0.00794 0.00976
O3 0.00906 -0.00027 0.00769
O4 -0.00377 0.00939 0.01318
O5 0.00567 -0.00179 -0.01436
O6 0.00309 -0.00146 0.00280
O7 -0.00646 -0.00876 0.00865
O8 -0.01300 -0.01576 -0.06033
O9 -0.00183 0.00153 0.00457
O10 -0.00641 -0.00023 0.00676
O11 0.00177 0.00037 -0.00337
O12 0.00546 -0.01422 0.00758
O13 0.00422 -0.03205 -0.04464
O14 -0.00094 -0.00242 0.00017
O15 0.00385 0.00091 0.01935
O16 -0.00510 0.01090 0.00795
O17 -0.00066 0.00128 0.00378
O18 0.00315 -0.00852 0.00099
O19 -0.01375 0.00186 0.00081
O20 -0.00077 0.00123 0.00652
O21 -0.01313 -0.00189 -0.01939
O22 -0.00437 -0.00791 -0.00867
O23 -0.14172 -0.12726 -0.20104
O24 -0.00091 -0.00392 0.00415
Al1 0.00226 -0.00668 0.00213
Al2 0.00500 -0.00509 -0.01015
Al3 -0.02381 -0.02176 -0.03633
Al4 -0.00690 0.00608 -0.00392
Al5 0.19116 0.18065 0.35975
Al6 0.00175 -0.00350 -0.01020
Al7 0.01888 -0.02233 -0.01427
Al8 0.00096 -0.00445 -0.04458
Al9 0.00146 -0.00319 -0.01733
Al10 -0.00753 -0.00237 0.00745
P1 -0.00056 0.05349 0.00997
P2 0.00247 0.01344 0.00406
P3 -0.01551 -0.00160 0.01632
P4 0.00607 0.00302 -0.01559

Al6 moved by 0.01500 -0.00001 -0.00001
N1 -0.05601 -0.14411 0.20850
N2 0.00650 0.00360 0.00240
N3 0.00024 0.00552 0.00131
N4 0.00323 -0.00548 0.00069
N5 -0.00884 -0.00316 -0.00172
N6 0.05193 0.14222 -0.20334
O1 0.01224 0.00836 -0.00404
O2 -0.00584 0.00855 0.00588
O3 0.01058 -0.01416 0.00649
O4 0.00713 -0.00445 -0.00983
O5 0.00189 -0.01317 -0.02862
O6 0.12607 0.00909 0.09921
O7 0.00299 -0.00198 0.00389
O8 -0.00081 0.00232 0.00156
O9 0.08245 -0.03765 -0.00629
O10 -0.00778 -0.01011 -0.00087
O11 0.00978 0.00157 -0.01032
O12 0.00033 -0.03207 0.00696
O13 0.00145 0.00399 0.00084
O14 -0.00207 -0.00788 0.01726
O15 -0.00431 0.00756 -0.00284
O16 0.03809 -0.01697 -0.02769
O17 0.03689 -0.00814 0.00649
O18 -0.01174 0.00635 -0.01445
O19 -0.04225 -0.00119 0.00024
O20 0.00732 -0.00335 -0.00421
O21 -0.00268 0.00544 0.00557
O22 -0.01250 -0.00880 0.00350
O23 0.00037 0.00504 0.00453
O24 0.05432 0.03364 -0.02985
Al1 0.02846 -0.01840 -0.02630
Al2 0.00161 0.01724 -0.00593
Al3 -0.00375 -0.00313 -0.00152
Al4 -0.02029 -0.02222 0.03563
Al5 0.00333 -0.00022 -0.00662
Al6 -0.36131 0.01835 -0.05212
Al7 0.00308 0.00011 -0.03314
Al8 -0.00195 -0.02022 0.00121
Al9 0.00548 -0.00220 0.00224
Al10 -0.01197 -0.00532 0.01118
P1 0.00219 -0.00299 0.01345
P2 0.05808 0.05810 0.03830
P3 -0.00285 0.00381 -0.00750
P4 0.00091 0.04649 -0.00022

Al6 moved by -0.01500 0.00001 0.00001
N1 -0.05607 -0.14397 0.20745
N2 0.00646 0.00343 0.00224
N3 -0.00264 0.00330 0.00170
N4 0.00121 -0.00320 -0.00093
N5 -0.00885 -0.00317 -0.00126
N6 0.05107 0.14206 -0.20457
O1 0.00640 0.00763 -0.00432
O2 0.00375 -0.01206 -0.00256
O3 -0.00926 0.01271 -0.00717
O4 -0.00208 0.01948 0.00782
O5 0.00783 0.00746 0.00910
O6 -0.11805 -0.00461 -0.09248
O7 0.01048 0.00322 0.00011
O8 0.00194 -0.00650 -0.00066
O9 -0.09064 0.04595 0.00685
O10 0.00799 0.00799 -0.00038
O11 -0.00891 -0.00101 0.00487
O12 0.00890 0.00694 0.00097
O13 0.00021 0.00388 -0.00210
O14 0.00063 -0.00484 -0.00664
O15 0.00162 -0.00696 0.00177
O16 -0.04210 0.02182 0.02070
O17 -0.03528 0.00735 -0.00526
O18 -0.00048 -0.00379 -0.00048
O19 0.01329 0.00982 -0.00089
O20 -0.00911 0.00130 0.00770
O21 0.00092 0.00499 -0.00061
O22 -0.00384 -0.01053 -0.00932
O23 0.00175 -0.00158 0.00406
O24 -0.05278 -0.03781 0.02927
Al1 -0.03119 0.01464 0.03321
Al2 -0.00088 -0.02761 0.00523
Al3 0.00278 0.00905 -0.00233
Al4 0.01679 0.03094 -0.03472
Al5 -0.00327 0.00479 -0.00328
Al6 0.36337 -0.02717 0.04274
Al7 0.02663 -0.00223 0.01382
Al8 0.00650 0.01611 -0.00012
Al9 -0.00258 0.00665 -0.00428
Al10 -0.00563 -0.00417 -0.01387
P1 -0.00792 0.00061 0.00860
P2 -0.04302 -0.04548 -0.02982
P3 -0.00398 0.00111 0.01547
P4 -0.00199 -0.04660 0.00433

Al6 moved by 0.00465 0.01426 -0.00001
N1 -0.05527 -0.14495 0.20831
N2 0.00606 0.00325 0.00250
N3 -0.00149 0.00611 0.00141
N4 0.00337 -0.00648 0.00042
N5 -0.00853 -0.00291 -0.00185
N6 0.05114 0.14263 -0.20275
O1 0.01075 0.01147 -0.00454
O2 0.00052 -0.01363 0.00079
O3 0.01334 -0.02107 0.01075
O4 0.00203 -0.01874 -0.01014
O5 0.00439 -0.00480 -0.01923
O6 0.05097 0.02448 0.04123
O7 -0.00107 -0.00785 0.00684
O8 0.00102 -0.01277 -0.00418
O9 -0.01647 0.04921 0.00104
O10 -0.01816 -0.02125 -0.00122
O11 0.00946 0.01023 0.00722
O12 -0.00297 -0.02477 -0.00012
O13 -0.00302 0.00966 -0.00695
O14 -0.00023 -0.00104 -0.00099
O15 0.00744 -0.00770 0.00142
O16 -0.00651 0.07439 0.02652
O17 0.01042 0.02257 0.01615
O18 -0.00210 -0.00385 -0.00337
O19 -0.02060 0.00340 -0.00371
O20 0.00257 -0.02076 -0.00297
O21 -0.00027 0.01004 0.00510
O22 -0.00891 -0.00297 -0.00250
O23 0.00187 0.00141 0.00647
O24 0.05248 0.06523 -0.04040
Al1 -0.00958 0.00306 0.01818
Al2 0.01823 0.04226 -0.00343
Al3 -0.01132 0.01264 -0.00793
Al4 -0.03563 0.03160 -0.02461
Al5 0.00101 0.00159 -0.00358
Al6 -0.08769 -0.31648 -0.05134
Al7 0.01212 -0.05014 -0.01921
Al8 -0.01384 0.03075 0.01708
Al9 0.00293 0.01965 0.00541
Al10 -0.00891 -0.01394 0.00288
P1 -0.00089 0.00676 0.00675
P2 0.04160 0.02921 0.03588
P3 -0.00576 -0.00825 0.00476
P4 0.01545 0.09264 -0.01214

Al6 moved by -0.00465 -0.01426 0.00001
N1 -0.05682 -0.14313 0.20763
N2 0.00689 0.00378 0.00213
N3 -0.00093 0.00275 0.00163
N4 0.00111 -0.00223 -0.00067
N5 -0.00915 -0.00343 -0.00113
N6 0.05186 0.14165 -0.20515
O1 0.00788 0.00451 -0.00383
O2 -0.00260 0.01016 0.00250
O3 -0.01206 0.01969 -0.01150
O4 0.00302 0.03390 0.00814
O5 0.00536 -0.00085 -0.00026
O6 -0.04988 -0.02253 -0.04228
O7 0.01450 0.00910 -0.00278
O8 0.00009 0.00860 0.00512
O9 0.01351 -0.04659 -0.00107
O10 0.01843 0.01910 -0.00006
O11 -0.00845 -0.00961 -0.01273
O12 0.01202 -0.00015 0.00785
O13 0.00471 -0.00182 0.00572
O14 -0.00121 -0.01169 0.01171
O15 -0.01024 0.00825 -0.00248
O16 0.00390 -0.07066 -0.03543
O17 -0.00789 -0.02082 -0.01687
O18 -0.01014 0.00646 -0.01158
O19 -0.00841 0.00536 0.00311
O20 -0.00427 0.01867 0.00648
O21 -0.00150 0.00036 -0.00013
O22 -0.00748 -0.01635 -0.00328
O23 0.00023 0.00203 0.00212
O24 -0.05575 -0.07467 0.04346
Al1 0.00693 -0.00726 -0.01140
Al2 -0.01728 -0.05239 0.00249
Al3 0.01047 -0.00672 0.00410
Al4 0.03151 -0.02307 0.02533
Al5 -0.00094 0.00300 -0.00634
Al6 0.09420 0.32113 0.05117
Al7 0.01765 0.04791 -0.00014
Al8 0.01884 -0.03509 -0.01628
Al9 -0.00011 -0.01514 -0.00744
Al10 -0.00871 0.00449 -0.00556
P1 -0.00477 -0.00916 0.01530
P2 -0.02647 -0.01736 -0.02751
P3 -0.00103 0.01324 0.00316
P4 -0.01705 -0.09352 0.01673

Al6 moved by 0.00462 0.00108 0.01423
N1 -0.05616 -0.14293 0.20692
N2 0.00633 0.00347 0.00232
N3 -0.00108 0.00585 0.00129
N4 0.00358 -0.00581 -0.00002
N5 -0.00868 -0.00335 -0.00136
N6 0.05236 0.14155 -0.20277
O1 0.00967 0.00761 -0.01116
O2 -0.00283 -0.00253 0.00517
O3 0.00037 0.00167 0.00008
O4 -0.00296 0.00730 0.01054
O5 0.00154 -0.01172 -0.03400
O6 0.13428 0.01187 0.13282
O7 0.01049 0.00351 0.00038
O8 0.00133 -0.00923 -0.00532
O9 0.01688 -0.00722 0.04199
O10 0.00507 0.00420 0.00078
O11 -0.00609 0.00471 -0.02001
O12 0.00276 -0.03458 0.01896
O13 -0.00150 0.00194 -0.01398
O14 0.00282 -0.00494 -0.00509
O15 0.00087 -0.00176 0.00935
O16 -0.01050 0.04042 0.08008
O17 0.01344 0.01910 0.02993
O18 -0.00695 0.00214 -0.00588
O19 -0.03836 -0.00524 -0.00304
O20 -0.00277 0.00775 0.00814
O21 0.00134 0.00604 -0.00225
O22 0.00000 -0.01050 -0.01571
O23 -0.00110 0.00339 -0.00011
O24 -0.00701 -0.01267 0.03243
Al1 -0.00006 0.00726 -0.00495
Al2 -0.00949 -0.01678 -0.02241
Al3 0.00351 -0.00165 -0.00296
Al4 0.02012 -0.02885 0.00293
Al5 -0.00025 0.00363 0.00600
Al6 -0.16334 -0.05580 -0.37881
Al7 -0.00507 -0.00984 0.06005
Al8 -0.00224 0.02726 -0.01043
Al9 -0.00067 0.00101 -0.00806
Al10 -0.00356 -0.00441 0.02616
P1 -0.00384 0.00144 0.01216
P2 0.06023 0.07259 0.04004
P3 -0.01110 0.00015 0.02512
P4 -0.00144 -0.01614 -0.00534

Al6 moved by -0.00462 -0.00108 -0.01423
N1 -0.05591 -0.14515 0.20904
N2 0.00662 0.00356 0.00232
N3 -0.00135 0.00301 0.00174
N4 0.00090 -0.00290 -0.00023
N5 -0.00901 -0.00299 -0.00162
N6 0.05063 0.14273 -0.20513
O1 0.00904 0.00839 0.00276
O2 0.00072 -0.00097 -0.00182
O3 0.00099 -0.00320 -0.00068
O4 0.00804 0.00768 -0.01262
O5 0.00809 0.00596 0.01456
O6 -0.12090 -0.00682 -0.12504
O7 0.00298 -0.00227 0.00359
O8 -0.00021 0.00505 0.00620
O9 -0.01821 0.00915 -0.04181
O10 -0.00485 -0.00636 -0.00201
O11 0.00707 -0.00433 0.01471
O12 0.00641 0.00938 -0.01098
O13 0.00312 0.00601 0.01280
O14 -0.00414 -0.00781 0.01575
O15 -0.00359 0.00231 -0.01042
O16 0.00926 -0.03950 -0.09116
O17 -0.01194 -0.01966 -0.02944
O18 -0.00527 0.00042 -0.00911
O19 0.00932 0.01395 0.00248
O20 0.00102 -0.00980 -0.00470
O21 -0.00308 0.00442 0.00723
O22 -0.01637 -0.00883 0.00986
O23 0.00320 0.00010 0.00873
O24 0.00998 0.01173 -0.03532
Al1 -0.00260 -0.01133 0.01149
Al2 0.01023 0.00637 0.02174
Al3 -0.00447 0.00756 -0.00099
Al4 -0.02389 0.03796 -0.00166
Al5 0.00035 0.00085 -0.01592
Al6 0.14747 0.05328 0.37737
Al7 0.03581 0.00785 -0.08080
Al8 0.00696 -0.03139 0.01163
Al9 0.00357 0.00348 0.00600
Al10 -0.01409 -0.00515 -0.02892
P1 -0.00189 -0.00383 0.00994
P2 -0.04455 -0.05998 -0.03188
P3 0.00416 0.00474 -0.01708
P4 0.00037 0.01628 0.00933

Al7 moved by 0.01500 -0.00001 -0.00001
N1 -0.05969 -0.14322 0.20818
N2 0.00589 0.00385 0.00194
N3 -0.00024 0.00506 0.00231
N4 0.00290 -0.00549 0.00014
N5 -0.00824 -0.00394 -0.00104
N6 0.05516 0.14222 -0.20516
O1 -0.02347 0.00832 -0.00384
O2 -0.00154 -0.00290 0.00351
O3 0.00030 -0.00049 -0.00015
O4 0.00276 0.00822 -0.00085
O5 0.00465 -0.00177 -0.02264
O6 0.00009 -0.00017 -0.00344
O7 0.00243 -0.00301 0.00273
O8 0.00271 -0.00218 0.00045
O9 0.00106 0.00268 0.00956
O10 0.00027 -0.00020 -0.00009
O11 0.04615 -0.00058 0.00622
O12 0.00557 -0.01186 0.00247
O13 0.05013 0.00349 0.00972
O14 -0.00852 -0.01025 0.02868
O15 -0.00009 -0.00007 -0.00009
O16 0.02898 -0.00059 -0.00626
O17 0.03868 0.00590 0.00806
O18 -0.01543 0.00877 -0.00801
O19 -0.01006 0.00389 -0.00086
O20 0.00137 -0.00120 0.00383
O21 0.00568 0.02363 0.01417
O22 0.13546 0.00167 -0.05565
O23 0.00163 -0.00237 0.00126
O24 0.00135 -0.00083 -0.00103
Al1 -0.00349 0.00114 -0.00757
Al2 -0.00161 -0.00037 0.00424
Al3 0.00037 0.00451 -0.00178
Al4 -0.00057 -0.02967 -0.03729
Al5 -0.02285 0.00814 -0.00216
Al6 -0.01056 -0.00070 -0.01715
Al7 -0.34194 0.00812 0.03523
Al8 -0.00072 -0.00498 0.00217
Al9 0.00146 0.00065 -0.00205
Al10 0.04900 0.01189 0.05921
P1 0.00813 -0.00084 0.01381
P2 0.00263 0.00846 0.01367
P3 0.05385 -0.03140 -0.05516
P4 0.00035 -0.00155 0.00060

Al7 moved by -0.01500 0.00001 0.00001
N1 -0.05238 -0.14482 0.20769
N2 0.00706 0.00319 0.00269
N3 -0.00216 0.00378 0.00073
N4 0.00157 -0.00322 -0.00042
N5 -0.00945 -0.00240 -0.00194
N6 0.04781 0.14198 -0.20264
O1 0.04222 0.00758 -0.00449
O2 -0.00054 -0.00066 -0.00023
O3 0.00097 -0.00093 -0.00053
O4 0.00228 0.00682 -0.00115
O5 0.00507 -0.00400 0.00319
O6 0.00045 0.00292 0.00170
O7 0.01104 0.00421 0.00127
O8 -0.00156 -0.00200 0.00046
O9 -0.00309 -0.00041 -0.00959
O10 0.00004 -0.00183 -0.00114
O11 -0.05241 0.00461 -0.01270
O12 0.00367 -0.01320 0.00548
O13 -0.04880 0.00397 -0.01167
O14 0.00705 -0.00251 -0.01797
O15 -0.00260 0.00060 -0.00098
O16 -0.03268 0.00662 -0.00146
O17 -0.03773 -0.00770 -0.00735
O18 0.00321 -0.00621 -0.00691
O19 -0.01897 0.00473 0.00024
O20 -0.00319 -0.00080 -0.00035
O21 -0.00742 -0.01306 -0.00908
O22 -0.13885 -0.02072 0.04211
O23 0.00051 0.00581 0.00733
O24 0.00133 -0.00049 -0.00125
Al1 0.00078 -0.00516 0.01441
Al2 0.00231 -0.01007 -0.00486
Al3 -0.00133 0.00141 -0.00208
Al4 -0.00303 0.03864 0.03844
Al5 0.02279 -0.00351 -0.00767
Al6 0.01298 -0.00262 0.01856
Al7 0.36660 -0.01429 -0.04222
Al8 0.00534 0.00089 -0.00106
Al9 0.00141 0.00384 -0.00002
Al10 -0.06734 -0.02137 -0.06306
P1 -0.01382 -0.00153 0.00824
P2 0.01223 0.00404 -0.00578
P3 -0.06006 0.03642 0.06260
P4 -0.00138 0.00140 0.00341

Al7 moved by 0.00465 0.01426 -0.00001
N1 -0.05867 -0.14665 0.21258
N2 0.00513 0.00297 0.00163
N3 -0.00136 0.00574 0.00204
N4 0.00245 -0.00620 -0.00059
N5 -0.00793 -0.00303 -0.00095
N6 0.05428 0.14106 -0.20546
O1 -0.00400 0.01310 -0.00157
O2 -0.00151 -0.00666 0.00341
O3 0.00242 -0.00419 0.00272
O4 -0.00140 -0.00045 0.00206
O5 0.00432 0.00467 -0.01416
O6 0.00034 0.00930 -0.00348
O7 -0.00718 -0.00942 0.00774
O8 0.00278 -0.02681 -0.00218
O9 0.00868 0.00495 -0.00716
O10 -0.00219 -0.00411 -0.00100
O11 0.00714 0.04444 0.00742
O12 0.00185 -0.01329 -0.00414
O13 0.01807 0.05813 0.01923
O14 -0.00343 -0.00354 0.00811
O15 0.00434 -0.00685 0.00421
O16 0.00503 0.09284 -0.05651
O17 0.02389 0.07066 0.03534
O18 -0.00518 -0.00188 -0.00555
O19 -0.01310 0.00684 -0.00156
O20 0.00378 -0.01356 -0.00312
O21 0.00960 0.01554 0.00485
O22 0.04575 0.01466 -0.02252
O23 -0.00172 -0.00876 -0.00066
O24 -0.00369 -0.00400 0.00635
Al1 -0.00253 -0.00223 0.00384
Al2 0.01070 0.02597 0.01396
Al3 0.00201 0.01251 -0.00744
Al4 -0.03612 0.01708 0.00736
Al5 -0.01394 0.03594 0.01700
Al6 -0.00148 -0.05071 -0.01035
Al7 -0.08383 -0.27453 -0.01583
Al8 -0.00364 0.03546 -0.01266
Al9 -0.00228 0.01024 0.00212
Al10 0.02339 -0.04103 0.00796
P1 0.00757 0.01572 0.00588
P2 0.00691 -0.00120 0.01383
P3 0.00260 -0.01725 -0.00860
P4 0.00212 0.00850 -0.00422

Al7 moved by -0.00465 -0.01426 0.00001
N1 -0.05346 -0.14145 0.20339
N2 0.00781 0.00406 0.00301
N3 -0.00109 0.00314 0.00098
N4 0.00203 -0.00254 0.00033
N5 -0.00975 -0.00329 -0.00203
N6 0.04878 0.14304 -0.20222
O1 0.02277 0.00280 -0.00686
O2 -0.00061 0.00314 -0.00008
O3 -0.00112 0.00272 -0.00338
O4 0.00646 0.01547 -0.00413
O5 0.00547 -0.01042 -0.00540
O6 0.00018 -0.00657 0.00168
O7 0.02048 0.01058 -0.00375
O8 -0.00171 0.02283 0.00313
O9 -0.01063 -0.00264 0.00719
O10 0.00252 0.00206 -0.00023
O11 -0.00594 -0.04403 -0.01278
O12 0.00741 -0.01173 0.01207
O13 -0.01853 -0.05365 -0.02453
O14 0.00202 -0.00914 0.00242
O15 -0.00705 0.00736 -0.00527
O16 -0.00848 -0.09189 0.05540
O17 -0.02242 -0.06826 -0.02927
O18 -0.00717 0.00454 -0.00945
O19 -0.01596 0.00182 0.00096
O20 -0.00555 0.01154 0.00655
O21 -0.01144 -0.00524 0.00010
O22 -0.06186 -0.03486 0.01643
O23 0.00382 0.01212 0.00927
O24 0.00640 0.00263 -0.00865
Al1 -0.00009 -0.00191 0.00300
Al2 -0.00997 -0.03629 -0.01422
Al3 -0.00293 -0.00652 0.00346
Al4 0.03224 -0.00873 -0.00638
Al5 0.01404 -0.03149 -0.02734
Al6 0.00366 0.04746 0.01165
Al7 0.11473 0.27764 -0.01005
Al8 0.00844 -0.03975 0.01414
Al9 0.00515 -0.00571 -0.00419
Al10 -0.04080 0.03184 -0.01045
P1 -0.01308 -0.01822 0.01618
P2 0.00796 0.01367 -0.00591
P3 -0.00955 0.02242 0.01689
P4 -0.00322 -0.00856 0.00826

Al7 moved by 0.00462 0.00108 0.01423
N1 -0.05621 -0.14546 0.20435
N2 0.00546 0.00367 0.00151
N3 -0.00003 0.00469 0.00183
N4 0.00170 -0.00503 -0.00021
N5 -0.00850 -0.00375 -0.00046
N6 0.05121 0.14528 -0.20078
O1 0.00352 0.00780 -0.00675
O2 0.00133 -0.00162 -0.00490
O3 -0.00333 0.00167 -0.00648
O4 0.00541 0.01324 -0.00522
O5 0.00297 0.00159 -0.03051
O6 -0.00713 -0.00360 -0.01803
O7 -0.00355 -0.00497 0.01329
O8 0.00213 -0.00464 0.01290
O9 0.01345 -0.00214 -0.00846
O10 0.00145 -0.00043 -0.00400
O11 0.02179 0.01408 0.05094
O12 0.00025 -0.01175 -0.00992
O13 0.02834 0.02214 0.05691
O14 -0.00102 -0.00262 -0.00159
O15 -0.00509 0.00578 -0.00765
O16 0.00432 -0.04616 0.08922
O17 0.02419 0.03470 0.07485
O18 -0.00774 0.00382 -0.00268
O19 -0.01577 0.00476 -0.00798
O20 0.00721 -0.01501 -0.00082
O21 0.00734 0.00347 -0.00093
O22 -0.02087 -0.00641 0.02644
O23 -0.00061 -0.00771 -0.00572
O24 0.00598 0.00528 -0.01018
Al1 -0.00481 -0.00158 0.01673
Al2 0.01282 0.02267 0.00611
Al3 0.00195 0.00223 0.01173
Al4 -0.03808 0.00959 -0.02382
Al5 -0.01634 0.04227 0.00196
Al6 -0.02503 -0.00748 0.07333
Al7 -0.05358 -0.03132 -0.39438
Al8 0.00610 -0.03169 -0.00306
Al9 -0.00055 0.00204 0.00496
Al10 0.06010 -0.01999 0.03053
P1 0.00446 0.00091 0.00614
P2 0.01424 0.00959 0.03643
P3 -0.01820 -0.00103 0.02065
P4 -0.00131 -0.00694 0.01365

Al7 moved by -0.00462 -0.00108 -0.01423
N1 -0.05584 -0.14256 0.21156
N2 0.00749 0.00337 0.00313
N3 -0.00240 0.00418 0.00119
N4 0.00277 -0.00372 -0.00006
N5 -0.00918 -0.00258 -0.00252
N6 0.05176 0.13884 -0.20709
O1 0.01527 0.00814 -0.00169
O2 -0.00343 -0.00194 0.00819
O3 0.00461 -0.00311 0.00580
O4 -0.00037 0.00180 0.00323
O5 0.00684 -0.00740 0.01105
O6 0.00763 0.00631 0.01617
O7 0.01692 0.00616 -0.00923
O8 -0.00103 0.00054 -0.01196
O9 -0.01534 0.00441 0.00845
O10 -0.00112 -0.00160 0.00277
O11 -0.02128 -0.01343 -0.05659
O12 0.00899 -0.01335 0.01790
O13 -0.03003 -0.01933 -0.06377
O14 -0.00040 -0.01007 0.01209
O15 0.00238 -0.00523 0.00659
O16 -0.00857 0.04653 -0.09167
O17 -0.02259 -0.03047 -0.06766
O18 -0.00451 -0.00123 -0.01222
O19 -0.01334 0.00386 0.00740
O20 -0.00896 0.01292 0.00428
O21 -0.00919 0.00686 0.00581
O22 0.00339 -0.01297 -0.03147
O23 0.00273 0.01113 0.01429
O24 -0.00324 -0.00656 0.00788
Al1 0.00220 -0.00248 -0.00985
Al2 -0.01203 -0.03288 -0.00666
Al3 -0.00288 0.00372 -0.01561
Al4 0.03432 -0.00110 0.02450
Al5 0.01644 -0.03790 -0.01193
Al6 0.02649 0.00394 -0.07050
Al7 0.09050 0.03424 0.36916
Al8 -0.00143 0.02746 0.00417
Al9 0.00342 0.00249 -0.00704
Al10 -0.07924 0.01043 -0.03352
P1 -0.01012 -0.00334 0.01590
P2 0.00071 0.00301 -0.02859
P3 0.01140 0.00610 -0.01230
P4 0.00025 0.00679 -0.00964

Al8 moved by 0.01500 -0.00001 -0.00001
N1 -0.05547 -0.14427 0.20792
N2 0.00556 0.00288 0.00299
N3 -0.00250 0.00296 0.00100
N4 0.00412 -0.00190 0.00008
N5 -0.00732 -0.00263 -0.00289
N6 0.05125 0.14230 -0.20402
O1 0.00785 0.00783 -0.00351
O2 -0.00452 0.01323 -0.00648
O3 0.01738 -0.00152 0.01579
O4 0.10057 0.04534 -0.02812
O5 0.00472 -0.00348 -0.00833
O6 0.00295 -0.00055 0.00026
O7 0.01765 -0.00506 -0.01027
O8 0.02999 -0.00417 -0.00685
O9 -0.00409 0.00566 -0.00028
O10 -0.02297 -0.00337 0.00588
O11 -0.00203 0.00255 -0.00227
O12 0.00443 -0.02102 0.00955
O13 0.00136 0.00445 -0.00437
O14 -0.00110 -0.00495 0.00537
O15 0.10130 -0.00949 0.06285
O16 0.03700 -0.04434 -0.00101
O17 -0.00124 0.00354 0.00032
O18 -0.00302 0.01176 0.00005
O19 -0.01143 0.00387 -0.00033
O20 -0.01558 0.00082 0.00158
O21 -0.00135 0.00455 0.00401
O22 -0.00609 -0.01048 -0.00308
O23 0.00067 0.00010 -0.00222
O24 -0.00151 0.01231 0.00861
Al1 -0.00177 -0.00887 0.00365
Al2 0.01381 0.02142 0.00519
Al3 -0.01864 -0.00467 0.02535
Al4 0.00540 -0.00057 0.00131
Al5 -0.00279 0.00800 -0.00299
Al6 -0.00308 -0.01754 -0.00149
Al7 0.01194 -0.00648 -0.00438
Al8 -0.29853 0.02718 -0.01708
Al9 0.04391 -0.01478 0.01436
Al10 -0.00651 -0.00604 -0.00148
P1 -0.02499 -0.00702 0.00918
P2 0.00380 0.01225 0.00084
P3 -0.00248 0.00356 0.00133
P4 0.03331 -0.01337 -0.07606

Al8 moved by -0.01500 0.00001 0.00001
N1 -0.05661 -0.14382 0.20803
N2 0.00739 0.00415 0.00163
N3 0.00002 0.00586 0.00200
N4 0.00038 -0.00678 -0.00033
N5 -0.01035 -0.00369 -0.00007
N6 0.05176 0.14199 -0.20388
O1 0.01080 0.00813 -0.00485
O2 0.00244 -0.01688 0.00977
O3 -0.01615 0.00010 -0.01657
O4 -0.10420 -0.03486 0.03131
O5 0.00503 -0.00230 -0.01120
O6 -0.00243 0.00330 -0.00204
O7 -0.00435 0.00633 0.01436
O8 -0.02913 0.00021 0.00877
O9 0.00213 -0.00338 0.00029
O10 0.02321 0.00141 -0.00707
O11 0.00296 -0.00197 -0.00324
O12 0.00478 -0.00402 -0.00166
O13 0.00027 0.00344 0.00312
O14 -0.00032 -0.00779 0.00530
O15 -0.09934 0.00891 -0.05723
O16 -0.03992 0.04862 -0.00550
O17 0.00245 -0.00457 0.00119
O18 -0.00907 -0.00912 -0.01489
O19 -0.01763 0.00476 -0.00028
O20 0.01378 -0.00280 0.00186
O21 -0.00037 0.00591 0.00096
O22 -0.01025 -0.00886 -0.00273
O23 0.00141 0.00336 0.01085
O24 0.00420 -0.01372 -0.01099
Al1 -0.00090 0.00485 0.00320
Al2 -0.01298 -0.03197 -0.00577
Al3 0.01782 0.01065 -0.02933
Al4 -0.00912 0.00910 -0.00040
Al5 0.00290 -0.00353 -0.00681
Al6 0.00538 0.01416 0.00306
Al7 0.01800 0.00427 -0.01516
Al8 0.30672 -0.02484 0.00415
Al9 -0.04098 0.01917 -0.01600
Al10 -0.01108 -0.00340 -0.00118
P1 0.01928 0.00502 0.01291
P2 0.01108 0.00023 0.00710
P3 -0.00440 0.00141 0.00661
P4 -0.03462 0.01295 0.08063

Al8 moved by 0.00465 0.01426 -0.00001
N1 -0.05590 -0.14392 0.20845
N2 0.00641 0.00254 0.00205
N3 0.00010 0.00245 0.00064
N4 0.00204 -0.00112 0.00051
N5 -0.00826 -0.00225 -0.00143
N6 0.05161 0.14223 -0.20383
O1 0.00913 0.00885 -0.00269
O2 -0.00121 0.00147 0.00021
O3 0.00499 0.00409 0.01022
O4 0.07085 0.07154 -0.02010
O5 0.00450 -0.00691 -0.00928
O6 -0.00381 -0.00864 -0.00857
O7 0.00269 -0.01138 -0.00575
O8 0.00494 0.04510 0.03365
O9 0.00332 -0.00570 -0.00144
O10 -0.01010 0.00244 0.00661
O11 0.00656 -0.00980 -0.00001
O12 0.00289 -0.02324 0.01006
O13 0.00416 0.00732 0.01037
O14 -0.00088 -0.00720 0.00779
O15 0.01610 0.02668 0.00562
O16 -0.03248 0.21157 -0.02587
O17 -0.00120 -0.02248 0.00101
O18 0.00558 -0.01503 -0.01410
O19 -0.01523 0.00109 0.00003
O20 -0.00241 -0.00626 0.00239
O21 0.00097 0.01112 0.00299
O22 -0.01373 -0.01324 0.00693
O23 -0.00032 0.00459 0.00138
O24 0.01102 0.02301 -0.00790
Al1 -0.00301 0.00319 0.00273
Al2 0.02045 0.02429 -0.00419
Al3 -0.00739 -0.00049 -0.00038
Al4 -0.01553 0.02104 -0.00164
Al5 0.00233 -0.01646 -0.00155
Al6 -0.01762 0.03208 0.03222
Al7 0.01112 0.03593 -0.03987
Al8 -0.06094 -0.38270 0.00709
Al9 0.00613 -0.00224 -0.00294
Al10 -0.01183 -0.00122 -0.00391
P1 -0.00833 0.02338 0.04558
P2 0.01129 0.02233 0.00221
P3 -0.00061 -0.00218 -0.00563
P4 0.01160 -0.04586 -0.03973

Al8 moved by -0.00465 -0.01426 0.00001
N1 -0.05619 -0.14417 0.20751
N2 0.00654 0.00448 0.00258
N3 -0.00253 0.00638 0.00237
N4 0.00244 -0.00756 -0.00077
N5 -0.00943 -0.00408 -0.00155
N6 0.05139 0.14207 -0.20408
O1 0.00950 0.00716 -0.00568
O2 -0.00089 -0.00518 0.00312
O3 -0.00374 -0.00554 -0.01085
O4 -0.07089 -0.05768 0.02094
O5 0.00524 0.00113 -0.01027
O6 0.00431 0.01132 0.00671
O7 0.01074 0.01278 0.01003
O8 -0.00361 -0.04887 -0.03356
O9 -0.00527 0.00801 0.00142
O10 0.01034 -0.00445 -0.00774
O11 -0.00565 0.01044 -0.00548
O12 0.00635 -0.00183 -0.00219
O13 -0.00246 0.00063 -0.01154
O14 -0.00055 -0.00552 0.00290
O15 -0.01981 -0.02605 -0.00751
O16 0.02341 -0.18938 0.01716
O17 0.00253 0.02145 0.00048
O18 -0.01806 0.01778 -0.00061
O19 -0.01385 0.00755 -0.00064
O20 0.00066 0.00409 0.00103
O21 -0.00269 -0.00061 0.00199
O22 -0.00268 -0.00608 -0.01262
O23 0.00242 -0.00113 0.00725
O24 -0.00822 -0.02420 0.00552
Al1 0.00037 -0.00721 0.00413
Al2 -0.01997 -0.03471 0.00376
Al3 0.00648 0.00659 -0.00372
Al4 0.01198 -0.01250 0.00264
Al5 -0.00226 0.02085 -0.00823
Al6 0.01944 -0.03520 -0.03048
Al7 0.01859 -0.03777 0.02014
Al8 0.07729 0.36116 -0.00477
Al9 -0.00337 0.00696 0.00086
Al10 -0.00579 -0.00828 0.00126
P1 0.00292 -0.02561 -0.02424
P2 0.00365 -0.00980 0.00577
P3 -0.00618 0.00701 0.01347
P4 -0.01252 0.04554 0.04343

Al8 moved by 0.00462 0.00108 0.01423
N1 -0.05583 -0.14411 0.20734
N2 0.00572 0.00157 0.00104
N3 -0.00192 0.00405 0.00208
N4 0.00300 -0.00420 -0.00086
N5 -0.00815 -0.00161 -0.00076
N6 0.05215 0.14285 -0.20355
O1 0.00941 0.00882 -0.00559
O2 -0.00480 0.01712 -0.00959
O3 0.00890 0.00093 -0.00565
O4 0.00389 0.01285 0.03253
O5 0.00548 -0.00208 -0.01636
O6 -0.00023 -0.00339 -0.00224
O7 -0.00610 -0.00965 0.01340
O8 0.00240 0.00428 0.12112
O9 -0.00157 0.00084 0.00426
O10 -0.00610 0.00031 -0.00252
O11 0.00148 0.00105 -0.00023
O12 0.00449 -0.01105 0.00461
O13 -0.00365 0.01350 -0.00590
O14 -0.00081 -0.00203 -0.00145
O15 0.09539 -0.00923 0.12323
O16 0.00907 -0.01690 0.03337
O17 -0.00175 0.00205 0.00488
O18 0.00679 -0.00325 0.01167
O19 -0.01427 0.00481 -0.00248
O20 -0.00467 0.00799 0.01004
O21 0.00400 0.01126 -0.00453
O22 -0.00687 -0.00843 -0.00391
O23 -0.00717 -0.00249 -0.01808
O24 0.00507 -0.00643 0.00063
Al1 -0.00078 -0.01029 0.00669
Al2 0.00835 -0.01099 -0.01729
Al3 0.00316 -0.00813 0.04869
Al4 -0.00782 0.00324 -0.00823
Al5 0.00639 -0.00764 0.03948
Al6 -0.00096 0.01281 -0.01003
Al7 0.01536 -0.01361 -0.01350
Al8 -0.10659 -0.00929 -0.37929
Al9 0.03181 -0.02150 0.00267
Al10 -0.00565 -0.00836 0.00344
P1 -0.00854 0.06263 0.00683
P2 0.00788 0.00919 0.01232
P3 -0.00827 -0.00399 0.01092
P4 -0.02774 -0.00352 0.01071

Al8 moved by -0.00462 -0.00108 -0.01423
N1 -0.05625 -0.14397 0.20860
N2 0.00723 0.00548 0.00360
N3 -0.00055 0.00479 0.00095
N4 0.00149 -0.00453 0.00059
N5 -0.00953 -0.00473 -0.00222
N6 0.05085 0.14144 -0.20435
O1 0.00925 0.00715 -0.00280
O2 0.00263 -0.02067 0.01288
O3 -0.00742 -0.00235 0.00506
O4 0.00204 0.00250 -0.03511
O5 0.00428 -0.00372 -0.00314
O6 0.00075 0.00608 0.00048
O7 0.01956 0.01101 -0.00948
O8 0.00018 -0.01302 -0.13287
O9 -0.00039 0.00147 -0.00423
O10 0.00638 -0.00233 0.00140
O11 -0.00052 -0.00051 -0.00534
O12 0.00472 -0.01408 0.00336
O13 0.00537 -0.00581 0.00469
O14 -0.00061 -0.01071 0.01212
O15 -0.08742 0.00757 -0.11396
O16 -0.01226 0.02008 -0.03960
O17 0.00297 -0.00310 -0.00338
O18 -0.01907 0.00583 -0.02671
O19 -0.01480 0.00381 0.00190
O20 0.00287 -0.01006 -0.00658
O21 -0.00581 -0.00087 0.00953
O22 -0.00950 -0.01092 -0.00196
O23 0.00925 0.00598 0.02671
O24 -0.00224 0.00514 -0.00282
Al1 -0.00188 0.00620 0.00011
Al2 -0.00750 0.00074 0.01678
Al3 -0.00387 0.01387 -0.05221
Al4 0.00413 0.00534 0.00917
Al5 -0.00620 0.01215 -0.04988
Al6 0.00301 -0.01617 0.01147
Al7 0.01462 0.01157 -0.00589
Al8 0.09717 0.01440 0.38315
Al9 -0.02875 0.02599 -0.00464
Al10 -0.01205 -0.00102 -0.00606
P1 0.00304 -0.06566 0.01522
P2 0.00703 0.00337 -0.00444
P3 0.00146 0.00902 -0.00291
P4 0.02632 0.00322 -0.00725

Al9 moved by 0.01500 -0.00001 -0.00001
N1 -0.05703 -0.14282 0.20807
N2 0.00580 0.00304 0.00156
N3 -0.00012 0.00405 0.00352
N4 0.00161 -0.00550 -0.00104
N5 -0.00847 -0.00280 -0.00065
N6 0.05209 0.14094 -0.20351
O1 0.01019 0.00711 -0.00351
O2 0.06062 0.02298 -0.03727
O3 -0.03115 0.00266 -0.00450
O4 -0.02822 0.00644 0.01095
O5 0.00416 -0.00083 -0.01210
O6 -0.00152 0.00518 -0.00164
O7 -0.00164 0.00100 0.00829
O8 -0.00343 -0.00182 -0.00389
O9 0.00635 -0.00330 -0.00489
O10 0.10965 0.05549 0.06929
O11 0.00232 0.00152 -0.00153
O12 -0.00424 -0.00175 -0.00130
O13 0.00026 0.00586 -0.00037
O14 0.00022 -0.01282 0.00926
O15 0.10495 -0.06141 0.00919
O16 -0.00987 0.01027 -0.00443
O17 -0.00141 0.00932 0.00302
O18 -0.00464 -0.00577 -0.01902
O19 -0.02310 0.00289 -0.00117
O20 0.07770 -0.04725 -0.06983
O21 -0.00033 0.00302 0.00082
O22 -0.00824 -0.01048 -0.00231
O23 0.00555 0.00783 0.01504
O24 -0.01494 -0.01754 0.00313
Al1 -0.00063 0.02550 0.00129
Al2 0.03025 -0.02607 -0.01748
Al3 0.05627 -0.01263 -0.07126
Al4 -0.02402 -0.00415 0.00003
Al5 -0.00467 -0.00140 -0.00324
Al6 0.00507 -0.00138 -0.00273
Al7 0.01498 -0.00494 -0.01163
Al8 0.04473 -0.01077 0.01931
Al9 -0.47489 0.03773 0.08443
Al10 -0.00843 -0.00564 -0.00099
P1 0.00802 -0.00012 0.01360
P2 0.01501 -0.00633 0.01178
P3 -0.00333 0.00734 0.00224
P4 0.09849 0.02729 0.00540

Al9 moved by -0.01500 0.00001 0.00001
N1 -0.05506 -0.14523 0.20787
N2 0.00716 0.00400 0.00309
N3 -0.00229 0.00479 -0.00049
N4 0.00287 -0.00323 0.00079
N5 -0.00923 -0.00354 -0.00234
N6 0.05092 0.14332 -0.20438
O1 0.00846 0.00888 -0.00488
O2 -0.06425 -0.02866 0.04325
O3 0.03257 -0.00418 0.00378
O4 0.03318 0.00851 -0.01300
O5 0.00559 -0.00493 -0.00747
O6 0.00204 -0.00240 -0.00016
O7 0.01513 0.00025 -0.00427
O8 0.00456 -0.00234 0.00487
O9 -0.00831 0.00554 0.00489
O10 -0.10094 -0.05192 -0.06428
O11 -0.00138 -0.00095 -0.00399
O12 0.01340 -0.02314 0.00915
O13 0.00143 0.00199 -0.00084
O14 -0.00164 0.00007 0.00142
O15 -0.11737 0.06933 -0.01146
O16 0.00610 -0.00516 -0.00227
O17 0.00268 -0.01058 -0.00149
O18 -0.00758 0.00848 0.00430
O19 -0.00604 0.00577 0.00055
O20 -0.07916 0.04316 0.07043
O21 -0.00144 0.00740 0.00416
O22 -0.00815 -0.00886 -0.00350
O23 -0.00348 -0.00437 -0.00643
O24 0.01773 0.01622 -0.00552
Al1 -0.00195 -0.02954 0.00558
Al2 -0.02942 0.01535 0.01652
Al3 -0.05769 0.01887 0.06861
Al4 0.02050 0.01291 0.00106
Al5 0.00474 0.00598 -0.00676
Al6 -0.00299 -0.00191 0.00439
Al7 0.01494 0.00290 -0.00802
Al8 -0.04018 0.00689 -0.01832
Al9 0.48030 -0.04306 -0.09300
Al10 -0.00921 -0.00384 -0.00163
P1 -0.01380 -0.00227 0.00841
P2 -0.00008 0.01866 -0.00373
P3 -0.00349 -0.00239 0.00572
P4 -0.09917 -0.02680 -0.00070

Al9 moved by 0.00465 0.01426 -0.00001
N1 -0.05842 -0.14108 0.21061
N2 0.00685 0.00400 0.00142
N3 -0.00271 0.00290 0.00561
N4 0.00349 -0.00443 -0.00267
N5 -0.00906 -0.00330 -0.00162
N6 0.05245 0.13990 -0.20439
O1 0.00965 0.00556 -0.00226
O2 0.04079 0.08647 -0.04975
O3 -0.01938 0.00436 -0.00802
O4 -0.00656 0.01457 0.01190
O5 0.00429 -0.00443 -0.00913
O6 -0.00083 -0.00433 -0.00226
O7 0.00652 0.00278 0.00239
O8 0.00001 0.00534 0.00368
O9 0.00237 -0.01767 -0.00424
O10 0.08889 0.06673 0.06066
O11 0.00032 -0.00427 -0.00517
O12 0.00692 -0.01212 0.00592
O13 0.00156 0.00135 -0.00063
O14 -0.00020 -0.01579 0.01361
O15 -0.02700 0.05603 -0.00838
O16 -0.00109 -0.00386 0.00035
O17 0.00363 -0.00719 -0.00129
O18 -0.01861 0.00292 -0.02299
O19 -0.02119 -0.00254 0.00032
O20 -0.02294 0.06810 0.06108
O21 -0.00263 0.00020 0.00099
O22 -0.00762 -0.01279 -0.00087
O23 0.00409 0.00832 -0.00251
O24 -0.00961 -0.01607 0.00147
Al1 0.01182 0.03884 -0.01051
Al2 -0.01680 -0.01036 -0.00155
Al3 0.00887 -0.04625 0.00258
Al4 -0.00387 0.03312 0.02779
Al5 -0.00020 0.00413 0.00036
Al6 -0.00182 0.01713 -0.00158
Al7 0.01345 0.00622 -0.01077
Al8 -0.00059 -0.00424 -0.01213
Al9 -0.11025 -0.29352 -0.06674
Al10 -0.00829 -0.00034 -0.00191
P1 0.00527 -0.01040 0.01674
P2 0.01210 0.01348 0.00413
P3 -0.00216 0.01285 -0.00234
P4 0.06849 0.01970 0.00202

Al9 moved by -0.00465 -0.01426 0.00001
N1 -0.05367 -0.14694 0.20533
N2 0.00611 0.00304 0.00322
N3 0.00024 0.00580 -0.00242
N4 0.00103 -0.00426 0.00236
N5 -0.00864 -0.00303 -0.00137
N6 0.05055 0.14434 -0.20348
O1 0.00899 0.01043 -0.00610
O2 -0.04746 -0.09428 0.05891
O3 0.02074 -0.00578 0.00738
O4 0.01155 0.00052 -0.01395
O5 0.00547 -0.00137 -0.01041
O6 0.00132 0.00705 0.00044
O7 0.00701 -0.00157 0.00158
O8 0.00111 -0.00949 -0.00278
O9 -0.00442 0.02014 0.00429
O10 -0.08212 -0.06664 -0.05762
O11 0.00060 0.00482 -0.00030
O12 0.00232 -0.01303 0.00203
O13 0.00013 0.00653 -0.00058
O14 -0.00120 0.00305 -0.00297
O15 0.02376 -0.05599 0.00735
O16 -0.00270 0.00907 -0.00704
O17 -0.00245 0.00591 0.00284
O18 0.00653 -0.00045 0.00831
O19 -0.00784 0.01111 -0.00097
O20 0.02249 -0.06995 -0.05891
O21 0.00087 0.01025 0.00398
O22 -0.00874 -0.00655 -0.00491
O23 -0.00193 -0.00480 0.01115
O24 0.01233 0.01494 -0.00386
Al1 -0.01478 -0.04303 0.01782
Al2 0.01743 0.00019 0.00095
Al3 -0.00932 0.05211 -0.00700
Al4 0.00042 -0.02463 -0.02745
Al5 0.00026 0.00039 -0.01030
Al6 0.00408 -0.02057 0.00323
Al7 0.01646 -0.00828 -0.00889
Al8 0.00544 -0.00008 0.01342
Al9 0.10961 0.30095 0.05558
Al10 -0.00932 -0.00912 -0.00076
P1 -0.01109 0.00808 0.00531
P2 0.00277 -0.00087 0.00381
P3 -0.00467 -0.00793 0.01029
P4 -0.06927 -0.02009 0.00243

Al9 moved by 0.00462 0.00108 0.01423
N1 -0.05603 -0.14406 0.20766
N2 0.00790 0.00411 0.00295
N3 0.00108 0.00545 0.00180
N4 0.00056 -0.00373 -0.00039
N5 -0.01036 -0.00419 -0.00108
N6 0.05187 0.14274 -0.20379
O1 0.00754 0.00821 -0.00715
O2 -0.01628 -0.02767 0.06518
O3 -0.01648 -0.00184 -0.00004
O4 -0.01335 0.01394 0.01866
O5 0.00487 -0.00137 -0.01165
O6 0.00110 0.00222 0.00173
O7 0.00578 0.00070 0.00050
O8 -0.00391 0.00246 -0.00541
O9 -0.00352 -0.00294 0.01081
O10 0.10518 0.06009 0.09063
O11 0.00145 -0.00435 -0.00735
O12 0.00599 -0.01075 0.01209
O13 0.00100 0.00163 -0.00488
O14 -0.00118 -0.00285 0.00076
O15 0.03987 -0.02710 0.05053
O16 -0.00549 0.00237 -0.00161
O17 0.00397 -0.01242 0.00039
O18 -0.02212 -0.00603 -0.02565
O19 -0.01124 0.00729 -0.00001
O20 -0.04928 0.06867 0.12796
O21 -0.00215 0.00339 -0.00195
O22 -0.00726 -0.01100 -0.00716
O23 0.00644 -0.00565 -0.00893
O24 -0.01280 -0.01718 0.00588
Al1 -0.00254 -0.01919 -0.00229
Al2 -0.02190 -0.00187 -0.01425
Al3 -0.04402 0.02051 -0.00442
Al4 0.00058 0.04228 0.01094
Al5 0.00285 0.00479 0.01065
Al6 0.00506 0.00525 -0.00880
Al7 0.01390 0.00188 -0.00431
Al8 0.02853 -0.01126 0.00459
Al9 -0.06473 -0.09755 -0.33316
Al10 -0.00884 -0.00364 0.00502
P1 0.00911 -0.00491 0.02479
P2 0.00462 0.00317 0.00292
P3 -0.00160 0.00328 0.01286
P4 0.06579 0.01709 -0.01506

Al9 moved by -0.00462 -0.00108 -0.01423
N1 -0.05606 -0.14399 0.20831
N2 0.00503 0.00292 0.00170
N3 -0.00355 0.00337 0.00120
N4 0.00395 -0.00500 0.00015
N5 -0.00731 -0.00213 -0.00192
N6 0.05113 0.14152 -0.20411
O1 0.01110 0.00776 -0.00122
O2 0.01284 0.02288 -0.06126
O3 0.01780 0.00039 -0.00055
O4 0.01833 0.00110 -0.02069
O5 0.00485 -0.00439 -0.00782
O6 -0.00059 0.00053 -0.00349
O7 0.00786 0.00053 0.00338
O8 0.00510 -0.00667 0.00631
O9 0.00156 0.00517 -0.01086
O10 -0.09620 -0.05726 -0.08825
O11 -0.00054 0.00494 0.00182
O12 0.00322 -0.01430 -0.00414
O13 0.00069 0.00617 0.00363
O14 -0.00023 -0.00993 0.00998
O15 -0.04329 0.02830 -0.05120
O16 0.00170 0.00278 -0.00515
O17 -0.00272 0.01111 0.00108
O18 0.01017 0.00887 0.01103
O19 -0.01788 0.00130 -0.00057
O20 0.05229 -0.07514 -0.12853
O21 0.00034 0.00697 0.00694
O22 -0.00912 -0.00835 0.00134
O23 -0.00415 0.00901 0.01743
O24 0.01556 0.01592 -0.00823
Al1 -0.00012 0.01531 0.00903
Al2 0.02241 -0.00841 0.01374
Al3 0.04271 -0.01472 -0.00007
Al4 -0.00394 -0.03398 -0.00985
Al5 -0.00272 -0.00009 -0.02053
Al6 -0.00297 -0.00857 0.01048
Al7 0.01603 -0.00392 -0.01524
Al8 -0.02397 0.00726 -0.00313
Al9 0.05606 0.10199 0.33059
Al10 -0.00880 -0.00581 -0.00769
P1 -0.01513 0.00259 -0.00284
P2 0.01034 0.00930 0.00493
P3 -0.00521 0.00175 -0.00494
P4 -0.06663 -0.01706 0.01917

Al10 moved by 0.01500 -0.00001 -0.00001
N1 -0.05448 -0.14331 0.20880
N2 0.00748 0.00352 0.00305
N3 -0.00139 0.00548 0.00102
N4 0.00251 -0.00529 -0.00067
N5 -0.00949 -0.00185 -0.00279
N6 0.05229 0.14351 -0.20489
O1 0.19555 0.10261 -0.01522
O2 -0.00213 0.00129 0.00094
O3 0.00179 -0.00210 -0.00063
O4 0.00328 0.00720 -0.00215
O5 0.03002 0.01319 -0.03301
O6 0.00299 0.00463 0.00140
O7 0.00543 0.00086 0.00404
O8 -0.00398 0.00878 0.00108
O9 0.00009 0.00132 -0.00608
O10 -0.00007 -0.00171 -0.00084
O11 0.04181 0.01716 0.02701
O12 0.00332 -0.01420 0.00761
O13 0.13536 -0.08343 0.02121
O14 -0.02029 0.00521 -0.01398
O15 -0.00243 0.00105 -0.00052
O16 -0.00581 0.00415 -0.01314
O17 -0.00075 -0.00228 -0.00009
O18 -0.00361 -0.00047 -0.00685
O19 -0.01990 0.00284 0.00106
O20 -0.00061 -0.00270 0.00121
O21 -0.03191 -0.00670 0.00158
O22 -0.04552 -0.00391 0.00898
O23 0.00161 0.00948 0.01002
O24 0.00262 -0.00165 -0.00348
Al1 0.00676 -0.00693 0.01468
Al2 0.00096 -0.00376 -0.00116
Al3 -0.00252 0.00207 -0.00478
Al4 -0.00242 0.00905 0.00752
Al5 0.02900 -0.02547 -0.01352
Al6 -0.00211 -0.00071 0.00733
Al7 0.07344 0.01380 0.04423
Al8 0.00463 -0.00603 0.00349
Al9 0.00184 0.00267 -0.00123
Al10 -0.51501 -0.05847 -0.05880
P1 -0.00289 -0.00649 0.00407
P2 0.01130 0.00813 -0.01622
P3 0.11445 0.00650 0.01541
P4 -0.00122 0.00297 0.00423

Al10 moved by -0.01500 0.00001 0.00001
N1 -0.05760 -0.14475 0.20714
N2 0.00545 0.00351 0.00158
N3 -0.00105 0.00339 0.00200
N4 0.00199 -0.00345 0.00041
N5 -0.00817 -0.00445 -0.00019
N6 0.05071 0.14076 -0.20302
O1 -0.19438 -0.09706 0.00772
O2 0.00003 -0.00485 0.00239
O3 -0.00050 0.00067 -0.00005
O4 0.00179 0.00789 0.00014
O5 -0.02090 -0.01975 0.01459
O6 -0.00251 -0.00197 -0.00334
O7 0.00801 0.00036 -0.00007
O8 0.00512 -0.01299 -0.00016
O9 -0.00204 0.00098 0.00616
O10 0.00038 -0.00032 -0.00039
O11 -0.04165 -0.01715 -0.03314
O12 0.00592 -0.01080 0.00013
O13 -0.12426 0.08266 -0.02000
O14 0.01905 -0.01793 0.02482
O15 -0.00030 -0.00051 -0.00055
O16 0.00207 0.00098 0.00643
O17 0.00201 0.00110 0.00156
O18 -0.00867 0.00306 -0.00812
O19 -0.00897 0.00578 -0.00166
O20 -0.00116 0.00064 0.00228
O21 0.02999 0.01716 0.00328
O22 0.02914 -0.01532 -0.01483
O23 0.00051 -0.00602 -0.00139
O24 0.00011 0.00033 0.00117
Al1 -0.00948 0.00292 -0.00803
Al2 -0.00015 -0.00662 0.00060
Al3 0.00155 0.00391 0.00087
Al4 -0.00127 -0.00050 -0.00663
Al5 -0.02882 0.02985 0.00364
Al6 0.00424 -0.00259 -0.00564
Al7 -0.04287 -0.01589 -0.06258
Al8 0.00006 0.00182 -0.00236
Al9 0.00106 0.00185 -0.00086
Al10 0.50686 0.07044 0.05109
P1 -0.00279 0.00408 0.01809
P2 0.00326 0.00437 0.02439
P3 -0.12195 -0.00248 -0.00735
P4 0.00016 -0.00312 -0.00020

Al10 moved by 0.00465 0.01426 -0.00001
N1 -0.05377 -0.14375 0.20752
N2 0.00611 0.00389 0.00159
N3 -0.00162 0.00514 0.00145
N4 0.00277 -0.00535 -0.00087
N5 -0.00808 -0.00203 -0.00138
N6 0.05182 0.14339 -0.20276
O1 0.15816 0.10733 -0.01333
O2 -0.00156 -0.00425 0.00048
O3 0.00011 -0.00396 -0.00137
O4 0.00241 0.00474 -0.00115
O5 0.02810 0.08699 -0.10458
O6 0.00534 0.01634 0.00985
O7 0.00775 -0.00156 0.00107
O8 0.00158 -0.01330 0.00193
O9 -0.00031 0.00156 -0.00770
O10 -0.00013 -0.00319 -0.00128
O11 0.03008 0.10076 0.09874
O12 0.00308 -0.01719 0.01457
O13 -0.04019 0.08043 -0.00252
O14 -0.01163 0.01142 -0.01668
O15 -0.00159 -0.00117 -0.00139
O16 -0.00363 0.00807 0.00211
O17 -0.00761 -0.00095 -0.00443
O18 -0.00121 -0.00482 -0.00735
O19 -0.03048 0.00724 0.00651
O20 -0.00074 -0.00543 0.00105
O21 -0.01065 -0.00081 -0.00109
O22 -0.02648 0.00391 0.00687
O23 0.00152 -0.00845 -0.00041
O24 0.00190 -0.00074 -0.00269
Al1 0.00505 -0.00457 0.01256
Al2 0.00065 0.00095 -0.00380
Al3 0.00184 0.01160 0.00104
Al4 -0.00013 0.02009 0.02057
Al5 -0.00933 0.02325 -0.00628
Al6 -0.00049 -0.01039 0.00406
Al7 0.04859 -0.03818 -0.01054
Al8 0.00180 0.00065 -0.00210
Al9 0.00071 0.00705 -0.00009
Al10 -0.22421 -0.36607 0.00122
P1 -0.00642 0.00792 0.01257
P2 0.02131 -0.00629 -0.03936
P3 0.05954 -0.01472 0.02321
P4 0.00003 0.00441 0.00415

Al10 moved by -0.00465 -0.01426 0.00001
N1 -0.05826 -0.14428 0.20838
N2 0.00682 0.00309 0.00305
N3 -0.00083 0.00373 0.00156
N4 0.00173 -0.00338 0.00061
N5 -0.00961 -0.00426 -0.00162
N6 0.05119 0.14086 -0.20511
O1 -0.15115 -0.09486 0.00542
O2 -0.00054 0.00075 0.00284
O3 0.00119 0.00252 0.00074
O4 0.00266 0.01033 -0.00085
O5 -0.01775 -0.09062 0.07909
O6 -0.00484 -0.01364 -0.01162
O7 0.00570 0.00280 0.00287
O8 -0.00045 0.00909 -0.00101
O9 -0.00164 0.00074 0.00776
O10 0.00046 0.00115 0.00006
O11 -0.02782 -0.09765 -0.09774
O12 0.00614 -0.00778 -0.00682
O13 0.04310 -0.07243 0.00152
O14 0.01023 -0.02417 0.02739
O15 -0.00114 0.00171 0.00033
O16 -0.00010 -0.00298 -0.00870
O17 0.00892 -0.00018 0.00598
O18 -0.01106 0.00743 -0.00762
O19 0.00146 0.00141 -0.00713
O20 -0.00102 0.00340 0.00241
O21 0.00886 0.01112 0.00599
O22 0.01011 -0.02314 -0.01266
O23 0.00050 0.01190 0.00903
O24 0.00085 -0.00063 0.00039
Al1 -0.00770 0.00045 -0.00573
Al2 0.00016 -0.01140 0.00325
Al3 -0.00278 -0.00570 -0.00503
Al4 -0.00356 -0.01163 -0.01950
Al5 0.00956 -0.01845 -0.00360
Al6 0.00258 0.00710 -0.00242
Al7 -0.01896 0.03580 -0.00922
Al8 0.00290 -0.00480 0.00322
Al9 0.00217 -0.00254 -0.00199
Al10 0.21539 0.35549 -0.00523
P1 0.00075 -0.01032 0.00958
P2 -0.00648 0.01882 0.04737
P3 -0.06662 0.01962 -0.01516
P4 -0.00114 -0.00450 -0.00016

Al10 moved by 0.00462 0.00108 0.01423
N1 -0.05475 -0.14616 0.21166
N2 0.00733 0.00313 0.00264
N3 -0.00114 0.00329 0.00213
N4 0.00152 -0.00319 0.00006
N5 -0.00970 -0.00233 -0.00227
N6 0.04823 0.14333 -0.20763
O1 0.06607 0.03916 0.01360
O2 -0.00021 0.00139 -0.00111
O3 0.00072 -0.00037 -0.00200
O4 0.00379 0.00835 -0.00531
O5 -0.00451 -0.07472 0.10745
O6 -0.00542 -0.00546 -0.02440
O7 0.00824 0.00035 0.00095
O8 -0.00043 -0.00079 0.00131
O9 0.00016 0.00046 -0.01649
O10 -0.00087 -0.00086 -0.00276
O11 0.04311 0.10323 0.17055
O12 0.00317 -0.00301 -0.01711
O13 0.05486 -0.02185 0.04494
O14 -0.00957 -0.00767 0.00616
O15 -0.00157 0.00089 -0.00489
O16 -0.00829 0.00846 -0.01252
O17 -0.01244 -0.00452 -0.01757
O18 0.00225 -0.00693 -0.00821
O19 0.00425 0.00384 -0.01219
O20 -0.00267 -0.00501 -0.00445
O21 -0.01132 0.00110 0.00553
O22 -0.02575 -0.00519 0.00747
O23 0.00372 0.00222 0.00955
O24 0.00012 -0.00187 -0.00539
Al1 -0.00754 -0.00660 0.01466
Al2 0.00570 -0.00265 0.01310
Al3 -0.00227 0.00349 -0.00122
Al4 0.00199 0.02729 0.03683
Al5 0.00681 -0.00550 -0.01588
Al6 0.01190 -0.00172 0.02655
Al7 0.09282 -0.00933 0.01941
Al8 0.00283 -0.00558 0.00616
Al9 0.00180 0.00206 0.00529
Al10 -0.22798 -0.03916 -0.43513
P1 -0.00908 0.00035 0.00581
P2 -0.01865 -0.00240 0.08381
P3 0.04227 0.01037 -0.00740
P4 0.00049 0.00007 0.00821

Al10 moved by -0.00462 -0.00108 -0.01423
N1 -0.05734 -0.14192 0.20426
N2 0.00561 0.00390 0.00200
N3 -0.00129 0.00556 0.00089
N4 0.00297 -0.00553 -0.00032
N5 -0.00798 -0.00399 -0.00071
N6 0.05471 0.14090 -0.20022
O1 -0.04704 -0.02306 -0.02099
O2 -0.00187 -0.00494 0.00439
O3 0.00055 -0.00104 0.00130
O4 0.00128 0.00676 0.00330
O5 0.01685 0.07523 -0.13427
O6 0.00585 0.00804 0.02275
O7 0.00518 0.00087 0.00309
O8 0.00156 -0.00334 -0.00031
O9 -0.00207 0.00179 0.01649
O10 0.00120 -0.00116 0.00151
O11 -0.03805 -0.09196 -0.16217
O12 0.00602 -0.02206 0.02482
O13 -0.05264 0.02925 -0.04664
O14 0.00823 -0.00494 0.00432
O15 -0.00117 -0.00032 0.00381
O16 0.00447 -0.00326 0.00588
O17 0.01368 0.00324 0.01911
O18 -0.01445 0.00945 -0.00669
O19 -0.03331 0.00473 0.01154
O20 0.00091 0.00293 0.00794
O21 0.00949 0.00928 -0.00065
O22 0.00923 -0.01407 -0.01321
O23 -0.00163 0.00122 -0.00101
O24 0.00266 0.00062 0.00306
Al1 0.00482 0.00258 -0.00780
Al2 -0.00486 -0.00770 -0.01374
Al3 0.00132 0.00241 -0.00261
Al4 -0.00561 -0.01842 -0.03569
Al5 -0.00674 0.01016 0.00597
Al6 -0.00987 -0.00161 -0.02494
Al7 -0.06146 0.00727 -0.03874
Al8 0.00189 0.00129 -0.00508
Al9 0.00108 0.00245 -0.00736
Al10 0.20105 0.01234 0.42477
P1 0.00336 -0.00275 0.01618
P2 0.03395 0.01569 -0.07598
P3 -0.04894 -0.00562 0.01585
P4 -0.00157 -0.00031 -0.00415

P1 moved by 0.01500 -0.00001 -0.00001
N1 -0.05456 -0.14239 0.20653
N2 0.00839 0.00299 0.00469
N3 -0.00213 0.00395 0.00149
N4 0.00341 -0.00391 -0.00023
N5 -0.00901 -0.00184 -0.00310
N6 0.05479 0.14183 -0.20040
O1 0.01161 0.00859 -0.00384
O2 -0.00049 -0.00269 -0.00338
O3 0.00198 0.00014 0.00176
O4 0.00177 0.01997 0.01190
O5 0.00409 -0.00427 -0.00611
O6 -0.00006 -0.00020 0.00030
O7 0.34297 0.02985 -0.16709
O8 0.04460 -0.00755 -0.00389
O9 -0.01050 0.00821 -0.00520
O10 -0.00393 -0.00172 0.00028
O11 -0.01261 0.01074 0.00157
O12 0.00307 -0.01659 0.01362
O13 -0.00040 0.00474 0.00140
O14 0.00048 -0.00516 0.00341
O15 0.00068 -0.00505 -0.00731
O16 -0.00138 -0.00054 -0.00495
O17 -0.01857 -0.01260 0.00583
O18 0.16003 -0.03404 0.15801
O19 -0.01152 0.00374 -0.00081
O20 -0.02542 -0.00093 0.00113
O21 -0.00088 0.00330 0.00095
O22 -0.00583 -0.01499 -0.00728
O23 0.00437 0.00113 0.00384
O24 0.00065 0.00407 0.00013
Al1 -0.00349 -0.00457 0.01066
Al2 0.04889 -0.00309 -0.05219
Al3 -0.00537 0.00186 0.00465
Al4 0.05448 -0.02034 0.02066
Al5 -0.00316 0.00301 -0.00615
Al6 0.00609 -0.00129 -0.00186
Al7 0.02595 0.00616 -0.00625
Al8 -0.01970 -0.00099 0.00126
Al9 0.01230 0.00732 0.00780
Al10 -0.00882 -0.00857 -0.00759
P1 -0.59356 0.01796 0.02581
P2 0.00461 0.01298 -0.00189
P3 -0.00869 0.00470 0.00959
P4 0.00483 -0.00393 -0.00783

P1 moved by -0.01500 0.00001 0.00001
N1 -0.05757 -0.14564 0.20929
N2 0.00454 0.00407 -0.00006
N3 -0.00031 0.00492 0.00153
N4 0.00107 -0.00484 -0.00003
N5 -0.00860 -0.00450 0.00014
N6 0.04814 0.14240 -0.20737
O1 0.00705 0.00743 -0.00453
O2 -0.00157 -0.00086 0.00672
O3 -0.00072 -0.00158 -0.00244
O4 0.00324 -0.00501 -0.01397
O5 0.00562 -0.00147 -0.01338
O6 0.00057 0.00296 -0.00208
O7 -0.36204 -0.03393 0.19005
O8 -0.04345 0.00321 0.00468
O9 0.00864 -0.00599 0.00526
O10 0.00425 -0.00033 -0.00150
O11 0.01353 -0.01009 -0.00709
O12 0.00612 -0.00845 -0.00571
O13 0.00201 0.00327 -0.00266
O14 -0.00188 -0.00753 0.00727
O15 -0.00339 0.00559 0.00633
O16 -0.00244 0.00583 -0.00163
O17 0.01980 0.01146 -0.00437
O18 -0.16557 0.03343 -0.16066
O19 -0.01757 0.00491 0.00023
O20 0.02372 -0.00112 0.00226
O21 -0.00080 0.00720 0.00398
O22 -0.01055 -0.00429 0.00148
O23 -0.00229 0.00232 0.00467
O24 0.00209 -0.00543 -0.00244
Al1 0.00080 0.00051 -0.00392
Al2 -0.04855 -0.00745 0.05216
Al3 0.00445 0.00411 -0.00858
Al4 -0.05803 0.02865 -0.01922
Al5 0.00329 0.00137 -0.00337
Al6 -0.00401 -0.00208 0.00353
Al7 0.00400 -0.00840 -0.01339
Al8 0.02456 -0.00348 -0.00065
Al9 -0.00953 -0.00278 -0.00987
Al10 -0.00873 -0.00103 0.00491
P1 0.61385 -0.01084 -0.03568
P2 0.01033 -0.00052 0.00977
P3 0.00179 0.00013 -0.00164
P4 -0.00590 0.00382 0.01188

P1 moved by 0.00465 0.01426 -0.00001
N1 -0.05489 -0.14334 0.20832
N2 0.00813 0.00661 0.00450
N3 -0.00107 0.00353 0.00077
N4 0.00212 -0.00345 0.00071
N5 -0.00836 -0.00445 -0.00289
N6 0.05401 0.14208 -0.20244
O1 0.00886 0.00428 -0.00516
O2 -0.00130 0.00230 0.00093
O3 0.00111 0.00071 -0.00093
O4 0.00862 0.01690 -0.00304
O5 0.00518 -0.00626 -0.00792
O6 -0.00065 -0.00187 -0.00109
O7 0.14388 0.05915 -0.06096
O8 0.01201 0.08015 0.05260
O9 -0.00247 0.00047 0.00072
O10 0.00085 0.00042 -0.00070
O11 0.00176 -0.00558 -0.00476
O12 0.00358 -0.01492 0.01036
O13 0.00763 -0.01274 0.00329
O14 -0.00099 -0.01108 0.00674
O15 -0.00424 0.00334 -0.00953
O16 0.00207 -0.01312 -0.01140
O17 -0.00680 -0.01006 0.00340
O18 0.01017 0.05347 0.00665
O19 -0.01371 0.00277 0.00064
O20 -0.00372 0.00279 0.00579
O21 -0.00938 -0.00890 0.00808
O22 -0.00924 -0.01923 -0.00695
O23 0.00544 0.00916 0.01298
O24 0.00186 0.00038 -0.00164
Al1 -0.00263 -0.00077 0.00222
Al2 0.02450 -0.00821 -0.02831
Al3 -0.00329 -0.00505 0.00172
Al4 -0.00355 0.00705 -0.00292
Al5 -0.01089 0.02937 -0.05949
Al6 0.00088 0.00700 0.00258
Al7 0.01865 0.01812 -0.00795
Al8 -0.01026 0.02480 0.06545
Al9 0.00584 -0.00582 -0.00171
Al10 -0.01383 0.00487 -0.00088
P1 -0.17288 -0.23935 0.00896
P2 0.00722 0.01310 0.00024
P3 0.00056 0.02165 0.00992
P4 -0.00083 -0.00031 0.00305

P1 moved by -0.00465 -0.01426 0.00001
N1 -0.05722 -0.14470 0.20758
N2 0.00484 0.00048 0.00014
N3 -0.00137 0.00534 0.00226
N4 0.00237 -0.00529 -0.00097
N5 -0.00926 -0.00188 -0.00008
N6 0.04901 0.14220 -0.20542
O1 0.00974 0.01171 -0.00321
O2 -0.00079 -0.00582 0.00243
O3 0.00018 -0.00213 0.00026
O4 -0.00352 -0.00173 0.00103
O5 0.00455 0.00047 -0.01155
O6 0.00115 0.00459 -0.00070
O7 -0.13430 -0.05604 0.06687
O8 -0.01109 -0.07248 -0.05006
O9 0.00058 0.00173 -0.00065
O10 -0.00052 -0.00243 -0.00052
O11 -0.00076 0.00602 -0.00084
O12 0.00563 -0.01019 -0.00238
O13 -0.00589 0.02051 -0.00449
O14 -0.00044 -0.00166 0.00400
O15 0.00149 -0.00272 0.00841
O16 -0.00580 0.01819 0.00468
O17 0.00804 0.00878 -0.00193
O18 -0.02458 -0.05027 -0.02426
O19 -0.01536 0.00585 -0.00121
O20 0.00203 -0.00482 -0.00220
O21 0.00758 0.01927 -0.00303
O22 -0.00715 -0.00011 0.00120
O23 -0.00337 -0.00562 -0.00437
O24 0.00089 -0.00168 -0.00068
Al1 -0.00006 -0.00325 0.00449
Al2 -0.02371 -0.00194 0.02764
Al3 0.00232 0.01095 -0.00561
Al4 -0.00033 0.00184 0.00380
Al5 0.01087 -0.02461 0.04894
Al6 0.00116 -0.01027 -0.00085
Al7 0.01118 -0.02012 -0.01164
Al8 0.01475 -0.02870 -0.06341
Al9 -0.00295 0.01020 -0.00046
Al10 -0.00377 -0.01431 -0.00174
P1 0.17373 0.22170 0.01199
P2 0.00769 -0.00053 0.00759
P3 -0.00728 -0.01671 -0.00205
P4 -0.00025 0.00014 0.00098

P1 moved by 0.00462 0.00108 0.01423
N1 -0.05402 -0.14587 0.21177
N2 0.00706 0.00366 0.00351
N3 -0.00222 0.00500 0.00175
N4 0.00339 -0.00455 -0.00069
N5 -0.00778 -0.00233 -0.00203
N6 0.05439 0.14512 -0.20565
O1 0.01084 0.00632 -0.00366
O2 -0.00130 -0.00303 -0.00676
O3 -0.00045 -0.00017 -0.00417
O4 0.00449 0.00651 -0.00207
O5 0.00752 -0.00479 -0.01440
O6 -0.00066 0.00144 -0.00338
O7 -0.03948 0.00693 0.10768
O8 0.01164 0.03185 0.08925
O9 -0.00688 0.00760 -0.00893
O10 -0.00057 -0.00194 -0.00466
O11 -0.00476 0.01140 0.01062
O12 0.00467 -0.01076 0.00062
O13 -0.00027 0.00614 0.00222
O14 -0.00184 -0.00787 0.00053
O15 -0.00144 -0.00526 -0.00904
O16 -0.00374 0.00655 0.00134
O17 -0.00326 0.00243 0.00199
O18 0.19204 -0.03374 0.34493
O19 -0.01296 0.00491 -0.00408
O20 -0.01774 -0.00443 -0.00614
O21 -0.00140 0.00481 0.00291
O22 -0.01111 -0.01267 -0.00104
O23 -0.00298 0.00507 -0.00346
O24 0.00086 0.00032 -0.00237
Al1 -0.00029 -0.00300 0.01747
Al2 -0.00452 -0.00794 0.00355
Al3 0.00172 0.00474 0.01180
Al4 0.03945 -0.01988 0.01193
Al5 0.00119 -0.01816 -0.00733
Al6 0.00480 -0.00593 0.00090
Al7 0.02102 -0.00354 -0.01392
Al8 -0.00677 0.03594 -0.00077
Al9 0.00745 0.00804 0.01409
Al10 -0.01588 -0.00142 -0.00633
P1 -0.17173 -0.02252 -0.55759
P2 0.00488 0.00539 0.01376
P3 -0.00323 0.00846 0.00638
P4 -0.00013 0.00113 0.00942

P1 moved by -0.00462 -0.00108 -0.01423
N1 -0.05811 -0.14218 0.20409
N2 0.00587 0.00337 0.00108
N3 -0.00023 0.00387 0.00127
N4 0.00111 -0.00419 0.00043
N5 -0.00986 -0.00398 -0.00092
N6 0.04854 0.13911 -0.20219
O1 0.00778 0.00967 -0.00477
O2 -0.00080 -0.00051 0.01005
O3 0.00178 -0.00128 0.00352
O4 0.00056 0.00861 0.00021
O5 0.00223 -0.00096 -0.00515
O6 0.00118 0.00130 0.00161
O7 0.05521 -0.00529 -0.10572
O8 -0.01059 -0.03552 -0.08852
O9 0.00486 -0.00525 0.00896
O10 0.00083 -0.00013 0.00346
O11 0.00570 -0.01073 -0.01601
O12 0.00455 -0.01431 0.00735
O13 0.00189 0.00182 -0.00353
O14 0.00042 -0.00475 0.01007
O15 -0.00127 0.00568 0.00800
O16 -0.00005 -0.00130 -0.00787
O17 0.00433 -0.00367 -0.00041
O18 -0.18241 0.02930 -0.33313
O19 -0.01606 0.00374 0.00346
O20 0.01568 0.00240 0.00965
O21 -0.00035 0.00566 0.00198
O22 -0.00526 -0.00665 -0.00484
O23 0.00513 -0.00173 0.01206
O24 0.00186 -0.00165 0.00009
Al1 -0.00238 -0.00118 -0.01059
Al2 0.00527 -0.00251 -0.00436
Al3 -0.00279 0.00121 -0.01572
Al4 -0.04225 0.02793 -0.01084
Al5 -0.00099 0.02287 -0.00212
Al6 -0.00265 0.00256 0.00068
Al7 0.00894 0.00140 -0.00568
Al8 0.01123 -0.03966 0.00152
Al9 -0.00439 -0.00342 -0.01612
Al10 -0.00178 -0.00805 0.00376
P1 0.14176 0.02610 0.55470
P2 0.00997 0.00711 -0.00585
P3 -0.00361 -0.00365 0.00174
P4 -0.00089 -0.00122 -0.00547

P2 moved by 0.01500 -0.00001 -0.00001
N1 -0.05427 -0.14108 0.20658
N2 0.00636 0.00354 0.00232
N3 -0.00226 0.00551 -0.00034
N4 0.00318 -0.00570 0.00172
N5 -0.00868 -0.00321 -0.00156
N6 0.05116 0.14134 -0.20040
O1 -0.00287 0.00769 -0.00380
O2 -0.01946 -0.02181 0.00625
O3 0.00404 -0.00222 0.00165
O4 0.00280 0.01137 -0.00155
O5 0.13120 -0.02840 -0.13639
O6 0.18168 0.17177 0.07010
O7 0.00891 0.00110 -0.00217
O8 0.00160 -0.00275 -0.00068
O9 -0.03148 0.00650 0.00762
O10 -0.00433 -0.00074 -0.00030
O11 -0.00152 0.00017 0.00290
O12 0.10864 -0.07980 0.04912
O13 0.00803 -0.00163 -0.00088
O14 -0.02674 0.00031 -0.00973
O15 0.00281 -0.00531 0.00183
O16 -0.00329 -0.00245 -0.01095
O17 -0.00532 0.00285 -0.01032
O18 -0.00622 0.00017 -0.00356
O19 0.53573 -0.07745 -0.01002
O20 -0.00487 0.00135 0.00358
O21 -0.00341 0.00755 -0.00252
O22 -0.00718 -0.00894 -0.00737
O23 0.00321 -0.00081 0.00360
O24 -0.00644 -0.00457 -0.00045
Al1 0.11711 0.01655 -0.00269
Al2 0.00199 -0.01590 0.01729
Al3 -0.00578 0.01925 -0.00299
Al4 0.00726 0.00234 -0.00486
Al5 -0.00391 -0.00070 0.00179
Al6 0.05161 0.01740 0.03785
Al7 0.01013 -0.00003 -0.00124
Al8 -0.00130 0.00310 0.00180
Al9 0.00899 0.00476 -0.00672
Al10 -0.00468 0.00858 -0.03140
P1 -0.00574 -0.00052 0.00923
P2 -1.05235 -0.02349 0.00810
P3 0.01271 -0.00533 0.02126
P4 0.00289 -0.00039 -0.00176

P2 moved by -0.01500 0.00001 0.00001
N1 -0.05778 -0.14699 0.20925
N2 0.00659 0.00350 0.00232
N3 -0.00017 0.00328 0.00335
N4 0.00129 -0.00294 -0.00192
N5 -0.00901 -0.00312 -0.00142
N6 0.05180 0.14292 -0.20739
O1 0.02143 0.00831 -0.00463
O2 0.01736 0.01812 -0.00291
O3 -0.00275 0.00083 -0.00233
O4 0.00227 0.00380 -0.00047
O5 -0.11960 0.02308 0.11872
O6 -0.18307 -0.17903 -0.07581
O7 0.00455 0.00014 0.00610
O8 -0.00047 -0.00137 0.00161
O9 0.02959 -0.00418 -0.00748
O10 0.00461 -0.00130 -0.00092
O11 0.00245 0.00041 -0.00828
O12 -0.09724 0.05281 -0.03958
O13 -0.00628 0.00943 -0.00028
O14 0.02539 -0.01291 0.02026
O15 -0.00551 0.00578 -0.00288
O16 -0.00050 0.00757 0.00421
O17 0.00642 -0.00403 0.01178
O18 -0.00599 0.00238 -0.01135
O19 -0.50557 0.07605 0.00801
O20 0.00307 -0.00344 -0.00007
O21 0.00167 0.00294 0.00746
O22 -0.00916 -0.01039 0.00148
O23 -0.00108 0.00422 0.00501
O24 0.00914 0.00332 -0.00184
Al1 -0.11864 -0.02064 0.00942
Al2 -0.00097 0.00545 -0.01800
Al3 0.00475 -0.01317 -0.00089
Al4 -0.01094 0.00628 0.00564
Al5 0.00392 0.00527 -0.01171
Al6 -0.04945 -0.02120 -0.03667
Al7 0.01974 -0.00205 -0.01839
Al8 0.00597 -0.00728 -0.00065
Al9 -0.00609 -0.00012 0.00457
Al10 -0.01271 -0.01811 0.02883
P1 -0.00001 -0.00189 0.01286
P2 1.00439 0.05803 0.00219
P3 -0.01953 0.01011 -0.01302
P4 -0.00389 0.00014 0.00577

P2 moved by 0.00465 0.01426 -0.00001
N1 -0.05399 -0.14221 0.20677
N2 0.00627 0.00339 0.00207
N3 -0.00254 0.00490 0.00223
N4 0.00292 -0.00451 0.00027
N5 -0.00876 -0.00300 -0.00131
N6 0.05242 0.14171 -0.19946
O1 0.00835 0.01075 -0.00302
O2 -0.00434 -0.00463 0.00261
O3 -0.00113 -0.01548 0.00064
O4 0.00001 -0.00808 -0.00029
O5 0.02222 0.08755 0.01338
O6 0.20300 0.40814 0.12732
O7 0.00261 -0.00130 0.01239
O8 0.00036 -0.00837 0.00080
O9 -0.01624 0.01275 -0.00586
O10 0.00000 -0.01273 0.00046
O11 0.00013 0.00324 -0.00334
O12 -0.03084 0.32518 -0.17057
O13 0.00109 0.00660 0.00076
O14 -0.00771 -0.00324 0.00497
O15 -0.00053 -0.00928 -0.00083
O16 -0.00623 -0.00459 -0.01658
O17 0.00570 0.02728 -0.00454
O18 -0.00789 0.00216 -0.00604
O19 0.08107 0.07237 -0.00294
O20 0.00946 -0.00186 0.01128
O21 -0.00093 0.00450 0.00298
O22 -0.00878 -0.00736 -0.00347
O23 0.00189 -0.00776 0.00685
O24 -0.01084 -0.02568 -0.00100
Al1 0.03333 -0.00930 0.00132
Al2 -0.01817 0.00420 -0.05779
Al3 0.00844 0.02433 -0.00145
Al4 -0.00201 -0.00733 0.00183
Al5 -0.00393 0.00797 -0.00958
Al6 0.06568 0.01144 0.06197
Al7 0.01557 -0.00885 -0.00398
Al8 0.00695 0.01372 0.00088
Al9 -0.00808 0.01402 -0.00287
Al10 -0.00576 -0.01365 -0.01931
P1 0.00269 0.00372 0.00717
P2 -0.33278 -0.93228 0.04305
P3 0.00143 0.00063 0.00296
P4 -0.00016 0.04091 -0.00079

P2 moved by -0.00465 -0.01426 0.00001
N1 -0.05807 -0.14584 0.20917
N2 0.00668 0.00364 0.00257
N3 0.00012 0.00392 0.00080
N4 0.00154 -0.00418 -0.00052
N5 -0.00893 -0.00334 -0.00167
N6 0.05060 0.14257 -0.20838
O1 0.01025 0.00515 -0.00534
O2 0.00219 0.00120 0.00070
O3 0.00243 0.01391 -0.00126
O4 0.00509 0.02316 -0.00165
O5 -0.01142 -0.09455 -0.03745
O6 -0.22785 -0.44464 -0.14843
O7 0.01083 0.00255 -0.00842
O8 0.00075 0.00426 0.00015
O9 0.01435 -0.01048 0.00580
O10 0.00036 0.01068 -0.00165
O11 0.00087 -0.00265 -0.00206
O12 0.03277 -0.33086 0.16113
O13 0.00063 0.00113 -0.00193
O14 0.00635 -0.00953 0.00579
O15 -0.00224 0.00986 -0.00019
O16 0.00247 0.00967 0.00989
O17 -0.00443 -0.02849 0.00615
O18 -0.00436 0.00044 -0.00891
O19 -0.11369 -0.06446 0.00221
O20 -0.01130 -0.00016 -0.00786
O21 -0.00086 0.00586 0.00200
O22 -0.00762 -0.01197 -0.00231
O23 0.00017 0.01125 0.00168
O24 0.01358 0.02426 -0.00125
Al1 -0.03592 0.00496 0.00550
Al2 0.01877 -0.01448 0.05674
Al3 -0.00924 -0.01840 -0.00244
Al4 -0.00173 0.01589 -0.00088
Al5 0.00405 -0.00331 -0.00027
Al6 -0.06423 -0.01501 -0.06088
Al7 0.01434 0.00676 -0.01575
Al8 -0.00224 -0.01790 0.00017
Al9 0.01099 -0.00958 0.00075
Al10 -0.01181 0.00435 0.01665
P1 -0.00838 -0.00615 0.01491
P2 0.38339 0.96693 0.00709
P3 -0.00824 0.00442 0.00492
P4 -0.00106 -0.04088 0.00465

P2 moved by 0.00462 0.00108 0.01423
N1 -0.05414 -0.14015 0.20565
N2 0.00706 0.00332 0.00241
N3 -0.00203 0.00345 0.00162
N4 0.00284 -0.00305 0.00051
N5 -0.00904 -0.00289 -0.00175
N6 0.05286 0.14047 -0.19739
O1 0.02492 0.01676 -0.01128
O2 -0.00748 -0.00874 0.00973
O3 0.00616 -0.00073 0.00814
O4 0.00494 0.01529 -0.00379
O5 -0.08930 0.07552 0.41265
O6 0.13845 0.19863 0.16680
O7 0.01395 0.00333 -0.01444
O8 0.00078 -0.00001 -0.00636
O9 -0.02090 0.00459 0.00169
O10 -0.00397 0.00184 0.00252
O11 -0.00677 -0.00565 -0.02924
O12 0.07483 -0.18812 0.21170
O13 -0.00936 0.01913 -0.01931
O14 0.00144 -0.00451 0.00938
O15 0.00080 -0.00384 0.00077
O16 -0.00409 -0.00238 -0.01734
O17 -0.01494 -0.00477 -0.02562
O18 -0.00645 0.00071 -0.01394
O19 0.12817 -0.01291 0.07596
O20 -0.01018 0.00338 -0.00450
O21 -0.00021 0.00956 0.00263
O22 -0.00577 -0.01129 -0.01106
O23 0.00295 0.00285 0.01075
O24 -0.00569 -0.00729 -0.00044
Al1 0.03195 0.00475 -0.01270
Al2 0.01456 -0.03757 0.06262
Al3 -0.00529 0.01251 -0.01569
Al4 0.01016 0.00863 0.01555
Al5 0.00326 -0.01275 -0.00388
Al6 0.05240 0.02565 0.04004
Al7 0.02292 0.00546 0.02204
Al8 -0.00130 -0.00027 0.01040
Al9 0.01022 0.00162 -0.00596
Al10 -0.02700 -0.03872 0.07805
P1 -0.00873 -0.00250 0.02196
P2 -0.29789 -0.06426 -0.97695
P3 -0.01419 -0.00042 0.00628
P4 -0.00091 -0.00469 -0.00828

P2 moved by -0.00462 -0.00108 -0.01423
N1 -0.05788 -0.14781 0.21020
N2 0.00589 0.00370 0.00223
N3 -0.00040 0.00541 0.00140
N4 0.00162 -0.00567 -0.00076
N5 -0.00865 -0.00344 -0.00124
N6 0.05009 0.14373 -0.21040
O1 -0.00632 -0.00082 0.00296
O2 0.00544 0.00526 -0.00642
O3 -0.00486 -0.00069 -0.00877
O4 0.00018 -0.00011 0.00168
O5 0.08429 -0.07473 -0.39917
O6 -0.14411 -0.20819 -0.16976
O7 -0.00058 -0.00216 0.01845
O8 0.00033 -0.00408 0.00729
O9 0.01912 -0.00231 -0.00184
O10 0.00425 -0.00385 -0.00376
O11 0.00787 0.00621 0.02377
O12 -0.06757 0.17620 -0.20907
O13 0.01103 -0.01113 0.01801
O14 -0.00295 -0.00823 0.00139
O15 -0.00352 0.00439 -0.00190
O16 0.00035 0.00765 0.01062
O17 0.01632 0.00357 0.02723
O18 -0.00579 0.00185 -0.00103
O19 -0.15761 0.02113 -0.07836
O20 0.00843 -0.00556 0.00788
O21 -0.00160 0.00087 0.00239
O22 -0.01070 -0.00801 0.00532
O23 -0.00083 0.00060 -0.00208
O24 0.00837 0.00593 -0.00193
Al1 -0.03448 -0.00873 0.01936
Al2 -0.01373 0.02796 -0.06347
Al3 0.00432 -0.00655 0.01171
Al4 -0.01404 0.00007 -0.01454
Al5 -0.00314 0.01718 -0.00614
Al6 -0.05096 -0.02955 -0.03822
Al7 0.00704 -0.00763 -0.04172
Al8 0.00599 -0.00402 -0.00917
Al9 -0.00733 0.00290 0.00398
Al10 0.00868 0.02902 -0.08001
P1 0.00309 0.00009 0.00010
P2 0.33697 0.06966 0.95987
P3 0.00750 0.00535 0.00155
P4 -0.00018 0.00449 0.01231

P3 moved by 0.01500 -0.00001 -0.00001
N1 -0.05371 -0.14453 0.20486
N2 0.00472 0.00171 0.00212
N3 -0.00060 0.00216 0.00122
N4 0.00180 -0.00203 0.00110
N5 -0.00704 -0.00267 -0.00045
N6 0.04976 0.14035 -0.20011
O1 0.49285 -0.07466 0.11891
O2 -0.00068 -0.00468 0.00157
O3 0.00138 0.00022 0.00020
O4 0.00173 0.00745 0.00015
O5 -0.01346 -0.01174 0.00786
O6 -0.00150 0.00148 0.00548
O7 0.00714 0.00255 0.00286
O8 -0.00184 -0.01336 0.00571
O9 -0.00215 0.00042 0.00048
O10 0.00075 -0.00223 -0.00298
O11 -0.02216 -0.00709 -0.01279
O12 0.00349 -0.01498 0.00906
O13 -0.04222 0.00788 -0.00089
O14 0.08545 0.00570 -0.00896
O15 -0.00076 -0.00014 -0.00005
O16 -0.00816 0.00193 0.00441
O17 -0.00729 0.00216 0.00413
O18 -0.00251 -0.00138 -0.00589
O19 -0.01900 0.00741 0.00043
O20 -0.00133 -0.00051 0.00084
O21 0.16854 0.17005 0.04457
O22 0.16946 -0.09305 -0.15198
O23 -0.00840 -0.00144 0.00148
O24 0.00332 0.00196 -0.00016
Al1 -0.00281 -0.00453 0.00757
Al2 0.00194 -0.00662 -0.00492
Al3 0.00198 0.00191 0.00026
Al4 0.00005 0.00908 0.00610
Al5 0.05393 0.03824 -0.01256
Al6 0.00157 -0.00433 -0.00721
Al7 0.07196 -0.01308 -0.04269
Al8 0.00332 0.00051 -0.00508
Al9 0.00152 0.00355 0.00074
Al10 0.11001 0.02323 0.00645
P1 -0.00811 0.00459 0.01248
P2 0.02356 0.00610 -0.01284
P3 -1.05089 -0.03660 0.01442
P4 -0.00562 -0.00101 0.00399

P3 moved by -0.01500 0.00001 0.00001
N1 -0.05834 -0.14349 0.21102
N2 0.00808 0.00523 0.00249
N3 -0.00181 0.00665 0.00177
N4 0.00265 -0.00664 -0.00136
N5 -0.01055 -0.00349 -0.00254
N6 0.05323 0.14388 -0.20769
O1 -0.42547 0.08084 -0.11113
O2 -0.00144 0.00119 0.00169
O3 -0.00008 -0.00166 -0.00088
O4 0.00334 0.00761 -0.00217
O5 0.02311 0.00588 -0.02719
O6 0.00203 0.00127 -0.00719
O7 0.00629 -0.00130 0.00116
O8 0.00291 0.00928 -0.00474
O9 0.00022 0.00188 -0.00056
O10 -0.00042 0.00017 0.00172
O11 0.02309 0.00757 0.00715
O12 0.00574 -0.01013 -0.00108
O13 0.04412 0.00005 -0.00048
O14 -0.08710 -0.02150 0.02378
O15 -0.00198 0.00070 -0.00102
O16 0.00435 0.00321 -0.01112
O17 0.00842 -0.00333 -0.00260
O18 -0.00970 0.00394 -0.00904
O19 -0.01018 0.00119 -0.00095
O20 -0.00043 -0.00157 0.00263
O21 -0.17118 -0.16820 -0.04178
O22 -0.18771 0.07876 0.15508
O23 0.01047 0.00498 0.00715
O24 -0.00054 -0.00329 -0.00218
Al1 0.00027 0.00048 -0.00082
Al2 -0.00113 -0.00374 0.00424
Al3 -0.00293 0.00399 -0.00417
Al4 -0.00376 -0.00043 -0.00507
Al5 -0.05384 -0.03449 0.00263
Al6 0.00044 0.00101 0.00888
Al7 -0.04201 0.01126 0.02371
Al8 0.00141 -0.00475 0.00620
Al9 0.00136 0.00096 -0.00280
Al10 -0.12642 -0.03241 -0.00870
P1 0.00238 -0.00705 0.00957
P2 -0.00863 0.00642 0.02046
P3 0.99719 0.05809 -0.03421
P4 0.00450 0.00091 0.00008

P3 moved by 0.00465 0.01426 -0.00001
N1 -0.05701 -0.14251 0.20575
N2 0.00444 0.00276 0.00166
N3 -0.00135 0.00486 0.00173
N4 0.00225 -0.00525 -0.00033
N5 -0.00908 0.00005 -0.00234
N6 0.04971 0.14219 -0.20148
O1 0.08598 0.07858 0.00875
O2 -0.00075 -0.01746 0.00680
O3 0.00368 -0.00422 -0.00359
O4 0.00289 0.00631 -0.00220
O5 -0.00089 -0.00133 -0.00931
O6 0.00042 0.00523 0.00175
O7 0.00316 -0.00482 0.00317
O8 -0.00523 -0.02737 0.01257
O9 -0.00264 0.00055 0.01564
O10 -0.00124 -0.00524 -0.00590
O11 -0.00159 0.00523 -0.00066
O12 0.00592 -0.01721 0.00751
O13 -0.02016 0.02714 0.01311
O14 0.04299 0.23851 -0.21185
O15 -0.00038 -0.00252 0.00011
O16 0.00128 0.00974 -0.00470
O17 0.00028 -0.00250 0.00056
O18 -0.00365 -0.00337 -0.00570
O19 0.00213 0.00773 0.00563
O20 -0.00156 -0.00589 0.00304
O21 0.19045 0.42620 0.09567
O22 -0.03148 0.12484 0.08234
O23 -0.01598 -0.01360 -0.00372
O24 0.00524 0.00644 -0.00688
Al1 -0.02130 0.02077 -0.04263
Al2 0.00096 0.00226 -0.00316
Al3 -0.00138 0.01781 0.00346
Al4 -0.00239 0.01167 -0.00444
Al5 0.08632 0.04795 -0.02886
Al6 0.00248 -0.01363 -0.00349
Al7 0.00036 -0.01413 -0.01249
Al8 0.00366 -0.00618 -0.00761
Al9 0.00610 0.01156 -0.00190
Al10 0.03210 -0.01479 0.00905
P1 -0.00230 0.01904 0.01553
P2 0.00510 0.00666 -0.00175
P3 -0.35122 -0.92467 0.05555
P4 -0.00637 0.00258 0.01553

P3 moved by -0.00465 -0.01426 0.00001
N1 -0.05506 -0.14553 0.21011
N2 0.00838 0.00427 0.00293
N3 -0.00110 0.00402 0.00129
N4 0.00225 -0.00350 0.00006
N5 -0.00850 -0.00635 -0.00061
N6 0.05325 0.14209 -0.20634
O1 -0.07119 -0.06310 -0.01813
O2 -0.00132 0.01395 -0.00347
O3 -0.00240 0.00277 0.00293
O4 0.00218 0.00873 0.00016
O5 0.01063 -0.00437 -0.01021
O6 0.00010 -0.00248 -0.00356
O7 0.01034 0.00606 0.00074
O8 0.00642 0.02324 -0.01174
O9 0.00070 0.00177 -0.01577
O10 0.00156 0.00318 0.00468
O11 0.00255 -0.00460 -0.00484
O12 0.00328 -0.00781 0.00037
O13 0.02207 -0.01944 -0.01439
O14 -0.04440 -0.24216 0.20554
O15 -0.00236 0.00304 -0.00119
O16 -0.00507 -0.00467 -0.00193
O17 0.00092 0.00139 0.00096
O18 -0.00865 0.00598 -0.00936
O19 -0.03124 0.00093 -0.00624
O20 -0.00021 0.00384 0.00042
O21 -0.21764 -0.46197 -0.10441
O22 0.01447 -0.14598 -0.08801
O23 0.01805 0.01698 0.01234
O24 -0.00251 -0.00783 0.00457
Al1 0.01849 -0.02488 0.04899
Al2 -0.00020 -0.01268 0.00261
Al3 0.00043 -0.01185 -0.00736
Al4 -0.00126 -0.00317 0.00541
Al5 -0.08724 -0.04399 0.01879
Al6 -0.00041 0.01035 0.00522
Al7 0.02953 0.01206 -0.00714
Al8 0.00103 0.00206 0.00883
Al9 -0.00321 -0.00702 -0.00017
Al10 -0.04967 0.00509 -0.01173
P1 -0.00343 -0.02152 0.00672
P2 0.00982 0.00576 0.00967
P3 0.37529 0.96998 -0.01530
P4 0.00528 -0.00265 -0.01152

P3 moved by 0.00462 0.00108 0.01423
N1 -0.05920 -0.14692 0.21462
N2 0.00512 0.00153 0.00209
N3 -0.00028 0.00276 0.00308
N4 0.00234 -0.00266 0.00174
N5 -0.00699 -0.00245 -0.00132
N6 0.05518 0.14142 -0.21099
O1 0.26175 -0.03432 0.14098
O2 -0.00342 0.01312 -0.00628
O3 0.00294 -0.00266 -0.00010
O4 0.00436 0.00513 -0.00654
O5 -0.00157 -0.00961 0.00739
O6 -0.00075 0.00023 -0.00376
O7 0.00425 -0.00368 0.00084
O8 -0.00245 -0.00819 0.00825
O9 0.00308 0.00223 -0.02301
O10 -0.00046 -0.00262 -0.00423
O11 -0.00551 -0.00600 -0.00947
O12 0.00026 -0.00937 -0.00044
O13 -0.00637 0.02038 0.01191
O14 0.00705 -0.17895 0.31002
O15 -0.00200 0.00482 -0.00734
O16 0.00516 0.00776 -0.01655
O17 0.00523 -0.00592 -0.01283
O18 -0.00646 -0.00024 -0.00999
O19 -0.04056 0.00782 -0.00841
O20 0.00069 -0.00269 -0.00407
O21 0.09665 0.16403 0.13236
O22 -0.10151 0.11249 0.27306
O23 -0.00596 0.00080 0.00670
O24 0.00507 -0.00713 -0.01008
Al1 0.02094 -0.03796 0.07315
Al2 0.00041 0.00041 0.00991
Al3 0.00245 -0.00146 -0.00393
Al4 -0.00453 0.00820 0.01608
Al5 0.03806 0.01043 -0.02612
Al6 -0.00952 0.00105 0.02252
Al7 -0.02597 0.00005 0.01471
Al8 0.00022 -0.01041 0.00670
Al9 0.00015 -0.00247 0.00930
Al10 0.03891 0.01808 -0.01486
P1 0.00103 0.00624 0.01203
P2 0.02797 0.00000 -0.00357
P3 -0.30149 -0.06454 -0.90424
P4 -0.00428 0.01127 0.01061

P3 moved by -0.00462 -0.00108 -0.01423
N1 -0.05280 -0.14108 0.20115
N2 0.00776 0.00546 0.00252
N3 -0.00212 0.00603 -0.00003
N4 0.00212 -0.00599 -0.00199
N5 -0.01064 -0.00382 -0.00166
N6 0.04778 0.14272 -0.19671
O1 -0.22954 0.04732 -0.14874
O2 0.00130 -0.01656 0.00945
O3 -0.00172 0.00127 -0.00065
O4 0.00069 0.01000 0.00454
O5 0.01144 0.00388 -0.02704
O6 0.00128 0.00248 0.00191
O7 0.00917 0.00489 0.00322
O8 0.00355 0.00401 -0.00719
O9 -0.00507 -0.00004 0.02303
O10 0.00080 0.00064 0.00298
O11 0.00637 0.00656 0.00405
O12 0.00899 -0.01571 0.00833
O13 0.00814 -0.01250 -0.01309
O14 -0.00503 0.18428 -0.31709
O15 -0.00072 -0.00422 0.00622
O16 -0.00889 -0.00263 0.00993
O17 -0.00403 0.00473 0.01442
O18 -0.00575 0.00279 -0.00490
O19 0.01170 0.00069 0.00782
O20 -0.00244 0.00063 0.00756
O21 -0.10069 -0.16000 -0.12644
O22 0.07406 -0.12280 -0.26715
O23 0.00807 0.00267 0.00184
O24 -0.00240 0.00594 0.00781
Al1 -0.02345 0.03467 -0.06662
Al2 0.00040 -0.01078 -0.01056
Al3 -0.00338 0.00734 0.00014
Al4 0.00084 0.00045 -0.01520
Al5 -0.03809 -0.00595 0.01638
Al6 0.01168 -0.00431 -0.02085
Al7 0.05548 -0.00200 -0.03438
Al8 0.00448 0.00613 -0.00562
Al9 0.00268 0.00691 -0.01133
Al10 -0.05617 -0.02748 0.01190
P1 -0.00674 -0.00863 0.00999
P2 -0.01335 0.01258 0.01166
P3 0.29096 0.05103 0.91683
P4 0.00327 -0.01164 -0.00651

P4 moved by 0.01500 -0.00001 -0.00001
N1 -0.05936 -0.14408 0.20804
N2 0.00643 0.00362 0.00222
N3 -0.00160 0.00426 -0.00195
N4 0.00264 -0.00393 0.00233
N5 -0.00884 -0.00313 -0.00073
N6 0.05421 0.14220 -0.20421
O1 0.01166 0.00745 -0.00493
O2 -0.02538 -0.00526 0.00578
O3 0.25850 -0.09471 0.20238
O4 0.12013 -0.00955 -0.06547
O5 0.00547 -0.00283 -0.00968
O6 -0.00036 0.00021 -0.00057
O7 0.00246 0.00489 0.00721
O8 -0.00144 -0.00101 0.00375
O9 -0.00027 -0.00405 0.00101
O10 0.47023 0.11596 -0.07833
O11 0.00135 -0.00026 -0.00423
O12 0.01311 -0.01170 0.00336
O13 0.00026 0.00375 0.00059
O14 -0.00013 -0.00632 0.00597
O15 -0.04166 0.00457 0.00401
O16 -0.00364 -0.00508 -0.00008
O17 0.00277 -0.00598 0.00008
O18 -0.01076 0.00268 -0.00900
O19 -0.01633 0.00543 0.00119
O20 -0.00182 -0.02108 -0.02081
O21 0.00168 0.00945 0.00698
O22 -0.00958 -0.00735 -0.00178
O23 -0.02071 0.00037 0.00462
O24 0.09118 0.03846 -0.00580
Al1 0.00065 -0.00009 0.00233
Al2 -0.02350 -0.01569 0.00452
Al3 0.08952 -0.01483 0.01400
Al4 0.00302 0.01143 0.00416
Al5 0.00655 0.00130 -0.01388
Al6 0.00242 0.01495 -0.00186
Al7 0.01583 0.00150 -0.01114
Al8 0.03630 -0.00040 -0.03950
Al9 0.09987 0.04209 0.03357
Al10 -0.00951 -0.00388 -0.00008
P1 0.00248 -0.00327 0.00984
P2 0.01083 0.00564 0.00256
P3 -0.00846 -0.00200 0.00196
P4 -1.06624 -0.05376 -0.05848

P4 moved by -0.01500 0.00001 0.00001
N1 -0.05263 -0.14394 0.20780
N2 0.00651 0.00340 0.00241
N3 -0.00082 0.00451 0.00502
N4 0.00183 -0.00474 -0.00260
N5 -0.00883 -0.00319 -0.00225
N6 0.04872 0.14202 -0.20360
O1 0.00697 0.00853 -0.00345
O2 0.02320 0.00178 -0.00255
O3 -0.24602 0.08505 -0.18579
O4 -0.11614 0.02388 0.06272
O5 0.00428 -0.00297 -0.00985
O6 0.00089 0.00246 -0.00125
O7 0.01104 -0.00372 -0.00328
O8 0.00261 -0.00309 -0.00283
O9 -0.00171 0.00643 -0.00103
O10 -0.52205 -0.13601 0.08721
O11 -0.00040 0.00083 -0.00127
O12 -0.00391 -0.01337 0.00458
O13 0.00144 0.00409 -0.00182
O14 -0.00131 -0.00640 0.00470
O15 0.03874 -0.00385 -0.00498
O16 0.00003 0.01022 -0.00664
O17 -0.00158 0.00482 0.00143
O18 -0.00144 -0.00009 -0.00589
O19 -0.01272 0.00317 -0.00180
O20 0.00004 0.01916 0.02434
O21 -0.00350 0.00094 -0.00202
O22 -0.00680 -0.01200 -0.00401
O23 0.02285 0.00311 0.00386
O24 -0.08980 -0.04505 0.00425
Al1 -0.00331 -0.00403 0.00454
Al2 0.02448 0.00543 -0.00507
Al3 -0.08984 0.02028 -0.01717
Al4 -0.00676 -0.00294 -0.00325
Al5 -0.00644 0.00331 0.00403
Al6 -0.00044 -0.01819 0.00345
Al7 0.01409 -0.00355 -0.00853
Al8 -0.03172 -0.00371 0.03984
Al9 -0.09787 -0.03837 -0.03568
Al10 -0.00812 -0.00556 -0.00257
P1 -0.00827 0.00085 0.01223
P2 0.00405 0.00696 0.00540
P3 0.00168 0.00698 0.00597
P4 1.10894 0.08651 0.03530

P4 moved by 0.00465 0.01426 -0.00001
N1 -0.05847 -0.14348 0.20766
N2 0.00652 0.00322 0.00280
N3 -0.00060 0.00457 -0.00120
N4 0.00058 -0.00286 0.00049
N5 -0.00864 -0.00307 -0.00161
N6 0.05199 0.14244 -0.20455
O1 0.00785 0.00747 -0.00647
O2 -0.00724 -0.01243 0.00279
O3 -0.00801 0.09760 -0.04177
O4 0.02477 0.14138 0.06661
O5 0.00416 -0.01071 -0.00829
O6 -0.02077 -0.02397 -0.00667
O7 0.00756 -0.00104 -0.00011
O8 0.00358 0.00297 -0.00466
O9 0.00303 -0.02562 0.00585
O10 0.27078 0.15116 -0.04876
O11 0.00042 -0.00394 -0.00066
O12 0.00926 -0.03903 0.01208
O13 0.00264 0.00590 0.00277
O14 0.00140 -0.01216 0.00036
O15 -0.00973 0.00923 -0.00488
O16 -0.01845 0.00873 0.02471
O17 -0.00240 -0.01411 0.00191
O18 -0.00547 -0.00255 -0.00749
O19 -0.01026 -0.00439 0.00036
O20 -0.00895 -0.02017 -0.01170
O21 0.00503 0.00978 -0.00269
O22 -0.00758 -0.01206 -0.00290
O23 -0.00038 0.00717 0.01054
O24 0.06237 0.59894 -0.03957
Al1 -0.00906 0.02223 0.00701
Al2 -0.00100 0.02696 0.02331
Al3 0.00463 -0.00240 -0.00323
Al4 0.00173 0.02354 -0.00462
Al5 -0.00387 -0.01018 -0.00802
Al6 0.04580 0.08258 -0.03679
Al7 0.01383 0.00875 -0.01739
Al8 0.00029 -0.04337 -0.00776
Al9 0.05751 0.02641 0.01753
Al10 -0.00614 -0.00099 -0.00191
P1 -0.00486 -0.00083 0.01297
P2 0.00837 0.04684 -0.00390
P3 -0.00590 0.00396 0.01494
P4 -0.39637 -1.04251 0.06285

P4 moved by -0.00465 -0.01426 0.00001
N1 -0.05359 -0.14461 0.20826
N2 0.00643 0.00381 0.00185
N3 -0.00176 0.00420 0.00424
N4 0.00386 -0.00578 -0.00074
N5 -0.00904 -0.00326 -0.00138
N6 0.05099 0.14183 -0.20331
O1 0.01080 0.00854 -0.00194
O2 0.00520 0.00875 0.00051
O3 0.00682 -0.09652 0.03855
O4 -0.01892 -0.12577 -0.07049
O5 0.00559 0.00499 -0.01139
O6 0.02122 0.02672 0.00483
O7 0.00583 0.00220 0.00417
O8 -0.00242 -0.00710 0.00550
O9 -0.00498 0.02803 -0.00587
O10 -0.28714 -0.15402 0.05065
O11 0.00056 0.00451 -0.00485
O12 -0.00020 0.01444 -0.00426
O13 -0.00095 0.00201 -0.00399
O14 -0.00281 -0.00055 0.01027
O15 0.00701 -0.00865 0.00371
O16 0.01463 -0.00356 -0.03121
O17 0.00365 0.01295 -0.00033
O18 -0.00673 0.00509 -0.00744
O19 -0.01897 0.01308 -0.00100
O20 0.00729 0.01805 0.01525
O21 -0.00675 0.00071 0.00766
O22 -0.00881 -0.00727 -0.00291
O23 0.00252 -0.00368 -0.00185
O24 -0.05683 -0.53849 0.03157
Al1 0.00645 -0.02626 -0.00018
Al2 0.00179 -0.03752 -0.02452
Al3 -0.00560 0.00846 -0.00081
Al4 -0.00553 -0.01496 0.00552
Al5 0.00394 0.01465 -0.00196
Al6 -0.04365 -0.08499 0.03810
Al7 0.01609 -0.01079 -0.00236
Al8 0.00428 0.03885 0.00910
Al9 -0.05522 -0.02155 -0.01969
Al10 -0.01150 -0.00853 -0.00064
P1 -0.00083 -0.00150 0.00911
P2 0.00673 -0.03471 0.01227
P3 -0.00095 0.00091 -0.00692
P4 0.41145 0.97725 -0.05117

P4 moved by 0.00462 0.00108 0.01423
N1 -0.05889 -0.14350 0.20641
N2 0.00616 0.00278 0.00266
N3 -0.00234 0.00311 0.00087
N4 0.00325 -0.00380 0.00076
N5 -0.00781 -0.00255 -0.00109
N6 0.05511 0.14217 -0.20341
O1 0.00791 0.00486 -0.00763
O2 -0.01483 0.00150 0.00989
O3 0.25325 -0.12093 0.34651
O4 -0.01099 0.08865 0.23553
O5 0.00493 -0.00156 -0.00678
O6 0.00177 -0.00064 0.00308
O7 0.01257 -0.00744 -0.01489
O8 0.00571 -0.00164 -0.01481
O9 -0.00170 -0.00164 0.00390
O10 0.09938 0.02695 0.06724
O11 0.00076 -0.00038 -0.00753
O12 0.00816 -0.02230 0.02257
O13 0.00087 0.00282 -0.00652
O14 -0.00085 -0.00774 0.00628
O15 -0.00105 0.00138 0.02728
O16 0.00240 0.01796 -0.00524
O17 -0.00011 -0.00172 0.00047
O18 -0.00437 -0.00104 -0.01014
O19 -0.01270 0.00462 0.00274
O20 -0.01462 -0.01061 0.00035
O21 0.00190 -0.00075 -0.00349
O22 -0.00649 -0.01176 -0.00904
O23 -0.01678 -0.00111 -0.00439
O24 0.02553 0.00681 0.07844
Al1 -0.00024 -0.00619 -0.00264
Al2 0.01348 0.04911 0.00967
Al3 0.08194 -0.01306 -0.00571
Al4 -0.00003 0.01147 0.00266
Al5 -0.00104 0.00202 0.01067
Al6 0.00271 -0.00429 -0.00829
Al7 0.01379 -0.00534 0.00175
Al8 -0.06223 -0.02205 0.02310
Al9 0.03668 0.01433 -0.00755
Al10 -0.00668 -0.00270 0.00435
P1 -0.01082 0.00231 0.02103
P2 0.00491 0.00764 -0.00610
P3 -0.00317 0.01431 0.01120
P4 -0.40545 -0.01009 -0.77422

P4 moved by -0.00462 -0.00108 -0.01423
N1 -0.05310 -0.14450 0.20943
N2 0.00677 0.00423 0.00193
N3 -0.00007 0.00576 0.00215
N4 0.00123 -0.00493 -0.00101
N5 -0.00984 -0.00377 -0.00184
N6 0.04782 0.14201 -0.20435
O1 0.01073 0.01107 -0.00075
O2 0.01274 -0.00512 -0.00661
O3 -0.22523 0.10461 -0.32266
O4 0.02417 -0.08415 -0.25607
O5 0.00481 -0.00423 -0.01269
O6 -0.00122 0.00340 -0.00485
O7 0.00083 0.00862 0.01880
O8 -0.00457 -0.00242 0.01567
O9 -0.00025 0.00399 -0.00395
O10 -0.09566 -0.02805 -0.06772
O11 0.00019 0.00093 0.00201
O12 0.00105 -0.00272 -0.01469
O13 0.00083 0.00501 0.00531
O14 -0.00057 -0.00505 0.00447
O15 -0.00175 -0.00077 -0.02840
O16 -0.00617 -0.01289 -0.00155
O17 0.00132 0.00054 0.00101
O18 -0.00784 0.00361 -0.00484
O19 -0.01636 0.00400 -0.00333
O20 0.01294 0.00860 0.00301
O21 -0.00360 0.01107 0.00843
O22 -0.00988 -0.00763 0.00322
O23 0.01884 0.00462 0.01307
O24 -0.02320 -0.01362 -0.08023
Al1 -0.00245 0.00217 0.00944
Al2 -0.01259 -0.05987 -0.01028
Al3 -0.08209 0.01859 0.00186
Al4 -0.00371 -0.00293 -0.00170
Al5 0.00107 0.00250 -0.02062
Al6 -0.00056 0.00092 0.01009
Al7 0.01612 0.00332 -0.02140
Al8 0.06735 0.01780 -0.02192
Al9 -0.03391 -0.00992 0.00583
Al10 -0.01091 -0.00669 -0.00703
P1 0.00511 -0.00473 0.00109
P2 0.01002 0.00490 0.01397
P3 -0.00365 -0.00915 -0.00327
P4 0.36524 0.04085 0.77090
```

### The modes' shifts

Each relaxed mode's eigenvector was applied to the two cells' dynamical matrices, which gives its frequency in each to first order and keeps the modes paired. The bulk modulus from the two cells is 1.4974/0.02400 = 62.4 GPa. For the highest mode the slope is (2412.99 − 2409.20)/1.4974 = 2.53 cm⁻¹ per GPa, and its Grüneisen parameter, the modulus times the slope over the frequency, is 62.4 × 2.53/2429.6 = 0.06. An error bar is half the difference between the slopes from squeezing and from stretching, so it holds both the noise and the curvature.

| cm⁻¹ | Symmetry | Squeezed | Stretched | Slope (cm⁻¹ per GPa) | Grüneisen parameter | Kinetic energy and motion |
| --- | --- | --- | --- | --- | --- | --- |
| 56.74 | A | 60.04 | 56.93 | 2.08 ± 2.45 | 2.29 | N 92%; shifts N₂ groups |
| 68.05 | A | 76.02 | 70.72 | 3.54 ± 7.31 | 3.25 | N 78%, O 15%; shifts N₂ groups |
| 81.70 | A | 100.88 | 94.03 | 4.57 ± 21.35 | 3.49 | N 53%, O 33% |
| 91.62 | A | 93.35 | 94.39 | -0.69 ± 2.98 | -0.47 | O 64%, P 15% |
| 102.48 | A | 105.95 | 102.36 | 2.39 ± 2.37 | 1.46 | N 41%, O 41% |
| 104.69 | A | 105.44 | 105.70 | -0.17 ± 1.17 | -0.10 | O 51%, N 28%, Al 15% |
| 111.02 | A | 113.56 | 110.59 | 1.98 ± 1.52 | 1.11 | O 51%, N 31% |
| 113.29 | A | 117.73 | 114.90 | 1.89 ± 4.16 | 1.04 | N 45%, O 34% |
| 115.39 | A | 118.38 | 114.10 | 2.86 ± 1.29 | 1.54 | N 55%, O 33% |
| 118.46 | A | 120.87 | 117.73 | 2.10 ± 1.24 | 1.10 | O 49%, Al 23%, N 16% |
| 127.09 | A | 130.03 | 125.55 | 2.99 ± 1.10 | 1.47 | N 70%, O 19% |
| 130.39 | A | 133.19 | 130.24 | 1.97 ± 1.88 | 0.94 | O 53%, N 26% |
| 134.34 | A | 139.80 | 132.67 | 4.76 ± 2.80 | 2.21 | N 48%, O 36% |
| 139.45 | A | 142.75 | 137.66 | 3.40 ± 1.20 | 1.52 | N 64%, O 29% |
| 143.71 | A | 147.86 | 142.00 | 3.91 ± 1.84 | 1.70 | N 62%, O 24% |
| 148.56 | A | 151.57 | 147.41 | 2.78 ± 1.40 | 1.17 | O 47%, N 19%, P 19% |
| 151.76 | A | 157.29 | 153.91 | 2.26 ± 5.27 | 0.93 | N 49%, O 38% |
| 158.52 | A | 161.58 | 156.77 | 3.21 ± 1.05 | 1.26 | O 51%, N 27% |
| 160.61 | A | 162.67 | 161.54 | 0.75 ± 2.04 | 0.29 | O 52%, N 17%, Al 17% |
| 166.84 | A | 170.40 | 166.70 | 2.47 ± 2.42 | 0.92 | O 54%, N 21%, Al 18% |
| 174.08 | A | 178.52 | 173.07 | 3.64 ± 2.49 | 1.30 | N 42%, O 37% |
| 176.64 | A | 183.95 | 181.80 | 1.43 ± 8.43 | 0.51 | N 56%, O 24% |
| 182.17 | A | 188.18 | 181.28 | 4.61 ± 3.68 | 1.58 | N 65%, O 20% |
| 184.12 | A | 188.70 | 183.27 | 3.63 ± 2.69 | 1.23 | N 42%, O 40% |
| 187.25 | A | 193.10 | 188.35 | 3.17 ± 4.83 | 1.06 | N 43%, O 34% |
| 192.00 | A | 194.71 | 191.06 | 2.44 ± 1.32 | 0.79 | O 38%, N 31%, Al 25% |
| 197.48 | A | 200.72 | 199.12 | 1.07 ± 3.33 | 0.34 | O 47%, N 31%, Al 16% |
| 199.79 | A | 202.13 | 198.84 | 2.19 ± 1.05 | 0.69 | O 48%, Al 32% |
| 206.13 | A | 207.49 | 205.94 | 1.04 ± 0.84 | 0.31 | O 65%, Al 17% |
| 210.71 | A | 213.29 | 208.88 | 2.95 ± 0.66 | 0.87 | O 71%, Al 20% |
| 215.29 | A | 216.53 | 214.66 | 1.25 ± 0.48 | 0.36 | O 47%, N 27%, Al 20% |
| 221.27 | A | 230.78 | 222.35 | 5.63 ± 7.40 | 1.59 | O 45%, N 33%, Al 16% |
| 222.42 | A | 225.86 | 221.13 | 3.16 ± 1.61 | 0.89 | O 61%, Al 21% |
| 234.71 | A | 235.64 | 235.67 | -0.02 ± 1.27 | -0.01 | O 63%, Al 18% |
| 242.62 | A | 243.46 | 242.78 | 0.45 ± 0.70 | 0.12 | O 76% |
| 245.63 | A | 245.80 | 247.01 | -0.81 ± 1.01 | -0.21 | O 62%, Al 24% |
| 248.85 | A | 253.40 | 250.04 | 2.24 ± 3.96 | 0.56 | O 53%, Al 31% |
| 254.51 | A | 256.55 | 255.38 | 0.78 ± 1.99 | 0.19 | O 58%, Al 26% |
| 255.32 | A | 256.58 | 254.73 | 1.23 ± 0.52 | 0.30 | O 65%, Al 23% |
| 263.33 | A | 266.44 | 262.70 | 2.49 ± 1.80 | 0.59 | O 51%, Al 25% |
| 265.98 | A | 268.76 | 266.31 | 1.64 ± 2.17 | 0.38 | O 44%, Al 38% |
| 278.72 | A | 280.22 | 280.48 | -0.17 ± 2.18 | -0.04 | O 60%, Al 32% |
| 283.37 | A | 285.02 | 282.52 | 1.67 ± 0.62 | 0.37 | O 53%, Al 36% |
| 284.19 | A | 285.46 | 283.62 | 1.23 ± 0.54 | 0.27 | O 57%, Al 37% |
| 285.79 | A | 286.42 | 286.06 | 0.24 ± 0.62 | 0.05 | O 53%, Al 35% |
| 299.10 | A | 304.71 | 301.19 | 2.35 ± 5.28 | 0.49 | O 50%, Al 31% |
| 305.30 | A | 308.38 | 306.49 | 1.26 ± 2.93 | 0.26 | O 61%, Al 28% |
| 309.16 | A | 320.20 | 315.50 | 3.14 ± 11.81 | 0.63 | O 39%, Al 32%, N 26% |
| 313.98 | A | 322.69 | 317.60 | 3.40 ± 8.45 | 0.68 | N 44%, O 36%, Al 19% |
| 323.96 | A | 324.42 | 323.83 | 0.40 ± 0.24 | 0.08 | O 57%, Al 36% |
| 335.36 | A | 336.39 | 335.08 | 0.88 ± 0.56 | 0.16 | O 65%, Al 29% |
| 343.83 | A | 345.49 | 343.78 | 1.14 ± 1.15 | 0.21 | O 64%, Al 31% |
| 349.64 | A | 351.55 | 348.22 | 2.22 ± 0.46 | 0.40 | O 55%, Al 36% |
| 353.70 | A | 355.74 | 352.08 | 2.45 ± 0.41 | 0.43 | O 65%, Al 30% |
| 356.36 | A | 357.31 | 355.74 | 1.05 ± 0.29 | 0.18 | O 56%, Al 41% |
| 369.27 | A | 370.98 | 368.15 | 1.89 ± 0.50 | 0.32 | O 50%, Al 41% |
| 378.76 | A | 380.38 | 377.58 | 1.87 ± 0.39 | 0.31 | O 71%, Al 23% |
| 381.01 | A | 382.78 | 379.49 | 2.20 ± 0.29 | 0.36 | O 60%, Al 37% |
| 391.47 | A | 395.16 | 388.90 | 4.18 ± 0.97 | 0.67 | O 76%, Al 19% |
| 396.94 | A | 399.69 | 394.81 | 3.26 ± 0.60 | 0.51 | O 68%, Al 27% |
| 400.73 | A | 401.67 | 400.04 | 1.09 ± 0.24 | 0.17 | O 50%, Al 42% |
| 410.87 | A | 412.21 | 409.76 | 1.64 ± 0.24 | 0.25 | O 70%, Al 26% |
| 420.88 | A | 423.10 | 418.85 | 2.84 ± 0.29 | 0.42 | O 58%, Al 34% |
| 426.64 | A | 429.07 | 424.32 | 3.17 ± 0.25 | 0.46 | O 72%, Al 22% |
| 436.68 | A | 439.97 | 433.65 | 4.22 ± 0.40 | 0.60 | O 67%, Al 24% |
| 438.44 | A | 439.14 | 437.85 | 0.86 ± 0.13 | 0.12 | O 77%, Al 18% |
| 448.82 | A | 451.93 | 445.78 | 4.11 ± 0.26 | 0.57 | O 72%, Al 24% |
| 450.87 | A | 453.32 | 448.91 | 2.95 ± 0.49 | 0.41 | O 72%, Al 22% |
| 466.15 | A | 468.10 | 464.26 | 2.56 ± 0.17 | 0.34 | O 60%, Al 32% |
| 468.15 | A | 470.53 | 465.94 | 3.07 ± 0.28 | 0.41 | O 67%, Al 27% |
| 472.24 | A | 474.40 | 470.35 | 2.71 ± 0.33 | 0.36 | O 58%, Al 36% |
| 487.17 | A | 488.95 | 485.47 | 2.32 ± 0.18 | 0.30 | O 68%, Al 25% |
| 489.25 | A | 492.25 | 486.34 | 3.94 ± 0.27 | 0.50 | O 66%, Al 24% |
| 504.13 | A | 505.67 | 502.60 | 2.05 ± 0.12 | 0.25 | O 67%, Al 27% |
| 506.24 | A | 509.81 | 502.83 | 4.66 ± 0.36 | 0.57 | O 59%, Al 31% |
| 517.89 | A | 521.63 | 514.20 | 4.96 ± 0.30 | 0.60 | O 66%, Al 28% |
| 520.75 | A | 524.32 | 517.31 | 4.69 ± 0.33 | 0.56 | O 60%, Al 21%, P 18% |
| 529.20 | A | 532.46 | 525.93 | 4.36 ± 0.23 | 0.51 | O 46%, Al 46% |
| 538.33 | A | 542.67 | 534.12 | 5.71 ± 0.39 | 0.66 | O 57%, Al 38% |
| 538.54 | A | 542.23 | 534.94 | 4.87 ± 0.32 | 0.56 | O 48%, Al 39% |
| 554.00 | A | 555.55 | 552.27 | 2.19 ± 0.01 | 0.25 | O 53%, Al 42%; stretches Al–O |
| 568.90 | A | 575.15 | 562.52 | 8.44 ± 0.36 | 0.93 | O 66%, Al 27%; stretches Al–O |
| 569.78 | A | 573.21 | 566.40 | 4.55 ± 0.28 | 0.50 | O 56%, Al 37% |
| 575.65 | A | 578.39 | 572.71 | 3.79 ± 0.08 | 0.41 | Al 53%, O 41% |
| 581.51 | A | 584.91 | 578.05 | 4.58 ± 0.21 | 0.49 | O 62%, Al 30%; stretches Al–O |
| 594.91 | A | 598.53 | 590.95 | 5.06 ± 0.05 | 0.53 | Al 49%, O 46%; stretches Al–O |
| 602.05 | A | 606.85 | 596.98 | 6.59 ± 0.17 | 0.68 | O 57%, Al 33%; stretches Al–O |
| 612.22 | A | 616.27 | 608.14 | 5.43 ± 0.27 | 0.55 | O 53%, Al 42%; stretches Al–O |
| 631.26 | A | 636.71 | 625.65 | 7.39 ± 0.29 | 0.73 | O 57%, Al 36%; stretches Al–O |
| 643.18 | A | 647.38 | 638.82 | 5.72 ± 0.21 | 0.55 | Al 45%, O 42%; stretches Al–O |
| 656.87 | A | 660.84 | 652.54 | 5.54 ± 0.05 | 0.53 | O 51%, Al 36%; stretches Al–O |
| 663.22 | A | 668.68 | 657.61 | 7.39 ± 0.30 | 0.70 | O 45%, Al 38%, P 17%; stretches Al–O |
| 669.80 | A | 675.04 | 664.49 | 7.05 ± 0.33 | 0.66 | O 52%, Al 35%; stretches Al–O |
| 675.81 | A | 678.37 | 672.79 | 3.73 ± 0.11 | 0.34 | Al 47%, O 39%; stretches Al–O |
| 679.65 | A | 683.71 | 675.39 | 5.55 ± 0.16 | 0.51 | O 53%, Al 36%; stretches Al–O |
| 683.44 | A | 687.21 | 679.26 | 5.31 ± 0.02 | 0.48 | O 48%, Al 34%, P 18%; stretches Al–O |
| 692.43 | A | 696.08 | 688.43 | 5.10 ± 0.04 | 0.46 | O 49%, Al 34%, P 17%; stretches Al–O |
| 699.43 | A | 705.43 | 693.31 | 8.09 ± 0.36 | 0.72 | Al 46%, O 42%; stretches Al–O |
| 706.25 | A | 709.92 | 702.09 | 5.23 ± 0.06 | 0.46 | O 61%, Al 31%; stretches Al–O |
| 709.01 | A | 712.97 | 704.34 | 5.77 ± 0.18 | 0.51 | O 51%, Al 35%; stretches Al–O |
| 722.11 | A | 728.12 | 715.90 | 8.16 ± 0.31 | 0.70 | O 58%, Al 32%; stretches Al–O |
| 741.20 | A | 747.76 | 734.44 | 8.89 ± 0.34 | 0.75 | O 63%, Al 29%; stretches Al–O |
| 753.26 | A | 759.10 | 746.78 | 8.23 ± 0.01 | 0.68 | O 48%, Al 34%, P 18%; stretches Al–O |
| 765.02 | A | 771.35 | 758.05 | 8.88 ± 0.04 | 0.72 | O 52%, Al 32%, P 16%; stretches Al–O |
| 771.04 | A | 777.16 | 764.63 | 8.36 ± 0.25 | 0.68 | O 64%, Al 27%; stretches Al–O |
| 838.44 | A | 847.65 | 829.03 | 12.43 ± 0.53 | 0.92 | O 77%, Al 22%; stretches Al–O |
| 857.54 | A | 864.28 | 850.27 | 9.35 ± 0.15 | 0.68 | O 78%, Al 20%; stretches Al–O |
| 860.60 | A | 866.87 | 854.18 | 8.47 ± 0.35 | 0.61 | O 83%; stretches Al–O |
| 877.24 | A | 883.24 | 871.07 | 8.13 ± 0.31 | 0.58 | O 76%, Al 23%; stretches Al–O |
| 897.55 | A | 900.69 | 894.13 | 4.38 ± 0.06 | 0.30 | O 78%, Al 15%; stretches Al–O |
| 921.18 | A | 919.19 | 922.90 | -2.48 ± 0.32 | -0.17 | O 71%, P 21%; stretches P–O out of phase |
| 944.47 | A | 949.77 | 938.51 | 7.52 ± 0.05 | 0.50 | O 81%; stretches Al–O |
| 963.22 | A | 963.42 | 961.79 | 1.09 ± 0.76 | 0.07 | O 78%, P 17%; stretches P–O out of phase |
| 1037.02 | A | 1047.25 | 1025.83 | 14.31 ± 0.12 | 0.86 | O 76%, Al 20%; stretches Al–O |
| 1059.38 | A | 1057.23 | 1059.79 | -1.71 ± 1.26 | -0.10 | O 77%, P 18%; stretches P–O |
| 1080.71 | A | 1083.40 | 1076.50 | 4.61 ± 0.78 | 0.27 | O 83%; stretches P–O |
| 1082.65 | A | 1086.19 | 1078.16 | 5.36 ± 0.36 | 0.31 | O 83%; stretches P–O |
| 1095.77 | A | 1099.08 | 1090.28 | 5.88 ± 1.15 | 0.33 | O 69%, P 30%; stretches P–O out of phase |
| 1097.45 | A | 1099.69 | 1093.24 | 4.31 ± 1.10 | 0.24 | O 78%, P 19%; stretches P–O |
| 1108.95 | A | 1112.63 | 1104.54 | 5.40 ± 0.21 | 0.30 | O 72%, P 26%; stretches P–O out of phase |
| 1121.47 | A | 1126.51 | 1114.75 | 7.85 ± 0.71 | 0.44 | O 73%, P 25%; stretches P–O out of phase |
| 1136.73 | A | 1138.39 | 1132.85 | 3.71 ± 1.29 | 0.20 | O 69%, P 29%; stretches P–O out of phase |
| 1143.51 | A | 1149.26 | 1137.48 | 7.86 ± 0.23 | 0.43 | O 65%, P 34%; stretches P–O out of phase |
| 1151.62 | A | 1153.23 | 1148.01 | 3.48 ± 1.16 | 0.19 | O 70%, P 28%; stretches P–O out of phase |
| 1181.09 | A | 1180.27 | 1179.57 | 0.46 ± 1.55 | 0.02 | O 72%, P 27%; stretches P–O out of phase |
| 1188.05 | A | 1194.72 | 1181.09 | 9.10 ± 0.29 | 0.48 | O 63%, P 37%; stretches P–O out of phase |
| 2403.70 | A | 2403.17 | 2403.30 | -0.08 ± 0.62 | 0.00 | N 100%; stretches N–N |
| 2403.87 | A | 2402.62 | 2403.77 | -0.77 ± 0.95 | -0.02 | N 100%; stretches N–N |
| 2429.61 | A | 2412.99 | 2409.20 | 2.53 ± 24.66 | 0.06 | N 100%; stretches N–N |

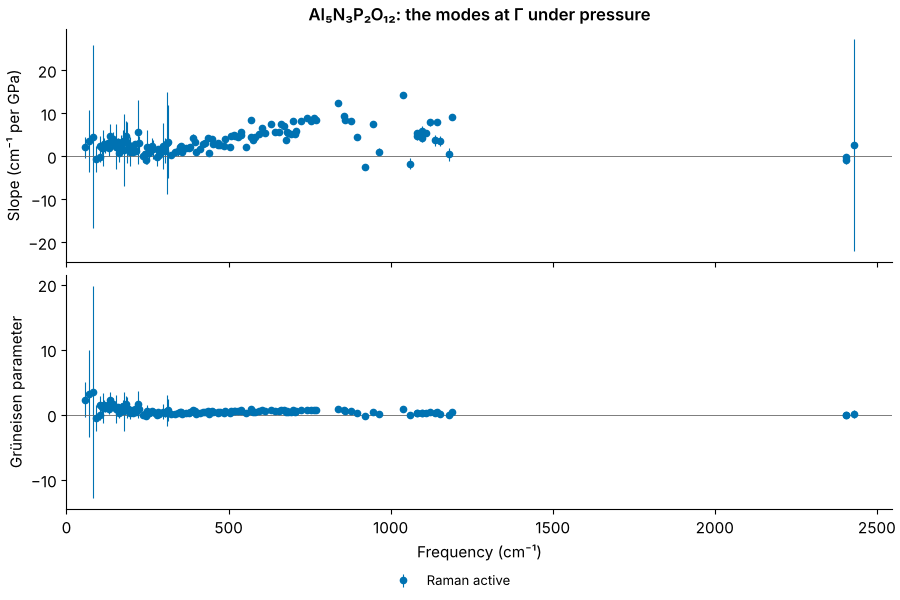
The slope with pressure (top) and the Grüneisen parameter (bottom) of each mode at Γ of polymorph S1 of Al5N3P2O12. An error bar is half the difference between the slopes from squeezing and from stretching.

The error bars are numerical, and rounded up. They leave out the functional's own error, which is usually the larger, and all effects of temperature.

```
Our DFT code, r²SCAN+rVV10, the forces in the squeezed cell: 44 atoms (P1 at rest), 4×3×3 k-points, 500 eV, 4 s (median of 265 runs) on one NVIDIA H100 GPU
Our DFT code, r²SCAN+rVV10, the forces in the stretched cell: 44 atoms (P1 at rest), 4×3×3 k-points, 500 eV, 4 s (median of 265 runs) on one NVIDIA H100 GPU
```

